# Simulated properties of Fe5Ni4O2F14, polymorph F1 (part 1 of 4)

The nominal charges in Fe5Ni4O2F14 are Fe +2, Ni +2, O -2 and F -1. A structure search gave the polymorphs and their orderings their names. “The learned potential” is the interatomic potential of that search. PET-MAD and PET-OMat are open learned potentials, and are named wherever they're used. Our DFT code, like VASP, is a plane-wave DFT code. These logs supplement a report on the compound, whose other calculations supply the inputs that aren't derived here.

F1-420, an ordering of polymorph F1, as relaxed in r²SCAN+rVV10 with no U, in fractional coordinates:
P1; a 5.854, b 5.854, c 18.373, α 91.1, β 94.1, γ 115.4
Fe 0.637 0.675 0.633
Fe 0.717 0.732 0.878
Fe 0.288 0.279 0.122
Fe 0.327 0.804 0.243
Fe 0.353 0.326 0.372
Fe 0.679 0.206 0.754
Fe 0.256 0.464 0.483
Fe 0.215 0.233 0.878
Fe 0.858 0.814 0.364
Fe 0.750 0.258 0.002
Ni 0.746 0.981 0.496
Ni 0.236 0.988 0.508
Ni 0.253 0.756 0.001
Ni 0.135 0.177 0.633
Ni 0.788 0.780 0.122
Ni 0.825 0.303 0.243
Ni 0.741 0.495 0.510
Ni 0.179 0.707 0.754
O 0.415 0.334 0.562
O 0.581 0.647 0.437
O 0.924 0.842 0.566
O 0.049 0.113 0.435
F 0.687 0.990 0.299
F 0.475 0.639 0.177
F 0.551 0.152 0.444
F 0.825 0.036 0.690
F 0.882 0.091 0.931
F 0.601 0.921 0.055
F 0.193 0.982 0.310
F 0.316 0.026 0.699
F 0.547 0.372 0.824
F 0.104 0.920 0.070
F 0.480 0.143 0.189
F 0.438 0.827 0.558
F 0.527 0.865 0.808
F 0.382 0.080 0.948
F 0.170 0.468 0.299
F 0.957 0.124 0.175
F 0.050 0.643 0.446
F 0.318 0.526 0.687
F 0.391 0.588 0.932
F 0.119 0.434 0.054
F 0.682 0.473 0.312
F 0.839 0.537 0.700
F 0.043 0.878 0.823
F 0.621 0.441 0.068
F 0.962 0.626 0.191
F 0.936 0.317 0.559
F 0.047 0.388 0.809
F 0.907 0.596 0.947
Fe has 6 O/F at 1.98–2.30 Å; Ni has 6 O/F at 1.98–2.13 Å; Fe–Fe contacts of 2.37 Å.
By those neighbours, the Fe polyhedra share corners and edges with one another and form a three-dimensional network; the Ni polyhedra share corners and edges with one another and form sheets. All the bonds between cations and anions together form a three-dimensional network.

F1-718, an ordering of polymorph F1, as relaxed in r²SCAN+rVV10 with no U, in fractional coordinates:
P1; a 5.830, b 5.867, c 18.307, α 95.3, β 90.9, γ 114.4
Fe 0.019 0.232 0.523
Fe 0.729 0.708 0.877
Fe 0.204 0.664 0.752
Fe 0.954 0.746 0.473
Fe 0.800 0.352 0.245
Fe 0.257 0.755 0.001
Fe 0.783 0.802 0.122
Fe 0.227 0.209 0.877
Fe 0.167 0.122 0.627
Fe 0.308 0.841 0.247
Ni 0.319 0.378 0.368
Ni 0.279 0.299 0.122
Ni 0.682 0.616 0.634
Ni 0.496 0.731 0.508
Ni 0.834 0.906 0.367
Ni 0.700 0.163 0.754
Ni 0.484 0.237 0.496
Ni 0.754 0.255 0.000
O 0.611 0.522 0.439
O 0.360 0.436 0.569
O 0.146 0.081 0.436
O 0.838 0.886 0.562
F 0.017 0.296 0.700
F 0.369 0.537 0.824
F 0.815 0.411 0.562
F 0.980 0.227 0.312
F 0.938 0.127 0.069
F 0.074 0.385 0.946
F 0.030 0.799 0.686
F 0.973 0.716 0.299
F 0.619 0.474 0.176
F 0.089 0.881 0.930
F 0.863 0.515 0.807
F 0.156 0.554 0.445
F 0.135 0.484 0.190
F 0.914 0.606 0.053
F 0.541 0.815 0.700
F 0.873 0.031 0.823
F 0.335 0.936 0.558
F 0.479 0.703 0.317
F 0.419 0.611 0.069
F 0.599 0.902 0.948
F 0.521 0.301 0.687
F 0.471 0.201 0.300
F 0.147 0.985 0.174
F 0.582 0.386 0.931
F 0.381 0.033 0.808
F 0.656 0.036 0.445
F 0.641 0.981 0.191
F 0.434 0.121 0.053
Fe has 4 or 6 O/F at 1.94–2.13 Å; Ni has 5 or 6 O/F at 1.94–2.14 Å; Fe–Fe contacts of 2.34 Å.
By those neighbours, the Fe polyhedra share corners and edges with one another and form sheets; the Ni polyhedra share corners and edges with one another and form chains and sheets. All the bonds between cations and anions together form a three-dimensional network.

A calculation below may use another cell or other axes, or relax the structure again.

## The Hubbard U of Fe5Ni4O2F14, polymorph F1

Semilocal functionals spread the electrons of a partly filled d or f shell too far, because each electron partly repels itself. DFT+U adds a penalty on fractional occupations of that shell, and its strength U has to come from somewhere. Here it is calculated in two ways, in VASP 6.6.1 with r²SCAN.

The structure is state F1-420 of polymorph F1. These are its lattice vectors in Å, and its atoms with their fractional coordinates:

```
   5.8536    0.0000    0.0000
  -2.5125    5.2871    0.0000
  -1.3244   -1.0147   18.2971
1 F 0.6872 0.9902 0.2987
2 Ni 0.7460 0.9814 0.4958
3 Fe 0.6371 0.6753 0.6330
4 Fe 0.7168 0.7317 0.8778
5 Fe 0.2876 0.2786 0.1223
6 Fe 0.3269 0.8042 0.2434
7 Fe 0.3526 0.3265 0.3724
8 Ni 0.2360 0.9881 0.5081
9 Fe 0.6788 0.2059 0.7540
10 Ni 0.2530 0.7563 0.0013
11 F 0.4749 0.6391 0.1770
12 F 0.5509 0.1524 0.4438
13 F 0.8253 0.0361 0.6895
14 F 0.8819 0.0909 0.9313
15 F 0.6008 0.9208 0.0546
16 F 0.1931 0.9819 0.3099
17 O 0.4145 0.3339 0.5623
18 F 0.3161 0.0257 0.6987
19 F 0.5469 0.3722 0.8240
20 F 0.1044 0.9203 0.0697
21 F 0.4796 0.1435 0.1887
22 O 0.5809 0.6473 0.4373
23 F 0.4380 0.8266 0.5575
24 F 0.5267 0.8653 0.8079
25 F 0.3816 0.0796 0.9485
26 F 0.1695 0.4676 0.2990
27 Fe 0.2560 0.4644 0.4833
28 Ni 0.1346 0.1774 0.6330
29 Fe 0.2147 0.2328 0.8778
30 Ni 0.7885 0.7804 0.1225
31 Ni 0.8252 0.3033 0.2433
32 Fe 0.8578 0.8136 0.3642
33 Ni 0.7415 0.4949 0.5096
34 Ni 0.1793 0.7074 0.7543
35 Fe 0.7504 0.2577 0.0016
36 F 0.9566 0.1236 0.1752
37 F 0.0497 0.6430 0.4458
38 F 0.3182 0.5261 0.6865
39 F 0.3906 0.5877 0.9323
40 F 0.1191 0.4343 0.0544
41 F 0.6825 0.4729 0.3120
42 O 0.9240 0.8421 0.5663
43 F 0.8392 0.5367 0.6996
44 F 0.0432 0.8784 0.8230
45 F 0.6213 0.4407 0.0680
46 F 0.9622 0.6262 0.1906
47 O 0.0487 0.1134 0.4353
48 F 0.9361 0.3171 0.5594
49 F 0.0470 0.3881 0.8091
50 F 0.9065 0.5963 0.9467
```

### The U that matches a hybrid functional

A hybrid functional removes part of the same self-interaction error as a U does, with no parameter for each element. So one way to fix U is to ask at which value r²SCAN+U leaves the same moment on the open shell as HSE06 does. That moment measures how far the shell's electrons are shared with its neighbours. All these runs have the cell of 50 atoms, a 2×2×1 k-mesh and a cutoff of 500 eV, so that they can be compared directly. The U has Dudarev's form, in which it stands for U − J, and is the same on every open shell. Every run starts from the orbitals at U = 4 eV, directly or through its neighbours in U, and is restarted if it doesn't settle, sometimes from free atoms. The inputs shown are excerpts, and the cycles shown are the last start's last. HSE06 has PRECFOCK = Fast. In the tables of moments, ion 33 is Fe, ion 34 is Fe, ion 35 is Fe, ion 36 is Fe, ion 37 is Fe, ion 38 is Fe, ion 39 is Fe, ion 40 is Fe, ion 41 is Fe, ion 42 is Fe, ion 43 is Ni, ion 44 is Ni, ion 45 is Ni, ion 46 is Ni, ion 47 is Ni, ion 48 is Ni, ion 49 is Ni, ion 50 is Ni.

#### r²SCAN+U at U = 0 eV

```
DAV:  15    -0.475268932553E+03   -0.97849E-04   -0.36290E-04  5952   0.209E-01    0.469E-02
DAV:  16    -0.475268931743E+03    0.81005E-06   -0.20504E-04  5160   0.190E-01
   1 F= -.47526893E+03 E0= -.47526674E+03  d E =-.437525E-02  mag=    56.0000

 magnetization (x)
# of ion       s       p       d       f       tot
   33        0.015   0.018   3.611   0.000   3.644
   34        0.011   0.014   3.646   0.000   3.671
   35        0.011   0.013   3.644   0.000   3.669
   36        0.011   0.013   3.642   0.000   3.667
   37        0.009   0.011   3.588   0.000   3.608
   38        0.012   0.014   3.643   0.000   3.669
   39        0.010   0.018   3.636   0.000   3.664
   40        0.012   0.014   3.647   0.000   3.672
   41        0.016   0.020   3.623   0.001   3.659
   42        0.011   0.013   3.639   0.000   3.665
   43        0.004   0.006   1.687   0.000   1.698
   44        0.005   0.006   1.689   0.000   1.701
   45        0.005   0.005   1.752   0.000   1.763
   46        0.008   0.008   1.732   0.000   1.748
   47        0.005   0.005   1.758   0.000   1.769
   48        0.005   0.005   1.757   0.000   1.768
   49        0.004   0.005   1.667   0.000   1.677
   50        0.005   0.005   1.751   0.000   1.761
```

| Spin | Highest filled level (eV) | Lowest empty level (eV) |
| --- | --- | --- |
| 1 | 3.7119 | 6.2501 |
| 2 | 5.0798 | 5.3616 |

The gap is 5.3616 − (5.0798) = 0.2818 eV.

#### r²SCAN+U at U = 2 eV

```
DAV:  28    -0.464275537094E+03   -0.89641E-04   -0.65982E-04  6536   0.195E-01    0.265E-02
DAV:  29    -0.464275577429E+03   -0.40335E-04   -0.29755E-04  5640   0.134E-01
   1 F= -.46427558E+03 E0= -.46427558E+03  d E =-.491767E-17  mag=    56.0000

 magnetization (x)
# of ion       s       p       d       f       tot
   33        0.015   0.018   3.632   0.000   3.665
   34        0.011   0.014   3.663   0.000   3.688
   35        0.011   0.014   3.664   0.000   3.689
   36        0.011   0.014   3.663   0.000   3.689
   37        0.011   0.013   3.598   0.000   3.623
   38        0.011   0.014   3.662   0.000   3.688
   39        0.011   0.024   3.657   0.001   3.692
   40        0.011   0.014   3.662   0.000   3.688
   41        0.016   0.020   3.630   0.001   3.667
   42        0.011   0.014   3.663   0.000   3.688
   43        0.005   0.006   1.737   0.000   1.749
   44        0.006   0.007   1.747   0.000   1.760
   45        0.006   0.006   1.804   0.000   1.815
   46        0.009   0.008   1.791   0.000   1.808
   47        0.006   0.006   1.805   0.000   1.817
   48        0.006   0.006   1.805   0.000   1.816
   49        0.005   0.006   1.746   0.000   1.758
   50        0.006   0.006   1.803   0.000   1.815
```

| Spin | Highest filled level (eV) | Lowest empty level (eV) |
| --- | --- | --- |
| 1 | 3.3698 | 6.2319 |
| 2 | 4.6252 | 5.9606 |

The gap is 5.9606 − (4.6252) = 1.3354 eV.

#### r²SCAN+U at U = 4 eV

```
ENCUT = 500
LASPH = True
LMAXMIX = 6
EDIFF = 4.9999999999999996e-05
ISMEAR = 0
SIGMA = 0.1
ISPIN = 2
LDAU = True
LDAUTYPE = 2
LDAUL = -1 -1 2 2
LDAUU = 0 0 4 4
LDAUJ = 0 0 0 0
METAGGA = R2SCAN
ISTART = 0
ICHARG = 2
```

```
DAV:  59    -0.454518730394E+03   -0.54333E-03   -0.11111E-03  5728   0.140E-01    0.210E-01
DAV:  60    -0.454518744873E+03   -0.14479E-04   -0.16480E-04  4944   0.785E-02
   1 F= -.45451874E+03 E0= -.45451874E+03  d E =-.697840E-16  mag=    55.9998

 magnetization (x)
# of ion       s       p       d       f       tot
   33        0.015   0.018   3.664   0.000   3.698
   34        0.011   0.014   3.689   0.000   3.715
   35        0.011   0.014   3.690   0.000   3.716
   36        0.011   0.014   3.690   0.000   3.716
   37        0.013   0.015   3.639   0.000   3.667
   38        0.012   0.014   3.689   0.000   3.715
   39        0.012   0.027   3.668   0.001   3.707
   40        0.011   0.014   3.689   0.000   3.715
   41        0.016   0.020   3.659   0.001   3.695
   42        0.011   0.014   3.689   0.000   3.715
   43        0.005   0.007   1.779   0.000   1.792
   44        0.007   0.008   1.786   0.000   1.801
   45        0.006   0.006   1.832   0.000   1.845
   46        0.009   0.009   1.822   0.000   1.839
   47        0.006   0.006   1.833   0.000   1.845
   48        0.006   0.006   1.832   0.000   1.845
   49        0.006   0.007   1.789   0.000   1.802
   50        0.006   0.006   1.832   0.000   1.844
```

| Spin | Highest filled level (eV) | Lowest empty level (eV) |
| --- | --- | --- |
| 1 | 3.0872 | 6.2494 |
| 2 | 4.0102 | 6.7809 |

The gap is 6.2494 − (4.0102) = 2.2392 eV.

#### r²SCAN+U at U = 6 eV

```
DAV:  12    -0.445607025044E+03   -0.21700E-03   -0.11800E-04  4640   0.203E-01    0.438E-02
DAV:  13    -0.445607066167E+03   -0.41122E-04   -0.11134E-04  4320   0.156E-01
   1 F= -.44560707E+03 E0= -.44560707E+03  d E =-.870056E-25  mag=    56.0000

 magnetization (x)
# of ion       s       p       d       f       tot
   33        0.015   0.018   3.692   0.000   3.725
   34        0.011   0.015   3.712   0.000   3.739
   35        0.011   0.014   3.713   0.000   3.739
   36        0.011   0.015   3.713   0.000   3.739
   37        0.014   0.017   3.676   0.000   3.707
   38        0.012   0.015   3.712   0.000   3.739
   39        0.013   0.028   3.684   0.001   3.725
   40        0.011   0.014   3.712   0.000   3.738
   41        0.016   0.020   3.686   0.001   3.722
   42        0.011   0.014   3.713   0.000   3.739
   43        0.006   0.007   1.812   0.000   1.826
   44        0.008   0.008   1.817   0.000   1.833
   45        0.006   0.007   1.854   0.000   1.867
   46        0.009   0.009   1.845   0.000   1.863
   47        0.006   0.007   1.854   0.000   1.867
   48        0.006   0.007   1.853   0.000   1.867
   49        0.007   0.007   1.820   0.000   1.835
   50        0.006   0.007   1.854   0.000   1.866
```

| Spin | Highest filled level (eV) | Lowest empty level (eV) |
| --- | --- | --- |
| 1 | 2.8455 | 6.2676 |
| 2 | 3.3508 | 6.8370 |

The gap is 6.2676 − (3.3508) = 2.9168 eV.

#### r²SCAN+U at U = 8 eV

```
DAV:  13    -0.437364049746E+03   -0.17728E-03   -0.12107E-04  4872   0.165E-01    0.489E-02
DAV:  14    -0.437364046073E+03    0.36731E-05   -0.89047E-05  4272   0.156E-01
   1 F= -.43736405E+03 E0= -.43736405E+03  d E =-.963642E-16  mag=    56.0000

 magnetization (x)
# of ion       s       p       d       f       tot
   33        0.015   0.018   3.715   0.000   3.748
   34        0.011   0.015   3.733   0.000   3.759
   35        0.011   0.015   3.733   0.000   3.759
   36        0.011   0.015   3.733   0.000   3.760
   37        0.014   0.018   3.705   0.000   3.737
   38        0.012   0.015   3.732   0.000   3.759
   39        0.013   0.028   3.703   0.001   3.746
   40        0.011   0.015   3.732   0.000   3.759
   41        0.016   0.020   3.710   0.001   3.746
   42        0.011   0.015   3.733   0.000   3.760
   43        0.007   0.008   1.838   0.000   1.853
   44        0.008   0.009   1.842   0.000   1.859
   45        0.006   0.007   1.871   0.000   1.884
   46        0.009   0.009   1.864   0.000   1.882
   47        0.006   0.007   1.871   0.000   1.884
   48        0.006   0.007   1.870   0.000   1.884
   49        0.007   0.008   1.845   0.000   1.860
   50        0.006   0.007   1.871   0.000   1.884
```

| Spin | Highest filled level (eV) | Lowest empty level (eV) |
| --- | --- | --- |
| 1 | 2.6489 | 6.2856 |
| 2 | 2.6857 | 6.8624 |

The gap is 6.2856 − (2.6857) = 3.5999 eV.

#### r²SCAN+U at U = 10 eV

```
DAV:  13    -0.429683121030E+03   -0.25668E-03   -0.18641E-04  5208   0.166E-01    0.534E-02
DAV:  14    -0.429683105916E+03    0.15114E-04   -0.10459E-04  4496   0.153E-01
   1 F= -.42968311E+03 E0= -.42968311E+03  d E =-.115885E-25  mag=    56.0000

 magnetization (x)
# of ion       s       p       d       f       tot
   33        0.014   0.018   3.735   0.000   3.768
   34        0.011   0.015   3.750   0.000   3.777
   35        0.011   0.015   3.751   0.000   3.777
   36        0.012   0.015   3.751   0.000   3.778
   37        0.014   0.018   3.728   0.000   3.761
   38        0.012   0.015   3.750   0.000   3.777
   39        0.014   0.029   3.722   0.001   3.765
   40        0.011   0.015   3.750   0.000   3.777
   41        0.015   0.020   3.731   0.001   3.766
   42        0.012   0.015   3.751   0.000   3.777
   43        0.007   0.008   1.858   0.000   1.874
   44        0.008   0.009   1.861   0.000   1.879
   45        0.007   0.007   1.884   0.000   1.898
   46        0.009   0.009   1.879   0.000   1.897
   47        0.006   0.007   1.884   0.000   1.898
   48        0.007   0.007   1.884   0.000   1.898
   49        0.008   0.008   1.864   0.000   1.880
   50        0.007   0.007   1.884   0.000   1.898
```

| Spin | Highest filled level (eV) | Lowest empty level (eV) |
| --- | --- | --- |
| 1 | 2.4872 | 6.3023 |
| 2 | 2.1241 | 6.8808 |

The gap is 6.3023 − (2.4872) = 3.8151 eV.

#### HSE06

```
ENCUT = 500
LASPH = True
LMAXMIX = 6
EDIFF = 0.00019999999999999998
ISMEAR = 0
SIGMA = 0.1
ISPIN = 2
GGA = PE
LHFCALC = True
HFSCREEN = 0.20787
PRECFOCK = Fast
ISTART = 1
ICHARG = 0
```

```
DAV:   6    -0.399126050578E+03   -0.33379E-03   -0.26362E-03  9108   0.555E-01    0.352E-01
DAV:   7    -0.399126086164E+03   -0.35586E-04   -0.35175E-04  5268   0.312E-01
   1 F= -.39912609E+03 E0= -.39912609E+03  d E =-.810001E-15  mag=    56.0000

 magnetization (x)
# of ion       s       p       d       f       tot
   33        0.012   0.020   3.632   0.001   3.664
   34        0.009   0.016   3.662   0.000   3.687
   35        0.009   0.016   3.663   0.000   3.688
   36        0.009   0.016   3.663   0.000   3.688
   37        0.009   0.015   3.598   0.000   3.622
   38        0.009   0.016   3.662   0.000   3.687
   39        0.008   0.025   3.651   0.001   3.684
   40        0.009   0.016   3.662   0.000   3.687
   41        0.013   0.021   3.627   0.001   3.663
   42        0.009   0.016   3.662   0.000   3.687
   43        0.003   0.004   1.748   0.001   1.755
   44        0.004   0.005   1.756   0.001   1.765
   45        0.004   0.004   1.813   0.001   1.821
   46        0.006   0.006   1.800   0.001   1.814
   47        0.004   0.004   1.814   0.001   1.822
   48        0.004   0.004   1.813   0.001   1.821
   49        0.003   0.004   1.759   0.001   1.766
   50        0.004   0.004   1.813   0.001   1.821
```

| Spin | Highest filled level (eV) | Lowest empty level (eV) |
| --- | --- | --- |
| 1 | 2.5669 | 6.6491 |
| 2 | 3.7270 | 6.3650 |

The gap is 6.3650 − (3.7270) = 2.6380 eV.

#### Matching

The gap matches HSE06's at U = 4 + 2 × (2.6380 − 2.2392) / (2.9168 − 2.2392) = 5.18 eV. Between those runs, 0.1 eV of gap is worth 0.30 eV of U.

The gap reaches half of HSE06's at U = 0 + 2 × (1.3190 − 0.2818) / (1.3354 − 0.2818) = 1.97 eV. No shell that gets a U is given a lower one, so that the crystal stays clearly an insulator, as it is in HSE06.

Ni's mean moment is 1.7895 μB in HSE06, and 1.7797 and 1.8131 at U = 2 and 4 eV. So U = 2 + 2 × (1.7895 − 1.7797) / (1.8131 − 1.7797) = 2.59 eV. Atom by atom the same working gives 2.52, 2.46, 2.64, 2.58, 2.64, 2.59, 2.60, 2.69, and those that match have a standard deviation of 0.07 eV. The moment changes by 0.0167 μB per eV there, so its last printed digit is worth 0.06 eV. In quadrature these give ± 0.09 eV, which is numerical only.

Fe's mean moment is 3.6482 μB in HSE06, and 3.6319 and 3.6494 at U = 0 and 2 eV. So U = 0 + 2 × (3.6482 − 3.6319) / (3.6494 − 3.6319) = 1.86 eV. Atom by atom the same working gives 2.00, 1.88, 1.90, 2.00, 2.00, 2.00, 1.43, 2.00, 1.14, 1.92, and those that match have a standard deviation of 0.28 eV. The moment changes by 0.0088 μB per eV there, so its last printed digit is worth 0.11 eV. In quadrature these give ± 0.30 eV, which is numerical only.

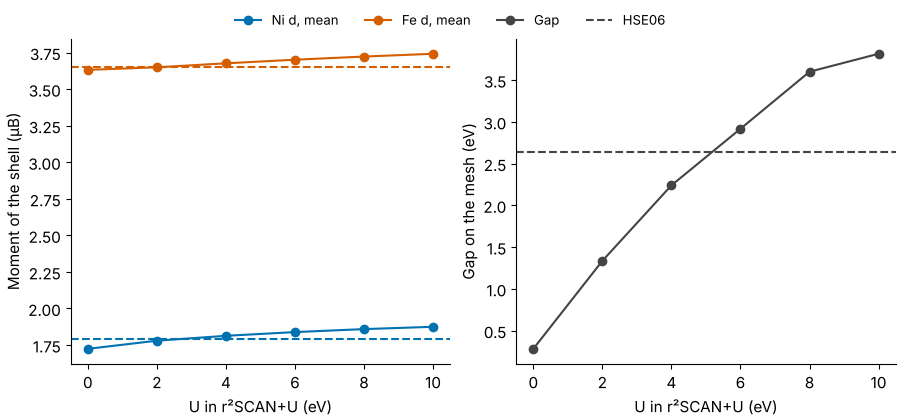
The open shell's moment (left) and the gap (right) in r²SCAN+U against U. The dashed lines are HSE06's values on the same cell and k-mesh.

### Linear response

The exact energy is straight between whole numbers of electrons, and a semilocal functional's is curved. DFT+U assumes that the same should hold for one shell. Linear response measures that curvature. The levels of one atom's shell are lowered by a small amount α, and the shell's electrons N are counted. With the density held the answer is χ₀ = dN/dα, which comes from the orbitals mixing anew, and in a metal also from their refilling. Once the density is self-consistent it is χ, which the electrons' repulsion has made smaller. Then U = 1/χ − 1/χ₀. In VASP the shift is LDAUTYPE = 3, whose LDAUU and LDAUJ lower the two spins' levels. It can't be joined with a U, so the state that answers is plain r²SCAN's. A meta-GGA's potential depends on the kinetic-energy density too, so that is held along with the density. The occupation matrices are held with them, which is why the bare count is read from the table of charges. Only the shifted atom's own answer is inverted, and not the matrix over all sites.

#### Ni (atom 30), in a cell of 50 atoms

The cell is the primitive one, which puts the shifted atom's nearest image 5.85 Å away, and the k-mesh is 3×3×1. The shifted atom is made a species of its own, so these outputs number the ions anew, with it as ion 1. Of the other Ni, ion 44 lies 6.98 Å from it, ion 45 lies 7.27 Å from it, ion 46 lies 3.66 Å from it, ion 47 lies 9.47 Å from it, ion 48 lies 3.67 Å from it, ion 49 lies 7.33 Å from it, ion 50 lies 7.33 Å from it.

The main lines of the ground state's input and its cycles, both from its last start if it needed several, the shell's occupation matrix for each spin, and the charges and moments:

```
ENCUT = 500
LASPH = True
LMAXMIX = 6
EDIFF = 1.4999999999999999e-05
ISMEAR = 0
SIGMA = 0.03
ISPIN = 2
METAGGA = R2SCAN
LDAU = True
LDAUTYPE = 3
LDAUL = 2 -1 -1 -1 2
LDAUU = 0 0 0 0 0
LDAUJ = 0 0 0 0 0
ISTART = 1
ICHARG = 0
```

```
       N       E                     dE             d eps       ncg     rms          rms(c)
DAV:   1    -0.475266251279E+03   -0.47527E+03   -0.19102E-05  5032   0.377E-02    0.720E-03
DAV:   2    -0.475266250584E+03    0.69528E-06   -0.39203E-06  5056   0.332E-02    0.534E-03
DAV:   3    -0.475266250340E+03    0.24344E-06   -0.30553E-06  4832   0.239E-02    0.404E-03
DAV:   4    -0.475266250324E+03    0.15993E-07   -0.31574E-06  4336   0.244E-02    0.377E-03
DAV:   5    -0.475266250342E+03   -0.17972E-07   -0.25632E-06  4264   0.175E-02
   1 F= -.47526625E+03 E0= -.47526625E+03  d E =-.153009E-06  mag=    56.0000
```

```
spin component  1
  0.9492  0.0014 -0.0016 -0.0152  0.0021
  0.0014  0.9573 -0.0022 -0.0016 -0.0158
 -0.0016 -0.0022  0.9389  0.0035  0.0007
 -0.0152 -0.0016  0.0035  0.9588 -0.0024
  0.0021 -0.0158  0.0007 -0.0024  0.9526
spin component  2
  0.6866 -0.0213  0.0499  0.3668 -0.0584
 -0.0213  0.4239  0.0472  0.0512  0.3994
  0.0499  0.0472  0.9171 -0.0747 -0.0235
  0.3668  0.0512 -0.0747  0.3766  0.0730
 -0.0584  0.3994 -0.0235  0.0730  0.5918
```

```
 total charge
# of ion       s       p       d       f       tot
    1        2.121   6.198   7.727   0.009  16.055
   44        2.148   6.239   7.759   0.010  16.156
   45        2.147   6.232   7.751   0.010  16.140
   46        2.121   6.198   7.732   0.009  16.060
   47        2.128   6.197   7.725   0.008  16.058
   48        2.122   6.200   7.729   0.009  16.059
   49        2.145   6.225   7.763   0.009  16.142
   50        2.121   6.198   7.733   0.009  16.061

 magnetization (x)
# of ion       s       p       d       f       tot
    1        0.005   0.005   1.758   0.000   1.769
   44        0.005   0.006   1.688   0.000   1.698
   45        0.006   0.007   1.689   0.000   1.702
   46        0.005   0.005   1.752   0.000   1.762
   47        0.008   0.008   1.733   0.000   1.750
   48        0.005   0.005   1.757   0.000   1.768
   49        0.004   0.006   1.668   0.000   1.679
   50        0.005   0.005   1.750   0.000   1.761
```

The two traces add to 4.7568 + 2.9960 = 7.7528 d electrons. The table of charges is a slightly different projection, and has 7.727. A run with the density held has this input, and a self-consistent one ICHARG = 1 in place of 11:

```
ENCUT = 500
LASPH = True
LMAXMIX = 6
EDIFF = 1.4999999999999999e-05
ISMEAR = 0
SIGMA = 0.03
ISPIN = 2
METAGGA = R2SCAN
LDAU = True
LDAUTYPE = 3
LDAUL = 2 -1 -1 -1 2
LDAUU = 0.1 0.0 0.0 0.0 0.0
LDAUJ = 0.1 0.0 0.0 0.0 0.0
ISTART = 1
ICHARG = 11
```

With the density held, and LDAUU = 0 and LDAUJ = 0, which should give back the ground state:

```
DAV:   5    -0.475266250874E+03   -0.92739E-07   -0.93196E-07  4008   0.130E-02
DAV:   6    -0.475266250954E+03   -0.79861E-07   -0.79912E-07  4000   0.101E-02
   1 F= -.47526625E+03 E0= -.47526625E+03  d E =-.152747E-06  mag=    56.0000

 total charge
# of ion       s       p       d       f       tot
    1        2.121   6.198   7.727   0.009  16.055
   44        2.148   6.239   7.759   0.010  16.156
   45        2.147   6.232   7.751   0.010  16.140
   46        2.121   6.198   7.732   0.009  16.060
   47        2.128   6.197   7.725   0.008  16.058
   48        2.122   6.200   7.729   0.009  16.059
   49        2.145   6.225   7.763   0.009  16.142
   50        2.121   6.198   7.733   0.009  16.061

 magnetization (x)
# of ion       s       p       d       f       tot
    1        0.005   0.005   1.758   0.000   1.769
   44        0.005   0.006   1.688   0.000   1.698
   45        0.006   0.007   1.689   0.000   1.702
   46        0.005   0.005   1.752   0.000   1.762
   47        0.008   0.008   1.733   0.000   1.750
   48        0.005   0.005   1.757   0.000   1.768
   49        0.004   0.006   1.668   0.000   1.679
   50        0.005   0.005   1.750   0.000   1.761
```

With the density held, and LDAUU = 0.1 and LDAUJ = 0.1:

```
DAV:   5    -0.476042096775E+03   -0.23657E-06   -0.23596E-06  4008   0.181E-02
DAV:   6    -0.476042096950E+03   -0.17443E-06   -0.17486E-06  4000   0.138E-02
   1 F= -.47604210E+03 E0= -.47604210E+03  d E =-.152694E-06  mag=    56.0000

 total charge
# of ion       s       p       d       f       tot
    1        2.121   6.198   7.738   0.009  16.066
   44        2.148   6.239   7.759   0.010  16.156
   45        2.147   6.232   7.751   0.010  16.140
   46        2.121   6.198   7.732   0.009  16.060
   47        2.128   6.197   7.725   0.008  16.058
   48        2.122   6.200   7.729   0.009  16.059
   49        2.145   6.225   7.763   0.009  16.142
   50        2.121   6.198   7.733   0.009  16.061

 magnetization (x)
# of ion       s       p       d       f       tot
    1        0.005   0.005   1.750   0.000   1.761
   44        0.005   0.006   1.688   0.000   1.698
   45        0.006   0.007   1.689   0.000   1.702
   46        0.005   0.005   1.752   0.000   1.763
   47        0.008   0.008   1.733   0.000   1.750
   48        0.005   0.005   1.758   0.000   1.768
   49        0.004   0.006   1.668   0.000   1.679
   50        0.005   0.005   1.750   0.000   1.761
```

With the density held, and LDAUU = -0.1 and LDAUJ = -0.1:

```
DAV:   5    -0.474491483496E+03   -0.24251E-06   -0.24255E-06  4000   0.183E-02
DAV:   6    -0.474491483674E+03   -0.17718E-06   -0.17769E-06  4000   0.140E-02
   1 F= -.47449148E+03 E0= -.47449148E+03  d E =-.152794E-06  mag=    56.0000

 total charge
# of ion       s       p       d       f       tot
    1        2.121   6.198   7.717   0.009  16.045
   44        2.148   6.239   7.759   0.010  16.156
   45        2.147   6.232   7.751   0.010  16.140
   46        2.121   6.198   7.732   0.009  16.060
   47        2.128   6.197   7.725   0.008  16.058
   48        2.122   6.200   7.729   0.009  16.060
   49        2.145   6.225   7.763   0.009  16.142
   50        2.121   6.198   7.733   0.009  16.061

 magnetization (x)
# of ion       s       p       d       f       tot
    1        0.005   0.005   1.765   0.000   1.776
   44        0.005   0.006   1.688   0.000   1.698
   45        0.006   0.007   1.689   0.000   1.702
   46        0.005   0.005   1.752   0.000   1.762
   47        0.008   0.008   1.733   0.000   1.750
   48        0.005   0.005   1.757   0.000   1.768
   49        0.004   0.006   1.668   0.000   1.679
   50        0.005   0.005   1.750   0.000   1.761
```

Self-consistent, with LDAUU = 0.1 and LDAUJ = 0.1:

```
DAV:   9    -0.476041778786E+03   -0.19584E-05   -0.44594E-06  4032   0.299E-02    0.543E-03
DAV:  10    -0.476041780543E+03   -0.17573E-05   -0.46149E-06  4000   0.197E-02
   1 F= -.47604178E+03 E0= -.47604178E+03  d E =-.147743E-06  mag=    56.0000

spin component  1
  0.9494  0.0014 -0.0016 -0.0151  0.0020
  0.0014  0.9574 -0.0022 -0.0016 -0.0158
 -0.0016 -0.0022  0.9390  0.0035  0.0007
 -0.0151 -0.0016  0.0035  0.9589 -0.0024
  0.0020 -0.0158  0.0007 -0.0024  0.9527
spin component  2
  0.6875 -0.0209  0.0497  0.3658 -0.0586
 -0.0209  0.4250  0.0470  0.0506  0.3988
  0.0497  0.0470  0.9174 -0.0744 -0.0234
  0.3658  0.0506 -0.0744  0.3783  0.0733
 -0.0586  0.3988 -0.0234  0.0733  0.5924
```

The traces are 4.7574 + 3.0006 = 7.7580.

Self-consistent, with LDAUU = -0.1 and LDAUJ = -0.1:

```
DAV:   9    -0.474491220422E+03   -0.15376E-06   -0.79821E-06  4064   0.264E-02    0.689E-03
DAV:  10    -0.474491219904E+03    0.51784E-06   -0.37809E-06  4000   0.333E-02
   1 F= -.47449122E+03 E0= -.47449122E+03  d E =-.148732E-06  mag=    56.0000

spin component  1
  0.9491  0.0014 -0.0016 -0.0152  0.0021
  0.0014  0.9572 -0.0022 -0.0016 -0.0159
 -0.0016 -0.0022  0.9387  0.0035  0.0007
 -0.0152 -0.0016  0.0035  0.9587 -0.0024
  0.0021 -0.0159  0.0007 -0.0024  0.9525
spin component  2
  0.6858 -0.0218  0.0501  0.3677 -0.0582
 -0.0218  0.4229  0.0474  0.0518  0.3999
  0.0501  0.0474  0.9169 -0.0749 -0.0236
  0.3677  0.0518 -0.0749  0.3750  0.0728
 -0.0582  0.3999 -0.0236  0.0728  0.5913
```

The traces are 4.7562 + 2.9919 = 7.7481.

With the density held, and LDAUU = 0.05 and LDAUJ = 0.05:

```
DAV:   5    -0.475654033021E+03   -0.19732E-06   -0.19723E-06  4008   0.181E-02
DAV:   6    -0.475654033175E+03   -0.15355E-06   -0.15311E-06  4000   0.119E-02
   1 F= -.47565403E+03 E0= -.47565403E+03  d E =-.152721E-06  mag=    56.0000

 total charge
# of ion       s       p       d       f       tot
    1        2.121   6.198   7.733   0.009  16.061
   44        2.148   6.239   7.759   0.010  16.156
   45        2.147   6.232   7.751   0.010  16.140
   46        2.121   6.198   7.732   0.009  16.060
   47        2.128   6.197   7.725   0.008  16.058
   48        2.122   6.200   7.729   0.009  16.059
   49        2.145   6.225   7.763   0.009  16.142
   50        2.121   6.198   7.733   0.009  16.061

 magnetization (x)
# of ion       s       p       d       f       tot
    1        0.005   0.005   1.755   0.000   1.765
   44        0.005   0.006   1.688   0.000   1.698
   45        0.006   0.007   1.689   0.000   1.702
   46        0.005   0.005   1.752   0.000   1.763
   47        0.008   0.008   1.733   0.000   1.750
   48        0.005   0.005   1.757   0.000   1.768
   49        0.004   0.006   1.668   0.000   1.679
   50        0.005   0.005   1.750   0.000   1.761
```

With the density held, and LDAUU = -0.05 and LDAUJ = -0.05:

```
DAV:   5    -0.474878737460E+03   -0.19086E-06   -0.19084E-06  4000   0.177E-02
DAV:   6    -0.474878737609E+03   -0.14903E-06   -0.14848E-06  4000   0.119E-02
   1 F= -.47487874E+03 E0= -.47487874E+03  d E =-.152771E-06  mag=    56.0000

 total charge
# of ion       s       p       d       f       tot
    1        2.121   6.198   7.722   0.009  16.050
   44        2.148   6.239   7.759   0.010  16.156
   45        2.147   6.232   7.751   0.010  16.140
   46        2.121   6.198   7.732   0.009  16.060
   47        2.128   6.197   7.725   0.008  16.058
   48        2.122   6.200   7.729   0.009  16.060
   49        2.145   6.225   7.763   0.009  16.142
   50        2.121   6.198   7.733   0.009  16.061

 magnetization (x)
# of ion       s       p       d       f       tot
    1        0.005   0.005   1.762   0.000   1.772
   44        0.005   0.006   1.688   0.000   1.698
   45        0.006   0.007   1.689   0.000   1.702
   46        0.005   0.005   1.752   0.000   1.762
   47        0.008   0.008   1.733   0.000   1.750
   48        0.005   0.005   1.757   0.000   1.768
   49        0.004   0.006   1.668   0.000   1.679
   50        0.005   0.005   1.750   0.000   1.761
```

Self-consistent, with LDAUU = 0.05 and LDAUJ = 0.05:

```
DAV:   9    -0.475653946828E+03   -0.11697E-06   -0.30369E-06  4000   0.157E-02    0.665E-03
DAV:  10    -0.475653946885E+03   -0.56767E-07   -0.22310E-06  4000   0.179E-02
   1 F= -.47565395E+03 E0= -.47565395E+03  d E =-.148416E-06  mag=    56.0000

spin component  1
  0.9493  0.0014 -0.0016 -0.0151  0.0021
  0.0014  0.9573 -0.0022 -0.0016 -0.0158
 -0.0016 -0.0022  0.9390  0.0035  0.0007
 -0.0151 -0.0016  0.0035  0.9588 -0.0024
  0.0021 -0.0158  0.0007 -0.0024  0.9527
spin component  2
  0.6871 -0.0211  0.0498  0.3663 -0.0585
 -0.0211  0.4244  0.0471  0.0509  0.3991
  0.0498  0.0471  0.9172 -0.0745 -0.0234
  0.3663  0.0509 -0.0745  0.3774  0.0731
 -0.0585  0.3991 -0.0234  0.0731  0.5921
```

The traces are 4.7571 + 2.9982 = 7.7553.

Self-consistent, with LDAUU = -0.05 and LDAUJ = -0.05:

```
DAV:   9    -0.474878678834E+03   -0.54696E-06   -0.38988E-06  4000   0.182E-02    0.588E-03
DAV:  10    -0.474878678645E+03    0.18904E-06   -0.31325E-06  4000   0.210E-02
   1 F= -.47487868E+03 E0= -.47487868E+03  d E =-.147629E-06  mag=    56.0000

spin component  1
  0.9492  0.0014 -0.0016 -0.0152  0.0021
  0.0014  0.9573 -0.0022 -0.0016 -0.0159
 -0.0016 -0.0022  0.9388  0.0035  0.0007
 -0.0152 -0.0016  0.0035  0.9587 -0.0024
  0.0021 -0.0159  0.0007 -0.0024  0.9525
spin component  2
  0.6862 -0.0215  0.0500  0.3673 -0.0583
 -0.0215  0.4234  0.0473  0.0515  0.3996
  0.0500  0.0473  0.9170 -0.0748 -0.0235
  0.3673  0.0515 -0.0748  0.3759  0.0729
 -0.0583  0.3996 -0.0235  0.0729  0.5916
```

The traces are 4.7565 + 2.9941 = 7.7506.

With the density held, and LDAUU = 0.1 and LDAUJ = -0.1:

```
DAV:   5    -0.475442841115E+03   -0.24724E-06   -0.24703E-06  4000   0.186E-02
DAV:   6    -0.475442841299E+03   -0.18423E-06   -0.18412E-06  4000   0.141E-02
   1 F= -.47544284E+03 E0= -.47544284E+03  d E =-.152794E-06  mag=    56.0000

 total charge
# of ion       s       p       d       f       tot
    1        2.121   6.198   7.720   0.009  16.048
   44        2.148   6.239   7.759   0.010  16.156
   45        2.147   6.232   7.751   0.010  16.140
   46        2.121   6.198   7.732   0.009  16.060
   47        2.128   6.197   7.725   0.008  16.058
   48        2.122   6.200   7.729   0.009  16.060
   49        2.145   6.225   7.763   0.009  16.142
   50        2.121   6.198   7.733   0.009  16.061

 magnetization (x)
# of ion       s       p       d       f       tot
    1        0.005   0.005   1.769   0.000   1.779
   44        0.005   0.006   1.688   0.000   1.698
   45        0.006   0.007   1.689   0.000   1.702
   46        0.005   0.005   1.752   0.000   1.762
   47        0.008   0.008   1.733   0.000   1.750
   48        0.005   0.005   1.757   0.000   1.768
   49        0.004   0.006   1.668   0.000   1.679
   50        0.005   0.005   1.750   0.000   1.761
```

With the density held, and LDAUU = -0.1 and LDAUJ = 0.1:

```
DAV:   5    -0.475090739156E+03   -0.23247E-06   -0.23148E-06  4008   0.178E-02
DAV:   6    -0.475090739324E+03   -0.16770E-06   -0.16843E-06  4000   0.138E-02
   1 F= -.47509074E+03 E0= -.47509074E+03  d E =-.152694E-06  mag=    56.0000

 total charge
# of ion       s       p       d       f       tot
    1        2.121   6.198   7.735   0.009  16.063
   44        2.148   6.239   7.759   0.010  16.156
   45        2.147   6.232   7.751   0.010  16.140
   46        2.121   6.198   7.732   0.009  16.060
   47        2.128   6.197   7.725   0.008  16.058
   48        2.122   6.200   7.729   0.009  16.059
   49        2.145   6.225   7.763   0.009  16.142
   50        2.121   6.198   7.733   0.009  16.061

 magnetization (x)
# of ion       s       p       d       f       tot
    1        0.005   0.005   1.747   0.000   1.758
   44        0.005   0.006   1.688   0.000   1.698
   45        0.006   0.007   1.689   0.000   1.702
   46        0.005   0.005   1.752   0.000   1.763
   47        0.008   0.008   1.733   0.000   1.750
   48        0.005   0.005   1.758   0.000   1.768
   49        0.004   0.006   1.668   0.000   1.679
   50        0.005   0.005   1.750   0.000   1.761
```

Self-consistent, with LDAUU = 0.1 and LDAUJ = -0.1:

```
DAV:   9    -0.475442738125E+03    0.25870E-06   -0.60757E-06  4088   0.393E-02    0.780E-03
DAV:  10    -0.475442737150E+03    0.97477E-06   -0.48246E-06  4000   0.316E-02
   1 F= -.47544274E+03 E0= -.47544274E+03  d E =-.149756E-06  mag=    56.0000

spin component  1
  0.9498  0.0014 -0.0016 -0.0151  0.0020
  0.0014  0.9578 -0.0022 -0.0016 -0.0157
 -0.0016 -0.0022  0.9395  0.0034  0.0007
 -0.0151 -0.0016  0.0034  0.9593 -0.0024
  0.0020 -0.0157  0.0007 -0.0024  0.9531
spin component  2
  0.6853 -0.0219  0.0502  0.3681 -0.0582
 -0.0219  0.4224  0.0474  0.0521  0.4000
  0.0502  0.0474  0.9166 -0.0750 -0.0236
  0.3681  0.0521 -0.0750  0.3743  0.0727
 -0.0582  0.4000 -0.0236  0.0727  0.5909
```

The traces are 4.7595 + 2.9895 = 7.7490.

Self-consistent, with LDAUU = -0.1 and LDAUJ = 0.1:

```
DAV:   9    -0.475090694487E+03    0.41995E-06   -0.58241E-06  4040   0.313E-02    0.776E-03
DAV:  10    -0.475090694807E+03   -0.32030E-06   -0.56769E-06  4016   0.334E-02
   1 F= -.47509069E+03 E0= -.47509069E+03  d E =-.147115E-06  mag=    56.0000

spin component  1
  0.9487  0.0014 -0.0016 -0.0153  0.0021
  0.0014  0.9568 -0.0022 -0.0016 -0.0160
 -0.0016 -0.0022  0.9382  0.0035  0.0007
 -0.0153 -0.0016  0.0035  0.9583 -0.0025
  0.0021 -0.0160  0.0007 -0.0025  0.9521
spin component  2
  0.6880 -0.0207  0.0496  0.3654 -0.0587
 -0.0207  0.4255  0.0470  0.0503  0.3986
  0.0496  0.0470  0.9176 -0.0743 -0.0233
  0.3654  0.0503 -0.0743  0.3791  0.0734
 -0.0587  0.3986 -0.0233  0.0734  0.5927
```

The traces are 4.7541 + 3.0029 = 7.7570.

For shifts of ±0.1 eV, χ₀ = (7.738 − 7.717) / 0.2 = 0.10500 and χ = (7.7580 − 7.7481) / 0.2 = 0.04950 electrons per eV. So U = 1/χ − 1/χ₀ = 20.20 − 9.52 = 10.68 eV, which the rounding of the printed numbers leaves uncertain by 0.32.

The energy falls by Nα + χα²/2, so the last cycles' energies give the same quantities by another road: χ₀ = (2 × (-475.2662510) − (-476.0420969) − (-474.4914837)) / 0.1² = 0.10787, and χ = (2 × (-475.2662503) − (-476.0417805) − (-474.4912199)) / 0.1² = 0.04998. From these U = 10.74 eV.

For shifts of ±0.05 eV, χ₀ = (7.733 − 7.722) / 0.1 = 0.11000 and χ = (7.7553 − 7.7506) / 0.1 = 0.04700 electrons per eV. So U = 1/χ − 1/χ₀ = 21.28 − 9.09 = 12.19 eV, which the rounding of the printed numbers leaves uncertain by 0.67.

The energy falls by Nα + χα²/2, so the last cycles' energies give the same quantities by another road: χ₀ = (2 × (-475.2662510) − (-475.6540332) − (-474.8787376)) / 0.05² = 0.10755, and χ = (2 × (-475.2662503) − (-475.6539469) − (-474.8786786)) / 0.05² = 0.04994. From these U = 10.73 eV.

For Hund's J the two spins are counted apart. With the density held they are half the sum and half the difference of the charge and the moment.

| Run | Lowering of ↑ (eV) | Of ↓ (eV) | ↑ electrons | ↓ electrons |
| --- | --- | --- | --- | --- |
| bare | 0.1 | 0.1 | 4.7440 | 2.9940 |
| bare | -0.1 | -0.1 | 4.7410 | 2.9760 |
| bare | 0.1 | -0.1 | 4.7445 | 2.9755 |
| bare | -0.1 | 0.1 | 4.7410 | 2.9940 |
| screened | 0.1 | 0.1 | 4.7574 | 3.0006 |
| screened | -0.1 | -0.1 | 4.7562 | 2.9919 |
| screened | 0.1 | -0.1 | 4.7595 | 2.9895 |
| screened | -0.1 | 0.1 | 4.7541 | 3.0029 |

Half the sum of the two kinds of shift's slopes is the answer to ↑ alone, and half their difference that to ↓ alone. With a row for each spin that answers and a column for each that is shifted, χ₀ = [[0.0162, -0.0012], [-0.0013, 0.0913]] and χ = [[0.0165, -0.0105], [-0.0117, 0.0553]]. Moving the printed numbers at random by their rounding moves J by more than 0.3 eV, so these matrices give none.

#### Fe (atom 9), in a cell of 50 atoms

The cell is the primitive one, which puts the shifted atom's nearest image 5.85 Å away, and the k-mesh is 3×3×1. The shifted atom is made a species of its own, so these outputs number the ions anew, with it as ion 1. Of the other Fe, ion 42 lies 3.64 Å from it, ion 43 lies 3.69 Å from it, ion 44 lies 7.33 Å from it, ion 45 lies 9.48 Å from it, ion 46 lies 7.26 Å from it, ion 47 lies 5.9 Å from it, ion 48 lies 3.68 Å from it, ion 49 lies 7.76 Å from it, ion 50 lies 4.53 Å from it.

The main lines of the ground state's input and its cycles, both from its last start if it needed several, the shell's occupation matrix for each spin, and the charges and moments:

```
ENCUT = 500
LASPH = True
LMAXMIX = 6
EDIFF = 1.4999999999999999e-05
ISMEAR = 0
SIGMA = 0.03
ISPIN = 2
METAGGA = R2SCAN
LDAU = True
LDAUTYPE = 3
LDAUL = 2 -1 -1 -1 2
LDAUU = 0 0 0 0 0
LDAUJ = 0 0 0 0 0
ISTART = 1
ICHARG = 0
```

```
       N       E                     dE             d eps       ncg     rms          rms(c)
DAV:   1    -0.475266251193E+03   -0.47527E+03   -0.13686E-05  5080   0.309E-02    0.738E-03
DAV:   2    -0.475266250723E+03    0.47036E-06   -0.38908E-06  5000   0.287E-02    0.475E-03
DAV:   3    -0.475266250843E+03   -0.12027E-06   -0.25054E-06  4664   0.178E-02    0.357E-03
DAV:   4    -0.475266250680E+03    0.16276E-06   -0.23961E-06  4288   0.213E-02    0.365E-03
DAV:   5    -0.475266250630E+03    0.50160E-07   -0.17792E-06  4224   0.138E-02
   1 F= -.47526625E+03 E0= -.47526625E+03  d E =-.147036E-06  mag=    56.0000
```

```
spin component  1
  0.9359 -0.0066  0.0020  0.0187  0.0020
 -0.0066  0.9429  0.0053  0.0002  0.0148
  0.0020  0.0053  0.9260 -0.0081 -0.0011
  0.0187  0.0002 -0.0081  0.9435 -0.0025
  0.0020  0.0148 -0.0011 -0.0025  0.9399
spin component  2
  0.3119  0.1548 -0.2476 -0.1844 -0.1489
  0.1548  0.1450 -0.1461 -0.1403 -0.0694
 -0.2476 -0.1461  0.2434  0.1835  0.1325
 -0.1844 -0.1403  0.1835  0.2206  0.1075
 -0.1489 -0.0694  0.1325  0.1075  0.1137
```

```
 total charge
# of ion       s       p       d       f       tot
    1        2.086   6.255   5.700   0.015  14.056
   42        2.092   6.263   5.700   0.014  14.069
   43        2.084   6.252   5.704   0.015  14.055
   44        2.085   6.253   5.701   0.015  14.053
   45        2.086   6.253   5.701   0.015  14.054
   46        2.099   6.278   5.712   0.014  14.103
   47        2.123   6.343   5.679   0.018  14.163
   48        2.084   6.253   5.703   0.015  14.056
   49        2.096   6.273   5.693   0.015  14.078
   50        2.085   6.253   5.703   0.015  14.055

 magnetization (x)
# of ion       s       p       d       f       tot
    1        0.012   0.014   3.644   0.000   3.670
   42        0.015   0.018   3.612   0.000   3.645
   43        0.011   0.014   3.642   0.000   3.667
   44        0.011   0.013   3.644   0.000   3.669
   45        0.011   0.014   3.642   0.000   3.667
   46        0.010   0.011   3.589   0.000   3.609
   47        0.010   0.018   3.635   0.000   3.664
   48        0.012   0.014   3.643   0.000   3.669
   49        0.016   0.020   3.624   0.001   3.660
   50        0.011   0.014   3.639   0.000   3.664
```

The two traces add to 4.6882 + 1.0346 = 5.7228 d electrons. The table of charges is a slightly different projection, and has 5.700. A run with the density held has this input, and a self-consistent one ICHARG = 1 in place of 11:

```
ENCUT = 500
LASPH = True
LMAXMIX = 6
EDIFF = 1.4999999999999999e-05
ISMEAR = 0
SIGMA = 0.03
ISPIN = 2
METAGGA = R2SCAN
LDAU = True
LDAUTYPE = 3
LDAUL = 2 -1 -1 -1 2
LDAUU = 0.1 0.0 0.0 0.0 0.0
LDAUJ = 0.1 0.0 0.0 0.0 0.0
ISTART = 1
ICHARG = 11
```

With the density held, and LDAUU = 0 and LDAUJ = 0, which should give back the ground state:

```
DAV:   5    -0.475266250831E+03   -0.76703E-07   -0.76769E-07  4000   0.113E-02
DAV:   6    -0.475266250897E+03   -0.66153E-07   -0.66370E-07  4000   0.924E-03
   1 F= -.47526625E+03 E0= -.47526625E+03  d E =-.147271E-06  mag=    56.0000

 total charge
# of ion       s       p       d       f       tot
    1        2.086   6.255   5.700   0.015  14.056
   42        2.092   6.263   5.700   0.014  14.069
   43        2.084   6.252   5.704   0.015  14.055
   44        2.085   6.253   5.701   0.015  14.053
   45        2.086   6.253   5.701   0.015  14.054
   46        2.099   6.278   5.712   0.014  14.103
   47        2.123   6.343   5.679   0.018  14.163
   48        2.084   6.253   5.703   0.015  14.056
   49        2.096   6.273   5.693   0.015  14.078
   50        2.085   6.253   5.703   0.015  14.055

 magnetization (x)
# of ion       s       p       d       f       tot
    1        0.012   0.014   3.644   0.000   3.670
   42        0.015   0.018   3.612   0.000   3.645
   43        0.011   0.014   3.642   0.000   3.667
   44        0.011   0.013   3.644   0.000   3.669
   45        0.011   0.014   3.642   0.000   3.667
   46        0.010   0.011   3.589   0.000   3.609
   47        0.010   0.018   3.635   0.000   3.664
   48        0.012   0.014   3.643   0.000   3.669
   49        0.016   0.020   3.624   0.001   3.660
   50        0.011   0.014   3.639   0.000   3.664
```

With the density held, and LDAUU = 0.1 and LDAUJ = 0.1:

```
DAV:   5    -0.475839152238E+03   -0.23074E-06   -0.23031E-06  4000   0.178E-02
DAV:   6    -0.475839152412E+03   -0.17403E-06   -0.17507E-06  4000   0.137E-02
   1 F= -.47583915E+03 E0= -.47583915E+03  d E =-.169654E-06  mag=    56.0000

 total charge
# of ion       s       p       d       f       tot
    1        2.086   6.255   5.712   0.015  14.068
   42        2.092   6.263   5.700   0.014  14.068
   43        2.084   6.252   5.703   0.015  14.054
   44        2.085   6.253   5.701   0.015  14.053
   45        2.086   6.253   5.701   0.015  14.054
   46        2.099   6.278   5.712   0.014  14.103
   47        2.123   6.343   5.679   0.018  14.163
   48        2.084   6.253   5.703   0.015  14.055
   49        2.096   6.273   5.693   0.015  14.077
   50        2.085   6.253   5.703   0.015  14.055

 magnetization (x)
# of ion       s       p       d       f       tot
    1        0.012   0.014   3.637   0.000   3.663
   42        0.015   0.018   3.612   0.000   3.645
   43        0.011   0.014   3.642   0.000   3.668
   44        0.011   0.013   3.644   0.000   3.669
   45        0.011   0.014   3.642   0.000   3.667
   46        0.010   0.011   3.589   0.000   3.609
   47        0.010   0.018   3.635   0.000   3.664
   48        0.012   0.014   3.644   0.000   3.669
   49        0.016   0.020   3.624   0.001   3.660
   50        0.011   0.014   3.639   0.000   3.664
```

With the density held, and LDAUU = -0.1 and LDAUJ = -0.1:

```
DAV:   5    -0.474694626960E+03   -0.22886E-06   -0.22953E-06  4000   0.179E-02
DAV:   6    -0.474694627133E+03   -0.17273E-06   -0.17256E-06  4000   0.135E-02
   1 F= -.47469463E+03 E0= -.47469463E+03  d E =-.123430E-06  mag=    56.0000

 total charge
# of ion       s       p       d       f       tot
    1        2.086   6.255   5.687   0.015  14.043
   42        2.092   6.263   5.701   0.014  14.070
   43        2.084   6.252   5.704   0.015  14.055
   44        2.085   6.253   5.701   0.015  14.053
   45        2.086   6.253   5.701   0.015  14.054
   46        2.099   6.278   5.712   0.014  14.103
   47        2.123   6.343   5.679   0.018  14.164
   48        2.084   6.254   5.704   0.015  14.056
   49        2.096   6.273   5.693   0.015  14.078
   50        2.085   6.253   5.703   0.015  14.055

 magnetization (x)
# of ion       s       p       d       f       tot
    1        0.012   0.014   3.653   0.000   3.679
   42        0.015   0.018   3.611   0.000   3.644
   43        0.011   0.014   3.641   0.000   3.667
   44        0.011   0.013   3.644   0.000   3.669
   45        0.011   0.014   3.642   0.000   3.667
   46        0.010   0.011   3.589   0.000   3.609
   47        0.010   0.018   3.635   0.000   3.664
   48        0.012   0.014   3.643   0.000   3.668
   49        0.016   0.020   3.623   0.001   3.660
   50        0.011   0.014   3.639   0.000   3.664
```

Self-consistent, with LDAUU = 0.1 and LDAUJ = 0.1:

```
DAV:   9    -0.475838795231E+03   -0.16202E-05   -0.70601E-06  4064   0.387E-02    0.736E-03
DAV:  10    -0.475838796715E+03   -0.14842E-05   -0.46800E-06  4024   0.350E-02
   1 F= -.47583880E+03 E0= -.47583880E+03  d E =-.251055E-06  mag=    56.0000

spin component  1
  0.9361 -0.0066  0.0020  0.0186  0.0020
 -0.0066  0.9431  0.0053  0.0002  0.0147
  0.0020  0.0053  0.9262 -0.0080 -0.0011
  0.0186  0.0002 -0.0080  0.9437 -0.0024
  0.0020  0.0147 -0.0011 -0.0024  0.9400
spin component  2
  0.3130  0.1550 -0.2484 -0.1849 -0.1493
  0.1550  0.1455 -0.1464 -0.1407 -0.0694
 -0.2484 -0.1464  0.2445  0.1842  0.1330
 -0.1849 -0.1407  0.1842  0.2218  0.1077
 -0.1493 -0.0694  0.1330  0.1077  0.1143
```

The traces are 4.6891 + 1.0391 = 5.7282.

Self-consistent, with LDAUU = -0.1 and LDAUJ = -0.1:

```
DAV:   9    -0.474694243106E+03    0.62965E-06   -0.65046E-06  4288   0.370E-02    0.858E-03
DAV:  10    -0.474694242325E+03    0.78104E-06   -0.41154E-06  4024   0.335E-02
   1 F= -.47469424E+03 E0= -.47469424E+03  d E =-.837290E-07  mag=    56.0000

spin component  1
  0.9358 -0.0067  0.0020  0.0188  0.0020
 -0.0067  0.9428  0.0053  0.0002  0.0148
  0.0020  0.0053  0.9258 -0.0081 -0.0011
  0.0188  0.0002 -0.0081  0.9434 -0.0025
  0.0020  0.0148 -0.0011 -0.0025  0.9397
spin component  2
  0.3107  0.1546 -0.2468 -0.1839 -0.1484
  0.1546  0.1445 -0.1457 -0.1398 -0.0693
 -0.2468 -0.1457  0.2423  0.1828  0.1320
 -0.1839 -0.1398  0.1828  0.2194  0.1072
 -0.1484 -0.0693  0.1320  0.1072  0.1132
```

The traces are 4.6875 + 1.0301 = 5.7176.

With the density held, and LDAUU = 0.05 and LDAUJ = 0.05:

```
DAV:   5    -0.475552550748E+03   -0.17761E-06   -0.17805E-06  4000   0.168E-02
DAV:   6    -0.475552550891E+03   -0.14252E-06   -0.14149E-06  4000   0.116E-02
   1 F= -.47555255E+03 E0= -.47555255E+03  d E =-.158570E-06  mag=    56.0000

 total charge
# of ion       s       p       d       f       tot
    1        2.086   6.255   5.706   0.015  14.062
   42        2.092   6.263   5.700   0.014  14.069
   43        2.084   6.252   5.704   0.015  14.055
   44        2.085   6.253   5.701   0.015  14.053
   45        2.086   6.253   5.701   0.015  14.054
   46        2.099   6.278   5.712   0.014  14.103
   47        2.123   6.343   5.679   0.018  14.163
   48        2.084   6.253   5.703   0.015  14.055
   49        2.096   6.273   5.693   0.015  14.078
   50        2.085   6.253   5.703   0.015  14.055

 magnetization (x)
# of ion       s       p       d       f       tot
    1        0.012   0.014   3.641   0.000   3.666
   42        0.015   0.018   3.612   0.000   3.645
   43        0.011   0.014   3.642   0.000   3.668
   44        0.011   0.013   3.644   0.000   3.669
   45        0.011   0.014   3.642   0.000   3.667
   46        0.010   0.011   3.589   0.000   3.609
   47        0.010   0.018   3.635   0.000   3.664
   48        0.012   0.014   3.643   0.000   3.669
   49        0.016   0.020   3.624   0.001   3.660
   50        0.011   0.014   3.639   0.000   3.664
```

With the density held, and LDAUU = -0.05 and LDAUJ = -0.05:

```
DAV:   5    -0.474980268463E+03   -0.17621E-06   -0.17546E-06  4000   0.167E-02
DAV:   6    -0.474980268603E+03   -0.13942E-06   -0.13982E-06  4000   0.115E-02
   1 F= -.47498027E+03 E0= -.47498027E+03  d E =-.135606E-06  mag=    56.0000

 total charge
# of ion       s       p       d       f       tot
    1        2.086   6.255   5.694   0.015  14.050
   42        2.092   6.263   5.701   0.014  14.069
   43        2.084   6.252   5.704   0.015  14.055
   44        2.085   6.253   5.701   0.015  14.053
   45        2.086   6.253   5.701   0.015  14.054
   46        2.099   6.278   5.712   0.014  14.103
   47        2.123   6.343   5.679   0.018  14.163
   48        2.084   6.253   5.703   0.015  14.056
   49        2.096   6.273   5.693   0.015  14.078
   50        2.085   6.253   5.703   0.015  14.055

 magnetization (x)
# of ion       s       p       d       f       tot
    1        0.012   0.014   3.649   0.000   3.674
   42        0.015   0.018   3.611   0.000   3.644
   43        0.011   0.014   3.641   0.000   3.667
   44        0.011   0.013   3.644   0.000   3.669
   45        0.011   0.014   3.642   0.000   3.667
   46        0.010   0.011   3.589   0.000   3.609
   47        0.010   0.018   3.635   0.000   3.664
   48        0.012   0.014   3.643   0.000   3.669
   49        0.016   0.020   3.623   0.001   3.660
   50        0.011   0.014   3.639   0.000   3.664
```

Self-consistent, with LDAUU = 0.05 and LDAUJ = 0.05:

```
DAV:   9    -0.475552454838E+03   -0.16236E-06   -0.31997E-06  4000   0.174E-02    0.857E-03
DAV:  10    -0.475552454933E+03   -0.95199E-07   -0.27220E-06  4000   0.177E-02
   1 F= -.47555245E+03 E0= -.47555245E+03  d E =-.198431E-06  mag=    56.0000

spin component  1
  0.9360 -0.0066  0.0020  0.0187  0.0020
 -0.0066  0.9430  0.0053  0.0002  0.0147
  0.0020  0.0053  0.9261 -0.0081 -0.0011
  0.0187  0.0002 -0.0081  0.9436 -0.0025
  0.0020  0.0147 -0.0011 -0.0025  0.9399
spin component  2
  0.3125  0.1549 -0.2480 -0.1847 -0.1491
  0.1549  0.1453 -0.1463 -0.1405 -0.0694
 -0.2480 -0.1463  0.2439  0.1838  0.1327
 -0.1847 -0.1405  0.1838  0.2212  0.1076
 -0.1491 -0.0694  0.1327  0.1076  0.1140
```

The traces are 4.6886 + 1.0369 = 5.7255.

Self-consistent, with LDAUU = -0.05 and LDAUJ = -0.05:

```
DAV:   9    -0.474980181789E+03   -0.18679E-06   -0.32211E-06  4000   0.167E-02    0.867E-03
DAV:  10    -0.474980181958E+03   -0.16886E-06   -0.24458E-06  4000   0.180E-02
   1 F= -.47498018E+03 E0= -.47498018E+03  d E =-.109318E-06  mag=    56.0000

spin component  1
  0.9359 -0.0066  0.0020  0.0187  0.0020
 -0.0066  0.9429  0.0053  0.0002  0.0148
  0.0020  0.0053  0.9260 -0.0080 -0.0011
  0.0187  0.0002 -0.0080  0.9435 -0.0024
  0.0020  0.0148 -0.0011 -0.0024  0.9398
spin component  2
  0.3113  0.1547 -0.2472 -0.1842 -0.1487
  0.1547  0.1447 -0.1459 -0.1400 -0.0693
 -0.2472 -0.1459  0.2429  0.1832  0.1323
 -0.1842 -0.1400  0.1832  0.2200  0.1073
 -0.1487 -0.0693  0.1323  0.1073  0.1134
```

The traces are 4.6881 + 1.0323 = 5.7204.

With the density held, and LDAUU = 0.1 and LDAUJ = -0.1:

```
DAV:   5    -0.475632282833E+03   -0.23106E-06   -0.23200E-06  4000   0.180E-02
DAV:   6    -0.475632283009E+03   -0.17634E-06   -0.17574E-06  4000   0.136E-02
   1 F= -.47563228E+03 E0= -.47563228E+03  d E =-.123430E-06  mag=    56.0000

 total charge
# of ion       s       p       d       f       tot
    1        2.086   6.255   5.691   0.015  14.047
   42        2.092   6.263   5.701   0.014  14.070
   43        2.084   6.252   5.704   0.015  14.055
   44        2.085   6.253   5.701   0.015  14.053
   45        2.086   6.253   5.701   0.015  14.054
   46        2.099   6.278   5.712   0.014  14.103
   47        2.123   6.343   5.679   0.018  14.164
   48        2.084   6.253   5.704   0.015  14.056
   49        2.096   6.273   5.693   0.015  14.078
   50        2.085   6.253   5.703   0.015  14.055

 magnetization (x)
# of ion       s       p       d       f       tot
    1        0.012   0.014   3.658   0.000   3.684
   42        0.015   0.018   3.611   0.000   3.644
   43        0.011   0.014   3.641   0.000   3.667
   44        0.011   0.013   3.644   0.000   3.669
   45        0.011   0.014   3.642   0.000   3.667
   46        0.010   0.011   3.589   0.000   3.609
   47        0.010   0.018   3.635   0.000   3.664
   48        0.012   0.014   3.643   0.000   3.668
   49        0.016   0.020   3.623   0.001   3.660
   50        0.011   0.014   3.639   0.000   3.664
```

With the density held, and LDAUU = -0.1 and LDAUJ = 0.1:

```
DAV:   5    -0.474901496365E+03   -0.22830E-06   -0.22783E-06  4000   0.177E-02
DAV:   6    -0.474901496536E+03   -0.17113E-06   -0.17189E-06  4000   0.136E-02
   1 F= -.47490150E+03 E0= -.47490150E+03  d E =-.169654E-06  mag=    56.0000

 total charge
# of ion       s       p       d       f       tot
    1        2.086   6.255   5.708   0.015  14.064
   42        2.092   6.263   5.700   0.014  14.068
   43        2.084   6.252   5.703   0.015  14.054
   44        2.085   6.253   5.701   0.015  14.053
   45        2.086   6.253   5.701   0.015  14.054
   46        2.099   6.278   5.712   0.014  14.103
   47        2.123   6.343   5.679   0.018  14.163
   48        2.084   6.253   5.703   0.015  14.055
   49        2.096   6.273   5.693   0.015  14.077
   50        2.085   6.253   5.703   0.015  14.055

 magnetization (x)
# of ion       s       p       d       f       tot
    1        0.012   0.014   3.632   0.000   3.658
   42        0.015   0.018   3.612   0.000   3.645
   43        0.011   0.014   3.642   0.000   3.668
   44        0.011   0.013   3.644   0.000   3.669
   45        0.011   0.014   3.642   0.000   3.667
   46        0.010   0.011   3.589   0.000   3.609
   47        0.010   0.018   3.635   0.000   3.664
   48        0.012   0.014   3.644   0.000   3.669
   49        0.016   0.020   3.624   0.001   3.660
   50        0.011   0.014   3.639   0.000   3.664
```

Self-consistent, with LDAUU = 0.1 and LDAUJ = -0.1:

```
DAV:   9    -0.475632149316E+03    0.70076E-06   -0.56398E-06  4232   0.368E-02    0.860E-03
DAV:  10    -0.475632149065E+03    0.25060E-06   -0.53813E-06  4128   0.303E-02
   1 F= -.47563215E+03 E0= -.47563215E+03  d E =-.538467E-07  mag=    56.0000

spin component  1
  0.9367 -0.0066  0.0019  0.0185  0.0019
 -0.0066  0.9436  0.0052  0.0001  0.0146
  0.0019  0.0052  0.9269 -0.0079 -0.0011
  0.0185  0.0001 -0.0079  0.9443 -0.0024
  0.0019  0.0146 -0.0011 -0.0024  0.9405
spin component  2
  0.3100  0.1544 -0.2463 -0.1835 -0.1481
  0.1544  0.1441 -0.1454 -0.1394 -0.0692
 -0.2463 -0.1454  0.2415  0.1823  0.1317
 -0.1835 -0.1394  0.1823  0.2186  0.1069
 -0.1481 -0.0692  0.1317  0.1069  0.1128
```

The traces are 4.6920 + 1.0270 = 5.7190.

Self-consistent, with LDAUU = -0.1 and LDAUJ = 0.1:

```
DAV:   9    -0.474901430311E+03   -0.59554E-06   -0.56410E-06  4040   0.309E-02    0.903E-03
DAV:  10    -0.474901432130E+03   -0.18192E-05   -0.59213E-06  4256   0.307E-02
   1 F= -.47490143E+03 E0= -.47490143E+03  d E =-.343526E-06  mag=    56.0000

spin component  1
  0.9352 -0.0067  0.0021  0.0189  0.0021
 -0.0067  0.9423  0.0054  0.0003  0.0149
  0.0021  0.0054  0.9252 -0.0083 -0.0012
  0.0189  0.0003 -0.0083  0.9428 -0.0025
  0.0021  0.0149 -0.0012 -0.0025  0.9393
spin component  2
  0.3137  0.1551 -0.2488 -0.1852 -0.1496
  0.1551  0.1458 -0.1467 -0.1410 -0.0695
 -0.2488 -0.1467  0.2451  0.1846  0.1332
 -0.1852 -0.1410  0.1846  0.2225  0.1079
 -0.1496 -0.0695  0.1332  0.1079  0.1146
```

The traces are 4.6848 + 1.0417 = 5.7265.

For shifts of ±0.1 eV, χ₀ = (5.712 − 5.687) / 0.2 = 0.12500 and χ = (5.7282 − 5.7176) / 0.2 = 0.05300 electrons per eV. So U = 1/χ − 1/χ₀ = 18.87 − 8.00 = 10.87 eV, which the rounding of the printed numbers leaves uncertain by 0.26.

The energy falls by Nα + χα²/2, so the last cycles' energies give the same quantities by another road: χ₀ = (2 × (-475.2662509) − (-475.8391524) − (-474.6946271)) / 0.1² = 0.12778, and χ = (2 × (-475.2662506) − (-475.8387967) − (-474.6942423)) / 0.1² = 0.05378. From these U = 10.77 eV.

For shifts of ±0.05 eV, χ₀ = (5.706 − 5.694) / 0.1 = 0.12000 and χ = (5.7255 − 5.7204) / 0.1 = 0.05100 electrons per eV. So U = 1/χ − 1/χ₀ = 19.61 − 8.33 = 11.27 eV, which the rounding of the printed numbers leaves uncertain by 0.57.

The energy falls by Nα + χα²/2, so the last cycles' energies give the same quantities by another road: χ₀ = (2 × (-475.2662509) − (-475.5525509) − (-474.9802686)) / 0.05² = 0.12708, and χ = (2 × (-475.2662506) − (-475.5524549) − (-474.9801820)) / 0.05² = 0.05425. From these U = 10.56 eV.

For Hund's J the two spins are counted apart. With the density held they are half the sum and half the difference of the charge and the moment.

| Run | Lowering of ↑ (eV) | Of ↓ (eV) | ↑ electrons | ↓ electrons |
| --- | --- | --- | --- | --- |
| bare | 0.1 | 0.1 | 4.6745 | 1.0375 |
| bare | -0.1 | -0.1 | 4.6700 | 1.0170 |
| bare | 0.1 | -0.1 | 4.6745 | 1.0165 |
| bare | -0.1 | 0.1 | 4.6700 | 1.0380 |
| screened | 0.1 | 0.1 | 4.6891 | 1.0391 |
| screened | -0.1 | -0.1 | 4.6875 | 1.0301 |
| screened | 0.1 | -0.1 | 4.6920 | 1.0270 |
| screened | -0.1 | 0.1 | 4.6848 | 1.0417 |

Half the sum of the two kinds of shift's slopes is the answer to ↑ alone, and half their difference that to ↓ alone. With a row for each spin that answers and a column for each that is shifted, χ₀ = [[0.0225, 0.0000], [-0.0025, 0.1050]] and χ = [[0.0220, -0.0140], [-0.0143, 0.0593]]. Moving the printed numbers at random by their rounding moves J by more than 0.3 eV, so these matrices give none.

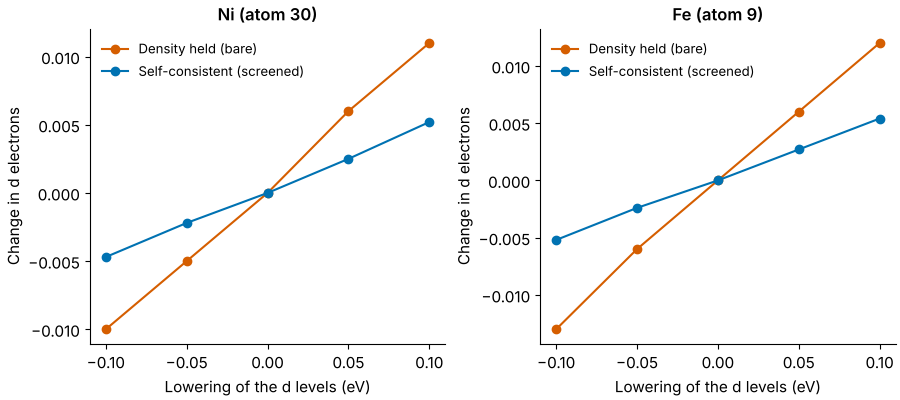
The electrons that one atom's shell gains as its levels are lowered, in the cell of 50 atoms. U is the inverse slope of the screened line less that of the bare one.

#### Results of the linear response

Ni (atom 30) has U = 10.74 eV in the cell of 50 atoms, from the energies, since the counts have too few digits. Its errors are 0.06 eV from the difference between counts and energies, 0.01 eV from halving the shift (by the energies), or 0.06 eV in quadrature.

Fe (atom 9) has U = 10.77 eV in the cell of 50 atoms, from the energies, since the counts have too few digits. Its errors are 0.10 eV from the difference between counts and energies, 0.21 eV from halving the shift (by the energies), or 0.23 eV in quadrature.

### The U that is adopted

All of this crystal's polymorphs share one U for each element, so that their results can be compared. It was fixed on polymorph F1, and is rounded to 0.1 eV. Fe takes the lowest U that gives half of HSE06's gap, which by convention is the least that a shell is given. Ni takes the U that matches HSE06's moment, since a d shell's sharing of electrons with its neighbours sets bond lengths and magnetic couplings.

| Element | U (eV) | Fixed by |
| --- | --- | --- |
| Fe | 2.0 | half of HSE06's gap |
| Ni | 2.5 | HSE06's moment |

That U was fixed without the runs above, on state F1-10 of polymorph F1, which gave this scan.

A hybrid functional removes part of the same self-interaction error as a U does, with no parameter for each element. So one way to fix U is to ask at which value r²SCAN+U leaves the same moment on the open shell as HSE06 does. That moment measures how far the shell's electrons are shared with its neighbours. All these runs have the cell of 50 atoms, a 2×2×1 k-mesh and a cutoff of 500 eV, so that they can be compared directly. The U has Dudarev's form, in which it stands for U − J, and is the same on every open shell. The runs at U = 0, 2 eV start from free atoms, like that at 4, as not every step away from it settled. Any other run, and HSE06, goes on from its orbitals. The inputs shown are excerpts, and the cycles shown are the last start's last. HSE06 has PRECFOCK = Fast. In the tables of moments, ion 33 is Fe, ion 34 is Fe, ion 35 is Fe, ion 36 is Fe, ion 37 is Fe, ion 38 is Fe, ion 39 is Fe, ion 40 is Fe, ion 41 is Fe, ion 42 is Fe, ion 43 is Ni, ion 44 is Ni, ion 45 is Ni, ion 46 is Ni, ion 47 is Ni, ion 48 is Ni, ion 49 is Ni, ion 50 is Ni.

#### r²SCAN+U at U = 0 eV, in state F1-10

```
DAV:  33    -0.475068395637E+03    0.28315E-05   -0.74522E-04  6576   0.412E-01    0.826E-02
DAV:  34    -0.475068386007E+03    0.96305E-05   -0.22069E-04  5216   0.239E-01
   1 F= -.47506839E+03 E0= -.47506396E+03  d E =-.886141E-02  mag=    55.9984

 magnetization (x)
# of ion       s       p       d       f       tot
   33        0.012   0.014   3.635   0.000   3.661
   34        0.012   0.014   3.639   0.000   3.664
   35        0.011   0.014   3.635   0.000   3.660
   36        0.017   0.019   3.593   0.001   3.629
   37        0.012   0.014   3.652   0.000   3.678
   38        0.012   0.014   3.636   0.000   3.662
   39        0.012   0.014   3.639   0.000   3.664
   40        0.017   0.019   3.594   0.000   3.630
   41        0.012   0.014   3.652   0.000   3.678
   42        0.012   0.013   3.631   0.000   3.657
   43        0.004   0.006   1.690   0.000   1.700
   44        0.007   0.008   1.722   0.000   1.737
   45        0.005   0.007   1.684   0.000   1.695
   46        0.005   0.005   1.748   0.000   1.758
   47        0.004   0.006   1.691   0.000   1.701
   48        0.007   0.008   1.722   0.000   1.737
   49        0.005   0.006   1.749   0.000   1.760
   50        0.005   0.007   1.684   0.000   1.696
```

| Spin | Highest filled level (eV) | Lowest empty level (eV) |
| --- | --- | --- |
| 1 | 3.4768 | 6.2120 |
| 2 | 5.1066 | 5.3494 |

The gap is 5.3494 − (5.1066) = 0.2428 eV.

#### r²SCAN+U at U = 2 eV, in state F1-10

```
DAV:  49    -0.464499048166E+03   -0.18134E-03   -0.87881E-04  7088   0.218E-01    0.609E-02
DAV:  50    -0.464499065325E+03   -0.17159E-04   -0.26869E-04  5344   0.226E-01
   1 F= -.46449907E+03 E0= -.46449907E+03  d E =-.248443E-18  mag=    55.9999

 magnetization (x)
# of ion       s       p       d       f       tot
   33        0.012   0.014   3.660   0.000   3.686
   34        0.011   0.014   3.661   0.000   3.687
   35        0.011   0.014   3.661   0.000   3.687
   36        0.017   0.019   3.622   0.001   3.658
   37        0.012   0.014   3.662   0.000   3.688
   38        0.012   0.014   3.660   0.000   3.686
   39        0.011   0.014   3.661   0.000   3.687
   40        0.017   0.019   3.621   0.000   3.658
   41        0.012   0.014   3.662   0.000   3.688
   42        0.012   0.014   3.660   0.000   3.686
   43        0.005   0.007   1.741   0.000   1.753
   44        0.008   0.009   1.783   0.000   1.799
   45        0.005   0.008   1.743   0.000   1.756
   46        0.006   0.006   1.803   0.000   1.814
   47        0.005   0.007   1.741   0.000   1.752
   48        0.008   0.009   1.783   0.000   1.799
   49        0.006   0.006   1.802   0.000   1.815
   50        0.005   0.008   1.743   0.000   1.757
```

| Spin | Highest filled level (eV) | Lowest empty level (eV) |
| --- | --- | --- |
| 1 | 3.0257 | 6.1744 |
| 2 | 4.6548 | 5.9733 |

The gap is 5.9733 − (4.6548) = 1.3185 eV.

#### r²SCAN+U at U = 4 eV, in state F1-10

```
ENCUT = 500
LASPH = True
LMAXMIX = 6
EDIFF = 4.9999999999999996e-05
ISMEAR = 0
SIGMA = 0.1
ISPIN = 2
LDAU = True
LDAUTYPE = 2
LDAUL = -1 -1 2 2
LDAUU = 0 0 4 4
LDAUJ = 0 0 0 0
METAGGA = R2SCAN
ISTART = 0
ICHARG = 2
```

```
DAV:  55    -0.454747422362E+03   -0.94237E-04   -0.12754E-04  4924   0.100E-01    0.402E-01
DAV:  56    -0.454747422888E+03   -0.52656E-06   -0.24929E-05  3672   0.577E-02
   1 F= -.45474742E+03 E0= -.45474742E+03  d E =-.542625E-19  mag=    55.9999

 magnetization (x)
# of ion       s       p       d       f       tot
   33        0.012   0.015   3.687   0.000   3.714
   34        0.011   0.014   3.688   0.000   3.714
   35        0.012   0.015   3.689   0.000   3.715
   36        0.016   0.020   3.658   0.000   3.694
   37        0.012   0.015   3.687   0.000   3.714
   38        0.012   0.014   3.687   0.000   3.714
   39        0.011   0.014   3.688   0.000   3.714
   40        0.017   0.020   3.668   0.000   3.706
   41        0.012   0.015   3.687   0.000   3.714
   42        0.012   0.014   3.687   0.000   3.714
   43        0.006   0.008   1.777   0.000   1.791
   44        0.008   0.009   1.816   0.000   1.833
   45        0.006   0.008   1.783   0.000   1.798
   46        0.006   0.006   1.832   0.000   1.844
   47        0.006   0.007   1.778   0.000   1.792
   48        0.008   0.009   1.817   0.000   1.834
   49        0.006   0.007   1.831   0.000   1.844
   50        0.007   0.008   1.784   0.000   1.799
```

| Spin | Highest filled level (eV) | Lowest empty level (eV) |
| --- | --- | --- |
| 1 | 2.9353 | 6.1976 |
| 2 | 4.0485 | 6.6967 |

The gap is 6.1976 − (4.0485) = 2.1491 eV.

#### r²SCAN+U at U = 6 eV, in state F1-10

```
DAV:  41    -0.446003636467E+03   -0.12518E-02   -0.42958E-04  6304   0.367E-01    0.562E-01
DAV:  42    -0.446003642955E+03   -0.64879E-05   -0.25687E-04  5320   0.958E-02
   1 F= -.44600364E+03 E0= -.44600364E+03  d E =-.218772E-23  mag=    56.0000

 magnetization (x)
# of ion       s       p       d       f       tot
   33        0.012   0.015   3.711   0.000   3.738
   34        0.012   0.015   3.712   0.000   3.738
   35        0.012   0.015   3.712   0.000   3.739
   36        0.016   0.020   3.686   0.000   3.722
   37        0.012   0.015   3.711   0.000   3.738
   38        0.012   0.015   3.711   0.000   3.738
   39        0.012   0.015   3.711   0.000   3.738
   40        0.017   0.020   3.695   0.001   3.732
   41        0.012   0.015   3.711   0.000   3.738
   42        0.012   0.015   3.711   0.000   3.738
   43        0.007   0.008   1.810   0.000   1.825
   44        0.008   0.009   1.842   0.000   1.859
   45        0.007   0.009   1.814   0.000   1.830
   46        0.006   0.007   1.853   0.000   1.867
   47        0.006   0.008   1.811   0.000   1.826
   48        0.008   0.009   1.842   0.000   1.859
   49        0.006   0.007   1.853   0.000   1.866
   50        0.007   0.009   1.816   0.000   1.832
```

| Spin | Highest filled level (eV) | Lowest empty level (eV) |
| --- | --- | --- |
| 1 | 2.6436 | 6.2044 |
| 2 | 3.3798 | 6.7204 |

The gap is 6.2044 − (3.3798) = 2.8246 eV.

#### r²SCAN+U at U = 8 eV, in state F1-10

```
DAV:  20    -0.437862409173E+03   -0.55690E-03   -0.21155E-04  4904   0.213E-01    0.103E-01
DAV:  21    -0.437862382240E+03    0.26932E-04   -0.94261E-05  4456   0.830E-02
   1 F= -.43786238E+03 E0= -.43786238E+03  d E =-.887141E-13  mag=    56.0000

 magnetization (x)
# of ion       s       p       d       f       tot
   33        0.012   0.015   3.732   0.000   3.759
   34        0.012   0.015   3.732   0.000   3.759
   35        0.012   0.015   3.733   0.000   3.760
   36        0.016   0.020   3.710   0.000   3.746
   37        0.012   0.015   3.731   0.000   3.758
   38        0.012   0.015   3.732   0.000   3.759
   39        0.012   0.015   3.732   0.000   3.759
   40        0.016   0.020   3.717   0.000   3.754
   41        0.012   0.015   3.731   0.000   3.758
   42        0.012   0.015   3.732   0.000   3.759
   43        0.007   0.009   1.836   0.000   1.852
   44        0.008   0.009   1.861   0.000   1.879
   45        0.007   0.009   1.840   0.000   1.857
   46        0.006   0.007   1.870   0.000   1.884
   47        0.007   0.008   1.837   0.000   1.853
   48        0.008   0.009   1.861   0.000   1.879
   49        0.007   0.007   1.870   0.000   1.884
   50        0.008   0.009   1.841   0.000   1.858
```

| Spin | Highest filled level (eV) | Lowest empty level (eV) |
| --- | --- | --- |
| 1 | 2.4615 | 6.2171 |
| 2 | 2.7212 | 6.7358 |

The gap is 6.2171 − (2.7212) = 3.4959 eV.

#### r²SCAN+U at U = 10 eV, in state F1-10

```
DAV:  16    -0.430252328145E+03    0.10116E-03   -0.20655E-04  5192   0.144E-01    0.651E-02
DAV:  17    -0.430252333218E+03   -0.50726E-05   -0.62826E-05  4088   0.761E-02
   1 F= -.43025233E+03 E0= -.43025233E+03  d E =-.581143E-11  mag=    56.0000

 magnetization (x)
# of ion       s       p       d       f       tot
   33        0.012   0.015   3.750   0.000   3.777
   34        0.011   0.015   3.750   0.000   3.777
   35        0.012   0.015   3.750   0.000   3.778
   36        0.015   0.020   3.731   0.000   3.767
   37        0.012   0.015   3.749   0.000   3.776
   38        0.012   0.015   3.750   0.000   3.777
   39        0.012   0.015   3.750   0.000   3.777
   40        0.016   0.020   3.736   0.000   3.773
   41        0.012   0.015   3.749   0.000   3.776
   42        0.012   0.015   3.750   0.000   3.777
   43        0.008   0.009   1.857   0.000   1.874
   44        0.008   0.009   1.877   0.000   1.895
   45        0.008   0.009   1.860   0.000   1.878
   46        0.007   0.007   1.884   0.000   1.898
   47        0.007   0.009   1.858   0.000   1.875
   48        0.008   0.009   1.877   0.000   1.895
   49        0.007   0.008   1.884   0.000   1.898
   50        0.008   0.009   1.861   0.000   1.879
```

| Spin | Highest filled level (eV) | Lowest empty level (eV) |
| --- | --- | --- |
| 1 | 2.3282 | 6.2335 |
| 2 | 2.0638 | 6.7524 |

The gap is 6.2335 − (2.3282) = 3.9053 eV.

#### HSE06, in state F1-10

```
ENCUT = 500
LASPH = True
LMAXMIX = 6
EDIFF = 0.00019999999999999998
ISMEAR = 0
SIGMA = 0.1
ISPIN = 2
GGA = PE
LHFCALC = True
HFSCREEN = 0.20787
PRECFOCK = Fast
ISTART = 1
ICHARG = 0
```

```
DAV:  89    -0.399409700405E+03   -0.20261E-03   -0.27643E-04  4188   0.157E-01    0.170E-01
DAV:  90    -0.399409886376E+03   -0.18597E-03   -0.30340E-04  4236   0.148E-01
   1 F= -.39940989E+03 E0= -.39940989E+03  d E =-.244117E-28  mag=    56.0000

 magnetization (x)
# of ion       s       p       d       f       tot
   33        0.009   0.016   3.660   0.000   3.686
   34        0.009   0.016   3.661   0.000   3.686
   35        0.009   0.016   3.661   0.000   3.687
   36        0.014   0.021   3.622   0.001   3.657
   37        0.009   0.016   3.660   0.000   3.686
   38        0.009   0.016   3.660   0.000   3.686
   39        0.009   0.016   3.661   0.000   3.686
   40        0.014   0.020   3.622   0.001   3.657
   41        0.009   0.016   3.660   0.000   3.686
   42        0.009   0.016   3.660   0.000   3.685
   43        0.003   0.004   1.749   0.001   1.757
   44        0.005   0.006   1.793   0.001   1.805
   45        0.003   0.005   1.753   0.001   1.762
   46        0.004   0.004   1.812   0.001   1.821
   47        0.003   0.004   1.749   0.001   1.757
   48        0.005   0.006   1.793   0.001   1.805
   49        0.004   0.004   1.812   0.001   1.820
   50        0.003   0.005   1.753   0.001   1.762
```

| Spin | Highest filled level (eV) | Lowest empty level (eV) |
| --- | --- | --- |
| 1 | 2.2147 | 6.5975 |
| 2 | 3.7416 | 6.3641 |

The gap is 6.3641 − (3.7416) = 2.6225 eV.

#### The start of HSE06, in state F1-10

HSE06 ran beside the scan, and went on from a run at U = 4 eV of its own, which had the same input and ended as follows.

```
DAV:  61    -0.454686868596E+03   -0.12327E-03   -0.47605E-04  8370   0.124E-01    0.308E-01
DAV:  62    -0.454686879229E+03   -0.10633E-04   -0.77027E-05  4470   0.195E-01
   1 F= -.45468688E+03 E0= -.45468688E+03  d E =-.180100E-29  mag=    55.9994

 magnetization (x)
# of ion       s       p       d       f       tot
   33        0.012   0.015   3.687   0.000   3.714
   34        0.011   0.014   3.688   0.000   3.714
   35        0.012   0.015   3.689   0.000   3.715
   36        0.016   0.020   3.662   0.000   3.698
   37        0.012   0.015   3.687   0.000   3.714
   38        0.012   0.015   3.687   0.000   3.714
   39        0.011   0.014   3.688   0.000   3.714
   40        0.017   0.020   3.666   0.000   3.703
   41        0.012   0.015   3.687   0.000   3.714
   42        0.012   0.014   3.687   0.000   3.714
   43        0.006   0.008   1.777   0.000   1.791
   44        0.008   0.009   1.817   0.000   1.834
   45        0.007   0.008   1.783   0.000   1.799
   46        0.006   0.006   1.832   0.000   1.845
   47        0.006   0.008   1.777   0.000   1.791
   48        0.008   0.009   1.817   0.000   1.834
   49        0.006   0.007   1.831   0.000   1.844
   50        0.007   0.008   1.784   0.000   1.799
```

Its energy differs from the scan's at that U by 0.06 eV per cell, so the two may fill their orbitals differently.

#### Matching, in state F1-10

The gap matches HSE06's at U = 4 + 2 × (2.6225 − 2.1491) / (2.8246 − 2.1491) = 5.40 eV. Between those runs, 0.1 eV of gap is worth 0.30 eV of U.

The gap reaches half of HSE06's at U = 0 + 2 × (1.3113 − 0.2428) / (1.3185 − 0.2428) = 1.99 eV. No shell that gets a U is given a lower one, so that the crystal stays clearly an insulator, as it is in HSE06.

Fe's mean moment is 3.6527 μB in HSE06, and 3.6306 and 3.6530 at U = 0 and 2 eV. So U = 0 + 2 × (3.6527 − 3.6306) / (3.6530 − 3.6306) = 1.97 eV. Atom by atom the same working gives 2.00, 2.00, 2.00, 2.00, 1.60, 2.00, 2.00, 2.04, 1.60, 2.00, and those that match have a standard deviation of 0.16 eV. The moment changes by 0.0112 μB per eV there, so its last printed digit is worth 0.09 eV. In quadrature these give ± 0.19 eV, which is numerical only.

Ni's mean moment is 1.7767 μB in HSE06, and 1.7674 and 1.8022 at U = 2 and 4 eV. So U = 2 + 2 × (1.7767 − 1.7674) / (1.8022 − 1.7674) = 2.53 eV. Atom by atom the same working gives 2.44, 2.61, 2.50, 2.62, 2.43, 2.59, 2.69, 2.49, and those that match have a standard deviation of 0.09 eV. The moment changes by 0.0174 μB per eV there, so its last printed digit is worth 0.06 eV. In quadrature these give ± 0.10 eV, which is numerical only.

```
```

### Limits

The open shells' moments start parallel. That need not be the lowest spin order, so gaps in another order or on another k-mesh will differ. There is no spin–orbit coupling, and the atoms are held where r²SCAN+rVV10 put them. The runs leave out rVV10. A U belongs to the projectors on which it acts, here those of VASP's Ni_sv_GW, Fe_sv_GW, and doesn't carry over to another code or another PAW file. Only the atoms named were shifted. Any other kind of site may answer differently, which the errors leave out. A matched U is a fit to HSE06, and the linear response's is a curvature of r²SCAN's energy, so the two need not agree, and neither's error covers their difference. The scan gives the same U to every open shell, so its gaps answer to those shells together. The response is from one cell only, whose size is untested, for Ni (atom 30), Fe (atom 9). The response's U is taken from the energies, as the counts have too few digits, for Ni (atom 30), Fe (atom 9). The moment on Fe changes by only 0.0088 μB per eV, so it fixes the Hubbard U poorly. The gap reaches half of HSE06's only at U = 2.0 eV, above the U that matches Fe's moment. The adopted U was fixed earlier, on state F1-10 of polymorph F1, and can differ from this state's. Fe's U is the one at which the scan that fixed it, on polymorph F1, reaches half of HSE06's gap with one U on the shells. In another state, or beside another shell's higher U, the gap may differ.

Further known sources of error: the electrons' incomplete convergence.

## Charges and bonding of Fe5Ni4O2F14 in polymorph F1

Values are weighted means over 2 orderings of this polymorph, ordering F1-420 (P1) (56%) and ordering F1-718 (P1) (44%), which together stand for 100% of its weight at 300 K. Each one's share includes the orderings that it stands for, which have no DFT of their own.

Bader's analysis divides space at the surfaces across which the electron density has no gradient, so that each nucleus has a basin. The basins were found in the density of all electrons, rebuilt from the projector-augmented waves, with the weights of Yu and Trinkle in critic2. The smooth valence density was then added up in them, since a grid can't resolve the cusps at the nuclei.

### Ordering F1-420 (P1)

The cell has 50 atoms, and these vectors in Å, which fix the axes x, y and z and all fractional coordinates: a₁ = (5.8536, 0.0000, 0.0000); a₂ = (-2.5125, 5.2871, 0.0000); a₃ = (-1.3244, -1.0147, 18.2971). The density is that of r²SCAN+rVV10 in VASP at 600 eV, on a 3×3×1 mesh of k-points, and is tabulated on a grid of 100×100×320 points. A Hubbard U − J of 2 eV on the d shell of Fe and 2.5 eV on the d shell of Ni is added, as calculated in VASP for this composition (for Fe chosen within the range tried to match half of HSE06's gap; for Ni chosen within the range tried to match HSE06's moment), and the structure is kept as it was relaxed, without a U and with the relaxation's own spins. The spins are parallel, as in the relaxation, which need not be the lowest order.

```
       N       E                     dE             d eps       ncg     rms          rms(c)
DAV:   1     0.216960322129E+05    0.21696E+05   -0.17625E+05  8576   0.484E+03
DAV:   2     0.859114527046E+04   -0.13105E+05   -0.11700E+05  7920   0.183E+03
DAV:   3     0.220419963274E+04   -0.63869E+04   -0.59335E+04 10184   0.118E+03
DAV:   4     0.231225491566E+03   -0.19730E+04   -0.17707E+04 12608   0.896E+02
DAV:   5    -0.368437855188E+03   -0.59966E+03   -0.51297E+03 13000   0.645E+02
DAV:   6    -0.575690689270E+03   -0.20725E+03   -0.19379E+03 13400   0.409E+02    0.637E+01
DAV:   7    -0.430616622078E+03    0.14507E+03   -0.78465E+02 13320   0.359E+02    0.727E+01
DAV:   8    -0.445887201527E+03   -0.15271E+02   -0.24170E+02 13240   0.218E+02    0.497E+01
DAV:   9    -0.437881019368E+03    0.80062E+01   -0.92942E+01 13160   0.144E+02    0.451E+01
DAV:  10    -0.436197431371E+03    0.16836E+01   -0.31891E+01 12552   0.823E+01    0.275E+01
DAV:  11    -0.437934282427E+03   -0.17369E+01   -0.15095E+01 13048   0.611E+01    0.286E+01
DAV:  12    -0.439910364512E+03   -0.19761E+01   -0.13526E+01 12520   0.439E+01    0.290E+01
DAV:  13    -0.440445068586E+03   -0.53470E+00   -0.93441E+00 11664   0.345E+01    0.222E+01
DAV:  14    -0.442041098194E+03   -0.15960E+01   -0.65079E+00 12624   0.307E+01    0.214E+01
DAV:  15    -0.443688206655E+03   -0.16471E+01   -0.21883E+00 12568   0.302E+01    0.139E+01
DAV:  16    -0.445492958353E+03   -0.18048E+01   -0.56592E+00 13176   0.386E+01    0.917E+00
DAV:  17    -0.446554144752E+03   -0.10612E+01   -0.23946E+00 13216   0.297E+01    0.544E+00
DAV:  18    -0.446817756583E+03   -0.26361E+00   -0.89024E-01 11272   0.206E+01    0.367E+00
DAV:  19    -0.446845898826E+03   -0.28142E-01   -0.42726E-01 13416   0.994E+00    0.271E+00
DAV:  20    -0.446829686905E+03    0.16212E-01   -0.17145E-01 13264   0.118E+01    0.170E+00
DAV:  21    -0.446823621532E+03    0.60654E-02   -0.17847E-01 13224   0.745E+00    0.130E+00
DAV:  22    -0.446824354621E+03   -0.73309E-03   -0.64484E-02 11304   0.387E+00    0.110E+00
DAV:  23    -0.446821885043E+03    0.24696E-02   -0.45399E-02 13288   0.334E+00    0.863E-01
DAV:  24    -0.446822130677E+03   -0.24563E-03   -0.20818E-02 13168   0.249E+00    0.744E-01
DAV:  25    -0.446822803697E+03   -0.67302E-03   -0.87675E-03 11728   0.170E+00    0.654E-01
DAV:  26    -0.446822398649E+03    0.40505E-03   -0.90078E-03 13408   0.174E+00    0.505E-01
DAV:  27    -0.446822609879E+03   -0.21123E-03   -0.68750E-03 13280   0.210E+00    0.382E-01
DAV:  28    -0.446823154060E+03   -0.54418E-03   -0.49776E-03 12472   0.146E+00    0.317E-01
DAV:  29    -0.446823810553E+03   -0.65649E-03   -0.39338E-03 12384   0.128E+00    0.248E-01
DAV:  30    -0.446824880548E+03   -0.10700E-02   -0.39735E-03 12176   0.175E+00    0.177E-01
DAV:  31    -0.446825849683E+03   -0.96913E-03   -0.48349E-03 12824   0.123E+00    0.153E-01
DAV:  32    -0.446826863045E+03   -0.10134E-02   -0.25288E-03 12224   0.133E+00    0.135E-01
DAV:  33    -0.446828367079E+03   -0.15040E-02   -0.50699E-03 12328   0.169E+00    0.145E-01
DAV:  34    -0.446829493275E+03   -0.11262E-02   -0.61827E-03 13152   0.104E+00    0.131E-01
DAV:  35    -0.446830048524E+03   -0.55525E-03   -0.15699E-03 11912   0.653E-01    0.119E-01
DAV:  36    -0.446830637451E+03   -0.58893E-03   -0.17141E-03  9888   0.657E-01    0.108E-01
DAV:  37    -0.446831121031E+03   -0.48358E-03   -0.22896E-03 12624   0.612E-01    0.101E-01
DAV:  38    -0.446831265773E+03   -0.14474E-03   -0.12260E-03 10896   0.416E-01    0.950E-02
DAV:  39    -0.446831322734E+03   -0.56961E-04   -0.35257E-04  9192   0.181E-01    0.947E-02
DAV:  40    -0.446831305652E+03    0.17082E-04   -0.81710E-05  6840   0.113E-01    0.937E-02
DAV:  41    -0.446831269721E+03    0.35931E-04   -0.13516E-05  5016   0.815E-02    0.983E-02
DAV:  42    -0.446831423695E+03   -0.15397E-03   -0.57603E-04  8608   0.697E-01    0.753E-02
DAV:  43    -0.446831571244E+03   -0.14755E-03   -0.10723E-03 11608   0.434E-01    0.738E-02
DAV:  44    -0.446831579026E+03   -0.77821E-05   -0.27129E-04  8256   0.175E-01    0.548E-02
DAV:  45    -0.446831549674E+03    0.29352E-04   -0.25838E-05  5736   0.296E-01    0.424E-02
DAV:  46    -0.446831605976E+03   -0.56302E-04   -0.46489E-04  8288   0.460E-01    0.422E-02
DAV:  47    -0.446831649775E+03   -0.43798E-04   -0.50352E-04 10256   0.197E-01    0.394E-02
DAV:  48    -0.446831658230E+03   -0.84553E-05   -0.69590E-05  6448   0.135E-01
   1 F= -.44683166E+03 E0= -.44683166E+03  d E =-.486028E-19  mag=    56.0000
```

This is critic2's table, with the atoms in order of atomic number. Volumes are in bohr³, each of 0.14818 Å³. The last column has the valence electrons in each basin, and the columns cp, ncp and mult, which label the sites, aren't used. Nor are Pop and Lap, the sums of the whole density and its Laplacian, which the cusps spoil.

```
* Integrated atomic properties
# Integrable properties 1 to 4
# Id   cp   ncp   Name  Z   mult     Volume            Pop             Lap          electrons
  1    1    1      O    8   --   8.02216608E+01  9.30161799E+00 -1.16506179E-01  7.30525680E+00
  2    2    2      O    8   --   7.79412566E+01  9.32321552E+00 -4.70986838E-02  7.30387868E+00
  3    3    3      O    8   --   7.91439733E+01  9.29190321E+00 -3.04032136E-01  7.29269451E+00
  4    4    4      O    8   --   7.81359565E+01  9.30237813E+00 -1.36137025E-01  7.31495877E+00
  5    5    5      F    9   --   8.83556832E+01  9.76869119E+00  1.60743491E-01  7.78625283E+00
  6    6    6      F    9   --   8.58835213E+01  9.75673643E+00  8.51668541E-01  7.78482318E+00
  7    7    7      F    9   --   8.10332243E+01  9.85850738E+00  1.87046813E-01  7.78391681E+00
  8    8    8      F    9   --   8.70140544E+01  9.75466175E+00 -1.76985834E-01  7.78628304E+00
  9    9    9      F    9   --   8.79023216E+01  9.90286917E+00  1.39830386E-01  7.79789397E+00
  10   10   10     F    9   --   8.45466240E+01  9.77073158E+00 -6.84928832E-01  7.77170679E+00
  11   11   11     F    9   --   8.96420197E+01  9.82925104E+00 -2.96810942E-01  7.80236725E+00
  12   12   12     F    9   --   8.79273031E+01  9.73825242E+00  3.06700455E-01  7.77418919E+00
  13   13   13     F    9   --   8.83085765E+01  9.77136116E+00  5.23261616E-01  7.79853481E+00
  14   14   14     F    9   --   8.53588756E+01  9.75555455E+00 -7.66714809E-01  7.77411874E+00
  15   15   15     F    9   --   8.50542430E+01  9.75843984E+00  1.77825238E-01  7.78262078E+00
  16   16   16     F    9   --   8.06803365E+01  9.76935648E+00 -6.28384312E-02  7.79203247E+00
  17   17   17     F    9   --   8.61917594E+01  9.74807167E+00 -1.14087357E-01  7.78542805E+00
  18   18   18     F    9   --   8.64517241E+01  9.77532418E+00 -5.71624892E-02  7.78550401E+00
  19   19   19     F    9   --   8.96494086E+01  9.79353301E+00  6.88687309E-02  7.79007164E+00
  20   20   20     F    9   --   8.52936867E+01  9.75991222E+00 -7.45006670E-01  7.77351300E+00
  21   21   21     F    9   --   8.08136773E+01  9.77886837E+00  2.84523458E-01  7.79077270E+00
  22   22   22     F    9   --   8.72817686E+01  9.76226582E+00 -4.69331389E-01  7.77641831E+00
  23   23   23     F    9   --   8.60006365E+01  9.78057480E+00  9.63579860E-02  7.78560552E+00
  24   24   24     F    9   --   8.56339571E+01  9.75018400E+00 -1.16705205E+00  7.78343573E+00
  25   25   25     F    9   --   8.82583381E+01  9.80812034E+00  3.14498095E-01  7.78909849E+00
  26   26   26     F    9   --   8.72842819E+01  9.81022632E+00 -8.15344841E-03  7.78485031E+00
  27   27   27     F    9   --   8.64949915E+01  9.76015831E+00  1.38272408E-01  7.78587963E+00
  28   28   28     F    9   --   8.51399049E+01  9.82666906E+00  1.46839720E+00  7.78351263E+00
  29   29   29     F    9   --   8.47662287E+01  9.76725895E+00  9.57204865E-01  7.77364818E+00
  30   30   30     F    9   --   8.02282149E+01  9.79609627E+00  5.02531869E-01  7.78412123E+00
  31   31   31     F    9   --   8.54757581E+01  9.82373366E+00 -1.90894371E-01  7.78400979E+00
  32   32   32     F    9   --   8.55329987E+01  9.79238416E+00 -2.63505055E-02  7.78391364E+00
  33   33   33     Fe   26  --   6.41637002E+01  2.35626991E+01  2.23808199E-03  1.44545628E+01
  34   34   34     Fe   26  --   6.32906504E+01  2.42287746E+01 -1.87663148E-01  1.43980469E+01
  35   35   35     Fe   26  --   6.41546488E+01  2.58388155E+01  2.45142894E-02  1.43984948E+01
  36   36   36     Fe   26  --   6.44877950E+01  2.38646386E+01 -1.52910604E-01  1.44010081E+01
  37   37   37     Fe   26  --   6.41955032E+01  2.39583091E+01 -1.14561222E-01  1.45309005E+01
  38   38   38     Fe   26  --   6.41587142E+01  2.39386785E+01 -2.38018402E-03  1.44008167E+01
  39   39   39     Fe   26  --   5.88836002E+01  2.36713355E+01 -2.27838010E-01  1.45346826E+01
  40   40   40     Fe   26  --   6.32013442E+01  2.40280103E+01 -2.51793593E-01  1.43986742E+01
  41   41   41     Fe   26  --   6.48230653E+01  2.35066673E+01 -1.26468152E-01  1.44543756E+01
  42   42   42     Fe   26  --   6.41646986E+01  2.38218767E+01 -3.60897484E-01  1.43990411E+01
  43   43   43     Ni   28  --   5.64780386E+01  2.57077628E+01  1.70367804E-01  1.66409538E+01
  44   44   44     Ni   28  --   5.75199955E+01  2.57960936E+01  5.91014934E-02  1.66376981E+01
  45   45   45     Ni   28  --   5.88692493E+01  2.53926442E+01  6.79336406E-02  1.64912520E+01
  46   46   46     Ni   28  --   6.03330747E+01  2.54699584E+01  3.91298017E-03  1.65467812E+01
  47   47   47     Ni   28  --   5.89493602E+01  2.81329267E+01  2.15645285E-01  1.64902274E+01
  48   48   48     Ni   28  --   5.87725925E+01  2.58548619E+01  1.14080812E-01  1.64918375E+01
  49   49   49     Ni   28  --   5.82181678E+01  2.63289892E+01 -2.37761846E-01  1.66472297E+01
  50   50   50     Ni   28  --   5.90125924E+01  2.61072873E+01  1.96839849E-01  1.64921050E+01
------------------------------------------------------------------------------------------------
  Sum                            3.82132376E+03  7.60397238E+02 -1.23053512E-11  5.23999999E+02
```

critic2 took 22.1 s, reading the grids included, with 16 threads (AMD EPYC).

The basins hold 524.000 of the cell's 524 valence electrons, and fill 566.26 of its 566.26 Å³. An atom's charge is the valence count that the calculation gives it, less the electrons N in its basin. Its radius is that of a sphere of the basin's volume.

The moments are sums of VASP's spin density in soft-edged spheres round the atoms, as large as can be without overlapping (radii Ni 0.90 Å, Fe 0.90 Å, O 0.91 Å, F 0.90 Å). They miss the spin between the spheres, so they can lie below VASP's projected moments.

| Site | Atoms | Fractional position | Valence | N | Charge (e) | Volume (Å³) | Radius (Å) | Moment in a sphere (μB) |
| --- | --- | --- | --- | --- | --- | --- | --- | --- |
| Fe1 | 1 | 0.637 0.675 0.633 | 16 | 14.455 | +1.545 | 9.51 | 1.31 | +3.43 |
| Fe2 | 1 | 0.717 0.732 0.878 | 16 | 14.398 | +1.602 | 9.38 | 1.31 | +3.46 |
| Fe3 | 1 | 0.288 0.279 0.122 | 16 | 14.399 | +1.601 | 9.51 | 1.31 | +3.46 |
| Fe4 | 1 | 0.327 0.804 0.243 | 16 | 14.401 | +1.599 | 9.56 | 1.32 | +3.46 |
| Fe5 | 1 | 0.353 0.326 0.372 | 16 | 14.531 | +1.469 | 9.51 | 1.31 | +3.40 |
| Fe6 | 1 | 0.679 0.206 0.754 | 16 | 14.401 | +1.599 | 9.51 | 1.31 | +3.46 |
| Fe7 | 1 | 0.256 0.464 0.483 | 16 | 14.535 | +1.465 | 8.73 | 1.28 | +3.47 |
| Fe8 | 1 | 0.215 0.233 0.878 | 16 | 14.399 | +1.601 | 9.37 | 1.31 | +3.46 |
| Fe9 | 1 | 0.858 0.814 0.364 | 16 | 14.454 | +1.546 | 9.61 | 1.32 | +3.43 |
| Fe10 | 1 | 0.750 0.258 0.002 | 16 | 14.399 | +1.601 | 9.51 | 1.31 | +3.46 |
| Ni1 | 1 | 0.746 0.981 0.496 | 18 | 16.641 | +1.359 | 8.37 | 1.26 | +1.71 |
| Ni2 | 1 | 0.236 0.988 0.508 | 18 | 16.638 | +1.362 | 8.52 | 1.27 | +1.72 |
| Ni3 | 1 | 0.253 0.756 0.001 | 18 | 16.491 | +1.509 | 8.72 | 1.28 | +1.77 |
| Ni4 | 1 | 0.135 0.177 0.633 | 18 | 16.547 | +1.453 | 8.94 | 1.29 | +1.76 |
| Ni5 | 1 | 0.788 0.780 0.122 | 18 | 16.490 | +1.510 | 8.74 | 1.28 | +1.77 |
| Ni6 | 1 | 0.825 0.303 0.243 | 18 | 16.492 | +1.508 | 8.71 | 1.28 | +1.77 |
| Ni7 | 1 | 0.741 0.495 0.510 | 18 | 16.647 | +1.353 | 8.63 | 1.27 | +1.72 |
| Ni8 | 1 | 0.179 0.707 0.754 | 18 | 16.492 | +1.508 | 8.74 | 1.28 | +1.77 |
| O1 | 1 | 0.415 0.334 0.562 | 6 | 7.305 | -1.305 | 11.89 | 1.42 | +0.23 |
| O2 | 1 | 0.581 0.647 0.437 | 6 | 7.304 | -1.304 | 11.55 | 1.40 | +0.24 |
| O3 | 1 | 0.924 0.842 0.566 | 6 | 7.293 | -1.293 | 11.73 | 1.41 | +0.22 |
| O4 | 1 | 0.049 0.113 0.435 | 6 | 7.315 | -1.315 | 11.58 | 1.40 | +0.23 |
| F1 | 1 | 0.687 0.990 0.299 | 7 | 7.786 | -0.786 | 13.09 | 1.46 | +0.08 |
| F2 | 1 | 0.475 0.639 0.177 | 7 | 7.785 | -0.785 | 12.73 | 1.45 | +0.09 |
| F3 | 1 | 0.551 0.152 0.444 | 7 | 7.784 | -0.784 | 12.01 | 1.42 | +0.09 |
| F4 | 1 | 0.825 0.036 0.690 | 7 | 7.786 | -0.786 | 12.89 | 1.45 | +0.09 |
| F5 | 1 | 0.882 0.091 0.931 | 7 | 7.798 | -0.798 | 13.03 | 1.46 | +0.09 |
| F6 | 1 | 0.601 0.921 0.055 | 7 | 7.772 | -0.772 | 12.53 | 1.44 | +0.08 |
| F7 | 1 | 0.193 0.982 0.310 | 7 | 7.802 | -0.802 | 13.28 | 1.47 | +0.09 |
| F8 | 1 | 0.316 0.026 0.699 | 7 | 7.774 | -0.774 | 13.03 | 1.46 | +0.08 |
| F9 | 1 | 0.547 0.372 0.824 | 7 | 7.798 | -0.798 | 13.09 | 1.46 | +0.09 |
| F10 | 1 | 0.104 0.920 0.070 | 7 | 7.774 | -0.774 | 12.65 | 1.45 | +0.08 |
| F11 | 1 | 0.480 0.143 0.189 | 7 | 7.783 | -0.783 | 12.60 | 1.44 | +0.09 |
| F12 | 1 | 0.438 0.827 0.557 | 7 | 7.792 | -0.792 | 11.96 | 1.42 | +0.09 |
| F13 | 1 | 0.527 0.865 0.808 | 7 | 7.785 | -0.785 | 12.77 | 1.45 | +0.09 |
| F14 | 1 | 0.382 0.080 0.949 | 7 | 7.785 | -0.785 | 12.81 | 1.45 | +0.09 |
| F15 | 1 | 0.170 0.468 0.299 | 7 | 7.790 | -0.790 | 13.28 | 1.47 | +0.08 |
| F16 | 1 | 0.957 0.124 0.175 | 7 | 7.774 | -0.774 | 12.64 | 1.45 | +0.08 |
| F17 | 1 | 0.050 0.643 0.446 | 7 | 7.791 | -0.791 | 11.98 | 1.42 | +0.10 |
| F18 | 1 | 0.318 0.526 0.687 | 7 | 7.776 | -0.776 | 12.93 | 1.46 | +0.08 |
| F19 | 1 | 0.391 0.588 0.932 | 7 | 7.786 | -0.786 | 12.74 | 1.45 | +0.08 |
| F20 | 1 | 0.119 0.434 0.054 | 7 | 7.783 | -0.783 | 12.69 | 1.45 | +0.09 |
| F21 | 1 | 0.682 0.473 0.312 | 7 | 7.789 | -0.789 | 13.08 | 1.46 | +0.09 |
| F22 | 1 | 0.839 0.537 0.700 | 7 | 7.785 | -0.785 | 12.93 | 1.46 | +0.08 |
| F23 | 1 | 0.043 0.878 0.823 | 7 | 7.786 | -0.786 | 12.82 | 1.45 | +0.08 |
| F24 | 1 | 0.621 0.441 0.068 | 7 | 7.784 | -0.784 | 12.62 | 1.44 | +0.09 |
| F25 | 1 | 0.962 0.626 0.191 | 7 | 7.774 | -0.774 | 12.56 | 1.44 | +0.08 |
| F26 | 1 | 0.936 0.317 0.559 | 7 | 7.784 | -0.784 | 11.89 | 1.42 | +0.09 |
| F27 | 1 | 0.047 0.388 0.809 | 7 | 7.784 | -0.784 | 12.67 | 1.45 | +0.09 |
| F28 | 1 | 0.907 0.596 0.947 | 7 | 7.784 | -0.784 | 12.67 | 1.45 | +0.09 |

For an error bar the charges were found again in r²SCAN+U with lighter settings: 500 eV, a 2×2×1 mesh, a grid of 90×90×256 points and no rVV10.

```
* Integrated atomic properties
# Integrable properties 1 to 4
# Id   cp   ncp   Name  Z   mult     Volume            Pop             Lap          electrons
  1    1    1      O    8   --   8.02002862E+01  9.36004685E+00 -2.84689479E-01  7.30762238E+00
  2    2    2      O    8   --   7.79837135E+01  9.35812415E+00  1.98321759E-02  7.30737850E+00
  3    3    3      O    8   --   7.91490186E+01  9.34031133E+00 -3.01348464E-01  7.29439590E+00
  4    4    4      O    8   --   7.82160812E+01  9.28139551E+00  1.11209917E-01  7.31848786E+00
  5    5    5      F    9   --   8.80883035E+01  9.74103233E+00  2.25907097E-01  7.78654011E+00
  6    6    6      F    9   --   8.55042456E+01  9.73251706E+00 -7.28051374E-01  7.78384808E+00
  7    7    7      F    9   --   8.09159283E+01  9.72807911E+00  1.02589390E-01  7.78414498E+00
  8    8    8      F    9   --   8.65650171E+01  9.72839149E+00 -3.59262252E-01  7.78458847E+00
  9    9    9      F    9   --   8.75176597E+01  9.74552438E+00 -7.66627626E-02  7.79738601E+00
  10   10   10     F    9   --   8.42346527E+01  9.96116906E+00  5.60945116E-01  7.77128356E+00
  11   11   11     F    9   --   8.91769097E+01  9.75585251E+00  1.00434551E-01  7.80116868E+00
  12   12   12     F    9   --   8.75272377E+01  9.77249099E+00 -7.78334726E-02  7.77311462E+00
  13   13   13     F    9   --   8.79774730E+01  9.80940280E+00  2.31592387E-01  7.79813195E+00
  14   14   14     F    9   --   8.50343239E+01  9.76471705E+00  7.88462987E-01  7.77357739E+00
  15   15   15     F    9   --   8.46568459E+01  9.78837321E+00 -4.04735961E-01  7.78157429E+00
  16   16   16     F    9   --   8.05838256E+01  9.75137255E+00 -4.82683201E-01  7.79223670E+00
  17   17   17     F    9   --   8.58699862E+01  9.77859503E+00 -3.34214143E-01  7.78494310E+00
  18   18   18     F    9   --   8.61002886E+01  9.80525359E+00  2.65112088E-01  7.78490640E+00
  19   19   19     F    9   --   8.94168491E+01  9.74182116E+00  3.16487706E-02  7.79028249E+00
  20   20   20     F    9   --   8.49613462E+01  9.92545469E+00  7.54487277E-01  7.77301228E+00
  21   21   21     F    9   --   8.08097190E+01  9.79235461E+00  1.56549425E+00  7.79205535E+00
  22   22   22     F    9   --   8.69385012E+01  9.73591896E+00 -3.02912982E-01  7.77545437E+00
  23   23   23     F    9   --   8.56434779E+01  9.77316878E+00  1.57508549E-01  7.78538244E+00
  24   24   24     F    9   --   8.52811911E+01  9.84250264E+00  5.34834369E-01  7.78253428E+00
  25   25   25     F    9   --   8.78848580E+01  9.77701777E+00  3.55586702E-01  7.78816716E+00
  26   26   26     F    9   --   8.69765866E+01  9.78666396E+00  9.34462260E-01  7.78443051E+00
  27   27   27     F    9   --   8.61769388E+01  9.80139263E+00  2.78885039E-01  7.78579493E+00
  28   28   28     F    9   --   8.47755742E+01  9.73385661E+00 -4.17447351E-01  7.78256702E+00
  29   29   29     F    9   --   8.44344476E+01  9.74308689E+00 -3.20178707E-01  7.77317626E+00
  30   30   30     F    9   --   8.01462542E+01  9.76272117E+00 -2.63313926E-01  7.78505178E+00
  31   31   31     F    9   --   8.51321899E+01  9.86608156E+00  9.56461488E-01  7.78323967E+00
  32   32   32     F    9   --   8.52020909E+01  9.73041876E+00  5.60951660E-02  7.78340329E+00
  33   33   33     Fe   26  --   6.41748982E+01  2.41060959E+01 -8.81722453E-02  1.44503994E+01
  34   34   34     Fe   26  --   6.39515353E+01  2.36220828E+01 -1.65917442E-01  1.43980877E+01
  35   35   35     Fe   26  --   6.48346018E+01  2.45352681E+01 -2.66106662E-01  1.44001210E+01
  36   36   36     Fe   26  --   6.52450587E+01  2.35068377E+01 -2.23702828E-01  1.44019520E+01
  37   37   37     Fe   26  --   6.42111364E+01  2.34248918E+01 -2.12835947E-02  1.45267255E+01
  38   38   38     Fe   26  --   6.49331860E+01  2.41620159E+01  3.18045373E-01  1.44021394E+01
  39   39   39     Fe   26  --   5.90130350E+01  2.48671465E+01 -1.37173481E+00  1.45320694E+01
  40   40   40     Fe   26  --   6.39145990E+01  2.37121092E+01 -1.70505199E-01  1.43991658E+01
  41   41   41     Fe   26  --   6.49207481E+01  2.52060875E+01 -5.28094388E-02  1.44509186E+01
  42   42   42     Fe   26  --   6.48259047E+01  2.32384812E+01 -1.62440676E-01  1.43999752E+01
  43   43   43     Ni   28  --   5.67487808E+01  2.79104721E+01 -4.13172049E-01  1.66410491E+01
  44   44   44     Ni   28  --   5.78213063E+01  2.88659616E+01 -4.98824799E-01  1.66375975E+01
  45   45   45     Ni   28  --   5.96112960E+01  2.57895036E+01 -1.62204994E-02  1.64939940E+01
  46   46   46     Ni   28  --   6.05356662E+01  3.57856017E+01 -2.12929734E-01  1.65459828E+01
  47   47   47     Ni   28  --   5.96900987E+01  2.57918673E+01 -3.58356175E-01  1.64928406E+01
  48   48   48     Ni   28  --   5.95134892E+01  2.61223120E+01 -1.99796390E-01  1.64947046E+01
  49   49   49     Ni   28  --   5.85055164E+01  2.53228802E+01  2.81658230E-01  1.66470001E+01
  50   50   50     Ni   28  --   5.97910781E+01  2.63237741E+01 -5.59465608E-02  1.64953960E+01
------------------------------------------------------------------------------------------------
  Sum                            3.82132376E+03  7.73508498E+02  2.53838617E-13  5.24000000E+02
```

critic2 took 7.1 s, reading the grids included, with 16 threads (Intel(R) Xeon(R) Processor).

Then they were found with those settings in the hybrid HSE06, with no U.

```
       N       E                     dE             d eps       ncg     rms          rms(c)
DAV:   1    -0.399042996700E+03   -0.39904E+03   -0.42630E+00  8816   0.233E+01    0.129E+00
DAV:   2    -0.399113011942E+03   -0.70015E-01   -0.62731E-01  9264   0.104E+01    0.941E-01
DAV:   3    -0.399119795163E+03   -0.67832E-02   -0.11684E-01  9176   0.401E+00    0.724E-01
DAV:   4    -0.399120652959E+03   -0.85780E-03   -0.24921E-02  7472   0.197E+00    0.532E-01
DAV:   5    -0.399120722473E+03   -0.69514E-04   -0.53629E-03  4456   0.100E+00    0.396E-01
DAV:   6    -0.399120722051E+03    0.42138E-06   -0.23318E-03  3752   0.636E-01    0.300E-01
DAV:   7    -0.399120767999E+03   -0.45948E-04   -0.14702E-03  3280   0.514E-01    0.234E-01
DAV:   8    -0.399120842602E+03   -0.74603E-04   -0.11044E-03  2984   0.554E-01    0.185E-01
DAV:   9    -0.399120955890E+03   -0.11329E-03   -0.10589E-03  2840   0.466E-01    0.150E-01
DAV:  10    -0.399121074480E+03   -0.11859E-03   -0.88126E-04  2776   0.538E-01    0.125E-01
DAV:  11    -0.399121202872E+03   -0.12839E-03   -0.87005E-04  2736   0.419E-01    0.108E-01
DAV:  12    -0.399121339364E+03   -0.13649E-03   -0.93618E-04  2784   0.509E-01    0.945E-02
DAV:  13    -0.399121511254E+03   -0.17189E-03   -0.12326E-03  2768   0.368E-01    0.912E-02
DAV:  14    -0.399121655679E+03   -0.14443E-03   -0.82549E-04  2672   0.462E-01
   1 F= -.39912166E+03 E0= -.39912166E+03  d E =-.403788E-32  mag=    56.0000
```

```
* Integrated atomic properties
# Integrable properties 1 to 4
# Id   cp   ncp   Name  Z   mult     Volume            Pop             Lap          electrons
  1    1    1      O    8   --   8.02415480E+01  9.36493859E+00 -2.80218690E-01  7.31274720E+00
  2    2    2      O    8   --   7.80395743E+01  9.36308226E+00  9.74028016E-03  7.31259962E+00
  3    3    3      O    8   --   7.91244942E+01  9.34226345E+00 -3.02755533E-01  7.29663868E+00
  4    4    4      O    8   --   7.82546462E+01  9.28652039E+00  5.92494743E-02  7.32374332E+00
  5    5    5      F    9   --   8.81531929E+01  9.74697368E+00  2.46168832E-01  7.79237563E+00
  6    6    6      F    9   --   8.55836646E+01  9.73893051E+00 -6.85632251E-01  7.78988220E+00
  7    7    7      F    9   --   8.10343733E+01  9.73528452E+00  2.30718867E-02  7.79152739E+00
  8    8    8      F    9   --   8.66476158E+01  9.73477660E+00 -2.63256372E-01  7.79132185E+00
  9    9    9      F    9   --   8.76269299E+01  9.75273615E+00 -9.41075274E-02  7.80441494E+00
  10   10   10     F    9   --   8.42779393E+01  9.96660003E+00  5.80158426E-01  7.77648485E+00
  11   11   11     F    9   --   8.92907337E+01  9.76311816E+00  1.31217093E-01  7.80841211E+00
  12   12   12     F    9   --   8.75938919E+01  9.77798336E+00 -2.83848524E-01  7.77901929E+00
  13   13   13     F    9   --   8.80910219E+01  9.81649934E+00  2.18539845E-01  7.80527256E+00
  14   14   14     F    9   --   8.50842274E+01  9.77028699E+00  7.83890957E-01  7.77878979E+00
  15   15   15     F    9   --   8.47320305E+01  9.79478042E+00 -4.27034216E-01  7.78758492E+00
  16   16   16     F    9   --   8.06639098E+01  9.75781625E+00 -5.38560508E-01  7.79885860E+00
  17   17   17     F    9   --   8.59560796E+01  9.78499508E+00 -3.25812151E-01  7.79139211E+00
  18   18   18     F    9   --   8.61795673E+01  9.81166327E+00  2.49343641E-01  7.79110832E+00
  19   19   19     F    9   --   8.95350825E+01  9.74819299E+00  4.80359131E-02  7.79658621E+00
  20   20   20     F    9   --   8.50129234E+01  9.93090546E+00  7.23843404E-01  7.77820656E+00
  21   21   21     F    9   --   8.09549059E+01  9.79948969E+00  1.51918603E+00  7.79945872E+00
  22   22   22     F    9   --   8.70120912E+01  9.74196112E+00 -3.73908662E-01  7.78186498E+00
  23   23   23     F    9   --   8.57040400E+01  9.77946298E+00  1.52435377E-01  7.79144122E+00
  24   24   24     F    9   --   8.53624274E+01  9.84885220E+00  5.43861056E-01  7.78865311E+00
  25   25   25     F    9   --   8.79673291E+01  9.78360256E+00  3.39095946E-01  7.79466512E+00
  26   26   26     F    9   --   8.70486935E+01  9.79245641E+00  9.21936311E-01  7.79053793E+00
  27   27   27     F    9   --   8.62424674E+01  9.80761266E+00  2.60395769E-01  7.79204447E+00
  28   28   28     F    9   --   8.48486091E+01  9.74020372E+00 -4.00143523E-01  7.78858539E+00
  29   29   29     F    9   --   8.44884708E+01  9.74877074E+00 -3.81448931E-01  7.77843684E+00
  30   30   30     F    9   --   8.02341024E+01  9.76936363E+00 -2.62472087E-01  7.79192187E+00
  31   31   31     F    9   --   8.52092725E+01  9.87242681E+00  9.99097378E-01  7.78963598E+00
  32   32   32     F    9   --   8.52718232E+01  9.73680227E+00  4.86263212E-02  7.78954905E+00
  33   33   33     Fe   26  --   6.40381962E+01  2.40937499E+01 -7.77930315E-02  1.44389633E+01
  34   34   34     Fe   26  --   6.37616368E+01  2.36088247E+01 -1.61176937E-01  1.43845115E+01
  35   35   35     Fe   26  --   6.46164389E+01  2.45224821E+01 -2.56704642E-01  1.43852515E+01
  36   36   36     Fe   26  --   6.50261305E+01  2.34930077E+01 -2.39207861E-01  1.43881866E+01
  37   37   37     Fe   26  --   6.39314183E+01  2.34077465E+01 -2.28552934E-02  1.45096006E+01
  38   38   38     Fe   26  --   6.47228274E+01  2.41482408E+01  3.32455655E-01  1.43887265E+01
  39   39   39     Fe   26  --   5.88859737E+01  2.48575931E+01 -1.33503508E+00  1.45228192E+01
  40   40   40     Fe   26  --   6.37233088E+01  2.36988299E+01 -1.61638921E-01  1.43856158E+01
  41   41   41     Fe   26  --   6.47694126E+01  2.51954512E+01 -3.77378525E-02  1.44409017E+01
  42   42   42     Fe   26  --   6.46176737E+01  2.32249775E+01 -1.63484208E-01  1.43857566E+01
  43   43   43     Ni   28  --   5.67639236E+01  2.79069566E+01 -4.27836217E-01  1.66376654E+01
  44   44   44     Ni   28  --   5.78240531E+01  2.88613882E+01 -3.10591725E-01  1.66341473E+01
  45   45   45     Ni   28  --   5.95148393E+01  2.57791845E+01 -2.29894820E-02  1.64833717E+01
  46   46   46     Ni   28  --   6.04666175E+01  3.57764498E+01 -2.00586803E-01  1.65374113E+01
  47   47   47     Ni   28  --   5.96001691E+01  2.57819462E+01 -3.50135718E-01  1.64825620E+01
  48   48   48     Ni   28  --   5.94215258E+01  2.61123433E+01 -1.79105392E-01  1.64845426E+01
  49   49   49     Ni   28  --   5.84866334E+01  2.53170709E+01  3.35607648E-01  1.66415876E+01
  50   50   50     Ni   28  --   5.96852993E+01  2.63127934E+01  4.01208986E-02  1.64846176E+01
------------------------------------------------------------------------------------------------
  Sum                            3.82132376E+03  7.73508389E+02 -1.20549543E-11  5.24000000E+02
```

The error bar is the root of the sum of the squares of the two changes in each element's mean. It covers the settings and the choice between these two functionals, and not the choice of how to divide space.

| Element | First run (e) | Lighter settings (e) | HSE06 (e) | ± |
| --- | --- | --- | --- | --- |
| Fe | +1.563 | +1.564 | +1.577 | 0.013 |
| Ni | +1.445 | +1.444 | +1.452 | 0.008 |
| O | -1.304 | -1.307 | -1.311 | 0.005 |
| F | -0.785 | -0.784 | -0.791 | 0.006 |

Hirshfeld's rule divides space otherwise. It shares the density at each point among the atoms in proportion to their free, neutral densities, and usually gives smaller charges. Here it was applied to the smooth valence density of the first run.

```
* Integrated atomic properties
# Integrable properties 1 to 4
# Id   cp   ncp   Name  Z   mult     Volume            Pop             Lap          electrons
  1    1    1      O    8   --   4.94120897E+01  8.30090179E+00 -2.37346463E+00  6.31238519E+00
  2    2    2      O    8   --   4.76369756E+01  8.31176985E+00 -2.37959541E+00  6.30120831E+00
  3    3    3      O    8   --   4.91694054E+01  8.29998875E+00 -2.34025779E+00  6.30886641E+00
  4    4    4      O    8   --   4.78213368E+01  8.28284293E+00 -2.40887744E+00  6.30404254E+00
  5    5    5      F    9   --   5.65409381E+01  9.16240421E+00 -2.39086553E+00  7.18292991E+00
  6    6    6      F    9   --   5.55282672E+01  9.14484751E+00 -2.41488454E+00  7.17592432E+00
  7    7    7      F    9   --   5.31161512E+01  9.21147874E+00 -2.56314528E+00  7.13991739E+00
  8    8    8      F    9   --   5.59051579E+01  9.14047679E+00 -2.42630492E+00  7.17513902E+00
  9    9    9      F    9   --   5.59790183E+01  9.28175526E+00 -2.46348941E+00  7.17975428E+00
  10   10   10     F    9   --   5.55510252E+01  9.17525455E+00 -2.34969185E+00  7.17935704E+00
  11   11   11     F    9   --   5.67431477E+01  9.20723267E+00 -2.46053732E+00  7.18308272E+00
  12   12   12     F    9   --   5.66297787E+01  9.13796232E+00 -2.36542970E+00  7.17696469E+00
  13   13   13     F    9   --   5.60489769E+01  9.14905255E+00 -2.45831134E+00  7.17917944E+00
  14   14   14     F    9   --   5.57518428E+01  9.15852405E+00 -2.34896095E+00  7.18015992E+00
  15   15   15     F    9   --   5.53079881E+01  9.14817000E+00 -2.41453917E+00  7.17540073E+00
  16   16   16     F    9   --   5.28727052E+01  9.12161109E+00 -2.55802300E+00  7.14739788E+00
  17   17   17     F    9   --   5.56783660E+01  9.13650767E+00 -2.41864175E+00  7.17692266E+00
  18   18   18     F    9   --   5.57113044E+01  9.16256162E+00 -2.42591360E+00  7.17581941E+00
  19   19   19     F    9   --   5.65624691E+01  9.18146991E+00 -2.41816553E+00  7.18085204E+00
  20   20   20     F    9   --   5.56826719E+01  9.16187344E+00 -2.35313921E+00  7.17853632E+00
  21   21   21     F    9   --   5.19807784E+01  9.11714124E+00 -2.63047757E+00  7.13220854E+00
  22   22   22     F    9   --   5.64280503E+01  9.15682517E+00 -2.38776771E+00  7.17398971E+00
  23   23   23     F    9   --   5.59384327E+01  9.17794342E+00 -2.37527269E+00  7.18598634E+00
  24   24   24     F    9   --   5.53944970E+01  9.13746180E+00 -2.42281204E+00  7.17380962E+00
  25   25   25     F    9   --   5.65533989E+01  9.19395631E+00 -2.42094242E+00  7.17783240E+00
  26   26   26     F    9   --   5.58759013E+01  9.19972476E+00 -2.41164525E+00  7.17747537E+00
  27   27   27     F    9   --   5.61035544E+01  9.15693252E+00 -2.37496418E+00  7.18565662E+00
  28   28   28     F    9   --   5.52622676E+01  9.21510026E+00 -2.41984950E+00  7.17502143E+00
  29   29   29     F    9   --   5.56051626E+01  9.17162108E+00 -2.34931608E+00  7.18104792E+00
  30   30   30     F    9   --   5.28362568E+01  9.15465472E+00 -2.54066914E+00  7.14574047E+00
  31   31   31     F    9   --   5.55347030E+01  9.21470144E+00 -2.41629275E+00  7.17804078E+00
  32   32   32     F    9   --   5.55465916E+01  9.18267572E+00 -2.41642878E+00  7.17728740E+00
  33   33   33     Fe   26  --   1.20525630E+02  2.47746364E+01  4.29124552E+00  1.56612022E+01
  34   34   34     Fe   26  --   1.27494782E+02  2.54774578E+01  4.96318512E+00  1.56410747E+01
  35   35   35     Fe   26  --   1.27759254E+02  2.70863662E+01  4.98893490E+00  1.56407704E+01
  36   36   36     Fe   26  --   1.29150088E+02  2.51111942E+01  4.95978734E+00  1.56422713E+01
  37   37   37     Fe   26  --   1.17627512E+02  2.51165307E+01  4.03231064E+00  1.56836896E+01
  38   38   38     Fe   26  --   1.28801060E+02  2.51858875E+01  4.96370315E+00  1.56424895E+01
  39   39   39     Fe   26  --   1.00003367E+02  2.48431193E+01  3.68416545E+00  1.56996690E+01
  40   40   40     Fe   26  --   1.27338265E+02  2.52779684E+01  4.97086058E+00  1.56429497E+01
  41   41   41     Fe   26  --   1.21630927E+02  2.47204743E+01  4.24024430E+00  1.56620833E+01
  42   42   42     Fe   26  --   1.27764734E+02  2.50669385E+01  4.98212622E+00  1.56386600E+01
  43   43   43     Ni   28  --   9.25668781E+01  2.67991160E+01  3.24451856E+00  1.77233045E+01
  44   44   44     Ni   28  --   9.42537717E+01  2.68745993E+01  3.21329304E+00  1.77076509E+01
  45   45   45     Ni   28  --   1.13677435E+02  2.65558784E+01  4.51854126E+00  1.76473070E+01
  46   46   46     Ni   28  --   1.08912288E+02  2.65787109E+01  3.78242724E+00  1.76484167E+01
  47   47   47     Ni   28  --   1.13615622E+02  2.92966580E+01  4.51449300E+00  1.76469538E+01
  48   48   48     Ni   28  --   1.14337998E+02  2.70202596E+01  4.51053900E+00  1.76501182E+01
  49   49   49     Ni   28  --   9.43578054E+01  2.73868328E+01  3.13712436E+00  1.76966190E+01
  50   50   50     Ni   28  --   1.14797131E+02  2.72691859E+01  4.50117677E+00  1.76468327E+01
------------------------------------------------------------------------------------------------
  Sum                            3.82132376E+03  7.60397238E+02 -1.45168322E-10  5.23999999E+02
```

critic2 took 29.8 s, reading the grids included, with 16 threads (AMD EPYC).

| Element | Valence | Mean N | Hirshfeld charge (e) | Bader charge (e) |
| --- | --- | --- | --- | --- |
| Fe | 16 | 15.655 | +0.345 | +1.563 |
| Ni | 18 | 17.671 | +0.329 | +1.445 |
| O | 6 | 6.307 | -0.307 | -1.304 |
| F | 7 | 7.173 | -0.173 | -0.785 |

The nominal charges are oxidation states that were assumed with the composition, and not calculated, so they need not be this structure's. Against them the mean Bader charges are Fe +1.56 for +2 (78%), Ni +1.45 for +2 (72%), O -1.30 for -2 (65%) and F -0.78 for -1 (78%).

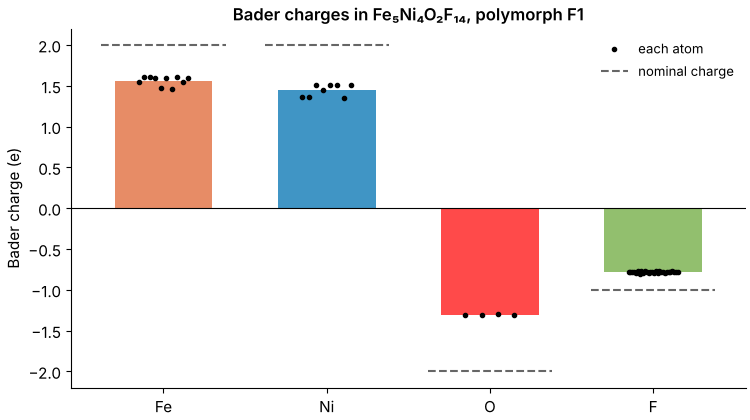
Ordering F1-420 (P1). The Bader charge of each atom (dots) and each element's mean (bars), with the assumed nominal charges (dashed).

Neighbours are pairs with no third atom in the sphere that they span, and within 1.2 times either atom's nearest distance, with each distance scaled by the two covalent radii. A contact with under a fifth of the density of the densest one between the same elements is left out, as is one whose line dips twice. Along each pair's straight line the density of all electrons was interpolated, and its least value found. That lies close to the bond critical point of an unbent bond. It is low where closed shells touch, and higher where electrons are shared. Its place divides the distance into two radii.

| Pair | Distance (Å) | In the cell | Least density (e/Å³) | First radius (Å) | Second radius (Å) |
| --- | --- | --- | --- | --- | --- |
| Fe7–O2 | 1.999 | 1 | 0.576 | 0.98 | 1.02 |
| Fe7–O1 | 2.001 | 1 | 0.604 | 0.98 | 1.02 |
| Fe9–O4 | 2.013 | 1 | 0.549 | 0.99 | 1.03 |
| Fe7–O4 | 2.027 | 1 | 0.533 | 0.99 | 1.03 |
| Fe1–O3 | 2.052 | 1 | 0.503 | 1.01 | 1.05 |
| Fe5–O2 | 2.066 | 1 | 0.486 | 1.01 | 1.05 |
| Fe9–O2 | 2.095 | 1 | 0.441 | 1.03 | 1.07 |
| Fe5–O4 | 2.122 | 1 | 0.425 | 1.04 | 1.08 |
| Fe1–O1 | 2.191 | 1 | 0.354 | 1.05 | 1.14 |
| Ni1–O3 | 2.001 | 1 | 0.550 | 0.96 | 1.04 |
| Ni7–O2 | 2.008 | 1 | 0.543 | 0.96 | 1.04 |
| Ni2–O4 | 2.011 | 1 | 0.533 | 0.97 | 1.05 |
| Ni1–O2 | 2.015 | 1 | 0.508 | 0.97 | 1.05 |
| Ni1–O4 | 2.028 | 1 | 0.494 | 0.97 | 1.05 |
| Ni2–O1 | 2.034 | 1 | 0.493 | 0.98 | 1.06 |
| Ni2–O3 | 2.046 | 1 | 0.474 | 0.98 | 1.06 |
| Ni7–O1 | 2.059 | 1 | 0.463 | 0.99 | 1.07 |
| Ni7–O3 | 2.062 | 1 | 0.460 | 0.99 | 1.07 |
| Ni4–O1 | 2.067 | 1 | 0.443 | 0.99 | 1.07 |
| Ni4–O3 | 2.118 | 1 | 0.395 | 1.00 | 1.12 |
| Ni8–F22 | 1.984 | 1 | 0.465 | 0.95 | 1.03 |
| Ni2–F12 | 1.989 | 1 | 0.462 | 0.97 | 1.01 |
| Ni6–F1 | 1.991 | 1 | 0.458 | 0.96 | 1.04 |
| Ni3–F19 | 2.003 | 1 | 0.439 | 0.96 | 1.04 |
| Ni8–F23 | 2.003 | 1 | 0.439 | 0.96 | 1.04 |
| Ni5–F10 | 2.005 | 1 | 0.440 | 0.96 | 1.04 |
| Ni3–F6 | 2.006 | 1 | 0.439 | 0.96 | 1.04 |
| Ni6–F11 | 2.006 | 1 | 0.435 | 0.96 | 1.04 |
| Ni8–F13 | 2.006 | 1 | 0.436 | 0.96 | 1.04 |
| Ni5–F24 | 2.007 | 1 | 0.434 | 0.96 | 1.04 |
| Ni3–F20 | 2.008 | 1 | 0.433 | 0.96 | 1.04 |
| Ni6–F15 | 2.008 | 1 | 0.435 | 0.96 | 1.04 |
| Ni5–F16 | 2.009 | 1 | 0.435 | 0.96 | 1.04 |
| Ni6–F25 | 2.009 | 1 | 0.436 | 0.96 | 1.04 |
| Ni3–F14 | 2.010 | 1 | 0.431 | 0.96 | 1.05 |
| Ni3–F28 | 2.010 | 1 | 0.432 | 0.96 | 1.05 |
| Ni4–F8 | 2.010 | 1 | 0.429 | 0.96 | 1.05 |
| Ni6–F16 | 2.011 | 1 | 0.426 | 0.97 | 1.05 |
| Ni8–F27 | 2.012 | 1 | 0.429 | 0.97 | 1.05 |
| Ni5–F2 | 2.013 | 1 | 0.428 | 0.97 | 1.05 |
| Ni5–F6 | 2.014 | 1 | 0.424 | 0.97 | 1.05 |
| Ni4–F4 | 2.015 | 1 | 0.427 | 0.97 | 1.05 |
| Ni5–F25 | 2.016 | 1 | 0.422 | 0.97 | 1.05 |
| Ni8–F8 | 2.016 | 1 | 0.426 | 0.97 | 1.05 |
| Ni1–F3 | 2.020 | 1 | 0.425 | 0.99 | 1.03 |
| Ni3–F10 | 2.021 | 1 | 0.417 | 0.97 | 1.05 |
| Ni6–F21 | 2.023 | 1 | 0.411 | 0.97 | 1.05 |
| Ni7–F26 | 2.030 | 1 | 0.415 | 0.99 | 1.04 |
| Ni8–F18 | 2.042 | 1 | 0.391 | 0.98 | 1.06 |
| Ni4–F18 | 2.044 | 1 | 0.397 | 0.98 | 1.06 |
| Ni1–F12 | 2.071 | 1 | 0.378 | 0.99 | 1.08 |
| Ni1–F26 | 2.077 | 1 | 0.372 | 1.00 | 1.08 |
| Ni7–F17 | 2.093 | 1 | 0.352 | 1.00 | 1.09 |
| Ni2–F17 | 2.103 | 1 | 0.345 | 1.01 | 1.09 |
| Ni4–F26 | 2.115 | 1 | 0.321 | 1.02 | 1.10 |
| Ni7–F3 | 2.126 | 1 | 0.330 | 1.02 | 1.11 |
| Ni2–F3 | 2.134 | 1 | 0.323 | 1.02 | 1.11 |
| Fe6–F9 | 1.985 | 1 | 0.510 | 0.99 | 0.99 |
| Fe10–F5 | 1.988 | 1 | 0.505 | 0.99 | 0.99 |
| Fe6–F4 | 1.990 | 1 | 0.501 | 0.99 | 0.99 |
| Fe4–F7 | 1.994 | 1 | 0.496 | 1.00 | 1.00 |
| Fe3–F11 | 1.995 | 1 | 0.495 | 1.00 | 1.00 |
| Fe9–F21 | 1.995 | 1 | 0.501 | 1.00 | 1.00 |
| Fe10–F24 | 1.996 | 1 | 0.493 | 1.00 | 1.00 |
| Fe3–F20 | 1.999 | 1 | 0.490 | 1.00 | 1.00 |
| Fe4–F2 | 2.000 | 1 | 0.489 | 1.00 | 1.00 |
| Fe7–F17 | 2.004 | 1 | 0.486 | 1.00 | 1.00 |
| Fe8–F27 | 2.004 | 1 | 0.483 | 1.00 | 1.00 |
| Fe2–F28 | 2.013 | 1 | 0.472 | 1.01 | 1.01 |
| Fe8–F14 | 2.015 | 1 | 0.469 | 1.01 | 1.01 |
| Fe2–F13 | 2.019 | 1 | 0.464 | 1.01 | 1.01 |
| Fe1–F18 | 2.028 | 1 | 0.459 | 0.99 | 1.03 |
| Fe1–F22 | 2.051 | 1 | 0.416 | 1.00 | 1.05 |
| Fe5–F15 | 2.060 | 1 | 0.409 | 1.01 | 1.05 |
| Fe9–F1 | 2.067 | 1 | 0.399 | 1.01 | 1.05 |
| Fe6–F22 | 2.068 | 1 | 0.405 | 1.01 | 1.05 |
| Fe2–F19 | 2.070 | 1 | 0.403 | 1.01 | 1.06 |
| Fe2–F23 | 2.075 | 1 | 0.398 | 1.02 | 1.06 |
| Fe8–F23 | 2.076 | 1 | 0.397 | 1.02 | 1.06 |
| Fe3–F16 | 2.078 | 1 | 0.395 | 1.02 | 1.06 |
| Fe8–F19 | 2.078 | 1 | 0.396 | 1.02 | 1.06 |
| Fe10–F6 | 2.078 | 1 | 0.395 | 1.02 | 1.06 |
| Fe3–F10 | 2.080 | 1 | 0.393 | 1.02 | 1.06 |
| Fe4–F25 | 2.083 | 1 | 0.390 | 1.02 | 1.06 |
| Fe4–F1 | 2.084 | 1 | 0.390 | 1.02 | 1.06 |
| Fe2–F5 | 2.088 | 1 | 0.382 | 1.02 | 1.06 |
| Fe8–F9 | 2.090 | 1 | 0.380 | 1.02 | 1.07 |
| Fe8–F5 | 2.091 | 1 | 0.379 | 1.02 | 1.07 |
| Fe2–F9 | 2.093 | 1 | 0.377 | 1.03 | 1.07 |
| Fe6–F8 | 2.093 | 1 | 0.380 | 1.03 | 1.07 |
| Fe5–F7 | 2.097 | 1 | 0.377 | 1.03 | 1.07 |
| Fe10–F20 | 2.100 | 1 | 0.371 | 1.03 | 1.07 |
| Fe4–F15 | 2.104 | 1 | 0.370 | 1.03 | 1.07 |
| Fe10–F14 | 2.104 | 1 | 0.369 | 1.03 | 1.07 |
| Fe6–F13 | 2.105 | 1 | 0.368 | 1.03 | 1.07 |
| Fe4–F11 | 2.106 | 1 | 0.366 | 1.03 | 1.07 |
| Fe10–F28 | 2.106 | 1 | 0.367 | 1.03 | 1.07 |
| Fe3–F2 | 2.107 | 1 | 0.365 | 1.03 | 1.07 |
| Fe3–F24 | 2.107 | 1 | 0.366 | 1.03 | 1.07 |
| Fe6–F27 | 2.116 | 1 | 0.358 | 1.04 | 1.08 |
| Fe9–F7 | 2.116 | 1 | 0.358 | 1.04 | 1.08 |
| Fe1–F4 | 2.123 | 1 | 0.351 | 1.04 | 1.08 |
| Fe5–F21 | 2.149 | 1 | 0.331 | 1.05 | 1.10 |
| Fe1–F12 | 2.183 | 1 | 0.296 | 1.07 | 1.11 |
| Fe5–F3 | 2.225 | 1 | 0.268 | 1.09 | 1.13 |
| Fe7–F12 | 2.287 | 1 | 0.245 | 1.12 | 1.17 |
| Fe7–F26 | 2.289 | 1 | 0.244 | 1.12 | 1.17 |
| Fe9–F17 | 2.299 | 1 | 0.223 | 1.13 | 1.17 |
| Fe5–Fe7 | 2.372 | 1 | 0.380 | 1.11 | 1.26 |
| Fe1–Ni7 | 2.700 | 1 | 0.172 | 1.30 | 1.40 |
| Fe7–Ni7 | 2.776 | 1 | 0.186 | 1.36 | 1.42 |
| Fe7–Ni2 | 2.787 | 1 | 0.184 | 1.37 | 1.42 |
| Fe9–Ni1 | 2.815 | 1 | 0.164 | 1.35 | 1.46 |
| Ni2–Ni4 | 2.741 | 1 | 0.172 | 1.37 | 1.37 |
| Ni1–Ni2 | 2.844 | 1 | 0.175 | 1.42 | 1.42 |

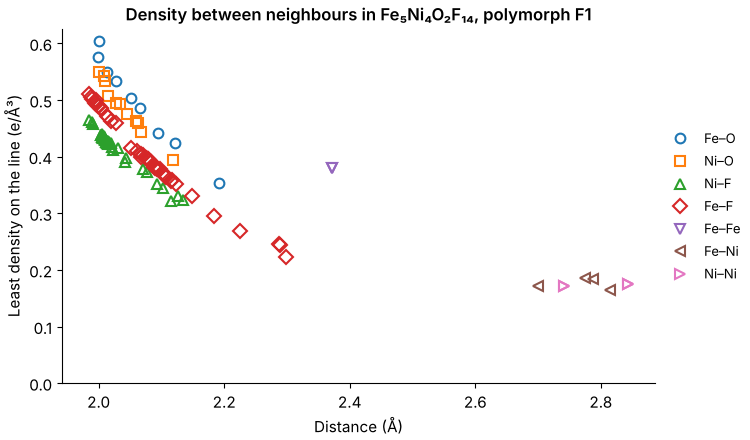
Ordering F1-420 (P1). The least electron density on the straight line between each pair of neighbours, against their distance.

This is the density in e/Å³ along the densest contact of each pair of elements, against the share of the way from the first atom to the second.

| Share | Fe–O, 2.00 Å | Ni–O, 2.00 Å | Ni–F, 1.98 Å | Fe–F, 1.98 Å | Fe–Fe, 2.37 Å | Fe–Ni, 2.78 Å | Ni–Ni, 2.84 Å |
| --- | --- | --- | --- | --- | --- | --- | --- |
| 0.15 | 25.2 | 29.6 | 29.8 | 25.2 | 18.9 | 13.6 | 14.9 |
| 0.20 | 15.3 | 15.4 | 15.8 | 15.5 | 8.94 | 4.95 | 4.76 |
| 0.25 | 7.62 | 6.83 | 7.03 | 7.82 | 3.7 | 1.73 | 1.62 |
| 0.30 | 3.57 | 2.95 | 3.03 | 3.67 | 1.59 | 0.68 | 0.665 |
| 0.35 | 1.73 | 1.38 | 1.39 | 1.75 | 0.782 | 0.342 | 0.346 |
| 0.40 | 0.946 | 0.775 | 0.732 | 0.913 | 0.484 | 0.23 | 0.23 |
| 0.45 | 0.657 | 0.572 | 0.498 | 0.585 | 0.389 | 0.193 | 0.187 |
| 0.50 | 0.607 | 0.562 | 0.47 | 0.51 | 0.39 | 0.186 | 0.175 |
| 0.55 | 0.707 | 0.676 | 0.576 | 0.596 | 0.463 | 0.203 | 0.186 |
| 0.60 | 0.949 | 0.923 | 0.834 | 0.846 | 0.649 | 0.254 | 0.228 |
| 0.65 | 1.38 | 1.35 | 1.32 | 1.33 | 1.07 | 0.389 | 0.342 |
| 0.70 | 2.07 | 2.04 | 2.17 | 2.19 | 2.07 | 0.755 | 0.66 |
| 0.75 | 3.15 | 3.11 | 3.64 | 3.66 | 4.53 | 1.84 | 1.61 |
| 0.80 | 4.69 | 4.64 | 6.05 | 6.08 | 10.4 | 5.33 | 4.75 |
| 0.85 | 6.66 | 6.61 | 9.51 | 9.54 | 21.6 | 16.2 | 14.9 |

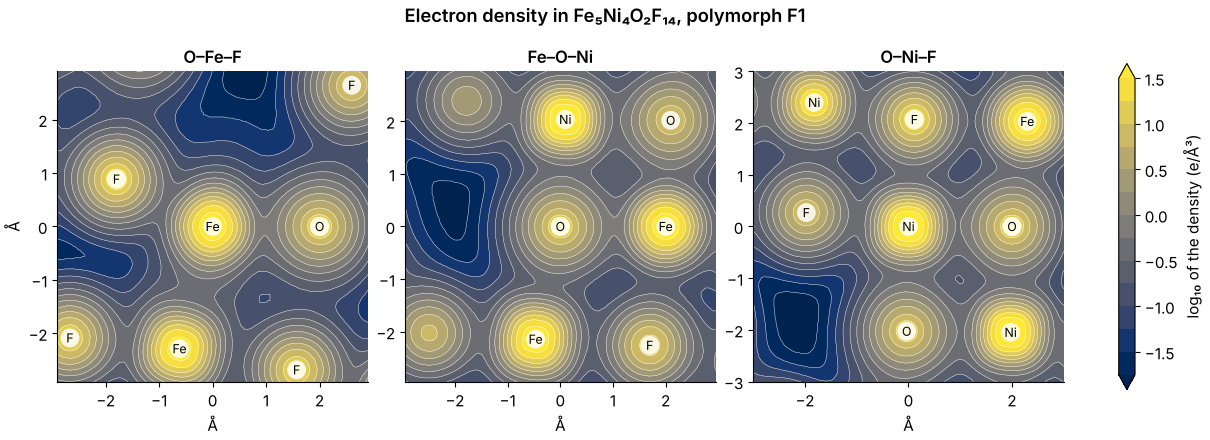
Ordering F1-420 (P1). The density of all electrons in planes through O–Fe–F, Fe–O–Ni and O–Ni–F, with contours a quarter of a decade apart. Atoms within 0.35 Å of a plane are labelled.

The electron localisation function, ELF, is near 1 where electrons pair, 0.5 in a uniform gas, and near 0 between closed shells. It was found from the smooth valence orbitals, as the mean of the two spins', on a grid of 36×36×112 points, so it is only qualitative near a nucleus, and means nothing inside the cores. These are its values along the same lines.

| Share | Fe–O | Ni–O | Ni–F | Fe–F | Fe–Fe | Fe–Ni | Ni–Ni |
| --- | --- | --- | --- | --- | --- | --- | --- |
| 0.25 | 0.65 | 0.38 | 0.39 | 0.68 | 0.42 | 0.34 | 0.30 |
| 0.30 | 0.52 | 0.24 | 0.25 | 0.58 | 0.26 | 0.14 | 0.18 |
| 0.35 | 0.32 | 0.15 | 0.15 | 0.36 | 0.16 | 0.09 | 0.11 |
| 0.40 | 0.17 | 0.09 | 0.09 | 0.17 | 0.12 | 0.07 | 0.09 |
| 0.45 | 0.14 | 0.09 | 0.06 | 0.09 | 0.17 | 0.08 | 0.08 |
| 0.50 | 0.26 | 0.22 | 0.12 | 0.15 | 0.29 | 0.09 | 0.07 |
| 0.55 | 0.48 | 0.47 | 0.33 | 0.34 | 0.37 | 0.10 | 0.08 |
| 0.60 | 0.68 | 0.71 | 0.61 | 0.58 | 0.42 | 0.10 | 0.09 |
| 0.65 | 0.81 | 0.82 | 0.78 | 0.76 | 0.47 | 0.13 | 0.11 |
| 0.70 | 0.85 | 0.85 | 0.83 | 0.83 | 0.54 | 0.20 | 0.18 |
| 0.75 | 0.84 | 0.83 | 0.83 | 0.83 | 0.61 | 0.32 | 0.30 |

| Pair | Mean ELF where the density is least |
| --- | --- |
| Fe–O | 0.15 |
| Ni–O | 0.13 |
| Ni–F | 0.07 |
| Fe–F | 0.09 |
| Fe–Fe | 0.22 |
| Fe–Ni | 0.08 |
| Ni–Ni | 0.08 |

Its maxima above 0.6 that lie over 0.45 Å from every nucleus mark bonding pairs, lone pairs, or the closed outer shell of an anion or a cation. One this close to a heavy atom can lie inside its core. In a void with almost no density the function is unreliable. Those over 0.5 Å beyond the nearest atom's covalent radius aren't listed. This is the highest beside each site.

| Nearest site | ELF | Fractional position | Distance (Å) | Next nearest | Its distance (Å) |
| --- | --- | --- | --- | --- | --- |
| O1 | 0.85 | 0.361 0.389 0.545 | 0.62 | Fe7 | 1.41 |
| F8 | 0.85 | 0.361 0.000 0.679 | 0.52 | Fe6 | 2.11 |
| F1 | 0.85 | 0.639 0.000 0.321 | 0.54 | Fe4 | 2.11 |
| F4 | 0.85 | 0.861 0.000 0.714 | 0.57 | Fe6 | 2.08 |
| F16 | 0.85 | 0.000 0.083 0.196 | 0.56 | Ni5 | 2.07 |
| F27 | 0.85 | 0.000 0.417 0.830 | 0.56 | Fe8 | 2.13 |
| F25 | 0.85 | 0.000 0.583 0.170 | 0.56 | Ni6 | 2.10 |
| F2 | 0.85 | 0.500 0.583 0.196 | 0.54 | Fe3 | 2.08 |
| F24 | 0.85 | 0.583 0.472 0.045 | 0.54 | Fe10 | 2.07 |
| F22 | 0.85 | 0.861 0.472 0.679 | 0.59 | Fe6 | 2.09 |
| F18 | 0.85 | 0.361 0.528 0.714 | 0.55 | Ni8 | 1.95 |
| F7 | 0.85 | 0.167 0.028 0.286 | 0.57 | Fe4 | 2.08 |
| O2 | 0.85 | 0.639 0.667 0.411 | 0.60 | Fe9 | 1.53 |
| O3 | 0.85 | 0.861 0.889 0.554 | 0.58 | Ni1 | 1.45 |
| F10 | 0.85 | 0.083 0.972 0.045 | 0.59 | Ni3 | 2.09 |
| F3 | 0.85 | 0.556 0.111 0.420 | 0.51 | Ni1 | 2.08 |
| F6 | 0.85 | 0.611 0.972 0.080 | 0.54 | Ni5 | 1.96 |
| F28 | 0.85 | 0.917 0.528 0.929 | 0.54 | Fe10 | 2.05 |
| F11 | 0.85 | 0.500 0.083 0.170 | 0.55 | Fe4 | 2.10 |
| F15 | 0.85 | 0.139 0.500 0.321 | 0.52 | Fe5 | 2.11 |
| F13 | 0.85 | 0.500 0.917 0.830 | 0.57 | Ni8 | 2.14 |
| F17 | 0.85 | 0.000 0.639 0.420 | 0.54 | Fe9 | 1.85 |
| F20 | 0.85 | 0.111 0.472 0.080 | 0.54 | Fe3 | 1.97 |
| F23 | 0.85 | 0.028 0.944 0.804 | 0.56 | Fe8 | 2.00 |
| F21 | 0.85 | 0.639 0.472 0.286 | 0.53 | Ni6 | 1.95 |
| F14 | 0.85 | 0.417 0.028 0.929 | 0.57 | Ni3 | 2.05 |
| F12 | 0.85 | 0.444 0.889 0.580 | 0.54 | Ni2 | 2.00 |
| O4 | 0.85 | 0.028 0.083 0.402 | 0.63 | Fe9 | 1.57 |
| F19 | 0.85 | 0.444 0.556 0.955 | 0.59 | Ni3 | 2.14 |
| F26 | 0.85 | 0.889 0.333 0.580 | 0.52 | Ni7 | 1.98 |
| F5 | 0.85 | 0.917 0.056 0.955 | 0.55 | Fe10 | 2.03 |
| F9 | 0.84 | 0.500 0.417 0.804 | 0.58 | Fe2 | 2.13 |
| Fe8 | 0.69 | 0.250 0.194 0.893 | 0.45 | F14 | 1.56 |
| Fe5 | 0.69 | 0.333 0.333 0.348 | 0.46 | F15 | 1.70 |
| Fe6 | 0.69 | 0.639 0.222 0.732 | 0.48 | F8 | 1.79 |
| Fe1 | 0.69 | 0.611 0.667 0.607 | 0.48 | F12 | 1.86 |
| Fe3 | 0.68 | 0.222 0.194 0.125 | 0.48 | F10 | 1.72 |
| Fe10 | 0.68 | 0.833 0.333 0.000 | 0.50 | F20 | 1.74 |
| Fe4 | 0.68 | 0.250 0.722 0.241 | 0.50 | F25 | 1.72 |
| Fe9 | 0.68 | 0.861 0.833 0.339 | 0.47 | F1 | 1.78 |
| Fe7 | 0.68 | 0.222 0.500 0.500 | 0.47 | F17 | 1.82 |
| Fe2 | 0.68 | 0.694 0.750 0.902 | 0.49 | F19 | 1.76 |

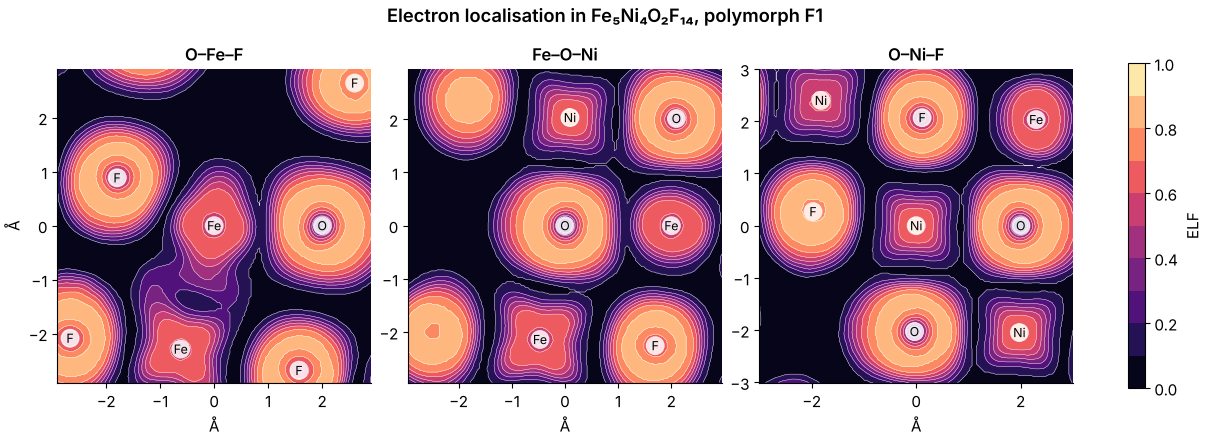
Ordering F1-420 (P1). The electron localisation function of the valence electrons in planes through O–Fe–F, Fe–O–Ni and O–Ni–F. Atoms within 0.35 Å of a plane are labelled, and values inside their cores mean nothing. Any specks or ragged edges where the density is low are numerical noise.

VASP averages an electron's electrostatic energy in the smooth density over a small sphere round each nucleus. Between atoms of one element, a lower energy tends to bind the core electrons more tightly. It isn't a core level, which also feels exchange and correlation, and the true shape of the atom's own shells inside its sphere. So calculated core levels can split by more or less. These are VASP's values in eV, with the atoms in order of atomic number.

```
 average (electrostatic) potential at core
       1-119.9694       2-120.1025       3-119.9551       4-120.1068       5-118.6952
       6-118.9838       7-119.4672       8-119.0485       9-118.8837      10-118.8044
      11-118.8593      12-118.9124      13-118.9276      14-118.8068      15-118.9600
      16-119.3669      17-118.9662      18-118.9508      19-118.8069      20-118.8171
      21-119.7784      22-119.0765      23-118.6503      24-119.0193      25-118.9381
      26-118.8819      27-118.6803      28-118.9983      29-118.7915      30-119.4442
      31-118.9065      32-118.9050      33 -91.4332      34 -91.2691      35 -91.3588
      36 -91.3097      37 -91.4964      38 -91.3561      39 -92.0493      40 -91.2577
      41 -91.2563      42 -91.3599      43 -89.8947      44 -90.1315      45 -90.0278
      46 -90.3022      47 -90.0590      48 -90.0027      49 -90.2944      50 -90.0692
```

| Site | Energy at the core (eV) | Below the element's mean (eV) | Madelung potential of the Bader charges (V) | Of the nominal charges (V) |
| --- | --- | --- | --- | --- |
| Fe1 | -91.433 | +0.02 | -16.23 | -21.96 |
| Fe2 | -91.269 | -0.15 | -17.37 | -21.89 |
| Fe3 | -91.359 | -0.06 | -17.29 | -21.46 |
| Fe4 | -91.310 | -0.10 | -17.22 | -21.31 |
| Fe5 | -91.496 | +0.08 | -14.72 | -20.28 |
| Fe6 | -91.356 | -0.06 | -17.27 | -21.90 |
| Fe7 | -92.049 | +0.63 | -14.04 | -20.06 |
| Fe8 | -91.258 | -0.16 | -17.38 | -21.91 |
| Fe9 | -91.256 | -0.16 | -16.62 | -22.11 |
| Fe10 | -91.360 | -0.05 | -17.33 | -21.67 |
| Ni1 | -89.895 | -0.20 | -14.52 | -21.75 |
| Ni2 | -90.132 | +0.03 | -14.34 | -21.41 |
| Ni3 | -90.028 | -0.07 | -17.33 | -22.49 |
| Ni4 | -90.302 | +0.20 | -16.21 | -22.80 |
| Ni5 | -90.059 | -0.04 | -17.24 | -22.22 |
| Ni6 | -90.003 | -0.09 | -17.26 | -22.17 |
| Ni7 | -90.294 | +0.20 | -13.93 | -21.05 |
| Ni8 | -90.069 | -0.03 | -17.29 | -22.74 |
| O1 | -119.969 | -0.06 | +17.18 | +24.77 |
| O2 | -120.103 | +0.07 | +17.86 | +25.81 |
| O3 | -119.955 | -0.08 | +16.70 | +24.41 |
| O4 | -120.107 | +0.07 | +17.75 | +25.56 |
| F1 | -118.695 | -0.28 | +9.27 | +12.03 |
| F2 | -118.984 | +0.01 | +9.29 | +12.22 |
| F3 | -119.467 | +0.49 | +10.49 | +14.07 |
| F4 | -119.049 | +0.07 | +9.33 | +11.67 |
| F5 | -118.884 | -0.09 | +9.50 | +11.80 |
| F6 | -118.804 | -0.17 | +9.00 | +12.02 |
| F7 | -118.859 | -0.12 | +9.41 | +12.05 |
| F8 | -118.912 | -0.06 | +9.12 | +11.62 |
| F9 | -118.928 | -0.05 | +9.57 | +11.77 |
| F10 | -118.807 | -0.17 | +9.06 | +12.06 |
| F11 | -118.960 | -0.02 | +9.23 | +12.18 |
| F12 | -119.367 | +0.39 | +10.50 | +13.53 |
| F13 | -118.966 | -0.01 | +9.26 | +11.69 |
| F14 | -118.951 | -0.03 | +9.27 | +11.85 |
| F15 | -118.807 | -0.17 | +9.59 | +12.55 |
| F16 | -118.817 | -0.16 | +9.10 | +12.24 |
| F17 | -119.778 | +0.80 | +10.82 | +14.12 |
| F18 | -119.076 | +0.10 | +9.05 | +11.55 |
| F19 | -118.650 | -0.33 | +9.07 | +11.60 |
| F20 | -119.019 | +0.04 | +9.32 | +12.12 |
| F21 | -118.938 | -0.04 | +9.20 | +12.08 |
| F22 | -118.882 | -0.09 | +9.47 | +11.80 |
| F23 | -118.680 | -0.30 | +9.12 | +11.54 |
| F24 | -118.998 | +0.02 | +9.27 | +12.07 |
| F25 | -118.791 | -0.18 | +9.05 | +12.21 |
| F26 | -119.444 | +0.47 | +10.24 | +13.44 |
| F27 | -118.906 | -0.07 | +9.12 | +11.56 |
| F28 | -118.905 | -0.07 | +9.14 | +11.72 |

The Madelung potentials are Ewald sums over point charges at the other nuclei. A higher one binds electrons more tightly, but it leaves out the atom's own charge and the shapes of its neighbours, so it need not follow small shifts. Their energy, E = ½ Σ qV, is -7.43 eV per atom with the Bader charges and -13.25 with the nominal ones.

### Ordering F1-718 (P1)

The cell has 50 atoms, and these vectors in Å, which fix the axes x, y and z and all fractional coordinates: a₁ = (5.8299, 0.0418, 0.0012); a₂ = (-2.4664, 5.3234, 0.0085); a₃ = (-0.2768, -2.0352, 18.1915). The density is that of r²SCAN+rVV10 in VASP at 600 eV, on a 3×3×1 mesh of k-points, and is tabulated on a grid of 100×100×320 points. A Hubbard U − J of 2 eV on the d shell of Fe and 2.5 eV on the d shell of Ni is added, as calculated in VASP for this composition (for Fe chosen within the range tried to match half of HSE06's gap; for Ni chosen within the range tried to match HSE06's moment), and the structure is kept as it was relaxed, without a U and with the relaxation's own spins. The spins are parallel, as in the relaxation, which need not be the lowest order.

```
       N       E                     dE             d eps       ncg     rms          rms(c)
DAV:   1     0.216779339115E+05    0.21678E+05   -0.17655E+05  8576   0.483E+03
DAV:   2     0.855291204405E+04   -0.13125E+05   -0.11719E+05  7928   0.183E+03
DAV:   3     0.219497406559E+04   -0.63579E+04   -0.59026E+04 10184   0.118E+03
DAV:   4     0.221530681671E+03   -0.19734E+04   -0.17686E+04 12624   0.893E+02
DAV:   5    -0.372115191622E+03   -0.59365E+03   -0.50958E+03 13024   0.647E+02
DAV:   6    -0.576886384157E+03   -0.20477E+03   -0.19157E+03 13408   0.406E+02    0.633E+01
DAV:   7    -0.429125250330E+03    0.14776E+03   -0.78030E+02 13360   0.354E+02    0.657E+01
DAV:   8    -0.445079236765E+03   -0.15954E+02   -0.24978E+02 13144   0.220E+02    0.457E+01
DAV:   9    -0.437059018313E+03    0.80202E+01   -0.83467E+01 13272   0.143E+02    0.344E+01
DAV:  10    -0.437273368702E+03   -0.21435E+00   -0.35447E+01 12504   0.833E+01    0.240E+01
DAV:  11    -0.440362565000E+03   -0.30892E+01   -0.23335E+01 13312   0.596E+01    0.313E+01
DAV:  12    -0.440287389383E+03    0.75176E-01   -0.58159E+00 12104   0.427E+01    0.216E+01
DAV:  13    -0.441512564637E+03   -0.12252E+01   -0.70961E+00 12632   0.316E+01    0.198E+01
DAV:  14    -0.442584589467E+03   -0.10720E+01   -0.46798E+00 12264   0.266E+01    0.152E+01
DAV:  15    -0.444572788422E+03   -0.19882E+01   -0.24597E+00 13328   0.221E+01    0.120E+01
DAV:  16    -0.445316360380E+03   -0.74357E+00   -0.33717E+00 12912   0.465E+01    0.545E+00
DAV:  17    -0.446006473178E+03   -0.69011E+00   -0.18259E+00 13144   0.197E+01    0.313E+00
DAV:  18    -0.446113798146E+03   -0.10732E+00   -0.47163E-01 11528   0.159E+01    0.219E+00
DAV:  19    -0.446158345331E+03   -0.44547E-01   -0.22708E-01 13424   0.635E+00    0.175E+00
DAV:  20    -0.446183908822E+03   -0.25563E-01   -0.14072E-01 13216   0.648E+00    0.131E+00
DAV:  21    -0.446207844777E+03   -0.23936E-01   -0.13329E-01 13264   0.571E+00    0.974E-01
DAV:  22    -0.446229804636E+03   -0.21960E-01   -0.83978E-02 13360   0.411E+00    0.731E-01
DAV:  23    -0.446244936520E+03   -0.15132E-01   -0.46417E-02 13168   0.358E+00    0.571E-01
DAV:  24    -0.446252708682E+03   -0.77722E-02   -0.23070E-02 12288   0.239E+00    0.450E-01
DAV:  25    -0.446258932004E+03   -0.62233E-02   -0.15654E-02 13160   0.164E+00    0.392E-01
DAV:  26    -0.446263069572E+03   -0.41376E-02   -0.91466E-03 13272   0.116E+00    0.362E-01
DAV:  27    -0.446267734807E+03   -0.46652E-02   -0.51749E-03 13224   0.117E+00    0.330E-01
DAV:  28    -0.446272506843E+03   -0.47720E-02   -0.62214E-03 13072   0.151E+00    0.308E-01
DAV:  29    -0.446276867283E+03   -0.43604E-02   -0.67393E-03 13232   0.128E+00    0.277E-01
DAV:  30    -0.446283402184E+03   -0.65349E-02   -0.89240E-03 12960   0.181E+00    0.254E-01
DAV:  31    -0.446285960176E+03   -0.25580E-02   -0.88015E-03 13056   0.794E-01    0.238E-01
DAV:  32    -0.446287295977E+03   -0.13358E-02   -0.23762E-03 10952   0.466E-01    0.229E-01
DAV:  33    -0.446292283766E+03   -0.49878E-02   -0.70855E-03 11704   0.171E+00    0.224E-01
DAV:  34    -0.446295387738E+03   -0.31040E-02   -0.84991E-03 13104   0.104E+00    0.187E-01
DAV:  35    -0.446298918277E+03   -0.35305E-02   -0.78405E-03 12296   0.200E+00    0.241E-01
DAV:  36    -0.446300538698E+03   -0.16204E-02   -0.69624E-03 12912   0.668E-01    0.169E-01
DAV:  37    -0.446301806852E+03   -0.12682E-02   -0.18288E-03 11664   0.650E-01    0.176E-01
DAV:  38    -0.446303513917E+03   -0.17071E-02   -0.44752E-03 11768   0.105E+00    0.206E-01
DAV:  39    -0.446305143351E+03   -0.16294E-02   -0.48039E-03 12448   0.925E-01    0.192E-01
DAV:  40    -0.446306145132E+03   -0.10018E-02   -0.29558E-03 12104   0.646E-01    0.173E-01
DAV:  41    -0.446307202273E+03   -0.10571E-02   -0.48504E-03 11440   0.116E+00    0.186E-01
DAV:  42    -0.446307984582E+03   -0.78231E-03   -0.33272E-03 12008   0.517E-01    0.133E-01
DAV:  43    -0.446308503637E+03   -0.51905E-03   -0.19983E-03 11040   0.710E-01    0.122E-01
DAV:  44    -0.446308934416E+03   -0.43078E-03   -0.23946E-03 12040   0.565E-01    0.870E-02
DAV:  45    -0.446309063236E+03   -0.12882E-03   -0.11827E-03 11392   0.340E-01    0.772E-02
DAV:  46    -0.446309198031E+03   -0.13479E-03   -0.35428E-04  8344   0.254E-01    0.701E-02
DAV:  47    -0.446309204990E+03   -0.69594E-05   -0.14562E-04  7432   0.120E-01
   1 F= -.44630920E+03 E0= -.44630920E+03  d E =-.352808E-31  mag=    56.0000
```

This is critic2's table, with the atoms in order of atomic number. Volumes are in bohr³, each of 0.14818 Å³. The last column has the valence electrons in each basin, and the columns cp, ncp and mult, which label the sites, aren't used. Nor are Pop and Lap, the sums of the whole density and its Laplacian, which the cusps spoil.

```
* Integrated atomic properties
# Integrable properties 1 to 4
# Id   cp   ncp   Name  Z   mult     Volume            Pop             Lap          electrons
  1    1    1      O    8   --   7.85089644E+01  9.25916877E+00 -6.41042851E-02  7.25187315E+00
  2    2    2      O    8   --   7.78487627E+01  9.28974721E+00 -1.97826196E-01  7.28694905E+00
  3    3    3      O    8   --   7.92923173E+01  9.27194931E+00  6.53554521E-02  7.29413107E+00
  4    4    4      O    8   --   7.81965948E+01  9.31571988E+00 -3.64366960E-01  7.30501623E+00
  5    5    5      F    9   --   8.68937224E+01  9.78751796E+00  1.01565297E+00  7.78429453E+00
  6    6    6      F    9   --   8.76600915E+01  9.79707796E+00  1.31902991E+00  7.79798221E+00
  7    7    7      F    9   --   8.04564941E+01  9.77018915E+00  8.44034161E-01  7.78928574E+00
  8    8    8      F    9   --   8.73437945E+01  9.77120376E+00 -3.09718450E-01  7.77622716E+00
  9    9    9      F    9   --   8.51981142E+01  9.80801378E+00 -1.11391909E+00  7.77350325E+00
  10   10   10     F    9   --   8.56352726E+01  9.76526086E+00 -5.85238283E-01  7.78429326E+00
  11   11   11     F    9   --   8.79699044E+01  9.78910849E+00 -6.24827837E-01  7.78628433E+00
  12   12   12     F    9   --   8.84570325E+01  9.76455628E+00  4.45134240E-01  7.78797978E+00
  13   13   13     F    9   --   8.56485045E+01  9.76632546E+00  1.48844433E+00  7.78465567E+00
  14   14   14     F    9   --   8.76576166E+01  9.79296028E+00 -4.61405776E-01  7.79811524E+00
  15   15   15     F    9   --   8.58220384E+01  9.77597939E+00 -7.15819173E-01  7.78497535E+00
  16   16   16     F    9   --   8.11427882E+01  9.75558701E+00  6.32215809E-01  7.79397554E+00
  17   17   17     F    9   --   8.59648537E+01  9.77409960E+00 -1.32714990E+00  7.78512869E+00
  18   18   18     F    9   --   8.57091392E+01  9.77044276E+00  1.34893218E+00  7.78337678E+00
  19   19   19     F    9   --   8.69014095E+01  9.77230710E+00  7.59871055E-01  7.77396912E+00
  20   20   20     F    9   --   8.62884353E+01  9.78619080E+00  9.10733663E-01  7.78663274E+00
  21   21   21     F    9   --   8.10515862E+01  9.76123715E+00  1.83932987E-01  7.79267133E+00
  22   22   22     F    9   --   8.81885934E+01  9.75869256E+00  4.06837665E-01  7.77860753E+00
  23   23   23     F    9   --   8.58810159E+01  9.87136675E+00  5.08841751E+00  7.78433804E+00
  24   24   24     F    9   --   8.63173386E+01  9.77637736E+00 -8.21872156E-01  7.78578337E+00
  25   25   25     F    9   --   8.66758172E+01  9.90535232E+00 -5.70943288E-01  7.77739549E+00
  26   26   26     F    9   --   8.79682573E+01  9.90786366E+00  5.77601396E-01  7.78528307E+00
  27   27   27     F    9   --   8.73398945E+01  9.78221729E+00 -4.95493640E+00  7.78889644E+00
  28   28   28     F    9   --   8.60903975E+01  9.78110226E+00  3.74985411E-02  7.78624360E+00
  29   29   29     F    9   --   8.59832222E+01  9.76953711E+00 -9.41497762E-01  7.78440613E+00
  30   30   30     F    9   --   7.98084524E+01  9.75242243E+00  3.60335003E-01  7.78847993E+00
  31   31   31     F    9   --   8.73744999E+01  9.83446707E+00  8.68320301E-01  7.79659297E+00
  32   32   32     F    9   --   8.49716449E+01  9.77856008E+00 -6.49808510E-01  7.77231963E+00
  33   33   33     Fe   26  --   6.10012622E+01  2.48165490E+01 -6.95638437E-01  1.45937762E+01
  34   34   34     Fe   26  --   6.34388467E+01  2.40652454E+01 -1.61972716E-01  1.43984536E+01
  35   35   35     Fe   26  --   6.48678291E+01  2.38163005E+01 -1.20449636E-01  1.43988106E+01
  36   36   36     Fe   26  --   6.27218953E+01  2.36763979E+01 -4.49543595E-01  1.45241780E+01
  37   37   37     Fe   26  --   6.34998815E+01  2.46587723E+01 -1.80038866E-01  1.43988124E+01
  38   38   38     Fe   26  --   6.46803627E+01  2.35936761E+01 -2.81451448E-01  1.43990546E+01
  39   39   39     Fe   26  --   6.46823235E+01  2.57472147E+01 -2.60033963E-01  1.43994368E+01
  40   40   40     Fe   26  --   6.35383624E+01  2.42261629E+01 -2.76396691E-01  1.43976774E+01
  41   41   41     Fe   26  --   6.07097757E+01  2.36946713E+01 -2.10353247E-01  1.44428504E+01
  42   42   42     Fe   26  --   6.34207703E+01  2.50027725E+01 -3.16689411E-02  1.43972969E+01
  43   43   43     Ni   28  --   6.01591747E+01  2.70397231E+01 -1.39055804E-01  1.65518146E+01
  44   44   44     Ni   28  --   5.91431859E+01  3.26508401E+01  3.94697036E-01  1.64902735E+01
  45   45   45     Ni   28  --   5.96334575E+01  2.60655469E+01 -8.24510596E-03  1.65478111E+01
  46   46   46     Ni   28  --   5.67072006E+01  2.56033323E+01 -2.43638542E-01  1.66286343E+01
  47   47   47     Ni   28  --   6.41619617E+01  2.56842266E+01  1.85043804E-02  1.66701654E+01
  48   48   48     Ni   28  --   5.92106896E+01  2.70844708E+01  7.05629104E-02  1.64917323E+01
  49   49   49     Ni   28  --   5.62968786E+01  2.56908014E+01  7.35406439E-02  1.66489335E+01
  50   50   50     Ni   28  --   5.91839432E+01  2.59014661E+01 -1.47731077E-01  1.64906215E+01
------------------------------------------------------------------------------------------------
  Sum                            3.82330437E+03  7.70280772E+02  1.21808952E-11  5.23999999E+02
```

critic2 took 9.4 s, reading the grids included, with 16 threads (AMD EPYC).

The basins hold 524.000 of the cell's 524 valence electrons, and fill 566.56 of its 566.56 Å³. An atom's charge is the valence count that the calculation gives it, less the electrons N in its basin. Its radius is that of a sphere of the basin's volume.

The moments are sums of VASP's spin density in soft-edged spheres round the atoms, as large as can be without overlapping (radii Fe 0.88 Å, Ni 0.88 Å, O 0.88 Å, F 0.90 Å). They miss the spin between the spheres, so they can lie below VASP's projected moments.

| Site | Atoms | Fractional position | Valence | N | Charge (e) | Volume (Å³) | Radius (Å) | Moment in a sphere (μB) |
| --- | --- | --- | --- | --- | --- | --- | --- | --- |
| Fe1 | 1 | 0.019 0.232 0.523 | 16 | 14.594 | +1.406 | 9.04 | 1.29 | +3.36 |
| Fe2 | 1 | 0.729 0.708 0.877 | 16 | 14.399 | +1.601 | 9.40 | 1.31 | +3.42 |
| Fe3 | 1 | 0.204 0.664 0.752 | 16 | 14.399 | +1.601 | 9.61 | 1.32 | +3.42 |
| Fe4 | 1 | 0.954 0.746 0.473 | 16 | 14.524 | +1.476 | 9.29 | 1.30 | +3.46 |
| Fe5 | 1 | 0.800 0.352 0.245 | 16 | 14.399 | +1.601 | 9.41 | 1.31 | +3.42 |
| Fe6 | 1 | 0.257 0.755 0.001 | 16 | 14.399 | +1.601 | 9.58 | 1.32 | +3.42 |
| Fe7 | 1 | 0.783 0.802 0.122 | 16 | 14.399 | +1.601 | 9.58 | 1.32 | +3.42 |
| Fe8 | 1 | 0.227 0.209 0.877 | 16 | 14.398 | +1.602 | 9.42 | 1.31 | +3.42 |
| Fe9 | 1 | 0.167 0.122 0.627 | 16 | 14.443 | +1.557 | 9.00 | 1.29 | +3.50 |
| Fe10 | 1 | 0.308 0.841 0.247 | 16 | 14.397 | +1.603 | 9.40 | 1.31 | +3.42 |
| Ni1 | 1 | 0.319 0.378 0.368 | 18 | 16.552 | +1.448 | 8.91 | 1.29 | +1.73 |
| Ni2 | 1 | 0.279 0.299 0.122 | 18 | 16.490 | +1.510 | 8.76 | 1.28 | +1.76 |
| Ni3 | 1 | 0.682 0.616 0.634 | 18 | 16.548 | +1.452 | 8.84 | 1.28 | +1.74 |
| Ni4 | 1 | 0.496 0.731 0.508 | 18 | 16.629 | +1.371 | 8.40 | 1.26 | +1.71 |
| Ni5 | 1 | 0.834 0.906 0.367 | 18 | 16.670 | +1.330 | 9.51 | 1.31 | +1.65 |
| Ni6 | 1 | 0.700 0.163 0.754 | 18 | 16.492 | +1.508 | 8.77 | 1.28 | +1.76 |
| Ni7 | 1 | 0.484 0.237 0.496 | 18 | 16.649 | +1.351 | 8.34 | 1.26 | +1.69 |
| Ni8 | 1 | 0.754 0.255 0.000 | 18 | 16.491 | +1.509 | 8.77 | 1.28 | +1.76 |
| O1 | 1 | 0.611 0.522 0.439 | 6 | 7.252 | -1.252 | 11.63 | 1.41 | +0.23 |
| O2 | 1 | 0.360 0.436 0.569 | 6 | 7.287 | -1.287 | 11.54 | 1.40 | +0.25 |
| O3 | 1 | 0.146 0.081 0.436 | 6 | 7.294 | -1.294 | 11.75 | 1.41 | +0.22 |
| O4 | 1 | 0.838 0.886 0.562 | 6 | 7.305 | -1.305 | 11.59 | 1.40 | +0.24 |
| F1 | 1 | 0.017 0.296 0.700 | 7 | 7.784 | -0.784 | 12.88 | 1.45 | +0.09 |
| F2 | 1 | 0.369 0.537 0.824 | 7 | 7.798 | -0.798 | 12.99 | 1.46 | +0.09 |
| F3 | 1 | 0.815 0.411 0.562 | 7 | 7.789 | -0.789 | 11.92 | 1.42 | +0.09 |
| F4 | 1 | 0.980 0.227 0.312 | 7 | 7.776 | -0.776 | 12.94 | 1.46 | +0.08 |
| F5 | 1 | 0.938 0.127 0.069 | 7 | 7.774 | -0.774 | 12.63 | 1.44 | +0.08 |
| F6 | 1 | 0.074 0.385 0.946 | 7 | 7.784 | -0.784 | 12.69 | 1.45 | +0.09 |
| F7 | 1 | 0.030 0.799 0.686 | 7 | 7.786 | -0.786 | 13.04 | 1.46 | +0.09 |
| F8 | 1 | 0.973 0.716 0.299 | 7 | 7.788 | -0.788 | 13.11 | 1.46 | +0.08 |
| F9 | 1 | 0.619 0.474 0.176 | 7 | 7.785 | -0.785 | 12.69 | 1.45 | +0.09 |
| F10 | 1 | 0.089 0.881 0.930 | 7 | 7.798 | -0.798 | 12.99 | 1.46 | +0.09 |
| F11 | 1 | 0.863 0.515 0.807 | 7 | 7.785 | -0.785 | 12.72 | 1.45 | +0.09 |
| F12 | 1 | 0.156 0.554 0.445 | 7 | 7.794 | -0.794 | 12.02 | 1.42 | +0.10 |
| F13 | 1 | 0.135 0.484 0.190 | 7 | 7.785 | -0.785 | 12.74 | 1.45 | +0.08 |
| F14 | 1 | 0.914 0.606 0.053 | 7 | 7.783 | -0.783 | 12.70 | 1.45 | +0.09 |
| F15 | 1 | 0.541 0.815 0.700 | 7 | 7.774 | -0.774 | 12.88 | 1.45 | +0.08 |
| F16 | 1 | 0.873 0.031 0.823 | 7 | 7.787 | -0.787 | 12.79 | 1.45 | +0.08 |
| F17 | 1 | 0.335 0.936 0.558 | 7 | 7.793 | -0.793 | 12.01 | 1.42 | +0.09 |
| F18 | 1 | 0.479 0.703 0.317 | 7 | 7.779 | -0.779 | 13.07 | 1.46 | +0.08 |
| F19 | 1 | 0.419 0.611 0.069 | 7 | 7.784 | -0.784 | 12.73 | 1.45 | +0.09 |
| F20 | 1 | 0.599 0.902 0.948 | 7 | 7.786 | -0.786 | 12.79 | 1.45 | +0.09 |
| F21 | 1 | 0.521 0.301 0.687 | 7 | 7.777 | -0.777 | 12.84 | 1.45 | +0.08 |
| F22 | 1 | 0.471 0.201 0.300 | 7 | 7.785 | -0.785 | 13.04 | 1.46 | +0.08 |
| F23 | 1 | 0.147 0.985 0.174 | 7 | 7.789 | -0.789 | 12.94 | 1.46 | +0.09 |
| F24 | 1 | 0.582 0.386 0.931 | 7 | 7.786 | -0.786 | 12.76 | 1.45 | +0.08 |
| F25 | 1 | 0.381 0.033 0.808 | 7 | 7.784 | -0.784 | 12.74 | 1.45 | +0.09 |
| F26 | 1 | 0.656 0.036 0.445 | 7 | 7.788 | -0.788 | 11.83 | 1.41 | +0.09 |
| F27 | 1 | 0.641 0.981 0.192 | 7 | 7.797 | -0.797 | 12.95 | 1.46 | +0.09 |
| F28 | 1 | 0.434 0.121 0.053 | 7 | 7.772 | -0.772 | 12.59 | 1.44 | +0.08 |

For an error bar the charges were found again in r²SCAN+U with lighter settings: 500 eV, a 2×2×1 mesh, a grid of 90×90×256 points and no rVV10.

```
* Integrated atomic properties
# Integrable properties 1 to 4
# Id   cp   ncp   Name  Z   mult     Volume            Pop             Lap          electrons
  1    1    1      O    8   --   7.85600716E+01  9.28759718E+00 -2.10326037E-03  7.25209470E+00
  2    2    2      O    8   --   7.79114282E+01  9.27408503E+00  2.05720720E-02  7.29003689E+00
  3    3    3      O    8   --   7.93335435E+01  9.26483061E+00  1.29288804E+00  7.29798344E+00
  4    4    4      O    8   --   7.82986559E+01  9.31444127E+00  1.26519579E+00  7.30975230E+00
  5    5    5      F    9   --   8.66043257E+01  9.78596605E+00 -1.81508141E-01  7.78411954E+00
  6    6    6      F    9   --   8.73170815E+01  9.85308247E+00  9.94104706E-01  7.79736081E+00
  7    7    7      F    9   --   8.04576203E+01  9.78896226E+00 -2.82007746E-01  7.78989779E+00
  8    8    8      F    9   --   8.69555403E+01  9.75449199E+00  3.77565417E-01  7.77482732E+00
  9    9    9      F    9   --   8.48476523E+01  9.70220435E+00  9.78728918E-01  7.77304103E+00
  10   10   10     F    9   --   8.53153089E+01  9.75477766E+00  1.22600439E+00  7.78368339E+00
  11   11   11     F    9   --   8.75675322E+01  9.73091238E+00 -5.62524460E-01  7.78493516E+00
  12   12   12     F    9   --   8.81839254E+01  9.72318659E+00  1.27430661E+00  7.78798052E+00
  13   13   13     F    9   --   8.53597917E+01  9.82223517E+00 -8.70488773E-01  7.78422042E+00
  14   14   14     F    9   --   8.73004130E+01  9.85506652E+00 -3.78888425E-01  7.79745037E+00
  15   15   15     F    9   --   8.55490972E+01  9.71015589E+00 -6.18574846E-01  7.78435674E+00
  16   16   16     F    9   --   8.11609147E+01  1.00275109E+01  2.25899787E+00  7.79540231E+00
  17   17   17     F    9   --   8.56097632E+01  9.75826185E+00 -7.40331284E-01  7.78489050E+00
  18   18   18     F    9   --   8.53660165E+01  9.72083826E+00 -5.30537599E+00  7.78273679E+00
  19   19   19     F    9   --   8.65353539E+01  9.76621037E+00  4.34075380E-01  7.77305531E+00
  20   20   20     F    9   --   8.59355716E+01  9.73688655E+00  1.79170894E+00  7.78622474E+00
  21   21   21     F    9   --   8.08942326E+01  9.92062041E+00 -3.30896703E-01  7.79203131E+00
  22   22   22     F    9   --   8.78970740E+01  9.87097376E+00 -7.35086951E-01  7.77840427E+00
  23   23   23     F    9   --   8.55504173E+01  9.73848801E+00 -3.35483129E-01  7.78377033E+00
  24   24   24     F    9   --   8.60006574E+01  9.75782049E+00  7.12741301E+00  7.78510435E+00
  25   25   25     F    9   --   8.62573107E+01  9.97572925E+00  2.06695873E-01  7.77628033E+00
  26   26   26     F    9   --   8.76439578E+01  9.82408583E+00  4.77576975E-02  7.78487018E+00
  27   27   27     F    9   --   8.70403830E+01  9.73597772E+00  8.67327456E-01  7.78883939E+00
  28   28   28     F    9   --   8.57119028E+01  9.73230399E+00 -1.69122829E+00  7.78579406E+00
  29   29   29     F    9   --   8.56789753E+01  9.79154725E+00 -9.14474484E-04  7.78377045E+00
  30   30   30     F    9   --   7.96825705E+01  9.88420826E+00 -1.67422362E+00  7.78816761E+00
  31   31   31     F    9   --   8.70291812E+01  9.79653643E+00 -1.67325046E-01  7.79627463E+00
  32   32   32     F    9   --   8.46614052E+01  9.76414045E+00 -3.76483140E+00  7.77198061E+00
  33   33   33     Fe   26  --   6.10892359E+01  2.49732341E+01  2.56607243E-01  1.45892240E+01
  34   34   34     Fe   26  --   6.40777981E+01  2.33410518E+01  1.09460025E-01  1.43982218E+01
  35   35   35     Fe   26  --   6.55742480E+01  2.33035076E+01 -2.36445717E-01  1.43997366E+01
  36   36   36     Fe   26  --   6.28910211E+01  2.78400313E+01 -3.78388035E+00  1.45257441E+01
  37   37   37     Fe   26  --   6.41535235E+01  2.37822217E+01 -1.24465193E-01  1.43999760E+01
  38   38   38     Fe   26  --   6.53074680E+01  2.55552175E+01 -6.81152083E-02  1.44000395E+01
  39   39   39     Fe   26  --   6.53366044E+01  2.40969951E+01  1.00902907E-01  1.44000968E+01
  40   40   40     Fe   26  --   6.41789621E+01  2.31709667E+01 -1.30325393E-03  1.43978894E+01
  41   41   41     Fe   26  --   6.07413117E+01  2.37566759E+01 -8.74222094E-02  1.44390465E+01
  42   42   42     Fe   26  --   6.40646663E+01  2.45023378E+01  4.57936404E-02  1.43979031E+01
  43   43   43     Ni   28  --   6.03365318E+01  2.71116832E+01 -6.38256430E-02  1.65510442E+01
  44   44   44     Ni   28  --   5.98710787E+01  3.00215359E+01  5.79769016E-01  1.64928968E+01
  45   45   45     Ni   28  --   5.98315663E+01  2.54015737E+01 -1.35124096E-01  1.65474209E+01
  46   46   46     Ni   28  --   5.70208911E+01  2.70444103E+01  6.48208864E-01  1.66288526E+01
  47   47   47     Ni   28  --   6.41537675E+01  2.60681294E+01  4.10691949E-01  1.66654011E+01
  48   48   48     Ni   28  --   5.99758845E+01  2.74183749E+01 -2.87613254E-01  1.64943380E+01
  49   49   49     Ni   28  --   5.65724126E+01  2.58912043E+01  3.00378800E-01  1.66497139E+01
  50   50   50     Ni   28  --   5.99097247E+01  3.65262374E+01 -1.85167142E-01  1.64931335E+01
------------------------------------------------------------------------------------------------
  Sum                            3.82330437E+03  7.81229524E+02 -2.95288793E-11  5.24000016E+02
```

critic2 took 6.0 s, reading the grids included, with 16 threads (Intel(R) Xeon(R) Processor).

Then they were found with those settings in the hybrid HSE06, with no U.

```
       N       E                     dE             d eps       ncg     rms          rms(c)
DAV:   1    -0.398481147207E+03   -0.39848E+03   -0.42497E+00  8752   0.232E+01    0.131E+00
DAV:   2    -0.398557663557E+03   -0.76516E-01   -0.67005E-01  9280   0.105E+01    0.993E-01
DAV:   3    -0.398565407557E+03   -0.77440E-02   -0.11985E-01  9304   0.431E+00    0.765E-01
DAV:   4    -0.398566875786E+03   -0.14682E-02   -0.27701E-02  7712   0.214E+00    0.571E-01
DAV:   5    -0.398567087679E+03   -0.21189E-03   -0.66614E-03  4952   0.109E+00    0.427E-01
DAV:   6    -0.398566989032E+03    0.98647E-04   -0.22132E-03  3736   0.693E-01    0.326E-01
DAV:   7    -0.398566932755E+03    0.56277E-04   -0.16312E-03  3336   0.500E-01    0.251E-01
DAV:   8    -0.398566990877E+03   -0.58122E-04   -0.16841E-03  3152   0.545E-01    0.194E-01
DAV:   9    -0.398567061212E+03   -0.70335E-04   -0.10406E-03  2872   0.433E-01    0.154E-01
DAV:  10    -0.398567156478E+03   -0.95266E-04   -0.98162E-04  2840   0.504E-01    0.126E-01
DAV:  11    -0.398567265931E+03   -0.10945E-03   -0.93380E-04  2752   0.393E-01    0.106E-01
DAV:  12    -0.398567365933E+03   -0.10000E-03   -0.76729E-04  2728   0.495E-01    0.920E-02
DAV:  13    -0.398567465634E+03   -0.99701E-04   -0.73633E-04  2664   0.342E-01    0.825E-02
DAV:  14    -0.398567554173E+03   -0.88539E-04   -0.64476E-04  2704   0.478E-01
   1 F= -.39856755E+03 E0= -.39856755E+03  d E =-.210963E-25  mag=    56.0000
```

```
* Integrated atomic properties
# Integrable properties 1 to 4
# Id   cp   ncp   Name  Z   mult     Volume            Pop             Lap          electrons
  1    1    1      O    8   --   7.85189728E+01  9.28803470E+00 -5.09632628E-02  7.25278711E+00
  2    2    2      O    8   --   7.79552387E+01  9.27862032E+00  4.37504242E-02  7.29463899E+00
  3    3    3      O    8   --   7.93800514E+01  9.27052801E+00  1.22064906E+00  7.30380398E+00
  4    4    4      O    8   --   7.83523532E+01  9.32147388E+00  1.29166991E+00  7.31673401E+00
  5    5    5      F    9   --   8.67425352E+01  9.79261695E+00 -1.80896022E-01  7.79075918E+00
  6    6    6      F    9   --   8.74306332E+01  9.86030053E+00  1.01260639E+00  7.80438356E+00
  7    7    7      F    9   --   8.05282149E+01  9.79563151E+00 -1.53025529E-01  7.79653702E+00
  8    8    8      F    9   --   8.70317807E+01  9.76054782E+00  4.02216733E-01  7.78126319E+00
  9    9    9      F    9   --   8.48976957E+01  9.70776864E+00  1.01364038E+00  7.77831911E+00
  10   10   10     F    9   --   8.53894757E+01  9.76131555E+00  1.37600169E+00  7.78989394E+00
  11   11   11     F    9   --   8.76418366E+01  9.73748927E+00 -5.70801916E-01  7.79130109E+00
  12   12   12     F    9   --   8.82820087E+01  9.72951374E+00  1.26648440E+00  7.79469795E+00
  13   13   13     F    9   --   8.54371252E+01  9.82853708E+00 -8.15169760E-01  7.79051076E+00
  14   14   14     F    9   --   8.74107207E+01  9.86233789E+00 -4.33781813E-01  7.80445616E+00
  15   15   15     F    9   --   8.56296844E+01  9.71680373E+00 -5.91108669E-01  7.79069890E+00
  16   16   16     F    9   --   8.12747349E+01  1.00339792E+01  2.06490480E+00  7.80221203E+00
  17   17   17     F    9   --   8.56829055E+01  9.76465847E+00 -7.30326143E-01  7.79133063E+00
  18   18   18     F    9   --   8.54510610E+01  9.72738957E+00 -5.34207893E+00  7.78897451E+00
  19   19   19     F    9   --   8.65935517E+01  9.77177700E+00  4.13299886E-01  7.77848753E+00
  20   20   20     F    9   --   8.60006964E+01  9.74320679E+00  1.79343613E+00  7.79230013E+00
  21   21   21     F    9   --   8.10003962E+01  9.92709477E+00 -3.11857325E-01  7.79855340E+00
  22   22   22     F    9   --   8.79838285E+01  9.87733980E+00 -7.06069433E-01  7.78517144E+00
  23   23   23     F    9   --   8.56313916E+01  9.74496285E+00 -2.66040394E-01  7.78993125E+00
  24   24   24     F    9   --   8.60866486E+01  9.76441874E+00  7.18035696E+00  7.79137700E+00
  25   25   25     F    9   --   8.62955749E+01  9.98155162E+00  1.97894553E-01  7.78194773E+00
  26   26   26     F    9   --   8.77207214E+01  9.83025587E+00  1.89555286E-02  7.79141994E+00
  27   27   27     F    9   --   8.71365389E+01  9.74264951E+00  8.51721542E-01  7.79543060E+00
  28   28   28     F    9   --   8.57796134E+01  9.73862649E+00 -1.75580050E+00  7.79184172E+00
  29   29   29     F    9   --   8.57549915E+01  9.79800405E+00 -1.44706673E-02  7.78996309E+00
  30   30   30     F    9   --   7.97907817E+01  9.89132069E+00 -1.74730538E+00  7.79552924E+00
  31   31   31     F    9   --   8.71436152E+01  9.80389708E+00 -1.82767316E-01  7.80364370E+00
  32   32   32     F    9   --   8.47128582E+01  9.76981530E+00 -3.85435478E+00  7.77738050E+00
  33   33   33     Fe   26  --   6.10108729E+01  2.49682555E+01  4.94888773E-02  1.45846840E+01
  34   34   34     Fe   26  --   6.38831168E+01  2.33275998E+01  1.05161362E-01  1.43844947E+01
  35   35   35     Fe   26  --   6.53528989E+01  2.32896517E+01 -2.29506261E-01  1.43860022E+01
  36   36   36     Fe   26  --   6.26779066E+01  2.78242304E+01 -3.46848542E+00  1.45102401E+01
  37   37   37     Fe   26  --   6.39742919E+01  2.37689035E+01 -1.31659271E-01  1.43870853E+01
  38   38   38     Fe   26  --   6.50817645E+01  2.55412173E+01 -6.69507566E-02  1.43856319E+01
  39   39   39     Fe   26  --   6.51107972E+01  2.40830148E+01  8.01286579E-02  1.43859062E+01
  40   40   40     Fe   26  --   6.39855161E+01  2.31575431E+01 -9.76407467E-03  1.43842663E+01
  41   41   41     Fe   26  --   6.05535965E+01  2.37452983E+01 -4.28464950E-02  1.44277298E+01
  42   42   42     Fe   26  --   6.38812439E+01  2.44892743E+01  3.69820326E-02  1.43849774E+01
  43   43   43     Ni   28  --   6.02769638E+01  2.71039400E+01 -6.01562640E-02  1.65436398E+01
  44   44   44     Ni   28  --   5.97748833E+01  3.00109258E+01  5.24649677E-01  1.64822276E+01
  45   45   45     Ni   28  --   5.97763271E+01  2.53936741E+01 -1.35732235E-01  1.65396689E+01
  46   46   46     Ni   28  --   5.70455905E+01  2.70419993E+01  6.94184173E-01  1.66268553E+01
  47   47   47     Ni   28  --   6.39541117E+01  2.60496300E+01  4.12083014E-01  1.66475389E+01
  48   48   48     Ni   28  --   5.98774237E+01  2.74080270E+01 -2.78146653E-01  1.64838984E+01
  49   49   49     Ni   28  --   5.66052526E+01  2.58878039E+01  2.90693861E-01  1.66465337E+01
  50   50   50     Ni   28  --   5.98135775E+01  3.65157877E+01 -2.10894761E-01  1.64823566E+01
------------------------------------------------------------------------------------------------
  Sum                            3.82330437E+03  7.81229244E+02 -4.15522894E-11  5.24000016E+02
```

The error bar is the root of the sum of the squares of the two changes in each element's mean. It covers the settings and the choice between these two functionals, and not the choice of how to divide space.

| Element | First run (e) | Lighter settings (e) | HSE06 (e) | ± |
| --- | --- | --- | --- | --- |
| Fe | +1.565 | +1.565 | +1.578 | 0.013 |
| Ni | +1.435 | +1.435 | +1.443 | 0.009 |
| O | -1.284 | -1.287 | -1.292 | 0.005 |
| F | -0.785 | -0.785 | -0.791 | 0.006 |

Hirshfeld's rule divides space otherwise. It shares the density at each point among the atoms in proportion to their free, neutral densities, and usually gives smaller charges. Here it was applied to the smooth valence density of the first run.

```
* Integrated atomic properties
# Integrable properties 1 to 4
# Id   cp   ncp   Name  Z   mult     Volume            Pop             Lap          electrons
  1    1    1      O    8   --   4.90758757E+01  8.30957677E+00 -2.18520290E+00  6.31182120E+00
  2    2    2      O    8   --   4.82931137E+01  8.29364893E+00 -2.33686288E+00  6.29956414E+00
  3    3    3      O    8   --   4.88647114E+01  8.27668968E+00 -2.34775713E+00  6.30709149E+00
  4    4    4      O    8   --   4.83890116E+01  8.31202011E+00 -2.39105943E+00  6.30943357E+00
  5    5    5      F    9   --   5.53943416E+01  9.16829835E+00 -2.45550387E+00  7.16807022E+00
  6    6    6      F    9   --   5.58263513E+01  9.17535506E+00 -2.45827032E+00  7.17915895E+00
  7    7    7      F    9   --   5.23864861E+01  9.13155509E+00 -2.53633189E+00  7.15385643E+00
  8    8    8      F    9   --   5.60967331E+01  9.16193574E+00 -2.39937121E+00  7.17018973E+00
  9    9    9      F    9   --   5.56938718E+01  9.21109963E+00 -2.34948861E+00  7.17971719E+00
  10   10   10     F    9   --   5.55804145E+01  9.15623962E+00 -2.41234876E+00  7.17826322E+00
  11   11   11     F    9   --   5.63218594E+01  9.17595708E+00 -2.42648062E+00  7.17610511E+00
  12   12   12     F    9   --   5.59232321E+01  9.14817762E+00 -2.42947475E+00  7.17462761E+00
  13   13   13     F    9   --   5.52651645E+01  9.15234726E+00 -2.42194664E+00  7.17381629E+00
  14   14   14     F    9   --   5.58598769E+01  9.17190690E+00 -2.45603923E+00  7.17995623E+00
  15   15   15     F    9   --   5.56140222E+01  9.16695730E+00 -2.41352318E+00  7.17885600E+00
  16   16   16     F    9   --   5.19537175E+01  9.09822420E+00 -2.61148927E+00  7.13975244E+00
  17   17   17     F    9   --   5.59744512E+01  9.17307496E+00 -2.36880356E+00  7.18703838E+00
  18   18   18     F    9   --   5.54304418E+01  9.15842606E+00 -2.42317752E+00  7.17444233E+00
  19   19   19     F    9   --   5.62134116E+01  9.17235715E+00 -2.36789939E+00  7.17712520E+00
  20   20   20     F    9   --   5.60013343E+01  9.18303407E+00 -2.37555366E+00  7.18642472E+00
  21   21   21     F    9   --   5.30578004E+01  9.11333295E+00 -2.55859708E+00  7.14789770E+00
  22   22   22     F    9   --   5.66134886E+01  9.15282886E+00 -2.39165935E+00  7.17560948E+00
  23   23   23     F    9   --   5.54287530E+01  9.25880650E+00 -2.42420944E+00  7.17485670E+00
  24   24   24     F    9   --   5.56927602E+01  9.16496130E+00 -2.42213797E+00  7.17728984E+00
  25   25   25     F    9   --   5.65654779E+01  9.31248142E+00 -2.34724702E+00  7.18735107E+00
  26   26   26     F    9   --   5.62732431E+01  9.29964001E+00 -2.40848821E+00  7.18011661E+00
  27   27   27     F    9   --   5.62068529E+01  9.17257909E+00 -2.40408164E+00  7.18212077E+00
  28   28   28     F    9   --   5.59024040E+01  9.17790139E+00 -2.37729738E+00  7.18600289E+00
  29   29   29     F    9   --   5.57059237E+01  9.16010496E+00 -2.41294759E+00  7.17796311E+00
  30   30   30     F    9   --   5.20165121E+01  9.09944115E+00 -2.58183242E+00  7.13866802E+00
  31   31   31     F    9   --   5.59456736E+01  9.21709758E+00 -2.44816250E+00  7.18210961E+00
  32   32   32     F    9   --   5.57014055E+01  9.18340369E+00 -2.34767311E+00  7.18027437E+00
  33   33   33     Fe   26  --   1.01622154E+02  2.59606892E+01  3.56458706E+00  1.57313424E+01
  34   34   34     Fe   26  --   1.27514821E+02  2.53158947E+01  4.97428334E+00  1.56435713E+01
  35   35   35     Fe   26  --   1.29280012E+02  2.50577466E+01  4.95191973E+00  1.56349430E+01
  36   36   36     Fe   26  --   1.05918887E+02  2.48259712E+01  3.57592334E+00  1.56668662E+01
  37   37   37     Fe   26  --   1.28512891E+02  2.59126229E+01  4.98256981E+00  1.56469860E+01
  38   38   38     Fe   26  --   1.28298395E+02  2.48363143E+01  4.96968560E+00  1.56363016E+01
  39   39   39     Fe   26  --   1.28425145E+02  2.69901504E+01  4.96500150E+00  1.56369729E+01
  40   40   40     Fe   26  --   1.27799297E+02  2.54773106E+01  4.97700330E+00  1.56433194E+01
  41   41   41     Fe   26  --   1.14780253E+02  2.48833137E+01  4.22092315E+00  1.56258165E+01
  42   42   42     Fe   26  --   1.28616425E+02  2.62557708E+01  4.96798560E+00  1.56447972E+01
  43   43   43     Ni   28  --   1.09256015E+02  2.81573792E+01  3.80263564E+00  1.76618803E+01
  44   44   44     Ni   28  --   1.14255549E+02  3.38139799E+01  4.49588302E+00  1.76462905E+01
  45   45   45     Ni   28  --   1.07775966E+02  2.71912867E+01  3.83452504E+00  1.76659167E+01
  46   46   46     Ni   28  --   9.36190295E+01  2.66942995E+01  3.26058221E+00  1.77106325E+01
  47   47   47     Ni   28  --   1.10538046E+02  2.67039155E+01  3.49226806E+00  1.76831369E+01
  48   48   48     Ni   28  --   1.14870560E+02  2.82486627E+01  4.50904942E+00  1.76488403E+01
  49   49   49     Ni   28  --   9.27496300E+01  2.67817235E+01  3.22746080E+00  1.77304851E+01
  50   50   50     Ni   28  --   1.14202581E+02  2.70642800E+01  4.51863189E+00  1.76463302E+01
------------------------------------------------------------------------------------------------
  Sum                            3.82330437E+03  7.70280772E+02  1.41647583E-10  5.23999999E+02
```

critic2 took 14.7 s, reading the grids included, with 16 threads (AMD EPYC).

| Element | Valence | Mean N | Hirshfeld charge (e) | Bader charge (e) |
| --- | --- | --- | --- | --- |
| Fe | 16 | 15.651 | +0.349 | +1.565 |
| Ni | 18 | 17.674 | +0.326 | +1.435 |
| O | 6 | 6.307 | -0.307 | -1.284 |
| F | 7 | 7.174 | -0.174 | -0.785 |

The nominal charges are oxidation states that were assumed with the composition, and not calculated, so they need not be this structure's. Against them the mean Bader charges are Fe +1.56 for +2 (78%), Ni +1.44 for +2 (72%), O -1.28 for -2 (64%) and F -0.79 for -1 (79%).

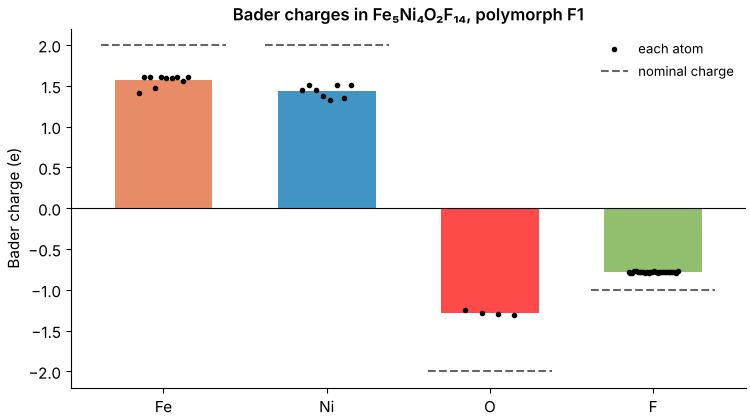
Ordering F1-718 (P1). The Bader charge of each atom (dots) and each element's mean (bars), with the assumed nominal charges (dashed).

Neighbours are pairs with no third atom in the sphere that they span, and within 1.2 times either atom's nearest distance, with each distance scaled by the two covalent radii. A contact with under a fifth of the density of the densest one between the same elements is left out, as is one whose line dips twice. Along each pair's straight line the density of all electrons was interpolated, and its least value found. That lies close to the bond critical point of an unbent bond. It is low where closed shells touch, and higher where electrons are shared. Its place divides the distance into two radii.

| Pair | Distance (Å) | In the cell | Least density (e/Å³) | First radius (Å) | Second radius (Å) |
| --- | --- | --- | --- | --- | --- |
| Fe4–O1 | 1.936 | 1 | 0.676 | 0.95 | 0.99 |
| Fe1–O2 | 1.976 | 1 | 0.606 | 0.97 | 1.01 |
| Fe4–O3 | 2.009 | 1 | 0.561 | 0.98 | 1.02 |
| Fe4–O4 | 2.015 | 1 | 0.582 | 0.99 | 1.03 |
| Fe1–O3 | 2.044 | 1 | 0.532 | 1.00 | 1.04 |
| Fe1–O4 | 2.072 | 1 | 0.480 | 1.02 | 1.06 |
| Fe9–O4 | 2.103 | 1 | 0.444 | 1.03 | 1.07 |
| Fe9–O2 | 2.112 | 1 | 0.440 | 1.03 | 1.08 |
| Ni7–O1 | 1.939 | 1 | 0.631 | 0.93 | 1.01 |
| Ni1–O1 | 1.957 | 1 | 0.588 | 0.94 | 1.02 |
| Ni4–O1 | 1.997 | 1 | 0.557 | 0.96 | 1.04 |
| Ni4–O4 | 2.019 | 1 | 0.503 | 0.97 | 1.05 |
| Ni5–O3 | 2.024 | 1 | 0.502 | 0.97 | 1.05 |
| Ni3–O2 | 2.026 | 1 | 0.487 | 0.97 | 1.05 |
| Ni4–O2 | 2.032 | 1 | 0.482 | 0.98 | 1.06 |
| Ni7–O2 | 2.034 | 1 | 0.506 | 0.98 | 1.06 |
| Ni7–O3 | 2.048 | 1 | 0.464 | 0.98 | 1.06 |
| Ni3–O4 | 2.073 | 1 | 0.438 | 1.00 | 1.08 |
| Ni1–O3 | 2.145 | 1 | 0.369 | 1.01 | 1.14 |
| Ni4–F17 | 1.984 | 1 | 0.461 | 0.97 | 1.01 |
| Ni5–F8 | 1.984 | 1 | 0.463 | 0.95 | 1.03 |
| Ni1–F22 | 1.986 | 1 | 0.458 | 0.95 | 1.03 |
| Ni8–F24 | 2.000 | 1 | 0.443 | 0.96 | 1.04 |
| Ni2–F13 | 2.001 | 1 | 0.442 | 0.96 | 1.04 |
| Ni2–F5 | 2.003 | 1 | 0.443 | 0.96 | 1.04 |
| Ni6–F16 | 2.003 | 1 | 0.440 | 0.96 | 1.04 |
| Ni6–F1 | 2.005 | 1 | 0.434 | 0.96 | 1.04 |
| Ni8–F28 | 2.006 | 1 | 0.439 | 0.96 | 1.04 |
| Ni3–F15 | 2.007 | 1 | 0.431 | 0.96 | 1.04 |
| Ni2–F9 | 2.009 | 1 | 0.431 | 0.96 | 1.04 |
| Ni6–F25 | 2.009 | 1 | 0.433 | 0.96 | 1.04 |
| Ni6–F15 | 2.009 | 1 | 0.435 | 0.96 | 1.04 |
| Ni8–F6 | 2.012 | 1 | 0.430 | 0.97 | 1.05 |
| Ni2–F28 | 2.014 | 1 | 0.424 | 0.97 | 1.05 |
| Ni6–F21 | 2.014 | 1 | 0.427 | 0.97 | 1.05 |
| Ni7–F26 | 2.014 | 1 | 0.427 | 0.99 | 1.03 |
| Ni8–F14 | 2.015 | 1 | 0.425 | 0.97 | 1.05 |
| Ni1–F4 | 2.016 | 1 | 0.426 | 0.97 | 1.05 |
| Ni8–F20 | 2.017 | 1 | 0.423 | 0.97 | 1.05 |
| Ni8–F5 | 2.018 | 1 | 0.420 | 0.97 | 1.05 |
| Ni2–F19 | 2.019 | 1 | 0.421 | 0.97 | 1.05 |
| Ni6–F11 | 2.020 | 1 | 0.420 | 0.97 | 1.05 |
| Ni2–F23 | 2.022 | 1 | 0.418 | 0.97 | 1.05 |
| Ni3–F7 | 2.026 | 1 | 0.415 | 0.97 | 1.05 |
| Ni3–F21 | 2.042 | 1 | 0.403 | 0.98 | 1.06 |
| Ni5–F26 | 2.058 | 1 | 0.378 | 0.99 | 1.07 |
| Ni5–F18 | 2.061 | 1 | 0.378 | 0.99 | 1.07 |
| Ni1–F18 | 2.066 | 1 | 0.372 | 0.99 | 1.07 |
| Ni7–F3 | 2.071 | 1 | 0.376 | 0.99 | 1.08 |
| Ni3–F3 | 2.080 | 1 | 0.353 | 1.00 | 1.08 |
| Ni5–F4 | 2.081 | 1 | 0.375 | 1.02 | 1.06 |
| Ni7–F17 | 2.082 | 1 | 0.370 | 1.00 | 1.08 |
| Ni4–F12 | 2.083 | 1 | 0.361 | 1.00 | 1.08 |
| Ni4–F26 | 2.108 | 1 | 0.343 | 1.01 | 1.10 |
| Ni1–F12 | 2.135 | 1 | 0.304 | 1.02 | 1.11 |
| Fe4–F12 | 1.977 | 1 | 0.515 | 0.99 | 0.99 |
| Fe5–F4 | 1.978 | 1 | 0.515 | 0.99 | 0.99 |
| Fe7–F27 | 1.982 | 1 | 0.515 | 0.99 | 0.99 |
| Fe1–F3 | 1.983 | 1 | 0.510 | 0.99 | 0.99 |
| Fe3–F2 | 1.983 | 1 | 0.513 | 0.99 | 0.99 |
| Fe6–F10 | 1.985 | 1 | 0.511 | 0.99 | 0.99 |
| Fe5–F9 | 1.988 | 1 | 0.505 | 0.99 | 0.99 |
| Fe3–F7 | 1.989 | 1 | 0.503 | 0.99 | 0.99 |
| Fe6–F19 | 1.990 | 1 | 0.503 | 0.99 | 0.99 |
| Fe7–F14 | 1.995 | 1 | 0.496 | 1.00 | 1.00 |
| Fe2–F11 | 2.005 | 1 | 0.482 | 1.00 | 1.00 |
| Fe8–F6 | 2.009 | 1 | 0.477 | 1.00 | 1.00 |
| Fe8–F25 | 2.011 | 1 | 0.474 | 1.01 | 1.01 |
| Fe2–F20 | 2.013 | 1 | 0.472 | 1.01 | 1.01 |
| Fe9–F1 | 2.024 | 1 | 0.465 | 1.01 | 1.01 |
| Fe10–F18 | 2.027 | 1 | 0.458 | 1.01 | 1.01 |
| Fe10–F23 | 2.040 | 1 | 0.441 | 1.00 | 1.04 |
| Fe10–F22 | 2.060 | 1 | 0.413 | 1.01 | 1.05 |
| Fe10–F8 | 2.067 | 1 | 0.404 | 1.01 | 1.05 |
| Fe10–F13 | 2.070 | 1 | 0.404 | 1.01 | 1.06 |
| Fe8–F24 | 2.072 | 1 | 0.402 | 1.02 | 1.06 |
| Fe8–F16 | 2.073 | 1 | 0.401 | 1.02 | 1.06 |
| Fe2–F16 | 2.078 | 1 | 0.395 | 1.02 | 1.06 |
| Fe5–F22 | 2.080 | 1 | 0.393 | 1.02 | 1.06 |
| Fe2–F24 | 2.081 | 1 | 0.392 | 1.02 | 1.06 |
| Fe7–F5 | 2.084 | 1 | 0.389 | 1.02 | 1.06 |
| Fe5–F13 | 2.087 | 1 | 0.387 | 1.02 | 1.06 |
| Fe6–F28 | 2.087 | 1 | 0.386 | 1.02 | 1.06 |
| Fe2–F2 | 2.089 | 1 | 0.381 | 1.02 | 1.07 |
| Fe3–F15 | 2.089 | 1 | 0.384 | 1.02 | 1.07 |
| Fe2–F10 | 2.090 | 1 | 0.380 | 1.02 | 1.07 |
| Fe5–F8 | 2.090 | 1 | 0.382 | 1.02 | 1.07 |
| Fe10–F27 | 2.091 | 1 | 0.380 | 1.02 | 1.07 |
| Fe8–F10 | 2.094 | 1 | 0.376 | 1.03 | 1.07 |
| Fe8–F2 | 2.094 | 1 | 0.376 | 1.03 | 1.07 |
| Fe9–F17 | 2.094 | 1 | 0.383 | 1.03 | 1.07 |
| Fe3–F1 | 2.102 | 1 | 0.369 | 1.03 | 1.07 |
| Fe5–F27 | 2.109 | 1 | 0.363 | 1.03 | 1.08 |
| Fe6–F14 | 2.109 | 1 | 0.363 | 1.03 | 1.08 |
| Fe6–F20 | 2.109 | 1 | 0.364 | 1.03 | 1.08 |
| Fe7–F23 | 2.111 | 1 | 0.363 | 1.03 | 1.08 |
| Fe7–F19 | 2.114 | 1 | 0.359 | 1.04 | 1.08 |
| Fe7–F9 | 2.114 | 1 | 0.359 | 1.04 | 1.08 |
| Fe3–F25 | 2.115 | 1 | 0.358 | 1.04 | 1.08 |
| Fe6–F6 | 2.118 | 1 | 0.356 | 1.04 | 1.08 |
| Fe3–F11 | 2.120 | 1 | 0.354 | 1.04 | 1.08 |
| Fe9–F21 | 2.122 | 1 | 0.357 | 1.04 | 1.08 |
| Fe9–F7 | 2.130 | 1 | 0.346 | 1.04 | 1.09 |
| Fe1–F26 | 2.323 | 1 | 0.228 | 1.14 | 1.18 |
| Fe1–F12 | 2.349 | 1 | 0.209 | 1.15 | 1.20 |
| Fe4–F17 | 2.478 | 1 | 0.161 | 1.21 | 1.26 |
| Fe1–Fe9 | 2.337 | 1 | 0.410 | 1.12 | 1.22 |
| Fe1–Fe4 | 2.781 | 1 | 0.190 | 1.42 | 1.36 |
| Fe4–Ni5 | 2.449 | 1 | 0.341 | 1.30 | 1.15 |
| Fe4–Ni4 | 2.726 | 1 | 0.201 | 1.34 | 1.39 |
| Fe1–Ni7 | 2.754 | 1 | 0.185 | 1.35 | 1.40 |
| Ni3–Ni4 | 2.791 | 1 | 0.168 | 1.40 | 1.40 |

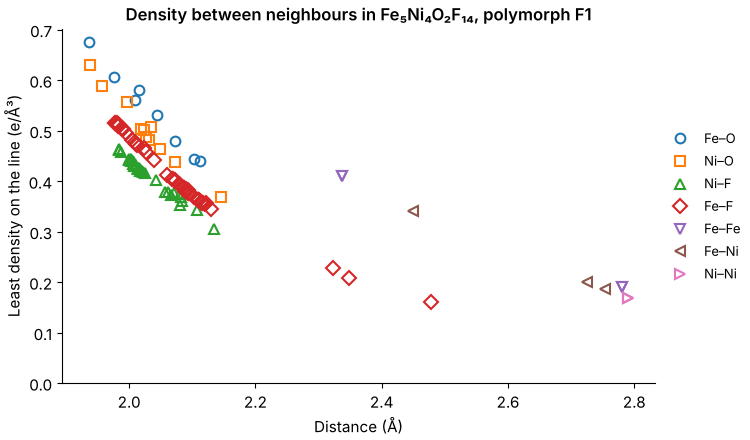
Ordering F1-718 (P1). The least electron density on the straight line between each pair of neighbours, against their distance.

This is the density in e/Å³ along the densest contact of each pair of elements, against the share of the way from the first atom to the second.

| Share | Fe–O, 1.94 Å | Ni–O, 1.94 Å | Ni–F, 1.98 Å | Fe–F, 1.98 Å | Fe–Fe, 2.34 Å | Fe–Ni, 2.45 Å | Ni–Ni, 2.79 Å |
| --- | --- | --- | --- | --- | --- | --- | --- |
| 0.15 | 26.6 | 31.1 | 29.9 | 25.3 | 19.5 | 20.3 | 15.9 |
| 0.20 | 16.8 | 17 | 15.8 | 15.6 | 9.43 | 9.32 | 5.2 |
| 0.25 | 8.69 | 7.79 | 7.05 | 7.91 | 3.98 | 3.93 | 1.78 |
| 0.30 | 4.17 | 3.45 | 3.04 | 3.73 | 1.73 | 1.78 | 0.72 |
| 0.35 | 2.03 | 1.63 | 1.38 | 1.78 | 0.859 | 0.921 | 0.361 |
| 0.40 | 1.11 | 0.913 | 0.729 | 0.929 | 0.531 | 0.563 | 0.229 |
| 0.45 | 0.752 | 0.662 | 0.497 | 0.593 | 0.422 | 0.408 | 0.181 |
| 0.50 | 0.677 | 0.64 | 0.469 | 0.515 | 0.418 | 0.349 | 0.168 |
| 0.55 | 0.774 | 0.76 | 0.574 | 0.602 | 0.494 | 0.348 | 0.182 |
| 0.60 | 1.03 | 1.03 | 0.83 | 0.855 | 0.693 | 0.427 | 0.231 |
| 0.65 | 1.49 | 1.49 | 1.31 | 1.35 | 1.15 | 0.669 | 0.363 |
| 0.70 | 2.2 | 2.21 | 2.16 | 2.21 | 2.21 | 1.33 | 0.72 |
| 0.75 | 3.28 | 3.31 | 3.62 | 3.7 | 4.82 | 3.19 | 1.78 |
| 0.80 | 4.78 | 4.83 | 6.03 | 6.14 | 10.9 | 8.5 | 5.19 |
| 0.85 | 6.67 | 6.76 | 9.46 | 9.61 | 22.2 | 21.8 | 15.8 |

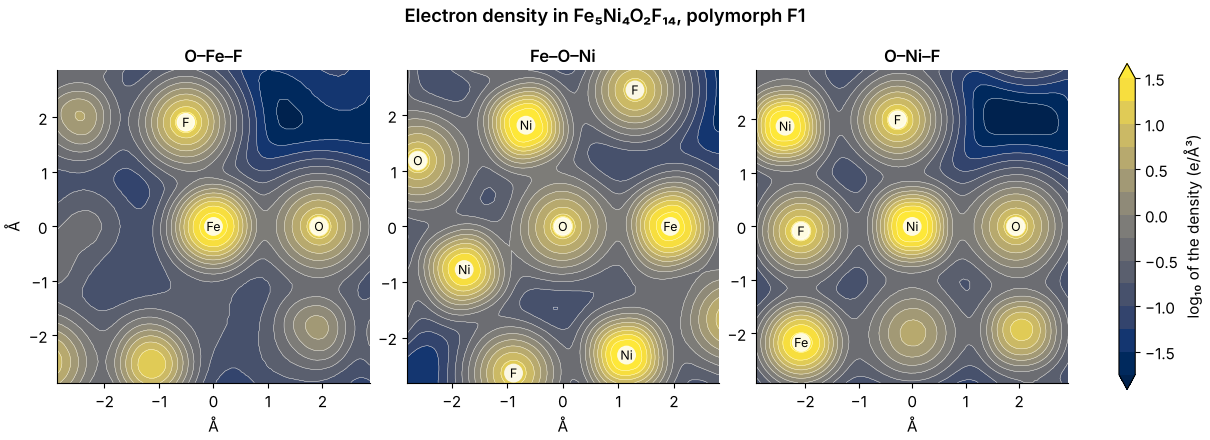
Ordering F1-718 (P1). The density of all electrons in planes through O–Fe–F, Fe–O–Ni and O–Ni–F, with contours a quarter of a decade apart. Atoms within 0.35 Å of a plane are labelled.

The electron localisation function, ELF, is near 1 where electrons pair, 0.5 in a uniform gas, and near 0 between closed shells. It was found from the smooth valence orbitals, as the mean of the two spins', on a grid of 36×36×112 points, so it is only qualitative near a nucleus, and means nothing inside the cores. These are its values along the same lines.

| Share | Fe–O | Ni–O | Ni–F | Fe–F | Fe–Fe | Fe–Ni | Ni–Ni |
| --- | --- | --- | --- | --- | --- | --- | --- |
| 0.25 | 0.63 | 0.40 | 0.39 | 0.68 | 0.46 | 0.60 | 0.32 |
| 0.30 | 0.50 | 0.26 | 0.25 | 0.58 | 0.28 | 0.53 | 0.20 |
| 0.35 | 0.32 | 0.16 | 0.15 | 0.36 | 0.17 | 0.46 | 0.12 |
| 0.40 | 0.17 | 0.10 | 0.09 | 0.17 | 0.14 | 0.42 | 0.09 |
| 0.45 | 0.12 | 0.10 | 0.06 | 0.09 | 0.19 | 0.39 | 0.08 |
| 0.50 | 0.20 | 0.22 | 0.12 | 0.14 | 0.30 | 0.32 | 0.07 |
| 0.55 | 0.42 | 0.47 | 0.33 | 0.33 | 0.38 | 0.22 | 0.08 |
| 0.60 | 0.66 | 0.71 | 0.61 | 0.58 | 0.43 | 0.15 | 0.09 |
| 0.65 | 0.80 | 0.82 | 0.78 | 0.76 | 0.47 | 0.16 | 0.12 |
| 0.70 | 0.83 | 0.85 | 0.83 | 0.83 | 0.54 | 0.23 | 0.20 |
| 0.75 | 0.81 | 0.82 | 0.83 | 0.83 | 0.62 | 0.34 | 0.32 |

| Pair | Mean ELF where the density is least |
| --- | --- |
| Fe–O | 0.16 |
| Ni–O | 0.13 |
| Ni–F | 0.07 |
| Fe–F | 0.10 |
| Fe–Fe | 0.18 |
| Fe–Ni | 0.15 |
| Ni–Ni | 0.07 |

Its maxima above 0.6 that lie over 0.45 Å from every nucleus mark bonding pairs, lone pairs, or the closed outer shell of an anion or a cation. One this close to a heavy atom can lie inside its core. In a void with almost no density the function is unreliable. Those over 0.5 Å beyond the nearest atom's covalent radius aren't listed. This is the highest beside each site.

| Nearest site | ELF | Fractional position | Distance (Å) | Next nearest | Its distance (Å) |
| --- | --- | --- | --- | --- | --- |
| O1 | 0.86 | 0.556 0.500 0.411 | 0.57 | Ni1 | 1.44 |
| O4 | 0.85 | 0.889 0.833 0.545 | 0.59 | Fe4 | 1.48 |
| F21 | 0.85 | 0.500 0.333 0.714 | 0.54 | Ni6 | 1.99 |
| F5 | 0.85 | 0.972 0.083 0.045 | 0.57 | Ni8 | 2.11 |
| O2 | 0.85 | 0.417 0.472 0.598 | 0.59 | Ni3 | 1.52 |
| F28 | 0.85 | 0.472 0.111 0.080 | 0.56 | Ni2 | 1.99 |
| F4 | 0.85 | 0.000 0.194 0.286 | 0.53 | Fe5 | 1.94 |
| F18 | 0.85 | 0.528 0.667 0.295 | 0.57 | Ni5 | 2.10 |
| F25 | 0.85 | 0.417 0.000 0.830 | 0.54 | Fe8 | 2.10 |
| F9 | 0.85 | 0.583 0.528 0.196 | 0.57 | Ni2 | 2.11 |
| F6 | 0.85 | 0.056 0.444 0.929 | 0.54 | Fe6 | 2.04 |
| F15 | 0.85 | 0.472 0.806 0.679 | 0.54 | Fe3 | 2.04 |
| F7 | 0.85 | 0.000 0.861 0.705 | 0.56 | Ni3 | 2.14 |
| F11 | 0.85 | 0.917 0.500 0.830 | 0.56 | Fe2 | 2.08 |
| F1 | 0.85 | 0.972 0.333 0.679 | 0.57 | Ni6 | 2.10 |
| F13 | 0.85 | 0.111 0.528 0.170 | 0.52 | Fe10 | 2.10 |
| F23 | 0.85 | 0.111 0.028 0.196 | 0.54 | Ni2 | 2.13 |
| F8 | 0.85 | 0.000 0.667 0.321 | 0.57 | Fe5 | 2.10 |
| F20 | 0.85 | 0.556 0.944 0.929 | 0.56 | Ni8 | 2.04 |
| F14 | 0.85 | 0.944 0.583 0.080 | 0.57 | Fe7 | 1.99 |
| O3 | 0.85 | 0.111 0.139 0.455 | 0.57 | Fe1 | 1.50 |
| F22 | 0.85 | 0.528 0.194 0.321 | 0.52 | Ni1 | 2.08 |
| F19 | 0.85 | 0.472 0.583 0.045 | 0.59 | Fe6 | 2.09 |
| F16 | 0.85 | 0.944 0.028 0.804 | 0.55 | Fe8 | 1.97 |
| F24 | 0.85 | 0.583 0.472 0.946 | 0.55 | Fe2 | 1.91 |
| F26 | 0.85 | 0.611 0.028 0.420 | 0.52 | Ni5 | 1.96 |
| F10 | 0.85 | 0.056 0.917 0.955 | 0.56 | Fe6 | 2.00 |
| F27 | 0.85 | 0.583 0.000 0.170 | 0.56 | Fe7 | 2.10 |
| F3 | 0.85 | 0.889 0.500 0.554 | 0.56 | Fe1 | 2.05 |
| F17 | 0.85 | 0.389 0.917 0.580 | 0.56 | Ni4 | 1.91 |
| F2 | 0.85 | 0.417 0.500 0.804 | 0.55 | Fe2 | 2.09 |
| F12 | 0.84 | 0.083 0.472 0.455 | 0.55 | Fe1 | 1.88 |
| Fe2 | 0.69 | 0.806 0.778 0.875 | 0.47 | F16 | 1.75 |
| Fe8 | 0.69 | 0.194 0.250 0.893 | 0.45 | F6 | 1.56 |
| Fe3 | 0.69 | 0.250 0.639 0.768 | 0.46 | F2 | 1.52 |
| Fe7 | 0.69 | 0.806 0.778 0.143 | 0.46 | F9 | 1.83 |
| Fe6 | 0.69 | 0.222 0.778 0.982 | 0.45 | F10 | 1.54 |
| Fe10 | 0.69 | 0.278 0.861 0.268 | 0.45 | F8 | 1.76 |
| Fe9 | 0.69 | 0.139 0.167 0.643 | 0.45 | F1 | 1.57 |
| Fe5 | 0.69 | 0.778 0.389 0.268 | 0.50 | F8 | 1.81 |
| Fe1 | 0.69 | 0.972 0.278 0.518 | 0.46 | F3 | 1.61 |
| Fe4 | 0.68 | 0.972 0.694 0.455 | 0.46 | F12 | 1.60 |

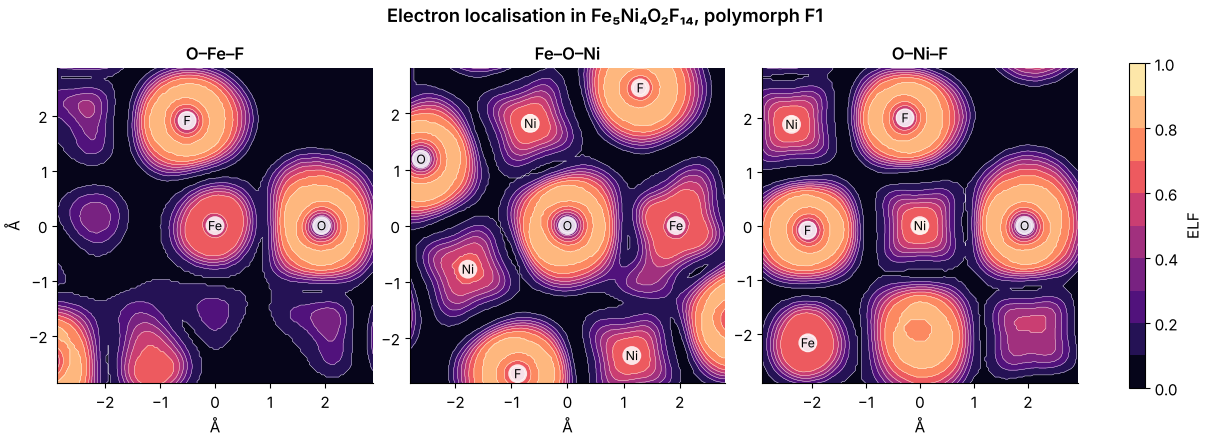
Ordering F1-718 (P1). The electron localisation function of the valence electrons in planes through O–Fe–F, Fe–O–Ni and O–Ni–F. Atoms within 0.35 Å of a plane are labelled, and values inside their cores mean nothing. Any specks or ragged edges where the density is low are numerical noise.

VASP averages an electron's electrostatic energy in the smooth density over a small sphere round each nucleus. Between atoms of one element, a lower energy tends to bind the core electrons more tightly. It isn't a core level, which also feels exchange and correlation, and the true shape of the atom's own shells inside its sphere. So calculated core levels can split by more or less. These are VASP's values in eV, with the atoms in order of atomic number.

```
 average (electrostatic) potential at core
       1-119.8566       2-120.0548       3-120.0167       4-119.9904       5-119.1702
       6-118.8838       7-119.2035       8-119.1884       9-118.8081      10-118.8651
      11-119.0533      12-118.9885      13-119.0463      14-118.8468      15-118.8844
      16-119.7256      17-118.6985      18-119.0099      19-118.8329      20-118.6388
      21-119.4613      22-119.0729      23-118.9993      24-118.8929      25-118.7116
      26-118.8253      27-118.8759      28-118.6266      29-118.8820      30-119.5779
      31-118.9069      32-118.7903      33 -91.6467      34 -91.2134      35 -91.4116
      36 -92.3217      37 -91.3085      38 -91.3660      39 -91.4072      40 -91.2081
      41 -92.4472      42 -91.3321      43 -90.0304      44 -90.0528      45 -89.9629
      46 -90.0231      47 -90.0585      48 -90.0223      49 -89.7670      50 -90.0118
```

| Site | Energy at the core (eV) | Below the element's mean (eV) | Madelung potential of the Bader charges (V) | Of the nominal charges (V) |
| --- | --- | --- | --- | --- |
| Fe1 | -91.647 | +0.08 | -13.32 | -20.07 |
| Fe2 | -91.213 | -0.35 | -17.56 | -22.29 |
| Fe3 | -91.412 | -0.15 | -17.39 | -22.42 |
| Fe4 | -92.322 | +0.76 | -14.38 | -20.54 |
| Fe5 | -91.308 | -0.26 | -17.18 | -20.87 |
| Fe6 | -91.366 | -0.20 | -17.41 | -21.74 |
| Fe7 | -91.407 | -0.16 | -17.26 | -21.20 |
| Fe8 | -91.208 | -0.36 | -17.60 | -22.33 |
| Fe9 | -92.447 | +0.88 | -15.57 | -21.41 |
| Fe10 | -91.332 | -0.23 | -17.13 | -20.77 |
| Ni1 | -90.030 | +0.04 | -16.31 | -22.26 |
| Ni2 | -90.053 | +0.06 | -17.31 | -22.08 |
| Ni3 | -89.963 | -0.03 | -16.63 | -23.91 |
| Ni4 | -90.023 | +0.03 | -14.64 | -22.03 |
| Ni5 | -90.058 | +0.07 | -13.72 | -19.59 |
| Ni6 | -90.022 | +0.03 | -17.41 | -23.23 |
| Ni7 | -89.767 | -0.22 | -14.48 | -22.04 |
| Ni8 | -90.012 | +0.02 | -17.45 | -22.59 |
| O1 | -119.857 | -0.12 | +16.74 | +25.23 |
| O2 | -120.055 | +0.08 | +17.21 | +24.62 |
| O3 | -120.017 | +0.04 | +17.38 | +25.83 |
| O4 | -119.990 | +0.01 | +17.50 | +24.67 |
| F1 | -119.170 | +0.19 | +9.59 | +11.54 |
| F2 | -118.884 | -0.10 | +9.38 | +11.27 |
| F3 | -119.204 | +0.22 | +10.21 | +12.82 |
| F4 | -119.188 | +0.21 | +9.38 | +13.22 |
| F5 | -118.808 | -0.17 | +8.99 | +12.13 |
| F6 | -118.865 | -0.12 | +8.99 | +11.48 |
| F7 | -119.053 | +0.07 | +9.18 | +10.97 |
| F8 | -118.989 | +0.01 | +9.91 | +13.57 |
| F9 | -119.046 | +0.07 | +9.40 | +12.64 |
| F10 | -118.847 | -0.13 | +9.36 | +11.54 |
| F11 | -118.884 | -0.10 | +9.02 | +11.14 |
| F12 | -119.726 | +0.74 | +10.70 | +13.98 |
| F13 | -118.698 | -0.28 | +9.25 | +12.46 |
| F14 | -119.010 | +0.03 | +9.25 | +12.13 |
| F15 | -118.833 | -0.15 | +8.98 | +11.00 |
| F16 | -118.639 | -0.34 | +8.96 | +11.08 |
| F17 | -119.461 | +0.48 | +10.57 | +13.24 |
| F18 | -119.073 | +0.09 | +9.28 | +13.06 |
| F19 | -118.999 | +0.02 | +9.24 | +12.15 |
| F20 | -118.893 | -0.09 | +9.11 | +11.60 |
| F21 | -118.712 | -0.27 | +8.79 | +10.80 |
| F22 | -118.825 | -0.16 | +9.49 | +12.74 |
| F23 | -118.876 | -0.11 | +9.28 | +12.42 |
| F24 | -118.627 | -0.35 | +8.96 | +11.38 |
| F25 | -118.882 | -0.10 | +9.02 | +11.11 |
| F26 | -119.578 | +0.60 | +10.65 | +14.55 |
| F27 | -118.907 | -0.07 | +9.55 | +12.59 |
| F28 | -118.790 | -0.19 | +8.94 | +12.03 |

The Madelung potentials are Ewald sums over point charges at the other nuclei. A higher one binds electrons more tightly, but it leaves out the atom's own charge and the shapes of its neighbours, so it need not follow small shifts. Their energy, E = ½ Σ qV, is -7.39 eV per atom with the Bader charges and -13.24 with the nominal ones.

### Means over the orderings

The weights are scaled to add to one: 0.556 and 0.444. The spread is the weighted standard deviation.

| Element | Bader charge (e) | Spread between orderings (e) | Volume (Å³) |
| --- | --- | --- | --- |
| Fe | +1.564 | 0.001 | 9.40 |
| Ni | +1.441 | 0.005 | 8.72 |
| O | -1.295 | 0.010 | 11.66 |
| F | -0.785 | 0.000 | 12.71 |

| Pair | Distance (Å) | Least density (e/Å³) | Orderings that have it |
| --- | --- | --- | --- |
| Fe–O | 2.050 | 0.516 | F1-420 (P1) and F1-718 (P1) |
| Ni–O | 2.035 | 0.494 | F1-420 (P1) and F1-718 (P1) |
| Ni–F | 2.029 | 0.413 | F1-420 (P1) and F1-718 (P1) |
| Fe–F | 2.081 | 0.402 | F1-420 (P1) and F1-718 (P1) |
| Fe–Fe | 2.455 | 0.345 | F1-420 (P1) and F1-718 (P1) |
| Fe–Ni | 2.713 | 0.206 | F1-420 (P1) and F1-718 (P1) |
| Ni–Ni | 2.791 | 0.171 | F1-420 (P1) and F1-718 (P1) |

## Compression and biaxial strain of Fe5Ni4O2F14, polymorph F1

The elastic constants hold for small strains. These calculations go further, to see how the crystal stiffens under pressure, which of its bonds give way, and what it would cost to hold it to a substrate. They also follow its gap.

This polymorph has several orderings, and the values are for one of them: F1-420, 50 atoms in P1, standing for 56% of the weight at 300 K.

### The set-up

The settings and the unstrained structure are those of the elastic constants: VASP with plane waves up to 600 eV and r²SCAN+rVV10 with a Hubbard U of 2 eV on Fe's d shell (fitted to half of HSE06's gap) and 2.5 eV on Ni's d shell (fitted to HSE06's moment), in a cell of 50 atoms with a 4×4×1 k-mesh. There is no spin–orbit coupling. The spins are parallel, since no other order had been established for this structure in a cell of this size. Normal stresses first have the finite basis's offset taken off, which the strained cells put at 2.032 GPa, with tension positive, times the unstrained volume over the cell's own. The unstrained cell keeps a stress of 0.160 0.153 0.120 0.006 -0.007 -0.014 GPa, with tension positive and in the order xx, yy, zz, yz, xz, xy. All pressures, stresses and energies here are counted from the unstrained cell's. A gap is the least over the k-mesh and the two k-points at which an earlier k-mesh had its band edges, so an edge that moved elsewhere, or to another k-point that was equivalent before the strain, would be missed. That earlier run had no U, so the true gap may be smaller even at rest. The k-points are in the calculated cell's reciprocal vectors. A relaxation starts from a guess in the open learned potential PET-OMat, as far as that stays near the start, and DFT takes it to forces under 10 meV/Å, or 20 after eight points. One that doesn't get there may end by repeating its best geometry. For each point the listings have VASP's last cycle, its energy in eV and its stress, and then the largest force. The stress is in kbar, in the order xx, yy, zz, xy, yz, zx, and is positive in compression, so a tenth of the mean of the first three is a pressure in GPa. The unstrained cell's last point was:

```
DAV:  14    -0.446997514909E+03   -0.46090E-06   -0.55581E-07  7600   0.154E-02
   1 F= -.44699751E+03 E0= -.44699751E+03  d E =-.694277E-74  mag=    56.0000
  in kB     -21.91861   -21.84309   -21.51938     0.13674    -0.05632     0.07112
```

The last point's cell, and its atoms' positions in Å and forces in eV/Å, follow. The atoms are in the order 4 O, 28 F, 10 Fe and 8 Ni.

```
  volume of cell :      572.16
      direct lattice vectors                 reciprocal lattice vectors
     5.869626600 -0.011949900 -0.014440200     0.170577316  0.081633112  0.017288276
    -2.530183400  5.287684000 -0.003366700     0.000411865  0.189322633  0.010741542
    -1.370997600 -1.044266000 18.458044600     0.000133522  0.000098396  0.054192404

 POSITION                                       TOTAL-FORCE (eV/Angst)
 -----------------------------------------------------------------------------------
      0.80005      1.16707     10.41665        -0.000252      0.001880      0.003953
      1.13512      2.89393      8.04841         0.000662      0.000966     -0.001497
      2.50178      3.82866     10.44018        -0.001012      0.003259      0.001047
     -0.60419      0.15567      8.05120         0.001058      0.000734     -0.001626
      1.14718      4.94240      5.48678        -0.000691      0.000021     -0.005551
      0.96017      3.20997      3.24167         0.001751     -0.001192     -0.003137
      2.22165      0.31308      8.22462        -0.000135      0.002076     -0.001228
      3.79545     -0.54336     12.72151         0.000644     -0.000745      0.004212
      3.66765     -0.50065     17.16532         0.000742     -0.001982      0.002848
      1.13939      4.80749      0.99126        -0.000221     -0.001753     -0.002547
     -1.73976      4.87873      5.71828        -0.000874      0.000467     -0.006448
      0.81240     -0.61948     12.88545         0.000722     -0.000022      0.004883
      1.12332      1.09590     15.20093        -0.002112      0.000082      0.003134
     -1.78789      4.79625      1.27232         0.000278     -0.000958     -0.002381
      2.21181      0.57519      3.47553        -0.000345      0.000124     -0.005039
     -0.29403      3.80910     10.29004         0.001083      0.002430      0.000197
     -0.20994      3.70823     14.88476        -0.003119     -0.001621      0.004359
      0.73843     -0.56835     17.50360         0.002348     -0.004326     -0.002105
     -0.56085      2.17887      5.48240        -0.001975      0.000557     -0.003601
      5.08450      0.47164      3.21006         0.000518     -0.001442     -0.004267
     -1.97811      2.92412      8.25200        -0.000141      0.002255     -0.000841
     -0.45187      2.03731     12.66556        -0.000399     -0.002096      0.006010
     -0.47699      2.13980     17.20197        -0.000724     -0.000861     -0.000914
     -0.45880      2.24861      0.98968        -0.001002     -0.000731     -0.001402
      2.44348      2.21151      5.71168         0.000868      0.001327     -0.004481
      2.57414      2.09185     12.91600        -0.000298     -0.001802      0.007706
     -3.09867      3.78165     15.17523        -0.002385     -0.002972      0.007247
      2.45711      2.26222      1.23714        -0.000219     -0.000989     -0.002201
      3.82896      3.11480      3.47681        -0.000977      0.000403     -0.003247
      3.86685      1.04218     10.32779         0.001394      0.001291      0.001963
     -1.82687      1.20373     14.93173        -0.000390      0.001058      0.006530
      2.51718      2.16358     17.45599         0.003326     -0.001125      0.001152
      1.12483      2.90290     11.69779        -0.001101     -0.000180     -0.001154
      1.15111      2.94270     16.18460        -0.001320      0.000570     -0.001417
      0.83911      1.36026      2.24177         0.000575     -0.000061      0.002802
     -0.41568      4.00783      4.46870        -0.001434      0.000712      0.001444
      0.81665      1.31870      6.79335         0.002565      0.001363     -0.001448
      2.41415      0.28456     13.91775         0.000644     -0.001376      0.001919
     -0.41795      1.96028      9.05183         0.000920      0.000885     -0.003456
     -0.53738      0.31197     16.19911        -0.000597     -0.000702      0.000012
      2.48681      3.93677      6.71852         0.003016      0.002201     -0.002932
      3.76103      1.36032      0.00888         0.000907      0.000077     -0.002144
      1.21480      4.62594      9.11925         0.000882      0.000398     -0.002274
     -1.83101      4.69176      9.37623        -0.002075      0.000706      0.003988
     -0.42133      4.00265      0.01124         0.001423      0.000948     -0.004710
     -0.55002      0.24495     11.68937        -0.000952      0.000668      0.000643
      2.51140      4.00180      2.23617         0.000063      0.000187      0.003564
      3.77712      1.36092      4.46154         0.000784     -0.000659      0.000290
      2.37771      2.04524      9.39941        -0.001050      0.000301     -0.001740
     -1.78806      2.93756     13.91638        -0.001372     -0.000350      0.003884
 -----------------------------------------------------------------------------------
    total drift:                                0.030365     -0.053197      0.002287
```

The levels, in eV, are:

```
on the mesh  k = 0.0000 0.0000 0.0000  spin 2  highest filled 4.4671  lowest empty 6.1435
on the mesh  k = 0.0000 0.0000 0.0000  spin 1  highest filled 3.3410  lowest empty 6.0398
at an edge   k = 0.0000 0.0000 0.0000  spin 1  highest filled 3.3418  lowest empty 6.0401
at an edge   k = 0.4000 0.4000 0.0000  spin 1  highest filled 3.1848  lowest empty 8.5412
at an edge   k = 0.0000 0.0000 0.0000  spin 2  highest filled 4.4659  lowest empty 6.1441
at an edge   k = 0.4000 0.4000 0.0000  spin 2  highest filled 4.4174  lowest empty 6.0989
```

The gap is 6.0398 − 4.4671 = 1.5727 eV.

### Under pressure

At each pressure the cell and the atoms relax to the least enthalpy, E + PV. The cell keeps its atoms and whatever symmetry it has, so a transition that needs a larger or less symmetric one would not show. Space groups are those found within 0.01 Å.

At a target of 2.00 GPa the points were:

```
point 1
DAV:  53    -0.446930900466E+03   -0.24844E-05   -0.13685E-05 13160   0.694E-02
   1 F= -.44693090E+03 E0= -.44693090E+03  d E =-.440554E-31  mag=    55.9997
  in kB      -2.74795    -2.00931    -2.00301     0.89830    -0.06562    -0.06384
  largest force 25.2 meV/Å
point 2
DAV:  22    -0.446946262032E+03   -0.13673E-06   -0.48133E-06 10032   0.375E-02
   1 F= -.44694626E+03 E0= -.44694626E+03  d E =-.348310E-20  mag=    56.0000
  in kB      -3.03607    -2.99943    -2.52858    -0.00891    -0.14808     0.22091
  largest force 27.4 meV/Å
point 3
DAV:  14    -0.446942115875E+03   -0.13803E-05   -0.19524E-05 13840   0.646E-02
   1 F= -.44694212E+03 E0= -.44694212E+03  d E =-.938898E-34  mag=    56.0000
  in kB      -2.20709    -2.19815    -1.93094     0.04272    -0.07759     0.10182
  largest force 12.9 meV/Å
point 4
DAV:  42    -0.446805069110E+03   -0.48359E-06   -0.49910E-06 10984   0.249E-02
   1 F= -.44680507E+03 E0= -.44680507E+03  d E =-.449781E-13  mag=    56.0000
  in kB       0.94431     1.31675     0.47064     0.56593     0.57668    -0.82531
  largest force 130.5 meV/Å
point 5
DAV:  97    -0.446941292883E+03   -0.49654E-05   -0.14954E-05  9512   0.834E-02
   1 F= -.44694129E+03 E0= -.44694129E+03  d E =-.712864E-17  mag=    56.0001
  in kB      -2.13787    -1.97024    -1.63753     0.20034     0.01313    -0.02145
  largest force 17.9 meV/Å
point 6
DAV: 119    -0.446941054546E+03   -0.65706E-05   -0.62239E-05 12720   0.546E-02
   1 F= -.44694105E+03 E0= -.44694105E+03  d E =-.363467E-20  mag=    56.0002
  in kB      -2.25277    -2.16575    -1.80104     0.03714    -0.05200     0.12879
  largest force 10.4 meV/Å
point 7
DAV:  26    -0.446943912590E+03   -0.45742E-06   -0.17369E-05 14790   0.489E-02
   1 F= -.44694391E+03 E0= -.44694391E+03  d E =-.480314E-14  mag=    56.0000
  in kB      -2.88775    -2.97746    -2.59402     0.00086    -0.15880     0.14478
  largest force 16.2 meV/Å
point 8
DAV:   9    -0.446940969162E+03    0.23937E-05   -0.11414E-05 13970   0.607E-02
   1 F= -.44694097E+03 E0= -.44694097E+03  d E =-.123838E-12  mag=    56.0000
  in kB      -3.14884    -3.11374    -2.70399     0.10731    -0.14176     0.11476
  largest force 7.5 meV/Å
point 9
DAV:   9    -0.446938179146E+03    0.10002E-05   -0.51832E-06 11640   0.543E-02
   1 F= -.44693818E+03 E0= -.44693818E+03  d E =-.363041E-11  mag=    56.0000
  in kB      -2.37804    -2.20438    -2.08876     0.16558    -0.01327     0.02226
  largest force 14.8 meV/Å
point 10
DAV:  10    -0.446938100060E+03   -0.60354E-06   -0.41897E-06 11250   0.302E-02
   1 F= -.44693810E+03 E0= -.44693810E+03  d E =-.334864-105  mag=    56.0000
  in kB      -1.85266    -1.76638    -1.49803     0.12884    -0.06893     0.05592
  largest force 15.2 meV/Å
point 11
DAV:  11    -0.446935114920E+03    0.12033E-05   -0.19000E-06  9000   0.252E-02
   1 F= -.44693511E+03 E0= -.44693511E+03  d E =-.682601-102  mag=    56.0000
  in kB      -1.16966    -1.04202    -0.87809     0.15303    -0.06380     0.06703
  largest force 15.4 meV/Å
point 12
DAV:  12    -0.446939966189E+03   -0.24411E-05   -0.22343E-06  8850   0.231E-02
   1 F= -.44693997E+03 E0= -.44693997E+03  d E =-.555371E-97  mag=    56.0000
  in kB      -2.09094    -2.03250    -1.76676     0.09407    -0.06285     0.08973
  largest force 12.2 meV/Å
```

The last point's cell, positions and forces are:

```
  volume of cell :      561.03
      direct lattice vectors                 reciprocal lattice vectors
     5.847733471 -0.012210694 -0.012277901     0.171214151  0.081952834  0.017431142
    -2.521023988  5.267643755 -0.003634375     0.000419622  0.190046511  0.010851689
    -1.359598624 -1.038267591 18.235838836     0.000115359  0.000093054  0.054850970

 POSITION                                       TOTAL-FORCE (eV/Angst)
 -----------------------------------------------------------------------------------
      0.81279      1.16850     10.29665         0.000792     -0.000660      0.000031
      1.13434      2.89981      7.94601        -0.000802     -0.000213     -0.001343
      2.50818      3.82144     10.31872        -0.000816     -0.000881     -0.000128
     -0.59707      0.17040      7.94482        -0.001117     -0.001912     -0.002345
      1.11501      4.93528      5.44376        -0.006679     -0.001620      0.004010
      0.97232      3.17663      3.22854         0.001354     -0.002698      0.002073
      2.22458      0.32017      8.10450        -0.000197     -0.002827     -0.003270
      3.80970     -0.55105     12.60024         0.001632      0.002621     -0.002638
      3.68240     -0.51615     16.99364         0.002358      0.002675      0.001734
      1.10995      4.79504      1.00895        -0.000301      0.002814      0.002742
     -1.75753      4.87319      5.61258        -0.004555     -0.000889     -0.004118
      0.83815     -0.62556     12.71703         0.001896      0.004210      0.000181
      1.10299      1.10448     14.99616         0.003307      0.002566      0.001656
     -1.80879      4.78532      1.22711        -0.001389     -0.000582     -0.001946
      2.22229      0.55342      3.40012         0.002211     -0.005645     -0.005827
     -0.28708      3.80695     10.18610        -0.000636     -0.002684     -0.002421
     -0.22170      3.70978     14.74078         0.005033      0.000924     -0.002442
      0.76274     -0.58616     17.26809         0.002653      0.001865      0.001847
     -0.58667      2.18356      5.43744        -0.008463      0.000699      0.008804
      5.07947      0.45139      3.19708         0.001133     -0.002415      0.005324
     -1.96118      2.92240      8.12537        -0.001447     -0.001680     -0.003045
     -0.42450      2.02336     12.54435        -0.000784      0.000282     -0.002778
     -0.45223      2.11455     17.02691         0.003234      0.003046      0.002039
     -0.48506      2.24633      1.00866         0.000824      0.002298      0.001143
      2.41031      2.20910      5.61187        -0.006950     -0.000342     -0.003589
      2.59872      2.07064     12.73769         0.001367      0.001875      0.002371
     -3.10007      3.77510     14.97364         0.003946      0.002943      0.000831
      2.41856      2.26073      1.19369        -0.000324      0.001292     -0.001478
      3.82907      3.08675      3.40401        -0.000953     -0.004388     -0.002926
      3.86022      1.05209     10.22269         0.000454     -0.002287     -0.001461
     -1.83350      1.21253     14.78322         0.004476      0.001764     -0.000677
      2.53294      2.13483     17.22410         0.003736      0.001454      0.000613
      1.13465      2.89348     11.56877        -0.000517      0.000760      0.000169
      1.15160      2.92808     15.99786         0.001733      0.000485      0.002176
      0.83048      1.34753      2.21398         0.001073      0.000119     -0.000739
     -0.41828      3.98850      4.40988        -0.000467     -0.000337     -0.000313
      0.80913      1.31896      6.70353        -0.001408     -0.000760      0.000646
      2.41438      0.28515     13.75612        -0.000049      0.002050     -0.000306
     -0.41061      1.96779      8.94505        -0.002938      0.000020     -0.000952
     -0.52973      0.30754     16.00855         0.001364      0.000490     -0.000394
      2.47756      3.92551      6.62275        -0.000682     -0.000099      0.000494
      3.74218      1.34807      0.01361         0.000579      0.000505     -0.000342
      1.21608      4.62339      9.01274        -0.002167     -0.000619      0.000422
     -1.81294      4.68131      9.25680         0.001255     -0.002376      0.000781
     -0.42459      3.98039      0.01703         0.001766     -0.000258     -0.000904
     -0.53392      0.24739     11.55985        -0.001604      0.000735      0.001260
      2.49468      3.98053      2.20808         0.000551      0.000134      0.000822
      3.75841      1.35182      4.40318        -0.004178      0.001659      0.006259
      2.37997      2.04650      9.28150        -0.001194     -0.002698      0.002071
     -1.77211      2.92844     13.75477         0.001892     -0.001412     -0.004118
 -----------------------------------------------------------------------------------
    total drift:                               -0.013369     -0.025179      0.041964
```

The levels, in eV, are:

```
on the mesh  k = 0.0000 0.0000 0.0000  spin 2  highest filled 4.7098  lowest empty 6.3509
on the mesh  k = 0.2500 0.5000 0.0000  spin 2  highest filled 4.6375  lowest empty 6.2997
at an edge   k = 0.0000 0.0000 0.0000  spin 1  highest filled 3.5818  lowest empty 6.3035
at an edge   k = 0.4000 0.4000 0.0000  spin 1  highest filled 3.4224  lowest empty 8.8513
at an edge   k = 0.0000 0.0000 0.0000  spin 2  highest filled 4.7101  lowest empty 6.3507
at an edge   k = 0.4000 0.4000 0.0000  spin 2  highest filled 4.6610  lowest empty 6.3050
```

The gap is 6.2997 − 4.7101 = 1.5896 eV.

At a target of 5.00 GPa the points were:

```
point 1
DAV:  68    -0.446602559942E+03   -0.93243E-06   -0.97114E-06 12192   0.638E-02
   1 F= -.44660256E+03 E0= -.44660256E+03  d E =-.122171E-52  mag=    56.0000
  in kB      25.42531    26.96604    26.03930     1.67118    -0.18475     0.01187
  largest force 63.6 meV/Å
point 2
DAV:  18    -0.446626745739E+03   -0.16344E-05   -0.55002E-06 11936   0.317E-02
   1 F= -.44662675E+03 E0= -.44662675E+03  d E =-.162590E-48  mag=    56.0000
  in kB      27.01259    27.11158    27.58782     0.07515    -0.10593     0.15489
  largest force 19.1 meV/Å
point 3
DAV:   9    -0.446621672152E+03    0.19135E-05   -0.18583E-05 14800   0.862E-02
   1 F= -.44662167E+03 E0= -.44662167E+03  d E =-.509519E-47  mag=    56.0000
  in kB      26.22825    26.23959    26.39639     0.10158    -0.10611     0.05096
  largest force 13.3 meV/Å
point 4
DAV:  14    -0.446624517072E+03   -0.17411E-05   -0.49204E-06  9784   0.229E-02
   1 F= -.44662452E+03 E0= -.44662452E+03  d E =-.518727E-45  mag=    56.0000
  in kB      26.76901    26.85229    27.21143     0.11327    -0.09913     0.12502
  largest force 9.2 meV/Å
point 5
DAV:  11    -0.446619086496E+03    0.21616E-05   -0.12453E-06  8752   0.241E-02
   1 F= -.44661909E+03 E0= -.44661909E+03  d E =-.126462E-43  mag=    56.0000
  in kB      27.16835    27.24980    27.56879     0.13677    -0.11135     0.09788
  largest force 12.7 meV/Å
point 6
DAV:   9    -0.446619915331E+03   -0.10371E-05   -0.41589E-06 10456   0.410E-02
   1 F= -.44661992E+03 E0= -.44661992E+03  d E =-.333027E-42  mag=    56.0000
  in kB      27.22166    27.32761    27.63771     0.09411    -0.04907     0.07683
  largest force 8.1 meV/Å
point 7
DAV:  11    -0.446615155569E+03    0.12319E-05   -0.19006E-06  8904   0.248E-02
   1 F= -.44661516E+03 E0= -.44661516E+03  d E =-.310414E-40  mag=    56.0000
  in kB      27.50275    27.58418    27.81038     0.10823    -0.01773    -0.02858
  largest force 15.6 meV/Å
point 8
DAV:  12    -0.446621874000E+03   -0.10124E-05   -0.17627E-06  8608   0.187E-02
   1 F= -.44662187E+03 E0= -.44662187E+03  d E =-.299938E-38  mag=    56.0000
  in kB      27.10890    27.16502    27.53336     0.14059    -0.09647     0.05346
  largest force 13.5 meV/Å
point 9
DAV:   9    -0.446623212366E+03    0.12577E-06   -0.84598E-06 12096   0.448E-02
   1 F= -.44662321E+03 E0= -.44662321E+03  d E =-.563826E-37  mag=    56.0000
  in kB      27.00207    27.05383    27.43291     0.11200    -0.07946     0.08629
  largest force 14.3 meV/Å
```

The last point's cell, positions and forces are:

```
  volume of cell :      545.70
      direct lattice vectors                 reciprocal lattice vectors
     5.820893290 -0.016776415 -0.009591642     0.172061835  0.082512506  0.017652262
    -2.513617214  5.242336302 -0.003439664     0.000568710  0.191034551  0.011002034
    -1.344826008 -1.027556055 17.911554783     0.000092248  0.000080871  0.055841448

 POSITION                                       TOTAL-FORCE (eV/Angst)
 -----------------------------------------------------------------------------------
      0.82591      1.16729     10.12298        -0.003065     -0.006154     -0.002602
      1.12820      2.90126      7.79838        -0.002472     -0.005591     -0.000942
      2.50994      3.80629     10.14265        -0.001912     -0.004594     -0.000014
     -0.59197      0.18600      7.79129        -0.002260     -0.006867     -0.002697
      3.57781     -0.31443      5.39024         0.003985      0.001968     -0.005498
      0.99365      3.13561      3.21022         0.001203      0.008037     -0.001801
      2.22660      0.32476      7.93246        -0.006192     -0.009267      0.003480
      3.82567     -0.56509     12.42034         0.002296     -0.002492      0.005866
      3.71202     -0.53659     16.74445        -0.001791      0.005770     -0.003000
      1.07446      4.78139      1.02860         0.001660      0.006405     -0.000218
     -1.78674      4.86439      5.46184        -0.001037     -0.000922      0.001136
      0.87265     -0.64049     12.46802        -0.001793     -0.000425      0.003576
      1.06905      1.12532     14.68895         0.006263     -0.000045      0.004355
     -1.83247      4.77660      1.16254         0.000908      0.006817     -0.000815
      2.24066      0.52441      3.29361         0.003923      0.001882     -0.001712
     -0.28555      3.80051     10.03374        -0.005975     -0.007970      0.000763
     -0.24853      3.71532     14.53086         0.006827     -0.003787     -0.007586
      0.80519     -0.60185     16.91859         0.000872      0.007042      0.005377
     -0.63053      2.19689      5.38113        -0.003436      0.003669     -0.001465
      5.08004      0.42445      3.17859         0.002701      0.006362     -0.000936
     -1.94424      2.91910      7.94621        -0.005744     -0.008938      0.003517
     -0.39475      2.00013     12.36807        -0.002357     -0.002262     -0.001882
     -0.41605      2.08547     16.76332        -0.002998      0.006987     -0.002722
     -0.51471      2.25318      1.03308         0.004634      0.005200     -0.002264
      2.36357      2.19973      5.47189        -0.003384      0.000106     -0.001362
      2.63046      2.03681     12.47579        -0.001679      0.002880      0.002546
     -3.11012      3.77501     14.67676         0.010029     -0.002104      0.009985
      2.37284      2.26225      1.13280         0.002142      0.007451     -0.001322
      3.83119      3.04703      3.30361         0.001045      0.003064     -0.002123
      3.84916      1.05716     10.06674        -0.007567     -0.008785      0.001367
     -1.85311      1.22598     14.56757         0.005627     -0.003602     -0.006474
      2.55925      2.09995     16.88194        -0.000521      0.006711      0.005684
      1.13943      2.87811     11.38360         0.000445     -0.002915     -0.001195
      1.15223      2.91399     15.72178         0.000438      0.002236      0.000377
      0.82382      1.33515      2.17359         0.000670      0.002157     -0.000569
     -0.42234      3.96402      4.32528        -0.000096      0.001258      0.000563
      0.79564      1.31437      6.57293        -0.001496     -0.003373      0.000999
      2.40973      0.28354     13.51769         0.001669     -0.000632      0.001399
     -0.40769      1.97366      8.79119        -0.002834     -0.004377      0.001542
     -0.51885      0.30716     15.72639         0.001260      0.001910      0.000794
      2.46069      3.90457      6.48420        -0.002905     -0.003065      0.000092
      3.72441      1.33562      0.01998         0.001988      0.001256      0.000987
      1.21044      4.61211      8.85739        -0.000945      0.001114     -0.000118
     -1.79548      4.66617      9.08390         0.001217      0.001440     -0.000114
     -0.42438      3.95703      0.01513         0.000573     -0.000756      0.000499
     -0.51562      0.24748     11.37036         0.002324      0.000040     -0.004505
      2.47817      3.95540      2.16685        -0.001873     -0.002625      0.002162
      3.73600      1.33781      4.32241        -0.002382     -0.003875      0.001622
      2.38022      2.04271      9.11140         0.001276      0.001807     -0.002639
     -1.75990      2.91508     13.52012         0.000742      0.001854     -0.002109
 -----------------------------------------------------------------------------------
    total drift:                               -0.003036     -0.007774     -0.003366
```

The levels, in eV, are:

```
on the mesh  k = 0.0000 0.0000 0.0000  spin 2  highest filled 5.0367  lowest empty 6.6640
on the mesh  k = 0.2500 0.5000 0.0000  spin 2  highest filled 4.9639  lowest empty 6.6119
at an edge   k = 0.0000 0.0000 0.0000  spin 1  highest filled 3.9454  lowest empty 6.6851
at an edge   k = 0.4000 0.4000 0.0000  spin 1  highest filled 3.7818  lowest empty 9.2967
at an edge   k = 0.0000 0.0000 0.0000  spin 2  highest filled 5.0357  lowest empty 6.6649
at an edge   k = 0.4000 0.4000 0.0000  spin 2  highest filled 4.9863  lowest empty 6.6190
```

The gap is 6.6119 − 5.0367 = 1.5752 eV.

At a target of 10.00 GPa the points were:

```
point 1
DAV:  83    -0.445636322644E+03   -0.22957E-05   -0.10500E-05 13570   0.230E-02
   1 F= -.44563632E+03 E0= -.44563632E+03  d E =-.286208E-14  mag=    56.0000
  in kB      74.35431    77.18063    74.71640     3.03851     0.06100    -0.27021
  largest force 138.2 meV/Å
point 2
DAV:  26    -0.445663652028E+03    0.66684E-06   -0.28253E-06  9880   0.367E-02
   1 F= -.44566365E+03 E0= -.44566365E+03  d E =-.693069E-14  mag=    56.0000
  in kB      75.53142    75.68418    75.71663     0.06527    -0.07086     0.16658
  largest force 32.3 meV/Å
point 3
DAV:  11    -0.445648760053E+03   -0.13446E-06   -0.21080E-05 17230   0.491E-02
   1 F= -.44564876E+03 E0= -.44564876E+03  d E =-.317446E-14  mag=    56.0000
  in kB      76.34432    76.26727    76.62205     0.08953    -0.16741     0.06822
  largest force 14.1 meV/Å
point 4
DAV:  10    -0.445646904233E+03   -0.16942E-05   -0.10865E-05 13800   0.458E-02
   1 F= -.44564690E+03 E0= -.44564690E+03  d E =-.631704E-14  mag=    56.0000
  in kB      76.16928    76.32954    76.67877     0.10984    -0.00580     0.07749
  largest force 11.4 meV/Å
point 5
DAV:  10    -0.445651914617E+03   -0.16148E-05   -0.71116E-06 12350   0.370E-02
   1 F= -.44565191E+03 E0= -.44565191E+03  d E =-.429127E-13  mag=    56.0000
  in kB      76.33485    76.39378    76.62508     0.07490    -0.02927     0.10309
  largest force 7.8 meV/Å
```

The last point's cell, positions and forces are:

```
  volume of cell :      524.28
      direct lattice vectors                 reciprocal lattice vectors
     5.784284858 -0.026724365 -0.008140398     0.173293149  0.083454459  0.018017336
    -2.506866506  5.205557036 -0.000230809     0.000905254  0.192538842  0.011150616
    -1.330859686 -1.004521878 17.453228864     0.000080838  0.000041470  0.057304539

 POSITION                                       TOTAL-FORCE (eV/Angst)
 -----------------------------------------------------------------------------------
      0.84000      1.16174      9.87580         0.000521     -0.000194      0.002779
      1.11499      2.90292      7.58955         0.001882      0.000912     -0.000186
      2.50767      3.78201      9.89447        -0.000775     -0.001618      0.000790
     -0.58829      0.20647      7.57330         0.002732      0.002379      0.000959
      3.51140     -0.29778      5.29746         0.002611      0.001670      0.000055
      1.01364      3.08732      3.17377         0.001961      0.002050     -0.001312
      2.22618      0.32925      7.69179        -0.000282     -0.001756     -0.001952
      3.82972     -0.57407     12.15473        -0.002875     -0.004607      0.000222
      3.72806     -0.54858     16.37030        -0.000712     -0.000354     -0.001048
      1.03607      4.74812      1.03912         0.001061      0.001061     -0.001968
     -1.81352      4.84672      5.26446        -0.002852     -0.001481     -0.001157
      0.90345     -0.64781     12.12415         0.001042     -0.002198      0.001001
      1.02522      1.15290     14.26860        -0.000515     -0.000597      0.001640
     -1.85470      4.75964      1.09367         0.002061      0.003418     -0.000506
      2.25802      0.49222      3.15773         0.001386      0.003100     -0.002292
     -0.28798      3.78927      9.81787        -0.001802     -0.002604      0.000393
     -0.28513      3.72216     14.21859        -0.001022     -0.002296      0.001364
      0.84133     -0.60541     16.44216         0.000758      0.002027     -0.001023
     -0.68296      2.21082      5.29325         0.001946      0.003574      0.000738
      5.06739      0.39583      3.13400         0.002362      0.003917     -0.002205
     -1.92562      2.91209      7.70057        -0.001221     -0.000313     -0.001536
     -0.37307      1.98276     12.09963        -0.002932     -0.002890      0.002620
     -0.39698      2.05921     16.37125         0.000972     -0.001499      0.001056
     -0.54550      2.25552      1.05436         0.000533      0.002222     -0.000164
      2.31278      2.17456      5.29279        -0.000315     -0.001267     -0.000700
      2.65963      1.99995     12.11143         0.000213     -0.003551      0.001628
     -3.11951      3.76775     14.27708        -0.002117     -0.000135     -0.000112
      2.32024      2.25672      1.06297         0.001661      0.002359     -0.000204
      3.82247      2.99762      3.18084         0.001450      0.004062     -0.001337
      3.82912      1.06135      9.83960         0.000224     -0.001361      0.001099
     -1.87584      1.24380     14.24428        -0.001977     -0.001745      0.002900
      2.56647      2.06563     16.41760         0.000833      0.001442     -0.000866
      1.13973      2.85889     11.11943        -0.002859     -0.007033      0.001572
      1.13804      2.89938     15.33195        -0.000475     -0.001921      0.000983
      0.81485      1.32075      2.12076         0.001173      0.004610     -0.001334
     -0.42688      3.92927      4.20926         0.002081      0.004629     -0.000755
      0.77627      1.30848      6.39061         0.000391      0.000361     -0.001616
      2.39426      0.28858     13.17935        -0.002724     -0.003102      0.002447
     -0.40583      1.98083      8.57366        -0.000027     -0.003372     -0.000978
     -0.51332      0.31119     15.32463        -0.001451     -0.000982      0.000096
      2.43940      3.87133      6.28719        -0.003326      0.001878     -0.000859
      3.69771      1.31505      0.03019         0.001219      0.002387      0.000153
      1.19757      4.59451      8.63816        -0.000000     -0.001041      0.001193
     -1.77572      4.64259      8.84197        -0.000613     -0.000569     -0.000207
     -0.43248      3.92466      0.01466         0.000982      0.000208      0.001029
     -0.50241      0.25414     11.10079         0.000011     -0.001193      0.000471
      2.45636      3.91837      2.11150         0.000103      0.001231      0.000063
      3.70626      1.31585      4.21100        -0.000346      0.001384     -0.000541
      2.37564      2.03524      8.87005        -0.000244     -0.000593     -0.000835
     -1.74942      2.90267     13.18580        -0.000708     -0.000608     -0.001559
 -----------------------------------------------------------------------------------
    total drift:                               -0.020993     -0.001088     -0.019056
```

The levels, in eV, are:

```
on the mesh  k = 0.0000 0.0000 0.0000  spin 2  highest filled 5.5139  lowest empty 7.1408
on the mesh  k = 0.2500 0.5000 0.0000  spin 2  highest filled 5.4408  lowest empty 7.0869
at an edge   k = 0.0000 0.0000 0.0000  spin 1  highest filled 4.4929  lowest empty 7.2599
at an edge   k = 0.4000 0.4000 0.0000  spin 1  highest filled 4.3223  lowest empty 9.9450
at an edge   k = 0.0000 0.0000 0.0000  spin 2  highest filled 5.5139  lowest empty 7.1405
at an edge   k = 0.4000 0.4000 0.0000  spin 2  highest filled 5.4642  lowest empty 7.0937
```

The gap is 7.0869 − 5.5139 = 1.5730 eV.

Together, the points are:

| pressure (GPa) | volume (Å³/atom) | energy (meV/atom) | a, b, c (Å) | space group | gap (eV) | cell's moment (μB) | largest atom's moment (μB) | Fe–F (Å) | Fe–O (Å) | Ni–F (Å) | Ni–O (Å) |
| --- | --- | --- | --- | --- | --- | --- | --- | --- | --- | --- | --- |
| 0.000 | 11.443 | 0.00 | 5.8619, 5.8697, 18.5383 | P1 | 1.573 | 56.00 | 3.47 | 2.0851 | 2.0929 | 2.0286 | 2.0496 |
| 2.020 | 11.221 | 1.15 | 5.8398, 5.8478, 18.3159 | P1 | 1.590 | 56.00 | 3.46 | 2.0743 | 2.0833 | 2.0195 | 2.0414 |
| 4.991 | 10.914 | 7.49 | 5.8138, 5.8209, 17.9913 | P1 | 1.575 | 56.00 | 3.45 | 2.0603 | 2.0703 | 2.0079 | 2.0297 |
| 10.007 | 10.486 | 26.91 | 5.7777, 5.7844, 17.5327 | P1 | 1.573 | 56.00 | 3.43 | 2.0401 | 2.0520 | 1.9902 | 2.0132 |

By 10.01 GPa the crystal's lengths have changed by -2.87% on average, and its mean bond lengths by -2.16% for Fe–F, -1.95% for Fe–O, -1.89% for Ni–F and -1.78% for Ni–O. The columns of bonds follow the same pairs of atoms at every pressure, those that at rest are within 1.2 times an atom's nearest distance and under 1 Å longer than the sum of the covalent radii, or else under 1.1 times that sum, counting only a cation's distances to anions.

The Birch–Murnaghan equation of third order is P = (3K/2)(x⁷ − x⁵)[1 + (3/4)(K′ − 4)(x² − 1)], with x = (V₀/V)^(1/3). With V₀ held at 11.443 Å³/atom, a fit to 4 points gives K = 96.9 ± 1.9 GPa and K′ = 3.80 ± 0.47, where the error bars are the standard errors of the fit. It returns the pressures 0.000 1.976 5.020 10.001 GPa, and misses none by more than 0.044.

The parabola through the three points nearest to zero pressure gives the gap a slope of +13.7 ± 11.6 meV/GPa. Against the logarithm of the volume the slope, which is the gap's deformation potential, is -1.43 ± 1.15 eV. The error bar is the largest change as further points join the fit.

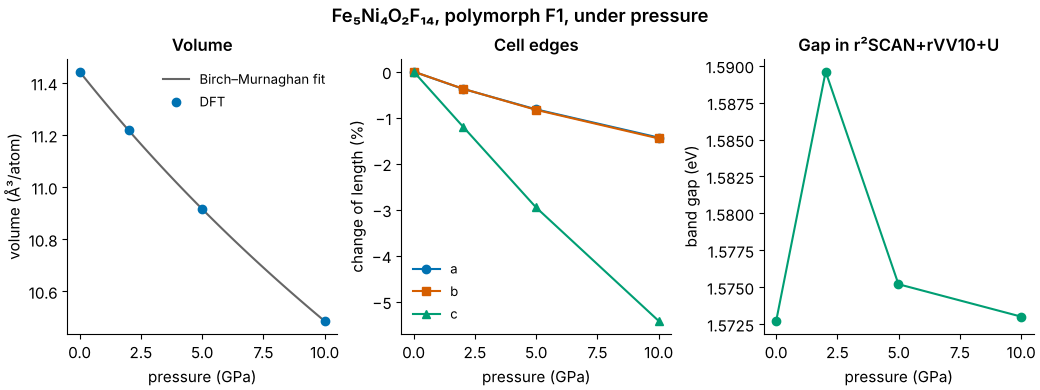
The volume of polymorph F1 against pressure (left), and the change in its cell's edges (middle) and its gap in DFT (right). That is the conventional P1 cell of these runs, whose a, b and c at rest are 5.86, 5.87 and 18.54 Å. At 10.01 GPa the volume is 8.4% smaller than at rest.

### As a strained film

The (0 0 1) planes are the lattice's most widely spaced, with the normal (0.00, 0.00, 1.00), and are the one orientation tried for a film. That plane is stretched or squeezed equally in all directions, as a substrate would hold it, with a positive misfit for a stretch, while the atoms, the thickness and the tilt of the cell's third axis relax. The cell is bulk crystal, with no surface or interface.

At a misfit of -2.0% the points were:

```
point 1
DAV:  69    -0.446789246914E+03   -0.22749E-05   -0.14065E-05 14080   0.535E-02
   1 F= -.44678925E+03 E0= -.44678925E+03  d E =-.187932E-95  mag=    55.9999
  in kB       2.29225     8.47820   -22.10975     6.18710     0.27236    -0.42676
  largest force 83.0 meV/Å
point 2
DAV:  20    -0.446795482329E+03    0.87942E-06   -0.22561E-06 11620   0.210E-02
   1 F= -.44679548E+03 E0= -.44679548E+03  d E =-.694823E-93  mag=    56.0000
  in kB       3.00980     8.22871   -22.58788     5.33786    -0.16817    -0.06843
  largest force 79.4 meV/Å
point 3
DAV:  18    -0.446799507643E+03   -0.14203E-05   -0.51135E-06 11910   0.237E-02
   1 F= -.44679951E+03 E0= -.44679951E+03  d E =-.224424E-88  mag=    56.0000
  in kB       3.73968     9.15222   -21.36349     5.43045    -0.17041     0.07974
  largest force 33.3 meV/Å
point 4
DAV:  15    -0.446799731775E+03   -0.16837E-05   -0.24202E-05 15290   0.666E-02
   1 F= -.44679973E+03 E0= -.44679973E+03  d E =-.990150E-82  mag=    56.0000
  in kB       3.83553     9.19752   -21.47464     5.36753    -0.22310     0.12406
  largest force 28.5 meV/Å
point 5
DAV:  11    -0.446800195796E+03   -0.22103E-05   -0.24563E-06  9550   0.393E-02
   1 F= -.44680020E+03 E0= -.44680020E+03  d E =-.905431E-81  mag=    56.0000
  in kB       3.40149     8.88120   -21.94884     5.38982    -0.15952     0.03025
  largest force 21.5 meV/Å
point 6
DAV:  11    -0.446800122046E+03   -0.74721E-06   -0.28052E-06  9570   0.334E-02
   1 F= -.44680012E+03 E0= -.44680012E+03  d E =-.234032E-80  mag=    56.0000
  in kB       3.28313     8.66826   -21.94030     5.37915    -0.18183     0.06258
  largest force 23.4 meV/Å
point 7
DAV:   8    -0.446800064709E+03    0.17253E-05   -0.10495E-05 14870   0.492E-02
   1 F= -.44680006E+03 E0= -.44680006E+03  d E =-.382677E-81  mag=    56.0000
  in kB       3.39520     8.81778   -21.85181     5.39444    -0.14638     0.01021
  largest force 10.1 meV/Å
point 8
DAV:   9    -0.446799961796E+03   -0.52201E-06   -0.41047E-06 10900   0.501E-02
   1 F= -.44679996E+03 E0= -.44679996E+03  d E =-.636750E-80  mag=    56.0000
  in kB       3.35689     8.79375   -21.81169     5.38489    -0.10659     0.01230
  largest force 17.7 meV/Å
point 9
DAV:   9    -0.446799955530E+03   -0.10440E-06   -0.44162E-06 10180   0.404E-02
   1 F= -.44679996E+03 E0= -.44679996E+03  d E =-.497551E-79  mag=    56.0000
  in kB       3.48140     8.89490   -21.78916     5.39003    -0.12319    -0.00400
  largest force 23.4 meV/Å
point 10
DAV:   8    -0.446800026334E+03   -0.89752E-06   -0.18153E-05 17600   0.660E-02
   1 F= -.44680003E+03 E0= -.44680003E+03  d E =-.432581E-76  mag=    56.0000
  in kB       3.27104     8.67555   -21.94646     5.37877    -0.06492    -0.03596
  largest force 19.1 meV/Å
```

The last point's cell, positions and forces are:

```
  volume of cell :      565.48
      direct lattice vectors                 reciprocal lattice vectors
     5.752254619 -0.011687841 -0.004800827     0.174028000  0.083314729  0.016579438
    -2.479599687  5.181906163 -0.012626159     0.000401407  0.193197109  0.010610032
    -1.311426843 -1.040368308 18.993586568     0.000044254  0.000149488  0.052660594

 POSITION                                       TOTAL-FORCE (eV/Angst)
 -----------------------------------------------------------------------------------
      0.81014      1.12424     10.70758        -0.006194     -0.003768     -0.014794
      1.10703      2.83432      8.29434        -0.010211     -0.008257     -0.002406
      2.47839      3.73349     10.72493        -0.006478     -0.005477     -0.003745
     -0.59571      0.15991      8.29610        -0.008408     -0.002525     -0.002487
      1.12805      4.84736      5.65907        -0.002900      0.000846      0.000609
      0.92118      3.15723      3.33600        -0.000036      0.003403      0.003429
      2.18597      0.29223      8.45697        -0.001478     -0.001234      0.000443
      3.77097     -0.56117     13.08838        -0.001923      0.002171     -0.002416
      3.61468     -0.50240     17.66600         0.002565     -0.000857      0.000570
      1.12271      4.71550      1.03063         0.005479      0.000828      0.003856
     -1.71689      4.78917      5.89252        -0.001935      0.000285      0.000228
      0.84666     -0.63693     13.22988        -0.005668      0.007038     -0.005187
      1.14932      1.04239     15.63116         0.006195      0.001300     -0.004726
     -1.74642      4.69655      1.30305        -0.000494      0.002360     -0.000325
      2.15612      0.57456      3.59632         0.006214     -0.000310      0.006456
     -0.28344      3.72455     10.59748        -0.003878     -0.000372     -0.006083
     -0.15395      3.60023     15.30393        -0.002277      0.000034     -0.002224
      0.74234     -0.56302     18.01636         0.004637     -0.004016      0.007172
     -0.54697      2.14210      5.65685         0.001649      0.001669      0.002497
      4.97895      0.47015      3.33248        -0.000370      0.002494      0.004652
     -1.93329      2.85469      8.46651         0.001705     -0.002950     -0.001655
     -0.38999      1.96494     13.02669         0.001917      0.002556     -0.005909
     -0.43135      2.08399     17.71102         0.009378      0.005959     -0.000232
     -0.43398      2.19330      1.00940         0.000690      0.002801      0.002955
      2.37481      2.18310      5.87823        -0.001725      0.002185      0.002397
      2.55590      2.02718     13.27876        -0.002093      0.001913      0.000089
     -2.99300      3.68624     15.58009         0.010175      0.002012     -0.009022
      2.42203      2.21125      1.28850        -0.001267      0.004693      0.000931
      3.74895      3.06009      3.58494         0.006032     -0.004684      0.006408
      3.79227      1.01538     10.65113        -0.002780     -0.000697     -0.006410
     -1.74187      1.14989     15.35166        -0.003744      0.009778     -0.011275
      2.49295      2.11500     17.96493         0.008260      0.001482      0.005479
      1.14599      2.82034     12.01114         0.002854      0.000775      0.009000
      1.17108      2.86345     16.64396        -0.015674     -0.008366      0.006956
      0.82301      1.33508      2.31442        -0.007011     -0.002667     -0.007778
     -0.41357      3.93779      4.61104        -0.002868     -0.000386     -0.006950
      0.78703      1.30083      7.00883         0.002215      0.005112     -0.001480
      2.40815      0.25101     14.31225         0.001511     -0.008361      0.003659
     -0.41042      1.91825      9.35274         0.007834      0.002905      0.012074
     -0.48954      0.28757     16.66506        -0.006202     -0.003354      0.006165
      2.42380      3.86512      6.94184         0.002419      0.000974     -0.003037
      3.68837      1.33728      0.01253        -0.002205     -0.007375     -0.002589
      1.19496      4.52801      9.39966         0.001185      0.006284      0.005918
     -1.78348      4.58650      9.61618         0.006525      0.004674      0.010840
     -0.40649      3.92520      0.01207        -0.003602     -0.003178     -0.003197
     -0.49703      0.21361     12.00424         0.001918     -0.001426      0.010696
      2.45917      3.92542      2.31414         0.000578     -0.000350     -0.007204
      3.69746      1.34397      4.61377        -0.001292     -0.000056     -0.014213
      2.34098      1.99051      9.65383         0.007355     -0.000651      0.004772
     -1.70954      2.85325     14.29809         0.003419     -0.005212      0.007091
 -----------------------------------------------------------------------------------
    total drift:                                0.034257     -0.026588      0.024718
```

The levels, in eV, are:

```
on the mesh  k = 0.0000 0.0000 0.0000  spin 2  highest filled 4.7082  lowest empty 6.2364
on the mesh  k = 0.2500 0.5000 0.0000  spin 2  highest filled 4.6049  lowest empty 6.1815
at an edge   k = 0.0000 0.0000 0.0000  spin 1  highest filled 3.4892  lowest empty 6.2104
at an edge   k = 0.4000 0.4000 0.0000  spin 1  highest filled 3.3303  lowest empty 8.7782
at an edge   k = 0.0000 0.0000 0.0000  spin 2  highest filled 4.7081  lowest empty 6.2377
at an edge   k = 0.4000 0.4000 0.0000  spin 2  highest filled 4.6388  lowest empty 6.1857
```

The gap is 6.1815 − 4.7082 = 1.4733 eV.

At a misfit of +2.0% the points were:

```
point 1
DAV: 154    -0.446783544331E+03    0.13051E-04   -0.20710E-05 11150   0.560E-02
   1 F= -.44678354E+03 E0= -.44678354E+03  d E =-.872353E-29  mag=    56.0003
  in kB     -44.93528   -50.41672   -19.07896    -5.24304     0.39732    -0.12707
  largest force 69.5 meV/Å
point 2
DAV:  19    -0.446786315186E+03   -0.17872E-05   -0.13529E-05 13660   0.238E-02
   1 F= -.44678632E+03 E0= -.44678632E+03  d E =-.489443E-23  mag=    56.0000
  in kB     -47.41985   -52.85094   -22.74701    -5.12456    -0.08494     0.48886
  largest force 62.7 meV/Å
point 3
DAV:  20    -0.446784408602E+03   -0.69295E-06   -0.71053E-06 13460   0.229E-02
   1 F= -.44678441E+03 E0= -.44678441E+03  d E =-.691893E-22  mag=    56.0000
  in kB     -48.25988   -53.39982   -22.67269    -4.93510    -0.10049     0.28908
  largest force 124.9 meV/Å
point 4
DAV:  32    -0.446789503609E+03   -0.52620E-07   -0.48534E-06 12630   0.168E-02
   1 F= -.44678950E+03 E0= -.44678950E+03  d E =-.175666E-20  mag=    56.0000
  in kB     -46.94666   -52.45458   -21.71427    -5.27294    -0.12381     0.43925
  largest force 26.2 meV/Å
point 5
DAV:  40    -0.446790449316E+03    0.19312E-05   -0.70105E-06 12120   0.368E-02
   1 F= -.44679045E+03 E0= -.44679045E+03  d E =-.165775E-19  mag=    56.0000
  in kB     -46.58259   -52.12469   -20.94010    -5.27758    -0.03634     0.10595
  largest force 18.2 meV/Å
point 6
DAV:  11    -0.446790723311E+03   -0.87261E-06   -0.29475E-06  9730   0.251E-02
   1 F= -.44679072E+03 E0= -.44679072E+03  d E =-.682631E-19  mag=    56.0000
  in kB     -46.73625   -52.18613   -21.22710    -5.30555     0.00584     0.18361
  largest force 16.7 meV/Å
point 7
DAV:   9    -0.446790637007E+03   -0.38605E-06   -0.64413E-06 12030   0.431E-02
   1 F= -.44679064E+03 E0= -.44679064E+03  d E =-.167054E-18  mag=    56.0000
  in kB     -46.70841   -52.19749   -21.18215    -5.28046    -0.01925     0.12525
  largest force 11.4 meV/Å
point 8
DAV:  11    -0.446790563032E+03   -0.18079E-05   -0.31843E-06 10130   0.249E-02
   1 F= -.44679056E+03 E0= -.44679056E+03  d E =-.160236E-17  mag=    56.0000
  in kB     -47.25413   -52.60724   -21.89505    -5.28829     0.04625     0.15440
  largest force 32.7 meV/Å
point 9
DAV:   9    -0.446790629766E+03    0.10716E-05   -0.86773E-06 13630   0.439E-02
   1 F= -.44679063E+03 E0= -.44679063E+03  d E =-.115675E-17  mag=    56.0000
  in kB     -47.04591   -52.56713   -21.41728    -5.29737    -0.00965     0.13477
  largest force 12.2 meV/Å
```

The last point's cell, positions and forces are:

```
  volume of cell :      578.06
      direct lattice vectors                 reciprocal lattice vectors
     5.986992127 -0.012208652 -0.024537791     0.167265717  0.080009046  0.018001867
    -2.580755785  5.393460552  0.008128687     0.000422812  0.185595725  0.010820007
    -1.430919298 -1.041787114 17.925703695     0.000228772  0.000025360  0.055805551

 POSITION                                       TOTAL-FORCE (eV/Angst)
 -----------------------------------------------------------------------------------
      0.78286      1.21706     10.12798         0.001848      0.004747      0.001473
      1.15726      2.95899      7.80257         0.000014      0.003759     -0.000699
      2.51736      3.93117     10.15842         0.004610      0.002598     -0.005824
     -0.61740      0.15956      7.80514         0.001079      0.003372     -0.001827
      1.17130      5.03364      5.31171        -0.003650      0.002743      0.001130
      0.99618      3.25804      3.14548        -0.001923     -0.003043      0.001089
      2.25330      0.34242      7.98972        -0.006878      0.008395      0.000541
      3.81924     -0.51823     12.36330         0.005515     -0.004610     -0.000823
      3.72122     -0.49608     16.66990        -0.003184     -0.003865     -0.001105
      1.16193      4.89786      0.95451        -0.002497     -0.001219     -0.000042
     -1.75614      4.96656      5.54640         0.004821      0.000934      0.002204
      0.77597     -0.59685     12.54219         0.002450     -0.001717      0.000082
      1.09641      1.15308     14.77593        -0.000048     -0.001561     -0.000648
     -1.82305      4.88728      1.24448        -0.004505     -0.002782     -0.000852
      2.27122      0.57604      3.35148        -0.004432      0.002464      0.003022
     -0.31079      3.90521      9.99072         0.003036      0.002555      0.000339
     -0.26694      3.81844     14.47395         0.001750      0.000027     -0.000078
      0.73474     -0.56640     16.99601        -0.002646     -0.001551      0.002469
     -0.57088      2.21449      5.30684        -0.000057     -0.000041     -0.000744
      5.19200      0.47259      3.08613        -0.003362     -0.002387     -0.000931
     -2.02595      3.00212      8.03653         0.003616      0.006766      0.000714
     -0.51647      2.11798     12.31116         0.000746     -0.009264      0.007928
     -0.51487      2.19813     16.70276        -0.001684     -0.001523      0.000178
     -0.47259      2.29659      0.96620        -0.001108     -0.003226     -0.001139
      2.51987      2.23951      5.54762         0.000909     -0.000206     -0.001432
      2.58715      2.16155     12.55788        -0.003508     -0.001947     -0.001037
     -3.20845      3.88404     14.77406        -0.001718     -0.003303     -0.001740
      2.49907      2.30937      1.18624        -0.000871      0.000878      0.001879
      3.90846      3.17021      3.36846        -0.001639      0.001109     -0.000854
      3.93401      1.07659     10.00987        -0.000343      0.005129      0.000558
     -1.91337      1.26125     14.52139         0.001334     -0.002592     -0.002144
      2.54730      2.21761     16.95035        -0.002344     -0.004547      0.001414
      1.10060      2.99302     11.39045         0.006048     -0.000083      0.003360
      1.13540      3.02610     15.73071        -0.000563     -0.002884     -0.001151
      0.86062      1.37884      2.16610        -0.001871     -0.002325     -0.000431
     -0.41533      4.07739      4.32573        -0.000113      0.001083     -0.000633
      0.84912      1.33956      6.57336         0.002088      0.004029      0.000545
      2.41761      0.32218     13.52894         0.001104     -0.000572     -0.000269
     -0.43299      2.00986      8.75512         0.001173      0.003089     -0.000421
     -0.58524      0.34159     15.73947        -0.001777     -0.003050     -0.000803
      2.55134      4.01068      6.49792         0.006500      0.000899     -0.001846
      3.83854      1.38342      0.00493        -0.001550     -0.002807      0.000276
      1.22651      4.73085      8.84157         0.001792      0.001823     -0.001050
     -1.88740      4.80515      9.13894         0.000220      0.002319     -0.000433
     -0.42714      4.07850      0.01370         0.000127     -0.001003     -0.000182
     -0.60894      0.28477     11.37620         0.000487      0.001244      0.000535
      2.56310      4.07637      2.16135         0.000352     -0.000462      0.000515
      3.86072      1.37848      4.30982         0.001087     -0.000063     -0.000337
      2.40691      2.10793      9.14510        -0.000456      0.003367      0.000826
     -1.87033      3.02754     13.53994         0.000023     -0.000695     -0.001601
 -----------------------------------------------------------------------------------
    total drift:                               -0.028503      0.012843      0.025840
```

The levels, in eV, are:

```
on the mesh  k = 0.0000 0.0000 0.0000  spin 2  highest filled 4.2400  lowest empty 6.0333
on the mesh  k = 0.0000 0.0000 0.0000  spin 1  highest filled 3.1818  lowest empty 5.8648
at an edge   k = 0.0000 0.0000 0.0000  spin 1  highest filled 3.1817  lowest empty 5.8648
at an edge   k = 0.4000 0.4000 0.0000  spin 1  highest filled 3.0329  lowest empty 8.2984
at an edge   k = 0.0000 0.0000 0.0000  spin 2  highest filled 4.2398  lowest empty 6.0334
at an edge   k = 0.4000 0.4000 0.0000  spin 2  highest filled 4.2096  lowest empty 5.9958
```

The gap is 5.8648 − 4.2400 = 1.6248 eV.

The stress that the unstrained cell keeps does work on any strain, which would favour one sign. So the strain energy is the energy less V₀ σ₀:ε, where ε is the whole strain of the relaxed cell. Together, the points are:

| misfit (%) | energy (meV/atom) | strain energy (meV/atom) | mean tension in the plane (GPa) | strain along the normal (%) | space group | gap (eV) | cell's moment (μB) | largest atom's moment (μB) |
| --- | --- | --- | --- | --- | --- | --- | --- | --- |
| -2.0 | 3.95 | 4.15 | -2.809 | 2.91 | P1 | 1.473 | 56.00 | 3.46 |
| 0.0 | 0.00 | 0.00 | 0.000 | 0.00 | P1 | 1.573 | 56.00 | 3.47 |
| 2.0 | 4.14 | 3.94 | 2.813 | -2.89 | P1 | 1.625 | 56.00 | 3.47 |

A strain can split a band edge or change which band it is, so the gap's slope is given for each side, from the unstrained point and the nearest other. For each 1% by which the misfit rises it is +50 meV when squeezed and +26 meV when stretched.

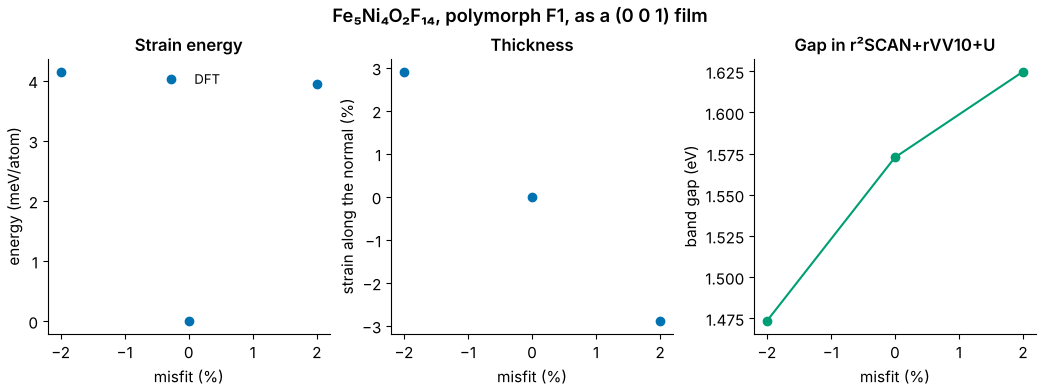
The strain energy of polymorph F1 when its (0 0 1) plane is stretched or squeezed equally in all directions (left), and its strain along the normal (middle) and its gap in DFT (right).

No elastic tensor was obtained for this structure, so its mechanical stability is untested.

### How far to trust it

The error bars are those of the fits, and leave out the functional's error and the effect of temperature. These runs follow this polymorph alone, in its own cell and symmetry, so they would miss most transitions. A U was fitted to HSE06's gap or a share of it, and is held fixed under strain, so the gap at rest is no independent result, and only its changes are.

## Ideal strength of Fe5Ni4O2F14, polymorph F1

The ideal strength is the highest stress that a perfect crystal bears before it gives way. A real one fails at its flaws far sooner, but the ideal strength sets the limit, and shows which bonds go first and whether shear or tension is the easier way to fail.

This polymorph has several orderings, and the values are for one of them: F1-420, 50 atoms in P1, standing for 56% of the weight at 300 K.

The settings and the unstrained structure are those of the elastic constants: VASP with plane waves up to 600 eV and r²SCAN+rVV10 with a Hubbard U of 2 eV on Fe's d shell (fitted to half of HSE06's gap) and 2.5 eV on Ni's d shell (fitted to HSE06's moment), in a cell of 50 atoms with a 4×4×1 k-mesh. There is no spin–orbit coupling. The spins are parallel, since no other order had been established for this structure in a cell of this size. A load is applied in steps, each to the last one's relaxed cell. One strain is imposed, and the other five and the atoms relax until those stresses match the unstrained cell's, to forces under 10 meV/Å, or 20 after eight points. A relaxation starts from a guess in the open learned potential PET-OMat, where that stays near the start. That guess could break a bond too soon, so where the stress falls by over 3% straight after its highest, the step is done again without it. So only the first peak is found, which may be a slip or a change of structure rather than a fracture. The first pull is across the most widely spaced planes. The shear slides the most widely spaced planes along their shortest repeat, in one sense only. The cell keeps whatever symmetry the load leaves it, so a weaker way of failing that breaks that symmetry, or needs a larger cell, would be missed. The numbers of k-points and of points in the Fourier grids stay as they were, so along a stretch the k-mesh gets finer and the grids coarser.

For each point the listings have VASP's last cycle, its energy in eV and its stress, and then the largest force. The stress is in kbar, in the order xx, yy, zz, xy, yz, zx, and is positive in compression. In the tables it is multiplied by −0.1 and resolved on the load. It is the true stress, and the strain is the engineering one. Normal stresses first have the finite basis's offset taken off, which is 2.032 GPa, with tension positive, times the unstrained volume over the cell's own. The unstrained cell keeps a stress of 0.160 0.153 0.120 0.006 -0.007 -0.014 GPa, with tension positive and in the order xx, yy, zz, yz, xz, xy. Indices are the conventional cell's, and Cartesian directions refer to the frame that has x along b and y in the plane of a and b. The unstrained cell's last point was:

```
DAV:  14    -0.446997514909E+03   -0.46090E-06   -0.55581E-07  7600   0.154E-02
   1 F= -.44699751E+03 E0= -.44699751E+03  d E =-.694277E-74  mag=    56.0000
  in kB     -21.91861   -21.84309   -21.51938     0.13674    -0.05632     0.07112
```

The last point's cell, and its atoms' positions in Å and forces in eV/Å, follow. The atoms are in the order 4 O, 28 F, 10 Fe and 8 Ni.

(This output is printed above, under “Compression and biaxial strain of Fe5Ni4O2F14, polymorph F1”.)

Gaps are followed on the k-mesh alone, whose points are in the calculated cell's reciprocal vectors, so the true one may be smaller.

The levels, in eV, are:

```
on the mesh  k = 0.0000 0.0000 0.0000  spin 2  highest filled 4.4671  lowest empty 6.1435
on the mesh  k = 0.0000 0.0000 0.0000  spin 1  highest filled 3.3410  lowest empty 6.0398
```

The gap is 6.0398 − 4.4671 = 1.5727 eV.

### The pull across (0 0 1)

In Cartesian axes the pull is along (0.00, 0.00, 1.00). Each step adds a strain of 4% to the last cell.

Step 1:

```
point 1
DAV:  65    -0.446810678670E+03   -0.80792E-06   -0.24804E-06 10800   0.216E-02
   1 F= -.44681068E+03 E0= -.44681068E+03  d E =-.419940E-21  mag=    56.0000
  in kB     -19.87856   -20.20462   -40.82274    -0.40919     0.39769    -0.46825
  largest force 62.9 meV/Å
point 2
DAV:  28    -0.446817315052E+03   -0.14899E-05   -0.10787E-05 12750   0.503E-02
   1 F= -.44681732E+03 E0= -.44681732E+03  d E =-.683938E-35  mag=    56.0000
  in kB     -24.09173   -23.77545   -47.71870     0.23237    -0.02357    -0.17734
  largest force 122.1 meV/Å
point 3
DAV:  30    -0.446828966954E+03   -0.19322E-05   -0.22544E-05 17085   0.414E-02
   1 F= -.44682897E+03 E0= -.44682897E+03  d E =-.155658E-31  mag=    56.0000
  in kB     -22.11511   -21.69505   -45.26209     0.24767    -0.23176     0.19079
  largest force 49.8 meV/Å
point 4
DAV:  19    -0.446832045577E+03   -0.21040E-05   -0.26435E-06 10830   0.272E-02
   1 F= -.44683205E+03 E0= -.44683205E+03  d E =-.236744E-25  mag=    56.0000
  in kB     -20.94607   -20.94693   -44.14252     0.11490    -0.09788    -0.02387
  largest force 15.8 meV/Å
point 5
DAV:  12    -0.446831886773E+03   -0.18471E-05   -0.91226E-06 14610   0.587E-02
   1 F= -.44683189E+03 E0= -.44683189E+03  d E =-.564770E-23  mag=    56.0000
  in kB     -21.78267   -21.74860   -44.99366     0.08737    -0.11589     0.00853
  largest force 6.1 meV/Å
```

The last point's cell, positions and forces are:

```
  volume of cell :      579.64
      direct lattice vectors                 reciprocal lattice vectors
     5.776574778  0.020837512 -0.008043349     0.172841895  0.081519740  0.016510229
    -2.460716069  5.219826549 -0.012360626    -0.000675330  0.191283845  0.010540790
    -1.332506979 -1.062501014 19.195847202     0.000071988  0.000157330  0.052108306

 POSITION                                       TOTAL-FORCE (eV/Angst)
 -----------------------------------------------------------------------------------
      0.80480      1.13429     10.81578        -0.000048      0.000236      0.001509
      1.11971      2.85543      8.38503         0.000137      0.002094      0.000239
      2.49576      3.77674     10.83717         0.001357      0.001006     -0.000595
     -0.60765      0.14265      8.39247        -0.000044      0.000640      0.000320
      1.19741      4.88162      5.67155         0.000280      0.001674     -0.000562
      0.91517      3.21825      3.32246         0.000237      0.001231     -0.001441
      2.18005      0.30343      8.57298         0.000055     -0.000884     -0.000182
      3.74684     -0.52446     13.18225        -0.000336     -0.000887      0.000634
      3.59522     -0.47253     17.80905        -0.000582      0.001395     -0.001743
      1.18226      4.75128      0.98960         0.000849     -0.000733     -0.000373
     -1.66263      4.81108      6.00464        -0.000268     -0.001921     -0.000059
      0.80859     -0.62032     13.40381         0.000913      0.000222     -0.000053
      1.17994      1.04242     15.83845         0.001017     -0.000487      0.000754
     -1.69750      4.71954      1.36075         0.000943     -0.001173     -0.000010
      2.13814      0.61566      3.68288         0.000938      0.000029     -0.001964
     -0.26437      3.74561     10.68218        -0.000526      0.000254      0.000149
     -0.11960      3.62156     15.42421         0.002252     -0.000510     -0.002380
      0.70992     -0.55676     18.24329        -0.001690      0.002057      0.001559
     -0.49987      2.13664      5.67214         0.000829      0.001078      0.002001
      4.97427      0.52221      3.31453        -0.000791      0.001507     -0.001979
     -1.93966      2.86707      8.59124         0.000493     -0.001180      0.001199
     -0.41184      2.00025     13.12100        -0.000044     -0.000892      0.001300
     -0.45533      2.11287     17.85555         0.000398     -0.000050      0.000103
     -0.39521      2.19719      0.97679        -0.000082      0.000651     -0.000974
      2.43379      2.20745      5.98925         0.000265     -0.001422      0.000155
      2.53680      2.08408     13.46302        -0.001248      0.000840      0.001518
     -2.97224      3.69058     15.78633        -0.000303      0.000616     -0.001422
      2.47797      2.22933      1.34307         0.000444      0.000497     -0.000579
      3.75445      3.13189      3.66839        -0.001055      0.000384     -0.000940
      3.80987      1.03138     10.73452        -0.000117      0.000671     -0.000103
     -1.72097      1.13859     15.47242        -0.000597     -0.001252      0.001812
      2.47724      2.16455     18.19497        -0.000105     -0.000371     -0.001323
      1.15518      2.85859     12.12846        -0.000745      0.002868      0.003375
      1.17901      2.89762     16.81912         0.002404     -0.001310      0.001365
      0.83588      1.35641      2.33841        -0.001083     -0.000795     -0.000826
     -0.39058      3.97558      4.66168        -0.001867      0.000447     -0.003887
      0.80642      1.31558      7.09127         0.000202      0.000105     -0.004371
      2.41103      0.27012     14.46377         0.002065      0.000700      0.002568
     -0.40285      1.91816      9.44052        -0.001300     -0.000432      0.000002
     -0.49752      0.28464     16.84033        -0.000120      0.002174      0.003619
      2.45919      3.91665      7.02847         0.000964     -0.000120     -0.003221
      3.71355      1.37011      0.00566        -0.001778      0.000307     -0.000088
      1.21997      4.56522      9.49368        -0.000147     -0.003678      0.001551
     -1.77872      4.61674      9.72959         0.000796     -0.001387      0.001823
     -0.38744      3.96084      0.00910        -0.000816     -0.002133      0.001186
     -0.51406      0.21835     12.12237         0.001885      0.001443      0.001906
      2.49319      3.98123      2.33116        -0.002184     -0.001336     -0.005560
      3.72463      1.37860      4.65976        -0.003247     -0.003220     -0.002833
      2.34767      2.01768      9.76263         0.000248     -0.001450      0.003514
     -1.71029      2.87487     14.45006         0.001153      0.002499      0.003310
 -----------------------------------------------------------------------------------
    total drift:                                0.023276     -0.013040      0.034454
```

The levels, in eV, are:

```
on the mesh  k = 0.0000 0.0000 0.0000  spin 2  highest filled 4.3735  lowest empty 5.9658
on the mesh  k = 0.0000 0.0000 0.0000  spin 1  highest filled 3.1731  lowest empty 5.8724
```

The gap is 5.8724 − 4.3735 = 1.4989 eV.

Step 2:

```
point 1
DAV:  71    -0.446289723061E+03   -0.47844E-06   -0.52209E-06 13695   0.319E-02
   1 F= -.44628972E+03 E0= -.44628972E+03  d E =-.633538E-27  mag=    56.0001
  in kB     -20.20799   -20.88560   -70.54557    -0.49160     0.54730    -0.19760
  largest force 68.5 meV/Å
point 2
DAV:  29    -0.446297284379E+03   -0.43675E-06   -0.40844E-06 13065   0.185E-02
   1 F= -.44629728E+03 E0= -.44629728E+03  d E =-.152400E-27  mag=    56.0000
  in kB     -22.18821   -22.05165   -73.40986     0.23915    -0.19150    -0.03457
  largest force 58.0 meV/Å
point 3
DAV:  17    -0.446300228198E+03   -0.20602E-05   -0.82507E-06 14910   0.272E-02
   1 F= -.44630023E+03 E0= -.44630023E+03  d E =-.148633E-17  mag=    56.0000
  in kB     -21.59514   -21.36221   -72.66879     0.16711    -0.15044    -0.05162
  largest force 42.9 meV/Å
point 4
DAV:  10    -0.446301049387E+03   -0.34491E-06   -0.22884E-05 19485   0.549E-02
   1 F= -.44630105E+03 E0= -.44630105E+03  d E =-.480330E-15  mag=    56.0000
  in kB     -21.60875   -21.56621   -72.76033     0.03456    -0.17108    -0.11825
  largest force 49.9 meV/Å
point 5
DAV:  12    -0.446300454627E+03   -0.21319E-05   -0.16538E-06 10065   0.213E-02
   1 F= -.44630045E+03 E0= -.44630045E+03  d E =-.196683E-13  mag=    56.0000
  in kB     -21.49894   -21.21855   -72.52844     0.17510    -0.19161    -0.04717
  largest force 20.2 meV/Å
point 6
DAV:   8    -0.446300457729E+03    0.28158E-06   -0.14946E-05 17250   0.569E-02
   1 F= -.44630046E+03 E0= -.44630046E+03  d E =-.289916E-13  mag=    56.0000
  in kB     -21.38502   -21.34704   -72.47685     0.05329    -0.19766    -0.04631
  largest force 25.3 meV/Å
point 7
DAV:   8    -0.446300600196E+03   -0.20349E-05   -0.60983E-06 14325   0.372E-02
   1 F= -.44630060E+03 E0= -.44630060E+03  d E =-.327764E-13  mag=    56.0000
  in kB     -21.32515   -21.22987   -72.40065     0.10036    -0.18653    -0.05083
  largest force 7.1 meV/Å
```

The last point's cell, positions and forces are:

```
  volume of cell :      586.00
      direct lattice vectors                 reciprocal lattice vectors
     5.681134836  0.050978153  0.000218105     0.175288790  0.081551127  0.015681696
    -2.392588861  5.146719745 -0.020838928    -0.001737010  0.193532714  0.010297513
    -1.286352113 -1.073711225 19.962474609    -0.000003728  0.000201139  0.050104568

 POSITION                                       TOTAL-FORCE (eV/Angst)
 -----------------------------------------------------------------------------------
      0.82419      1.09842     11.23212         0.001391      0.000250      0.001217
      1.11262      2.81422      8.73588         0.000182     -0.000243     -0.000041
      2.50190      3.71722     11.25235         0.001022     -0.000122      0.000243
     -0.59556      0.13172      8.74548         0.001131      0.001009      0.000276
      1.23741      4.81912      5.87343        -0.001670      0.000521     -0.000130
      0.86572      3.22377      3.41680        -0.001263      0.000390     -0.000563
      2.15321      0.29167      8.93656         0.001258     -0.000070     -0.001117
      3.69910     -0.50027     13.65809         0.001142      0.000605     -0.001176
      3.52587     -0.43940     18.48726        -0.000310      0.000088     -0.000833
      1.21439      4.69105      0.99431        -0.001206     -0.000452      0.000409
     -1.58377      4.73889      6.30146        -0.001471      0.000751      0.000396
      0.81241     -0.62330     13.94289         0.000335      0.000999      0.000630
      1.23854      0.99336     16.49416         0.000778     -0.000672      0.000675
     -1.61903      4.64460      1.44633        -0.001341     -0.000038      0.000840
      2.05703      0.65879      3.89208        -0.002350      0.000481      0.001017
     -0.22150      3.67970     11.09394         0.001294     -0.000311      0.000052
     -0.02721      3.53115     15.98905         0.002192     -0.000549     -0.001369
      0.68673     -0.53275     19.00909         0.000303     -0.001833      0.000522
     -0.45110      2.09903      5.88125        -0.001516     -0.000021     -0.001555
      4.85636      0.57221      3.43010        -0.001702     -0.000312      0.000240
     -1.88625      2.80803      8.94469         0.000883      0.000247     -0.002012
     -0.36908      1.96340     13.59107         0.001838      0.000897     -0.000579
     -0.43285      2.08879     18.53817         0.000364     -0.000540     -0.000158
     -0.33915      2.15106      0.97143        -0.001818     -0.000028      0.001322
      2.42199      2.19915      6.28281        -0.002375      0.001206     -0.000905
      2.50255      2.07281     14.03017         0.000854      0.001080      0.000747
     -2.84427      3.60069     16.41754         0.000526     -0.000818      0.000651
      2.48905      2.19665      1.44835        -0.001911     -0.000553      0.000187
      3.67116      3.14760      3.86604        -0.001229      0.000068     -0.001026
      3.76486      1.01765     11.15651         0.002412      0.000180     -0.000539
     -1.61338      1.06970     16.03709         0.002323     -0.000517     -0.001460
      2.43783      2.16757     18.95936        -0.001254     -0.000068      0.001527
      1.19792      2.80944     12.58129         0.001116      0.002942     -0.001967
      1.20759      2.85382     17.48036        -0.003294     -0.000185      0.002150
      0.82389      1.35522      2.43910        -0.000900     -0.000686     -0.000767
     -0.37044      3.94069      4.86214        -0.000481     -0.001686     -0.001685
      0.79624      1.31264      7.40015        -0.001545      0.003040     -0.000830
      2.41097      0.25264     15.03155         0.001439      0.000079      0.000767
     -0.37457      1.87464      9.84937         0.002124      0.000139      0.000192
     -0.45302      0.26169     17.50645        -0.001924     -0.000739     -0.000156
      2.42858      3.89669      7.34786        -0.003387      0.000440     -0.000628
      3.65970      1.38033      0.00627         0.000355     -0.000967      0.002429
      1.23950      4.49837      9.88520         0.000340     -0.000580     -0.003041
     -1.71202      4.53554     10.09759        -0.000351      0.000602      0.002224
     -0.36352      3.91986      0.00574         0.000502      0.000946     -0.000801
     -0.46468      0.19089     12.57205         0.002599     -0.004706      0.003498
      2.46575      3.95624      2.43166         0.002465      0.000621      0.000557
      3.66246      1.39692      4.86735         0.006692     -0.001309      0.001842
      2.33131      1.98644     10.13805        -0.001422      0.000728     -0.000678
     -1.62685      2.80592     15.00492        -0.003143     -0.000302     -0.000594
 -----------------------------------------------------------------------------------
    total drift:                                0.075640     -0.034562     -0.005337
```

The levels, in eV, are:

```
on the mesh  k = 0.0000 0.0000 0.0000  spin 2  highest filled 4.2465  lowest empty 5.8114
on the mesh  k = 0.0000 0.0000 0.0000  spin 1  highest filled 3.0440  lowest empty 5.7168
```

The gap is 5.7168 − 4.2465 = 1.4703 eV.

Step 3:

```
point 1
DAV:   5    -0.445325354474E+03    0.61757E-06   -0.10439E-06  8700   0.346E-02
   1 F= -.44532535E+03 E0= -.44532535E+03  d E =-.135596E-36  mag=    56.0000
  in kB     -19.96245   -20.64507  -103.78838    -0.46507     0.00874    -0.30287
  largest force 79.1 meV/Å
point 2
DAV:  83    -0.445120250714E+03    0.12594E-04   -0.38069E-05 14520   0.732E-02
   1 F= -.44512025E+03 E0= -.44512025E+03  d E =-.641854E-23  mag=    55.9990
  in kB     -23.72904   -19.93846  -105.28995    -0.99125     3.08211     0.55909
  largest force 556.1 meV/Å
point 3
DAV:  49    -0.445239422527E+03    0.18601E-05   -0.83369E-06 12420   0.374E-02
   1 F= -.44523942E+03 E0= -.44523942E+03  d E =-.158734E-45  mag=    56.0000
  in kB     -19.84109   -19.36379  -104.05076     0.05926    -0.25431     0.89266
  largest force 242.0 meV/Å
point 4
DAV:  89    -0.445238926716E+03   -0.14783E-04   -0.67304E-05 13440   0.562E-02
   1 F= -.44523893E+03 E0= -.44523893E+03  d E =-.491374E-48  mag=    56.0001
  in kB     -19.73982   -19.28904  -104.20552    -0.04144    -0.29831     0.82567
  largest force 212.8 meV/Å
point 5
DAV:  42    -0.445262945919E+03   -0.10503E-05   -0.65966E-06 12360   0.260E-02
   1 F= -.44526295E+03 E0= -.44526295E+03  d E =-.100304E-46  mag=    56.0000
  in kB     -21.94603   -21.60821  -106.22479     0.12627    -0.13720     0.27793
  largest force 157.4 meV/Å
point 6
DAV:  32    -0.445270675795E+03   -0.39082E-06   -0.24414E-06 11085   0.141E-02
   1 F= -.44527068E+03 E0= -.44527068E+03  d E =-.292920E-43  mag=    56.0000
  in kB     -20.71815   -21.95499  -105.33771    -0.01357    -0.60144    -0.58796
  largest force 106.1 meV/Å
point 7
DAV:  21    -0.445274559773E+03   -0.17749E-05   -0.22627E-06  9270   0.223E-02
   1 F= -.44527456E+03 E0= -.44527456E+03  d E =-.177837E-44  mag=    56.0000
  in kB     -21.25990   -21.33043  -105.32699    -0.00633    -0.18175    -0.16634
  largest force 32.8 meV/Å
point 8
DAV:  27    -0.445274558996E+03    0.57134E-06   -0.51990E-06 12570   0.261E-02
   1 F= -.44527456E+03 E0= -.44527456E+03  d E =-.180052E-43  mag=    56.0000
  in kB     -21.24025   -21.18741  -105.25421     0.08804    -0.38000    -0.36906
  largest force 24.9 meV/Å
point 9
DAV:  10    -0.445274951115E+03   -0.16051E-05   -0.11762E-05 16125   0.382E-02
   1 F= -.44527495E+03 E0= -.44527495E+03  d E =-.689226E-43  mag=    56.0000
  in kB     -21.16065   -21.15524  -105.24412     0.07838    -0.29331    -0.24089
  largest force 9.0 meV/Å
point 10
DAV:  11    -0.445274787132E+03   -0.12866E-05   -0.21825E-06 10035   0.251E-02
   1 F= -.44527479E+03 E0= -.44527479E+03  d E =-.345572E-42  mag=    56.0000
  in kB     -20.98317   -20.99126  -105.08043     0.11844    -0.33805    -0.30803
  largest force 13.7 meV/Å
point 11
DAV:  11    -0.445274805882E+03   -0.85824E-06   -0.28213E-06 10125   0.306E-02
   1 F= -.44527481E+03 E0= -.44527481E+03  d E =-.372411E-41  mag=    56.0000
  in kB     -21.15935   -21.10142  -105.23638     0.08661    -0.25154    -0.18548
  largest force 46.3 meV/Å
point 12
DAV:   9    -0.445274829346E+03    0.21357E-05   -0.61161E-06 13920   0.477E-02
   1 F= -.44527483E+03 E0= -.44527483E+03  d E =-.338767E-41  mag=    56.0000
  in kB     -21.20621   -21.21936  -105.22797     0.04427    -0.31402    -0.28610
  largest force 11.8 meV/Å
```

The last point's cell, positions and forces are:

```
  volume of cell :      591.75
      direct lattice vectors                 reciprocal lattice vectors
     5.581808211  0.070406885  0.028969237     0.178050097  0.081807218  0.013763449
    -2.332732776  5.078416852 -0.007836606    -0.002515663  0.195769973  0.008919546
    -1.162666476 -0.960265693 20.748399781    -0.000249546 -0.000040279  0.048180640

 POSITION                                       TOTAL-FORCE (eV/Angst)
 -----------------------------------------------------------------------------------
      0.90985      1.19339     11.67498        -0.002257     -0.004979      0.000039
      1.17777      2.92727      9.15611        -0.003569     -0.007576      0.000898
      2.58021      3.79983     11.71358        -0.003485     -0.002229     -0.000669
     -0.47320      0.26193      9.05564        -0.001777     -0.005759     -0.001432
      1.23048      4.70543      6.13213        -0.002374      0.000265     -0.000352
      0.79657      3.17216      3.55271         0.003564      0.002495     -0.000873
      2.21897      0.43265      9.32604        -0.001973     -0.006046      0.003968
      3.70957     -0.36387     14.16321        -0.003075     -0.000495     -0.003454
      3.53390     -0.32522     19.21979         0.000147      0.001487     -0.000767
      1.21518      4.59109      1.04048         0.002670      0.005557      0.001329
     -1.56727      4.60090      6.56209        -0.002296      0.005878     -0.001076
      0.88219     -0.49632     14.50476        -0.003757     -0.000365      0.001141
      1.35359      1.06766     17.17280        -0.001057      0.003667     -0.000064
     -1.57200      4.54160      1.54607         0.001294      0.006086     -0.000268
      1.96525      0.64998      4.10966         0.004097     -0.000973      0.002172
     -0.10590      3.75996     11.54471         0.001493     -0.002470     -0.000415
      0.11606      3.56836     16.60918        -0.003308     -0.001207      0.001006
      0.74715     -0.42865     19.78437         0.004240      0.004053      0.001915
     -0.44768      2.01515      6.12342         0.003485     -0.001872     -0.007622
      4.72386      0.55248      3.58562         0.002059      0.002676      0.000027
     -1.75061      2.89769      9.32175        -0.006129     -0.004721      0.007158
     -0.26164      2.05697     14.09133        -0.005774     -0.003930     -0.001203
     -0.34226      2.14617     19.26652        -0.000568      0.000807     -0.001176
     -0.31404      2.07565      0.99761         0.003252      0.002819      0.000074
      2.35614      2.11446      6.67050         0.001618      0.003015     -0.002390
      2.54370      2.18115     14.62251        -0.006598     -0.000516      0.000536
     -2.66449      3.63676     17.08082        -0.000192      0.004624      0.001522
      2.46639      2.12467      1.56691         0.003155      0.005370      0.001761
      3.55900      3.08679      4.09107         0.002910      0.000903     -0.000784
      3.79623      1.13949     11.60287         0.003235     -0.005541     -0.001538
     -1.44852      1.12707     16.62738        -0.004563     -0.001514     -0.001459
      2.46453      2.24862     19.76415         0.005313      0.004996     -0.001016
      1.30846      2.88493     13.06891        -0.005494      0.000103      0.001758
      1.29274      2.91337     18.19301        -0.000524      0.001021      0.001044
      0.79095      1.30762      2.56006         0.003025      0.001235      0.000462
     -0.38708      3.85400      5.08839         0.001285     -0.001272      0.000425
      0.78053      1.29410      7.73306         0.004293     -0.000986      0.003748
      2.47526      0.35662     15.62808        -0.002020     -0.000331      0.000269
     -0.26134      1.98077     10.27712        -0.002629     -0.002779      0.002568
     -0.34429      0.34437     18.19323         0.000109      0.001462     -0.000039
      2.40649      3.88944      7.71574         0.002854     -0.001648     -0.004426
      3.58698      1.34821      0.03369         0.000801      0.002881     -0.000333
      1.33813      4.58096     10.31914         0.001057     -0.000247     -0.004750
     -1.56728      4.59971     10.50299        -0.002229     -0.003160     -0.000194
     -0.36128      3.84495      0.02239         0.002751      0.002162      0.001602
     -0.35561      0.29775     13.04355         0.010745     -0.000794     -0.004846
      2.41211      3.87913      2.56925         0.000258      0.001977     -0.000225
      3.57513      1.34723      5.10984         0.002292     -0.000876      0.000062
      2.38303      2.10052     10.54969        -0.004406     -0.002990      0.005215
     -1.48177      2.86788     15.59306        -0.001947     -0.000262      0.000673
 -----------------------------------------------------------------------------------
    total drift:                               -0.000362      0.012396      0.016661
```

The levels, in eV, are:

```
on the mesh  k = 0.0000 0.0000 0.0000  spin 2  highest filled 4.0635  lowest empty 5.6627
on the mesh  k = 0.0000 0.0000 0.0000  spin 1  highest filled 2.9545  lowest empty 5.5426
```

The gap is 5.5426 − 4.0635 = 1.4791 eV.

The table follows the longest of each kind of bond that the unstrained crystal has, which are the contacts within 1.2 times an atom's nearest distance and under 1 Å longer than the sum of the covalent radii, or else under 1.1 times that sum, counting only a cation's distances to anions. Together, the steps are:

| strain (%) | stress (GPa) | energy (meV/atom) | volume (Å³/atom) | space group | gap on the mesh (eV) | cell's moment (μB) | largest atom's moment (μB) | longest Fe–F (Å) | longest Fe–O (Å) | longest Ni–F (Å) | longest Ni–O (Å) |
| --- | --- | --- | --- | --- | --- | --- | --- | --- | --- | --- | --- |
| 0.00 | 0.120 | 0.00 | 11.443 | P1 | 1.573 | 56.00 | 3.47 | 2.309 | 2.226 | 2.140 | 2.112 |
| 4.00 | 2.494 | 3.31 | 11.593 | P1 | 1.499 | 56.00 | 3.47 | 2.318 | 2.251 | 2.154 | 2.127 |
| 8.16 | 5.257 | 13.94 | 11.720 | P1 | 1.470 | 56.00 | 3.46 | 2.344 | 2.268 | 2.171 | 2.141 |
| 12.49 | 8.559 | 34.45 | 11.835 | P1 | 1.479 | 56.00 | 3.46 | 2.356 | 2.228 | 2.191 | 2.153 |

In the relaxed steps the other five stresses stay within 0.017 GPa of the unstrained cell's. The first step's rise in stress over its strain is 59.3 GPa. The work of a step is the mean of stress times volume at its two ends, times its logarithmic strain, summed over the components. Up to step 3 that comes to 33.7 meV per atom, against a rise in energy of 34.5.

The stress was at its highest in the last relaxed step, and the steps ended there, so that stress, 8.56 GPa at a strain of 12.5%, is only a lower bound on this path's strength.

### The shear on (0 0 1) along [−1 0 0]

In Cartesian axes the plane's normal is (0.00, 0.00, -1.00), and the side that it faces slides along (-0.43, 0.90, 0.00). Each step adds a strain of 5.3% to the last cell.

Step 1:

```
point 1
DAV:  68    -0.446744966428E+03    0.53202E-06   -0.84380E-06 12624   0.656E-02
   1 F= -.44674497E+03 E0= -.44674497E+03  d E =-.920072E-27  mag=    56.0000
  in kB     -21.34915   -21.11221   -22.36287     0.05874    21.23735   -10.92391
  largest force 87.8 meV/Å
point 2
DAV:  31    -0.446755952349E+03   -0.14258E-05   -0.34398E-06 10472   0.286E-02
   1 F= -.44675595E+03 E0= -.44675595E+03  d E =-.257829E-30  mag=    56.0000
  in kB     -22.14197   -22.32907   -21.77039     0.12861    22.97375   -11.51225
  largest force 63.1 meV/Å
point 3
DAV:  28    -0.446759776324E+03   -0.10762E-05   -0.11419E-05 12848   0.300E-02
   1 F= -.44675978E+03 E0= -.44675978E+03  d E =-.148928E-23  mag=    56.0000
  in kB     -21.50287   -22.06353   -21.08487     0.14122    22.67861   -11.25748
  largest force 57.8 meV/Å
point 4
DAV:  80    -0.446759769510E+03   -0.11929E-05   -0.37675E-06  9976   0.377E-02
   1 F= -.44675977E+03 E0= -.44675977E+03  d E =-.310950E-20  mag=    56.0000
  in kB     -21.53147   -22.11718   -21.11930     0.16298    22.66102   -11.26583
  largest force 59.7 meV/Å
point 5
DAV:  31    -0.446762447108E+03   -0.23751E-05   -0.11223E-06  8424   0.320E-02
   1 F= -.44676245E+03 E0= -.44676245E+03  d E =-.124538E-29  mag=    56.0000
  in kB     -21.92928   -22.01584   -21.63612     0.30996    21.99894   -10.86224
  largest force 36.2 meV/Å
point 6
DAV:  27    -0.446764518605E+03   -0.50833E-06   -0.92608E-06 12992   0.320E-02
   1 F= -.44676452E+03 E0= -.44676452E+03  d E =-.356986E-24  mag=    56.0000
  in kB     -21.86498   -21.61712   -21.32114     0.08415    21.86560   -10.49339
  largest force 17.9 meV/Å
point 7
DAV:  22    -0.446764433352E+03    0.41386E-07   -0.81454E-06 10672   0.730E-02
   1 F= -.44676443E+03 E0= -.44676443E+03  d E =-.584346E-24  mag=    56.0000
  in kB     -22.03150   -21.72056   -21.49353     0.03644    22.07527   -10.44037
  largest force 15.6 meV/Å
point 8
DAV:  11    -0.446764695175E+03   -0.10694E-05   -0.67755E-06 11832   0.400E-02
   1 F= -.44676470E+03 E0= -.44676470E+03  d E =-.243151E-22  mag=    56.0000
  in kB     -21.95397   -21.93608   -21.62437     0.18071    21.83238   -10.55479
  largest force 17.8 meV/Å
point 9
DAV:   9    -0.446764487257E+03    0.11436E-05   -0.18222E-05 16344   0.583E-02
   1 F= -.44676449E+03 E0= -.44676449E+03  d E =-.391154E-21  mag=    56.0000
  in kB     -21.62526   -21.38600   -21.23140     0.09065    22.04972   -10.45933
  largest force 14.8 meV/Å
point 10
DAV:   9    -0.446764657081E+03   -0.81403E-06   -0.17073E-06  9680   0.453E-02
   1 F= -.44676466E+03 E0= -.44676466E+03  d E =-.129025E-19  mag=    56.0000
  in kB     -21.95100   -21.86728   -21.64708     0.17425    21.91864   -10.46979
  largest force 34.0 meV/Å
point 11
DAV:  87    -0.446764492726E+03   -0.19782E-05   -0.91716E-06 13200   0.495E-02
   1 F= -.44676449E+03 E0= -.44676449E+03  d E =-.219706E-28  mag=    56.0000
  in kB     -22.03923   -21.79480   -21.58935     0.11495    22.01641   -10.49027
  largest force 7.1 meV/Å
```

The last point's cell, positions and forces are:

```
  volume of cell :      572.51
      direct lattice vectors                 reciprocal lattice vectors
     5.840053500  0.007563800 -0.069010000     0.171351796  0.081310964  0.019108462
    -2.499843600  5.268905300 -0.003510400    -0.000003239  0.189804886  0.020529324
    -1.120756500 -2.013973600 18.620116200     0.000635065  0.000337139  0.053780048

 POSITION                                       TOTAL-FORCE (eV/Angst)
 -----------------------------------------------------------------------------------
      0.98753      0.68829     10.49585         0.002978      0.002020     -0.002784
      1.25229      2.46573      8.11258         0.000510     -0.000034     -0.001797
      2.70263      3.33926     10.43605         0.002925      0.001902     -0.006046
     -0.48533     -0.26312      8.14900         0.001776      0.000377     -0.000948
      3.70337     -0.55363      5.49068         0.001221     -0.002398     -0.001314
      0.99416      3.08081      3.22940         0.000551      0.001944      0.002075
      2.34092     -0.13420      8.25940        -0.001025      0.000258     -0.000758
      3.99461     -1.24045     12.75892        -0.003173     -0.003884     -0.005066
      3.89955     -1.39513     17.26739         0.002683     -0.000152      0.002736
      1.15817      4.76907      0.97046        -0.000918     -0.001036      0.004326
     -1.73643      4.59338      5.72548        -0.002727     -0.001221      0.002447
      0.99647     -1.36494     12.98684         0.001457      0.000389     -0.004626
      1.32073      0.23106     15.32386        -0.002625     -0.000385     -0.002665
     -1.78135      4.68763      1.27926         0.000964      0.000206      0.005013
      2.20680      0.39389      3.46335         0.000904     -0.003977      0.001402
     -0.11177      3.32805     10.38196        -0.001355      0.001881     -0.002466
      0.04270      2.91611     14.99924        -0.002418     -0.001036     -0.000082
      0.94058     -1.53494     17.64489        -0.001769     -0.000669      0.003018
     -0.51215      1.95777      5.52552        -0.000716      0.001217      0.002195
      5.10184      0.35858      3.18939        -0.000304     -0.001267      0.003940
     -1.81640      2.45695      8.29182         0.000647      0.000998      0.001114
     -0.20600      1.30288     12.82673        -0.001966     -0.000643     -0.001218
     -0.21773      1.22585     17.33218        -0.001804      0.001205      0.000134
     -0.42922      2.19965      0.97923         0.001293      0.001338      0.003369
      2.41671      1.94600      5.68214        -0.001444      0.000347      0.001792
      2.74537      1.34642     13.00250         0.000836     -0.002596     -0.006153
     -2.87470      2.92008     15.30391         0.002288     -0.002248     -0.000123
      2.42463      2.18249      1.20612        -0.002510      0.000047      0.002889
      3.81952      2.93466      3.44353         0.000435      0.001824      0.004335
      4.01763      0.58596     10.39348        -0.001609      0.000918     -0.003041
     -1.58530      0.39517     15.06353         0.000951      0.000289     -0.002809
      2.72611      1.20139     17.55553         0.002737      0.001049     -0.000567
      1.35010      2.25743     11.76601         0.002173      0.001489      0.002296
      1.38273      2.05743     16.28761         0.001123     -0.000005     -0.000006
      0.84704      1.25146      2.23777        -0.000644     -0.000023     -0.001880
     -0.38335      3.79614      4.47994        -0.000064      0.000398     -0.002474
      0.84636      0.99309      6.82697        -0.001545      0.000289     -0.000614
      2.61261     -0.47950     14.00618         0.001174     -0.000152      0.000874
     -0.27973      1.51390      9.17257         0.000167     -0.000903      0.001438
     -0.31313     -0.56974     16.33620         0.000986     -0.000335      0.000204
      2.49966      3.62063      6.72331        -0.001188      0.000442     -0.001310
      3.73428      1.35073     -0.03548         0.000608     -0.000222     -0.001036
      1.36637      4.17071      9.20358        -0.000691      0.000315      0.000669
     -1.64255      4.20669      9.40824        -0.000021      0.001576      0.000348
     -0.41623      3.97523      0.00021         0.000149     -0.001010     -0.000336
     -0.32379     -0.38826     11.79068         0.000644      0.001512      0.000515
      2.51473      3.89773      2.20932        -0.000418     -0.000066     -0.000461
      3.78461      1.16926      4.44775        -0.001317     -0.001264     -0.001640
      2.54190      1.58488      9.40052        -0.000035     -0.001708      0.000929
     -1.55045      2.14802     14.03807         0.000107      0.003006      0.004164
 -----------------------------------------------------------------------------------
    total drift:                                0.004278      0.008986      0.004018
```

The levels, in eV, are:

```
on the mesh  k = 0.0000 0.0000 0.0000  spin 2  highest filled 4.4484  lowest empty 6.0609
on the mesh  k = 0.0000 0.0000 0.0000  spin 1  highest filled 3.3117  lowest empty 6.0153
```

The gap is 6.0153 − 4.4484 = 1.5669 eV.

Step 2:

```
point 1
DAV:  80    -0.446043836833E+03   -0.24813E-05   -0.55667E-06 10360   0.380E-02
   1 F= -.44604384E+03 E0= -.44604384E+03  d E =-.962912E-19  mag=    56.0000
  in kB     -21.61019   -20.85460   -22.72453    -0.81925    32.67784   -17.37558
  largest force 222.4 meV/Å
point 2
DAV:  28    -0.446086839424E+03   -0.23949E-05   -0.23043E-05 15024   0.412E-02
   1 F= -.44608684E+03 E0= -.44608684E+03  d E =-.105627E-15  mag=    56.0000
  in kB     -22.43274   -22.15850   -22.37278    -0.26041    37.49724   -18.37149
  largest force 210.0 meV/Å
point 3
DAV:  82    -0.446086838107E+03   -0.16371E-05   -0.12930E-05 13200   0.337E-02
   1 F= -.44608684E+03 E0= -.44608684E+03  d E =-.138450E-24  mag=    55.9999
  in kB     -22.30509   -21.99069   -22.22046    -0.24899    37.53376   -18.39589
  largest force 210.5 meV/Å
point 4
DAV:  25    -0.446103692949E+03   -0.99967E-06   -0.18169E-05 13440   0.895E-02
   1 F= -.44610369E+03 E0= -.44610369E+03  d E =-.391592E-24  mag=    56.0000
  in kB     -22.05036   -22.01352   -21.69348    -0.08118    39.38816   -18.98433
  largest force 44.9 meV/Å
point 5
DAV:  26    -0.446104056982E+03   -0.22257E-05   -0.63794E-06 10540   0.583E-02
   1 F= -.44610406E+03 E0= -.44610406E+03  d E =-.323178E-22  mag=    56.0000
  in kB     -21.84073   -21.78045   -21.40822     0.13840    39.99896   -19.04811
  largest force 19.8 meV/Å
point 6
DAV:  18    -0.446105286383E+03   -0.63555E-06   -0.55835E-06 12230   0.300E-02
   1 F= -.44610529E+03 E0= -.44610529E+03  d E =-.170680E-22  mag=    56.0000
  in kB     -21.72369   -21.53809   -21.28711     0.09463    39.47232   -18.89088
  largest force 9.9 meV/Å
```

The last point's cell, positions and forces are:

```
  volume of cell :      573.19
      direct lattice vectors                 reciprocal lattice vectors
     5.806632312  0.022623164 -0.087462030     0.172194545  0.081256429  0.019536354
    -2.474836352  5.245443897 -0.003722190    -0.000295846  0.190523085  0.029639920
    -0.752994870 -2.928776809 18.818432433     0.000800246  0.000415338  0.053236050

 POSITION                                       TOTAL-FORCE (eV/Angst)
 -----------------------------------------------------------------------------------
      1.24003      0.16649     10.58419         0.000634      0.000160     -0.003598
      1.41904      2.03273      8.21272         0.001933      0.005436      0.002188
      2.94640      2.81896     10.50237         0.002893     -0.001594     -0.004805
     -0.31278     -0.68966      8.26592        -0.003966      0.004268     -0.000562
      3.68603     -0.71112      5.53914         0.001092      0.002057      0.000610
      1.01268      2.97576      3.25312        -0.001355      0.001246      0.003450
      2.53727     -0.60918      8.32352        -0.000875     -0.000070     -0.001042
      4.34888     -1.90695     12.90030         0.004061     -0.001416     -0.001582
      4.25464     -2.24070     17.44875        -0.002019     -0.000597      0.002633
      1.15654      4.73846      0.98006        -0.000610      0.000006      0.004651
      0.70065     -0.87608      5.72943         0.002132     -0.004080     -0.002684
     -1.14551      3.15913     13.11954         0.000397     -0.000137     -0.002795
      1.63572     -0.58076     15.47522        -0.000206      0.001430     -0.000433
     -1.79099      4.60900      1.28041        -0.000817      0.000856      0.003937
      2.19075      0.24937      3.46709        -0.001149      0.000554      0.000953
      0.11042      2.84054     10.50799        -0.000328     -0.001460     -0.001234
      0.40480      2.15422     15.17732        -0.000865     -0.000101     -0.000148
      1.27402     -2.43590     17.82590         0.004237     -0.004212      0.004633
     -0.50529      1.78191      5.59236         0.000696      0.001698     -0.000696
      5.09922      0.26708      3.21763        -0.000023      0.000245      0.002652
     -1.58269      1.96450      8.36519         0.000862     -0.001167      0.000957
      0.19910      0.60337     13.00856        -0.000186     -0.002704     -0.001939
      0.16165      0.35971     17.52201        -0.002654     -0.004357     -0.000386
     -0.41931      2.16985      0.98770         0.000304     -0.000251      0.003329
      2.34514      1.75031      5.66230         0.001191     -0.000947      0.000427
      3.07423      0.62229     13.13094         0.000785      0.001443     -0.002929
     -2.52862      2.09519     15.46142         0.003067      0.004810      0.004277
      2.38193      2.12462      1.19714        -0.002155     -0.000292      0.003944
      3.80180      2.78597      3.43758        -0.001731      0.000818      0.002360
      4.20605      0.12897     10.50040         0.001060     -0.001820     -0.000738
     -1.21290     -0.37507     15.23388        -0.004605      0.004663     -0.001494
      3.05670      0.29739     17.71779         0.001954     -0.000974      0.002799
      1.71934      1.60937     11.88914        -0.003734      0.004769     -0.003237
      1.73021      1.21723     16.45292         0.000346     -0.000042      0.000148
      0.84034      1.17132      2.25233         0.000933      0.000064      0.000464
     -0.37720      3.62359      4.51167         0.002478      0.005231     -0.005703
      0.84805      0.72462      6.87107        -0.007514     -0.006102      0.001900
      2.94738     -1.21323     14.15193         0.003113     -0.004483      0.003703
     -0.07718      1.05041      9.35231        -0.007392      0.003300      0.001310
      0.03960     -1.40611     16.51463        -0.000069      0.000999      0.000470
      2.47558      3.36019      6.76267         0.002802     -0.008857     -0.003088
      3.70460      1.35028     -0.04827        -0.001109     -0.001315      0.000390
      1.56952      3.69838      9.34996        -0.000143     -0.000423     -0.002078
     -1.40229      3.70395      9.44314         0.002166      0.000733      0.000285
     -0.41946      3.95685     -0.00303        -0.001392     -0.001100     -0.001912
      0.04123     -1.02981     11.92956         0.003616      0.001090     -0.000753
      2.50405      3.81238      2.21569         0.003607      0.001301     -0.006531
      3.76147      1.02035      4.47112         0.000738      0.000322     -0.000491
      2.75228      1.10152      9.41917        -0.001038      0.001122      0.000546
     -1.18014      1.38955     14.19875        -0.001163     -0.000124     -0.002160
 -----------------------------------------------------------------------------------
    total drift:                                0.010504      0.018970     -0.016546
```

The levels, in eV, are:

```
on the mesh  k = 0.0000 0.0000 0.0000  spin 2  highest filled 4.3887  lowest empty 5.8809
```

The gap is 5.8809 − 4.3887 = 1.4922 eV.

Step 3:

```
point 1
DAV:  95    -0.444857708250E+03    0.23615E-05   -0.20677E-05 14304   0.302E-02
   1 F= -.44485771E+03 E0= -.44485771E+03  d E =-.217350E-32  mag=    55.9998
  in kB     -21.15308   -14.83966    -4.66675     4.28897    76.24430   -42.32055
  largest force 360.7 meV/Å
point 2
DAV:  54    -0.445084587173E+03   -0.12684E-04   -0.22112E-05 12165   0.741E-02
   1 F= -.44508459E+03 E0= -.44508459E+03  d E =-.251431E-13  mag=    55.9996
  in kB     -15.60283   -18.40208   -13.47622    -2.47926    53.19287   -28.44032
  largest force 330.4 meV/Å
point 3
DAV:  32    -0.445170517136E+03   -0.12808E-05   -0.39361E-06 11190   0.323E-02
   1 F= -.44517052E+03 E0= -.44517052E+03  d E =-.896440E-67  mag=    56.0000
  in kB     -25.42207   -25.44661   -24.74359     0.36409    46.98630   -22.34654
  largest force 148.4 meV/Å
point 4
DAV:  41    -0.445184936716E+03    0.22065E-05   -0.13622E-05 15780   0.619E-02
   1 F= -.44518494E+03 E0= -.44518494E+03  d E =-.223108E-44  mag=    56.0000
  in kB     -22.98052   -22.60809   -23.18592     0.36998    44.42638   -20.86593
  largest force 72.9 meV/Å
point 5
DAV:  40    -0.445187045234E+03   -0.18487E-06   -0.11685E-05 14085   0.446E-02
   1 F= -.44518705E+03 E0= -.44518705E+03  d E =-.379552E-46  mag=    56.0000
  in kB     -22.25530   -21.01531   -21.50548     0.41378    44.36137   -21.11213
  largest force 37.9 meV/Å
point 6
DAV:  26    -0.445188728165E+03   -0.19272E-05   -0.93846E-06 14535   0.207E-02
   1 F= -.44518873E+03 E0= -.44518873E+03  d E =-.214686E-46  mag=    56.0000
  in kB     -21.49558   -20.75153   -20.82929     0.27370    45.17139   -21.64596
  largest force 21.5 meV/Å
point 7
DAV:  16    -0.445188192527E+03   -0.24246E-05   -0.47934E-06 13650   0.270E-02
   1 F= -.44518819E+03 E0= -.44518819E+03  d E =-.985018E-44  mag=    56.0000
  in kB     -22.00130   -21.51545   -21.53689     0.17617    44.77885   -21.48026
  largest force 27.3 meV/Å
point 8
DAV:  10    -0.445188490122E+03   -0.23921E-05   -0.12741E-05 15930   0.421E-02
   1 F= -.44518849E+03 E0= -.44518849E+03  d E =-.184145E-44  mag=    56.0000
  in kB     -22.40854   -21.92132   -21.83998     0.21504    44.80833   -21.44652
  largest force 12.6 meV/Å
point 9
DAV:  11    -0.445188407297E+03   -0.23926E-05   -0.42346E-06 11265   0.317E-02
   1 F= -.44518841E+03 E0= -.44518841E+03  d E =-.402972E-44  mag=    56.0000
  in kB     -22.04215   -21.53243   -21.55212     0.19479    44.85271   -21.49429
  largest force 13.4 meV/Å
point 10
DAV:   9    -0.445188760368E+03   -0.31089E-06   -0.14162E-05 15540   0.541E-02
   1 F= -.44518876E+03 E0= -.44518876E+03  d E =-.101163E-45  mag=    56.0000
  in kB     -21.90287   -21.35517   -21.25766     0.30900    44.97082   -21.50992
  largest force 61.7 meV/Å
point 11
DAV:  11    -0.445188692009E+03   -0.22144E-05   -0.42753E-06 11130   0.246E-02
   1 F= -.44518869E+03 E0= -.44518869E+03  d E =-.925248E-45  mag=    56.0000
  in kB     -22.15784   -21.56051   -21.56800     0.23241    44.88716   -21.50115
  largest force 16.0 meV/Å
```

The last point's cell, positions and forces are:

```
  volume of cell :      575.29
      direct lattice vectors                 reciprocal lattice vectors
     5.795411179  0.019639672 -0.072405281     0.172507316  0.081721175  0.018725216
    -2.476558954  5.228652162 -0.003581220    -0.000170549  0.191199269  0.038211173
    -0.263242713 -3.793955954 18.982843126     0.000657954  0.000347776  0.052757779

 POSITION                                       TOTAL-FORCE (eV/Angst)
 -----------------------------------------------------------------------------------
      1.50369     -0.30979     10.66034         0.000849      0.003286      0.003468
      1.59376      1.65619      8.30492         0.002035      0.003321     -0.001421
      3.19774      2.33697     10.58018         0.004430      0.002444      0.000109
     -0.13306     -1.05464      8.35933         0.000065      0.003151      0.002188
      3.66226     -0.81373      5.59885        -0.001882     -0.001121     -0.000056
      1.00513      2.89718      3.28768        -0.001891     -0.004701      0.002250
      2.77437     -1.04360      8.37061        -0.000417      0.002342      0.002207
      2.43629      2.55894     13.10609        -0.003674      0.005936     -0.010431
      4.77170     -3.10254     17.65288         0.004087     -0.004409      0.004417
      1.15349      4.68165      1.00801        -0.003461     -0.003586      0.004329
      0.64526     -0.97166      5.72077        -0.000881     -0.007549      0.003912
     -0.61014      2.35469     13.23648         0.001714      0.004918     -0.004504
      2.10607     -1.39287     15.60000        -0.002614      0.006661     -0.004416
     -1.80620      4.54534      1.28829        -0.002782     -0.005215      0.000974
      2.17854      0.15275      3.47782        -0.004898     -0.000652      0.006076
      0.28582      2.44352     10.59014         0.000209      0.000477      0.001450
      0.91186      1.35764     15.36712         0.001290      0.007677     -0.004619
      1.79232     -3.34496     17.99840        -0.005777      0.008643     -0.009773
     -0.53894      1.67987      5.64091         0.004426     -0.004959     -0.002437
      5.09256      0.19212      3.26737        -0.003025     -0.005021      0.001090
     -1.32577      1.53366      8.40303         0.001854      0.001925     -0.001519
      0.78442     -0.18715     13.21915         0.002664      0.005633     -0.004885
      0.66961     -0.53797     17.69827         0.002587      0.008299      0.003388
     -0.42401      2.13283      1.00824        -0.001832     -0.004342      0.004871
      2.27235      1.64596      5.64838         0.004881     -0.005770      0.005814
      3.59128     -0.14824     13.26093        -0.001036      0.006810     -0.008998
     -2.02683      1.30758     15.60123         0.000505     -0.008167     -0.000891
      2.35772      2.06757      1.21117        -0.002029     -0.006404      0.003442
      3.78423      2.68139      3.46173        -0.003893     -0.003422      0.002796
      4.35695     -0.24806     10.56484         0.000361     -0.000559      0.000389
     -0.73961     -1.13307     15.39746         0.009015     -0.008391      0.006117
      3.53706     -0.59087     17.88045         0.001041     -0.007156      0.000417
      2.25386      0.88874     12.02976        -0.002887      0.004824      0.000257
      2.23184      0.37059     16.62129         0.000266     -0.000368     -0.000723
      0.82912      1.10861      2.27508        -0.000976     -0.002633      0.001060
     -0.39629      3.51816      4.54468        -0.001554     -0.001992      0.001702
      0.81618      0.58818      6.89528         0.001211     -0.000594      0.002460
      3.45860     -1.99079     14.30939         0.002533      0.000742     -0.001867
      0.14188      0.63625      9.54098         0.000271      0.004102     -0.001106
      0.53985     -2.24186     16.67693        -0.000539      0.000468     -0.001216
      2.46008      3.19539      6.81027        -0.001109     -0.003508      0.000243
      3.69588      1.31526     -0.02703        -0.000505     -0.000888      0.000546
      1.77991      3.27733      9.49627         0.001594      0.002574     -0.002313
     -1.18771      3.27412      9.43911        -0.000083     -0.001276      0.002326
     -0.42229      3.91693      0.01162         0.000050     -0.004410      0.001554
      0.58154     -1.75440     12.07750        -0.001283      0.002753     -0.002430
      2.49079      3.73683      2.24929        -0.001082     -0.001660      0.000784
      3.73213      0.91642      4.50969        -0.001260     -0.001045      0.003911
      2.96290      0.68250      9.40613         0.003130      0.000994     -0.000159
     -0.65133      0.59624     14.34762         0.000306      0.011819     -0.010783
 -----------------------------------------------------------------------------------
    total drift:                                0.019787     -0.035433      0.041693
```

The levels, in eV, are:

```
on the mesh  k = 0.5000 0.0000 0.0000  spin 2  highest filled 4.3627  lowest empty 5.6023
on the mesh  k = 0.0000 0.0000 0.0000  spin 2  highest filled 4.2319  lowest empty 5.5723
```

The gap is 5.5723 − 4.3627 = 1.2096 eV.

The table follows the longest of each kind of bond that the unstrained crystal has, which are the contacts within 1.2 times an atom's nearest distance and under 1 Å longer than the sum of the covalent radii, or else under 1.1 times that sum, counting only a cation's distances to anions. Together, the steps are:

| strain (%) | stress (GPa) | energy (meV/atom) | volume (Å³/atom) | space group | gap on the mesh (eV) | cell's moment (μB) | largest atom's moment (μB) | longest Fe–F (Å) | longest Fe–O (Å) | longest Ni–F (Å) | longest Ni–O (Å) |
| --- | --- | --- | --- | --- | --- | --- | --- | --- | --- | --- | --- |
| 0.00 | -0.008 | 0.00 | 11.443 | P1 | 1.573 | 56.00 | 3.47 | 2.309 | 2.226 | 2.140 | 2.112 |
| 5.31 | 2.439 | 4.66 | 11.450 | P1 | 1.567 | 56.00 | 3.45 | 2.431 | 2.258 | 2.224 | 2.134 |
| 10.62 | 4.376 | 17.84 | 11.464 | P1 | 1.492 | 56.00 | 3.43 | 2.690 | 2.301 | 2.406 | 2.163 |
| 16.01 | 4.977 | 36.18 | 11.506 | P1 | 1.210 | 56.00 | 3.42 | 3.008 | 2.397 | 2.892 | 2.224 |

In the relaxed steps the other five stresses stay within 0.025 GPa of the unstrained cell's. The first step's rise in stress over its strain is 46.1 GPa. The work of a step is the mean of stress times volume at its two ends, times its logarithmic strain, summed over the components. Up to step 3 that comes to 35.3 meV per atom, against a rise in energy of 36.2.

The stress was at its highest in the last relaxed step, and the next step did not finish, so that stress, 4.98 GPa at a strain of 16.0%, is only a lower bound on this path's strength.

### All the loads

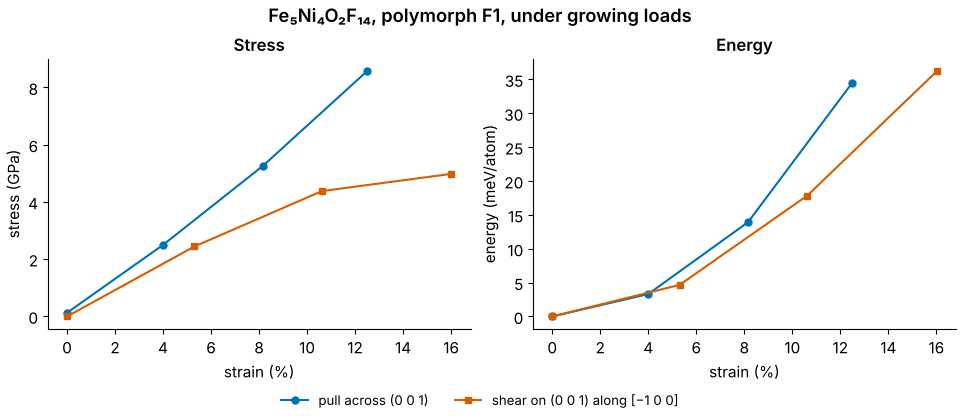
The stress (left) and the energy (right) of polymorph F1 along each load, with the other strains and the atoms relaxed at every step. A curve that ends without a peak gives only a lower bound on its strength.

No elastic tensor was obtained for this structure, so its mechanical stability is untested. These strengths are for a perfect crystal at 0 K, with its symmetry kept, and along these loads alone. The weakest direction may be another, and vibrations and flaws would lower them all. Their ranges come from the steps' size alone, and leave out the k-mesh and the functional's error.

## Vibrations at the zone centre, in DFT: polymorph F1 of Fe5Ni4O2F14

Polymorph F1 of Fe5Ni4O2F14 has several orderings, and each that is calculated stands for those nearest to it. At 300 K, ordering F1-420 (P1) stands for 56% and ordering F1-718 (P1) stands for 44% of the polymorph.

### Ordering F1-420 (P1)

#### The relaxed cell

A calculation with spin can converge on a state that isn't the lowest. With a U, here 2.67 eV on Fe and 3.56 eV on Ni, several fillings of a partly filled shell can each be self-consistent too. So a single point in r²SCAN+rVV10+U came before the relaxation, on a coarse k-mesh and with scf.lower_state_search set to standard. At that setting our DFT code can try other magnetic orders of the same cell and keep a lower one. It doesn't always try any, and no setting proves that a state is the lowest.

That run ended at an energy of -116546.7785 eV, with a net moment of 24.00 μB in its cell. The relaxed cell has a net moment of 24.00 μB, with opposed moments (10 Fe up, 8 Ni down).

Frequencies are curvatures of the energy at its minimum, and a low one moves a lot with a small error in the structure. So the cell and the atoms were relaxed again with the settings that give the forces: r²SCAN+rVV10 with a Hubbard U of 2.67 eV on Fe and 3.56 eV on Ni in our DFT code, with projector-augmented waves up to 500 eV and a mesh of 5×5×2 k-points through Γ. All the runs here are without spin–orbit coupling. Our DFT code's steps follow, between which the energy can also shift slightly as the basis follows the cell. The aim was forces under 0.004 eV/Å and stresses under 0.01 GPa.

| Step | Energy above the lowest (meV/atom) | Largest force component (eV/Å) | Pressure (GPa) |
| --- | --- | --- | --- |
| 1 | 5.948 | 1.1864 | 1.801 |
| 2 | 3.070 | 0.8722 | 0.843 |
| 3 | 0.833 | 0.3080 | 0.190 |
| 4 | 0.517 | 0.3674 | 0.000 |
| 5 | 0.267 | 0.0372 | 0.059 |
| 6 | 0.253 | 0.0052 | 0.002 |
| 7 | 0.253 | 0.0024 | 0.002 |
| 8 | 0.000 | 0.0024 | -0.001 |

The volume went from 11.325 to 11.494 Å³ per atom. The total energy at rest is -2330.9415 eV per atom, which compares only with runs of the same build and settings and the same U. The space group is P1 and the point group 1. The gap on this mesh is 2.42 eV. The primitive cell that it returned, averaged over that symmetry, has these vectors, as rows in Å. They fix the Cartesian axes x, y and z of every tensor below:

```
 5.8793  -0.0193  -0.0170
-2.5410   5.2907  -0.0027
-1.3801  -1.0442  18.5106
```

| Atom | Fractional coordinates in the primitive cell | Moment (μB) |
| --- | --- | --- |
| F1 | 0.69601 0.99551 0.29747 | 0.02 |
| F2 | 0.48270 0.64320 0.17602 | 0.03 |
| F3 | 0.54585 0.14768 0.44574 | -0.06 |
| F4 | 0.82471 0.03622 0.69054 | 0.03 |
| F5 | 0.88125 0.09076 0.93070 | 0.08 |
| F6 | 0.60421 0.92153 0.05450 | -0.03 |
| F7 | 0.20316 0.98524 0.30997 | 0.08 |
| F8 | 0.31080 0.02137 0.69826 | -0.03 |
| F9 | 0.54408 0.36985 0.82425 | 0.08 |
| F10 | 0.10848 0.92035 0.06886 | -0.03 |
| F11 | 0.48528 0.14791 0.18837 | 0.03 |
| F12 | 0.43827 0.83449 0.55845 | -0.01 |
| F13 | 0.52317 0.85985 0.80720 | 0.03 |
| F14 | 0.38110 0.07931 0.94844 | 0.03 |
| F15 | 0.17728 0.47059 0.29727 | 0.02 |
| F16 | 0.96189 0.12610 0.17459 | -0.03 |
| F17 | 0.04275 0.64132 0.44749 | 0.00 |
| F18 | 0.30829 0.52202 0.68668 | -0.02 |
| F19 | 0.39131 0.58913 0.93292 | 0.02 |
| F20 | 0.12289 0.43573 0.05387 | 0.03 |
| F21 | 0.69851 0.48240 0.30970 | 0.03 |
| F22 | 0.83163 0.53610 0.70075 | 0.02 |
| F23 | 0.04231 0.87694 0.82208 | 0.02 |
| F24 | 0.62603 0.44275 0.06726 | 0.03 |
| F25 | 0.96839 0.62931 0.18885 | -0.03 |
| F26 | 0.92034 0.30935 0.56066 | -0.04 |
| F27 | 0.04597 0.38799 0.80935 | 0.03 |
| F28 | 0.90876 0.59858 0.94628 | 0.03 |
| Ni1 | 0.74182 0.97409 0.49466 | -1.70 |
| Ni2 | 0.23145 0.99011 0.50839 | -1.69 |
| Ni3 | 0.25513 0.75673 0.00102 | -1.76 |
| Ni4 | 0.12792 0.17119 0.63371 | -1.75 |
| Ni5 | 0.79325 0.78224 0.12166 | -1.77 |
| Ni6 | 0.83305 0.30770 0.24208 | -1.76 |
| Ni7 | 0.73334 0.48938 0.50975 | -1.72 |
| Ni8 | 0.17434 0.70409 0.75411 | -1.76 |
| Fe1 | 0.63076 0.67635 0.63436 | 3.45 |
| Fe2 | 0.71629 0.73074 0.87752 | 3.47 |
| Fe3 | 0.29284 0.28098 0.12148 | 3.46 |
| Fe4 | 0.33455 0.80605 0.24226 | 3.46 |
| Fe5 | 0.36723 0.32399 0.36781 | 3.42 |
| Fe6 | 0.67560 0.20314 0.75483 | 3.45 |
| Fe7 | 0.24330 0.47072 0.49258 | 3.41 |
| Fe8 | 0.21374 0.23227 0.87787 | 3.46 |
| Fe9 | 0.86350 0.82053 0.36456 | 3.42 |
| Fe10 | 0.75232 0.25894 0.00088 | 3.46 |
| O1 | 0.41092 0.33360 0.56527 | -0.01 |
| O2 | 0.56716 0.63174 0.43623 | 0.03 |
| O3 | 0.91708 0.83800 0.56668 | -0.11 |
| O4 | 0.04896 0.11572 0.43607 | 0.03 |

The spins are collinear and not all parallel, with 24.0 μB in the cell: opposed moments (10 Fe up, 8 Ni down); the magnetic calculations found this polymorph's lowest order in another arrangement of its atoms, so it isn't used here.

The U is the same as in the magnetic calculations, where it is calculated by linear response. A U belongs to its program's projectors, so this one is our DFT code's alone.

The tensors are averaged over the crystal's symmetry without its spins, which this order may break slightly.

#### Displaced cells and force constants

Each atom that symmetry doesn't relate to an earlier one was moved by 0.015 Å, in as many directions as its site's symmetry needs, and in both senses unless symmetry turns one into the other. That takes 300 cells, where there would be 300 without symmetry. Runs that left the spin state of the relaxed cell were repeated with whole bands and the net moment held, and only runs in that state are used. As that happened often, the later runs for forces were held so from the start. Our DFT code returned these energies in eV (at zero smearing) and forces along x, y and z in eV/Å, with the shifts in Å:

```
at rest; energy -116547.077179
F1 0.00053 -0.00037 0.00083
F2 -0.00022 -0.00014 0.00012
F3 0.00061 -0.00125 -0.00025
F4 -0.00024 0.00033 -0.00014
F5 0.00060 0.00009 0.00042
F6 -0.00003 0.00007 0.00004
F7 0.00085 0.00182 0.00041
F8 0.00030 0.00028 0.00005
F9 0.00016 -0.00014 -0.00003
F10 0.00016 0.00007 -0.00019
F11 0.00004 -0.00022 -0.00017
F12 -0.00033 -0.00074 0.00122
F13 -0.00020 0.00018 0.00010
F14 -0.00009 0.00042 0.00006
F15 -0.00043 -0.00073 0.00039
F16 0.00008 0.00009 0.00038
F17 0.00056 0.00009 0.00083
F18 0.00009 0.00007 0.00018
F19 0.00009 -0.00007 -0.00003
F20 0.00019 -0.00009 0.00030
F21 0.00031 0.00000 -0.00002
F22 -0.00037 -0.00030 0.00014
F23 0.00013 -0.00018 0.00009
F24 -0.00001 -0.00060 0.00009
F25 -0.00043 -0.00036 -0.00031
F26 0.00007 0.00117 -0.00011
F27 -0.00046 0.00042 -0.00019
F28 -0.00011 -0.00009 0.00005
Ni1 -0.00010 0.00116 -0.00133
Ni2 0.00128 0.00042 -0.00201
Ni3 -0.00009 0.00013 -0.00007
Ni4 -0.00021 -0.00045 -0.00008
Ni5 -0.00012 -0.00019 0.00021
Ni6 0.00026 -0.00002 -0.00003
Ni7 0.00035 0.00024 -0.00139
Ni8 -0.00022 0.00036 -0.00071
Fe1 0.00035 0.00019 -0.00140
Fe2 0.00017 -0.00014 -0.00005
Fe3 -0.00002 0.00012 -0.00047
Fe4 -0.00048 0.00061 -0.00057
Fe5 0.00003 -0.00182 0.00057
Fe6 -0.00021 -0.00026 -0.00032
Fe7 -0.00078 -0.00093 -0.00170
Fe8 0.00024 -0.00025 0.00036
Fe9 0.00244 0.00058 -0.00164
Fe10 -0.00030 0.00006 0.00004
O1 0.00022 0.00009 0.00203
O2 -0.00192 -0.00118 0.00037
O3 -0.00055 0.00035 0.00235
O4 -0.00220 0.00115 0.00153

F1 moved by 0.01500 -0.00005 -0.00004; energy -116547.076450
F1 -0.09771 0.00008 -0.05311
F2 -0.00461 0.00271 0.00460
F3 0.00097 -0.00147 -0.00225
F4 -0.00061 0.00052 0.00067
F5 0.00032 0.00024 0.00128
F6 -0.00007 -0.00019 0.00072
F7 0.02451 0.00002 -0.00860
F8 0.00058 0.00009 0.00084
F9 -0.00014 0.00009 0.00074
F10 0.00046 0.00028 0.00053
F11 0.00422 -0.00883 0.00946
F12 -0.00011 -0.00076 0.00167
F13 0.00005 -0.00002 0.00090
F14 0.00020 0.00012 0.00090
F15 0.00258 0.00951 -0.00323
F16 0.00348 0.00243 -0.00680
F17 0.00032 -0.00091 0.00244
F18 -0.00026 0.00025 0.00097
F19 -0.00021 0.00008 0.00065
F20 0.00062 -0.00008 0.00095
F21 0.00283 -0.01273 -0.00403
F22 -0.00008 -0.00047 0.00095
F23 -0.00010 0.00002 0.00102
F24 -0.00057 -0.00072 0.00130
F25 0.00019 0.00240 -0.00037
F26 -0.00009 0.00107 0.00049
F27 -0.00016 0.00037 0.00061
F28 0.00022 -0.00025 0.00088
Ni1 0.00133 0.00135 -0.00203
Ni2 -0.00003 0.00077 -0.00292
Ni3 0.00001 0.00003 -0.00168
Ni4 -0.00023 -0.00041 -0.00157
Ni5 0.00031 0.00198 0.00064
Ni6 0.01168 0.00150 0.00325
Ni7 0.00054 0.00066 -0.00140
Ni8 -0.00010 0.00026 -0.00226
Fe1 0.00039 0.00020 -0.00292
Fe2 -0.00003 -0.00003 -0.00172
Fe3 -0.00342 0.00006 -0.00249
Fe4 0.02944 0.01730 0.02264
Fe5 -0.00316 -0.00062 0.00560
Fe6 0.00005 -0.00040 -0.00193
Fe7 -0.00116 -0.00195 -0.00276
Fe8 0.00004 -0.00012 -0.00131
Fe9 0.02831 -0.01700 0.02349
Fe10 0.00010 -0.00015 -0.00160
O1 0.00066 0.00033 0.00329
O2 -0.00258 -0.00264 0.00088
O3 -0.00087 0.00016 0.00342
O4 0.00188 0.00491 0.00913

F1 moved by -0.01500 0.00005 0.00004; energy -116547.076428
F1 0.10000 0.00254 0.05484
F2 0.00416 -0.00300 -0.00435
F3 0.00026 -0.00102 0.00176
F4 0.00011 0.00012 -0.00096
F5 0.00089 -0.00010 -0.00040
F6 0.00002 0.00032 -0.00065
F7 -0.02294 0.00370 0.00955
F8 0.00001 0.00047 -0.00074
F9 0.00047 -0.00032 -0.00085
F10 -0.00014 -0.00015 -0.00093
F11 -0.00408 0.00856 -0.00997
F12 -0.00055 -0.00073 0.00078
F13 -0.00046 0.00037 -0.00070
F14 -0.00038 0.00055 -0.00075
F15 -0.00347 -0.01097 0.00395
F16 -0.00338 -0.00216 0.00750
F17 0.00079 0.00108 -0.00074
F18 0.00043 -0.00011 -0.00061
F19 0.00032 -0.00027 -0.00082
F20 -0.00025 -0.00011 -0.00036
F21 -0.00216 0.01267 0.00393
F22 -0.00067 -0.00012 -0.00065
F23 0.00042 -0.00032 -0.00072
F24 0.00056 -0.00049 -0.00110
F25 -0.00105 -0.00319 -0.00030
F26 0.00024 0.00127 -0.00071
F27 -0.00075 0.00064 -0.00101
F28 -0.00041 0.00008 -0.00078
Ni1 -0.00152 0.00099 -0.00062
Ni2 0.00258 0.00007 -0.00111
Ni3 -0.00020 0.00026 0.00154
Ni4 -0.00020 -0.00049 0.00142
Ni5 -0.00053 -0.00238 -0.00022
Ni6 -0.01123 -0.00191 -0.00305
Ni7 0.00016 -0.00019 -0.00136
Ni8 -0.00034 0.00043 0.00081
Fe1 0.00030 0.00017 0.00011
Fe2 0.00037 -0.00025 0.00161
Fe3 0.00340 0.00015 0.00158
Fe4 -0.03273 -0.01780 -0.02565
Fe5 0.00319 -0.00313 -0.00451
Fe6 -0.00044 -0.00012 0.00129
Fe7 -0.00043 0.00007 -0.00065
Fe8 0.00044 -0.00038 0.00201
Fe9 -0.02219 0.01684 -0.02507
Fe10 -0.00072 0.00027 0.00166
O1 -0.00022 -0.00014 0.00077
O2 -0.00122 0.00031 -0.00016
O3 -0.00024 0.00053 0.00129
O4 -0.00629 -0.00258 -0.00596

F1 moved by -0.00649 0.01352 -0.00001; energy -116547.076310
F1 0.04079 -0.10861 0.06644
F2 -0.00091 0.00343 0.00682
F3 0.00013 -0.00125 0.00149
F4 0.00008 0.00017 -0.00089
F5 0.00083 -0.00007 -0.00045
F6 -0.00025 -0.00009 -0.00058
F7 -0.00866 -0.00115 0.00459
F8 0.00002 0.00048 -0.00074
F9 0.00049 -0.00033 -0.00082
F10 0.00029 -0.00044 -0.00139
F11 -0.01066 -0.00053 -0.01027
F12 -0.00042 -0.00087 0.00072
F13 -0.00035 0.00041 -0.00067
F14 -0.00034 0.00064 -0.00076
F15 0.00813 0.00638 0.00369
F16 0.00400 -0.00367 -0.00293
F17 -0.00047 0.00100 -0.00039
F18 0.00043 -0.00003 -0.00064
F19 0.00033 -0.00031 -0.00070
F20 0.00002 0.00032 -0.00030
F21 -0.01121 0.02521 0.00904
F22 -0.00064 -0.00008 -0.00067
F23 0.00043 -0.00028 -0.00083
F24 0.00010 -0.00030 -0.00058
F25 0.00162 0.00220 -0.00114
F26 0.00008 0.00132 -0.00067
F27 -0.00076 0.00057 -0.00101
F28 -0.00054 0.00000 -0.00082
Ni1 -0.00079 0.00191 -0.00038
Ni2 0.00189 0.00036 -0.00164
Ni3 -0.00032 0.00032 0.00137
Ni4 -0.00022 -0.00051 0.00137
Ni5 0.00212 0.00113 -0.00013
Ni6 -0.00160 0.05093 -0.03136
Ni7 0.00081 -0.00045 -0.00082
Ni8 -0.00038 0.00044 0.00085
Fe1 0.00030 0.00018 0.00015
Fe2 0.00038 -0.00024 0.00161
Fe3 0.00135 -0.00317 0.00152
Fe4 0.00230 0.00939 -0.00443
Fe5 0.00148 -0.00269 -0.00486
Fe6 -0.00042 -0.00010 0.00127
Fe7 -0.00115 -0.00114 -0.00084
Fe8 0.00044 -0.00038 0.00202
Fe9 -0.02314 0.01914 -0.03021
Fe10 -0.00056 0.00016 0.00180
O1 0.00005 0.00027 0.00072
O2 -0.00031 0.00250 -0.00262
O3 -0.00043 0.00017 0.00141
O4 -0.00437 -0.00226 -0.00234

F1 moved by 0.00649 -0.01352 0.00001; energy -116547.076337
F1 -0.04233 0.10448 -0.06427
F2 0.00039 -0.00378 -0.00660
F3 0.00110 -0.00124 -0.00197
F4 -0.00063 0.00055 0.00072
F5 0.00027 0.00028 0.00118
F6 0.00020 0.00024 0.00068
F7 0.01041 0.00488 -0.00387
F8 0.00060 0.00009 0.00086
F9 -0.00010 0.00005 0.00082
F10 0.00004 0.00058 0.00101
F11 0.01056 -0.00002 0.00974
F12 -0.00027 -0.00065 0.00173
F13 0.00022 0.00005 0.00095
F14 0.00021 0.00023 0.00088
F15 -0.00885 -0.00784 -0.00297
F16 -0.00388 0.00378 0.00376
F17 0.00157 -0.00079 0.00208
F18 -0.00024 0.00034 0.00094
F19 -0.00022 0.00003 0.00087
F20 0.00033 -0.00049 0.00093
F21 0.01164 -0.02516 -0.00911
F22 -0.00006 -0.00043 0.00090
F23 -0.00011 0.00006 0.00080
F24 -0.00010 -0.00091 0.00080
F25 -0.00240 -0.00281 0.00043
F26 0.00007 0.00102 0.00045
F27 -0.00019 0.00021 0.00062
F28 0.00006 -0.00031 0.00083
Ni1 0.00054 0.00040 -0.00227
Ni2 0.00072 0.00050 -0.00233
Ni3 0.00021 -0.00006 -0.00157
Ni4 -0.00021 -0.00040 -0.00155
Ni5 -0.00235 -0.00153 0.00052
Ni6 0.00252 -0.04682 0.02853
Ni7 -0.00014 0.00091 -0.00202
Ni8 -0.00016 0.00028 -0.00220
Fe1 0.00035 0.00021 -0.00297
Fe2 -0.00003 -0.00003 -0.00171
Fe3 -0.00138 0.00341 -0.00248
Fe4 -0.00306 -0.00793 0.00357
Fe5 -0.00138 -0.00083 0.00596
Fe6 0.00004 -0.00038 -0.00196
Fe7 -0.00037 -0.00070 -0.00258
Fe8 0.00005 -0.00011 -0.00131
Fe9 0.03005 -0.01893 0.02917
Fe10 -0.00003 -0.00009 -0.00171
O1 0.00043 -0.00023 0.00331
O2 -0.00356 -0.00488 0.00349
O3 -0.00058 0.00038 0.00340
O4 0.00002 0.00444 0.00544

F1 moved by -0.00111 -0.00084 0.01493; energy -116547.076425
F1 -0.04634 0.05208 -0.10217
F2 -0.00144 0.00597 0.00617
F3 -0.00066 -0.00055 0.00155
F4 -0.00129 0.00093 0.00222
F5 -0.00028 0.00065 0.00270
F6 0.00068 -0.00031 0.00221
F7 0.00649 0.00056 -0.00960
F8 0.00112 -0.00026 0.00230
F9 -0.00065 0.00039 0.00233
F10 -0.00052 0.00100 0.00206
F11 0.01009 -0.00529 0.00823
F12 -0.00006 -0.00105 0.00267
F13 0.00078 -0.00027 0.00244
F14 0.00075 -0.00010 0.00236
F15 -0.00476 0.00040 -0.00856
F16 -0.00734 -0.00251 0.00947
F17 0.00222 -0.00048 0.00125
F18 -0.00087 0.00071 0.00240
F19 -0.00073 0.00034 0.00237
F20 0.00125 -0.00081 0.00270
F21 0.00552 -0.00682 -0.01092
F22 0.00048 -0.00076 0.00234
F23 -0.00060 0.00039 0.00226
F24 -0.00113 -0.00038 0.00222
F25 -0.00071 -0.00105 -0.00481
F26 0.00029 0.00109 0.00145
F27 0.00035 -0.00015 0.00211
F28 0.00061 -0.00066 0.00231
Ni1 0.00045 0.00157 -0.00511
Ni2 0.00065 0.00149 -0.00446
Ni3 0.00025 -0.00004 -0.00448
Ni4 -0.00026 -0.00031 -0.00426
Ni5 0.00122 -0.00153 -0.00355
Ni6 -0.00255 -0.03326 0.04182
Ni7 -0.00013 0.00002 -0.00358
Ni8 0.00003 0.00014 -0.00498
Fe1 0.00039 0.00026 -0.00577
Fe2 -0.00039 0.00017 -0.00475
Fe3 -0.00053 0.00092 -0.00432
Fe4 0.01518 0.00865 0.02676
Fe5 0.00137 -0.00262 0.01093
Fe6 0.00047 -0.00063 -0.00492
Fe7 -0.00073 -0.00178 -0.00406
Fe8 -0.00029 0.00012 -0.00435
Fe9 0.02151 -0.01648 0.02855
Fe10 0.00026 -0.00034 -0.00456
O1 0.00034 0.00023 0.00539
O2 -0.00366 -0.00549 0.00251
O3 -0.00085 0.00022 0.00524
O4 0.00401 0.00565 0.00986

F1 moved by 0.00111 0.00084 -0.01493; energy -116547.076397
F1 0.04653 -0.05395 0.10437
F2 0.00097 -0.00648 -0.00602
F3 0.00183 -0.00190 -0.00199
F4 0.00074 -0.00021 -0.00238
F5 0.00138 -0.00044 -0.00197
F6 -0.00074 0.00046 -0.00211
F7 -0.00479 0.00307 0.01029
F8 -0.00051 0.00082 -0.00218
F9 0.00103 -0.00068 -0.00233
F10 0.00086 -0.00087 -0.00243
F11 -0.01033 0.00499 -0.00879
F12 -0.00063 -0.00047 -0.00022
F13 -0.00090 0.00074 -0.00215
F14 -0.00088 0.00097 -0.00224
F15 0.00390 -0.00192 0.00927
F16 0.00770 0.00283 -0.00896
F17 -0.00110 0.00065 0.00040
F18 0.00106 -0.00038 -0.00211
F19 0.00084 -0.00062 -0.00221
F20 -0.00091 0.00065 -0.00207
F21 -0.00486 0.00676 0.01083
F22 -0.00117 0.00024 -0.00212
F23 0.00093 -0.00060 -0.00230
F24 0.00114 -0.00083 -0.00200
F25 -0.00010 0.00038 0.00429
F26 -0.00014 0.00125 -0.00168
F27 -0.00130 0.00092 -0.00252
F28 -0.00109 0.00034 -0.00230
Ni1 -0.00065 0.00074 0.00245
Ni2 0.00191 -0.00063 0.00046
Ni3 -0.00037 0.00030 0.00428
Ni4 -0.00016 -0.00060 0.00408
Ni5 -0.00150 0.00117 0.00394
Ni6 0.00307 0.03558 -0.04286
Ni7 0.00081 0.00044 0.00076
Ni8 -0.00057 0.00058 0.00364
Fe1 0.00026 0.00012 0.00295
Fe2 0.00073 -0.00043 0.00465
Fe3 0.00047 -0.00068 0.00336
Fe4 -0.01675 -0.00767 -0.02792
Fe5 -0.00137 -0.00095 -0.00964
Fe6 -0.00085 0.00014 0.00423
Fe7 -0.00079 -0.00010 0.00063
Fe8 0.00078 -0.00061 0.00507
Fe9 -0.01519 0.01656 -0.03099
Fe10 -0.00084 0.00040 0.00465
O1 0.00014 -0.00017 -0.00137
O2 -0.00015 0.00305 -0.00172
O3 -0.00015 0.00032 -0.00042
O4 -0.00830 -0.00327 -0.00667

F2 moved by 0.01500 -0.00005 -0.00004; energy -116547.076277
F1 -0.00390 -0.00331 -0.00098
F2 -0.12007 -0.00249 0.06912
F3 0.00049 -0.00125 -0.00077
F4 0.00015 0.00011 -0.00104
F5 0.00108 0.00006 -0.00034
F6 -0.00516 0.00243 -0.00369
F7 0.00240 -0.00016 -0.00213
F8 -0.00002 0.00049 -0.00082
F9 0.00049 -0.00032 -0.00093
F10 0.00203 0.00260 -0.00061
F11 0.00290 -0.01267 0.00461
F12 -0.00043 -0.00067 0.00064
F13 -0.00051 0.00036 -0.00078
F14 -0.00069 0.00036 -0.00124
F15 0.00306 0.00604 -0.00536
F16 0.00243 0.01051 0.00408
F17 0.00062 0.00011 0.00036
F18 0.00045 -0.00014 -0.00069
F19 0.00008 -0.00035 -0.00079
F20 0.00320 0.00132 0.00641
F21 0.00076 -0.00056 0.00255
F22 -0.00068 -0.00010 -0.00072
F23 0.00041 -0.00038 -0.00081
F24 0.00435 -0.00984 -0.00923
F25 0.02672 -0.00041 0.00889
F26 -0.00003 0.00124 -0.00075
F27 -0.00078 0.00061 -0.00106
F28 0.00009 0.00018 -0.00073
Ni1 -0.00018 0.00115 -0.00037
Ni2 0.00135 0.00041 -0.00103
Ni3 0.00028 0.00255 -0.00029
Ni4 -0.00016 -0.00049 0.00152
Ni5 0.04243 0.01759 -0.02804
Ni6 -0.00193 0.00026 -0.00508
Ni7 0.00036 0.00020 -0.00050
Ni8 -0.00034 0.00045 0.00096
Fe1 0.00031 0.00012 0.00028
Fe2 0.00038 -0.00029 0.00186
Fe3 0.00576 0.00606 -0.00569
Fe4 0.03689 -0.01817 -0.03481
Fe5 0.00183 -0.00161 0.00257
Fe6 -0.00047 -0.00011 0.00145
Fe7 -0.00062 -0.00096 -0.00066
Fe8 0.00063 -0.00046 0.00213
Fe9 0.00224 -0.00059 -0.00138
Fe10 -0.00371 -0.00011 0.00215
O1 0.00027 0.00008 0.00087
O2 -0.00219 -0.00124 -0.00059
O3 -0.00048 0.00031 0.00120
O4 -0.00210 0.00115 0.00020

F2 moved by -0.01500 0.00005 0.00004; energy -116547.076291
F1 0.00494 0.00247 0.00253
F2 0.11815 -0.00167 -0.06899
F3 0.00073 -0.00124 0.00028
F4 -0.00068 0.00058 0.00080
F5 0.00007 0.00014 0.00113
F6 0.00503 -0.00235 0.00386
F7 -0.00080 0.00381 0.00299
F8 0.00063 0.00008 0.00092
F9 -0.00012 0.00004 0.00091
F10 -0.00165 -0.00236 0.00016
F11 -0.00284 0.01231 -0.00503
F12 -0.00025 -0.00083 0.00181
F13 0.00025 0.00004 0.00102
F14 0.00053 0.00050 0.00135
F15 -0.00392 -0.00761 0.00627
F16 -0.00224 -0.01023 -0.00334
F17 0.00050 0.00007 0.00132
F18 -0.00027 0.00037 0.00101
F19 0.00006 0.00015 0.00086
F20 -0.00279 -0.00155 -0.00582
F21 -0.00015 0.00056 -0.00257
F22 -0.00003 -0.00045 0.00097
F23 -0.00012 0.00009 0.00086
F24 -0.00436 0.00845 0.00923
F25 -0.02749 -0.00031 -0.00939
F26 0.00018 0.00111 0.00052
F27 -0.00015 0.00018 0.00069
F28 -0.00043 -0.00043 0.00079
Ni1 -0.00003 0.00117 -0.00228
Ni2 0.00121 0.00044 -0.00299
Ni3 -0.00046 -0.00228 0.00010
Ni4 -0.00026 -0.00041 -0.00170
Ni5 -0.03911 -0.01600 0.02581
Ni6 0.00248 -0.00018 0.00500
Ni7 0.00033 0.00026 -0.00231
Ni8 -0.00016 0.00027 -0.00234
Fe1 0.00036 0.00026 -0.00310
Fe2 -0.00004 0.00002 -0.00196
Fe3 -0.00570 -0.00556 0.00494
Fe4 -0.04006 0.02113 0.03638
Fe5 -0.00181 -0.00203 -0.00144
Fe6 0.00007 -0.00039 -0.00212
Fe7 -0.00094 -0.00089 -0.00277
Fe8 -0.00014 -0.00003 -0.00143
Fe9 0.00270 0.00177 -0.00188
Fe10 0.00311 0.00023 -0.00207
O1 0.00020 0.00003 0.00317
O2 -0.00163 -0.00112 0.00136
O3 -0.00057 0.00031 0.00357
O4 -0.00232 0.00114 0.00288

F2 moved by -0.00649 0.01352 -0.00001; energy -116547.076394
F1 0.00506 0.00572 0.00773
F2 0.05184 -0.09106 -0.05840
F3 0.00066 -0.00119 0.00034
F4 -0.00066 0.00057 0.00077
F5 0.00034 0.00050 0.00108
F6 0.00109 0.00391 -0.00696
F7 -0.00160 0.00299 0.00300
F8 0.00061 0.00008 0.00090
F9 -0.00010 0.00007 0.00088
F10 0.00173 0.00168 -0.00047
F11 -0.01266 0.02402 -0.00972
F12 -0.00025 -0.00084 0.00179
F13 0.00024 0.00004 0.00100
F14 0.00008 0.00073 0.00087
F15 -0.00095 -0.00476 0.00169
F16 0.00797 0.00623 -0.00377
F17 0.00058 0.00000 0.00129
F18 -0.00026 0.00036 0.00099
F19 -0.00017 -0.00028 0.00081
F20 0.00479 -0.00271 0.00506
F21 -0.00057 -0.00001 -0.00263
F22 -0.00004 -0.00045 0.00095
F23 -0.00012 0.00005 0.00086
F24 -0.00919 -0.00017 0.00898
F25 -0.01338 -0.00328 -0.00441
F26 0.00018 0.00112 0.00050
F27 -0.00018 0.00021 0.00067
F28 -0.00008 -0.00074 0.00123
Ni1 -0.00006 0.00124 -0.00237
Ni2 0.00123 0.00052 -0.00297
Ni3 0.00152 0.00155 0.00030
Ni4 -0.00026 -0.00041 -0.00165
Ni5 -0.00323 0.01028 0.00426
Ni6 0.00179 -0.00297 0.00441
Ni7 0.00031 0.00019 -0.00228
Ni8 -0.00015 0.00027 -0.00230
Fe1 0.00035 0.00025 -0.00305
Fe2 -0.00017 0.00011 -0.00180
Fe3 0.00171 0.02817 0.02014
Fe4 -0.03477 0.02244 0.03283
Fe5 -0.00073 -0.00304 -0.00002
Fe6 0.00006 -0.00039 -0.00207
Fe7 -0.00094 -0.00094 -0.00268
Fe8 0.00000 -0.00013 -0.00150
Fe9 0.00162 0.00271 -0.00326
Fe10 0.00100 -0.00298 -0.00197
O1 0.00022 0.00004 0.00314
O2 -0.00183 -0.00132 0.00121
O3 -0.00058 0.00029 0.00352
O4 -0.00207 0.00135 0.00304

F2 moved by 0.00649 -0.01352 0.00001; energy -116547.076392
F1 -0.00394 -0.00642 -0.00593
F2 -0.04951 0.09276 0.05787
F3 0.00056 -0.00129 -0.00082
F4 0.00010 0.00016 -0.00096
F5 0.00076 -0.00030 -0.00035
F6 -0.00106 -0.00380 0.00703
F7 0.00330 0.00075 -0.00216
F8 0.00000 0.00048 -0.00078
F9 0.00050 -0.00035 -0.00087
F10 -0.00145 -0.00158 0.00004
F11 0.01278 -0.02449 0.00955
F12 -0.00044 -0.00068 0.00065
F13 -0.00036 0.00042 -0.00071
F14 -0.00022 0.00015 -0.00075
F15 0.00019 0.00330 -0.00102
F16 -0.00783 -0.00611 0.00449
F17 0.00053 0.00018 0.00039
F18 0.00045 -0.00003 -0.00071
F19 0.00027 -0.00001 -0.00062
F20 -0.00444 0.00257 -0.00443
F21 0.00117 0.00003 0.00261
F22 -0.00065 -0.00006 -0.00073
F23 0.00045 -0.00027 -0.00092
F24 0.00932 -0.00095 -0.00895
F25 0.01249 0.00258 0.00369
F26 -0.00003 0.00122 -0.00074
F27 -0.00077 0.00056 -0.00107
F28 -0.00041 0.00043 -0.00122
Ni1 -0.00016 0.00108 -0.00026
Ni2 0.00136 0.00033 -0.00103
Ni3 -0.00165 -0.00128 -0.00050
Ni4 -0.00016 -0.00050 0.00147
Ni5 0.00272 -0.01087 -0.00363
Ni6 -0.00139 0.00285 -0.00450
Ni7 0.00037 0.00027 -0.00055
Ni8 -0.00040 0.00045 0.00096
Fe1 0.00029 0.00014 0.00023
Fe2 0.00051 -0.00038 0.00170
Fe3 -0.00215 -0.03065 -0.02278
Fe4 0.03149 -0.02040 -0.03156
Fe5 0.00075 -0.00057 0.00116
Fe6 -0.00045 -0.00008 0.00138
Fe7 -0.00060 -0.00092 -0.00076
Fe8 0.00049 -0.00036 0.00222
Fe9 0.00328 -0.00149 -0.00002
Fe10 -0.00161 0.00305 0.00208
O1 0.00028 -0.00001 0.00087
O2 -0.00200 -0.00105 -0.00043
O3 -0.00041 0.00023 0.00130
O4 -0.00235 0.00093 0.00005

F2 moved by -0.00111 -0.00084 0.01493; energy -116547.076304
F1 0.00522 0.00923 0.00762
F2 0.07707 -0.02674 -0.11310
F3 0.00073 -0.00130 0.00126
F4 -0.00135 0.00096 0.00236
F5 -0.00061 0.00082 0.00297
F6 0.00088 -0.00842 0.00993
F7 -0.00194 0.00381 0.00122
F8 0.00117 -0.00027 0.00243
F9 -0.00069 0.00041 0.00243
F10 -0.00057 -0.00048 -0.00451
F11 -0.00468 0.00761 -0.01035
F12 -0.00009 -0.00094 0.00284
F13 0.00083 -0.00030 0.00256
F14 0.00119 0.00018 0.00251
F15 -0.00640 -0.00879 0.00647
F16 0.00331 -0.00378 -0.00867
F17 0.00062 0.00008 0.00229
F18 -0.00089 0.00074 0.00251
F19 -0.00063 0.00034 0.00245
F20 0.00612 0.00170 0.00669
F21 0.00274 -0.00147 0.00213
F22 0.00051 -0.00078 0.00245
F23 -0.00064 0.00043 0.00237
F24 -0.00865 0.00610 0.00834
F25 -0.01070 0.00139 -0.01131
F26 0.00040 0.00098 0.00161
F27 0.00040 -0.00019 0.00223
F28 0.00046 -0.00113 0.00225
Ni1 -0.00013 0.00113 -0.00403
Ni2 0.00123 0.00044 -0.00460
Ni3 -0.00193 0.00071 -0.00400
Ni4 -0.00035 -0.00034 -0.00444
Ni5 -0.02598 -0.01440 0.03851
Ni6 -0.00027 0.00016 0.01139
Ni7 0.00028 0.00027 -0.00407
Ni8 0.00003 0.00013 -0.00520
Fe1 0.00041 0.00036 -0.00601
Fe2 -0.00034 0.00013 -0.00495
Fe3 -0.00026 0.01434 0.02497
Fe4 -0.03223 0.01808 0.03970
Fe5 -0.00073 -0.00127 -0.00370
Fe6 0.00051 -0.00065 -0.00517
Fe7 -0.00115 -0.00071 -0.00449
Fe8 -0.00029 0.00012 -0.00458
Fe9 0.00110 0.00067 -0.00601
Fe10 0.00079 -0.00005 -0.00406
O1 0.00006 0.00002 0.00519
O2 -0.00182 -0.00112 0.00338
O3 -0.00070 0.00042 0.00553
O4 -0.00204 0.00139 0.00465

F2 moved by 0.00111 0.00084 -0.01493; energy -116547.076300
F1 -0.00413 -0.00974 -0.00581
F2 -0.07731 0.02452 0.11318
F3 0.00050 -0.00118 -0.00175
F4 0.00079 -0.00023 -0.00253
F5 0.00172 -0.00061 -0.00224
F6 -0.00091 0.00883 -0.01009
F7 0.00365 -0.00010 -0.00043
F8 -0.00055 0.00084 -0.00231
F9 0.00109 -0.00070 -0.00243
F10 0.00093 0.00067 0.00423
F11 0.00470 -0.00807 0.00997
F12 -0.00060 -0.00058 -0.00040
F13 -0.00095 0.00076 -0.00227
F14 -0.00133 0.00070 -0.00239
F15 0.00541 0.00714 -0.00556
F16 -0.00314 0.00393 0.00941
F17 0.00048 0.00011 -0.00061
F18 0.00108 -0.00041 -0.00222
F19 0.00074 -0.00063 -0.00226
F20 -0.00589 -0.00194 -0.00617
F21 -0.00207 0.00143 -0.00214
F22 -0.00120 0.00027 -0.00223
F23 0.00097 -0.00064 -0.00242
F24 0.00893 -0.00752 -0.00839
F25 0.00977 -0.00211 0.01059
F26 -0.00025 0.00136 -0.00183
F27 -0.00135 0.00096 -0.00263
F28 -0.00095 0.00083 -0.00224
Ni1 -0.00010 0.00118 0.00139
Ni2 0.00135 0.00041 0.00059
Ni3 0.00185 -0.00046 0.00378
Ni4 -0.00007 -0.00057 0.00426
Ni5 0.02787 0.01501 -0.03909
Ni6 0.00082 -0.00021 -0.01128
Ni7 0.00040 0.00018 0.00123
Ni8 -0.00059 0.00059 0.00386
Fe1 0.00024 0.00002 0.00318
Fe2 0.00068 -0.00039 0.00485
Fe3 0.00023 -0.01475 -0.02604
Fe4 0.02881 -0.01537 -0.03929
Fe5 0.00074 -0.00232 0.00482
Fe6 -0.00090 0.00017 0.00448
Fe7 -0.00038 -0.00116 0.00106
Fe8 0.00078 -0.00061 0.00529
Fe9 0.00378 0.00053 0.00273
Fe10 -0.00138 0.00011 0.00417
O1 0.00042 0.00002 -0.00117
O2 -0.00201 -0.00124 -0.00260
O3 -0.00030 0.00012 -0.00071
O4 -0.00238 0.00089 -0.00157

F3 moved by 0.01500 -0.00005 -0.00004; energy -116547.076354
F1 0.00088 -0.00074 -0.00043
F2 -0.00036 -0.00018 0.00024
F3 -0.11067 0.02936 -0.02005
F4 -0.00051 0.00020 0.00036
F5 0.00049 0.00014 0.00054
F6 0.00004 0.00004 0.00022
F7 0.00256 0.00491 0.00392
F8 0.00047 0.00035 0.00020
F9 0.00012 -0.00010 0.00018
F10 0.00011 0.00010 -0.00002
F11 -0.00007 -0.00034 -0.00002
F12 -0.00717 -0.00216 0.00226
F13 -0.00002 0.00016 0.00031
F14 0.00000 0.00040 0.00023
F15 -0.00091 -0.00153 0.00215
F16 0.00013 0.00014 0.00050
F17 0.00366 0.00593 0.00150
F18 0.00090 0.00035 -0.00017
F19 0.00000 -0.00011 0.00027
F20 0.00023 -0.00012 0.00048
F21 -0.00080 -0.00063 -0.00007
F22 -0.00064 -0.00025 0.00020
F23 0.00012 -0.00008 0.00014
F24 -0.00005 -0.00056 0.00028
F25 -0.00027 -0.00025 -0.00005
F26 0.00723 0.00589 0.00846
F27 -0.00039 0.00037 -0.00004
F28 -0.00019 -0.00019 0.00018
Ni1 0.03442 -0.01572 0.02261
Ni2 0.01786 0.00455 -0.01005
Ni3 -0.00003 0.00012 -0.00043
Ni4 -0.00349 -0.00096 -0.00093
Ni5 -0.00021 -0.00016 -0.00012
Ni6 0.00001 -0.00060 0.00033
Ni7 0.01025 -0.00232 -0.00271
Ni8 -0.00039 0.00039 -0.00105
Fe1 0.00150 0.00207 -0.00157
Fe2 0.00014 -0.00011 -0.00040
Fe3 -0.00007 0.00017 -0.00085
Fe4 0.00076 0.00055 -0.00105
Fe5 0.01144 -0.00420 0.00891
Fe6 0.00001 -0.00029 -0.00081
Fe7 -0.00270 -0.00099 -0.00156
Fe8 0.00020 -0.00022 0.00000
Fe9 0.00048 -0.00009 -0.00040
Fe10 -0.00024 0.00000 -0.00030
O1 0.00384 -0.00694 -0.00663
O2 -0.00077 -0.01839 -0.00732
O3 0.00341 -0.00041 0.00395
O4 0.02868 0.00248 -0.00147

F3 moved by -0.01500 0.00005 0.00004; energy -116547.076338
F1 0.00016 0.00000 0.00207
F2 -0.00013 -0.00018 0.00002
F3 0.11138 -0.02920 0.01678
F4 -0.00004 0.00054 -0.00053
F5 0.00061 0.00006 0.00018
F6 -0.00009 0.00011 -0.00012
F7 -0.00083 -0.00124 -0.00320
F8 0.00014 0.00022 -0.00009
F9 0.00028 -0.00019 -0.00018
F10 0.00023 0.00004 -0.00037
F11 0.00013 -0.00012 -0.00029
F12 0.00643 0.00072 0.00009
F13 -0.00009 0.00031 -0.00003
F14 -0.00013 0.00048 -0.00012
F15 0.00014 0.00003 -0.00145
F16 0.00002 0.00005 0.00025
F17 -0.00257 -0.00575 0.00018
F18 -0.00071 -0.00002 0.00045
F19 0.00011 -0.00018 -0.00008
F20 0.00012 -0.00004 0.00014
F21 0.00137 0.00062 0.00003
F22 -0.00005 -0.00026 0.00002
F23 0.00021 -0.00013 -0.00022
F24 0.00006 -0.00065 -0.00007
F25 -0.00058 -0.00048 -0.00060
F26 -0.00705 -0.00341 -0.00850
F27 -0.00056 0.00039 -0.00037
F28 -0.00032 -0.00012 -0.00018
Ni1 -0.03158 0.01592 -0.02322
Ni2 -0.01699 -0.00464 0.00731
Ni3 -0.00008 0.00015 0.00024
Ni4 0.00305 0.00003 0.00075
Ni5 -0.00003 -0.00022 0.00054
Ni6 0.00051 0.00054 -0.00038
Ni7 -0.00950 0.00273 -0.00014
Ni8 -0.00016 0.00034 -0.00028
Fe1 -0.00084 -0.00167 -0.00124
Fe2 0.00021 -0.00016 0.00032
Fe3 0.00002 0.00006 -0.00011
Fe4 -0.00175 0.00070 -0.00006
Fe5 -0.01208 0.00107 -0.00841
Fe6 -0.00040 -0.00019 0.00013
Fe7 0.00107 -0.00091 -0.00189
Fe8 0.00029 -0.00027 0.00073
Fe9 0.00442 0.00138 -0.00284
Fe10 -0.00034 0.00007 0.00041
O1 -0.00326 0.00706 0.01074
O2 -0.00298 0.01593 0.00809
O3 -0.00444 0.00078 0.00097
O4 -0.03339 -0.00026 0.00450

F3 moved by -0.00649 0.01352 -0.00001; energy -116547.076286
F1 0.00018 -0.00030 0.00195
F2 -0.00019 -0.00014 0.00004
F3 0.07356 -0.09516 0.01630
F4 -0.00046 -0.00011 -0.00042
F5 0.00060 0.00007 0.00019
F6 -0.00008 0.00011 -0.00011
F7 0.00066 -0.00095 -0.00035
F8 0.00044 -0.00003 -0.00002
F9 0.00026 -0.00019 -0.00017
F10 0.00023 0.00004 -0.00035
F11 -0.00002 -0.00031 -0.00028
F12 0.00144 0.00841 -0.00784
F13 -0.00009 0.00030 -0.00001
F14 -0.00012 0.00048 -0.00011
F15 -0.00068 -0.00032 -0.00097
F16 0.00011 -0.00001 0.00027
F17 0.00438 0.00538 0.00007
F18 -0.00016 0.00080 0.00045
F19 0.00011 -0.00018 -0.00007
F20 0.00012 -0.00005 0.00016
F21 0.00164 0.00172 -0.00143
F22 -0.00037 -0.00007 -0.00009
F23 0.00021 -0.00013 -0.00020
F24 0.00005 -0.00065 -0.00006
F25 -0.00045 -0.00025 -0.00059
F26 0.00139 -0.00526 -0.00132
F27 -0.00055 0.00039 -0.00037
F28 -0.00031 -0.00012 -0.00016
Ni1 -0.02697 0.02249 -0.02338
Ni2 -0.00551 0.00811 -0.00024
Ni3 -0.00008 0.00015 0.00021
Ni4 0.00072 0.00076 -0.00078
Ni5 -0.00006 -0.00025 0.00051
Ni6 -0.00006 0.00089 0.00037
Ni7 -0.00265 0.02259 0.00957
Ni8 -0.00020 0.00032 -0.00029
Fe1 0.00120 -0.00265 -0.00070
Fe2 0.00021 -0.00016 0.00029
Fe3 0.00003 0.00011 -0.00016
Fe4 -0.00100 0.00019 -0.00090
Fe5 -0.00940 0.00646 -0.01106
Fe6 -0.00033 -0.00014 0.00007
Fe7 0.00064 -0.00204 -0.00224
Fe8 0.00029 -0.00026 0.00070
Fe9 0.00223 -0.00227 -0.00307
Fe10 -0.00034 0.00006 0.00038
O1 -0.00802 -0.00084 0.01070
O2 -0.01490 0.03258 0.00590
O3 -0.00194 0.00458 0.00181
O4 -0.01577 -0.00407 0.00777

F3 moved by 0.00649 -0.01352 0.00001; energy -116547.076326
F1 0.00088 -0.00042 -0.00030
F2 -0.00029 -0.00022 0.00023
F3 -0.07488 0.09171 -0.01967
F4 -0.00009 0.00084 0.00025
F5 0.00050 0.00014 0.00053
F6 0.00003 0.00004 0.00020
F7 0.00107 0.00465 0.00114
F8 0.00017 0.00060 0.00014
F9 0.00013 -0.00010 0.00017
F10 0.00012 0.00009 -0.00004
F11 0.00008 -0.00015 -0.00003
F12 -0.00225 -0.01003 0.01050
F13 -0.00003 0.00017 0.00029
F14 -0.00001 0.00040 0.00022
F15 -0.00009 -0.00122 0.00171
F16 0.00004 0.00020 0.00048
F17 -0.00328 -0.00517 0.00160
F18 0.00035 -0.00048 -0.00017
F19 0.00000 -0.00010 0.00024
F20 0.00023 -0.00012 0.00047
F21 -0.00102 -0.00171 0.00134
F22 -0.00033 -0.00044 0.00030
F23 0.00012 -0.00008 0.00014
F24 -0.00005 -0.00056 0.00027
F25 -0.00041 -0.00047 -0.00006
F26 -0.00135 0.00762 0.00101
F27 -0.00040 0.00038 -0.00004
F28 -0.00018 -0.00019 0.00017
Ni1 0.03001 -0.02213 0.02281
Ni2 0.00813 -0.00734 -0.00376
Ni3 -0.00003 0.00012 -0.00041
Ni4 -0.00114 -0.00171 0.00062
Ni5 -0.00019 -0.00013 -0.00009
Ni6 0.00056 -0.00094 -0.00042
Ni7 0.00351 -0.02004 -0.01096
Ni8 -0.00035 0.00041 -0.00105
Fe1 -0.00054 0.00306 -0.00213
Fe2 0.00014 -0.00011 -0.00038
Fe3 -0.00008 0.00013 -0.00080
Fe4 0.00003 0.00106 -0.00020
Fe5 0.00858 -0.00951 0.01128
Fe6 -0.00006 -0.00034 -0.00075
Fe7 -0.00216 0.00029 -0.00121
Fe8 0.00020 -0.00022 0.00003
Fe9 0.00260 0.00342 -0.00017
Fe10 -0.00025 0.00000 -0.00028
O1 0.00848 0.00078 -0.00660
O2 0.01095 -0.03454 -0.00511
O3 0.00105 -0.00394 0.00310
O4 0.01147 0.00635 -0.00469

F3 moved by -0.00111 -0.00084 0.01493; energy -116547.076433
F1 -0.00145 0.00060 0.00253
F2 -0.00074 0.00021 0.00161
F3 -0.01090 0.01248 -0.10006
F4 -0.00078 0.00059 0.00127
F5 -0.00001 0.00047 0.00191
F6 0.00050 -0.00024 0.00152
F7 0.00543 0.00598 0.00558
F8 0.00080 -0.00013 0.00146
F9 -0.00035 0.00020 0.00153
F10 -0.00035 0.00039 0.00129
F11 0.00051 -0.00065 0.00135
F12 0.00096 -0.01050 0.00805
F13 0.00051 -0.00007 0.00167
F14 0.00049 0.00009 0.00159
F15 0.00102 -0.00087 0.00050
F16 -0.00038 0.00034 0.00184
F17 0.00085 -0.00128 -0.00543
F18 -0.00083 0.00062 0.00223
F19 -0.00046 0.00018 0.00160
F20 0.00073 -0.00045 0.00183
F21 -0.00069 -0.00373 0.00099
F22 0.00021 -0.00051 0.00148
F23 -0.00035 0.00023 0.00148
F24 -0.00054 -0.00024 0.00163
F25 0.00005 -0.00052 0.00120
F26 0.00730 0.00367 0.00472
F27 0.00005 0.00000 0.00134
F28 0.00031 -0.00049 0.00153
Ni1 0.02269 -0.01383 0.03060
Ni2 -0.01183 -0.00729 0.02613
Ni3 0.00016 0.00000 -0.00300
Ni4 -0.00002 0.00098 -0.00284
Ni5 -0.00037 -0.00007 -0.00272
Ni6 0.00092 0.00019 -0.00280
Ni7 0.00120 0.01491 0.02673
Ni8 0.00008 0.00013 -0.00356
Fe1 -0.00083 -0.00044 -0.00423
Fe2 -0.00021 0.00007 -0.00317
Fe3 -0.00049 0.00042 -0.00358
Fe4 0.00032 -0.00074 -0.00431
Fe5 -0.00263 -0.00084 0.01286
Fe6 0.00021 -0.00049 -0.00331
Fe7 -0.00012 -0.00125 0.00898
Fe8 -0.00011 0.00001 -0.00276
Fe9 0.00246 0.00128 0.00595
Fe10 0.00013 -0.00025 -0.00305
O1 -0.01099 0.00700 0.01029
O2 -0.00279 -0.00929 -0.01519
O3 0.00117 -0.00120 -0.00198
O4 -0.00084 0.00439 -0.01332

F3 moved by 0.00111 0.00084 -0.01493; energy -116547.076447
F1 0.00256 -0.00138 -0.00094
F2 0.00027 -0.00058 -0.00135
F3 0.01303 -0.01505 0.09811
F4 0.00024 0.00012 -0.00144
F5 0.00110 -0.00026 -0.00121
F6 -0.00056 0.00039 -0.00143
F7 -0.00388 -0.00238 -0.00496
F8 -0.00020 0.00070 -0.00135
F9 0.00074 -0.00049 -0.00155
F10 0.00070 -0.00026 -0.00168
F11 -0.00045 0.00019 -0.00167
F12 -0.00161 0.00868 -0.00536
F13 -0.00064 0.00054 -0.00141
F14 -0.00061 0.00078 -0.00149
F15 -0.00183 -0.00066 0.00027
F16 0.00054 -0.00014 -0.00110
F17 0.00025 0.00145 0.00710
F18 0.00101 -0.00030 -0.00194
F19 0.00057 -0.00047 -0.00146
F20 -0.00039 0.00029 -0.00121
F21 0.00128 0.00383 -0.00108
F22 -0.00091 0.00000 -0.00127
F23 0.00068 -0.00044 -0.00154
F24 0.00055 -0.00097 -0.00142
F25 -0.00091 -0.00020 -0.00185
F26 -0.00697 -0.00125 -0.00481
F27 -0.00101 0.00077 -0.00176
F28 -0.00080 0.00018 -0.00155
Ni1 -0.02202 0.01560 -0.03311
Ni2 0.01318 0.00746 -0.02926
Ni3 -0.00028 0.00027 0.00283
Ni4 -0.00039 -0.00187 0.00268
Ni5 0.00012 -0.00031 0.00315
Ni6 -0.00042 -0.00025 0.00277
Ni7 -0.00045 -0.01343 -0.02901
Ni8 -0.00063 0.00059 0.00225
Fe1 0.00144 0.00081 0.00143
Fe2 0.00056 -0.00033 0.00311
Fe3 0.00044 -0.00019 0.00264
Fe4 -0.00131 0.00202 0.00324
Fe5 0.00213 -0.00234 -0.01233
Fe6 -0.00059 0.00001 0.00265
Fe7 -0.00138 -0.00062 -0.01236
Fe8 0.00061 -0.00049 0.00352
Fe9 0.00245 -0.00008 -0.00938
Fe10 -0.00072 0.00032 0.00318
O1 0.01116 -0.00675 -0.00599
O2 -0.00098 0.00694 0.01611
O3 -0.00215 0.00171 0.00667
O4 -0.00353 -0.00213 0.01650

F4 moved by 0.01500 -0.00005 -0.00004; energy -116547.076286
F1 0.00017 -0.00014 -0.00021
F2 0.00016 -0.00041 -0.00093
F3 0.00037 -0.00155 -0.00079
F4 -0.11890 0.00053 0.07267
F5 0.00065 -0.00026 -0.00067
F6 -0.00040 0.00028 -0.00100
F7 0.00131 0.00147 -0.00073
F8 0.02731 0.00003 0.00887
F9 0.00218 -0.00202 -0.00248
F10 0.00054 -0.00016 -0.00124
F11 -0.00038 0.00001 -0.00122
F12 0.00091 -0.00013 0.00473
F13 0.00365 0.00801 -0.00695
F14 -0.00028 0.00074 -0.00089
F15 -0.00080 -0.00052 -0.00073
F16 0.00043 -0.00015 -0.00067
F17 0.00124 0.00023 -0.00001
F18 0.00293 0.01030 0.00494
F19 0.00058 -0.00006 -0.00128
F20 -0.00019 0.00018 -0.00077
F21 0.00074 -0.00031 -0.00112
F22 0.00127 -0.01341 0.00495
F23 0.00054 -0.00104 0.00283
F24 0.00037 -0.00086 -0.00096
F25 -0.00079 -0.00012 -0.00136
F26 -0.00286 0.00208 -0.00186
F27 -0.00509 -0.00170 -0.00137
F28 -0.00064 -0.00003 -0.00091
Ni1 0.00184 0.00123 -0.00074
Ni2 -0.00103 0.00040 -0.00122
Ni3 -0.00036 0.00026 0.00192
Ni4 0.04156 0.01852 -0.03167
Ni5 0.00004 -0.00029 0.00225
Ni6 0.00012 0.00010 0.00199
Ni7 0.00058 0.00158 -0.00027
Ni8 -0.00260 0.00061 -0.00566
Fe1 0.00494 0.00322 -0.00314
Fe2 0.00277 -0.00028 0.00250
Fe3 0.00029 -0.00007 0.00171
Fe4 -0.00079 0.00080 0.00158
Fe5 0.00005 -0.00158 0.00263
Fe6 0.03870 -0.02004 -0.03499
Fe7 -0.00123 -0.00202 -0.00153
Fe8 0.00011 -0.00170 0.00101
Fe9 0.00248 0.00067 0.00047
Fe10 -0.00059 0.00031 0.00227
O1 0.00262 0.00515 0.00081
O2 -0.00250 -0.00129 -0.00132
O3 -0.00006 -0.00780 -0.00974
O4 -0.00199 0.00126 0.00023

F4 moved by -0.01500 0.00005 0.00004; energy -116547.076299
F1 0.00088 -0.00059 0.00188
F2 -0.00065 0.00005 0.00120
F3 0.00085 -0.00093 0.00031
F4 0.11715 -0.00377 -0.07297
F5 0.00046 0.00047 0.00139
F6 0.00035 -0.00013 0.00110
F7 0.00041 0.00222 0.00152
F8 -0.02662 0.00050 -0.00871
F9 -0.00184 0.00172 0.00255
F10 -0.00020 0.00029 0.00085
F11 0.00044 -0.00047 0.00093
F12 -0.00158 -0.00143 -0.00230
F13 -0.00376 -0.00765 0.00739
F14 0.00015 0.00015 0.00101
F15 0.00000 -0.00099 0.00146
F16 -0.00028 0.00034 0.00142
F17 -0.00014 -0.00004 0.00169
F18 -0.00270 -0.00984 -0.00467
F19 -0.00048 -0.00023 0.00149
F20 0.00055 -0.00034 0.00140
F21 -0.00016 0.00032 0.00108
F22 -0.00199 0.01297 -0.00487
F23 -0.00023 0.00080 -0.00288
F24 -0.00037 -0.00035 0.00118
F25 -0.00006 -0.00061 0.00071
F26 0.00295 0.00023 0.00167
F27 0.00412 0.00241 0.00089
F28 0.00014 -0.00028 0.00092
Ni1 -0.00208 0.00109 -0.00191
Ni2 0.00363 0.00049 -0.00276
Ni3 0.00025 0.00001 -0.00213
Ni4 -0.03849 -0.01748 0.02873
Ni5 -0.00029 -0.00010 -0.00184
Ni6 0.00039 -0.00015 -0.00206
Ni7 0.00008 -0.00113 -0.00260
Ni8 0.00208 0.00025 0.00431
Fe1 -0.00409 -0.00259 0.00053
Fe2 -0.00244 0.00000 -0.00260
Fe3 -0.00034 0.00031 -0.00267
Fe4 -0.00019 0.00045 -0.00270
Fe5 -0.00005 -0.00200 -0.00150
Fe6 -0.04144 0.02142 0.03705
Fe7 -0.00028 0.00015 -0.00189
Fe8 0.00042 0.00122 -0.00028
Fe9 0.00241 0.00053 -0.00376
Fe10 0.00001 -0.00025 -0.00218
O1 -0.00216 -0.00508 0.00312
O2 -0.00132 -0.00106 0.00210
O3 -0.00108 0.00816 0.01451
O4 -0.00243 0.00100 0.00286

F4 moved by -0.00649 0.01352 -0.00001; energy -116547.076419
F1 0.00086 -0.00056 0.00181
F2 -0.00062 0.00003 0.00111
F3 0.00056 -0.00165 0.00016
F4 0.05384 -0.08707 -0.06060
F5 0.00020 0.00004 0.00129
F6 0.00031 -0.00011 0.00102
F7 0.00045 0.00220 0.00143
F8 -0.01243 -0.00277 -0.00412
F9 -0.00243 0.00095 0.00277
F10 -0.00017 0.00028 0.00077
F11 0.00041 -0.00045 0.00084
F12 0.00143 -0.00220 0.00276
F13 0.00023 -0.00429 0.00093
F14 0.00023 0.00013 0.00092
F15 -0.00004 -0.00098 0.00138
F16 -0.00025 0.00032 0.00134
F17 0.00014 0.00080 0.00170
F18 0.00965 0.00921 -0.00501
F19 -0.00009 0.00034 0.00135
F20 0.00053 -0.00033 0.00131
F21 -0.00010 0.00029 0.00098
F22 -0.01036 0.02294 -0.00810
F23 -0.00077 0.00010 -0.00282
F24 -0.00035 -0.00038 0.00109
F25 -0.00009 -0.00059 0.00063
F26 0.00033 0.00327 -0.00622
F27 0.00449 0.00658 0.00711
F28 0.00006 -0.00018 0.00089
Ni1 -0.00145 0.00328 -0.00214
Ni2 0.00291 0.00224 -0.00277
Ni3 0.00017 -0.00006 -0.00197
Ni4 -0.00328 0.00848 0.00578
Ni5 -0.00027 -0.00011 -0.00169
Ni6 0.00038 -0.00014 -0.00190
Ni7 0.00088 -0.00322 -0.00256
Ni8 -0.00001 -0.00264 0.00363
Fe1 0.00347 0.02869 0.01740
Fe2 -0.00088 -0.00106 -0.00062
Fe3 -0.00032 0.00030 -0.00249
Fe4 -0.00022 0.00046 -0.00253
Fe5 -0.00002 -0.00188 -0.00126
Fe6 -0.03659 0.02361 0.03380
Fe7 -0.00111 -0.00178 -0.00119
Fe8 -0.00093 0.00203 -0.00194
Fe9 0.00236 0.00045 -0.00368
Fe10 0.00004 -0.00012 -0.00200
O1 0.00288 -0.00108 -0.00095
O2 -0.00155 -0.00065 0.00173
O3 -0.01041 -0.00309 0.01752
O4 -0.00209 0.00040 0.00305

F4 moved by 0.00649 -0.01352 0.00001; energy -116547.076408
F1 0.00019 -0.00018 -0.00015
F2 0.00015 -0.00039 -0.00084
F3 0.00066 -0.00082 -0.00065
F4 -0.05122 0.08908 0.05915
F5 0.00090 0.00016 -0.00056
F6 -0.00037 0.00026 -0.00092
F7 0.00125 0.00150 -0.00066
F8 0.01302 0.00339 0.00417
F9 0.00282 -0.00119 -0.00275
F10 0.00051 -0.00015 -0.00115
F11 -0.00034 -0.00001 -0.00115
F12 -0.00209 0.00071 -0.00028
F13 -0.00032 0.00481 -0.00072
F14 -0.00035 0.00073 -0.00081
F15 -0.00076 -0.00053 -0.00064
F16 0.00041 -0.00012 -0.00059
F17 0.00098 -0.00062 -0.00003
F18 -0.00964 -0.00923 0.00537
F19 0.00020 -0.00062 -0.00121
F20 -0.00018 0.00016 -0.00068
F21 0.00068 -0.00029 -0.00103
F22 0.00958 -0.02340 0.00843
F23 0.00109 -0.00030 0.00282
F24 0.00035 -0.00083 -0.00088
F25 -0.00077 -0.00013 -0.00127
F26 -0.00014 -0.00095 0.00599
F27 -0.00537 -0.00578 -0.00738
F28 -0.00053 -0.00012 -0.00088
Ni1 0.00127 -0.00099 -0.00051
Ni2 -0.00039 -0.00145 -0.00124
Ni3 -0.00029 0.00033 0.00178
Ni4 0.00262 -0.00960 -0.00574
Ni5 0.00003 -0.00028 0.00210
Ni6 0.00013 0.00008 0.00185
Ni7 -0.00016 0.00376 -0.00020
Ni8 -0.00058 0.00327 -0.00506
Fe1 -0.00324 -0.03086 -0.02163
Fe2 0.00123 0.00076 0.00055
Fe3 0.00027 -0.00006 0.00154
Fe4 -0.00076 0.00079 0.00142
Fe5 0.00004 -0.00171 0.00238
Fe6 0.03364 -0.02314 -0.03197
Fe7 -0.00047 -0.00008 -0.00231
Fe8 0.00143 -0.00250 0.00267
Fe9 0.00253 0.00076 0.00041
Fe10 -0.00062 0.00019 0.00210
O1 -0.00246 0.00140 0.00516
O2 -0.00228 -0.00174 -0.00095
O3 0.00965 0.00406 -0.01309
O4 -0.00230 0.00189 0.00002

F4 moved by -0.00111 -0.00084 0.01493; energy -116547.076275
F1 0.00135 -0.00087 0.00322
F2 -0.00115 0.00036 0.00257
F3 0.00109 -0.00135 0.00116
F4 0.08035 -0.02687 -0.11636
F5 -0.00014 0.00059 0.00282
F6 0.00082 -0.00043 0.00244
F7 -0.00016 0.00270 0.00298
F8 -0.00967 0.00196 -0.01147
F9 -0.00247 0.00186 0.00070
F10 -0.00067 0.00059 0.00220
F11 0.00096 -0.00078 0.00231
F12 0.00147 0.00006 0.00300
F13 -0.00679 -0.00894 0.00764
F14 0.00074 -0.00003 0.00240
F15 0.00050 -0.00130 0.00286
F16 -0.00075 0.00065 0.00277
F17 -0.00006 0.00012 0.00290
F18 0.00474 -0.00184 -0.00993
F19 -0.00062 0.00024 0.00272
F20 0.00107 -0.00066 0.00278
F21 -0.00069 0.00072 0.00248
F22 -0.00429 0.00799 -0.01052
F23 0.00311 -0.00194 0.00223
F24 -0.00087 -0.00002 0.00256
F25 0.00041 -0.00091 0.00206
F26 0.00041 -0.00315 0.00649
F27 0.00429 0.01001 0.00701
F28 0.00050 -0.00067 0.00234
Ni1 -0.00135 0.00142 -0.00517
Ni2 0.00292 0.00238 -0.00389
Ni3 0.00035 -0.00011 -0.00480
Ni4 -0.02903 -0.01653 0.04231
Ni5 -0.00049 0.00002 -0.00448
Ni6 0.00057 -0.00031 -0.00467
Ni7 -0.00103 -0.00190 -0.00428
Ni8 -0.00107 0.00088 0.01132
Fe1 0.00550 0.01687 0.02478
Fe2 -0.00132 0.00131 -0.00484
Fe3 -0.00074 0.00055 -0.00548
Fe4 0.00020 0.00020 -0.00548
Fe5 -0.00012 -0.00209 -0.00416
Fe6 -0.03125 0.01678 0.03805
Fe7 0.00048 -0.00112 -0.00260
Fe8 -0.00163 0.00040 -0.00438
Fe9 0.00227 0.00038 -0.00649
Fe10 0.00047 -0.00049 -0.00507
O1 -0.00316 -0.00243 -0.00249
O2 -0.00130 -0.00061 0.00356
O3 -0.01120 0.00554 0.01924
O4 -0.00258 0.00081 0.00462

F4 moved by 0.00111 0.00084 -0.01493; energy -116547.076279
F1 -0.00030 0.00013 -0.00156
F2 0.00067 -0.00073 -0.00230
F3 0.00013 -0.00113 -0.00165
F4 -0.08105 0.02565 0.11617
F5 0.00124 -0.00038 -0.00210
F6 -0.00087 0.00058 -0.00234
F7 0.00185 0.00100 -0.00221
F8 0.01020 -0.00138 0.01155
F9 0.00283 -0.00214 -0.00071
F10 0.00101 -0.00045 -0.00258
F11 -0.00090 0.00032 -0.00261
F12 -0.00218 -0.00162 -0.00058
F13 0.00645 0.00924 -0.00715
F14 -0.00087 0.00090 -0.00228
F15 -0.00129 -0.00022 -0.00212
F16 0.00090 -0.00045 -0.00201
F17 0.00118 0.00007 -0.00125
F18 -0.00465 0.00203 0.01030
F19 0.00073 -0.00053 -0.00255
F20 -0.00073 0.00050 -0.00214
F21 0.00126 -0.00072 -0.00252
F22 0.00354 -0.00854 0.01066
F23 -0.00270 0.00168 -0.00223
F24 0.00088 -0.00120 -0.00235
F25 -0.00127 0.00019 -0.00270
F26 -0.00025 0.00564 -0.00690
F27 -0.00519 -0.00901 -0.00727
F28 -0.00099 0.00035 -0.00233
Ni1 0.00117 0.00089 0.00255
Ni2 -0.00038 -0.00158 -0.00012
Ni3 -0.00046 0.00037 0.00460
Ni4 0.03105 0.01675 -0.04370
Ni5 0.00025 -0.00041 0.00489
Ni6 -0.00006 0.00026 0.00461
Ni7 0.00177 0.00242 0.00146
Ni8 0.00061 -0.00017 -0.01253
Fe1 -0.00494 -0.01720 -0.02759
Fe2 0.00165 -0.00157 0.00475
Fe3 0.00069 -0.00031 0.00452
Fe4 -0.00118 0.00105 0.00436
Fe5 0.00013 -0.00149 0.00528
Fe6 0.02850 -0.01580 -0.03735
Fe7 -0.00206 -0.00073 -0.00087
Fe8 0.00211 -0.00088 0.00511
Fe9 0.00262 0.00083 0.00322
Fe10 -0.00105 0.00055 0.00516
O1 0.00370 0.00268 0.00668
O2 -0.00252 -0.00177 -0.00278
O3 0.01059 -0.00511 -0.01495
O4 -0.00180 0.00148 -0.00155

F5 moved by 0.01500 -0.00005 -0.00004; energy -116547.076398
F1 0.00023 -0.00021 -0.00004
F2 0.00026 -0.00017 -0.00100
F3 0.00054 -0.00120 -0.00081
F4 -0.00017 -0.00001 -0.00082
F5 -0.10480 0.00138 0.06706
F6 0.00308 0.00676 -0.00629
F7 0.00122 0.00154 -0.00054
F8 0.00047 0.00064 -0.00069
F9 0.00250 0.00077 0.00030
F10 0.00022 -0.00039 0.00170
F11 -0.00014 0.00001 -0.00096
F12 -0.00043 -0.00069 0.00063
F13 0.00212 0.00165 0.00509
F14 0.02711 -0.00043 0.00983
F15 -0.00070 -0.00055 -0.00052
F16 0.00011 -0.00022 -0.00038
F17 0.00050 0.00011 0.00028
F18 0.00067 0.00010 -0.00061
F19 0.00176 0.00935 0.00385
F20 -0.00384 -0.00193 -0.00062
F21 0.00064 -0.00025 -0.00093
F22 -0.00096 -0.00031 -0.00105
F23 0.00303 -0.00751 -0.00616
F24 0.00183 -0.00220 -0.00257
F25 -0.00088 -0.00023 -0.00110
F26 -0.00003 0.00123 -0.00074
F27 -0.00424 0.00456 -0.00555
F28 0.00325 -0.01299 0.00570
Ni1 -0.00010 0.00117 -0.00035
Ni2 0.00130 0.00042 -0.00105
Ni3 -0.00265 -0.00008 -0.00446
Ni4 -0.00018 -0.00052 0.00158
Ni5 0.00205 0.00003 0.00206
Ni6 0.00016 0.00010 0.00162
Ni7 0.00037 0.00022 -0.00042
Ni8 -0.00336 -0.00036 0.00136
Fe1 0.00044 0.00007 0.00016
Fe2 0.00407 0.00232 -0.00768
Fe3 -0.00027 -0.00113 0.00000
Fe4 -0.00087 0.00080 0.00119
Fe5 0.00007 -0.00171 0.00231
Fe6 0.00017 0.00174 -0.00046
Fe7 -0.00063 -0.00102 -0.00070
Fe8 0.03447 0.01704 -0.02581
Fe9 0.00249 0.00071 0.00007
Fe10 0.03340 -0.01871 -0.03428
O1 0.00026 0.00007 0.00088
O2 -0.00191 -0.00124 -0.00075
O3 -0.00044 0.00028 0.00124
O4 -0.00221 0.00102 0.00039

F5 moved by -0.01500 0.00005 0.00004; energy -116547.076386
F1 0.00082 -0.00052 0.00170
F2 -0.00075 -0.00018 0.00126
F3 0.00068 -0.00128 0.00033
F4 -0.00038 0.00073 0.00064
F5 0.10472 -0.00474 -0.06692
F6 -0.00310 -0.00669 0.00648
F7 0.00050 0.00215 0.00133
F8 0.00015 -0.00007 0.00081
F9 -0.00211 -0.00096 -0.00036
F10 0.00011 0.00052 -0.00208
F11 0.00020 -0.00047 0.00066
F12 -0.00025 -0.00084 0.00181
F13 -0.00226 -0.00126 -0.00484
F14 -0.02727 0.00122 -0.00956
F15 -0.00010 -0.00095 0.00126
F16 0.00004 0.00042 0.00114
F17 0.00060 0.00008 0.00139
F18 -0.00048 0.00022 0.00091
F19 -0.00157 -0.00955 -0.00376
F20 0.00417 0.00172 0.00119
F21 -0.00005 0.00026 0.00088
F22 0.00026 -0.00021 0.00127
F23 -0.00274 0.00709 0.00600
F24 -0.00187 0.00101 0.00282
F25 0.00003 -0.00049 0.00046
F26 0.00018 0.00110 0.00052
F27 0.00327 -0.00377 0.00513
F28 -0.00369 0.01276 -0.00572
Ni1 -0.00012 0.00115 -0.00229
Ni2 0.00128 0.00043 -0.00296
Ni3 0.00253 0.00048 0.00424
Ni4 -0.00025 -0.00040 -0.00176
Ni5 -0.00230 -0.00043 -0.00165
Ni6 0.00035 -0.00015 -0.00169
Ni7 0.00032 0.00024 -0.00241
Ni8 0.00281 0.00109 -0.00270
Fe1 0.00021 0.00031 -0.00298
Fe2 -0.00369 -0.00220 0.00780
Fe3 0.00026 0.00136 -0.00095
Fe4 -0.00011 0.00045 -0.00231
Fe5 -0.00004 -0.00189 -0.00118
Fe6 -0.00057 -0.00223 -0.00022
Fe7 -0.00091 -0.00084 -0.00271
Fe8 -0.03108 -0.01588 0.02447
Fe9 0.00240 0.00049 -0.00336
Fe10 -0.03571 0.02038 0.03693
O1 0.00021 -0.00002 0.00315
O2 -0.00194 -0.00112 0.00153
O3 -0.00056 0.00027 0.00357
O4 -0.00221 0.00126 0.00270

F5 moved by -0.00649 0.01352 -0.00001; energy -116547.076378
F1 0.00083 -0.00053 0.00170
F2 -0.00048 0.00021 0.00128
F3 0.00068 -0.00127 0.00033
F4 -0.00064 0.00030 0.00062
F5 0.04948 -0.09435 -0.06656
F6 -0.00028 -0.00463 0.00142
F7 0.00049 0.00216 0.00134
F8 0.00055 -0.00024 0.00123
F9 -0.00021 0.00196 -0.00021
F10 -0.00021 0.00012 -0.00212
F11 0.00034 -0.00056 0.00065
F12 -0.00026 -0.00083 0.00183
F13 0.00491 -0.00123 0.00539
F14 -0.01298 -0.00166 -0.00520
F15 -0.00009 -0.00096 0.00127
F16 -0.00018 0.00005 0.00118
F17 0.00059 0.00008 0.00138
F18 -0.00018 0.00065 0.00090
F19 0.00804 0.00541 -0.00394
F20 0.00519 0.00526 0.00638
F21 -0.00006 0.00026 0.00088
F22 -0.00010 0.00006 0.00082
F23 -0.00773 -0.00088 0.00597
F24 -0.00235 0.00027 0.00285
F25 -0.00012 -0.00040 0.00052
F26 0.00019 0.00110 0.00052
F27 -0.00002 0.00313 -0.00553
F28 -0.01241 0.02458 -0.00994
Ni1 -0.00011 0.00115 -0.00230
Ni2 0.00126 0.00043 -0.00298
Ni3 0.00065 -0.00212 0.00436
Ni4 -0.00037 -0.00032 -0.00164
Ni5 -0.00113 -0.00113 -0.00038
Ni6 0.00040 -0.00009 -0.00171
Ni7 0.00032 0.00025 -0.00241
Ni8 0.00039 -0.00277 -0.00261
Fe1 0.00033 0.00021 -0.00317
Fe2 0.00098 0.03604 0.02469
Fe3 -0.00113 0.00216 -0.00245
Fe4 -0.00015 0.00035 -0.00234
Fe5 -0.00003 -0.00189 -0.00121
Fe6 0.00141 0.00093 -0.00025
Fe7 -0.00091 -0.00085 -0.00271
Fe8 0.00092 0.00473 0.00762
Fe9 0.00240 0.00049 -0.00337
Fe10 -0.03371 0.02396 0.03685
O1 0.00019 0.00000 0.00320
O2 -0.00195 -0.00113 0.00154
O3 -0.00054 0.00033 0.00355
O4 -0.00222 0.00126 0.00271

F5 moved by 0.00649 -0.01352 0.00001; energy -116547.076377
F1 0.00023 -0.00021 -0.00004
F2 0.00000 -0.00055 -0.00101
F3 0.00055 -0.00120 -0.00082
F4 0.00009 0.00042 -0.00081
F5 -0.04568 0.09713 0.06673
F6 0.00029 0.00485 -0.00141
F7 0.00122 0.00153 -0.00054
F8 0.00008 0.00080 -0.00112
F9 0.00054 -0.00229 0.00017
F10 0.00056 0.00003 0.00175
F11 -0.00027 0.00009 -0.00095
F12 -0.00043 -0.00070 0.00061
F13 -0.00505 0.00170 -0.00511
F14 0.01280 0.00248 0.00527
F15 -0.00071 -0.00055 -0.00052
F16 0.00033 0.00013 -0.00042
F17 0.00051 0.00011 0.00030
F18 0.00037 -0.00034 -0.00060
F19 -0.00800 -0.00579 0.00407
F20 -0.00475 -0.00542 -0.00565
F21 0.00066 -0.00025 -0.00093
F22 -0.00060 -0.00058 -0.00060
F23 0.00821 0.00077 -0.00616
F24 0.00231 -0.00140 -0.00259
F25 -0.00073 -0.00032 -0.00116
F26 -0.00004 0.00124 -0.00075
F27 -0.00088 -0.00233 0.00509
F28 0.01196 -0.02479 0.01012
Ni1 -0.00011 0.00117 -0.00034
Ni2 0.00132 0.00042 -0.00103
Ni3 -0.00089 0.00232 -0.00459
Ni4 -0.00005 -0.00060 0.00146
Ni5 0.00091 0.00070 0.00080
Ni6 0.00011 0.00004 0.00164
Ni7 0.00036 0.00021 -0.00042
Ni8 -0.00095 0.00350 0.00127
Fe1 0.00033 0.00017 0.00034
Fe2 -0.00085 -0.03971 -0.02693
Fe3 0.00110 -0.00190 0.00149
Fe4 -0.00082 0.00089 0.00122
Fe5 0.00003 -0.00168 0.00232
Fe6 -0.00181 -0.00139 -0.00043
Fe7 -0.00064 -0.00100 -0.00071
Fe8 -0.00077 -0.00542 -0.00669
Fe9 0.00249 0.00071 0.00008
Fe10 0.03093 -0.02302 -0.03417
O1 0.00031 0.00005 0.00083
O2 -0.00188 -0.00125 -0.00075
O3 -0.00046 0.00022 0.00125
O4 -0.00221 0.00101 0.00039

F5 moved by -0.00111 -0.00084 0.01493; energy -116547.076373
F1 0.00136 -0.00090 0.00322
F2 -0.00100 0.00024 0.00276
F3 0.00079 -0.00133 0.00134
F4 -0.00127 0.00093 0.00234
F5 0.07501 -0.03685 -0.10501
F6 -0.00650 -0.00890 0.00787
F7 -0.00018 0.00271 0.00299
F8 0.00110 -0.00064 0.00243
F9 0.00020 -0.00055 -0.00487
F10 0.00233 -0.00114 0.00099
F11 0.00082 -0.00070 0.00215
F12 -0.00007 -0.00093 0.00289
F13 0.00524 0.00192 0.00605
F14 -0.01216 0.00122 -0.01098
F15 0.00049 -0.00131 0.00287
F16 -0.00049 0.00054 0.00271
F17 0.00067 0.00005 0.00235
F18 -0.00111 0.00079 0.00274
F19 0.00316 -0.00375 -0.00963
F20 0.00575 0.00866 0.00707
F21 -0.00069 0.00074 0.00247
F22 0.00087 -0.00061 0.00256
F23 -0.00574 0.00434 0.00453
F24 -0.00258 0.00106 0.00113
F25 0.00035 -0.00081 0.00199
F26 0.00040 0.00097 0.00165
F27 0.00084 -0.00669 0.00762
F28 -0.00442 0.00864 -0.01050
Ni1 -0.00011 0.00115 -0.00405
Ni2 0.00122 0.00043 -0.00468
Ni3 -0.00031 0.00067 0.01097
Ni4 -0.00031 -0.00038 -0.00458
Ni5 -0.00167 0.00082 -0.00421
Ni6 0.00063 -0.00034 -0.00477
Ni7 0.00031 0.00028 -0.00412
Ni8 -0.00003 0.00065 -0.00467
Fe1 0.00047 0.00035 -0.00612
Fe2 -0.00158 0.01737 0.02717
Fe3 -0.00197 0.00096 -0.00497
Fe4 0.00027 0.00015 -0.00551
Fe5 -0.00007 -0.00205 -0.00436
Fe6 -0.00158 0.00029 -0.00420
Fe7 -0.00117 -0.00072 -0.00448
Fe8 -0.02069 -0.00966 0.03012
Fe9 0.00233 0.00032 -0.00641
Fe10 -0.03399 0.02115 0.04583
O1 0.00005 0.00007 0.00530
O2 -0.00203 -0.00107 0.00358
O3 -0.00073 0.00045 0.00558
O4 -0.00224 0.00145 0.00479

F5 moved by 0.00111 0.00084 -0.01493; energy -116547.076369
F1 -0.00031 0.00016 -0.00156
F2 0.00052 -0.00061 -0.00249
F3 0.00043 -0.00115 -0.00183
F4 0.00072 -0.00021 -0.00250
F5 -0.07270 0.03543 0.10436
F6 0.00625 0.00886 -0.00757
F7 0.00188 0.00099 -0.00221
F8 -0.00049 0.00122 -0.00230
F9 0.00013 0.00030 0.00502
F10 -0.00194 0.00124 -0.00136
F11 -0.00077 0.00024 -0.00246
F12 -0.00061 -0.00059 -0.00044
F13 -0.00548 -0.00152 -0.00587
F14 0.01202 -0.00034 0.01100
F15 -0.00129 -0.00021 -0.00213
F16 0.00065 -0.00034 -0.00195
F17 0.00043 0.00015 -0.00070
F18 0.00130 -0.00046 -0.00246
F19 -0.00298 0.00344 0.00974
F20 -0.00534 -0.00862 -0.00630
F21 0.00126 -0.00074 -0.00251
F22 -0.00157 0.00009 -0.00234
F23 0.00624 -0.00469 -0.00472
F24 0.00258 -0.00226 -0.00094
F25 -0.00121 0.00009 -0.00263
F26 -0.00025 0.00136 -0.00188
F27 -0.00181 0.00769 -0.00823
F28 0.00389 -0.00894 0.01041
Ni1 -0.00011 0.00116 0.00140
Ni2 0.00135 0.00042 0.00068
Ni3 0.00023 -0.00041 -0.01099
Ni4 -0.00011 -0.00054 0.00439
Ni5 0.00140 -0.00120 0.00461
Ni6 -0.00012 0.00029 0.00470
Ni7 0.00037 0.00019 0.00128
Ni8 -0.00052 0.00004 0.00333
Fe1 0.00017 0.00003 0.00330
Fe2 0.00205 -0.01836 -0.02738
Fe3 0.00191 -0.00072 0.00400
Fe4 -0.00125 0.00109 0.00440
Fe5 0.00010 -0.00155 0.00548
Fe6 0.00125 -0.00079 0.00345
Fe7 -0.00033 -0.00115 0.00108
Fe8 0.02259 0.00967 -0.02982
Fe9 0.00256 0.00089 0.00313
Fe10 0.03070 -0.01927 -0.04372
O1 0.00040 0.00000 -0.00127
O2 -0.00179 -0.00129 -0.00280
O3 -0.00027 0.00009 -0.00077
O4 -0.00215 0.00082 -0.00172

F6 moved by 0.01500 -0.00005 -0.00004; energy -116547.076357
F1 0.00048 -0.00063 0.00153
F2 -0.00536 -0.00140 0.00053
F3 0.00068 -0.00127 0.00029
F4 -0.00065 0.00056 0.00073
F5 0.00361 0.00131 -0.00575
F6 -0.10951 -0.00390 -0.06103
F7 0.00069 0.00220 0.00117
F8 0.00061 0.00011 0.00086
F9 -0.00038 -0.00015 0.00118
F10 0.02586 -0.00055 -0.00777
F11 0.00022 -0.00093 -0.00273
F12 -0.00026 -0.00082 0.00178
F13 0.00010 -0.00011 0.00083
F14 0.00497 -0.00870 0.00980
F15 0.00004 -0.00078 0.00143
F16 0.00351 0.00683 0.00711
F17 0.00060 0.00007 0.00136
F18 -0.00023 0.00036 0.00095
F19 -0.00494 0.00250 0.00416
F20 0.00225 0.01000 -0.00353
F21 -0.00015 0.00011 0.00071
F22 -0.00008 -0.00044 0.00091
F23 0.00041 0.00025 0.00070
F24 0.00293 -0.01252 -0.00478
F25 0.00129 -0.00264 0.00239
F26 0.00018 0.00111 0.00048
F27 0.00000 0.00040 0.00050
F28 0.00132 0.00268 0.00033
Ni1 -0.00011 0.00115 -0.00223
Ni2 0.00127 0.00043 -0.00290
Ni3 0.03918 0.01537 0.02476
Ni4 -0.00026 -0.00042 -0.00159
Ni5 0.03201 -0.01325 0.02602
Ni6 0.00251 0.00033 -0.00163
Ni7 0.00032 0.00025 -0.00233
Ni8 -0.00018 0.00024 -0.00229
Fe1 0.00035 0.00025 -0.00300
Fe2 0.00023 0.00211 0.00025
Fe3 -0.00215 -0.00008 0.00424
Fe4 -0.00072 -0.00073 -0.00066
Fe5 -0.00014 -0.00186 -0.00104
Fe6 0.00022 -0.00043 -0.00193
Fe7 -0.00091 -0.00084 -0.00267
Fe8 -0.00318 -0.00047 -0.00183
Fe9 0.00243 0.00055 -0.00330
Fe10 0.00545 0.00340 0.00723
O1 0.00020 0.00001 0.00310
O2 -0.00193 -0.00114 0.00147
O3 -0.00056 0.00032 0.00348
O4 -0.00222 0.00123 0.00263

F6 moved by -0.01500 0.00005 0.00004; energy -116547.076351
F1 0.00057 -0.00010 0.00014
F2 0.00484 0.00110 -0.00036
F3 0.00055 -0.00121 -0.00078
F4 0.00009 0.00017 -0.00091
F5 -0.00255 -0.00104 0.00646
F6 0.11093 0.00775 0.06128
F7 0.00104 0.00149 -0.00037
F8 0.00002 0.00045 -0.00075
F9 0.00078 -0.00014 -0.00117
F10 -0.02552 0.00071 0.00746
F11 -0.00014 0.00048 0.00245
F12 -0.00043 -0.00070 0.00066
F13 -0.00021 0.00057 -0.00055
F14 -0.00512 0.00980 -0.00992
F15 -0.00085 -0.00072 -0.00069
F16 -0.00339 -0.00656 -0.00624
F17 0.00052 0.00011 0.00033
F18 0.00042 -0.00003 -0.00067
F19 0.00513 -0.00273 -0.00390
F20 -0.00193 -0.01026 0.00414
F21 0.00075 -0.00011 -0.00075
F22 -0.00061 -0.00007 -0.00070
F23 -0.00009 -0.00046 -0.00077
F24 -0.00291 0.01122 0.00491
F25 -0.00217 0.00186 -0.00299
F26 -0.00003 0.00123 -0.00071
F27 -0.00094 0.00036 -0.00090
F28 -0.00186 -0.00309 -0.00039
Ni1 -0.00011 0.00116 -0.00041
Ni2 0.00131 0.00042 -0.00110
Ni3 -0.04281 -0.01709 -0.02747
Ni4 -0.00016 -0.00050 0.00141
Ni5 -0.03005 0.01147 -0.02331
Ni6 -0.00198 -0.00036 0.00157
Ni7 0.00036 0.00021 -0.00050
Ni8 -0.00038 0.00049 0.00096
Fe1 0.00030 0.00013 0.00018
Fe2 0.00014 -0.00238 -0.00034
Fe3 0.00207 0.00020 -0.00521
Fe4 -0.00029 0.00198 -0.00045
Fe5 0.00014 -0.00171 0.00216
Fe6 -0.00061 -0.00004 0.00124
Fe7 -0.00063 -0.00100 -0.00077
Fe8 0.00368 -0.00003 0.00255
Fe9 0.00246 0.00065 0.00000
Fe10 -0.00609 -0.00370 -0.00691
O1 0.00030 0.00002 0.00091
O2 -0.00189 -0.00123 -0.00068
O3 -0.00043 0.00021 0.00133
O4 -0.00220 0.00104 0.00046

F6 moved by -0.00649 0.01352 -0.00001; energy -116547.076365
F1 0.00032 -0.00052 0.00015
F2 0.00409 0.00525 -0.00738
F3 0.00055 -0.00121 -0.00076
F4 0.00007 0.00018 -0.00089
F5 0.00526 -0.00226 -0.00468
F6 0.04096 -0.10097 0.05566
F7 0.00117 0.00139 -0.00036
F8 0.00004 0.00048 -0.00073
F9 0.00040 0.00018 -0.00078
F10 -0.01139 -0.00294 0.00366
F11 -0.00070 -0.00004 0.00249
F12 -0.00043 -0.00070 0.00068
F13 -0.00033 0.00018 -0.00046
F14 -0.01006 0.00053 -0.00929
F15 -0.00055 -0.00028 -0.00066
F16 0.00112 -0.00461 0.00018
F17 0.00051 0.00011 0.00033
F18 0.00042 -0.00003 -0.00064
F19 0.00119 0.00395 0.00724
F20 0.00812 0.00625 0.00425
F21 0.00055 -0.00001 -0.00076
F22 -0.00062 -0.00011 -0.00069
F23 0.00020 -0.00072 -0.00122
F24 -0.01298 0.02347 0.00838
F25 -0.00302 0.00030 -0.00294
F26 -0.00003 0.00123 -0.00069
F27 -0.00062 0.00071 -0.00082
F28 0.00132 0.00134 -0.00001
Ni1 -0.00011 0.00116 -0.00043
Ni2 0.00131 0.00042 -0.00113
Ni3 -0.00392 0.01228 -0.00467
Ni4 -0.00016 -0.00050 0.00137
Ni5 -0.02354 0.02219 -0.02291
Ni6 -0.00082 -0.00101 0.00007
Ni7 0.00036 0.00021 -0.00053
Ni8 -0.00051 0.00057 0.00080
Fe1 0.00030 0.00014 0.00014
Fe2 0.00202 0.00088 -0.00040
Fe3 0.00129 -0.00249 -0.00439
Fe4 -0.00165 0.00271 0.00124
Fe5 0.00012 -0.00179 0.00211
Fe6 -0.00050 -0.00012 0.00135
Fe7 -0.00062 -0.00101 -0.00078
Fe8 0.00149 -0.00325 0.00249
Fe9 0.00250 0.00070 -0.00001
Fe10 0.00111 0.03774 -0.02573
O1 0.00028 0.00003 0.00095
O2 -0.00190 -0.00122 -0.00066
O3 -0.00043 0.00021 0.00136
O4 -0.00220 0.00105 0.00048

F6 moved by 0.00649 -0.01352 0.00001; energy -116547.076366
F1 0.00073 -0.00021 0.00151
F2 -0.00464 -0.00561 0.00776
F3 0.00067 -0.00127 0.00027
F4 -0.00062 0.00054 0.00072
F5 -0.00415 0.00244 0.00541
F6 -0.04369 0.09900 -0.05588
F7 0.00054 0.00230 0.00115
F8 0.00058 0.00009 0.00086
F9 -0.00001 -0.00046 0.00077
F10 0.01179 0.00307 -0.00412
F11 0.00075 -0.00043 -0.00277
F12 -0.00026 -0.00082 0.00177
F13 0.00020 0.00028 0.00075
F14 0.00979 0.00025 0.00922
F15 -0.00025 -0.00123 0.00140
F16 -0.00102 0.00480 0.00051
F17 0.00059 0.00008 0.00134
F18 -0.00023 0.00035 0.00094
F19 -0.00116 -0.00420 -0.00711
F20 -0.00777 -0.00635 -0.00367
F21 0.00004 0.00001 0.00072
F22 -0.00007 -0.00041 0.00091
F23 0.00012 0.00050 0.00117
F24 0.01300 -0.02480 -0.00804
F25 0.00221 -0.00099 0.00235
F26 0.00018 0.00111 0.00046
F27 -0.00033 0.00007 0.00042
F28 -0.00174 -0.00160 -0.00002
Ni1 -0.00011 0.00115 -0.00221
Ni2 0.00127 0.00043 -0.00287
Ni3 0.00398 -0.01183 0.00469
Ni4 -0.00026 -0.00041 -0.00155
Ni5 0.02543 -0.02365 0.02552
Ni6 0.00132 0.00098 -0.00013
Ni7 0.00032 0.00025 -0.00231
Ni8 -0.00003 0.00015 -0.00214
Fe1 0.00034 0.00025 -0.00296
Fe2 -0.00166 -0.00116 0.00031
Fe3 -0.00124 0.00280 0.00340
Fe4 0.00066 -0.00148 -0.00235
Fe5 -0.00010 -0.00181 -0.00099
Fe6 0.00011 -0.00036 -0.00203
Fe7 -0.00090 -0.00086 -0.00263
Fe8 -0.00098 0.00275 -0.00176
Fe9 0.00239 0.00050 -0.00328
Fe10 -0.00128 -0.03459 0.02387
O1 0.00018 0.00003 0.00308
O2 -0.00193 -0.00113 0.00144
O3 -0.00056 0.00032 0.00345
O4 -0.00221 0.00123 0.00259

F6 moved by -0.00111 -0.00084 0.01493; energy -116547.076391
F1 0.00123 -0.00070 0.00299
F2 -0.00376 -0.01007 0.00989
F3 0.00078 -0.00133 0.00121
F4 -0.00129 0.00092 0.00222
F5 -0.00630 -0.00132 0.00836
F6 -0.05297 0.03915 -0.10740
F7 -0.00011 0.00257 0.00270
F8 0.00112 -0.00024 0.00228
F9 -0.00091 0.00011 0.00224
F10 0.00562 -0.00043 -0.01030
F11 -0.00240 0.00155 0.00194
F12 -0.00010 -0.00092 0.00277
F13 0.00082 -0.00019 0.00240
F14 0.00922 -0.00418 0.00719
F15 0.00022 -0.00126 0.00278
F16 0.00652 0.00725 0.00722
F17 0.00067 0.00005 0.00224
F18 -0.00084 0.00069 0.00239
F19 0.00037 0.00677 0.00756
F20 -0.00476 0.00078 -0.00844
F21 -0.00049 0.00063 0.00220
F22 0.00046 -0.00077 0.00232
F23 -0.00053 0.00088 0.00208
F24 0.00471 -0.00903 -0.01039
F25 0.00222 -0.00187 -0.00024
F26 0.00037 0.00099 0.00152
F27 0.00058 -0.00036 0.00225
F28 -0.00020 -0.00005 -0.00425
Ni1 -0.00010 0.00114 -0.00383
Ni2 0.00122 0.00044 -0.00446
Ni3 0.01811 0.00890 0.03340
Ni4 -0.00034 -0.00035 -0.00421
Ni5 0.01789 -0.01245 0.03508
Ni6 0.00105 -0.00117 -0.00396
Ni7 0.00029 0.00028 -0.00392
Ni8 -0.00005 0.00020 -0.00489
Fe1 0.00041 0.00035 -0.00575
Fe2 0.00152 -0.00138 -0.00392
Fe3 0.00162 -0.00054 0.01010
Fe4 0.00177 0.00006 -0.00539
Fe5 -0.00012 -0.00200 -0.00398
Fe6 0.00041 -0.00058 -0.00492
Fe7 -0.00113 -0.00073 -0.00428
Fe8 -0.00001 0.00019 -0.00358
Fe9 0.00229 0.00037 -0.00606
Fe10 -0.00029 -0.02311 0.02859
O1 0.00007 0.00003 0.00501
O2 -0.00198 -0.00108 0.00332
O3 -0.00069 0.00042 0.00535
O4 -0.00221 0.00142 0.00452

F6 moved by 0.00111 0.00084 -0.01493; energy -116547.076392
F1 -0.00018 -0.00004 -0.00134
F2 0.00326 0.00941 -0.00934
F3 0.00044 -0.00115 -0.00171
F4 0.00074 -0.00020 -0.00239
F5 0.00760 0.00158 -0.00786
F6 0.05209 -0.03890 0.10689
F7 0.00180 0.00113 -0.00193
F8 -0.00051 0.00081 -0.00216
F9 0.00130 -0.00039 -0.00224
F10 -0.00525 0.00056 0.00984
F11 0.00239 -0.00196 -0.00219
F12 -0.00058 -0.00060 -0.00032
F13 -0.00096 0.00065 -0.00212
F14 -0.00963 0.00517 -0.00727
F15 -0.00102 -0.00025 -0.00204
F16 -0.00618 -0.00693 -0.00632
F17 0.00044 0.00014 -0.00056
F18 0.00102 -0.00038 -0.00210
F19 -0.00032 -0.00725 -0.00757
F20 0.00510 -0.00088 0.00904
F21 0.00106 -0.00063 -0.00226
F22 -0.00116 0.00026 -0.00210
F23 0.00086 -0.00111 -0.00210
F24 -0.00471 0.00787 0.01053
F25 -0.00305 0.00113 -0.00044
F26 -0.00022 0.00135 -0.00175
F27 -0.00153 0.00115 -0.00266
F28 -0.00028 -0.00031 0.00438
Ni1 -0.00011 0.00117 0.00119
Ni2 0.00135 0.00041 0.00046
Ni3 -0.01909 -0.00902 -0.03387
Ni4 -0.00008 -0.00057 0.00403
Ni5 -0.01634 0.01106 -0.03340
Ni6 -0.00054 0.00110 0.00390
Ni7 0.00039 0.00019 0.00109
Ni8 -0.00049 0.00052 0.00354
Fe1 0.00024 0.00003 0.00293
Fe2 -0.00121 0.00116 0.00380
Fe3 -0.00166 0.00079 -0.01091
Fe4 -0.00273 0.00119 0.00427
Fe5 0.00012 -0.00157 0.00510
Fe6 -0.00078 0.00010 0.00423
Fe7 -0.00039 -0.00113 0.00085
Fe8 0.00048 -0.00068 0.00430
Fe9 0.00260 0.00084 0.00279
Fe10 -0.00037 0.02451 -0.02877
O1 0.00040 0.00002 -0.00099
O2 -0.00182 -0.00130 -0.00254
O3 -0.00031 0.00013 -0.00054
O4 -0.00218 0.00084 -0.00144

F7 moved by 0.01500 -0.00005 -0.00004; energy -116547.076505
F1 0.02441 0.00048 0.00828
F2 0.00143 -0.00212 -0.00269
F3 0.00228 -0.00062 0.00455
F4 0.00017 0.00012 -0.00110
F5 0.00092 -0.00013 -0.00067
F6 -0.00021 0.00034 -0.00092
F7 -0.09054 0.01253 0.05914
F8 -0.00005 0.00052 -0.00093
F9 0.00057 -0.00038 -0.00103
F10 0.00026 -0.00022 -0.00111
F11 0.00291 0.00629 -0.00675
F12 -0.00060 -0.00089 0.00074
F13 -0.00042 0.00046 -0.00087
F14 -0.00043 0.00066 -0.00096
F15 0.00245 -0.01305 0.00498
F16 0.00063 -0.00040 0.00253
F17 0.00001 0.00061 0.00012
F18 0.00051 -0.00007 -0.00084
F19 0.00039 -0.00035 -0.00091
F20 -0.00030 0.00008 -0.00059
F21 0.00384 0.01127 0.00397
F22 -0.00071 -0.00003 -0.00089
F23 0.00050 -0.00033 -0.00105
F24 0.00050 -0.00066 -0.00117
F25 -0.00441 -0.00233 -0.00167
F26 0.00053 0.00122 -0.00105
F27 -0.00084 0.00062 -0.00123
F28 -0.00060 0.00007 -0.00102
Ni1 -0.00278 0.00098 -0.00049
Ni2 0.00351 0.00030 -0.00136
Ni3 -0.00017 0.00027 0.00183
Ni4 -0.00013 -0.00048 0.00178
Ni5 -0.00058 -0.00150 0.00097
Ni6 -0.00249 -0.00091 -0.00355
Ni7 -0.00005 -0.00088 -0.00177
Ni8 -0.00040 0.00046 0.00124
Fe1 0.00021 0.00013 0.00045
Fe2 0.00042 -0.00027 0.00204
Fe3 0.00247 -0.00005 0.00179
Fe4 0.03299 -0.01834 -0.03197
Fe5 0.00668 0.00073 -0.00489
Fe6 -0.00049 -0.00007 0.00168
Fe7 -0.00111 0.00079 -0.00037
Fe8 0.00049 -0.00041 0.00245
Fe9 0.02141 0.01065 -0.01837
Fe10 -0.00072 0.00025 0.00212
O1 -0.00032 -0.00023 0.00040
O2 -0.00265 0.00025 0.00039
O3 -0.00029 0.00061 0.00101
O4 0.00079 -0.00592 -0.01229

F7 moved by -0.01500 0.00005 0.00004; energy -116547.076479
F1 -0.02317 -0.00121 -0.00674
F2 -0.00181 0.00178 0.00289
F3 -0.00109 -0.00183 -0.00505
F4 -0.00073 0.00060 0.00090
F5 0.00019 0.00033 0.00139
F6 0.00016 -0.00020 0.00100
F7 0.09240 -0.00564 -0.05726
F8 0.00067 0.00005 0.00103
F9 -0.00017 0.00009 0.00103
F10 0.00008 0.00035 0.00072
F11 -0.00286 -0.00667 0.00632
F12 -0.00009 -0.00063 0.00168
F13 0.00028 0.00000 0.00115
F14 0.00030 0.00021 0.00108
F15 -0.00323 0.01153 -0.00415
F16 -0.00047 0.00060 -0.00181
F17 0.00112 -0.00043 0.00158
F18 -0.00032 0.00038 0.00112
F19 -0.00027 0.00007 0.00107
F20 0.00065 -0.00025 0.00120
F21 -0.00332 -0.01138 -0.00400
F22 0.00001 -0.00049 0.00110
F23 -0.00017 0.00010 0.00100
F24 -0.00049 -0.00055 0.00138
F25 0.00361 0.00170 0.00112
F26 -0.00039 0.00112 0.00082
F27 -0.00011 0.00017 0.00082
F28 0.00012 -0.00038 0.00102
Ni1 0.00257 0.00133 -0.00216
Ni2 -0.00094 0.00055 -0.00261
Ni3 0.00006 0.00000 -0.00200
Ni4 -0.00029 -0.00043 -0.00195
Ni5 0.00028 0.00112 -0.00056
Ni6 0.00298 0.00074 0.00353
Ni7 0.00074 0.00134 -0.00104
Ni8 -0.00014 0.00026 -0.00257
Fe1 0.00044 0.00025 -0.00325
Fe2 -0.00008 0.00000 -0.00212
Fe3 -0.00251 0.00032 -0.00273
Fe4 -0.03236 0.01799 0.02859
Fe5 -0.00676 -0.00476 0.00571
Fe6 0.00009 -0.00040 -0.00235
Fe7 -0.00044 -0.00264 -0.00305
Fe8 0.00000 -0.00008 -0.00171
Fe9 -0.01855 -0.01072 0.01644
Fe10 0.00013 -0.00018 -0.00200
O1 0.00083 0.00027 0.00361
O2 -0.00115 -0.00265 0.00040
O3 -0.00072 -0.00007 0.00378
O4 -0.00508 0.00835 0.01560

F7 moved by -0.00649 0.01352 -0.00001; energy -116547.076398
F1 -0.01140 -0.00453 -0.00382
F2 -0.00269 0.00092 0.00297
F3 0.00265 -0.00298 0.00155
F4 -0.00081 0.00067 0.00111
F5 0.00012 0.00039 0.00156
F6 0.00038 -0.00034 0.00112
F7 0.04678 -0.09461 -0.06892
F8 0.00073 0.00002 0.00122
F9 -0.00024 0.00013 0.00121
F10 -0.00022 0.00001 0.00087
F11 0.00009 -0.00511 0.00114
F12 -0.00047 -0.00103 0.00194
F13 0.00038 -0.00003 0.00133
F14 0.00036 0.00019 0.00126
F15 -0.01243 0.02469 -0.00949
F16 -0.00059 -0.00013 -0.00160
F17 0.00017 0.00110 -0.00192
F18 -0.00038 0.00045 0.00129
F19 -0.00033 0.00010 0.00128
F20 0.00057 -0.00020 0.00139
F21 0.00859 0.00708 -0.00520
F22 0.00007 -0.00052 0.00127
F23 -0.00023 0.00015 0.00114
F24 -0.00030 -0.00010 0.00155
F25 0.00432 0.00596 0.00626
F26 0.00002 0.00145 0.00079
F27 -0.00005 0.00010 0.00099
F28 0.00016 -0.00042 0.00119
Ni1 0.00112 0.00232 -0.00230
Ni2 0.00045 0.00187 -0.00262
Ni3 0.00014 0.00005 -0.00235
Ni4 -0.00032 -0.00043 -0.00225
Ni5 -0.00102 0.00189 -0.00233
Ni6 0.00123 -0.00170 0.00462
Ni7 -0.00019 -0.00032 -0.00153
Ni8 -0.00013 0.00025 -0.00290
Fe1 0.00040 0.00033 -0.00364
Fe2 -0.00012 0.00003 -0.00248
Fe3 -0.00119 -0.00049 -0.00146
Fe4 -0.02810 0.02167 0.02867
Fe5 0.00132 0.04108 0.03081
Fe6 0.00015 -0.00044 -0.00271
Fe7 -0.00056 -0.00253 -0.00095
Fe8 -0.00004 -0.00006 -0.00208
Fe9 0.00070 0.00588 0.00414
Fe10 0.00012 -0.00031 -0.00235
O1 0.00039 0.00020 0.00356
O2 0.00038 0.00140 0.00025
O3 -0.00031 -0.00035 0.00416
O4 -0.00969 -0.00370 0.01223

F7 moved by 0.00649 -0.01352 0.00001; energy -116547.076366
F1 0.01252 0.00381 0.00557
F2 0.00225 -0.00130 -0.00274
F3 -0.00143 0.00048 -0.00207
F4 0.00025 0.00006 -0.00129
F5 0.00098 -0.00019 -0.00085
F6 -0.00043 0.00049 -0.00103
F7 -0.04774 0.09577 0.06974
F8 -0.00012 0.00055 -0.00111
F9 0.00063 -0.00042 -0.00121
F10 0.00057 0.00013 -0.00126
F11 -0.00007 0.00461 -0.00137
F12 -0.00022 -0.00049 0.00050
F13 -0.00050 0.00050 -0.00105
F14 -0.00049 0.00069 -0.00114
F15 0.01154 -0.02621 0.01011
F16 0.00074 0.00029 0.00233
F17 0.00090 -0.00090 0.00357
F18 0.00057 -0.00012 -0.00102
F19 0.00045 -0.00038 -0.00110
F20 -0.00022 0.00004 -0.00078
F21 -0.00795 -0.00699 0.00519
F22 -0.00077 0.00001 -0.00106
F23 0.00056 -0.00037 -0.00120
F24 0.00031 -0.00112 -0.00135
F25 -0.00526 -0.00670 -0.00702
F26 0.00013 0.00088 -0.00103
F27 -0.00091 0.00067 -0.00141
F28 -0.00066 0.00011 -0.00119
Ni1 -0.00137 -0.00002 -0.00030
Ni2 0.00214 -0.00103 -0.00135
Ni3 -0.00025 0.00021 0.00217
Ni4 -0.00010 -0.00048 0.00209
Ni5 0.00076 -0.00230 0.00275
Ni6 -0.00060 0.00174 -0.00464
Ni7 0.00087 0.00079 -0.00130
Ni8 -0.00042 0.00048 0.00157
Fe1 0.00025 0.00006 0.00084
Fe2 0.00047 -0.00029 0.00240
Fe3 0.00112 0.00076 0.00050
Fe4 0.02935 -0.02153 -0.03220
Fe5 -0.00103 -0.04118 -0.02713
Fe6 -0.00054 -0.00004 0.00204
Fe7 -0.00093 0.00068 -0.00248
Fe8 0.00053 -0.00043 0.00281
Fe9 0.00430 -0.00451 -0.00753
Fe10 -0.00071 0.00037 0.00247
O1 0.00008 -0.00016 0.00046
O2 -0.00413 -0.00367 0.00057
O3 -0.00068 0.00088 0.00065
O4 0.00524 0.00583 -0.00916

F7 moved by -0.00111 -0.00084 0.01493; energy -116547.076378
F1 -0.01018 0.00012 -0.01019
F2 -0.00280 0.00157 0.00097
F3 0.00391 -0.00026 0.00478
F4 -0.00141 0.00099 0.00248
F5 -0.00037 0.00070 0.00295
F6 0.00073 -0.00040 0.00243
F7 0.06419 -0.04181 -0.10492
F8 0.00121 -0.00030 0.00253
F9 -0.00074 0.00045 0.00259
F10 -0.00045 0.00050 0.00222
F11 -0.00627 -0.00874 0.00768
F12 -0.00012 -0.00119 0.00270
F13 0.00087 -0.00033 0.00269
F14 0.00084 -0.00015 0.00262
F15 -0.00497 0.00749 -0.01054
F16 0.00249 -0.00140 0.00219
F17 0.00072 -0.00101 0.00194
F18 -0.00094 0.00077 0.00263
F19 -0.00080 0.00039 0.00263
F20 0.00100 -0.00064 0.00269
F21 0.00310 -0.00510 -0.00987
F22 0.00056 -0.00081 0.00259
F23 -0.00068 0.00044 0.00250
F24 -0.00076 -0.00014 0.00278
F25 0.00429 0.00840 0.00598
F26 0.00003 0.00134 0.00208
F27 0.00045 -0.00021 0.00236
F28 0.00067 -0.00070 0.00257
Ni1 0.00126 0.00321 -0.00390
Ni2 0.00054 0.00152 -0.00563
Ni3 0.00036 -0.00014 -0.00503
Ni4 -0.00045 -0.00025 -0.00477
Ni5 -0.00151 0.00039 -0.00408
Ni6 0.00019 0.00072 0.01082
Ni7 0.00069 -0.00067 -0.00316
Ni8 0.00005 0.00010 -0.00546
Fe1 0.00039 0.00037 -0.00619
Fe2 -0.00046 0.00020 -0.00528
Fe3 -0.00179 0.00181 -0.00555
Fe4 -0.02429 0.01629 0.03484
Fe5 0.00099 0.02407 0.03460
Fe6 0.00055 -0.00066 -0.00543
Fe7 -0.00232 -0.00223 -0.00331
Fe8 -0.00036 0.00016 -0.00487
Fe9 -0.01186 -0.00955 0.02684
Fe10 0.00047 -0.00046 -0.00515
O1 0.00066 0.00034 0.00506
O2 -0.00380 -0.00051 -0.00259
O3 -0.00069 -0.00030 0.00568
O4 -0.01319 0.00565 0.01849

F7 moved by 0.00111 0.00084 -0.01493; energy -116547.076368
F1 0.01127 -0.00087 0.01194
F2 0.00233 -0.00193 -0.00070
F3 -0.00262 -0.00216 -0.00518
F4 0.00085 -0.00026 -0.00266
F5 0.00148 -0.00050 -0.00223
F6 -0.00078 0.00054 -0.00234
F7 -0.06338 0.04607 0.10626
F8 -0.00060 0.00087 -0.00242
F9 0.00113 -0.00074 -0.00259
F10 0.00079 -0.00037 -0.00261
F11 0.00655 0.00846 -0.00821
F12 -0.00057 -0.00035 -0.00026
F13 -0.00099 0.00079 -0.00242
F14 -0.00098 0.00103 -0.00251
F15 0.00421 -0.00904 0.01136
F16 -0.00240 0.00162 -0.00147
F17 0.00037 0.00119 -0.00026
F18 0.00113 -0.00042 -0.00235
F19 0.00091 -0.00068 -0.00245
F20 -0.00065 0.00047 -0.00207
F21 -0.00259 0.00507 0.00986
F22 -0.00125 0.00030 -0.00238
F23 0.00101 -0.00066 -0.00257
F24 0.00077 -0.00107 -0.00257
F25 -0.00520 -0.00933 -0.00675
F26 0.00011 0.00100 -0.00231
F27 -0.00139 0.00098 -0.00278
F28 -0.00118 0.00040 -0.00257
Ni1 -0.00145 -0.00086 0.00127
Ni2 0.00203 -0.00066 0.00164
Ni3 -0.00047 0.00040 0.00485
Ni4 0.00003 -0.00066 0.00461
Ni5 0.00128 -0.00078 0.00451
Ni6 0.00027 -0.00076 -0.01105
Ni7 0.00000 0.00112 0.00035
Ni8 -0.00061 0.00062 0.00415
Fe1 0.00026 0.00002 0.00340
Fe2 0.00080 -0.00047 0.00520
Fe3 0.00176 -0.00158 0.00462
Fe4 0.02546 -0.01657 -0.03742
Fe5 -0.00100 -0.02626 -0.03307
Fe6 -0.00094 0.00019 0.00476
Fe7 0.00079 0.00034 -0.00010
Fe8 0.00085 -0.00065 0.00560
Fe9 0.01564 0.01016 -0.02973
Fe10 -0.00105 0.00052 0.00527
O1 -0.00018 -0.00030 -0.00105
O2 0.00001 -0.00182 0.00326
O3 -0.00030 0.00082 -0.00087
O4 0.00846 -0.00318 -0.01500

F8 moved by 0.01500 -0.00005 -0.00004; energy -116547.076386
F1 0.00081 -0.00054 0.00165
F2 -0.00056 0.00000 0.00097
F3 0.00078 -0.00101 0.00028
F4 0.02659 -0.00082 -0.00814
F5 0.00072 0.00045 0.00118
F6 0.00027 -0.00008 0.00088
F7 0.00050 0.00214 0.00127
F8 -0.10623 -0.00083 -0.05348
F9 -0.00356 0.00293 0.00472
F10 -0.00012 0.00024 0.00063
F11 0.00035 -0.00042 0.00070
F12 0.00031 -0.00125 -0.00138
F13 0.00400 -0.00817 0.00908
F14 0.00004 0.00018 0.00073
F15 -0.00008 -0.00095 0.00123
F16 -0.00021 0.00029 0.00120
F17 0.00020 -0.00006 0.00141
F18 0.00203 -0.01150 -0.00370
F19 -0.00053 -0.00037 0.00136
F20 0.00046 -0.00029 0.00118
F21 -0.00006 0.00025 0.00084
F22 0.00223 0.00975 -0.00400
F23 0.00302 0.00230 -0.00644
F24 -0.00028 -0.00041 0.00095
F25 -0.00014 -0.00055 0.00049
F26 0.00109 -0.00016 0.00175
F27 0.00009 0.00233 -0.00018
F28 0.00005 -0.00017 0.00065
Ni1 -0.00140 0.00112 -0.00206
Ni2 0.00294 0.00029 -0.00275
Ni3 0.00025 0.00000 -0.00168
Ni4 0.03449 -0.01461 0.02579
Ni5 -0.00026 -0.00012 -0.00141
Ni6 0.00036 -0.00012 -0.00163
Ni7 0.00026 -0.00047 -0.00239
Ni8 0.01253 0.00289 0.00325
Fe1 -0.00277 0.00065 0.00365
Fe2 -0.00294 -0.00025 -0.00220
Fe3 -0.00028 0.00027 -0.00221
Fe4 -0.00026 0.00048 -0.00225
Fe5 -0.00006 -0.00194 -0.00108
Fe6 0.02692 0.01449 0.02240
Fe7 -0.00078 -0.00008 -0.00224
Fe8 0.00034 0.00171 0.00045
Fe9 0.00245 0.00054 -0.00329
Fe10 -0.00004 -0.00021 -0.00175
O1 -0.00333 -0.00252 0.00343
O2 -0.00140 -0.00107 0.00177
O3 0.00360 0.00461 0.00779
O4 -0.00239 0.00108 0.00256

F8 moved by -0.01500 0.00005 0.00004; energy -116547.076377
F1 0.00024 -0.00019 0.00000
F2 0.00008 -0.00036 -0.00071
F3 0.00045 -0.00147 -0.00077
F4 -0.02723 0.00152 0.00786
F5 0.00038 -0.00024 -0.00046
F6 -0.00032 0.00023 -0.00079
F7 0.00120 0.00155 -0.00051
F8 0.10684 -0.00194 0.05436
F9 0.00394 -0.00321 -0.00471
F10 0.00047 -0.00011 -0.00102
F11 -0.00029 -0.00004 -0.00101
F12 -0.00101 -0.00028 0.00380
F13 -0.00416 0.00848 -0.00863
F14 -0.00017 0.00070 -0.00062
F15 -0.00072 -0.00057 -0.00050
F16 0.00036 -0.00010 -0.00045
F17 0.00091 0.00024 0.00028
F18 -0.00188 0.01185 0.00406
F19 0.00064 0.00008 -0.00118
F20 -0.00011 0.00013 -0.00055
F21 0.00065 -0.00024 -0.00090
F22 -0.00288 -0.01023 0.00427
F23 -0.00263 -0.00257 0.00642
F24 0.00029 -0.00081 -0.00074
F25 -0.00072 -0.00017 -0.00115
F26 -0.00095 0.00254 -0.00203
F27 -0.00103 -0.00149 -0.00019
F28 -0.00055 -0.00014 -0.00065
Ni1 0.00118 0.00120 -0.00056
Ni2 -0.00037 0.00056 -0.00125
Ni3 -0.00037 0.00027 0.00150
Ni4 -0.03714 0.01537 -0.02841
Ni5 0.00001 -0.00027 0.00183
Ni6 0.00014 0.00007 0.00158
Ni7 0.00044 0.00094 -0.00043
Ni8 -0.01298 -0.00197 -0.00478
Fe1 0.00343 -0.00014 -0.00643
Fe2 0.00327 0.00000 0.00211
Fe3 0.00023 -0.00004 0.00127
Fe4 -0.00073 0.00077 0.00115
Fe5 0.00006 -0.00162 0.00222
Fe6 -0.02512 -0.01349 -0.02133
Fe7 -0.00076 -0.00178 -0.00120
Fe8 0.00013 -0.00219 0.00028
Fe9 0.00245 0.00066 0.00003
Fe10 -0.00054 0.00028 0.00186
O1 0.00385 0.00254 0.00062
O2 -0.00241 -0.00130 -0.00099
O3 -0.00458 -0.00413 -0.00307
O4 -0.00201 0.00119 0.00051

F8 moved by -0.00649 0.01352 -0.00001; energy -116547.076364
F1 0.00023 -0.00017 -0.00003
F2 0.00009 -0.00037 -0.00074
F3 0.00060 -0.00163 -0.00086
F4 -0.01220 -0.00232 0.00474
F5 0.00080 -0.00042 -0.00084
F6 -0.00031 0.00026 -0.00080
F7 0.00122 0.00155 -0.00053
F8 0.04829 -0.09730 0.06078
F9 -0.00002 0.00271 0.00540
F10 0.00046 -0.00011 -0.00103
F11 -0.00030 -0.00003 -0.00103
F12 -0.00107 -0.00059 0.00382
F13 -0.00997 0.00044 -0.00908
F14 -0.00044 0.00043 -0.00067
F15 -0.00073 -0.00056 -0.00051
F16 0.00037 -0.00010 -0.00047
F17 0.00075 0.00031 0.00038
F18 -0.01112 0.02219 0.00705
F19 0.00028 0.00018 -0.00074
F20 -0.00013 0.00010 -0.00058
F21 0.00066 -0.00026 -0.00092
F22 0.00791 0.00642 0.00374
F23 0.00439 -0.00329 -0.00374
F24 0.00031 -0.00082 -0.00076
F25 -0.00073 -0.00017 -0.00117
F26 -0.00158 0.00123 -0.00194
F27 0.00142 0.00299 -0.00069
F28 -0.00043 0.00027 -0.00074
Ni1 0.00055 0.00183 -0.00101
Ni2 0.00038 0.00192 -0.00128
Ni3 -0.00023 0.00019 0.00163
Ni4 -0.03064 0.02454 -0.02860
Ni5 0.00001 -0.00027 0.00188
Ni6 0.00014 0.00007 0.00162
Ni7 -0.00035 -0.00016 -0.00040
Ni8 -0.00326 0.03837 -0.02419
Fe1 0.00171 -0.00148 -0.00690
Fe2 0.00141 -0.00311 0.00216
Fe3 0.00024 -0.00003 0.00131
Fe4 -0.00073 0.00077 0.00119
Fe5 0.00003 -0.00160 0.00235
Fe6 0.00081 0.00675 -0.00637
Fe7 -0.00002 -0.00226 -0.00068
Fe8 0.00212 0.00066 0.00025
Fe9 0.00243 0.00066 0.00001
Fe10 -0.00066 0.00033 0.00178
O1 0.00260 0.00590 -0.00391
O2 -0.00201 -0.00075 -0.00098
O3 -0.00101 -0.00399 0.00156
O4 -0.00227 0.00076 0.00052

F8 moved by 0.00649 -0.01352 0.00001; energy -116547.076355
F1 0.00082 -0.00056 0.00168
F2 -0.00056 0.00001 0.00100
F3 0.00063 -0.00085 0.00036
F4 0.01156 0.00302 -0.00485
F5 0.00031 0.00062 0.00156
F6 0.00026 -0.00011 0.00089
F7 0.00049 0.00214 0.00130
F8 -0.04470 0.10039 -0.06064
F9 0.00048 -0.00301 -0.00539
F10 -0.00012 0.00024 0.00065
F11 0.00036 -0.00042 0.00072
F12 0.00038 -0.00092 -0.00140
F13 0.01001 0.00011 0.00957
F14 0.00030 0.00043 0.00079
F15 -0.00008 -0.00094 0.00125
F16 -0.00022 0.00029 0.00122
F17 0.00037 -0.00013 0.00133
F18 0.01134 -0.02189 -0.00684
F19 -0.00017 -0.00047 0.00089
F20 0.00049 -0.00027 0.00119
F21 -0.00006 0.00027 0.00086
F22 -0.00868 -0.00701 -0.00351
F23 -0.00405 0.00316 0.00364
F24 -0.00030 -0.00039 0.00096
F25 -0.00013 -0.00055 0.00052
F26 0.00170 0.00108 0.00167
F27 -0.00244 -0.00227 0.00035
F28 -0.00005 -0.00057 0.00074
Ni1 -0.00077 0.00050 -0.00162
Ni2 0.00219 -0.00105 -0.00272
Ni3 0.00011 0.00007 -0.00181
Ni4 0.02775 -0.02409 0.02601
Ni5 -0.00025 -0.00011 -0.00145
Ni6 0.00037 -0.00012 -0.00167
Ni7 0.00103 0.00061 -0.00242
Ni8 0.00245 -0.04128 0.02527
Fe1 -0.00118 0.00180 0.00413
Fe2 -0.00108 0.00285 -0.00224
Fe3 -0.00028 0.00027 -0.00225
Fe4 -0.00025 0.00047 -0.00229
Fe5 -0.00006 -0.00195 -0.00121
Fe6 -0.00143 -0.00741 0.00550
Fe7 -0.00153 0.00041 -0.00275
Fe8 -0.00164 -0.00113 0.00047
Fe9 0.00245 0.00054 -0.00328
Fe10 0.00007 -0.00026 -0.00166
O1 -0.00204 -0.00585 0.00780
O2 -0.00178 -0.00163 0.00178
O3 0.00006 0.00452 0.00330
O4 -0.00214 0.00148 0.00257

F8 moved by -0.00111 -0.00084 0.01493; energy -116547.076424
F1 0.00131 -0.00087 0.00306
F2 -0.00108 0.00034 0.00243
F3 0.00075 -0.00126 0.00115
F4 0.00647 0.00025 -0.01042
F5 -0.00022 0.00105 0.00272
F6 0.00077 -0.00041 0.00226
F7 -0.00011 0.00265 0.00280
F8 -0.04506 0.04791 -0.10177
F9 -0.00073 0.00523 0.00569
F10 -0.00062 0.00056 0.00206
F11 0.00090 -0.00074 0.00215
F12 -0.00222 0.00041 0.00349
F13 0.00928 -0.00460 0.00766
F14 0.00076 -0.00012 0.00234
F15 0.00045 -0.00127 0.00271
F16 -0.00070 0.00062 0.00262
F17 0.00062 0.00002 0.00213
F18 0.00431 -0.00580 -0.01048
F19 -0.00105 0.00007 0.00215
F20 0.00103 -0.00063 0.00262
F21 -0.00066 0.00070 0.00233
F22 -0.00474 0.00069 -0.00846
F23 -0.00685 -0.00281 0.00883
F24 -0.00083 -0.00005 0.00241
F25 0.00036 -0.00087 0.00192
F26 0.00213 0.00003 -0.00006
F27 -0.00099 -0.00052 -0.00406
F28 0.00088 -0.00085 0.00248
Ni1 -0.00012 0.00188 -0.00343
Ni2 0.00116 0.00025 -0.00607
Ni3 0.00017 -0.00002 -0.00444
Ni4 0.01844 -0.01345 0.03450
Ni5 -0.00046 0.00000 -0.00419
Ni6 0.00056 -0.00029 -0.00437
Ni7 0.00133 -0.00011 -0.00289
Ni8 -0.00207 -0.02731 0.03701
Fe1 0.00137 -0.00101 0.00991
Fe2 -0.00012 0.00053 -0.00409
Fe3 -0.00069 0.00052 -0.00516
Fe4 0.00015 0.00022 -0.00516
Fe5 -0.00010 -0.00216 -0.00404
Fe6 0.01376 0.00584 0.02479
Fe7 -0.00189 -0.00068 -0.00396
Fe8 0.00144 -0.00138 -0.00357
Fe9 0.00243 0.00041 -0.00607
Fe10 0.00031 -0.00037 -0.00465
O1 -0.00052 -0.00723 0.00820
O2 -0.00201 -0.00117 0.00387
O3 0.00490 0.00440 0.00670
O4 -0.00221 0.00145 0.00433

F8 moved by 0.00111 0.00084 -0.01493; energy -116547.076425
F1 -0.00025 0.00013 -0.00141
F2 0.00060 -0.00070 -0.00217
F3 0.00048 -0.00122 -0.00164
F4 -0.00700 0.00048 0.01032
F5 0.00132 -0.00084 -0.00200
F6 -0.00083 0.00056 -0.00218
F7 0.00181 0.00104 -0.00203
F8 0.04679 -0.04660 0.10184
F9 0.00113 -0.00539 -0.00559
F10 0.00096 -0.00043 -0.00245
F11 -0.00085 0.00028 -0.00246
F12 0.00160 -0.00197 -0.00113
F13 -0.00915 0.00493 -0.00718
F14 -0.00089 0.00099 -0.00224
F15 -0.00125 -0.00024 -0.00197
F16 0.00085 -0.00042 -0.00187
F17 0.00049 0.00017 -0.00045
F18 -0.00413 0.00615 0.01083
F19 0.00116 -0.00036 -0.00199
F20 -0.00069 0.00047 -0.00199
F21 0.00125 -0.00069 -0.00239
F22 0.00408 -0.00120 0.00871
F23 0.00699 0.00247 -0.00864
F24 0.00083 -0.00117 -0.00221
F25 -0.00121 0.00015 -0.00257
F26 -0.00202 0.00232 -0.00015
F27 0.00001 0.00127 0.00355
F28 -0.00136 0.00054 -0.00247
Ni1 -0.00011 0.00043 0.00079
Ni2 0.00143 0.00061 0.00209
Ni3 -0.00029 0.00029 0.00426
Ni4 -0.02063 0.01366 -0.03583
Ni5 0.00022 -0.00039 0.00462
Ni6 -0.00005 0.00024 0.00433
Ni7 -0.00066 0.00057 0.00006
Ni8 0.00154 0.02603 -0.03744
Fe1 -0.00071 0.00138 -0.01286
Fe2 0.00048 -0.00080 0.00401
Fe3 0.00064 -0.00028 0.00421
Fe4 -0.00113 0.00102 0.00406
Fe5 0.00011 -0.00141 0.00518
Fe6 -0.01358 -0.00609 -0.02540
Fe7 0.00038 -0.00118 0.00053
Fe8 -0.00091 0.00087 0.00432
Fe9 0.00246 0.00080 0.00280
Fe10 -0.00090 0.00044 0.00477
O1 0.00098 0.00743 -0.00431
O2 -0.00180 -0.00121 -0.00310
O3 -0.00601 -0.00391 -0.00195
O4 -0.00220 0.00081 -0.00126

F9 moved by 0.01500 -0.00005 -0.00004; energy -116547.076371
F1 0.00022 -0.00018 -0.00004
F2 0.00009 -0.00037 -0.00075
F3 0.00053 -0.00120 -0.00080
F4 0.00176 -0.00160 -0.00274
F5 0.00284 0.00074 0.00063
F6 -0.00062 0.00002 -0.00112
F7 0.00122 0.00154 -0.00055
F8 -0.00346 -0.00181 -0.00127
F9 -0.10753 0.00543 0.06874
F10 0.00068 0.00008 -0.00093
F11 -0.00029 -0.00004 -0.00104
F12 -0.00048 -0.00077 0.00073
F13 0.00364 -0.01266 0.00549
F14 -0.00359 0.00424 -0.00521
F15 -0.00072 -0.00056 -0.00054
F16 0.00035 -0.00011 -0.00050
F17 0.00052 0.00011 0.00027
F18 0.00025 -0.00036 0.00225
F19 0.00269 -0.00767 -0.00591
F20 0.00032 0.00029 -0.00047
F21 0.00065 -0.00027 -0.00093
F22 0.00285 0.00654 -0.00600
F23 0.00192 0.00952 0.00384
F24 0.00007 -0.00092 -0.00058
F25 -0.00073 -0.00017 -0.00118
F26 0.00005 0.00127 -0.00076
F27 0.02677 -0.00021 0.00938
F28 0.00198 0.00134 0.00507
Ni1 -0.00002 0.00115 -0.00029
Ni2 0.00120 0.00036 -0.00106
Ni3 -0.00310 -0.00060 0.00189
Ni4 -0.00076 -0.00171 0.00034
Ni5 0.00015 -0.00032 0.00183
Ni6 0.00014 0.00008 0.00166
Ni7 0.00041 0.00031 -0.00032
Ni8 -0.00273 0.00011 -0.00528
Fe1 0.00231 0.00030 0.00025
Fe2 0.00418 0.00312 -0.00691
Fe3 0.00020 -0.00007 0.00140
Fe4 -0.00075 0.00078 0.00123
Fe5 0.00005 -0.00171 0.00234
Fe6 0.03736 -0.02164 -0.03882
Fe7 -0.00066 -0.00102 -0.00082
Fe8 0.03170 0.01557 -0.02428
Fe9 0.00249 0.00071 0.00010
Fe10 0.00009 0.00195 0.00001
O1 0.00009 0.00014 0.00115
O2 -0.00191 -0.00125 -0.00077
O3 -0.00025 0.00047 0.00088
O4 -0.00217 0.00105 0.00034

F9 moved by -0.01500 0.00005 0.00004; energy -116547.076360
F1 0.00084 -0.00057 0.00168
F2 -0.00054 0.00002 0.00102
F3 0.00069 -0.00127 0.00031
F4 -0.00223 0.00230 0.00249
F5 -0.00175 -0.00063 0.00015
F6 0.00056 0.00012 0.00120
F7 0.00048 0.00216 0.00133
F8 0.00410 0.00245 0.00146
F9 0.10899 -0.00213 -0.06808
F10 -0.00034 0.00005 0.00054
F11 0.00035 -0.00042 0.00073
F12 -0.00020 -0.00074 0.00170
F13 -0.00386 0.01306 -0.00517
F14 0.00349 -0.00339 0.00532
F15 -0.00008 -0.00095 0.00127
F16 -0.00020 0.00029 0.00125
F17 0.00056 0.00009 0.00137
F18 -0.00004 0.00065 -0.00197
F19 -0.00253 0.00759 0.00615
F20 0.00003 -0.00045 0.00109
F21 -0.00005 0.00027 0.00086
F22 -0.00357 -0.00699 0.00611
F23 -0.00167 -0.00986 -0.00378
F24 -0.00006 -0.00030 0.00079
F25 -0.00013 -0.00054 0.00055
F26 0.00010 0.00106 0.00053
F27 -0.02769 0.00109 -0.00994
F28 -0.00241 -0.00158 -0.00503
Ni1 -0.00020 0.00118 -0.00234
Ni2 0.00138 0.00049 -0.00294
Ni3 0.00298 0.00086 -0.00206
Ni4 0.00029 0.00080 -0.00051
Ni5 -0.00039 -0.00006 -0.00141
Ni6 0.00037 -0.00013 -0.00170
Ni7 0.00029 0.00015 -0.00249
Ni8 0.00219 0.00048 0.00396
Fe1 -0.00164 0.00011 -0.00305
Fe2 -0.00388 -0.00376 0.00660
Fe3 -0.00025 0.00031 -0.00234
Fe4 -0.00023 0.00046 -0.00234
Fe5 0.00000 -0.00189 -0.00120
Fe6 -0.03592 0.01945 0.03547
Fe7 -0.00086 -0.00087 -0.00256
Fe8 -0.03412 -0.01768 0.02714
Fe9 0.00240 0.00050 -0.00335
Fe10 -0.00066 -0.00187 0.00010
O1 0.00037 -0.00005 0.00289
O2 -0.00195 -0.00112 0.00153
O3 -0.00076 0.00009 0.00390
O4 -0.00225 0.00122 0.00273

F9 moved by -0.00649 0.01352 -0.00001; energy -116547.076379
F1 0.00083 -0.00056 0.00168
F2 -0.00053 0.00004 0.00101
F3 0.00068 -0.00128 0.00031
F4 -0.00279 0.00143 0.00271
F5 0.00039 0.00232 0.00012
F6 0.00022 0.00041 0.00079
F7 0.00048 0.00216 0.00132
F8 0.00469 0.00539 0.00584
F9 0.04852 -0.09499 -0.06741
F10 -0.00008 0.00052 0.00059
F11 0.00036 -0.00043 0.00072
F12 -0.00028 -0.00070 0.00176
F13 -0.01259 0.02459 -0.00987
F14 0.00018 0.00288 -0.00485
F15 -0.00008 -0.00095 0.00127
F16 -0.00022 0.00027 0.00124
F17 0.00056 0.00009 0.00137
F18 -0.00031 0.00010 -0.00191
F19 -0.00802 -0.00066 0.00643
F20 0.00043 -0.00065 0.00153
F21 -0.00005 0.00027 0.00086
F22 -0.00098 -0.00489 0.00156
F23 0.00801 0.00541 -0.00389
F24 -0.00030 -0.00065 0.00083
F25 -0.00014 -0.00053 0.00054
F26 0.00020 0.00098 0.00046
F27 -0.01326 -0.00187 -0.00554
F28 0.00489 -0.00165 0.00522
Ni1 -0.00016 0.00123 -0.00235
Ni2 0.00133 0.00050 -0.00306
Ni3 0.00068 -0.00296 -0.00216
Ni4 -0.00082 0.00149 -0.00179
Ni5 -0.00026 -0.00013 -0.00153
Ni6 0.00037 -0.00012 -0.00169
Ni7 0.00036 0.00012 -0.00235
Ni8 0.00069 -0.00194 0.00382
Fe1 -0.00042 -0.00070 -0.00177
Fe2 0.00170 0.03767 0.02579
Fe3 -0.00039 0.00039 -0.00220
Fe4 -0.00024 0.00046 -0.00233
Fe5 -0.00001 -0.00190 -0.00119
Fe6 -0.03290 0.02313 0.03523
Fe7 -0.00090 -0.00089 -0.00257
Fe8 0.00098 0.00472 0.00775
Fe9 0.00241 0.00051 -0.00334
Fe10 0.00133 0.00118 0.00005
O1 0.00020 -0.00031 0.00292
O2 -0.00195 -0.00112 0.00154
O3 -0.00062 0.00044 0.00383
O4 -0.00224 0.00122 0.00270

F9 moved by 0.00649 -0.01352 0.00001; energy -116547.076390
F1 0.00022 -0.00017 -0.00002
F2 0.00006 -0.00039 -0.00075
F3 0.00053 -0.00120 -0.00080
F4 0.00228 -0.00077 -0.00294
F5 0.00081 -0.00209 0.00068
F6 -0.00028 -0.00027 -0.00070
F7 0.00124 0.00153 -0.00053
F8 -0.00415 -0.00482 -0.00582
F9 -0.05095 0.09223 0.06810
F10 0.00042 -0.00039 -0.00099
F11 -0.00030 -0.00003 -0.00103
F12 -0.00040 -0.00082 0.00068
F13 0.01239 -0.02420 0.00997
F14 -0.00038 -0.00204 0.00499
F15 -0.00073 -0.00055 -0.00053
F16 0.00037 -0.00008 -0.00049
F17 0.00052 0.00011 0.00028
F18 0.00050 0.00018 0.00219
F19 0.00798 0.00028 -0.00615
F20 -0.00008 0.00048 -0.00091
F21 0.00066 -0.00026 -0.00092
F22 0.00022 0.00432 -0.00127
F23 -0.00764 -0.00555 0.00392
F24 0.00030 -0.00056 -0.00062
F25 -0.00071 -0.00018 -0.00119
F26 -0.00005 0.00135 -0.00070
F27 0.01236 0.00272 0.00517
F28 -0.00535 0.00134 -0.00519
Ni1 -0.00006 0.00109 -0.00028
Ni2 0.00125 0.00034 -0.00094
Ni3 -0.00079 0.00322 0.00197
Ni4 0.00038 -0.00242 0.00163
Ni5 0.00002 -0.00025 0.00196
Ni6 0.00014 0.00007 0.00165
Ni7 0.00034 0.00033 -0.00046
Ni8 -0.00111 0.00272 -0.00513
Fe1 0.00106 0.00111 -0.00104
Fe2 -0.00108 -0.03469 -0.02385
Fe3 0.00034 -0.00016 0.00126
Fe4 -0.00074 0.00078 0.00122
Fe5 0.00005 -0.00170 0.00233
Fe6 0.03480 -0.02451 -0.03854
Fe7 -0.00063 -0.00098 -0.00083
Fe8 -0.00015 -0.00501 -0.00724
Fe9 0.00248 0.00069 0.00008
Fe10 -0.00192 -0.00112 0.00006
O1 0.00027 0.00039 0.00111
O2 -0.00191 -0.00124 -0.00078
O3 -0.00038 0.00011 0.00095
O4 -0.00219 0.00106 0.00038

F9 moved by -0.00111 -0.00084 0.01493; energy -116547.076374
F1 0.00136 -0.00088 0.00322
F2 -0.00115 0.00036 0.00256
F3 0.00080 -0.00134 0.00132
F4 -0.00281 0.00234 0.00064
F5 0.00067 -0.00017 -0.00466
F6 0.00120 -0.00022 0.00243
F7 -0.00017 0.00271 0.00298
F8 0.00512 0.00832 0.00624
F9 0.07507 -0.03620 -0.10390
F10 -0.00088 0.00065 0.00236
F11 0.00097 -0.00078 0.00231
F12 -0.00016 -0.00088 0.00281
F13 -0.00459 0.00893 -0.01007
F14 0.00140 -0.00636 0.00798
F15 0.00050 -0.00131 0.00284
F16 -0.00076 0.00066 0.00276
F17 0.00067 0.00005 0.00234
F18 0.00205 -0.00118 0.00165
F19 -0.00600 0.00485 0.00491
F20 0.00095 -0.00104 0.00270
F21 -0.00071 0.00072 0.00247
F22 -0.00654 -0.00922 0.00705
F23 0.00320 -0.00386 -0.00962
F24 -0.00077 -0.00002 0.00249
F25 0.00041 -0.00092 0.00205
F26 0.00032 0.00100 0.00160
F27 -0.01245 0.00109 -0.01126
F28 0.00534 0.00165 0.00580
Ni1 -0.00012 0.00113 -0.00402
Ni2 0.00123 0.00044 -0.00470
Ni3 0.00022 0.00049 -0.00408
Ni4 -0.00135 0.00010 -0.00395
Ni5 -0.00044 0.00001 -0.00446
Ni6 0.00057 -0.00030 -0.00465
Ni7 0.00028 0.00028 -0.00419
Ni8 -0.00068 0.00093 0.01033
Fe1 -0.00061 0.00141 -0.00574
Fe2 -0.00094 0.01731 0.02707
Fe3 -0.00067 0.00049 -0.00548
Fe4 0.00019 0.00020 -0.00546
Fe5 -0.00009 -0.00206 -0.00429
Fe6 -0.03265 0.02003 0.04438
Fe7 -0.00115 -0.00071 -0.00444
Fe8 -0.02286 -0.01004 0.03078
Fe9 0.00233 0.00032 -0.00638
Fe10 -0.00180 0.00050 -0.00381
O1 0.00026 -0.00012 0.00512
O2 -0.00199 -0.00104 0.00355
O3 -0.00057 0.00027 0.00563
O4 -0.00223 0.00146 0.00475

F9 moved by 0.00111 0.00084 -0.01493; energy -116547.076369
F1 -0.00030 0.00015 -0.00157
F2 0.00067 -0.00072 -0.00230
F3 0.00042 -0.00114 -0.00182
F4 0.00228 -0.00161 -0.00081
F5 0.00047 0.00035 0.00522
F6 -0.00124 0.00038 -0.00234
F7 0.00188 0.00099 -0.00221
F8 -0.00456 -0.00793 -0.00623
F9 -0.07590 0.03754 0.10519
F10 0.00122 -0.00051 -0.00275
F11 -0.00091 0.00032 -0.00262
F12 -0.00053 -0.00066 -0.00038
F13 0.00453 -0.00846 0.01046
F14 -0.00150 0.00704 -0.00767
F15 -0.00130 -0.00020 -0.00212
F16 0.00091 -0.00047 -0.00202
F17 0.00042 0.00014 -0.00068
F18 -0.00191 0.00154 -0.00138
F19 0.00595 -0.00500 -0.00457
F20 -0.00061 0.00086 -0.00208
F21 0.00129 -0.00072 -0.00253
F22 0.00605 0.00887 -0.00702
F23 -0.00295 0.00368 0.00959
F24 0.00078 -0.00119 -0.00229
F25 -0.00127 0.00020 -0.00271
F26 -0.00017 0.00133 -0.00184
F27 0.01151 -0.00035 0.01093
F28 -0.00575 -0.00190 -0.00572
Ni1 -0.00010 0.00118 0.00139
Ni2 0.00135 0.00041 0.00071
Ni3 -0.00033 -0.00021 0.00388
Ni4 0.00094 -0.00103 0.00379
Ni5 0.00020 -0.00039 0.00489
Ni6 -0.00006 0.00025 0.00461
Ni7 0.00040 0.00018 0.00136
Ni8 0.00009 -0.00021 -0.01182
Fe1 0.00128 -0.00103 0.00294
Fe2 0.00119 -0.01688 -0.02702
Fe3 0.00062 -0.00026 0.00454
Fe4 -0.00118 0.00105 0.00436
Fe5 0.00010 -0.00152 0.00544
Fe6 0.03502 -0.02234 -0.04704
Fe7 -0.00038 -0.00116 0.00103
Fe8 0.02188 0.00905 -0.02957
Fe9 0.00256 0.00089 0.00312
Fe10 0.00116 -0.00042 0.00398
O1 0.00022 0.00016 -0.00111
O2 -0.00184 -0.00132 -0.00279
O3 -0.00042 0.00026 -0.00082
O4 -0.00218 0.00083 -0.00169

F10 moved by 0.01500 -0.00005 -0.00004; energy -116547.076357
F1 0.00081 -0.00009 0.00017
F2 0.00158 0.00242 -0.00029
F3 0.00055 -0.00121 -0.00078
F4 0.00010 0.00016 -0.00093
F5 0.00062 -0.00029 0.00248
F6 0.02573 -0.00040 0.00738
F7 0.00094 0.00145 -0.00026
F8 0.00001 0.00047 -0.00076
F9 0.00071 -0.00018 -0.00103
F10 -0.10930 -0.00507 0.06158
F11 0.00362 0.00132 0.00588
F12 -0.00043 -0.00070 0.00065
F13 -0.00029 0.00051 -0.00063
F14 0.00283 0.00714 -0.00682
F15 -0.00097 -0.00081 -0.00086
F16 0.00486 -0.00968 -0.00948
F17 0.00051 0.00011 0.00032
F18 0.00043 -0.00004 -0.00067
F19 0.00210 -0.00218 -0.00283
F20 0.00313 -0.01187 0.00515
F21 0.00082 -0.00003 -0.00071
F22 -0.00063 -0.00007 -0.00070
F23 0.00014 -0.00042 -0.00076
F24 0.00223 0.00979 0.00395
F25 -0.00513 0.00249 -0.00424
F26 -0.00004 0.00123 -0.00071
F27 -0.00093 0.00049 -0.00098
F28 -0.00532 -0.00140 -0.00029
Ni1 -0.00011 0.00117 -0.00040
Ni2 0.00131 0.00042 -0.00110
Ni3 0.03096 -0.01200 -0.02509
Ni4 -0.00016 -0.00050 0.00143
Ni5 0.03958 0.01491 -0.02497
Ni6 -0.00334 -0.00039 0.00193
Ni7 0.00036 0.00021 -0.00049
Ni8 -0.00036 0.00047 0.00094
Fe1 0.00030 0.00013 0.00020
Fe2 -0.00006 -0.00139 0.00018
Fe3 0.00566 0.00363 -0.00772
Fe4 -0.00040 0.00294 -0.00102
Fe5 0.00021 -0.00176 0.00214
Fe6 -0.00054 -0.00008 0.00128
Fe7 -0.00063 -0.00101 -0.00075
Fe8 0.00238 -0.00027 0.00221
Fe9 0.00246 0.00064 0.00004
Fe10 -0.00207 -0.00028 -0.00466
O1 0.00030 0.00003 0.00091
O2 -0.00191 -0.00123 -0.00070
O3 -0.00044 0.00022 0.00132
O4 -0.00220 0.00105 0.00046

F10 moved by -0.01500 0.00005 0.00004; energy -116547.076344
F1 0.00024 -0.00065 0.00148
F2 -0.00209 -0.00287 0.00062
F3 0.00067 -0.00127 0.00028
F4 -0.00064 0.00056 0.00075
F5 0.00050 0.00050 -0.00178
F6 -0.02575 0.00059 -0.00738
F7 0.00076 0.00225 0.00103
F8 0.00060 0.00010 0.00087
F9 -0.00031 -0.00011 0.00102
F10 0.11126 0.00884 -0.06226
F11 -0.00360 -0.00172 -0.00616
F12 -0.00026 -0.00082 0.00179
F13 0.00015 -0.00005 0.00090
F14 -0.00300 -0.00620 0.00683
F15 0.00016 -0.00070 0.00160
F16 -0.00470 0.01009 0.01046
F17 0.00059 0.00008 0.00135
F18 -0.00024 0.00035 0.00096
F19 -0.00200 0.00185 0.00292
F20 -0.00278 0.01162 -0.00446
F21 -0.00023 0.00003 0.00065
F22 -0.00007 -0.00045 0.00092
F23 0.00018 0.00020 0.00072
F24 -0.00226 -0.01111 -0.00373
F25 0.00435 -0.00316 0.00354
F26 0.00018 0.00110 0.00048
F27 -0.00003 0.00029 0.00057
F28 0.00483 0.00115 0.00038
Ni1 -0.00011 0.00114 -0.00224
Ni2 0.00127 0.00043 -0.00290
Ni3 -0.02892 0.01092 0.02264
Ni4 -0.00026 -0.00042 -0.00159
Ni5 -0.04349 -0.01726 0.02797
Ni6 0.00386 0.00033 -0.00198
Ni7 0.00032 0.00025 -0.00233
Ni8 -0.00018 0.00025 -0.00227
Fe1 0.00035 0.00025 -0.00300
Fe2 0.00038 0.00113 -0.00026
Fe3 -0.00575 -0.00377 0.00656
Fe4 -0.00056 -0.00170 -0.00009
Fe5 -0.00020 -0.00182 -0.00100
Fe6 0.00016 -0.00040 -0.00196
Fe7 -0.00090 -0.00085 -0.00266
Fe8 -0.00188 -0.00021 -0.00148
Fe9 0.00243 0.00057 -0.00331
Fe10 0.00146 0.00023 0.00479
O1 0.00018 0.00003 0.00311
O2 -0.00191 -0.00114 0.00147
O3 -0.00057 0.00033 0.00348
O4 -0.00221 0.00122 0.00261

F10 moved by -0.00649 0.01352 -0.00001; energy -116547.076371
F1 0.00059 -0.00090 0.00195
F2 0.00124 0.00140 0.00015
F3 0.00066 -0.00126 0.00028
F4 -0.00064 0.00057 0.00072
F5 0.00012 0.00011 -0.00169
F6 -0.01171 -0.00300 -0.00377
F7 0.00057 0.00183 0.00103
F8 0.00060 0.00011 0.00086
F9 0.00000 0.00033 0.00099
F10 0.03983 -0.10050 -0.05644
F11 0.00497 -0.00210 0.00445
F12 -0.00026 -0.00082 0.00177
F13 0.00022 -0.00012 0.00090
F14 0.00115 -0.00405 0.00010
F15 -0.00022 -0.00027 0.00107
F16 -0.01025 0.00062 0.01031
F17 0.00059 0.00007 0.00134
F18 -0.00023 0.00035 0.00094
F19 -0.00252 0.00024 0.00277
F20 -0.01255 0.02362 -0.00784
F21 0.00007 0.00052 0.00064
F22 -0.00007 -0.00044 0.00089
F23 -0.00011 -0.00027 0.00071
F24 0.00795 0.00568 -0.00391
F25 0.00072 0.00394 -0.00718
F26 0.00018 0.00111 0.00047
F27 -0.00018 0.00034 0.00053
F28 0.00411 0.00515 0.00750
Ni1 -0.00011 0.00115 -0.00222
Ni2 0.00127 0.00043 -0.00288
Ni3 -0.02222 0.02145 0.02196
Ni4 -0.00026 -0.00042 -0.00156
Ni5 -0.00458 0.01156 0.00524
Ni6 0.00144 -0.00364 -0.00200
Ni7 0.00032 0.00024 -0.00231
Ni8 -0.00015 0.00031 -0.00223
Fe1 0.00035 0.00025 -0.00296
Fe2 -0.00091 0.00178 -0.00189
Fe3 0.00149 0.03886 0.02541
Fe4 0.00145 0.00159 0.00000
Fe5 -0.00007 -0.00189 -0.00113
Fe6 0.00010 -0.00046 -0.00192
Fe7 -0.00090 -0.00086 -0.00263
Fe8 -0.00066 -0.00099 0.00013
Fe9 0.00229 0.00062 -0.00311
Fe10 0.00082 -0.00265 0.00393
O1 0.00019 0.00002 0.00308
O2 -0.00193 -0.00117 0.00143
O3 -0.00056 0.00032 0.00346
O4 -0.00220 0.00125 0.00261

F10 moved by 0.00649 -0.01352 0.00001; energy -116547.076376
F1 0.00046 0.00016 -0.00029
F2 -0.00165 -0.00172 0.00014
F3 0.00056 -0.00121 -0.00077
F4 0.00009 0.00015 -0.00091
F5 0.00098 0.00007 0.00239
F6 0.01171 0.00314 0.00393
F7 0.00114 0.00186 -0.00026
F8 0.00002 0.00046 -0.00074
F9 0.00040 -0.00062 -0.00100
F10 -0.04207 0.09834 0.05624
F11 -0.00491 0.00162 -0.00476
F12 -0.00043 -0.00070 0.00067
F13 -0.00036 0.00059 -0.00062
F14 -0.00133 0.00491 0.00008
F15 -0.00058 -0.00123 -0.00033
F16 0.01026 -0.00052 -0.00936
F17 0.00051 0.00011 0.00033
F18 0.00042 -0.00003 -0.00065
F19 0.00267 -0.00050 -0.00266
F20 0.01291 -0.02389 0.00833
F21 0.00052 -0.00052 -0.00070
F22 -0.00063 -0.00008 -0.00068
F23 0.00044 0.00005 -0.00075
F24 -0.00795 -0.00684 0.00415
F25 -0.00166 -0.00463 0.00657
F26 -0.00003 0.00123 -0.00070
F27 -0.00078 0.00044 -0.00094
F28 -0.00467 -0.00545 -0.00760
Ni1 -0.00011 0.00116 -0.00041
Ni2 0.00131 0.00042 -0.00111
Ni3 0.02412 -0.02219 -0.02425
Ni4 -0.00016 -0.00050 0.00140
Ni5 0.00452 -0.01176 -0.00504
Ni6 -0.00091 0.00357 0.00195
Ni7 0.00036 0.00022 -0.00051
Ni8 -0.00040 0.00041 0.00090
Fe1 0.00030 0.00013 0.00015
Fe2 0.00125 -0.00206 0.00180
Fe3 -0.00109 -0.03546 -0.02439
Fe4 -0.00241 -0.00036 -0.00111
Fe5 0.00007 -0.00169 0.00227
Fe6 -0.00048 -0.00002 0.00125
Fe7 -0.00063 -0.00100 -0.00079
Fe8 0.00114 0.00052 0.00060
Fe9 0.00260 0.00058 -0.00015
Fe10 -0.00131 0.00278 -0.00379
O1 0.00029 0.00003 0.00093
O2 -0.00188 -0.00120 -0.00066
O3 -0.00044 0.00022 0.00134
O4 -0.00221 0.00102 0.00046

F10 moved by -0.00111 -0.00084 0.01493; energy -116547.076319
F1 0.00122 -0.00135 0.00306
F2 -0.00092 -0.00105 -0.00430
F3 0.00079 -0.00133 0.00126
F4 -0.00131 0.00094 0.00229
F5 0.00243 -0.00108 0.00152
F6 -0.00948 0.00096 -0.01102
F7 -0.00004 0.00263 0.00280
F8 0.00114 -0.00025 0.00237
F9 -0.00056 0.00035 0.00256
F10 0.06993 -0.02511 -0.11102
F11 0.00572 0.00148 0.00508
F12 -0.00010 -0.00093 0.00282
F13 0.00073 -0.00024 0.00239
F14 -0.00668 -0.00750 0.00867
F15 0.00089 -0.00102 0.00290
F16 -0.00954 0.00758 0.00895
F17 0.00067 0.00005 0.00229
F18 -0.00087 0.00071 0.00245
F19 -0.00287 0.00172 0.00050
F20 -0.00332 0.00755 -0.00985
F21 -0.00090 0.00081 0.00249
F22 0.00047 -0.00077 0.00240
F23 -0.00051 0.00031 0.00232
F24 0.00325 -0.00428 -0.00895
F25 0.00007 -0.00850 0.00838
F26 0.00038 0.00099 0.00157
F27 0.00030 -0.00012 0.00207
F28 0.00388 0.00919 0.00891
Ni1 -0.00011 0.00114 -0.00391
Ni2 0.00122 0.00044 -0.00454
Ni3 -0.01849 0.01023 0.03478
Ni4 -0.00035 -0.00034 -0.00434
Ni5 -0.02754 -0.01392 0.03906
Ni6 0.00093 -0.00001 -0.00390
Ni7 0.00029 0.00028 -0.00400
Ni8 0.00009 0.00010 -0.00513
Fe1 0.00040 0.00036 -0.00589
Fe2 -0.00177 0.00049 -0.00484
Fe3 -0.00146 0.01872 0.02654
Fe4 -0.00208 0.00110 -0.00405
Fe5 -0.00009 -0.00204 -0.00411
Fe6 0.00056 -0.00069 -0.00507
Fe7 -0.00115 -0.00072 -0.00436
Fe8 -0.00113 0.00117 -0.00437
Fe9 0.00241 0.00030 -0.00613
Fe10 -0.00164 0.00090 0.01070
O1 0.00007 0.00002 0.00511
O2 -0.00200 -0.00106 0.00343
O3 -0.00070 0.00042 0.00545
O4 -0.00223 0.00143 0.00461

F10 moved by 0.00111 0.00084 -0.01493; energy -116547.076323
F1 -0.00017 0.00062 -0.00140
F2 0.00041 0.00063 0.00445
F3 0.00043 -0.00115 -0.00176
F4 0.00075 -0.00020 -0.00247
F5 -0.00137 0.00131 -0.00081
F6 0.00948 -0.00080 0.01120
F7 0.00177 0.00106 -0.00202
F8 -0.00052 0.00082 -0.00226
F9 0.00096 -0.00064 -0.00257
F10 -0.06967 0.02673 0.11128
F11 -0.00555 -0.00191 -0.00530
F12 -0.00059 -0.00060 -0.00037
F13 -0.00085 0.00071 -0.00211
F14 0.00678 0.00856 -0.00881
F15 -0.00169 -0.00047 -0.00217
F16 0.00940 -0.00717 -0.00794
F17 0.00043 0.00014 -0.00062
F18 0.00105 -0.00037 -0.00218
F19 0.00302 -0.00204 -0.00027
F20 0.00369 -0.00769 0.01058
F21 0.00149 -0.00081 -0.00254
F22 -0.00117 0.00027 -0.00219
F23 0.00083 -0.00053 -0.00239
F24 -0.00326 0.00312 0.00918
F25 -0.00096 0.00754 -0.00882
F26 -0.00023 0.00136 -0.00180
F27 -0.00124 0.00089 -0.00249
F28 -0.00443 -0.00975 -0.00912
Ni1 -0.00011 0.00117 0.00128
Ni2 0.00135 0.00041 0.00055
Ni3 0.02053 -0.01121 -0.03664
Ni4 -0.00007 -0.00058 0.00418
Ni5 0.02533 0.01266 -0.03775
Ni6 -0.00042 -0.00003 0.00384
Ni7 0.00038 0.00018 0.00117
Ni8 -0.00065 0.00062 0.00381
Fe1 0.00024 0.00002 0.00310
Fe2 0.00212 -0.00076 0.00475
Fe3 0.00137 -0.01781 -0.02747
Fe4 0.00107 0.00017 0.00299
Fe5 0.00010 -0.00155 0.00525
Fe6 -0.00094 0.00022 0.00440
Fe7 -0.00038 -0.00114 0.00095
Fe8 0.00164 -0.00167 0.00511
Fe9 0.00248 0.00090 0.00286
Fe10 0.00104 -0.00084 -0.01074
O1 0.00041 0.00001 -0.00111
O2 -0.00183 -0.00130 -0.00266
O3 -0.00029 0.00010 -0.00064
O4 -0.00217 0.00084 -0.00154

F11 moved by 0.01500 -0.00005 -0.00004; energy -116547.076271
F1 0.00467 -0.01021 0.01094
F2 0.00258 -0.01295 -0.00504
F3 0.00051 -0.00134 0.00022
F4 -0.00067 0.00058 0.00082
F5 0.00038 0.00036 0.00115
F6 0.00015 -0.00066 -0.00241
F7 0.00374 0.00330 -0.00574
F8 0.00063 0.00008 0.00094
F9 -0.00012 0.00007 0.00092
F10 0.00382 0.00724 0.00606
F11 -0.12152 -0.00326 -0.07088
F12 -0.00026 -0.00082 0.00183
F13 0.00026 0.00004 0.00104
F14 -0.00001 0.00012 0.00089
F15 0.00129 0.00214 0.00072
F16 0.02682 -0.00010 -0.00873
F17 0.00071 0.00013 0.00140
F18 -0.00027 0.00037 0.00103
F19 -0.00040 -0.00004 0.00089
F20 0.00191 -0.00167 0.00283
F21 -0.00444 0.00280 0.00385
F22 -0.00003 -0.00045 0.00098
F23 -0.00014 0.00006 0.00088
F24 -0.00455 -0.00273 0.00136
F25 0.00196 0.00999 -0.00426
F26 0.00020 0.00109 0.00050
F27 -0.00017 0.00018 0.00070
F28 0.00023 -0.00016 0.00118
Ni1 -0.00013 0.00106 -0.00241
Ni2 0.00126 0.00044 -0.00285
Ni3 0.00221 0.00032 -0.00198
Ni4 -0.00026 -0.00041 -0.00171
Ni5 -0.00227 -0.00005 0.00510
Ni6 0.04378 0.01795 0.02805
Ni7 0.00025 0.00028 -0.00247
Ni8 -0.00015 0.00027 -0.00236
Fe1 0.00035 0.00025 -0.00313
Fe2 -0.00018 0.00002 -0.00188
Fe3 0.03785 -0.01869 0.03423
Fe4 0.00520 0.00647 0.00548
Fe5 0.00035 0.00014 0.00110
Fe6 0.00007 -0.00040 -0.00214
Fe7 -0.00085 -0.00081 -0.00281
Fe8 0.00005 -0.00006 -0.00148
Fe9 -0.00045 -0.00005 -0.00360
Fe10 -0.00035 -0.00135 -0.00036
O1 0.00018 -0.00001 0.00320
O2 -0.00205 -0.00121 0.00188
O3 -0.00057 0.00035 0.00356
O4 -0.00158 0.00136 0.00247

F11 moved by -0.01500 0.00005 0.00004; energy -116547.076278
F1 -0.00363 0.00927 -0.00907
F2 -0.00308 0.01267 0.00539
F3 0.00070 -0.00114 -0.00072
F4 0.00013 0.00014 -0.00100
F5 0.00072 -0.00016 -0.00044
F6 -0.00022 0.00080 0.00248
F7 -0.00200 0.00034 0.00654
F8 -0.00002 0.00050 -0.00083
F9 0.00051 -0.00036 -0.00093
F10 -0.00345 -0.00720 -0.00656
F11 0.12002 -0.00107 0.07072
F12 -0.00043 -0.00071 0.00060
F13 -0.00039 0.00043 -0.00076
F14 -0.00012 0.00076 -0.00078
F15 -0.00207 -0.00355 0.00008
F16 -0.02659 0.00024 0.00939
F17 0.00038 0.00007 0.00026
F18 0.00047 -0.00005 -0.00075
F19 0.00051 -0.00024 -0.00072
F20 -0.00161 0.00153 -0.00224
F21 0.00494 -0.00285 -0.00397
F22 -0.00067 -0.00006 -0.00077
F23 0.00047 -0.00028 -0.00094
F24 0.00454 0.00146 -0.00108
F25 -0.00278 -0.01060 0.00363
F26 -0.00005 0.00124 -0.00074
F27 -0.00079 0.00059 -0.00112
F28 -0.00073 -0.00016 -0.00119
Ni1 -0.00010 0.00126 -0.00022
Ni2 0.00132 0.00041 -0.00114
Ni3 -0.00234 -0.00007 0.00180
Ni4 -0.00017 -0.00051 0.00155
Ni5 0.00206 -0.00020 -0.00466
Ni6 -0.03959 -0.01600 -0.02547
Ni7 0.00043 0.00018 -0.00036
Ni8 -0.00040 0.00045 0.00104
Fe1 0.00030 0.00013 0.00033
Fe2 0.00053 -0.00029 0.00181
Fe3 -0.04014 0.02062 -0.03793
Fe4 -0.00608 -0.00497 -0.00677
Fe5 -0.00036 -0.00372 0.00006
Fe6 -0.00046 -0.00008 0.00147
Fe7 -0.00066 -0.00106 -0.00059
Fe8 0.00044 -0.00043 0.00222
Fe9 0.00533 0.00128 0.00035
Fe10 -0.00020 0.00141 0.00046
O1 0.00029 0.00006 0.00081
O2 -0.00177 -0.00115 -0.00112
O3 -0.00043 0.00018 0.00124
O4 -0.00282 0.00092 0.00059

F11 moved by -0.00649 0.01352 -0.00001; energy -116547.076397
F1 -0.00908 -0.00011 -0.00888
F2 -0.01262 0.02426 0.00966
F3 0.00055 -0.00132 -0.00084
F4 0.00011 0.00015 -0.00097
F5 0.00084 -0.00023 -0.00042
F6 -0.00073 0.00029 0.00262
F7 0.00543 -0.00084 -0.00443
F8 0.00000 0.00049 -0.00080
F9 0.00050 -0.00036 -0.00090
F10 -0.00002 -0.00424 -0.00133
F11 0.05261 -0.09005 0.05991
F12 -0.00044 -0.00067 0.00065
F13 -0.00037 0.00043 -0.00073
F14 -0.00034 0.00037 -0.00076
F15 0.00146 0.00087 0.00058
F16 -0.01270 -0.00271 0.00453
F17 0.00053 0.00021 0.00041
F18 0.00046 -0.00004 -0.00072
F19 0.00032 -0.00014 -0.00074
F20 -0.00222 0.00076 -0.00232
F21 0.00166 0.00390 0.00640
F22 -0.00066 -0.00006 -0.00075
F23 0.00046 -0.00028 -0.00092
F24 0.00478 0.00507 -0.00687
F25 0.00750 0.00571 0.00388
F26 -0.00003 0.00121 -0.00075
F27 -0.00079 0.00058 -0.00109
F28 -0.00045 0.00026 -0.00116
Ni1 -0.00017 0.00105 -0.00020
Ni2 0.00136 0.00030 -0.00099
Ni3 -0.00109 -0.00090 0.00035
Ni4 -0.00016 -0.00051 0.00151
Ni5 0.00118 -0.00319 -0.00399
Ni6 -0.00315 0.01032 -0.00458
Ni7 0.00038 0.00029 -0.00055
Ni8 -0.00040 0.00045 0.00099
Fe1 0.00030 0.00014 0.00027
Fe2 0.00048 -0.00037 0.00177
Fe3 -0.03441 0.02203 -0.03397
Fe4 0.00090 0.02831 -0.02098
Fe5 0.00119 -0.00019 0.00046
Fe6 -0.00045 -0.00008 0.00142
Fe7 -0.00058 -0.00091 -0.00071
Fe8 0.00048 -0.00034 0.00218
Fe9 0.00352 -0.00231 -0.00002
Fe10 -0.00152 0.00229 0.00205
O1 0.00026 0.00000 0.00085
O2 -0.00208 -0.00090 -0.00029
O3 -0.00041 0.00025 0.00127
O4 -0.00240 0.00081 -0.00014

F11 moved by 0.00649 -0.01352 0.00001; energy -116547.076400
F1 0.01026 -0.00052 0.01073
F2 0.01217 -0.02458 -0.00954
F3 0.00067 -0.00115 0.00035
F4 -0.00067 0.00058 0.00079
F5 0.00027 0.00044 0.00113
F6 0.00068 -0.00013 -0.00255
F7 -0.00372 0.00456 0.00520
F8 0.00062 0.00008 0.00091
F9 -0.00011 0.00007 0.00089
F10 0.00041 0.00445 0.00103
F11 -0.04979 0.09166 -0.05947
F12 -0.00025 -0.00086 0.00178
F13 0.00025 0.00003 0.00101
F14 0.00021 0.00051 0.00087
F15 -0.00232 -0.00241 0.00018
F16 0.01281 0.00291 -0.00372
F17 0.00057 -0.00002 0.00126
F18 -0.00026 0.00037 0.00100
F19 -0.00021 -0.00015 0.00092
F20 0.00253 -0.00087 0.00289
F21 -0.00100 -0.00393 -0.00642
F22 -0.00004 -0.00045 0.00096
F23 -0.00013 0.00006 0.00085
F24 -0.00470 -0.00627 0.00695
F25 -0.00837 -0.00650 -0.00449
F26 0.00018 0.00112 0.00052
F27 -0.00017 0.00019 0.00067
F28 -0.00005 -0.00056 0.00116
Ni1 -0.00006 0.00127 -0.00243
Ni2 0.00123 0.00055 -0.00300
Ni3 0.00099 0.00112 -0.00054
Ni4 -0.00026 -0.00041 -0.00167
Ni5 -0.00153 0.00274 0.00445
Ni6 0.00340 -0.01059 0.00432
Ni7 0.00030 0.00016 -0.00228
Ni8 -0.00016 0.00028 -0.00231
Fe1 0.00035 0.00025 -0.00307
Fe2 -0.00013 0.00010 -0.00184
Fe3 0.03210 -0.02105 0.03067
Fe4 -0.00222 -0.02982 0.02158
Fe5 -0.00120 -0.00339 0.00069
Fe6 0.00006 -0.00039 -0.00209
Fe7 -0.00094 -0.00096 -0.00270
Fe8 0.00001 -0.00014 -0.00144
Fe9 0.00135 0.00354 -0.00326
Fe10 0.00095 -0.00220 -0.00194
O1 0.00022 0.00005 0.00316
O2 -0.00174 -0.00146 0.00105
O3 -0.00058 0.00028 0.00353
O4 -0.00201 0.00146 0.00321

F11 moved by -0.00111 -0.00084 0.01493; energy -116547.076393
F1 0.01054 -0.00586 0.00941
F2 0.00499 -0.00879 -0.01018
F3 0.00077 -0.00129 0.00125
F4 -0.00132 0.00094 0.00230
F5 -0.00025 0.00060 0.00260
F6 -0.00253 0.00178 0.00208
F7 -0.00633 0.00009 0.00877
F8 0.00114 -0.00026 0.00236
F9 -0.00067 0.00040 0.00238
F10 0.00577 0.00753 0.00528
F11 -0.06109 0.03731 -0.10748
F12 -0.00010 -0.00094 0.00281
F13 0.00080 -0.00028 0.00249
F14 0.00062 0.00009 0.00237
F15 0.00010 -0.00088 -0.00402
F16 0.00605 -0.00117 -0.00921
F17 0.00078 -0.00004 0.00232
F18 -0.00087 0.00073 0.00245
F19 -0.00062 0.00026 0.00235
F20 0.00273 -0.00154 0.00101
F21 0.00057 0.00723 0.00754
F22 0.00049 -0.00077 0.00239
F23 -0.00061 0.00041 0.00231
F24 -0.00457 -0.00997 0.00798
F25 -0.00516 0.00050 -0.00914
F26 0.00037 0.00099 0.00157
F27 0.00037 -0.00016 0.00216
F28 0.00040 -0.00064 0.00248
Ni1 -0.00008 0.00117 -0.00396
Ni2 0.00120 0.00048 -0.00458
Ni3 0.00082 -0.00076 -0.00395
Ni4 -0.00035 -0.00034 -0.00433
Ni5 0.00066 0.00006 0.01084
Ni6 0.01935 0.00974 0.03355
Ni7 0.00028 0.00024 -0.00400
Ni8 0.00003 0.00013 -0.00509
Fe1 0.00039 0.00035 -0.00588
Fe2 -0.00043 0.00021 -0.00488
Fe3 0.02679 -0.01499 0.03598
Fe4 -0.00085 -0.01851 0.02646
Fe5 0.00162 -0.00343 -0.00357
Fe6 0.00050 -0.00064 -0.00504
Fe7 -0.00116 -0.00076 -0.00427
Fe8 -0.00037 0.00015 -0.00455
Fe9 0.00237 0.00040 -0.00532
Fe10 0.00192 -0.00075 -0.00473
O1 0.00009 0.00002 0.00510
O2 -0.00233 -0.00131 0.00329
O3 -0.00069 0.00040 0.00543
O4 -0.00218 0.00188 0.00484

F11 moved by 0.00111 0.00084 -0.01493; energy -116547.076396
F1 -0.00920 0.00498 -0.00753
F2 -0.00550 0.00840 0.01051
F3 0.00046 -0.00119 -0.00175
F4 0.00077 -0.00022 -0.00247
F5 0.00135 -0.00039 -0.00189
F6 0.00255 -0.00169 -0.00203
F7 0.00783 0.00351 -0.00778
F8 -0.00053 0.00083 -0.00225
F9 0.00106 -0.00069 -0.00239
F10 -0.00558 -0.00751 -0.00577
F11 0.06215 -0.03809 0.10755
F12 -0.00059 -0.00058 -0.00037
F13 -0.00092 0.00075 -0.00221
F14 -0.00075 0.00078 -0.00226
F15 -0.00089 -0.00060 0.00465
F16 -0.00594 0.00138 0.01004
F17 0.00032 0.00023 -0.00065
F18 0.00106 -0.00040 -0.00217
F19 0.00073 -0.00055 -0.00218
F20 -0.00238 0.00139 -0.00037
F21 0.00007 -0.00705 -0.00745
F22 -0.00119 0.00026 -0.00218
F23 0.00094 -0.00062 -0.00237
F24 0.00461 0.00903 -0.00800
F25 0.00431 -0.00129 0.00852
F26 -0.00022 0.00135 -0.00180
F27 -0.00132 0.00093 -0.00258
F28 -0.00090 0.00033 -0.00248
Ni1 -0.00014 0.00114 0.00133
Ni2 0.00138 0.00037 0.00059
Ni3 -0.00094 0.00103 0.00377
Ni4 -0.00007 -0.00058 0.00417
Ni5 -0.00089 -0.00047 -0.01058
Ni6 -0.01791 -0.00939 -0.03331
Ni7 0.00040 0.00022 0.00118
Ni8 -0.00058 0.00059 0.00377
Fe1 0.00025 0.00003 0.00308
Fe2 0.00077 -0.00048 0.00481
Fe3 -0.02892 0.01631 -0.03809
Fe4 -0.00007 0.01860 -0.02724
Fe5 -0.00159 -0.00018 0.00473
Fe6 -0.00088 0.00017 0.00437
Fe7 -0.00036 -0.00110 0.00086
Fe8 0.00087 -0.00064 0.00529
Fe9 0.00254 0.00082 0.00206
Fe10 -0.00253 0.00082 0.00485
O1 0.00038 0.00003 -0.00109
O2 -0.00149 -0.00106 -0.00252
O3 -0.00030 0.00013 -0.00063
O4 -0.00222 0.00039 -0.00177

F12 moved by 0.01500 -0.00005 -0.00004; energy -116547.076234
F1 0.00074 -0.00035 0.00113
F2 -0.00033 -0.00012 0.00038
F3 -0.00617 -0.00250 0.00053
F4 0.00098 0.00294 0.00200
F5 0.00046 0.00015 0.00062
F6 0.00006 0.00002 0.00029
F7 0.00060 0.00159 0.00058
F8 0.00097 -0.00020 -0.00184
F9 0.00006 -0.00015 0.00017
F10 0.00009 0.00012 0.00005
F11 0.00011 -0.00029 0.00009
F12 -0.12556 0.02570 -0.01928
F13 -0.00014 0.00016 0.00034
F14 0.00003 0.00038 0.00030
F15 -0.00054 -0.00085 0.00050
F16 0.00000 0.00015 0.00061
F17 0.00709 0.00587 0.00730
F18 -0.00224 -0.00127 0.00042
F19 -0.00002 -0.00008 0.00033
F20 0.00026 -0.00014 0.00056
F21 0.00076 0.00013 -0.00010
F22 0.00065 -0.00036 0.00177
F23 0.00019 -0.00001 0.00020
F24 -0.00009 -0.00055 0.00035
F25 -0.00034 -0.00040 -0.00010
F26 0.00283 0.00678 -0.00013
F27 -0.00031 0.00043 0.00018
F28 -0.00015 -0.00021 0.00025
Ni1 0.02614 0.01101 -0.01511
Ni2 0.03839 -0.01797 0.02420
Ni3 -0.00002 0.00011 -0.00056
Ni4 -0.00351 -0.00143 0.00164
Ni5 -0.00016 -0.00017 -0.00026
Ni6 0.00022 -0.00002 -0.00056
Ni7 -0.00145 0.00111 0.00065
Ni8 -0.00059 -0.00053 -0.00037
Fe1 0.01439 -0.00819 0.01365
Fe2 0.00012 -0.00008 -0.00057
Fe3 -0.00009 0.00016 -0.00098
Fe4 -0.00039 0.00058 -0.00106
Fe5 0.00108 -0.00063 0.00027
Fe6 0.00114 -0.00016 -0.00091
Fe7 0.00468 -0.00085 -0.00410
Fe8 0.00011 -0.00019 -0.00014
Fe9 0.00029 0.00035 -0.00236
Fe10 -0.00022 -0.00001 -0.00045
O1 0.00143 -0.01545 -0.00394
O2 -0.00107 -0.00843 -0.00602
O3 0.03632 0.00338 -0.00307
O4 0.00320 0.00050 0.00253

F12 moved by -0.01500 0.00005 0.00004; energy -116547.076243
F1 0.00031 -0.00039 0.00053
F2 -0.00015 -0.00024 -0.00012
F3 0.00744 -0.00006 -0.00092
F4 -0.00152 -0.00218 -0.00214
F5 0.00064 0.00005 0.00010
F6 -0.00011 0.00012 -0.00019
F7 0.00112 0.00211 0.00020
F8 -0.00035 0.00079 0.00198
F9 0.00033 -0.00013 -0.00017
F10 0.00026 0.00001 -0.00043
F11 -0.00005 -0.00016 -0.00040
F12 0.12520 -0.03010 0.02496
F13 0.00001 0.00030 -0.00006
F14 -0.00016 0.00050 -0.00019
F15 -0.00026 -0.00066 0.00023
F16 0.00015 0.00004 0.00014
F17 -0.00600 -0.00585 -0.00580
F18 0.00245 0.00159 -0.00014
F19 0.00013 -0.00020 -0.00016
F20 0.00009 -0.00002 0.00006
F21 -0.00017 -0.00012 0.00006
F22 -0.00138 -0.00015 -0.00152
F23 0.00013 -0.00021 -0.00025
F24 0.00009 -0.00066 -0.00014
F25 -0.00052 -0.00032 -0.00055
F26 -0.00266 -0.00440 -0.00009
F27 -0.00064 0.00035 -0.00059
F28 -0.00034 -0.00010 -0.00024
Ni1 -0.02426 -0.00757 0.01077
Ni2 -0.03946 0.02113 -0.03066
Ni3 -0.00009 0.00016 0.00037
Ni4 0.00307 0.00044 -0.00185
Ni5 -0.00009 -0.00021 0.00068
Ni6 0.00029 -0.00004 0.00051
Ni7 0.00223 -0.00059 -0.00344
Ni8 0.00003 0.00126 -0.00097
Fe1 -0.01289 0.00789 -0.01545
Fe2 0.00022 -0.00019 0.00049
Fe3 0.00004 0.00007 0.00003
Fe4 -0.00059 0.00066 -0.00005
Fe5 -0.00108 -0.00298 0.00084
Fe6 -0.00152 -0.00032 0.00022
Fe7 -0.00624 -0.00096 0.00077
Fe8 0.00038 -0.00030 0.00087
Fe9 0.00461 0.00088 -0.00089
Fe10 -0.00036 0.00008 0.00056
O1 -0.00100 0.01564 0.00795
O2 -0.00284 0.00598 0.00673
O3 -0.03693 -0.00283 0.00787
O4 -0.00759 0.00193 0.00041

F12 moved by -0.00649 0.01352 -0.00001; energy -116547.076309
F1 0.00042 -0.00050 0.00042
F2 -0.00013 -0.00026 -0.00013
F3 0.00233 0.00794 -0.00895
F4 -0.00024 -0.00192 -0.00024
F5 0.00064 0.00005 0.00008
F6 -0.00012 0.00013 -0.00021
F7 0.00084 0.00164 -0.00011
F8 -0.00041 0.00045 0.00193
F9 0.00025 -0.00009 -0.00018
F10 0.00026 0.00001 -0.00045
F11 -0.00005 -0.00013 -0.00042
F12 0.08018 -0.08966 0.03116
F13 -0.00012 0.00008 -0.00008
F14 -0.00015 0.00050 -0.00021
F15 -0.00037 -0.00065 0.00025
F16 0.00015 0.00005 0.00011
F17 0.00319 -0.00603 0.00102
F18 0.00256 0.00356 -0.00294
F19 0.00014 -0.00020 -0.00019
F20 0.00007 -0.00001 0.00005
F21 -0.00002 0.00034 0.00024
F22 -0.00132 -0.00097 -0.00188
F23 0.00022 -0.00028 -0.00023
F24 0.00010 -0.00067 -0.00016
F25 -0.00053 -0.00034 -0.00057
F26 0.00433 0.00598 -0.00026
F27 -0.00050 0.00058 -0.00061
F28 -0.00033 -0.00011 -0.00027
Ni1 -0.00745 0.00894 -0.00067
Ni2 -0.03329 0.02551 -0.02939
Ni3 -0.00010 0.00016 0.00041
Ni4 0.00038 -0.00247 -0.00254
Ni5 -0.00009 -0.00021 0.00071
Ni6 0.00028 -0.00017 0.00050
Ni7 0.00203 -0.00277 -0.00252
Ni8 -0.00072 0.00164 -0.00022
Fe1 -0.01140 0.01274 -0.01434
Fe2 0.00026 -0.00015 0.00055
Fe3 0.00005 0.00006 0.00006
Fe4 -0.00059 0.00083 0.00008
Fe5 0.00098 -0.00454 0.00051
Fe6 -0.00083 -0.00073 -0.00076
Fe7 -0.00067 0.01458 0.00885
Fe8 0.00036 -0.00034 0.00090
Fe9 0.00346 0.00221 -0.00132
Fe10 -0.00037 0.00008 0.00060
O1 -0.01235 0.03010 0.00465
O2 -0.00807 -0.00171 0.00692
O3 -0.01827 -0.00611 0.01022
O4 -0.00497 0.00290 -0.00045

F12 moved by 0.00649 -0.01352 0.00001; energy -116547.076329
F1 0.00063 -0.00024 0.00124
F2 -0.00035 -0.00011 0.00040
F3 -0.00098 -0.01032 0.00826
F4 -0.00032 0.00265 0.00008
F5 0.00045 0.00016 0.00064
F6 0.00006 0.00002 0.00031
F7 0.00086 0.00206 0.00088
F8 0.00101 0.00010 -0.00179
F9 0.00014 -0.00020 0.00017
F10 0.00008 0.00013 0.00007
F11 0.00012 -0.00033 0.00012
F12 -0.07828 0.08857 -0.02634
F13 0.00001 0.00039 0.00036
F14 0.00003 0.00038 0.00033
F15 -0.00042 -0.00087 0.00048
F16 0.00000 0.00014 0.00064
F17 -0.00204 0.00621 0.00068
F18 -0.00241 -0.00322 0.00329
F19 -0.00003 -0.00009 0.00037
F20 0.00027 -0.00014 0.00058
F21 0.00059 -0.00033 -0.00028
F22 0.00063 0.00050 0.00213
F23 0.00010 0.00007 0.00016
F24 -0.00009 -0.00054 0.00038
F25 -0.00032 -0.00039 -0.00008
F26 -0.00416 -0.00366 0.00001
F27 -0.00045 0.00018 0.00019
F28 -0.00017 -0.00021 0.00027
Ni1 0.00711 -0.00663 -0.00190
Ni2 0.03249 -0.02293 0.02322
Ni3 -0.00001 0.00011 -0.00061
Ni4 -0.00074 0.00160 0.00233
Ni5 -0.00016 -0.00017 -0.00030
Ni6 0.00023 0.00011 -0.00055
Ni7 -0.00138 0.00314 -0.00029
Ni8 0.00016 -0.00093 -0.00111
Fe1 0.01300 -0.01291 0.01248
Fe2 0.00009 -0.00011 -0.00063
Fe3 -0.00010 0.00017 -0.00102
Fe4 -0.00039 0.00042 -0.00118
Fe5 -0.00096 0.00092 0.00065
Fe6 0.00044 0.00026 0.00006
Fe7 -0.00099 -0.01791 -0.01331
Fe8 0.00014 -0.00015 -0.00017
Fe9 0.00144 -0.00098 -0.00195
Fe10 -0.00021 -0.00002 -0.00050
O1 0.01288 -0.03028 -0.00063
O2 0.00430 -0.00053 -0.00621
O3 0.01723 0.00667 -0.00541
O4 0.00048 -0.00073 0.00345

F12 moved by -0.00111 -0.00084 0.01493; energy -116547.076461
F1 0.00096 -0.00071 0.00229
F2 -0.00082 0.00017 0.00172
F3 0.00225 -0.01115 0.00634
F4 0.00315 0.00366 0.00199
F5 -0.00003 0.00049 0.00200
F6 0.00054 -0.00026 0.00161
F7 0.00041 0.00246 0.00189
F8 -0.00232 0.00199 0.00239
F9 -0.00027 0.00022 0.00157
F10 -0.00038 0.00041 0.00137
F11 0.00065 -0.00056 0.00145
F12 -0.01544 0.02280 -0.09703
F13 0.00047 -0.00001 0.00173
F14 0.00051 0.00007 0.00168
F15 0.00024 -0.00115 0.00194
F16 -0.00047 0.00046 0.00193
F17 0.00742 0.00275 0.00425
F18 -0.00206 -0.00657 0.00431
F19 -0.00049 0.00019 0.00171
F20 0.00077 -0.00047 0.00192
F21 -0.00054 0.00055 0.00199
F22 0.00112 -0.00145 -0.00045
F23 -0.00036 0.00018 0.00152
F24 -0.00057 -0.00022 0.00172
F25 0.00010 -0.00074 0.00124
F26 -0.00050 0.00046 -0.00707
F27 -0.00007 0.00003 0.00143
F28 0.00033 -0.00051 0.00163
Ni1 -0.01775 -0.01054 0.03061
Ni2 0.02775 -0.01620 0.03275
Ni3 0.00018 -0.00001 -0.00317
Ni4 0.00024 -0.00004 0.00849
Ni5 -0.00036 -0.00005 -0.00286
Ni6 0.00056 -0.00028 -0.00310
Ni7 -0.00050 0.00112 0.00895
Ni8 0.00100 0.00031 -0.00401
Fe1 0.00051 -0.00080 0.01413
Fe2 -0.00027 0.00009 -0.00342
Fe3 -0.00049 0.00040 -0.00375
Fe4 -0.00007 0.00037 -0.00371
Fe5 -0.00110 -0.00239 -0.00244
Fe6 0.00019 -0.00138 -0.00358
Fe7 -0.00092 0.01096 0.02027
Fe8 -0.00012 0.00002 -0.00297
Fe9 0.00276 0.00119 -0.00455
Fe10 0.00016 -0.00027 -0.00324
O1 -0.00123 -0.00541 -0.01322
O2 -0.00851 0.00528 0.00608
O3 0.00408 0.00497 -0.01433
O4 -0.00070 -0.00041 -0.00206

F12 moved by 0.00111 0.00084 -0.01493; energy -116547.076416
F1 0.00010 -0.00003 -0.00061
F2 0.00033 -0.00052 -0.00146
F3 -0.00106 0.00898 -0.00708
F4 -0.00364 -0.00286 -0.00211
F5 0.00113 -0.00028 -0.00127
F6 -0.00058 0.00040 -0.00150
F7 0.00130 0.00124 -0.00108
F8 0.00286 -0.00138 -0.00219
F9 0.00067 -0.00051 -0.00156
F10 0.00072 -0.00027 -0.00175
F11 -0.00058 0.00010 -0.00175
F12 0.01350 -0.02474 0.10072
F13 -0.00059 0.00048 -0.00144
F14 -0.00065 0.00081 -0.00155
F15 -0.00104 -0.00036 -0.00119
F16 0.00062 -0.00027 -0.00117
F17 -0.00646 -0.00265 -0.00265
F18 0.00220 0.00674 -0.00390
F19 0.00060 -0.00047 -0.00151
F20 -0.00041 0.00030 -0.00129
F21 0.00114 -0.00054 -0.00203
F22 -0.00179 0.00093 0.00058
F23 0.00068 -0.00039 -0.00158
F24 0.00057 -0.00099 -0.00150
F25 -0.00095 0.00001 -0.00188
F26 0.00062 0.00186 0.00683
F27 -0.00088 0.00074 -0.00183
F28 -0.00083 0.00020 -0.00161
Ni1 0.01918 0.01372 -0.03435
Ni2 -0.02626 0.01767 -0.03692
Ni3 -0.00029 0.00027 0.00295
Ni4 -0.00067 -0.00085 -0.00851
Ni5 0.00012 -0.00033 0.00326
Ni6 -0.00005 0.00023 0.00302
Ni7 0.00117 -0.00065 -0.01184
Ni8 -0.00153 0.00042 0.00266
Fe1 0.00082 0.00076 -0.01626
Fe2 0.00061 -0.00035 0.00330
Fe3 0.00044 -0.00016 0.00278
Fe4 -0.00091 0.00087 0.00258
Fe5 0.00114 -0.00118 0.00354
Fe6 -0.00058 0.00089 0.00289
Fe7 -0.00059 -0.01343 -0.02393
Fe8 0.00061 -0.00051 0.00367
Fe9 0.00212 -0.00002 0.00125
Fe10 -0.00074 0.00033 0.00332
O1 0.00171 0.00538 0.01709
O2 0.00487 -0.00782 -0.00551
O3 -0.00505 -0.00443 0.01906
O4 -0.00374 0.00273 0.00524

F13 moved by 0.01500 -0.00005 -0.00004; energy -116547.076349
F1 0.00084 -0.00058 0.00164
F2 -0.00049 0.00007 0.00102
F3 0.00065 -0.00126 0.00032
F4 0.00345 0.00237 -0.00644
F5 0.00273 0.00664 0.00637
F6 0.00013 -0.00016 0.00093
F7 0.00047 0.00215 0.00130
F8 0.00438 -0.00870 0.00899
F9 0.00401 -0.01224 -0.00502
F10 -0.00006 0.00027 0.00060
F11 0.00036 -0.00041 0.00070
F12 -0.00039 -0.00082 0.00174
F13 -0.11052 -0.00529 -0.06308
F14 0.00022 -0.00029 -0.00133
F15 -0.00010 -0.00094 0.00126
F16 -0.00022 0.00027 0.00123
F17 0.00060 0.00008 0.00132
F18 -0.00465 0.00257 0.00407
F19 -0.00591 -0.00384 0.00313
F20 0.00053 -0.00018 0.00146
F21 -0.00003 0.00027 0.00083
F22 0.00125 0.00255 0.00027
F23 0.02801 0.00143 -0.01094
F24 -0.00034 -0.00041 0.00087
F25 -0.00015 -0.00052 0.00056
F26 0.00028 0.00123 0.00030
F27 0.00152 0.01131 -0.00486
F28 -0.00132 -0.00160 0.00159
Ni1 -0.00007 0.00124 -0.00218
Ni2 0.00121 0.00032 -0.00310
Ni3 0.00051 -0.00093 -0.00101
Ni4 -0.00364 -0.00094 -0.00169
Ni5 -0.00029 -0.00006 -0.00141
Ni6 0.00037 -0.00013 -0.00166
Ni7 0.00050 0.00027 -0.00224
Ni8 0.03983 0.01621 0.02545
Fe1 0.00120 0.00226 -0.00089
Fe2 0.03305 -0.01534 0.03113
Fe3 -0.00041 0.00033 -0.00227
Fe4 -0.00023 0.00045 -0.00233
Fe5 0.00003 -0.00191 -0.00120
Fe6 0.00548 0.00540 0.00587
Fe7 -0.00107 -0.00086 -0.00272
Fe8 -0.00138 -0.00049 0.00544
Fe9 0.00241 0.00051 -0.00331
Fe10 0.00172 -0.00080 -0.00184
O1 0.00003 0.00003 0.00373
O2 -0.00203 -0.00120 0.00153
O3 -0.00026 0.00047 0.00311
O4 -0.00222 0.00126 0.00271

F13 moved by -0.01500 0.00005 0.00004; energy -116547.076345
F1 0.00024 -0.00021 -0.00004
F2 0.00011 -0.00032 -0.00073
F3 0.00057 -0.00122 -0.00082
F4 -0.00395 -0.00170 0.00609
F5 -0.00159 -0.00637 -0.00539
F6 -0.00020 0.00027 -0.00088
F7 0.00121 0.00153 -0.00052
F8 -0.00378 0.00945 -0.00909
F9 -0.00360 0.01184 0.00491
F10 0.00039 -0.00013 -0.00097
F11 -0.00029 -0.00003 -0.00103
F12 -0.00026 -0.00064 0.00072
F13 0.11204 0.00936 0.06349
F14 -0.00036 0.00102 0.00143
F15 -0.00074 -0.00054 -0.00048
F16 0.00037 -0.00008 -0.00046
F17 0.00050 0.00010 0.00032
F18 0.00491 -0.00244 -0.00363
F19 0.00633 0.00387 -0.00354
F20 -0.00013 0.00000 -0.00085
F21 0.00068 -0.00025 -0.00093
F22 -0.00203 -0.00329 -0.00003
F23 -0.02797 -0.00185 0.01149
F24 0.00032 -0.00078 -0.00067
F25 -0.00072 -0.00015 -0.00112
F26 -0.00013 0.00111 -0.00053
F27 -0.00250 -0.01046 0.00452
F28 0.00151 0.00125 -0.00125
Ni1 -0.00012 0.00111 -0.00049
Ni2 0.00134 0.00052 -0.00094
Ni3 -0.00089 0.00122 0.00092
Ni4 0.00322 0.00004 0.00153
Ni5 0.00006 -0.00033 0.00180
Ni6 0.00014 0.00008 0.00161
Ni7 0.00023 0.00020 -0.00051
Ni8 -0.04398 -0.01752 -0.02961
Fe1 -0.00046 -0.00189 -0.00193
Fe2 -0.03107 0.01378 -0.02902
Fe3 0.00037 -0.00009 0.00132
Fe4 -0.00072 0.00076 0.00114
Fe5 0.00008 -0.00171 0.00227
Fe6 -0.00597 -0.00627 -0.00632
Fe7 -0.00053 -0.00104 -0.00064
Fe8 0.00183 -0.00014 -0.00477
Fe9 0.00247 0.00069 0.00003
Fe10 -0.00231 0.00103 0.00190
O1 0.00039 0.00024 0.00037
O2 -0.00189 -0.00123 -0.00075
O3 -0.00090 0.00027 0.00158
O4 -0.00224 0.00099 0.00044

F13 moved by -0.00649 0.01352 -0.00001; energy -116547.076446
F1 0.00024 -0.00019 -0.00001
F2 0.00007 -0.00036 -0.00072
F3 0.00052 -0.00120 -0.00077
F4 0.00517 -0.00172 -0.00517
F5 0.00088 -0.00363 -0.00061
F6 -0.00040 -0.00003 -0.00076
F7 0.00121 0.00155 -0.00050
F8 -0.00905 0.00073 -0.00903
F9 -0.01293 0.02394 0.01032
F10 0.00051 -0.00025 -0.00097
F11 -0.00029 -0.00003 -0.00101
F12 -0.00037 -0.00090 0.00076
F13 0.04024 -0.08960 0.05499
F14 -0.00047 0.00051 0.00159
F15 -0.00072 -0.00055 -0.00049
F16 0.00036 -0.00008 -0.00046
F17 0.00054 0.00011 0.00029
F18 0.00110 0.00404 0.00676
F19 0.00503 0.00581 -0.00789
F20 0.00001 0.00038 -0.00082
F21 0.00065 -0.00025 -0.00090
F22 0.00195 0.00150 0.00026
F23 -0.01275 -0.00363 0.00512
F24 0.00023 -0.00069 -0.00068
F25 -0.00071 -0.00017 -0.00114
F26 -0.00002 0.00141 -0.00066
F27 0.00750 0.00636 0.00403
F28 -0.00086 0.00044 -0.00231
Ni1 -0.00004 0.00107 -0.00028
Ni2 0.00122 0.00031 -0.00091
Ni3 -0.00125 0.00201 0.00199
Ni4 0.00076 -0.00383 0.00178
Ni5 0.00004 -0.00025 0.00178
Ni6 0.00014 0.00007 0.00159
Ni7 0.00033 0.00038 -0.00047
Ni8 -0.00426 0.01062 -0.00577
Fe1 0.00175 0.00138 -0.00213
Fe2 -0.02493 0.01656 -0.02565
Fe3 0.00031 -0.00015 0.00127
Fe4 -0.00073 0.00077 0.00114
Fe5 0.00006 -0.00170 0.00225
Fe6 0.00115 0.03264 -0.02367
Fe7 -0.00066 -0.00098 -0.00093
Fe8 0.00139 -0.00335 -0.00386
Fe9 0.00248 0.00069 0.00002
Fe10 -0.00111 -0.00042 0.00063
O1 0.00016 0.00081 0.00137
O2 -0.00193 -0.00127 -0.00075
O3 -0.00036 0.00012 0.00088
O4 -0.00219 0.00107 0.00044

F13 moved by 0.00649 -0.01352 0.00001; energy -116547.076444
F1 0.00082 -0.00054 0.00167
F2 -0.00055 0.00002 0.00098
F3 0.00070 -0.00128 0.00028
F4 -0.00570 0.00242 0.00497
F5 0.00021 0.00378 0.00131
F6 0.00035 0.00018 0.00085
F7 0.00050 0.00215 0.00130
F8 0.00953 -0.00026 0.00896
F9 0.01327 -0.02426 -0.01015
F10 -0.00018 0.00039 0.00058
F11 0.00035 -0.00043 0.00070
F12 -0.00031 -0.00062 0.00168
F13 -0.04281 0.08759 -0.05501
F14 0.00033 0.00036 -0.00146
F15 -0.00009 -0.00095 0.00123
F16 -0.00021 0.00026 0.00121
F17 0.00057 0.00008 0.00139
F18 -0.00099 -0.00370 -0.00650
F19 -0.00493 -0.00600 0.00807
F20 0.00035 -0.00055 0.00144
F21 -0.00005 0.00026 0.00085
F22 -0.00257 -0.00201 -0.00007
F23 0.01308 0.00332 -0.00515
F24 -0.00024 -0.00052 0.00090
F25 -0.00014 -0.00054 0.00050
F26 0.00016 0.00092 0.00043
F27 -0.00845 -0.00551 -0.00447
F28 0.00054 -0.00077 0.00239
Ni1 -0.00019 0.00126 -0.00236
Ni2 0.00137 0.00054 -0.00310
Ni3 0.00109 -0.00176 -0.00217
Ni4 -0.00116 0.00290 -0.00195
Ni5 -0.00029 -0.00014 -0.00138
Ni6 0.00037 -0.00012 -0.00165
Ni7 0.00036 0.00008 -0.00235
Ni8 0.00401 -0.00969 0.00461
Fe1 -0.00107 -0.00101 -0.00068
Fe2 0.02700 -0.01743 0.02751
Fe3 -0.00035 0.00039 -0.00223
Fe4 -0.00025 0.00047 -0.00227
Fe5 -0.00004 -0.00188 -0.00113
Fe6 -0.00116 -0.03021 0.02123
Fe7 -0.00089 -0.00088 -0.00249
Fe8 -0.00079 0.00293 0.00454
Fe9 0.00241 0.00051 -0.00330
Fe10 0.00050 0.00055 -0.00052
O1 0.00033 -0.00075 0.00266
O2 -0.00191 -0.00110 0.00153
O3 -0.00065 0.00042 0.00391
O4 -0.00224 0.00120 0.00266

F13 moved by -0.00111 -0.00084 0.01493; energy -116547.076425
F1 0.00133 -0.00087 0.00312
F2 -0.00109 0.00034 0.00248
F3 0.00079 -0.00132 0.00128
F4 -0.00802 -0.00219 0.00750
F5 0.00537 0.00793 0.00668
F6 0.00067 -0.00023 0.00230
F7 -0.00014 0.00267 0.00288
F8 0.00916 -0.00482 0.00734
F9 0.00589 -0.00886 -0.01053
F10 -0.00058 0.00055 0.00201
F11 0.00092 -0.00075 0.00220
F12 -0.00013 -0.00089 0.00280
F13 -0.05513 0.03693 -0.10313
F14 -0.00160 0.00139 0.00111
F15 0.00046 -0.00129 0.00275
F16 -0.00071 0.00062 0.00267
F17 0.00067 0.00003 0.00230
F18 0.00019 0.00743 0.00752
F19 -0.00477 -0.01032 0.00966
F20 0.00082 -0.00064 0.00284
F21 -0.00067 0.00070 0.00237
F22 -0.00002 -0.00057 -0.00438
F23 0.00645 -0.00070 -0.01058
F24 -0.00069 -0.00011 0.00233
F25 0.00037 -0.00088 0.00197
F26 0.00052 0.00087 0.00168
F27 -0.00545 0.00165 -0.00945
F28 0.00137 -0.00189 0.00094
Ni1 -0.00008 0.00113 -0.00394
Ni2 0.00119 0.00042 -0.00460
Ni3 0.00176 -0.00069 -0.00464
Ni4 -0.00022 -0.00017 -0.00379
Ni5 -0.00054 0.00004 -0.00434
Ni6 0.00057 -0.00029 -0.00448
Ni7 0.00032 0.00031 -0.00390
Ni8 0.01781 0.00946 0.03307
Fe1 0.00229 -0.00099 -0.00557
Fe2 0.02357 -0.01286 0.03428
Fe3 -0.00075 0.00058 -0.00530
Fe4 0.00017 0.00021 -0.00528
Fe5 -0.00009 -0.00204 -0.00412
Fe6 -0.00064 -0.01903 0.02684
Fe7 -0.00115 -0.00071 -0.00440
Fe8 0.00156 -0.00009 0.01116
Fe9 0.00234 0.00034 -0.00620
Fe10 0.00100 -0.00136 -0.00422
O1 -0.00024 -0.00026 0.00527
O2 -0.00199 -0.00108 0.00345
O3 -0.00065 0.00090 0.00541
O4 -0.00222 0.00144 0.00461

F13 moved by 0.00111 0.00084 -0.01493; energy -116547.076425
F1 -0.00027 0.00012 -0.00147
F2 0.00063 -0.00069 -0.00220
F3 0.00043 -0.00116 -0.00177
F4 0.00768 0.00298 -0.00787
F5 -0.00411 -0.00759 -0.00580
F6 -0.00073 0.00038 -0.00221
F7 0.00183 0.00102 -0.00210
F8 -0.00882 0.00552 -0.00743
F9 -0.00548 0.00860 0.01043
F10 0.00092 -0.00041 -0.00239
F11 -0.00085 0.00030 -0.00251
F12 -0.00055 -0.00063 -0.00035
F13 0.05397 -0.03622 0.10277
F14 0.00144 -0.00050 -0.00100
F15 -0.00126 -0.00023 -0.00201
F16 0.00086 -0.00043 -0.00192
F17 0.00043 0.00016 -0.00063
F18 -0.00006 -0.00735 -0.00737
F19 0.00485 0.00981 -0.00933
F20 -0.00048 0.00048 -0.00220
F21 0.00125 -0.00069 -0.00243
F22 -0.00070 0.00001 0.00474
F23 -0.00608 0.00041 0.01055
F24 0.00069 -0.00110 -0.00212
F25 -0.00123 0.00017 -0.00259
F26 -0.00037 0.00147 -0.00191
F27 0.00449 -0.00079 0.00903
F28 -0.00174 0.00160 -0.00093
Ni1 -0.00014 0.00119 0.00129
Ni2 0.00138 0.00043 0.00060
Ni3 -0.00189 0.00094 0.00446
Ni4 -0.00022 -0.00075 0.00362
Ni5 0.00030 -0.00042 0.00474
Ni6 -0.00006 0.00024 0.00442
Ni7 0.00037 0.00016 0.00108
Ni8 -0.01924 -0.00911 -0.03471
Fe1 -0.00165 0.00141 0.00274
Fe2 -0.02131 0.01156 -0.03312
Fe3 0.00070 -0.00034 0.00434
Fe4 -0.00115 0.00103 0.00415
Fe5 0.00012 -0.00154 0.00524
Fe6 0.00020 0.01969 -0.02779
Fe7 -0.00038 -0.00116 0.00099
Fe8 -0.00107 -0.00038 -0.01028
Fe9 0.00255 0.00087 0.00292
Fe10 -0.00158 0.00144 0.00432
O1 0.00071 0.00036 -0.00123
O2 -0.00184 -0.00130 -0.00267
O3 -0.00038 -0.00033 -0.00062
O4 -0.00219 0.00082 -0.00152

F14 moved by 0.01500 -0.00005 -0.00004; energy -116547.076432
F1 0.00081 -0.00052 0.00166
F2 -0.00083 -0.00030 0.00134
F3 0.00068 -0.00127 0.00031
F4 -0.00049 0.00059 0.00072
F5 0.02768 -0.00117 -0.00988
F6 0.00502 -0.00856 0.00950
F7 0.00050 0.00214 0.00129
F8 0.00042 -0.00007 0.00087
F9 -0.00337 -0.00156 0.00114
F10 0.00311 0.00283 -0.00657
F11 0.00008 -0.00050 0.00052
F12 -0.00025 -0.00082 0.00180
F13 0.00019 -0.00011 -0.00140
F14 -0.09979 0.00042 -0.05611
F15 -0.00011 -0.00095 0.00124
F16 0.00044 0.00049 0.00111
F17 0.00059 0.00008 0.00136
F18 -0.00040 0.00034 0.00092
F19 0.00255 -0.01311 -0.00456
F20 0.00107 0.00210 0.00020
F21 -0.00004 0.00025 0.00084
F22 0.00012 -0.00022 0.00119
F23 0.00318 0.00658 0.00732
F24 -0.00376 0.00330 0.00499
F25 0.00008 -0.00037 0.00039
F26 0.00018 0.00110 0.00050
F27 0.00051 -0.00038 0.00227
F28 0.00164 0.00962 -0.00441
Ni1 -0.00011 0.00115 -0.00227
Ni2 0.00127 0.00043 -0.00293
Ni3 0.01112 0.00060 0.00496
Ni4 -0.00025 -0.00038 -0.00160
Ni5 -0.00376 -0.00070 -0.00183
Ni6 0.00036 -0.00015 -0.00172
Ni7 0.00032 0.00025 -0.00237
Ni8 0.00183 0.00024 -0.00264
Fe1 0.00022 0.00028 -0.00302
Fe2 -0.00305 -0.00050 0.00419
Fe3 0.00023 0.00214 -0.00015
Fe4 -0.00008 0.00043 -0.00223
Fe5 -0.00002 -0.00189 -0.00114
Fe6 -0.00034 -0.00122 -0.00091
Fe7 -0.00089 -0.00086 -0.00267
Fe8 0.02708 -0.01596 0.02711
Fe9 0.00240 0.00050 -0.00330
Fe10 0.02841 0.01529 0.02313
O1 0.00019 0.00003 0.00314
O2 -0.00195 -0.00113 0.00149
O3 -0.00057 0.00030 0.00353
O4 -0.00221 0.00125 0.00266

F14 moved by -0.01500 0.00005 0.00004; energy -116547.076441
F1 0.00024 -0.00021 -0.00001
F2 0.00035 -0.00006 -0.00107
F3 0.00055 -0.00120 -0.00080
F4 -0.00006 0.00013 -0.00091
F5 -0.02656 0.00133 0.01045
F6 -0.00508 0.00854 -0.00921
F7 0.00121 0.00155 -0.00052
F8 0.00020 0.00064 -0.00075
F9 0.00372 0.00123 -0.00109
F10 -0.00270 -0.00275 0.00621
F11 -0.00003 0.00005 -0.00083
F12 -0.00043 -0.00070 0.00064
F13 -0.00033 0.00056 0.00167
F14 0.09846 -0.00274 0.05658
F15 -0.00069 -0.00056 -0.00051
F16 -0.00028 -0.00030 -0.00036
F17 0.00051 0.00011 0.00030
F18 0.00059 -0.00002 -0.00064
F19 -0.00250 0.01285 0.00476
F20 -0.00071 -0.00220 0.00046
F21 0.00063 -0.00025 -0.00090
F22 -0.00082 -0.00029 -0.00098
F23 -0.00280 -0.00683 -0.00744
F24 0.00374 -0.00452 -0.00478
F25 -0.00094 -0.00035 -0.00104
F26 -0.00003 0.00123 -0.00073
F27 -0.00153 0.00122 -0.00273
F28 -0.00207 -0.00991 0.00445
Ni1 -0.00011 0.00117 -0.00036
Ni2 0.00131 0.00042 -0.00106
Ni3 -0.01119 0.00000 -0.00534
Ni4 -0.00018 -0.00054 0.00144
Ni5 0.00349 0.00032 0.00224
Ni6 0.00015 0.00010 0.00167
Ni7 0.00036 0.00022 -0.00045
Ni8 -0.00238 0.00045 0.00131
Fe1 0.00042 0.00011 0.00022
Fe2 0.00341 0.00036 -0.00423
Fe3 -0.00030 -0.00190 -0.00080
Fe4 -0.00090 0.00082 0.00112
Fe5 0.00004 -0.00170 0.00229
Fe6 0.00000 0.00074 0.00023
Fe7 -0.00063 -0.00101 -0.00074
Fe8 -0.02792 0.01679 -0.02842
Fe9 0.00249 0.00071 0.00004
Fe10 -0.02651 -0.01363 -0.02127
O1 0.00029 0.00003 0.00088
O2 -0.00188 -0.00123 -0.00073
O3 -0.00042 0.00024 0.00127
O4 -0.00220 0.00102 0.00041

F14 moved by -0.00649 0.01352 -0.00001; energy -116547.076349
F1 0.00027 -0.00020 -0.00006
F2 0.00002 0.00019 -0.00061
F3 0.00054 -0.00120 -0.00082
F4 0.00015 0.00002 -0.00094
F5 -0.01196 -0.00170 0.00536
F6 -0.01049 -0.00005 -0.00898
F7 0.00119 0.00155 -0.00054
F8 0.00001 0.00034 -0.00083
F9 0.00519 0.00452 -0.00611
F10 0.00490 -0.00269 -0.00436
F11 -0.00028 -0.00031 -0.00082
F12 -0.00042 -0.00066 0.00063
F13 -0.00087 0.00020 0.00154
F14 0.04534 -0.10119 0.06541
F15 -0.00073 -0.00058 -0.00051
F16 0.00025 -0.00048 -0.00086
F17 0.00050 0.00011 0.00028
F18 0.00045 -0.00006 -0.00064
F19 -0.01068 0.02531 0.01027
F20 0.00155 0.00262 0.00003
F21 0.00067 -0.00025 -0.00094
F22 -0.00059 -0.00002 -0.00098
F23 -0.00054 -0.00648 -0.00258
F24 0.00008 0.00309 0.00586
F25 -0.00061 0.00011 -0.00096
F26 -0.00003 0.00123 -0.00075
F27 -0.00178 -0.00062 -0.00219
F28 0.00883 0.00632 0.00448
Ni1 -0.00010 0.00118 -0.00036
Ni2 0.00130 0.00042 -0.00106
Ni3 -0.00361 0.04249 -0.02569
Ni4 -0.00011 -0.00048 0.00147
Ni5 0.00091 -0.00346 0.00213
Ni6 0.00001 0.00020 0.00157
Ni7 0.00039 0.00021 -0.00039
Ni8 -0.00130 0.00012 0.00013
Fe1 0.00042 0.00002 0.00028
Fe2 0.00058 -0.00177 -0.00507
Fe3 0.00181 0.00132 -0.00073
Fe4 -0.00075 0.00071 0.00125
Fe5 0.00009 -0.00170 0.00229
Fe6 -0.00166 0.00130 0.00159
Fe7 -0.00065 -0.00103 -0.00069
Fe8 -0.02852 0.02292 -0.03166
Fe9 0.00249 0.00070 0.00007
Fe10 0.00212 0.00757 -0.00630
O1 0.00027 0.00012 0.00088
O2 -0.00193 -0.00127 -0.00074
O3 -0.00051 0.00033 0.00120
O4 -0.00223 0.00100 0.00042

F14 moved by 0.00649 -0.01352 0.00001; energy -116547.076328
F1 0.00081 -0.00057 0.00167
F2 -0.00041 -0.00045 0.00088
F3 0.00067 -0.00128 0.00031
F4 -0.00063 0.00060 0.00061
F5 0.01301 0.00183 -0.00445
F6 0.01062 0.00025 0.00925
F7 0.00053 0.00213 0.00133
F8 0.00060 0.00022 0.00092
F9 -0.00467 -0.00477 0.00594
F10 -0.00457 0.00292 0.00391
F11 0.00034 -0.00013 0.00048
F12 -0.00024 -0.00080 0.00181
F13 0.00052 0.00022 -0.00128
F14 -0.04307 0.10531 -0.06545
F15 -0.00012 -0.00089 0.00128
F16 -0.00010 0.00066 0.00161
F17 0.00059 0.00007 0.00137
F18 -0.00025 0.00018 0.00099
F19 0.01082 -0.02571 -0.01059
F20 -0.00125 -0.00287 0.00062
F21 0.00000 0.00027 0.00083
F22 -0.00017 -0.00059 0.00124
F23 0.00091 0.00645 0.00301
F24 -0.00003 -0.00430 -0.00565
F25 -0.00026 -0.00078 0.00037
F26 0.00018 0.00111 0.00050
F27 0.00062 0.00178 0.00162
F28 -0.00918 -0.00664 -0.00443
Ni1 -0.00010 0.00117 -0.00228
Ni2 0.00126 0.00042 -0.00296
Ni3 0.00327 -0.04646 0.02823
Ni4 -0.00032 -0.00040 -0.00160
Ni5 -0.00117 0.00308 -0.00171
Ni6 0.00051 -0.00025 -0.00159
Ni7 0.00035 0.00025 -0.00235
Ni8 0.00091 0.00045 -0.00160
Fe1 0.00029 0.00034 -0.00306
Fe2 -0.00034 0.00143 0.00499
Fe3 -0.00186 -0.00106 -0.00020
Fe4 -0.00020 0.00050 -0.00240
Fe5 0.00002 -0.00191 -0.00120
Fe6 0.00132 -0.00175 -0.00220
Fe7 -0.00095 -0.00087 -0.00267
Fe8 0.02707 -0.02251 0.03006
Fe9 0.00240 0.00049 -0.00333
Fe10 -0.00301 -0.00769 0.00623
O1 0.00018 0.00011 0.00319
O2 -0.00201 -0.00116 0.00151
O3 -0.00062 0.00038 0.00348
O4 -0.00226 0.00124 0.00272

F14 moved by -0.00111 -0.00084 0.01493; energy -116547.076404
F1 0.00134 -0.00089 0.00311
F2 -0.00145 0.00011 0.00243
F3 0.00079 -0.00133 0.00127
F4 -0.00120 0.00084 0.00214
F5 0.00820 -0.00082 -0.00919
F6 0.01007 -0.00463 0.00742
F7 -0.00014 0.00268 0.00289
F8 0.00099 -0.00017 0.00234
F9 -0.00496 -0.00811 0.00712
F10 -0.00731 -0.00337 0.00888
F11 0.00088 -0.00069 0.00216
F12 -0.00009 -0.00092 0.00282
F13 -0.00149 0.00124 0.00121
F14 -0.04829 0.05219 -0.10439
F15 0.00047 -0.00128 0.00277
F16 -0.00071 0.00113 0.00280
F17 0.00067 0.00005 0.00230
F18 -0.00080 0.00062 0.00240
F19 0.00464 -0.00766 -0.01122
F20 -0.00014 -0.00089 -0.00408
F21 -0.00065 0.00071 0.00236
F22 0.00032 -0.00068 0.00255
F23 0.00641 0.00829 0.00806
F24 -0.00042 0.00535 0.00547
F25 0.00057 -0.00106 0.00214
F26 0.00038 0.00098 0.00157
F27 0.00191 -0.00026 0.00076
F28 -0.00522 0.00113 -0.00919
Ni1 -0.00011 0.00115 -0.00393
Ni2 0.00122 0.00044 -0.00457
Ni3 -0.00136 -0.02804 0.03715
Ni4 -0.00041 -0.00031 -0.00442
Ni5 -0.00012 0.00036 -0.00367
Ni6 0.00056 -0.00028 -0.00448
Ni7 0.00031 0.00028 -0.00401
Ni8 0.00101 -0.00077 -0.00493
Fe1 0.00037 0.00039 -0.00594
Fe2 0.00110 -0.00098 0.01076
Fe3 0.00112 -0.00123 -0.00432
Fe4 0.00011 0.00025 -0.00525
Fe5 -0.00007 -0.00204 -0.00414
Fe6 0.00184 -0.00093 -0.00477
Fe7 -0.00116 -0.00073 -0.00437
Fe8 0.02153 -0.01603 0.03534
Fe9 0.00234 0.00033 -0.00621
Fe10 0.01185 0.00478 0.02411
O1 0.00008 0.00005 0.00514
O2 -0.00202 -0.00108 0.00344
O3 -0.00071 0.00044 0.00545
O4 -0.00225 0.00143 0.00466

F14 moved by 0.00111 0.00084 -0.01493; energy -116547.076401
F1 -0.00028 0.00015 -0.00146
F2 0.00098 -0.00045 -0.00218
F3 0.00043 -0.00115 -0.00177
F4 0.00065 -0.00013 -0.00238
F5 -0.00708 0.00103 0.01004
F6 -0.00985 0.00463 -0.00713
F7 0.00187 0.00101 -0.00210
F8 -0.00037 0.00073 -0.00224
F9 0.00543 0.00808 -0.00736
F10 0.00744 0.00335 -0.00904
F11 -0.00082 0.00024 -0.00248
F12 -0.00059 -0.00059 -0.00039
F13 0.00137 -0.00082 -0.00093
F14 0.04958 -0.05087 0.10506
F15 -0.00129 -0.00021 -0.00203
F16 0.00086 -0.00094 -0.00205
F17 0.00043 0.00014 -0.00062
F18 0.00099 -0.00034 -0.00210
F19 -0.00460 0.00742 0.01135
F20 0.00046 0.00068 0.00459
F21 0.00128 -0.00070 -0.00243
F22 -0.00102 0.00014 -0.00233
F23 -0.00622 -0.00863 -0.00817
F24 0.00044 -0.00643 -0.00519
F25 -0.00142 0.00035 -0.00278
F26 -0.00023 0.00136 -0.00182
F27 -0.00287 0.00117 -0.00116
F28 0.00482 -0.00141 0.00923
Ni1 -0.00011 0.00118 0.00130
Ni2 0.00135 0.00041 0.00057
Ni3 0.00133 0.02643 -0.03658
Ni4 -0.00001 -0.00060 0.00427
Ni5 -0.00011 -0.00074 0.00410
Ni6 -0.00005 0.00023 0.00444
Ni7 0.00039 0.00019 0.00120
Ni8 -0.00155 0.00148 0.00358
Fe1 0.00029 -0.00001 0.00315
Fe2 -0.00075 0.00068 -0.01101
Fe3 -0.00114 0.00144 0.00341
Fe4 -0.00109 0.00099 0.00413
Fe5 0.00010 -0.00154 0.00527
Fe6 -0.00224 0.00047 0.00413
Fe7 -0.00039 -0.00114 0.00097
Fe8 -0.02300 0.01679 -0.03598
Fe9 0.00255 0.00087 0.00294
Fe10 -0.01203 -0.00457 -0.02401
O1 0.00041 0.00003 -0.00112
O2 -0.00185 -0.00130 -0.00267
O3 -0.00031 0.00012 -0.00067
O4 -0.00220 0.00083 -0.00156

F15 moved by 0.01500 -0.00005 -0.00004; energy -116547.076376
F1 0.00354 0.01042 -0.00266
F2 0.00325 0.00091 -0.00550
F3 0.00007 -0.00183 0.00112
F4 -0.00067 0.00057 0.00079
F5 0.00026 0.00030 0.00125
F6 0.00042 0.00012 0.00070
F7 0.00367 -0.01025 -0.00473
F8 0.00063 0.00008 0.00092
F9 -0.00012 0.00006 0.00088
F10 -0.00039 0.00000 0.00105
F11 0.00169 0.00261 0.00061
F12 -0.00048 -0.00080 0.00185
F13 0.00026 0.00003 0.00101
F14 0.00022 0.00024 0.00095
F15 -0.10646 -0.00772 -0.06025
F16 -0.00442 0.00268 0.00401
F17 0.00051 0.00009 -0.00140
F18 -0.00025 0.00039 0.00100
F19 -0.00024 0.00003 0.00095
F20 0.00024 -0.00040 0.00096
F21 0.02323 -0.00091 -0.00804
F22 -0.00004 -0.00045 0.00095
F23 -0.00013 0.00008 0.00084
F24 0.00021 -0.00031 0.00087
F25 0.00350 -0.01004 0.00915
F26 0.00025 0.00120 0.00048
F27 -0.00016 0.00018 0.00068
F28 0.00007 -0.00032 0.00089
Ni1 -0.00002 0.00014 -0.00182
Ni2 0.00144 0.00069 -0.00210
Ni3 0.00025 -0.00001 -0.00168
Ni4 -0.00028 -0.00048 -0.00163
Ni5 -0.00353 -0.00059 -0.00171
Ni6 0.04234 0.01622 0.02624
Ni7 -0.00051 0.00066 -0.00199
Ni8 -0.00017 0.00028 -0.00231
Fe1 0.00040 0.00030 -0.00309
Fe2 -0.00005 -0.00002 -0.00184
Fe3 0.00003 0.00234 -0.00036
Fe4 0.00555 0.00594 0.00486
Fe5 0.02666 -0.01410 0.02558
Fe6 0.00006 -0.00039 -0.00208
Fe7 0.00096 -0.00095 -0.00183
Fe8 0.00004 -0.00010 -0.00144
Fe9 0.00049 0.00173 0.00441
Fe10 -0.00007 -0.00018 -0.00180
O1 -0.00012 -0.00012 0.00325
O2 0.00214 0.00212 0.00655
O3 -0.00019 0.00047 0.00364
O4 -0.00407 -0.00090 0.00180

F15 moved by -0.01500 0.00005 0.00004; energy -116547.076377
F1 -0.00252 -0.01126 0.00430
F2 -0.00373 -0.00120 0.00572
F3 0.00112 -0.00065 -0.00159
F4 0.00012 0.00015 -0.00097
F5 0.00085 -0.00010 -0.00051
F6 -0.00047 0.00002 -0.00060
F7 -0.00197 0.01379 0.00541
F8 -0.00001 0.00048 -0.00081
F9 0.00052 -0.00035 -0.00088
F10 0.00072 0.00014 -0.00143
F11 -0.00167 -0.00316 -0.00099
F12 -0.00021 -0.00072 0.00060
F13 -0.00039 0.00042 -0.00073
F14 -0.00035 0.00063 -0.00083
F15 0.10796 0.00962 0.06181
F16 0.00464 -0.00244 -0.00319
F17 0.00060 0.00011 0.00309
F18 0.00044 -0.00007 -0.00070
F19 0.00034 -0.00031 -0.00078
F20 0.00012 0.00022 -0.00033
F21 -0.02281 0.00098 0.00806
F22 -0.00065 -0.00007 -0.00073
F23 0.00045 -0.00030 -0.00087
F24 -0.00021 -0.00089 -0.00066
F25 -0.00434 0.00951 -0.00999
F26 -0.00010 0.00114 -0.00070
F27 -0.00079 0.00060 -0.00107
F28 -0.00055 0.00001 -0.00087
Ni1 -0.00020 0.00216 -0.00080
Ni2 0.00114 0.00015 -0.00189
Ni3 -0.00036 0.00028 0.00148
Ni4 -0.00014 -0.00043 0.00145
Ni5 0.00329 0.00019 0.00211
Ni6 -0.04539 -0.01832 -0.02898
Ni7 0.00120 -0.00019 -0.00084
Ni8 -0.00038 0.00044 0.00096
Fe1 0.00025 0.00009 0.00027
Fe2 0.00039 -0.00025 0.00174
Fe3 -0.00006 -0.00210 -0.00060
Fe4 -0.00660 -0.00497 -0.00576
Fe5 -0.02523 0.00949 -0.02265
Fe6 -0.00045 -0.00009 0.00139
Fe7 -0.00246 -0.00091 -0.00160
Fe8 0.00045 -0.00039 0.00215
Fe9 0.00440 -0.00065 -0.00771
Fe10 -0.00051 0.00025 0.00190
O1 0.00060 0.00017 0.00077
O2 -0.00592 -0.00447 -0.00562
O3 -0.00081 0.00008 0.00116
O4 -0.00034 0.00319 0.00126

F15 moved by -0.00649 0.01352 -0.00001; energy -116547.076470
F1 0.00849 0.00650 0.00471
F2 0.00438 -0.00171 -0.00426
F3 0.00011 -0.00084 -0.00099
F4 0.00011 0.00014 -0.00096
F5 0.00086 -0.00011 -0.00051
F6 -0.00025 0.00051 -0.00066
F7 -0.01138 0.02714 0.01042
F8 0.00000 0.00048 -0.00078
F9 0.00051 -0.00034 -0.00087
F10 0.00036 0.00055 -0.00095
F11 0.00191 0.00140 -0.00029
F12 -0.00036 -0.00067 0.00059
F13 -0.00038 0.00042 -0.00072
F14 -0.00036 0.00060 -0.00082
F15 0.03701 -0.08683 0.05303
F16 0.00089 0.00391 0.00637
F17 0.00067 -0.00014 0.00303
F18 0.00045 -0.00006 -0.00070
F19 0.00033 -0.00031 -0.00077
F20 -0.00008 -0.00014 -0.00036
F21 -0.00990 -0.00310 0.00378
F22 -0.00066 -0.00006 -0.00073
F23 0.00045 -0.00030 -0.00088
F24 0.00012 -0.00117 -0.00111
F25 -0.01044 0.00002 -0.01022
F26 0.00003 0.00114 -0.00076
F27 -0.00079 0.00059 -0.00107
F28 -0.00053 0.00004 -0.00086
Ni1 -0.00086 0.00119 -0.00077
Ni2 0.00175 -0.00005 -0.00139
Ni3 -0.00022 0.00020 0.00161
Ni4 -0.00013 -0.00042 0.00145
Ni5 0.00108 -0.00365 0.00227
Ni6 -0.00396 0.01110 -0.00385
Ni7 0.00054 0.00015 -0.00130
Ni8 -0.00038 0.00044 0.00095
Fe1 0.00022 0.00008 0.00019
Fe2 0.00039 -0.00025 0.00173
Fe3 0.00177 0.00105 -0.00066
Fe4 0.00195 0.03341 -0.02493
Fe5 -0.02084 0.00923 -0.02321
Fe6 -0.00045 -0.00009 0.00138
Fe7 -0.00214 0.00056 -0.00163
Fe8 0.00045 -0.00038 0.00214
Fe9 0.00421 -0.00171 -0.00690
Fe10 -0.00065 0.00034 0.00177
O1 0.00044 -0.00029 0.00068
O2 -0.00399 -0.00358 -0.00223
O3 -0.00057 0.00044 0.00116
O4 -0.00019 0.00464 -0.00114

F15 moved by 0.00649 -0.01352 0.00001; energy -116547.076490
F1 -0.00743 -0.00719 -0.00311
F2 -0.00485 0.00137 0.00451
F3 0.00107 -0.00158 0.00047
F4 -0.00067 0.00059 0.00078
F5 0.00024 0.00031 0.00124
F6 0.00020 -0.00037 0.00077
F7 0.01304 -0.02359 -0.00958
F8 0.00062 0.00009 0.00091
F9 -0.00012 0.00006 0.00089
F10 -0.00002 -0.00041 0.00057
F11 -0.00179 -0.00183 -0.00007
F12 -0.00032 -0.00085 0.00185
F13 0.00026 0.00004 0.00101
F14 0.00024 0.00027 0.00094
F15 -0.03997 0.08290 -0.05215
F16 -0.00081 -0.00369 -0.00564
F17 0.00039 0.00034 -0.00138
F18 -0.00026 0.00038 0.00099
F19 -0.00023 0.00003 0.00096
F20 0.00044 -0.00003 0.00099
F21 0.01055 0.00307 -0.00391
F22 -0.00004 -0.00045 0.00096
F23 -0.00012 0.00008 0.00083
F24 -0.00013 -0.00004 0.00133
F25 0.00946 -0.00085 0.00939
F26 0.00011 0.00119 0.00054
F27 -0.00016 0.00018 0.00067
F28 0.00004 -0.00035 0.00087
Ni1 0.00065 0.00114 -0.00185
Ni2 0.00082 0.00088 -0.00263
Ni3 0.00010 0.00007 -0.00182
Ni4 -0.00029 -0.00050 -0.00163
Ni5 -0.00131 0.00326 -0.00186
Ni6 0.00470 -0.01099 0.00403
Ni7 0.00018 0.00034 -0.00150
Ni8 -0.00017 0.00028 -0.00230
Fe1 0.00043 0.00031 -0.00302
Fe2 -0.00004 -0.00001 -0.00183
Fe3 -0.00181 -0.00083 -0.00029
Fe4 -0.00244 -0.02934 0.02202
Fe5 0.02231 -0.01322 0.02591
Fe6 0.00006 -0.00038 -0.00208
Fe7 0.00066 -0.00246 -0.00175
Fe8 0.00004 -0.00011 -0.00143
Fe9 0.00079 0.00298 0.00361
Fe10 0.00007 -0.00027 -0.00168
O1 0.00004 0.00035 0.00337
O2 0.00022 0.00115 0.00308
O3 -0.00042 0.00009 0.00365
O4 -0.00433 -0.00237 0.00433

F15 moved by -0.00111 -0.00084 0.01493; energy -116547.076485
F1 -0.00389 0.00007 -0.00816
F2 -0.00659 -0.00145 0.00642
F3 0.00250 -0.00182 -0.00013
F4 -0.00134 0.00095 0.00232
F5 -0.00032 0.00067 0.00279
F6 0.00100 -0.00059 0.00247
F7 0.00583 -0.00719 -0.01087
F8 0.00116 -0.00026 0.00239
F9 -0.00068 0.00041 0.00241
F10 -0.00100 0.00024 0.00218
F11 0.00005 -0.00027 -0.00446
F12 -0.00019 -0.00082 0.00277
F13 0.00079 -0.00029 0.00252
F14 0.00080 -0.00013 0.00245
F15 -0.05306 0.03414 -0.09534
F16 0.00006 0.00619 0.00663
F17 -0.00066 0.00086 0.00233
F18 -0.00087 0.00072 0.00247
F19 -0.00075 0.00037 0.00243
F20 0.00099 -0.00056 0.00262
F21 0.00469 -0.00132 -0.01060
F22 0.00048 -0.00079 0.00242
F23 -0.00063 0.00040 0.00236
F24 -0.00079 0.00045 0.00250
F25 0.00950 -0.00618 0.00799
F26 0.00035 0.00100 0.00155
F27 0.00038 -0.00015 0.00220
F28 0.00065 -0.00067 0.00239
Ni1 0.00061 0.00028 -0.00301
Ni2 0.00089 0.00010 -0.00416
Ni3 0.00025 -0.00006 -0.00465
Ni4 -0.00038 -0.00041 -0.00437
Ni5 -0.00050 0.00037 -0.00374
Ni6 0.01994 0.01032 0.03591
Ni7 0.00019 0.00109 -0.00366
Ni8 0.00004 0.00013 -0.00516
Fe1 0.00048 0.00042 -0.00595
Fe2 -0.00041 0.00018 -0.00492
Fe3 0.00116 -0.00080 -0.00428
Fe4 -0.00162 -0.02048 0.02845
Fe5 0.01851 -0.01388 0.03222
Fe6 0.00050 -0.00065 -0.00510
Fe7 -0.00081 -0.00055 -0.00511
Fe8 -0.00031 0.00013 -0.00452
Fe9 0.00398 0.00024 0.00932
Fe10 0.00032 -0.00040 -0.00473
O1 -0.00004 -0.00009 0.00501
O2 0.00330 0.00278 0.00626
O3 -0.00061 0.00057 0.00574
O4 -0.00395 -0.00323 0.00336

F15 moved by 0.00111 0.00084 -0.01493; energy -116547.076471
F1 0.00493 -0.00073 0.00978
F2 0.00628 0.00113 -0.00630
F3 -0.00125 -0.00066 -0.00037
F4 0.00079 -0.00022 -0.00250
F5 0.00142 -0.00046 -0.00206
F6 -0.00106 0.00073 -0.00238
F7 -0.00409 0.01089 0.01156
F8 -0.00055 0.00083 -0.00227
F9 0.00107 -0.00070 -0.00241
F10 0.00135 -0.00009 -0.00256
F11 0.00001 -0.00022 0.00427
F12 -0.00049 -0.00070 -0.00033
F13 -0.00092 0.00076 -0.00224
F14 -0.00093 0.00100 -0.00233
F15 0.05185 -0.03573 0.09613
F16 0.00005 -0.00615 -0.00599
F17 0.00172 -0.00065 -0.00060
F18 0.00105 -0.00040 -0.00218
F19 0.00086 -0.00065 -0.00227
F20 -0.00064 0.00039 -0.00199
F21 -0.00404 0.00130 0.01046
F22 -0.00118 0.00027 -0.00220
F23 0.00095 -0.00062 -0.00240
F24 0.00079 -0.00167 -0.00228
F25 -0.01066 0.00561 -0.00886
F26 -0.00020 0.00134 -0.00178
F27 -0.00133 0.00093 -0.00260
F28 -0.00113 0.00036 -0.00238
Ni1 -0.00083 0.00203 0.00038
Ni2 0.00169 0.00074 0.00015
Ni3 -0.00037 0.00033 0.00445
Ni4 -0.00004 -0.00050 0.00419
Ni5 0.00024 -0.00077 0.00416
Ni6 -0.02049 -0.01086 -0.03633
Ni7 0.00050 -0.00062 0.00083
Ni8 -0.00059 0.00059 0.00381
Fe1 0.00017 -0.00003 0.00313
Fe2 0.00075 -0.00044 0.00483
Fe3 -0.00123 0.00107 0.00329
Fe4 0.00062 0.02310 -0.02991
Fe5 -0.01693 0.00939 -0.03007
Fe6 -0.00089 0.00017 0.00441
Fe7 -0.00072 -0.00131 0.00167
Fe8 0.00080 -0.00062 0.00523
Fe9 0.00091 0.00098 -0.01244
Fe10 -0.00090 0.00047 0.00482
O1 0.00052 0.00014 -0.00099
O2 -0.00702 -0.00509 -0.00541
O3 -0.00039 -0.00002 -0.00093
O4 -0.00048 0.00542 -0.00026

F16 moved by 0.01500 -0.00005 -0.00004; energy -116547.076363
F1 0.00398 0.00564 -0.00609
F2 0.00212 0.00971 0.00413
F3 0.00066 -0.00117 -0.00070
F4 0.00009 0.00016 -0.00090
F5 0.00059 -0.00016 -0.00023
F6 0.00344 0.00290 0.00678
F7 0.00140 0.00138 0.00287
F8 0.00002 0.00047 -0.00074
F9 0.00047 -0.00034 -0.00084
F10 0.00495 -0.00914 -0.01000
F11 0.02673 -0.00155 0.00788
F12 -0.00042 -0.00071 0.00067
F13 -0.00035 0.00041 -0.00066
F14 0.00029 0.00081 -0.00069
F15 -0.00494 -0.00205 -0.00011
F16 -0.10892 -0.00548 0.05749
F17 0.00042 0.00009 0.00033
F18 0.00043 -0.00003 -0.00065
F19 0.00054 -0.00011 -0.00056
F20 -0.00365 0.00344 -0.00429
F21 0.00165 -0.00221 -0.00266
F22 -0.00064 -0.00008 -0.00068
F23 0.00043 -0.00026 -0.00084
F24 0.00078 0.00136 0.00009
F25 0.00184 -0.01221 0.00350
F26 -0.00003 0.00123 -0.00068
F27 -0.00075 0.00057 -0.00102
F28 -0.00080 -0.00032 -0.00117
Ni1 -0.00009 0.00122 -0.00035
Ni2 0.00131 0.00041 -0.00119
Ni3 -0.00379 -0.00036 0.00188
Ni4 -0.00017 -0.00050 0.00138
Ni5 0.01240 0.00116 -0.00470
Ni6 0.03035 -0.01172 -0.02307
Ni7 0.00041 0.00020 -0.00048
Ni8 -0.00039 0.00044 0.00086
Fe1 0.00030 0.00014 0.00014
Fe2 0.00054 -0.00030 0.00158
Fe3 0.03378 0.01778 -0.02651
Fe4 -0.00340 0.00049 -0.00457
Fe5 -0.00034 -0.00286 0.00060
Fe6 -0.00043 -0.00009 0.00129
Fe7 -0.00067 -0.00103 -0.00075
Fe8 0.00043 -0.00042 0.00211
Fe9 0.00416 0.00090 -0.00008
Fe10 -0.00027 0.00219 -0.00047
O1 0.00029 0.00005 0.00093
O2 -0.00176 -0.00114 -0.00083
O3 -0.00044 0.00020 0.00136
O4 -0.00256 0.00094 0.00064

F16 moved by -0.01500 0.00005 0.00004; energy -116547.076365
F1 -0.00290 -0.00645 0.00785
F2 -0.00255 -0.01004 -0.00389
F3 0.00056 -0.00130 0.00021
F4 -0.00063 0.00056 0.00074
F5 0.00051 0.00037 0.00095
F6 -0.00343 -0.00281 -0.00672
F7 0.00028 0.00231 -0.00208
F8 0.00060 0.00009 0.00086
F9 -0.00008 0.00005 0.00084
F10 -0.00463 0.00910 0.00943
F11 -0.02676 0.00106 -0.00807
F12 -0.00027 -0.00081 0.00178
F13 0.00023 0.00006 0.00095
F14 -0.00041 0.00006 0.00081
F15 0.00416 0.00050 0.00079
F16 0.10821 0.00233 -0.05700
F17 0.00069 0.00010 0.00135
F18 -0.00024 0.00035 0.00095
F19 -0.00043 -0.00017 0.00073
F20 0.00398 -0.00360 0.00492
F21 -0.00107 0.00227 0.00266
F22 -0.00006 -0.00044 0.00091
F23 -0.00011 0.00005 0.00080
F24 -0.00078 -0.00249 0.00009
F25 -0.00273 0.01153 -0.00421
F26 0.00018 0.00111 0.00046
F27 -0.00020 0.00021 0.00061
F28 0.00031 0.00000 0.00118
Ni1 -0.00013 0.00109 -0.00229
Ni2 0.00127 0.00044 -0.00280
Ni3 0.00365 0.00063 -0.00207
Ni4 -0.00026 -0.00041 -0.00156
Ni5 -0.01256 -0.00130 0.00533
Ni6 -0.03168 0.01311 0.02519
Ni7 0.00027 0.00026 -0.00235
Ni8 -0.00016 0.00028 -0.00221
Fe1 0.00035 0.00025 -0.00296
Fe2 -0.00020 0.00003 -0.00167
Fe3 -0.03119 -0.01582 0.02356
Fe4 0.00244 0.00088 0.00343
Fe5 0.00036 -0.00071 0.00054
Fe6 0.00005 -0.00039 -0.00198
Fe7 -0.00086 -0.00083 -0.00268
Fe8 0.00006 -0.00006 -0.00138
Fe9 0.00072 0.00030 -0.00319
Fe10 -0.00034 -0.00211 0.00058
O1 0.00019 0.00000 0.00308
O2 -0.00204 -0.00123 0.00162
O3 -0.00057 0.00034 0.00345
O4 -0.00183 0.00132 0.00244

F16 moved by -0.00649 0.01352 -0.00001; energy -116547.076348
F1 0.00114 -0.00570 0.00138
F2 0.00807 0.00617 -0.00378
F3 0.00063 -0.00135 0.00017
F4 -0.00065 0.00057 0.00075
F5 0.00025 0.00004 0.00099
F6 0.00452 -0.00292 0.00389
F7 0.00016 0.00163 -0.00208
F8 0.00061 0.00009 0.00088
F9 -0.00010 0.00003 0.00086
F10 -0.01068 0.00036 0.00968
F11 -0.01174 -0.00257 -0.00495
F12 -0.00026 -0.00081 0.00179
F13 0.00023 0.00006 0.00097
F14 0.00014 -0.00013 0.00132
F15 0.00394 0.00471 0.00662
F16 0.04435 -0.10144 -0.06156
F17 0.00059 0.00015 0.00136
F18 -0.00024 0.00036 0.00096
F19 -0.00012 0.00029 0.00076
F20 -0.00003 0.00365 -0.00562
F21 -0.00239 0.00102 0.00287
F22 -0.00005 -0.00044 0.00091
F23 -0.00010 0.00008 0.00080
F24 0.00163 0.00216 0.00050
F25 -0.01213 0.02269 -0.00770
F26 0.00019 0.00109 0.00047
F27 -0.00018 0.00019 0.00062
F28 -0.00007 0.00021 0.00076
Ni1 -0.00010 0.00104 -0.00220
Ni2 0.00126 0.00037 -0.00282
Ni3 0.00115 -0.00324 -0.00207
Ni4 -0.00026 -0.00042 -0.00158
Ni5 -0.00318 0.04229 0.02525
Ni6 -0.02528 0.02361 0.02576
Ni7 0.00030 0.00032 -0.00237
Ni8 -0.00016 0.00028 -0.00223
Fe1 0.00035 0.00025 -0.00299
Fe2 -0.00007 -0.00005 -0.00183
Fe3 0.00057 0.00672 0.00682
Fe4 0.00007 -0.00111 0.00422
Fe5 -0.00064 0.00001 -0.00087
Fe6 0.00006 -0.00038 -0.00201
Fe7 -0.00087 -0.00079 -0.00275
Fe8 -0.00010 0.00003 -0.00128
Fe9 0.00168 -0.00064 -0.00176
Fe10 0.00180 0.00107 0.00043
O1 0.00017 -0.00001 0.00311
O2 -0.00185 -0.00098 0.00174
O3 -0.00055 0.00035 0.00349
O4 -0.00206 0.00113 0.00229

F16 moved by 0.00649 -0.01352 0.00001; energy -116547.076339
F1 -0.00002 0.00497 0.00020
F2 -0.00862 -0.00660 0.00403
F3 0.00060 -0.00113 -0.00066
F4 0.00009 0.00015 -0.00094
F5 0.00086 0.00016 -0.00025
F6 -0.00456 0.00315 -0.00374
F7 0.00156 0.00208 0.00290
F8 0.00001 0.00047 -0.00076
F9 0.00050 -0.00031 -0.00086
F10 0.01121 -0.00013 -0.01029
F11 0.01171 0.00207 0.00458
F12 -0.00043 -0.00071 0.00065
F13 -0.00036 0.00040 -0.00068
F14 -0.00027 0.00099 -0.00120
F15 -0.00467 -0.00621 -0.00578
F16 -0.04153 0.10463 0.06253
F17 0.00053 0.00003 0.00033
F18 0.00043 -0.00005 -0.00067
F19 0.00023 -0.00057 -0.00059
F20 0.00046 -0.00382 0.00622
F21 0.00295 -0.00105 -0.00285
F22 -0.00064 -0.00008 -0.00070
F23 0.00042 -0.00029 -0.00083
F24 -0.00171 -0.00344 -0.00036
F25 0.01129 -0.02338 0.00715
F26 -0.00004 0.00125 -0.00070
F27 -0.00077 0.00060 -0.00103
F28 -0.00041 -0.00052 -0.00074
Ni1 -0.00012 0.00128 -0.00043
Ni2 0.00132 0.00048 -0.00119
Ni3 -0.00129 0.00351 0.00188
Ni4 -0.00016 -0.00049 0.00140
Ni5 0.00270 -0.04679 -0.02738
Ni6 0.02361 -0.02229 -0.02351
Ni7 0.00039 0.00014 -0.00046
Ni8 -0.00038 0.00044 0.00088
Fe1 0.00029 0.00013 0.00017
Fe2 0.00042 -0.00021 0.00173
Fe3 -0.00094 -0.00668 -0.00756
Fe4 -0.00114 0.00229 -0.00536
Fe5 0.00065 -0.00357 0.00200
Fe6 -0.00045 -0.00009 0.00132
Fe7 -0.00068 -0.00106 -0.00068
Fe8 0.00058 -0.00052 0.00199
Fe9 0.00322 0.00182 -0.00152
Fe10 -0.00240 -0.00098 -0.00033
O1 0.00032 0.00006 0.00090
O2 -0.00197 -0.00140 -0.00094
O3 -0.00045 0.00020 0.00132
O4 -0.00235 0.00113 0.00080

F16 moved by -0.00111 -0.00084 0.01493; energy -116547.076344
F1 -0.00711 -0.00783 0.00990
F2 0.00269 -0.00438 -0.00897
F3 0.00073 -0.00129 0.00125
F4 -0.00132 0.00094 0.00229
F5 -0.00019 0.00066 0.00269
F6 0.00595 0.00295 0.00651
F7 0.00304 0.00076 0.00224
F8 0.00115 -0.00026 0.00236
F9 -0.00068 0.00041 0.00238
F10 -0.00936 0.00699 0.00809
F11 -0.01098 0.00026 -0.01099
F12 -0.00010 -0.00093 0.00280
F13 0.00080 -0.00029 0.00250
F14 0.00063 -0.00057 0.00248
F15 0.00344 0.00751 0.00715
F16 0.06521 -0.03487 -0.10945
F17 0.00065 0.00005 0.00223
F18 -0.00087 0.00072 0.00245
F19 -0.00100 0.00045 0.00257
F20 0.00180 -0.00694 0.00732
F21 -0.00256 0.00216 0.00042
F22 0.00048 -0.00077 0.00239
F23 -0.00062 0.00040 0.00230
F24 0.00011 -0.00039 -0.00427
F25 -0.00379 0.00587 -0.01093
F26 0.00039 0.00098 0.00156
F27 0.00037 -0.00016 0.00217
F28 0.00105 -0.00041 0.00239
Ni1 -0.00011 0.00114 -0.00397
Ni2 0.00123 0.00045 -0.00454
Ni3 0.00065 0.00018 -0.00401
Ni4 -0.00035 -0.00034 -0.00433
Ni5 -0.00074 0.02144 0.03483
Ni6 -0.02077 0.01260 0.03691
Ni7 0.00029 0.00027 -0.00399
Ni8 0.00003 0.00013 -0.00510
Fe1 0.00041 0.00036 -0.00589
Fe2 -0.00037 0.00015 -0.00480
Fe3 -0.02201 -0.00992 0.02940
Fe4 -0.00152 0.00191 0.01028
Fe5 -0.00104 -0.00193 -0.00371
Fe6 0.00049 -0.00064 -0.00504
Fe7 -0.00113 -0.00074 -0.00440
Fe8 -0.00027 0.00012 -0.00449
Fe9 0.00160 0.00148 -0.00599
Fe10 -0.00177 0.00065 -0.00356
O1 0.00007 0.00002 0.00512
O2 -0.00190 -0.00118 0.00337
O3 -0.00069 0.00042 0.00544
O4 -0.00206 0.00147 0.00455

F16 moved by 0.00111 0.00084 -0.01493; energy -116547.076336
F1 0.00792 0.00695 -0.00799
F2 -0.00311 0.00405 0.00920
F3 0.00049 -0.00118 -0.00174
F4 0.00077 -0.00022 -0.00246
F5 0.00128 -0.00045 -0.00196
F6 -0.00613 -0.00291 -0.00652
F7 -0.00127 0.00289 -0.00142
F8 -0.00053 0.00083 -0.00224
F9 0.00107 -0.00069 -0.00238
F10 0.01000 -0.00708 -0.00873
F11 0.01107 -0.00071 0.01059
F12 -0.00059 -0.00059 -0.00036
F13 -0.00093 0.00075 -0.00222
F14 -0.00075 0.00145 -0.00236
F15 -0.00420 -0.00882 -0.00627
F16 -0.06444 0.03420 0.10948
F17 0.00044 0.00014 -0.00057
F18 0.00106 -0.00040 -0.00216
F19 0.00112 -0.00073 -0.00241
F20 -0.00151 0.00696 -0.00687
F21 0.00310 -0.00213 -0.00051
F22 -0.00118 0.00026 -0.00217
F23 0.00094 -0.00062 -0.00235
F24 -0.00014 -0.00084 0.00460
F25 0.00292 -0.00654 0.01019
F26 -0.00023 0.00135 -0.00179
F27 -0.00133 0.00094 -0.00258
F28 -0.00155 0.00009 -0.00239
Ni1 -0.00012 0.00118 0.00133
Ni2 0.00136 0.00040 0.00053
Ni3 -0.00078 0.00007 0.00383
Ni4 -0.00007 -0.00057 0.00415
Ni5 0.00051 -0.02295 -0.03480
Ni6 0.01923 -0.01120 -0.03533
Ni7 0.00040 0.00019 0.00115
Ni8 -0.00058 0.00059 0.00375
Fe1 0.00024 0.00003 0.00307
Fe2 0.00072 -0.00041 0.00471
Fe3 0.02335 0.01075 -0.03072
Fe4 0.00055 -0.00066 -0.01124
Fe5 0.00105 -0.00166 0.00484
Fe6 -0.00088 0.00016 0.00435
Fe7 -0.00039 -0.00113 0.00098
Fe8 0.00076 -0.00061 0.00521
Fe9 0.00328 -0.00026 0.00271
Fe10 0.00123 -0.00059 0.00362
O1 0.00040 0.00003 -0.00109
O2 -0.00194 -0.00119 -0.00260
O3 -0.00030 0.00012 -0.00063
O4 -0.00235 0.00081 -0.00148

F17 moved by 0.01500 -0.00005 -0.00004; energy -116547.076228
F1 0.00031 -0.00161 0.00238
F2 -0.00017 -0.00013 0.00022
F3 0.00372 0.00448 0.00064
F4 0.00042 0.00020 -0.00068
F5 0.00051 0.00013 0.00048
F6 0.00001 0.00005 0.00016
F7 0.00028 0.00118 0.00047
F8 -0.00005 0.00032 0.00010
F9 0.00018 -0.00013 0.00012
F10 0.00014 0.00009 -0.00008
F11 0.00019 -0.00017 0.00008
F12 0.00623 0.00539 0.00909
F13 -0.00001 0.00025 0.00026
F14 -0.00002 0.00040 0.00017
F15 -0.00044 -0.00063 -0.00084
F16 -0.00005 0.00007 0.00047
F17 -0.12749 0.03700 -0.02061
F18 -0.00021 -0.00040 0.00052
F19 0.00001 -0.00011 0.00019
F20 0.00022 -0.00011 0.00043
F21 0.00198 0.00222 0.00254
F22 -0.00024 -0.00021 0.00015
F23 0.00011 -0.00008 0.00011
F24 -0.00004 -0.00058 0.00022
F25 -0.00055 -0.00044 -0.00024
F26 -0.00628 0.00041 0.00076
F27 -0.00047 0.00033 -0.00008
F28 -0.00019 -0.00018 0.00012
Ni1 -0.00289 0.00120 -0.00055
Ni2 0.01143 0.00046 -0.00160
Ni3 -0.00005 0.00012 -0.00032
Ni4 0.00054 0.00124 0.00050
Ni5 -0.00013 -0.00017 -0.00004
Ni6 0.00138 0.00012 -0.00042
Ni7 0.01891 0.00553 -0.01081
Ni8 -0.00007 0.00028 -0.00100
Fe1 -0.00295 -0.00015 -0.00163
Fe2 0.00014 -0.00012 -0.00029
Fe3 -0.00012 0.00015 -0.00069
Fe4 -0.00077 0.00001 -0.00033
Fe5 -0.00339 -0.00231 0.00252
Fe6 -0.00031 -0.00023 -0.00059
Fe7 0.04916 -0.03165 0.02656
Fe8 0.00022 -0.00022 0.00012
Fe9 0.00811 0.00244 0.00193
Fe10 -0.00026 0.00001 -0.00019
O1 0.00467 0.00101 0.00209
O2 0.03454 0.00073 -0.00088
O3 0.00346 -0.00743 -0.00699
O4 0.00029 -0.01875 -0.00459

F17 moved by -0.01500 0.00005 0.00004; energy -116547.076216
F1 0.00078 0.00089 -0.00075
F2 -0.00030 -0.00023 0.00005
F3 -0.00252 -0.00699 -0.00113
F4 -0.00096 0.00051 0.00050
F5 0.00059 0.00008 0.00024
F6 -0.00006 0.00010 -0.00007
F7 0.00140 0.00250 0.00029
F8 0.00066 0.00025 0.00002
F9 0.00021 -0.00016 -0.00013
F10 0.00021 0.00004 -0.00031
F11 -0.00013 -0.00029 -0.00040
F12 -0.00688 -0.00676 -0.00648
F13 -0.00012 0.00021 0.00002
F14 -0.00011 0.00047 -0.00007
F15 -0.00036 -0.00090 0.00157
F16 0.00020 0.00012 0.00028
F17 0.12764 -0.03318 0.01855
F18 0.00040 0.00071 -0.00022
F19 0.00010 -0.00017 -0.00003
F20 0.00013 -0.00005 0.00020
F21 -0.00138 -0.00224 -0.00265
F22 -0.00047 -0.00031 0.00007
F23 0.00021 -0.00014 -0.00015
F24 0.00005 -0.00063 -0.00001
F25 -0.00031 -0.00028 -0.00041
F26 0.00642 0.00197 -0.00103
F27 -0.00049 0.00045 -0.00033
F28 -0.00029 -0.00013 -0.00012
Ni1 0.00259 0.00106 -0.00212
Ni2 -0.00880 0.00038 -0.00243
Ni3 -0.00007 0.00014 0.00013
Ni4 -0.00094 -0.00215 -0.00066
Ni5 -0.00011 -0.00022 0.00046
Ni6 -0.00088 -0.00018 0.00036
Ni7 -0.02021 -0.00614 0.00947
Ni8 -0.00047 0.00044 -0.00034
Fe1 0.00359 0.00051 -0.00120
Fe2 0.00021 -0.00014 0.00021
Fe3 0.00007 0.00008 -0.00026
Fe4 -0.00020 0.00124 -0.00078
Fe5 0.00344 -0.00120 -0.00134
Fe6 -0.00007 -0.00025 -0.00009
Fe7 -0.04700 0.02696 -0.02749
Fe8 0.00027 -0.00027 0.00061
Fe9 -0.00368 -0.00100 -0.00556
Fe10 -0.00033 0.00005 0.00030
O1 -0.00422 -0.00107 0.00204
O2 -0.03882 -0.00309 0.00157
O3 -0.00438 0.00806 0.01186
O4 -0.00462 0.02097 0.00768

F17 moved by -0.00649 0.01352 -0.00001; energy -116547.076239
F1 -0.00027 0.00064 -0.00040
F2 -0.00025 -0.00028 0.00007
F3 0.00455 0.00410 -0.00102
F4 -0.00045 0.00120 0.00025
F5 0.00058 0.00008 0.00026
F6 -0.00006 0.00009 -0.00004
F7 0.00158 0.00336 -0.00055
F8 0.00032 0.00043 -0.00003
F9 0.00021 -0.00016 -0.00010
F10 0.00020 0.00004 -0.00029
F11 -0.00001 -0.00013 -0.00037
F12 0.00205 -0.00699 0.00045
F13 -0.00009 0.00023 0.00003
F14 -0.00010 0.00047 -0.00004
F15 -0.00039 -0.00106 0.00155
F16 0.00012 0.00016 0.00029
F17 0.08535 -0.09768 0.01829
F18 -0.00022 -0.00007 -0.00006
F19 0.00009 -0.00016 0.00000
F20 0.00014 -0.00006 0.00022
F21 -0.00017 -0.00244 -0.00038
F22 -0.00010 -0.00052 0.00025
F23 0.00020 -0.00013 -0.00014
F24 0.00004 -0.00062 0.00001
F25 -0.00041 -0.00045 -0.00038
F26 0.00209 0.00928 -0.00773
F27 -0.00049 0.00042 -0.00029
F28 -0.00029 -0.00014 -0.00010
Ni1 0.00170 -0.00093 -0.00226
Ni2 -0.00206 0.02091 0.00827
Ni3 -0.00007 0.00014 0.00008
Ni4 0.00088 -0.00344 0.00091
Ni5 -0.00010 -0.00019 0.00042
Ni6 -0.00033 -0.00059 -0.00035
Ni7 -0.00415 0.00903 -0.00139
Ni8 -0.00041 0.00042 -0.00042
Fe1 0.00168 0.00165 -0.00171
Fe2 0.00020 -0.00014 0.00016
Fe3 0.00004 0.00005 -0.00030
Fe4 -0.00069 0.00156 -0.00014
Fe5 0.00125 -0.00422 -0.00195
Fe6 -0.00016 -0.00026 -0.00008
Fe7 -0.04579 0.02612 -0.02700
Fe8 0.00027 -0.00026 0.00057
Fe9 -0.00097 0.00392 -0.00804
Fe10 -0.00032 0.00005 0.00025
O1 -0.00074 0.00481 0.00156
O2 -0.01867 -0.00699 0.00488
O3 -0.00893 0.00032 0.01147
O4 -0.01689 0.03847 0.00531

F17 moved by 0.00649 -0.01352 0.00001; energy -116547.076240
F1 0.00133 -0.00139 0.00204
F2 -0.00022 -0.00008 0.00020
F3 -0.00331 -0.00654 0.00052
F4 -0.00009 -0.00049 -0.00042
F5 0.00051 0.00013 0.00047
F6 0.00000 0.00006 0.00014
F7 0.00014 0.00034 0.00129
F8 0.00029 0.00014 0.00015
F9 0.00018 -0.00013 0.00009
F10 0.00014 0.00009 -0.00010
F11 0.00007 -0.00033 0.00006
F12 -0.00279 0.00545 0.00195
F13 -0.00004 0.00023 0.00025
F14 -0.00002 0.00040 0.00015
F15 -0.00041 -0.00045 -0.00082
F16 0.00003 0.00003 0.00046
F17 -0.08783 0.09700 -0.02005
F18 0.00040 0.00038 0.00036
F19 0.00002 -0.00012 0.00015
F20 0.00021 -0.00011 0.00041
F21 0.00077 0.00245 0.00035
F22 -0.00060 0.00001 -0.00003
F23 0.00013 -0.00009 0.00010
F24 -0.00003 -0.00059 0.00020
F25 -0.00045 -0.00027 -0.00026
F26 -0.00206 -0.00702 0.00766
F27 -0.00047 0.00036 -0.00011
F28 -0.00019 -0.00018 0.00010
Ni1 -0.00189 0.00333 -0.00041
Ni2 0.00477 -0.01785 -0.01090
Ni3 -0.00005 0.00013 -0.00027
Ni4 -0.00129 0.00255 -0.00109
Ni5 -0.00014 -0.00020 0.00000
Ni6 0.00084 0.00053 0.00029
Ni7 0.00487 -0.00859 -0.00146
Ni8 -0.00013 0.00030 -0.00092
Fe1 -0.00104 -0.00129 -0.00109
Fe2 0.00014 -0.00012 -0.00025
Fe3 -0.00009 0.00018 -0.00066
Fe4 -0.00030 -0.00030 -0.00097
Fe5 -0.00129 0.00055 0.00310
Fe6 -0.00022 -0.00022 -0.00060
Fe7 0.04834 -0.02993 0.02600
Fe8 0.00023 -0.00022 0.00016
Fe9 0.00535 -0.00234 0.00423
Fe10 -0.00027 0.00002 -0.00014
O1 0.00132 -0.00470 0.00256
O2 0.01492 0.00459 -0.00407
O3 0.00788 0.00011 -0.00658
O4 0.01231 -0.03579 -0.00229

F17 moved by -0.00111 -0.00084 0.01493; energy -116547.076520
F1 0.00218 -0.00092 0.00125
F2 -0.00071 0.00007 0.00158
F3 0.00070 -0.00268 -0.00652
F4 -0.00119 0.00086 0.00200
F5 0.00002 0.00045 0.00185
F6 0.00049 -0.00023 0.00147
F7 0.00014 -0.00150 0.00126
F8 0.00091 0.00000 0.00138
F9 -0.00036 0.00021 0.00148
F10 -0.00033 0.00038 0.00123
F11 0.00057 -0.00043 0.00135
F12 0.00545 0.00237 0.00465
F13 0.00045 -0.00011 0.00161
F14 0.00047 0.00010 0.00153
F15 -0.00259 0.00061 0.00174
F16 -0.00041 0.00043 0.00176
F17 -0.01110 0.01431 -0.08918
F18 -0.00028 0.00044 0.00132
F19 -0.00044 0.00017 0.00154
F20 0.00071 -0.00043 0.00177
F21 0.00466 0.00375 0.00421
F22 0.00013 -0.00060 0.00145
F23 -0.00031 0.00020 0.00143
F24 -0.00052 -0.00025 0.00157
F25 -0.00004 -0.00072 0.00106
F26 0.00079 -0.00642 0.00450
F27 0.00006 0.00008 0.00128
F28 0.00029 -0.00048 0.00147
Ni1 -0.00065 0.00162 0.00914
Ni2 0.00189 0.01624 0.02590
Ni3 0.00015 0.00001 -0.00289
Ni4 -0.00173 -0.00088 -0.00299
Ni5 -0.00036 -0.00004 -0.00261
Ni6 0.00095 -0.00088 -0.00337
Ni7 -0.01787 -0.01040 0.02952
Ni8 -0.00009 0.00022 -0.00337
Fe1 0.00076 0.00154 -0.00406
Fe2 -0.00019 0.00006 -0.00306
Fe3 -0.00047 0.00036 -0.00345
Fe4 0.00023 0.00064 -0.00349
Fe5 -0.00187 -0.00086 0.00902
Fe6 0.00040 -0.00058 -0.00331
Fe7 0.03354 -0.02144 0.02372
Fe8 -0.00010 -0.00001 -0.00265
Fe9 -0.00297 0.00429 0.00656
Fe10 0.00012 -0.00024 -0.00294
O1 0.00016 -0.00067 -0.00275
O2 0.00051 0.00207 -0.01354
O3 -0.01015 0.00770 0.01152
O4 -0.00202 -0.00834 -0.01300

F17 moved by 0.00111 0.00084 -0.01493; energy -116547.076503
F1 -0.00114 0.00018 0.00044
F2 0.00023 -0.00044 -0.00132
F3 0.00054 0.00020 0.00605
F4 0.00063 -0.00013 -0.00217
F5 0.00109 -0.00025 -0.00115
F6 -0.00054 0.00038 -0.00138
F7 0.00157 0.00529 -0.00051
F8 -0.00030 0.00057 -0.00127
F9 0.00075 -0.00049 -0.00150
F10 0.00068 -0.00024 -0.00163
F11 -0.00052 -0.00003 -0.00167
F12 -0.00601 -0.00385 -0.00213
F13 -0.00056 0.00058 -0.00134
F14 -0.00060 0.00078 -0.00143
F15 0.00185 -0.00215 -0.00107
F16 0.00056 -0.00025 -0.00102
F17 0.01326 -0.01407 0.08968
F18 0.00047 -0.00011 -0.00105
F19 0.00055 -0.00046 -0.00138
F20 -0.00037 0.00027 -0.00116
F21 -0.00421 -0.00384 -0.00439
F22 -0.00083 0.00010 -0.00124
F23 0.00064 -0.00042 -0.00151
F24 0.00053 -0.00097 -0.00137
F25 -0.00082 0.00000 -0.00173
F26 -0.00060 0.00855 -0.00457
F27 -0.00102 0.00069 -0.00170
F28 -0.00080 0.00017 -0.00149
Ni1 0.00042 0.00071 -0.01173
Ni2 0.00072 -0.01450 -0.02948
Ni3 -0.00027 0.00026 0.00272
Ni4 0.00128 -0.00005 0.00283
Ni5 0.00012 -0.00035 0.00305
Ni6 -0.00045 0.00085 0.00335
Ni7 0.01707 0.01008 -0.03141
Ni8 -0.00046 0.00051 0.00207
Fe1 -0.00010 -0.00113 0.00127
Fe2 0.00054 -0.00033 0.00300
Fe3 0.00042 -0.00012 0.00252
Fe4 -0.00123 0.00060 0.00241
Fe5 0.00192 -0.00276 -0.00809
Fe6 -0.00079 0.00011 0.00265
Fe7 -0.03427 0.01915 -0.02733
Fe8 0.00060 -0.00048 0.00340
Fe9 0.00758 -0.00285 -0.01032
Fe10 -0.00071 0.00031 0.00307
O1 0.00032 0.00070 0.00668
O2 -0.00430 -0.00446 0.01446
O3 0.00889 -0.00697 -0.00641
O4 -0.00235 0.01069 0.01625

F18 moved by 0.01500 -0.00005 -0.00004; energy -116547.076384
F1 0.00018 -0.00017 -0.00016
F2 0.00013 -0.00040 -0.00085
F3 0.00142 -0.00114 -0.00111
F4 0.00259 0.01239 0.00551
F5 0.00112 0.00006 -0.00081
F6 -0.00036 0.00028 -0.00091
F7 0.00126 0.00151 -0.00065
F8 0.00226 -0.01129 0.00380
F9 0.00034 -0.00052 0.00199
F10 0.00050 -0.00014 -0.00115
F11 -0.00034 -0.00001 -0.00115
F12 -0.00269 0.00086 -0.00099
F13 -0.00488 -0.00098 -0.00024
F14 -0.00056 0.00058 -0.00088
F15 -0.00075 -0.00053 -0.00061
F16 0.00041 -0.00012 -0.00058
F17 0.00025 -0.00040 0.00041
F18 -0.10611 -0.00709 0.05933
F19 0.00009 -0.00049 -0.00084
F20 -0.00019 0.00014 -0.00067
F21 0.00068 -0.00030 -0.00101
F22 0.02580 -0.00082 0.00740
F23 0.00178 -0.00224 -0.00276
F24 0.00036 -0.00084 -0.00088
F25 -0.00077 -0.00014 -0.00128
F26 0.00198 0.00263 0.00532
F27 0.00261 0.00650 -0.00743
F28 -0.00049 0.00013 -0.00092
Ni1 -0.00055 0.00028 -0.00183
Ni2 0.00208 0.00259 -0.00161
Ni3 -0.00018 0.00025 0.00182
Ni4 0.01130 -0.00071 -0.00754
Ni5 0.00003 -0.00028 0.00209
Ni6 0.00013 0.00007 0.00184
Ni7 -0.00211 -0.00081 -0.00164
Ni8 0.02465 -0.00802 -0.01879
Fe1 0.03942 0.02266 -0.02646
Fe2 0.00000 -0.00127 0.00067
Fe3 0.00026 -0.00005 0.00153
Fe4 -0.00076 0.00080 0.00142
Fe5 0.00001 -0.00177 0.00261
Fe6 -0.00228 -0.00066 -0.00464
Fe7 0.00222 -0.00161 -0.00015
Fe8 0.00242 -0.00048 0.00260
Fe9 0.00251 0.00083 0.00025
Fe10 -0.00067 0.00023 0.00202
O1 0.00094 -0.01135 -0.01448
O2 -0.00159 -0.00074 -0.00081
O3 -0.00134 0.00179 0.00320
O4 -0.00310 0.00079 -0.00005

F18 moved by -0.01500 0.00005 0.00004; energy -116547.076386
F1 0.00088 -0.00057 0.00182
F2 -0.00060 0.00005 0.00112
F3 -0.00019 -0.00134 0.00062
F4 -0.00307 -0.01168 -0.00578
F5 -0.00002 0.00014 0.00155
F6 0.00031 -0.00013 0.00101
F7 0.00045 0.00218 0.00143
F8 -0.00169 0.01192 -0.00376
F9 0.00005 0.00022 -0.00197
F10 -0.00016 0.00028 0.00076
F11 0.00041 -0.00045 0.00084
F12 0.00199 -0.00239 0.00343
F13 0.00475 0.00139 0.00045
F14 0.00043 0.00028 0.00100
F15 -0.00005 -0.00098 0.00136
F16 -0.00026 0.00031 0.00134
F17 0.00086 0.00058 0.00127
F18 0.10527 0.00405 -0.05884
F19 0.00002 0.00021 0.00099
F20 0.00054 -0.00031 0.00129
F21 -0.00008 0.00031 0.00097
F22 -0.02666 0.00026 -0.00706
F23 -0.00143 0.00207 0.00279
F24 -0.00036 -0.00037 0.00109
F25 -0.00009 -0.00058 0.00064
F26 -0.00181 -0.00033 -0.00557
F27 -0.00353 -0.00577 0.00713
F28 0.00001 -0.00044 0.00093
Ni1 0.00035 0.00204 -0.00081
Ni2 0.00049 -0.00176 -0.00241
Ni3 0.00006 0.00002 -0.00202
Ni4 -0.01169 -0.00012 0.00750
Ni5 -0.00027 -0.00010 -0.00168
Ni6 0.00039 -0.00013 -0.00190
Ni7 0.00282 0.00130 -0.00115
Ni8 -0.02699 0.01001 0.01938
Fe1 -0.03589 -0.02040 0.02150
Fe2 0.00037 0.00100 -0.00076
Fe3 -0.00031 0.00029 -0.00249
Fe4 -0.00022 0.00044 -0.00254
Fe5 0.00001 -0.00182 -0.00149
Fe6 0.00191 0.00029 0.00393
Fe7 -0.00378 -0.00025 -0.00331
Fe8 -0.00194 -0.00002 -0.00188
Fe9 0.00238 0.00037 -0.00353
Fe10 0.00008 -0.00017 -0.00192
O1 -0.00057 0.01135 0.01844
O2 -0.00225 -0.00164 0.00160
O3 0.00040 -0.00108 0.00151
O4 -0.00132 0.00149 0.00313

F18 moved by -0.00649 0.01352 -0.00001; energy -116547.076475
F1 0.00084 -0.00057 0.00175
F2 -0.00059 0.00003 0.00106
F3 0.00043 -0.00057 0.00060
F4 0.00758 0.00864 -0.00285
F5 0.00029 0.00060 0.00149
F6 0.00029 -0.00013 0.00095
F7 0.00047 0.00217 0.00137
F8 -0.01103 0.02229 -0.00674
F9 -0.00035 -0.00022 -0.00214
F10 -0.00015 0.00026 0.00072
F11 0.00039 -0.00044 0.00079
F12 -0.00059 0.00130 -0.00378
F13 0.00435 0.00572 0.00744
F14 0.00031 0.00035 0.00092
F15 -0.00005 -0.00096 0.00132
F16 -0.00024 0.00030 0.00129
F17 0.00019 -0.00016 0.00120
F18 0.04168 -0.08407 -0.05472
F19 -0.00026 -0.00028 0.00096
F20 0.00051 -0.00029 0.00125
F21 -0.00009 0.00028 0.00092
F22 -0.01147 -0.00267 -0.00495
F23 -0.00243 0.00069 0.00285
F24 -0.00033 -0.00038 0.00104
F25 -0.00011 -0.00057 0.00058
F26 0.00199 -0.00015 0.00161
F27 0.00056 -0.00425 0.00021
F28 0.00006 -0.00054 0.00088
Ni1 -0.00133 0.00037 -0.00084
Ni2 0.00276 -0.00174 -0.00246
Ni3 0.00010 0.00008 -0.00192
Ni4 -0.00227 0.02962 0.01974
Ni5 -0.00026 -0.00011 -0.00158
Ni6 0.00038 -0.00013 -0.00180
Ni7 0.00136 0.00063 -0.00322
Ni8 -0.02166 0.02176 0.02114
Fe1 -0.00119 0.00591 0.00373
Fe2 -0.00086 0.00183 -0.00222
Fe3 -0.00030 0.00028 -0.00239
Fe4 -0.00024 0.00046 -0.00243
Fe5 -0.00008 -0.00195 -0.00135
Fe6 0.00086 -0.00241 0.00353
Fe7 -0.00162 0.00134 -0.00219
Fe8 -0.00080 -0.00098 -0.00008
Fe9 0.00248 0.00051 -0.00339
Fe10 0.00003 -0.00023 -0.00181
O1 -0.00755 -0.00292 0.01489
O2 -0.00163 -0.00177 0.00194
O3 0.00165 0.00164 0.00392
O4 -0.00211 0.00146 0.00272

F18 moved by 0.00649 -0.01352 0.00001; energy -116547.076469
F1 0.00022 -0.00018 -0.00011
F2 0.00013 -0.00038 -0.00078
F3 0.00078 -0.00191 -0.00108
F4 -0.00818 -0.00809 0.00262
F5 0.00081 -0.00039 -0.00076
F6 -0.00034 0.00027 -0.00086
F7 0.00122 0.00153 -0.00060
F8 0.01164 -0.02169 0.00694
F9 0.00075 -0.00005 0.00216
F10 0.00049 -0.00012 -0.00110
F11 -0.00032 -0.00002 -0.00110
F12 -0.00001 -0.00283 0.00624
F13 -0.00443 -0.00525 -0.00706
F14 -0.00042 0.00049 -0.00081
F15 -0.00075 -0.00056 -0.00058
F16 0.00039 -0.00011 -0.00054
F17 0.00091 0.00037 0.00046
F18 -0.03889 0.08655 0.05487
F19 0.00037 0.00001 -0.00084
F20 -0.00017 0.00013 -0.00062
F21 0.00067 -0.00027 -0.00098
F22 0.01059 0.00216 0.00504
F23 0.00272 -0.00096 -0.00279
F24 0.00034 -0.00083 -0.00082
F25 -0.00075 -0.00014 -0.00121
F26 -0.00186 0.00254 -0.00182
F27 -0.00148 0.00506 -0.00069
F28 -0.00051 0.00023 -0.00087
Ni1 0.00115 0.00195 -0.00179
Ni2 -0.00023 0.00255 -0.00153
Ni3 -0.00023 0.00019 0.00174
Ni4 0.00160 -0.03389 -0.02189
Ni5 0.00002 -0.00028 0.00199
Ni6 0.00013 0.00008 0.00174
Ni7 -0.00065 -0.00012 0.00041
Ni8 0.01921 -0.01979 -0.02052
Fe1 0.00151 -0.00587 -0.00615
Fe2 0.00121 -0.00208 0.00214
Fe3 0.00025 -0.00004 0.00143
Fe4 -0.00074 0.00078 0.00131
Fe5 0.00011 -0.00164 0.00247
Fe6 -0.00136 0.00184 -0.00423
Fe7 0.00007 -0.00323 -0.00127
Fe8 0.00130 0.00047 0.00080
Fe9 0.00241 0.00071 0.00012
Fe10 -0.00062 0.00030 0.00191
O1 0.00809 0.00331 -0.01091
O2 -0.00222 -0.00061 -0.00118
O3 -0.00265 -0.00096 0.00070
O4 -0.00229 0.00082 0.00036

F18 moved by -0.00111 -0.00084 0.01493; energy -116547.076337
F1 0.00134 -0.00088 0.00315
F2 -0.00110 0.00037 0.00251
F3 0.00024 -0.00109 0.00185
F4 0.00372 -0.00487 -0.01052
F5 -0.00025 0.00054 0.00298
F6 0.00080 -0.00042 0.00236
F7 -0.00013 0.00268 0.00290
F8 -0.00305 0.00591 -0.01056
F9 0.00236 -0.00138 0.00155
F10 -0.00065 0.00057 0.00212
F11 0.00094 -0.00076 0.00223
F12 0.00021 -0.00430 0.00564
F13 0.00402 0.00930 0.00807
F14 0.00075 -0.00013 0.00237
F15 0.00046 -0.00129 0.00277
F16 -0.00073 0.00063 0.00270
F17 0.00098 0.00011 0.00208
F18 0.06663 -0.02699 -0.10956
F19 -0.00061 0.00035 0.00241
F20 0.00105 -0.00066 0.00269
F21 -0.00065 0.00071 0.00238
F22 -0.01081 -0.00009 -0.01005
F23 -0.00264 0.00189 0.00042
F24 -0.00085 -0.00003 0.00248
F25 0.00038 -0.00088 0.00200
F26 0.00204 0.00281 0.00222
F27 -0.00768 -0.00704 0.00935
F28 0.00059 -0.00060 0.00232
Ni1 0.00100 0.00099 -0.00286
Ni2 -0.00020 -0.00155 -0.00365
Ni3 0.00032 -0.00011 -0.00466
Ni4 -0.00083 0.01632 0.03323
Ni5 -0.00048 0.00001 -0.00435
Ni6 0.00057 -0.00029 -0.00453
Ni7 0.00186 0.00198 -0.00232
Ni8 -0.01598 0.00983 0.03129
Fe1 -0.02424 -0.01586 0.03061
Fe2 -0.00160 0.00029 -0.00472
Fe3 -0.00072 0.00054 -0.00533
Fe4 0.00018 0.00019 -0.00534
Fe5 -0.00011 -0.00200 -0.00433
Fe6 -0.00162 0.00079 0.01004
Fe7 -0.00288 -0.00024 -0.00576
Fe8 -0.00120 0.00139 -0.00476
Fe9 0.00235 0.00030 -0.00616
Fe10 0.00043 -0.00044 -0.00484
O1 -0.00874 0.01064 0.02046
O2 -0.00239 -0.00166 0.00338
O3 -0.00140 0.00255 -0.00095
O4 -0.00169 0.00188 0.00461

F18 moved by 0.00111 0.00084 -0.01493; energy -116547.076333
F1 -0.00029 0.00014 -0.00149
F2 0.00062 -0.00073 -0.00224
F3 0.00099 -0.00138 -0.00235
F4 -0.00420 0.00553 0.01021
F5 0.00135 -0.00034 -0.00225
F6 -0.00085 0.00056 -0.00226
F7 0.00184 0.00102 -0.00212
F8 0.00365 -0.00529 0.01059
F9 -0.00190 0.00106 -0.00152
F10 0.00099 -0.00044 -0.00251
F11 -0.00087 0.00030 -0.00253
F12 -0.00086 0.00289 -0.00332
F13 -0.00410 -0.00860 -0.00761
F14 -0.00088 0.00100 -0.00225
F15 -0.00126 -0.00022 -0.00203
F16 0.00088 -0.00044 -0.00194
F17 0.00013 0.00008 -0.00039
F18 -0.06648 0.02620 0.10953
F19 0.00072 -0.00063 -0.00225
F20 -0.00070 0.00049 -0.00206
F21 0.00124 -0.00071 -0.00243
F22 0.01004 -0.00045 0.01019
F23 0.00292 -0.00207 -0.00050
F24 0.00085 -0.00118 -0.00227
F25 -0.00124 0.00016 -0.00264
F26 -0.00193 -0.00052 -0.00249
F27 0.00648 0.00766 -0.00947
F28 -0.00108 0.00029 -0.00231
Ni1 -0.00122 0.00133 0.00021
Ni2 0.00279 0.00238 -0.00037
Ni3 -0.00044 0.00038 0.00446
Ni4 0.00040 -0.01819 -0.03372
Ni5 0.00024 -0.00040 0.00475
Ni6 -0.00006 0.00024 0.00447
Ni7 -0.00116 -0.00152 -0.00047
Ni8 0.01369 -0.00790 -0.03123
Fe1 0.02658 0.01704 -0.03393
Fe2 0.00193 -0.00055 0.00463
Fe3 0.00067 -0.00030 0.00436
Fe4 -0.00116 0.00105 0.00422
Fe5 0.00012 -0.00158 0.00546
Fe6 0.00123 -0.00127 -0.01055
Fe7 0.00132 -0.00162 0.00229
Fe8 0.00168 -0.00186 0.00546
Fe9 0.00254 0.00091 0.00288
Fe10 -0.00101 0.00050 0.00494
O1 0.00953 -0.01078 -0.01679
O2 -0.00144 -0.00071 -0.00260
O3 0.00042 -0.00188 0.00573
O4 -0.00272 0.00039 -0.00152

F19 moved by 0.01500 -0.00005 -0.00004; energy -116547.076382
F1 0.00027 -0.00020 0.00001
F2 -0.00021 -0.00037 -0.00058
F3 0.00055 -0.00121 -0.00078
F4 0.00029 0.00042 -0.00080
F5 0.00229 0.00986 0.00417
F6 -0.00508 -0.00113 -0.00015
F7 0.00119 0.00156 -0.00046
F8 -0.00029 0.00024 -0.00113
F9 0.00279 -0.00792 -0.00631
F10 0.00222 -0.00180 -0.00308
F11 -0.00042 -0.00014 -0.00088
F12 -0.00041 -0.00068 0.00066
F13 -0.00633 0.00284 -0.00504
F14 0.00248 -0.01043 0.00427
F15 -0.00073 -0.00057 -0.00043
F16 0.00056 0.00013 -0.00065
F17 0.00053 0.00009 0.00037
F18 0.00012 -0.00027 -0.00051
F19 -0.10643 -0.00220 0.05960
F20 0.00304 0.00655 -0.00665
F21 0.00067 -0.00023 -0.00087
F22 -0.00012 -0.00014 -0.00050
F23 0.00115 0.00001 0.00105
F24 0.00031 -0.00121 0.00271
F25 -0.00047 -0.00012 -0.00099
F26 -0.00004 0.00124 -0.00070
F27 0.00285 0.00121 0.00696
F28 0.02850 -0.00090 0.00862
Ni1 -0.00010 0.00118 -0.00043
Ni2 0.00130 0.00042 -0.00112
Ni3 0.03311 -0.01429 -0.02705
Ni4 -0.00001 -0.00055 0.00132
Ni5 -0.00058 -0.00168 0.00028
Ni6 0.00005 0.00012 0.00147
Ni7 0.00037 0.00021 -0.00048
Ni8 0.00048 0.00299 -0.00122
Fe1 0.00032 0.00011 0.00031
Fe2 0.03638 0.01695 -0.02729
Fe3 0.00230 0.00008 0.00135
Fe4 -0.00069 0.00078 0.00111
Fe5 0.00004 -0.00169 0.00216
Fe6 -0.00349 -0.00105 0.00158
Fe7 -0.00069 -0.00099 -0.00080
Fe8 0.00612 0.00164 -0.00687
Fe9 0.00248 0.00068 -0.00007
Fe10 -0.00233 0.00036 -0.00428
O1 0.00031 0.00010 0.00092
O2 -0.00190 -0.00127 -0.00064
O3 -0.00053 0.00028 0.00129
O4 -0.00223 0.00100 0.00052

F19 moved by -0.01500 0.00005 0.00004; energy -116547.076383
F1 0.00080 -0.00056 0.00162
F2 -0.00020 0.00011 0.00085
F3 0.00067 -0.00127 0.00028
F4 -0.00079 0.00023 0.00050
F5 -0.00108 -0.00961 -0.00340
F6 0.00504 0.00120 0.00013
F7 0.00053 0.00213 0.00126
F8 0.00090 0.00031 0.00122
F9 -0.00240 0.00743 0.00616
F10 -0.00188 0.00200 0.00276
F11 0.00049 -0.00030 0.00056
F12 -0.00026 -0.00080 0.00178
F13 0.00581 -0.00244 0.00529
F14 -0.00260 0.01129 -0.00421
F15 -0.00012 -0.00091 0.00121
F16 -0.00041 0.00005 0.00142
F17 0.00059 0.00008 0.00133
F18 0.00006 0.00042 0.00087
F19 0.10591 -0.00145 -0.06026
F20 -0.00262 -0.00679 0.00735
F21 0.00000 0.00026 0.00078
F22 -0.00061 -0.00047 0.00076
F23 -0.00087 -0.00028 -0.00081
F24 -0.00034 0.00000 -0.00249
F25 -0.00039 -0.00057 0.00040
F26 0.00018 0.00110 0.00046
F27 -0.00377 -0.00039 -0.00735
F28 -0.02878 0.00062 -0.00843
Ni1 -0.00009 0.00116 -0.00222
Ni2 0.00125 0.00042 -0.00290
Ni3 -0.03546 0.01610 0.02941
Ni4 -0.00042 -0.00033 -0.00147
Ni5 0.00037 0.00128 0.00013
Ni6 0.00047 -0.00017 -0.00153
Ni7 0.00035 0.00025 -0.00228
Ni8 -0.00092 -0.00228 -0.00023
Fe1 0.00038 0.00026 -0.00311
Fe2 -0.03317 -0.01565 0.02506
Fe3 -0.00235 0.00015 -0.00228
Fe4 -0.00026 0.00044 -0.00228
Fe5 0.00001 -0.00188 -0.00109
Fe6 0.00307 0.00054 -0.00222
Fe7 -0.00093 -0.00087 -0.00261
Fe8 -0.00563 -0.00172 0.00778
Fe9 0.00241 0.00051 -0.00322
Fe10 0.00173 -0.00011 0.00436
O1 0.00018 0.00008 0.00313
O2 -0.00200 -0.00117 0.00145
O3 -0.00057 0.00040 0.00342
O4 -0.00225 0.00123 0.00264

F19 moved by -0.00649 0.01352 -0.00001; energy -116547.076403
F1 0.00080 -0.00056 0.00160
F2 -0.00047 -0.00030 0.00086
F3 0.00067 -0.00127 0.00027
F4 -0.00041 0.00081 0.00053
F5 0.00837 0.00557 -0.00332
F6 0.00459 0.00577 0.00694
F7 0.00052 0.00212 0.00124
F8 0.00036 0.00053 0.00074
F9 -0.00772 -0.00057 0.00633
F10 -0.00254 0.00037 0.00264
F11 0.00032 -0.00021 0.00053
F12 -0.00025 -0.00080 0.00176
F13 -0.00087 0.00338 -0.00680
F14 -0.01280 0.02489 -0.00830
F15 -0.00012 -0.00091 0.00120
F16 -0.00010 0.00053 0.00139
F17 0.00058 0.00008 0.00132
F18 -0.00023 -0.00006 0.00087
F19 0.04660 -0.09219 -0.05991
F20 0.00153 -0.00493 0.00033
F21 0.00000 0.00025 0.00077
F22 -0.00017 -0.00084 0.00132
F23 0.00012 0.00113 -0.00049
F24 -0.00072 -0.00069 -0.00239
F25 -0.00023 -0.00068 0.00036
F26 0.00017 0.00111 0.00046
F27 0.00437 -0.00332 0.00471
F28 -0.01120 -0.00268 -0.00433
Ni1 -0.00011 0.00117 -0.00221
Ni2 0.00126 0.00042 -0.00288
Ni3 -0.02976 0.02468 0.02900
Ni4 -0.00028 -0.00042 -0.00165
Ni5 -0.00074 0.00200 -0.00136
Ni6 0.00043 -0.00021 -0.00150
Ni7 0.00035 0.00024 -0.00228
Ni8 0.00199 0.00192 -0.00042
Fe1 0.00023 0.00038 -0.00284
Fe2 -0.00190 0.00547 0.00803
Fe3 -0.00106 -0.00075 -0.00056
Fe4 -0.00022 0.00051 -0.00224
Fe5 0.00001 -0.00189 -0.00106
Fe6 0.00069 -0.00351 -0.00223
Fe7 -0.00092 -0.00088 -0.00259
Fe8 0.00046 0.03546 0.02455
Fe9 0.00241 0.00052 -0.00319
Fe10 0.00067 -0.00210 0.00423
O1 0.00019 0.00009 0.00309
O2 -0.00199 -0.00117 0.00142
O3 -0.00062 0.00035 0.00342
O4 -0.00224 0.00123 0.00263

F19 moved by 0.00649 -0.01352 0.00001; energy -116547.076404
F1 0.00027 -0.00021 0.00003
F2 0.00005 0.00001 -0.00057
F3 0.00055 -0.00121 -0.00077
F4 -0.00010 -0.00016 -0.00078
F5 -0.00726 -0.00546 0.00406
F6 -0.00457 -0.00564 -0.00676
F7 0.00117 0.00158 -0.00046
F8 0.00025 0.00004 -0.00064
F9 0.00829 0.00039 -0.00650
F10 0.00283 -0.00028 -0.00296
F11 -0.00025 -0.00024 -0.00085
F12 -0.00042 -0.00068 0.00069
F13 0.00066 -0.00296 0.00704
F14 0.01268 -0.02409 0.00853
F15 -0.00070 -0.00058 -0.00043
F16 0.00025 -0.00033 -0.00062
F17 0.00051 0.00011 0.00034
F18 0.00042 0.00024 -0.00052
F19 -0.04360 0.09410 0.05930
F20 -0.00111 0.00476 0.00020
F21 0.00063 -0.00023 -0.00085
F22 -0.00056 0.00025 -0.00107
F23 0.00014 -0.00143 0.00064
F24 0.00072 -0.00049 0.00262
F25 -0.00063 0.00000 -0.00095
F26 -0.00003 0.00123 -0.00069
F27 -0.00535 0.00430 -0.00506
F28 0.01081 0.00237 0.00431
Ni1 -0.00009 0.00117 -0.00044
Ni2 0.00129 0.00042 -0.00114
Ni3 0.02734 -0.02319 -0.02672
Ni4 -0.00014 -0.00047 0.00149
Ni5 0.00051 -0.00237 0.00177
Ni6 0.00008 0.00016 0.00144
Ni7 0.00037 0.00022 -0.00049
Ni8 -0.00248 -0.00121 -0.00101
Fe1 0.00046 -0.00001 0.00003
Fe2 0.00186 -0.00592 -0.00791
Fe3 0.00103 0.00096 -0.00039
Fe4 -0.00074 0.00071 0.00109
Fe5 0.00006 -0.00171 0.00214
Fe6 -0.00110 0.00302 0.00156
Fe7 -0.00065 -0.00101 -0.00079
Fe8 -0.00027 -0.03910 -0.02587
Fe9 0.00249 0.00069 -0.00008
Fe10 -0.00138 0.00212 -0.00415
O1 0.00027 0.00009 0.00097
O2 -0.00191 -0.00125 -0.00064
O3 -0.00047 0.00031 0.00132
O4 -0.00221 0.00102 0.00051

F19 moved by -0.00111 -0.00084 0.01493; energy -116547.076348
F1 0.00134 -0.00086 0.00318
F2 -0.00098 0.00030 0.00248
F3 0.00079 -0.00133 0.00131
F4 -0.00166 0.00105 0.00248
F5 0.00375 -0.00386 -0.00930
F6 0.00429 0.00982 0.00814
F7 -0.00014 0.00268 0.00294
F8 0.00160 -0.00002 0.00229
F9 -0.00550 0.00468 0.00464
F10 -0.00274 0.00187 0.00018
F11 0.00087 -0.00077 0.00217
F12 -0.00009 -0.00094 0.00286
F13 0.00360 -0.00737 0.01020
F14 -0.00417 0.00915 -0.01096
F15 0.00047 -0.00129 0.00280
F16 -0.00061 0.00048 0.00289
F17 0.00067 0.00005 0.00232
F18 -0.00078 0.00074 0.00250
F19 0.06773 -0.03230 -0.10830
F20 -0.00697 -0.00844 0.00985
F21 -0.00067 0.00071 0.00242
F22 0.00036 -0.00124 0.00222
F23 0.00097 -0.00038 -0.00616
F24 0.00259 -0.00209 0.00189
F25 0.00029 -0.00081 0.00191
F26 0.00039 0.00097 0.00162
F27 0.00653 0.00131 0.00733
F28 -0.01351 0.00035 -0.01194
Ni1 -0.00011 0.00114 -0.00397
Ni2 0.00122 0.00043 -0.00461
Ni3 -0.02480 0.01444 0.04205
Ni4 -0.00026 -0.00039 -0.00444
Ni5 -0.00165 0.00040 -0.00407
Ni6 0.00062 -0.00034 -0.00460
Ni7 0.00029 0.00028 -0.00407
Ni8 -0.00289 0.00131 -0.00420
Fe1 0.00052 0.00029 -0.00607
Fe2 -0.02350 -0.01023 0.03113
Fe3 -0.00165 0.00179 -0.00539
Fe4 0.00025 0.00017 -0.00542
Fe5 -0.00009 -0.00205 -0.00421
Fe6 -0.00004 0.00037 -0.00432
Fe7 -0.00115 -0.00072 -0.00443
Fe8 -0.00106 0.01869 0.02846
Fe9 0.00233 0.00032 -0.00630
Fe10 -0.00161 0.00082 0.01153
O1 0.00006 0.00001 0.00519
O2 -0.00201 -0.00105 0.00349
O3 -0.00069 0.00043 0.00553
O4 -0.00223 0.00145 0.00470

F19 moved by 0.00111 0.00084 -0.01493; energy -116547.076356
F1 -0.00027 0.00012 -0.00153
F2 0.00052 -0.00063 -0.00221
F3 0.00043 -0.00114 -0.00180
F4 0.00113 -0.00035 -0.00270
F5 -0.00252 0.00400 0.01006
F6 -0.00430 -0.00946 -0.00790
F7 0.00185 0.00100 -0.00215
F8 -0.00101 0.00058 -0.00218
F9 0.00606 -0.00512 -0.00486
F10 0.00305 -0.00171 -0.00061
F11 -0.00081 0.00031 -0.00248
F12 -0.00059 -0.00057 -0.00042
F13 -0.00414 0.00809 -0.01033
F14 0.00407 -0.00847 0.01103
F15 -0.00128 -0.00021 -0.00205
F16 0.00076 -0.00030 -0.00213
F17 0.00043 0.00013 -0.00065
F18 0.00097 -0.00048 -0.00220
F19 -0.06654 0.03069 0.10687
F20 0.00711 0.00810 -0.00898
F21 0.00129 -0.00070 -0.00248
F22 -0.00107 0.00072 -0.00197
F23 -0.00080 0.00011 0.00660
F24 -0.00253 0.00084 -0.00165
F25 -0.00115 0.00010 -0.00254
F26 -0.00024 0.00137 -0.00185
F27 -0.00770 -0.00042 -0.00792
F28 0.01342 -0.00063 0.01201
Ni1 -0.00010 0.00119 0.00133
Ni2 0.00135 0.00041 0.00060
Ni3 0.02206 -0.01256 -0.04019
Ni4 -0.00017 -0.00052 0.00427
Ni5 0.00140 -0.00078 0.00449
Ni6 -0.00011 0.00029 0.00454
Ni7 0.00041 0.00018 0.00126
Ni8 0.00256 -0.00065 0.00274
Fe1 0.00013 0.00010 0.00327
Fe2 0.02534 0.01051 -0.03171
Fe3 0.00159 -0.00154 0.00444
Fe4 -0.00122 0.00107 0.00428
Fe5 0.00012 -0.00153 0.00532
Fe6 -0.00032 -0.00093 0.00370
Fe7 -0.00040 -0.00115 0.00102
Fe8 0.00161 -0.01995 -0.02787
Fe9 0.00256 0.00088 0.00302
Fe10 0.00101 -0.00067 -0.01130
O1 0.00042 0.00008 -0.00116
O2 -0.00186 -0.00133 -0.00271
O3 -0.00034 0.00014 -0.00075
O4 -0.00221 0.00082 -0.00159

F20 moved by 0.01500 -0.00005 -0.00004; energy -116547.076400
F1 0.00095 -0.00035 0.00193
F2 0.00277 0.00641 0.00681
F3 0.00067 -0.00127 0.00031
F4 -0.00064 0.00057 0.00081
F5 -0.00340 0.00368 0.00578
F6 0.00204 0.00983 -0.00419
F7 0.00037 0.00206 0.00118
F8 0.00059 0.00008 0.00094
F9 0.00034 0.00021 0.00080
F10 0.00311 -0.01272 -0.00423
F11 0.00182 -0.00202 0.00247
F12 -0.00025 -0.00082 0.00182
F13 0.00029 0.00022 0.00081
F14 0.00083 0.00238 -0.00007
F15 -0.00033 -0.00102 0.00117
F16 -0.00372 -0.00197 0.00160
F17 0.00060 0.00008 0.00137
F18 -0.00027 0.00036 0.00101
F19 0.00283 0.00270 -0.00662
F20 -0.10400 0.00645 -0.05837
F21 0.00010 0.00032 0.00083
F22 -0.00004 -0.00043 0.00097
F23 -0.00047 -0.00034 0.00122
F24 0.02722 -0.00146 -0.00959
F25 -0.00002 -0.00086 -0.00271
F26 0.00019 0.00110 0.00052
F27 -0.00039 0.00009 0.00050
F28 0.00419 -0.00843 0.00887
Ni1 -0.00011 0.00115 -0.00230
Ni2 0.00126 0.00043 -0.00294
Ni3 0.01069 0.00139 0.00420
Ni4 -0.00027 -0.00041 -0.00168
Ni5 -0.00320 -0.00025 0.00442
Ni6 -0.00022 -0.00138 -0.00047
Ni7 0.00032 0.00025 -0.00238
Ni8 0.00002 0.00023 -0.00227
Fe1 0.00035 0.00026 -0.00308
Fe2 -0.00299 -0.00035 -0.00220
Fe3 0.03337 -0.02010 0.03199
Fe4 0.00200 0.00047 -0.00252
Fe5 -0.00001 -0.00184 -0.00116
Fe6 0.00006 -0.00047 -0.00216
Fe7 -0.00089 -0.00086 -0.00269
Fe8 0.00065 0.00170 0.00055
Fe9 0.00227 0.00053 -0.00332
Fe10 0.02578 0.01401 0.02114
O1 0.00017 0.00003 0.00317
O2 -0.00193 -0.00115 0.00151
O3 -0.00058 0.00033 0.00354
O4 -0.00218 0.00125 0.00268

F20 moved by -0.01500 0.00005 0.00004; energy -116547.076391
F1 0.00011 -0.00039 -0.00028
F2 -0.00326 -0.00671 -0.00641
F3 0.00055 -0.00121 -0.00081
F4 0.00009 0.00015 -0.00096
F5 0.00453 -0.00347 -0.00507
F6 -0.00214 -0.00973 0.00426
F7 0.00132 0.00164 -0.00041
F8 0.00002 0.00049 -0.00081
F9 0.00004 -0.00050 -0.00081
F10 -0.00274 0.01284 0.00379
F11 -0.00169 0.00155 -0.00272
F12 -0.00044 -0.00070 0.00063
F13 -0.00041 0.00025 -0.00053
F14 -0.00096 -0.00156 0.00014
F15 -0.00046 -0.00050 -0.00044
F16 0.00392 0.00223 -0.00093
F17 0.00050 0.00011 0.00029
F18 0.00045 -0.00004 -0.00071
F19 -0.00279 -0.00293 0.00677
F20 0.10521 -0.00322 0.05835
F21 0.00047 -0.00032 -0.00087
F22 -0.00066 -0.00008 -0.00074
F23 0.00079 0.00013 -0.00128
F24 -0.02720 0.00030 0.00995
F25 -0.00083 0.00015 0.00209
F26 -0.00004 0.00124 -0.00074
F27 -0.00056 0.00068 -0.00090
F28 -0.00466 0.00828 -0.00905
Ni1 -0.00011 0.00116 -0.00035
Ni2 0.00131 0.00042 -0.00106
Ni3 -0.01087 -0.00146 -0.00418
Ni4 -0.00016 -0.00051 0.00150
Ni5 0.00293 -0.00026 -0.00405
Ni6 0.00068 0.00134 0.00042
Ni7 0.00036 0.00021 -0.00046
Ni8 -0.00057 0.00049 0.00093
Fe1 0.00030 0.00013 0.00026
Fe2 0.00335 0.00007 0.00212
Fe3 -0.03181 0.01870 -0.03065
Fe4 -0.00297 0.00081 0.00140
Fe5 0.00002 -0.00175 0.00229
Fe6 -0.00044 -0.00001 0.00147
Fe7 -0.00062 -0.00101 -0.00072
Fe8 -0.00013 -0.00220 0.00018
Fe9 0.00262 0.00068 0.00004
Fe10 -0.02886 -0.01552 -0.02280
O1 0.00030 0.00003 0.00086
O2 -0.00188 -0.00121 -0.00074
O3 -0.00042 0.00021 0.00128
O4 -0.00221 0.00102 0.00039

F20 moved by -0.00649 0.01352 -0.00001; energy -116547.076277
F1 0.00034 0.00002 -0.00028
F2 -0.00029 -0.00506 -0.00115
F3 0.00055 -0.00121 -0.00083
F4 0.00011 0.00013 -0.00100
F5 0.00064 0.00312 0.00596
F6 0.00827 0.00656 0.00392
F7 0.00122 0.00170 -0.00044
F8 0.00000 0.00047 -0.00084
F9 0.00047 -0.00070 -0.00121
F10 -0.01164 0.02432 0.00876
F11 -0.00216 0.00065 -0.00269
F12 -0.00044 -0.00069 0.00061
F13 -0.00030 0.00066 -0.00064
F14 0.00152 0.00329 -0.00028
F15 -0.00071 -0.00083 -0.00044
F16 0.00486 0.00626 -0.00587
F17 0.00052 0.00010 0.00031
F18 0.00045 -0.00005 -0.00073
F19 0.00482 -0.00337 -0.00414
F20 0.04833 -0.11029 0.07037
F21 0.00065 -0.00043 -0.00085
F22 -0.00065 -0.00006 -0.00076
F23 0.00041 0.00022 -0.00082
F24 -0.01263 -0.00336 0.00528
F25 -0.00107 -0.00051 0.00195
F26 -0.00005 0.00124 -0.00076
F27 -0.00085 0.00039 -0.00096
F28 -0.01051 0.00004 -0.00931
Ni1 -0.00011 0.00116 -0.00031
Ni2 0.00131 0.00042 -0.00103
Ni3 -0.00276 0.04830 -0.02857
Ni4 -0.00015 -0.00050 0.00155
Ni5 0.00081 -0.00211 -0.00459
Ni6 -0.00052 0.00207 0.00183
Ni7 0.00036 0.00022 -0.00042
Ni8 -0.00042 0.00042 0.00108
Fe1 0.00029 0.00012 0.00031
Fe2 0.00138 -0.00319 0.00218
Fe3 -0.03179 0.02469 -0.03389
Fe4 -0.00167 -0.00001 -0.00013
Fe5 0.00005 -0.00166 0.00235
Fe6 -0.00057 0.00005 0.00139
Fe7 -0.00063 -0.00100 -0.00071
Fe8 0.00200 0.00084 0.00019
Fe9 0.00257 0.00060 0.00005
Fe10 0.00221 0.00698 -0.00614
O1 0.00032 0.00002 0.00081
O2 -0.00188 -0.00122 -0.00075
O3 -0.00043 0.00022 0.00124
O4 -0.00222 0.00101 0.00037

F20 moved by 0.00649 -0.01352 0.00001; energy -116547.076291
F1 0.00071 -0.00076 0.00196
F2 -0.00023 0.00467 0.00135
F3 0.00067 -0.00127 0.00034
F4 -0.00067 0.00059 0.00082
F5 0.00040 -0.00289 -0.00523
F6 -0.00825 -0.00633 -0.00384
F7 0.00050 0.00199 0.00124
F8 0.00062 0.00010 0.00095
F9 -0.00007 0.00042 0.00121
F10 0.01189 -0.02414 -0.00906
F11 0.00226 -0.00114 0.00242
F12 -0.00025 -0.00083 0.00183
F13 0.00018 -0.00021 0.00093
F14 -0.00158 -0.00234 0.00033
F15 -0.00009 -0.00067 0.00119
F16 -0.00480 -0.00609 0.00674
F17 0.00059 0.00008 0.00138
F18 -0.00027 0.00037 0.00102
F19 -0.00472 0.00299 0.00439
F20 -0.05073 0.10684 -0.06980
F21 -0.00005 0.00044 0.00081
F22 -0.00005 -0.00046 0.00098
F23 -0.00009 -0.00043 0.00077
F24 0.01271 0.00216 -0.00516
F25 0.00022 -0.00023 -0.00258
F26 0.00019 0.00110 0.00053
F27 -0.00009 0.00039 0.00056
F28 0.00984 -0.00042 0.00911
Ni1 -0.00011 0.00115 -0.00232
Ni2 0.00127 0.00043 -0.00298
Ni3 0.00289 -0.04377 0.02571
Ni4 -0.00027 -0.00042 -0.00173
Ni5 -0.00095 0.00181 0.00499
Ni6 0.00102 -0.00214 -0.00189
Ni7 0.00033 0.00024 -0.00241
Ni8 -0.00013 0.00030 -0.00243
Fe1 0.00035 0.00026 -0.00313
Fe2 -0.00101 0.00292 -0.00228
Fe3 0.03412 -0.02565 0.03559
Fe4 0.00068 0.00129 -0.00098
Fe5 -0.00004 -0.00193 -0.00123
Fe6 0.00018 -0.00052 -0.00208
Fe7 -0.00090 -0.00086 -0.00272
Fe8 -0.00149 -0.00135 0.00052
Fe9 0.00232 0.00060 -0.00334
Fe10 -0.00258 -0.00671 0.00643
O1 0.00017 0.00003 0.00321
O2 -0.00195 -0.00115 0.00154
O3 -0.00057 0.00032 0.00358
O4 -0.00220 0.00127 0.00272

F20 moved by -0.00111 -0.00084 0.01493; energy -116547.076387
F1 0.00115 -0.00076 0.00321
F2 0.00568 0.00771 0.00695
F3 0.00078 -0.00133 0.00126
F4 -0.00133 0.00094 0.00230
F5 0.00006 0.00572 0.00638
F6 -0.00460 0.00121 -0.00866
F7 -0.00001 0.00261 0.00272
F8 0.00116 -0.00026 0.00237
F9 -0.00061 0.00083 0.00237
F10 0.00536 -0.00684 -0.01061
F11 0.00251 -0.00178 0.00051
F12 -0.00010 -0.00093 0.00282
F13 0.00108 -0.00048 0.00268
F14 -0.00038 -0.00033 -0.00423
F15 0.00027 -0.00116 0.00267
F16 -0.00446 -0.00894 0.00699
F17 0.00066 0.00006 0.00227
F18 -0.00087 0.00073 0.00246
F19 -0.00738 -0.00342 0.00961
F20 -0.05130 0.05528 -0.10703
F21 -0.00057 0.00065 0.00228
F22 0.00048 -0.00078 0.00238
F23 -0.00097 0.00011 0.00207
F24 0.00743 -0.00119 -0.00951
F25 -0.00291 0.00125 0.00162
F26 0.00038 0.00098 0.00157
F27 0.00036 -0.00018 0.00213
F28 0.00886 -0.00480 0.00722
Ni1 -0.00011 0.00114 -0.00391
Ni2 0.00123 0.00044 -0.00454
Ni3 -0.00205 -0.02778 0.03653
Ni4 -0.00035 -0.00035 -0.00434
Ni5 0.00043 -0.00053 0.01091
Ni6 0.00165 -0.00065 -0.00410
Ni7 0.00029 0.00028 -0.00400
Ni8 -0.00008 0.00018 -0.00505
Fe1 0.00041 0.00036 -0.00590
Fe2 -0.00002 0.00057 -0.00413
Fe3 0.02663 -0.01902 0.03748
Fe4 0.00092 -0.00089 -0.00496
Fe5 -0.00013 -0.00201 -0.00417
Fe6 0.00045 -0.00061 -0.00504
Fe7 -0.00113 -0.00073 -0.00435
Fe8 0.00154 -0.00152 -0.00361
Fe9 0.00230 0.00035 -0.00618
Fe10 0.01208 0.00508 0.02393
O1 0.00006 0.00002 0.00512
O2 -0.00199 -0.00106 0.00341
O3 -0.00069 0.00042 0.00545
O4 -0.00222 0.00143 0.00460

F20 moved by 0.00111 0.00084 -0.01493; energy -116547.076379
F1 -0.00009 0.00002 -0.00155
F2 -0.00598 -0.00794 -0.00655
F3 0.00044 -0.00115 -0.00176
F4 0.00078 -0.00023 -0.00248
F5 0.00101 -0.00565 -0.00575
F6 0.00450 -0.00106 0.00873
F7 0.00172 0.00108 -0.00194
F8 -0.00055 0.00082 -0.00225
F9 0.00100 -0.00112 -0.00238
F10 -0.00499 0.00692 0.01016
F11 -0.00244 0.00132 -0.00084
F12 -0.00059 -0.00058 -0.00036
F13 -0.00122 0.00095 -0.00241
F14 0.00028 0.00122 0.00444
F15 -0.00107 -0.00034 -0.00192
F16 0.00456 0.00889 -0.00606
F17 0.00044 0.00013 -0.00060
F18 0.00105 -0.00042 -0.00216
F19 0.00770 0.00329 -0.00972
F20 0.05016 -0.05603 0.10736
F21 0.00116 -0.00064 -0.00233
F22 -0.00118 0.00025 -0.00215
F23 0.00129 -0.00032 -0.00208
F24 -0.00742 -0.00007 0.00965
F25 0.00198 -0.00193 -0.00221
F26 -0.00023 0.00136 -0.00180
F27 -0.00130 0.00097 -0.00253
F28 -0.00959 0.00464 -0.00741
Ni1 -0.00010 0.00117 0.00127
Ni2 0.00134 0.00042 0.00054
Ni3 0.00187 0.03003 -0.03747
Ni4 -0.00007 -0.00057 0.00415
Ni5 -0.00068 0.00018 -0.01034
Ni6 -0.00112 0.00059 0.00404
Ni7 0.00038 0.00019 0.00117
Ni8 -0.00046 0.00054 0.00369
Fe1 0.00024 0.00002 0.00308
Fe2 0.00035 -0.00084 0.00404
Fe3 -0.02468 0.01794 -0.03720
Fe4 -0.00189 0.00213 0.00385
Fe5 0.00014 -0.00158 0.00529
Fe6 -0.00083 0.00012 0.00435
Fe7 -0.00039 -0.00113 0.00093
Fe8 -0.00108 0.00106 0.00431
Fe9 0.00258 0.00085 0.00290
Fe10 -0.01311 -0.00516 -0.02384
O1 0.00040 0.00004 -0.00109
O2 -0.00183 -0.00131 -0.00263
O3 -0.00032 0.00014 -0.00064
O4 -0.00219 0.00083 -0.00152

F21 moved by 0.01500 -0.00005 -0.00004; energy -116547.076526
F1 0.00307 -0.01198 0.00568
F2 0.00021 -0.00091 0.00252
F3 -0.00047 -0.00028 -0.00126
F4 0.00015 0.00014 -0.00107
F5 0.00090 -0.00013 -0.00063
F6 -0.00048 0.00014 -0.00077
F7 0.00440 0.01266 0.00420
F8 -0.00004 0.00051 -0.00093
F9 0.00056 -0.00037 -0.00099
F10 0.00069 0.00006 -0.00136
F11 -0.00469 -0.00102 -0.00030
F12 0.00011 -0.00088 0.00040
F13 -0.00042 0.00045 -0.00084
F14 -0.00041 0.00066 -0.00093
F15 0.02274 -0.00101 0.00644
F16 0.00142 -0.00225 -0.00252
F17 0.00222 0.00040 0.00542
F18 0.00048 -0.00008 -0.00082
F19 0.00038 -0.00035 -0.00088
F20 0.00000 0.00021 -0.00056
F21 -0.08729 0.00934 0.05575
F22 -0.00068 -0.00005 -0.00084
F23 0.00049 -0.00031 -0.00100
F24 0.00003 -0.00096 -0.00079
F25 0.00267 0.00591 -0.00746
F26 -0.00014 0.00106 -0.00063
F27 -0.00082 0.00062 -0.00119
F28 -0.00061 0.00005 -0.00098
Ni1 0.00063 0.00330 -0.00008
Ni2 0.00075 -0.00044 -0.00276
Ni3 -0.00031 0.00024 0.00172
Ni4 -0.00018 -0.00048 0.00162
Ni5 0.00213 0.00013 0.00211
Ni6 0.03360 -0.01380 -0.02599
Ni7 0.00253 0.00006 -0.00077
Ni8 -0.00041 0.00045 0.00118
Fe1 0.00030 0.00009 0.00055
Fe2 0.00042 -0.00026 0.00196
Fe3 -0.00032 -0.00116 0.00004
Fe4 -0.00293 -0.00043 -0.00416
Fe5 0.02034 0.00758 -0.01692
Fe6 -0.00047 -0.00006 0.00162
Fe7 -0.00340 -0.00150 -0.00138
Fe8 0.00048 -0.00041 0.00237
Fe9 0.00799 -0.00073 -0.00956
Fe10 -0.00054 0.00026 0.00210
O1 0.00048 0.00055 0.00066
O2 -0.00030 -0.00889 -0.01272
O3 -0.00114 0.00004 0.00107
O4 -0.00417 0.00388 0.00363

F21 moved by -0.01500 0.00005 0.00004; energy -116547.076518
F1 -0.00197 0.01118 -0.00392
F2 -0.00069 0.00057 -0.00230
F3 0.00170 -0.00220 0.00076
F4 -0.00071 0.00060 0.00088
F5 0.00021 0.00033 0.00135
F6 0.00043 0.00000 0.00086
F7 -0.00280 -0.00913 -0.00337
F8 0.00066 0.00006 0.00104
F9 -0.00016 0.00008 0.00099
F10 -0.00035 0.00008 0.00097
F11 0.00474 0.00062 0.00007
F12 -0.00081 -0.00065 0.00203
F13 0.00030 0.00002 0.00112
F14 0.00027 0.00022 0.00105
F15 -0.02337 -0.00049 -0.00580
F16 -0.00130 0.00239 0.00323
F17 -0.00115 -0.00017 -0.00375
F18 -0.00029 0.00041 0.00110
F19 -0.00027 0.00006 0.00106
F20 0.00035 -0.00038 0.00118
F21 0.08757 -0.00615 -0.05467
F22 -0.00002 -0.00046 0.00105
F23 -0.00016 0.00010 0.00094
F24 -0.00003 -0.00025 0.00100
F25 -0.00356 -0.00658 0.00672
F26 0.00029 0.00128 0.00039
F27 -0.00012 0.00016 0.00078
F28 0.00010 -0.00036 0.00099
Ni1 -0.00085 -0.00100 -0.00254
Ni2 0.00183 0.00129 -0.00121
Ni3 0.00020 0.00003 -0.00191
Ni4 -0.00024 -0.00044 -0.00178
Ni5 -0.00237 -0.00050 -0.00169
Ni6 -0.03111 0.01232 0.02370
Ni7 -0.00187 0.00040 -0.00204
Ni8 -0.00015 0.00028 -0.00250
Fe1 0.00034 0.00029 -0.00336
Fe2 -0.00007 0.00000 -0.00205
Fe3 0.00025 0.00140 -0.00099
Fe4 0.00192 0.00157 0.00309
Fe5 -0.02226 -0.01237 0.01946
Fe6 0.00008 -0.00041 -0.00229
Fe7 0.00188 -0.00036 -0.00208
Fe8 0.00002 -0.00009 -0.00164
Fe9 -0.00317 0.00133 0.00590
Fe10 -0.00005 -0.00020 -0.00199
O1 0.00001 -0.00051 0.00334
O2 -0.00330 0.00677 0.01365
O3 0.00016 0.00049 0.00374
O4 -0.00014 -0.00158 -0.00057

F21 moved by -0.00649 0.01352 -0.00001; energy -116547.076295
F1 -0.01194 0.02423 -0.00716
F2 -0.00095 -0.00014 -0.00230
F3 0.00050 -0.00021 -0.00319
F4 -0.00075 0.00062 0.00096
F5 0.00018 0.00034 0.00143
F6 0.00027 0.00009 0.00097
F7 0.00955 0.00912 -0.00437
F8 0.00068 0.00003 0.00111
F9 -0.00019 0.00010 0.00107
F10 -0.00008 0.00057 0.00106
F11 0.00460 0.00526 0.00680
F12 -0.00043 -0.00032 0.00209
F13 0.00032 0.00000 0.00120
F14 0.00030 0.00019 0.00112
F15 -0.01121 -0.00414 -0.00367
F16 -0.00249 0.00118 0.00338
F17 0.00184 -0.00153 0.00235
F18 -0.00034 0.00041 0.00118
F19 -0.00030 0.00008 0.00113
F20 0.00054 -0.00050 0.00127
F21 0.04311 -0.11018 -0.07282
F22 0.00002 -0.00048 0.00113
F23 -0.00019 0.00012 0.00103
F24 -0.00031 -0.00065 0.00107
F25 0.00054 -0.00556 0.00012
F26 0.00009 0.00087 0.00044
F27 -0.00010 0.00015 0.00086
F28 0.00014 -0.00038 0.00107
Ni1 0.00060 -0.00062 -0.00200
Ni2 0.00060 -0.00014 -0.00203
Ni3 0.00018 -0.00003 -0.00206
Ni4 -0.00018 -0.00043 -0.00194
Ni5 -0.00122 -0.00115 -0.00036
Ni6 -0.02313 0.02107 0.02278
Ni7 -0.00075 0.00177 -0.00194
Ni8 -0.00013 0.00027 -0.00266
Fe1 0.00034 0.00024 -0.00348
Fe2 -0.00009 0.00001 -0.00221
Fe3 -0.00122 0.00213 -0.00288
Fe4 0.00009 -0.00097 0.00375
Fe5 -0.00421 0.00322 0.00664
Fe6 0.00011 -0.00042 -0.00245
Fe7 0.00067 -0.00036 -0.00286
Fe8 -0.00001 -0.00007 -0.00181
Fe9 0.00364 0.05676 0.03501
Fe10 0.00002 -0.00014 -0.00216
O1 0.00030 -0.00053 0.00371
O2 -0.00939 -0.00488 0.01299
O3 -0.00040 0.00056 0.00375
O4 0.00074 0.00447 0.00284

F21 moved by 0.00649 -0.01352 0.00001; energy -116547.076306
F1 0.01302 -0.02511 0.00870
F2 0.00047 -0.00025 0.00253
F3 0.00070 -0.00226 0.00270
F4 0.00021 0.00010 -0.00114
F5 0.00092 -0.00014 -0.00072
F6 -0.00033 0.00006 -0.00088
F7 -0.00778 -0.00532 0.00518
F8 -0.00007 0.00054 -0.00100
F9 0.00058 -0.00039 -0.00108
F10 0.00042 -0.00045 -0.00145
F11 -0.00462 -0.00571 -0.00720
F12 -0.00026 -0.00120 0.00035
F13 -0.00045 0.00047 -0.00092
F14 -0.00043 0.00068 -0.00101
F15 0.01047 0.00264 0.00448
F16 0.00269 -0.00096 -0.00270
F17 -0.00073 0.00168 -0.00069
F18 0.00053 -0.00010 -0.00089
F19 0.00041 -0.00037 -0.00097
F20 -0.00020 0.00034 -0.00065
F21 -0.04537 0.10722 0.07218
F22 -0.00072 -0.00003 -0.00091
F23 0.00052 -0.00034 -0.00108
F24 0.00032 -0.00056 -0.00085
F25 -0.00147 0.00483 -0.00068
F26 0.00005 0.00147 -0.00067
F27 -0.00086 0.00064 -0.00127
F28 -0.00063 0.00006 -0.00108
Ni1 -0.00079 0.00296 -0.00066
Ni2 0.00197 0.00100 -0.00198
Ni3 -0.00029 0.00030 0.00188
Ni4 -0.00025 -0.00049 0.00178
Ni5 0.00096 0.00079 0.00078
Ni6 0.02581 -0.02240 -0.02510
Ni7 0.00143 -0.00132 -0.00086
Ni8 -0.00041 0.00045 0.00133
Fe1 0.00031 0.00014 0.00068
Fe2 0.00044 -0.00027 0.00214
Fe3 0.00116 -0.00191 0.00193
Fe4 -0.00098 0.00229 -0.00481
Fe5 0.00439 -0.00668 -0.00564
Fe6 -0.00049 -0.00006 0.00178
Fe7 -0.00221 -0.00153 -0.00053
Fe8 0.00050 -0.00042 0.00254
Fe9 0.00168 -0.05132 -0.03531
Fe10 -0.00061 0.00021 0.00228
O1 0.00018 0.00058 0.00031
O2 0.00550 0.00230 -0.01218
O3 -0.00061 -0.00002 0.00105
O4 -0.00510 -0.00215 0.00030

F21 moved by -0.00111 -0.00084 0.01493; energy -116547.076327
F1 -0.00290 0.00735 -0.00982
F2 0.00227 -0.00175 0.00225
F3 0.00067 -0.00297 0.00100
F4 -0.00137 0.00096 0.00239
F5 -0.00034 0.00069 0.00286
F6 0.00073 -0.00040 0.00233
F7 0.00383 -0.00360 -0.00948
F8 0.00118 -0.00028 0.00248
F9 -0.00071 0.00043 0.00249
F10 -0.00054 0.00046 0.00234
F11 0.00414 0.00837 0.00763
F12 -0.00046 -0.00052 0.00327
F13 0.00083 -0.00031 0.00260
F14 0.00082 -0.00012 0.00252
F15 -0.01011 -0.00013 -0.01105
F16 -0.00253 0.00213 0.00087
F17 0.00293 0.00104 0.00486
F18 -0.00089 0.00074 0.00255
F19 -0.00077 0.00037 0.00252
F20 0.00102 -0.00059 0.00268
F21 0.06041 -0.04770 -0.11205
F22 0.00051 -0.00079 0.00247
F23 -0.00066 0.00042 0.00242
F24 -0.00073 -0.00005 0.00251
F25 -0.00790 -0.00815 0.00866
F26 0.00050 0.00089 0.00142
F27 0.00041 -0.00018 0.00227
F28 0.00065 -0.00069 0.00247
Ni1 -0.00099 -0.00129 -0.00323
Ni2 0.00179 -0.00032 -0.00341
Ni3 0.00034 -0.00009 -0.00479
Ni4 -0.00032 -0.00033 -0.00444
Ni5 -0.00140 0.00104 -0.00445
Ni6 -0.01878 0.01084 0.03564
Ni7 -0.00067 0.00117 -0.00508
Ni8 0.00005 0.00013 -0.00529
Fe1 0.00033 0.00041 -0.00620
Fe2 -0.00043 0.00019 -0.00508
Fe3 -0.00198 0.00060 -0.00521
Fe4 -0.00181 0.00202 0.01014
Fe5 -0.01555 -0.01197 0.03129
Fe6 0.00052 -0.00067 -0.00525
Fe7 0.00017 0.00110 -0.00425
Fe8 -0.00033 0.00015 -0.00468
Fe9 0.00273 0.03333 0.03555
Fe10 0.00043 -0.00048 -0.00498
O1 -0.00004 -0.00069 0.00508
O2 -0.01203 0.00572 0.01786
O3 -0.00026 0.00087 0.00546
O4 -0.00278 0.00270 -0.00219

F21 moved by 0.00111 0.00084 -0.01493; energy -116547.076324
F1 0.00397 -0.00812 0.01158
F2 -0.00282 0.00143 -0.00203
F3 0.00054 0.00046 -0.00146
F4 0.00082 -0.00023 -0.00256
F5 0.00144 -0.00048 -0.00214
F6 -0.00078 0.00055 -0.00223
F7 -0.00219 0.00723 0.01026
F8 -0.00057 0.00086 -0.00236
F9 0.00110 -0.00072 -0.00250
F10 0.00088 -0.00032 -0.00273
F11 -0.00413 -0.00906 -0.00811
F12 -0.00024 -0.00100 -0.00082
F13 -0.00096 0.00078 -0.00232
F14 -0.00094 0.00100 -0.00242
F15 0.00930 -0.00137 0.01188
F16 0.00271 -0.00197 -0.00007
F17 -0.00178 -0.00079 -0.00312
F18 0.00108 -0.00042 -0.00227
F19 0.00088 -0.00066 -0.00236
F20 -0.00068 0.00042 -0.00205
F21 -0.06066 0.04811 0.11280
F22 -0.00121 0.00028 -0.00226
F23 0.00098 -0.00064 -0.00248
F24 0.00073 -0.00116 -0.00230
F25 0.00729 0.00760 -0.00957
F26 -0.00035 0.00144 -0.00165
F27 -0.00136 0.00096 -0.00269
F28 -0.00114 0.00038 -0.00248
Ni1 0.00073 0.00356 0.00060
Ni2 0.00082 0.00116 -0.00055
Ni3 -0.00046 0.00036 0.00461
Ni4 -0.00010 -0.00058 0.00428
Ni5 0.00117 -0.00144 0.00488
Ni6 0.02144 -0.01231 -0.03741
Ni7 0.00133 -0.00069 0.00223
Ni8 -0.00060 0.00059 0.00397
Fe1 0.00032 -0.00002 0.00339
Fe2 0.00078 -0.00046 0.00501
Fe3 0.00194 -0.00037 0.00426
Fe4 0.00079 -0.00077 -0.01139
Fe5 0.01437 0.00769 -0.02964
Fe6 -0.00090 0.00019 0.00457
Fe7 -0.00165 -0.00291 0.00085
Fe8 0.00083 -0.00064 0.00542
Fe9 0.00219 -0.03062 -0.03857
Fe10 -0.00102 0.00054 0.00510
O1 0.00050 0.00073 -0.00107
O2 0.00790 -0.00778 -0.01660
O3 -0.00073 -0.00033 -0.00066
O4 -0.00156 -0.00042 0.00514

F22 moved by 0.01500 -0.00005 -0.00004; energy -116547.076265
F1 0.00082 -0.00054 0.00166
F2 -0.00055 0.00000 0.00097
F3 0.00032 -0.00140 0.00028
F4 0.00136 -0.00998 -0.00445
F5 -0.00004 0.00009 0.00155
F6 0.00024 -0.00010 0.00087
F7 0.00050 0.00214 0.00128
F8 0.00287 0.01072 -0.00357
F9 0.00339 0.00073 -0.00602
F10 -0.00010 0.00024 0.00062
F11 0.00035 -0.00042 0.00069
F12 0.00069 -0.00133 0.00271
F13 0.00164 0.00358 0.00083
F14 0.00040 0.00045 0.00077
F15 -0.00010 -0.00095 0.00121
F16 -0.00020 0.00028 0.00119
F17 0.00067 0.00043 0.00133
F18 0.02635 0.00042 -0.00832
F19 0.00031 0.00018 0.00084
F20 0.00048 -0.00027 0.00115
F21 -0.00004 0.00025 0.00082
F22 -0.12208 -0.01009 -0.07056
F23 -0.00492 0.00238 0.00374
F24 -0.00030 -0.00041 0.00093
F25 -0.00014 -0.00055 0.00049
F26 0.00037 0.00046 -0.00257
F27 0.00415 -0.00945 0.01046
F28 -0.00013 -0.00049 0.00071
Ni1 -0.00009 0.00167 -0.00146
Ni2 0.00158 -0.00032 -0.00236
Ni3 0.00006 0.00001 -0.00177
Ni4 -0.00169 0.00015 0.00494
Ni5 -0.00025 -0.00011 -0.00140
Ni6 0.00036 -0.00011 -0.00162
Ni7 0.00153 0.00010 -0.00229
Ni8 0.05159 0.02333 0.03226
Fe1 0.03198 -0.01819 0.02947
Fe2 0.00026 0.00206 0.00013
Fe3 -0.00027 0.00026 -0.00219
Fe4 -0.00026 0.00047 -0.00223
Fe5 0.00000 -0.00183 -0.00110
Fe6 0.00547 0.00605 0.00442
Fe7 -0.00185 -0.00092 -0.00260
Fe8 -0.00320 -0.00038 -0.00180
Fe9 0.00237 0.00044 -0.00328
Fe10 0.00012 -0.00018 -0.00159
O1 0.00322 0.00388 0.00592
O2 -0.00204 -0.00124 0.00135
O3 -0.00341 -0.00276 0.00468
O4 -0.00180 0.00126 0.00287

F22 moved by -0.01500 0.00005 0.00004; energy -116547.076287
F1 0.00023 -0.00020 -0.00002
F2 0.00009 -0.00036 -0.00070
F3 0.00090 -0.00107 -0.00078
F4 -0.00187 0.01072 0.00433
F5 0.00115 0.00011 -0.00082
F6 -0.00029 0.00025 -0.00078
F7 0.00120 0.00156 -0.00051
F8 -0.00224 -0.01006 0.00370
F9 -0.00297 -0.00104 0.00604
F10 0.00045 -0.00011 -0.00101
F11 -0.00029 -0.00004 -0.00101
F12 -0.00133 -0.00017 -0.00030
F13 -0.00172 -0.00302 -0.00048
F14 -0.00053 0.00041 -0.00066
F15 -0.00070 -0.00057 -0.00048
F16 0.00036 -0.00009 -0.00045
F17 0.00043 -0.00024 0.00032
F18 -0.02603 -0.00029 0.00862
F19 -0.00019 -0.00047 -0.00071
F20 -0.00014 0.00010 -0.00052
F21 0.00062 -0.00025 -0.00088
F22 0.11912 0.00533 0.07031
F23 0.00517 -0.00265 -0.00383
F24 0.00031 -0.00080 -0.00073
F25 -0.00072 -0.00016 -0.00113
F26 -0.00024 0.00186 0.00232
F27 -0.00511 0.01007 -0.01063
F28 -0.00034 0.00018 -0.00071
Ni1 -0.00013 0.00068 -0.00122
Ni2 0.00101 0.00119 -0.00164
Ni3 -0.00018 0.00026 0.00159
Ni4 0.00128 -0.00093 -0.00508
Ni5 0.00001 -0.00027 0.00183
Ni6 0.00014 0.00006 0.00158
Ni7 -0.00081 0.00033 -0.00049
Ni8 -0.04824 -0.02022 -0.03073
Fe1 -0.03315 0.02014 -0.03457
Fe2 0.00006 -0.00233 -0.00019
Fe3 0.00023 -0.00003 0.00124
Fe4 -0.00072 0.00077 0.00114
Fe5 0.00003 -0.00177 0.00225
Fe6 -0.00575 -0.00620 -0.00539
Fe7 0.00030 -0.00097 -0.00077
Fe8 0.00369 -0.00009 0.00253
Fe9 0.00252 0.00077 0.00003
Fe10 -0.00071 0.00024 0.00171
O1 -0.00275 -0.00383 -0.00202
O2 -0.00180 -0.00113 -0.00059
O3 0.00224 0.00333 0.00009
O4 -0.00261 0.00100 0.00019

F22 moved by -0.00649 0.01352 -0.00001; energy -116547.076381
F1 0.00023 -0.00019 0.00001
F2 0.00006 -0.00037 -0.00072
F3 0.00075 -0.00098 -0.00070
F4 -0.01272 0.02230 0.00933
F5 0.00079 0.00041 -0.00044
F6 -0.00031 0.00022 -0.00079
F7 0.00123 0.00154 -0.00049
F8 0.00824 0.00680 0.00381
F9 0.00488 -0.00222 -0.00521
F10 0.00046 -0.00011 -0.00101
F11 -0.00029 -0.00004 -0.00100
F12 -0.00090 -0.00130 -0.00058
F13 0.00183 0.00183 -0.00001
F14 -0.00024 0.00076 -0.00059
F15 -0.00071 -0.00055 -0.00048
F16 0.00036 -0.00009 -0.00044
F17 0.00056 -0.00031 0.00030
F18 -0.01178 -0.00261 0.00383
F19 0.00010 -0.00077 -0.00115
F20 -0.00011 0.00013 -0.00054
F21 0.00064 -0.00025 -0.00087
F22 0.04622 -0.09548 0.05939
F23 0.00108 0.00409 0.00698
F24 0.00029 -0.00079 -0.00074
F25 -0.00071 -0.00018 -0.00115
F26 -0.00054 0.00171 0.00266
F27 -0.01023 0.00048 -0.01002
F28 -0.00052 -0.00021 -0.00065
Ni1 0.00060 0.00009 -0.00061
Ni2 0.00031 -0.00003 -0.00149
Ni3 -0.00031 0.00034 0.00147
Ni4 0.00167 -0.00259 -0.00492
Ni5 0.00001 -0.00027 0.00183
Ni6 0.00015 0.00007 0.00157
Ni7 -0.00035 0.00169 -0.00093
Ni8 -0.00346 0.01115 -0.00375
Fe1 -0.03178 0.01926 -0.02998
Fe2 0.00193 0.00093 -0.00018
Fe3 0.00022 -0.00003 0.00124
Fe4 -0.00073 0.00077 0.00114
Fe5 -0.00001 -0.00174 0.00219
Fe6 0.00278 0.03669 -0.02574
Fe7 -0.00010 -0.00046 -0.00143
Fe8 0.00155 -0.00328 0.00257
Fe9 0.00251 0.00075 0.00005
Fe10 -0.00060 0.00017 0.00184
O1 -0.00077 -0.00295 0.00114
O2 -0.00196 -0.00150 -0.00062
O3 0.00202 0.00574 -0.00439
O4 -0.00233 0.00145 0.00021

F22 moved by 0.00649 -0.01352 0.00001; energy -116547.076378
F1 0.00082 -0.00054 0.00165
F2 -0.00055 0.00001 0.00097
F3 0.00048 -0.00149 0.00021
F4 0.01230 -0.02162 -0.00966
F5 0.00032 -0.00021 0.00116
F6 0.00026 -0.00007 0.00088
F7 0.00050 0.00215 0.00128
F8 -0.00762 -0.00628 -0.00366
F9 -0.00449 0.00192 0.00524
F10 -0.00011 0.00025 0.00062
F11 0.00035 -0.00042 0.00069
F12 0.00019 -0.00024 0.00298
F13 -0.00202 -0.00138 0.00035
F14 0.00011 0.00012 0.00071
F15 -0.00010 -0.00095 0.00121
F16 -0.00021 0.00028 0.00119
F17 0.00055 0.00049 0.00139
F18 0.01191 0.00297 -0.00350
F19 0.00001 0.00048 0.00133
F20 0.00046 -0.00029 0.00116
F21 -0.00004 0.00025 0.00082
F22 -0.04409 0.09754 -0.05916
F23 -0.00067 -0.00434 -0.00700
F24 -0.00028 -0.00042 0.00094
F25 -0.00014 -0.00054 0.00049
F26 0.00069 0.00065 -0.00292
F27 0.00941 0.00041 0.00979
F28 0.00001 -0.00010 0.00066
Ni1 -0.00083 0.00222 -0.00200
Ni2 0.00227 0.00086 -0.00250
Ni3 0.00020 -0.00008 -0.00166
Ni4 -0.00219 0.00160 0.00478
Ni5 -0.00025 -0.00012 -0.00140
Ni6 0.00036 -0.00012 -0.00161
Ni7 0.00103 -0.00122 -0.00191
Ni8 0.00257 -0.01067 0.00215
Fe1 0.03039 -0.01816 0.02524
Fe2 -0.00160 -0.00118 0.00008
Fe3 -0.00027 0.00027 -0.00218
Fe4 -0.00025 0.00047 -0.00223
Fe5 0.00001 -0.00183 -0.00104
Fe6 -0.00377 -0.04020 0.02709
Fe7 -0.00145 -0.00138 -0.00202
Fe8 -0.00107 0.00279 -0.00185
Fe9 0.00238 0.00045 -0.00332
Fe10 0.00001 -0.00010 -0.00172
O1 0.00128 0.00303 0.00289
O2 -0.00186 -0.00087 0.00140
O3 -0.00292 -0.00518 0.00909
O4 -0.00209 0.00082 0.00287

F22 moved by -0.00111 -0.00084 0.01493; energy -116547.076427
F1 0.00131 -0.00085 0.00305
F2 -0.00106 0.00034 0.00240
F3 0.00073 -0.00141 0.00110
F4 0.00513 -0.00677 -0.01080
F5 -0.00056 0.00031 0.00266
F6 0.00077 -0.00041 0.00225
F7 -0.00012 0.00265 0.00280
F8 -0.00457 0.00079 -0.00857
F9 -0.00650 -0.00146 0.00753
F10 -0.00062 0.00055 0.00203
F11 0.00090 -0.00074 0.00212
F12 0.00121 -0.00209 0.00075
F13 -0.00024 0.00006 -0.00450
F14 0.00099 -0.00031 0.00250
F15 0.00043 -0.00129 0.00268
F16 -0.00069 0.00061 0.00259
F17 0.00060 0.00025 0.00220
F18 0.00529 -0.00174 -0.00889
F19 -0.00059 0.00089 0.00217
F20 0.00101 -0.00063 0.00257
F21 -0.00061 0.00068 0.00226
F22 -0.06102 0.03832 -0.10331
F23 0.00034 0.00661 0.00709
F24 -0.00082 -0.00005 0.00238
F25 0.00035 -0.00086 0.00190
F26 -0.00151 0.00239 0.00179
F27 0.00984 -0.00499 0.00863
F28 0.00067 -0.00056 0.00226
Ni1 -0.00109 0.00137 -0.00379
Ni2 0.00252 0.00029 -0.00343
Ni3 0.00019 -0.00001 -0.00436
Ni4 0.00171 -0.00072 0.00967
Ni5 -0.00046 0.00000 -0.00414
Ni6 0.00055 -0.00028 -0.00432
Ni7 0.00028 -0.00042 -0.00465
Ni8 0.02474 0.01384 0.03646
Fe1 0.02457 -0.01070 0.03043
Fe2 0.00145 -0.00131 -0.00374
Fe3 -0.00068 0.00051 -0.00511
Fe4 0.00015 0.00022 -0.00512
Fe5 -0.00004 -0.00193 -0.00393
Fe6 -0.00169 -0.02816 0.03079
Fe7 -0.00149 -0.00061 -0.00386
Fe8 -0.00031 0.00033 -0.00367
Fe9 0.00232 0.00024 -0.00610
Fe10 0.00029 -0.00035 -0.00462
O1 0.00364 0.00422 0.00438
O2 -0.00188 -0.00091 0.00315
O3 -0.00316 -0.00712 0.00938
O4 -0.00225 0.00123 0.00494

F22 moved by 0.00111 0.00084 -0.01493; energy -116547.076423
F1 -0.00027 0.00012 -0.00139
F2 0.00058 -0.00071 -0.00215
F3 0.00050 -0.00107 -0.00160
F4 -0.00580 0.00750 0.01074
F5 0.00166 -0.00011 -0.00195
F6 -0.00083 0.00056 -0.00216
F7 0.00184 0.00104 -0.00203
F8 0.00521 -0.00031 0.00872
F9 0.00674 0.00112 -0.00737
F10 0.00096 -0.00041 -0.00242
F11 -0.00084 0.00028 -0.00244
F12 -0.00192 0.00057 0.00178
F13 0.00013 0.00045 0.00466
F14 -0.00112 0.00120 -0.00238
F15 -0.00123 -0.00023 -0.00195
F16 0.00085 -0.00042 -0.00184
F17 0.00053 -0.00008 -0.00049
F18 -0.00521 0.00217 0.00923
F19 0.00071 -0.00117 -0.00199
F20 -0.00067 0.00046 -0.00196
F21 0.00120 -0.00068 -0.00232
F22 0.06074 -0.03857 0.10324
F23 0.00004 -0.00665 -0.00704
F24 0.00082 -0.00117 -0.00218
F25 -0.00120 0.00013 -0.00256
F26 0.00171 -0.00009 -0.00209
F27 -0.01049 0.00561 -0.00879
F28 -0.00117 0.00025 -0.00226
Ni1 0.00090 0.00092 0.00119
Ni2 0.00002 0.00056 -0.00056
Ni3 -0.00030 0.00028 0.00418
Ni4 -0.00213 -0.00022 -0.01002
Ni5 0.00022 -0.00038 0.00457
Ni6 -0.00004 0.00023 0.00428
Ni7 0.00038 0.00092 0.00181
Ni8 -0.02424 -0.01260 -0.03750
Fe1 -0.02558 0.01177 -0.03398
Fe2 -0.00108 0.00101 0.00369
Fe3 0.00063 -0.00028 0.00417
Fe4 -0.00114 0.00104 0.00403
Fe5 0.00001 -0.00162 0.00508
Fe6 0.00132 0.02615 -0.03106
Fe7 -0.00003 -0.00123 0.00040
Fe8 0.00082 -0.00081 0.00440
Fe9 0.00257 0.00096 0.00284
Fe10 -0.00087 0.00041 0.00474
O1 -0.00321 -0.00426 -0.00039
O2 -0.00190 -0.00148 -0.00235
O3 0.00230 0.00786 -0.00472
O4 -0.00214 0.00102 -0.00187

F23 moved by 0.01500 -0.00005 -0.00004; energy -116547.076414
F1 0.00026 -0.00021 0.00003
F2 0.00007 -0.00033 -0.00067
F3 0.00056 -0.00121 -0.00078
F4 0.00013 -0.00050 0.00274
F5 0.00345 -0.00732 -0.00577
F6 0.00022 0.00024 -0.00065
F7 0.00119 0.00156 -0.00046
F8 0.00313 0.00638 -0.00640
F9 0.00199 0.00940 0.00379
F10 0.00015 -0.00025 -0.00090
F11 -0.00028 -0.00004 -0.00096
F12 -0.00031 -0.00066 0.00070
F13 0.02781 -0.00070 0.00845
F14 0.00289 0.00114 0.00665
F15 -0.00071 -0.00056 -0.00043
F16 0.00035 -0.00007 -0.00041
F17 0.00050 0.00010 0.00035
F18 0.00170 -0.00203 -0.00266
F19 0.00110 0.00034 0.00096
F20 -0.00046 -0.00012 -0.00089
F21 0.00065 -0.00023 -0.00087
F22 -0.00545 -0.00177 -0.00019
F23 -0.10194 0.00362 0.05845
F24 0.00046 -0.00054 -0.00060
F25 -0.00070 -0.00017 -0.00108
F26 -0.00010 0.00115 -0.00056
F27 0.00215 -0.01070 0.00434
F28 -0.00609 0.00255 -0.00500
Ni1 -0.00013 0.00113 -0.00050
Ni2 0.00134 0.00048 -0.00102
Ni3 0.00054 0.00273 -0.00044
Ni4 0.00201 -0.00004 0.00131
Ni5 -0.00001 -0.00029 0.00187
Ni6 0.00014 0.00007 0.00150
Ni7 0.00028 0.00021 -0.00056
Ni8 0.03440 -0.01548 -0.02908
Fe1 -0.00036 -0.00106 -0.00141
Fe2 0.03187 0.01499 -0.02419
Fe3 0.00039 -0.00010 0.00110
Fe4 -0.00071 0.00076 0.00104
Fe5 0.00006 -0.00170 0.00215
Fe6 -0.00247 -0.00024 -0.00452
Fe7 -0.00058 -0.00101 -0.00074
Fe8 0.00605 0.00038 -0.00779
Fe9 0.00248 0.00069 -0.00007
Fe10 -0.00353 -0.00065 0.00205
O1 0.00037 0.00016 0.00066
O2 -0.00190 -0.00123 -0.00066
O3 -0.00074 0.00020 0.00156
O4 -0.00224 0.00100 0.00052

F23 moved by -0.01500 0.00005 0.00004; energy -116547.076406
F1 0.00081 -0.00056 0.00159
F2 -0.00047 0.00005 0.00095
F3 0.00065 -0.00126 0.00027
F4 -0.00061 0.00116 -0.00306
F5 -0.00229 0.00770 0.00670
F6 -0.00028 -0.00010 0.00071
F7 0.00051 0.00213 0.00124
F8 -0.00256 -0.00575 0.00641
F9 -0.00163 -0.00974 -0.00377
F10 0.00018 0.00039 0.00051
F11 0.00034 -0.00040 0.00063
F12 -0.00036 -0.00081 0.00175
F13 -0.02816 0.00114 -0.00833
F14 -0.00307 -0.00028 -0.00653
F15 -0.00012 -0.00093 0.00120
F16 -0.00019 0.00026 0.00116
F17 0.00060 0.00008 0.00131
F18 -0.00152 0.00213 0.00295
F19 -0.00094 -0.00059 -0.00106
F20 0.00082 -0.00006 0.00150
F21 0.00000 0.00025 0.00077
F22 0.00469 0.00122 0.00052
F23 0.10292 -0.00048 -0.05769
F24 -0.00047 -0.00067 0.00078
F25 -0.00017 -0.00051 0.00049
F26 0.00024 0.00119 0.00032
F27 -0.00312 0.01150 -0.00464
F28 0.00596 -0.00279 0.00504
Ni1 -0.00006 0.00121 -0.00215
Ni2 0.00121 0.00037 -0.00299
Ni3 -0.00073 -0.00246 0.00032
Ni4 -0.00243 -0.00084 -0.00147
Ni5 -0.00023 -0.00010 -0.00146
Ni6 0.00037 -0.00011 -0.00154
Ni7 0.00044 0.00026 -0.00220
Ni8 -0.03278 0.01466 0.02525
Fe1 0.00103 0.00144 -0.00138
Fe2 -0.03424 -0.01681 0.02613
Fe3 -0.00043 0.00034 -0.00203
Fe4 -0.00025 0.00046 -0.00219
Fe5 0.00001 -0.00188 -0.00107
Fe6 0.00205 -0.00040 0.00391
Fe7 -0.00101 -0.00087 -0.00265
Fe8 -0.00557 -0.00130 0.00828
Fe9 0.00241 0.00051 -0.00319
Fe10 0.00293 0.00076 -0.00194
O1 0.00009 0.00004 0.00339
O2 -0.00201 -0.00119 0.00144
O3 -0.00037 0.00047 0.00315
O4 -0.00223 0.00124 0.00263

F23 moved by -0.00649 0.01352 -0.00001; energy -116547.076381
F1 0.00081 -0.00055 0.00160
F2 -0.00050 0.00002 0.00096
F3 0.00065 -0.00126 0.00028
F4 -0.00125 0.00047 -0.00313
F5 -0.00734 -0.00074 0.00652
F6 0.00019 -0.00046 0.00122
F7 0.00051 0.00213 0.00125
F8 0.00125 -0.00451 0.00050
F9 0.00821 0.00547 -0.00383
F10 -0.00011 -0.00010 0.00044
F11 0.00032 -0.00039 0.00064
F12 -0.00026 -0.00089 0.00170
F13 -0.01083 -0.00221 -0.00398
F14 0.00471 -0.00345 0.00513
F15 -0.00012 -0.00093 0.00120
F16 -0.00018 0.00028 0.00117
F17 0.00060 0.00008 0.00131
F18 -0.00251 0.00089 0.00301
F19 -0.00021 0.00104 -0.00055
F20 0.00024 0.00015 0.00101
F21 0.00000 0.00025 0.00077
F22 0.00407 0.00564 0.00668
F23 0.04441 -0.09674 -0.05862
F24 -0.00010 -0.00017 0.00072
F25 -0.00016 -0.00052 0.00048
F26 0.00013 0.00126 0.00038
F27 -0.01343 0.02554 -0.00871
F28 -0.00111 0.00322 -0.00710
Ni1 -0.00010 0.00116 -0.00213
Ni2 0.00125 0.00035 -0.00285
Ni3 0.00214 0.00174 0.00029
Ni4 -0.00128 -0.00149 -0.00002
Ni5 -0.00040 -0.00001 -0.00126
Ni6 0.00037 -0.00012 -0.00155
Ni7 0.00038 0.00029 -0.00233
Ni8 -0.02741 0.02390 0.02571
Fe1 -0.00015 0.00201 -0.00290
Fe2 -0.00107 0.00591 0.00737
Fe3 -0.00028 0.00024 -0.00224
Fe4 -0.00024 0.00047 -0.00219
Fe5 0.00001 -0.00188 -0.00106
Fe6 0.00071 -0.00204 0.00401
Fe7 -0.00098 -0.00085 -0.00266
Fe8 0.00059 0.03899 0.02709
Fe9 0.00241 0.00050 -0.00319
Fe10 0.00046 -0.00323 -0.00182
O1 0.00029 0.00039 0.00337
O2 -0.00200 -0.00118 0.00142
O3 -0.00049 0.00013 0.00321
O4 -0.00223 0.00125 0.00264

F23 moved by 0.00649 -0.01352 0.00001; energy -116547.076390
F1 0.00026 -0.00022 0.00001
F2 0.00010 -0.00030 -0.00068
F3 0.00056 -0.00121 -0.00078
F4 0.00075 0.00016 0.00282
F5 0.00831 0.00081 -0.00560
F6 -0.00024 0.00059 -0.00115
F7 0.00118 0.00156 -0.00048
F8 -0.00069 0.00507 -0.00033
F9 -0.00775 -0.00567 0.00383
F10 0.00044 0.00023 -0.00084
F11 -0.00026 -0.00006 -0.00098
F12 -0.00041 -0.00058 0.00074
F13 0.01061 0.00269 0.00429
F14 -0.00480 0.00411 -0.00503
F15 -0.00071 -0.00057 -0.00043
F16 0.00033 -0.00009 -0.00042
F17 0.00050 0.00010 0.00034
F18 0.00275 -0.00070 -0.00272
F19 0.00038 -0.00125 0.00049
F20 0.00012 -0.00032 -0.00039
F21 0.00064 -0.00023 -0.00087
F22 -0.00489 -0.00624 -0.00653
F23 -0.04693 0.09443 0.05935
F24 0.00010 -0.00104 -0.00053
F25 -0.00071 -0.00016 -0.00108
F26 0.00002 0.00108 -0.00062
F27 0.01246 -0.02469 0.00823
F28 0.00071 -0.00349 0.00715
Ni1 -0.00010 0.00118 -0.00051
Ni2 0.00131 0.00050 -0.00116
Ni3 -0.00230 -0.00146 -0.00041
Ni4 0.00084 0.00062 -0.00014
Ni5 0.00016 -0.00038 0.00167
Ni6 0.00014 0.00007 0.00151
Ni7 0.00035 0.00018 -0.00043
Ni8 0.02922 -0.02449 -0.02959
Fe1 0.00083 -0.00165 0.00010
Fe2 0.00179 -0.00598 -0.00767
Fe3 0.00024 0.00000 0.00130
Fe4 -0.00072 0.00075 0.00105
Fe5 0.00007 -0.00171 0.00216
Fe6 -0.00101 0.00161 -0.00464
Fe7 -0.00060 -0.00104 -0.00072
Fe8 0.00010 -0.03629 -0.02430
Fe9 0.00249 0.00070 -0.00006
Fe10 -0.00106 0.00331 0.00193
O1 0.00016 -0.00020 0.00068
O2 -0.00190 -0.00124 -0.00065
O3 -0.00061 0.00054 0.00151
O4 -0.00224 0.00100 0.00049

F23 moved by -0.00111 -0.00084 0.01493; energy -116547.076377
F1 0.00136 -0.00089 0.00315
F2 -0.00111 0.00040 0.00254
F3 0.00079 -0.00133 0.00130
F4 0.00255 -0.00127 0.00212
F5 -0.00540 0.00476 0.00509
F6 0.00067 -0.00089 0.00211
F7 -0.00016 0.00269 0.00293
F8 -0.00632 -0.00710 0.00842
F9 0.00325 -0.00397 -0.00960
F10 -0.00053 0.00058 0.00215
F11 0.00095 -0.00077 0.00226
F12 -0.00012 -0.00087 0.00280
F13 -0.01348 0.00081 -0.01183
F14 0.00683 0.00105 0.00784
F15 0.00048 -0.00130 0.00281
F16 -0.00074 0.00063 0.00270
F17 0.00065 0.00006 0.00230
F18 -0.00265 0.00208 0.00059
F19 0.00096 -0.00047 -0.00653
F20 0.00149 -0.00036 0.00255
F21 -0.00066 0.00073 0.00240
F22 0.00369 0.00898 0.00753
F23 0.06455 -0.03124 -0.10427
F24 -0.00115 0.00011 0.00267
F25 0.00040 -0.00087 0.00204
F26 0.00033 0.00100 0.00155
F27 -0.00467 0.00960 -0.01131
F28 0.00389 -0.00815 0.01017
Ni1 -0.00012 0.00120 -0.00399
Ni2 0.00124 0.00045 -0.00469
Ni3 -0.00282 0.00123 -0.00355
Ni4 -0.00125 0.00068 -0.00445
Ni5 -0.00036 -0.00008 -0.00442
Ni6 0.00056 -0.00029 -0.00457
Ni7 0.00034 0.00023 -0.00409
Ni8 -0.02140 0.01314 0.03856
Fe1 -0.00071 0.00046 -0.00543
Fe2 -0.02368 -0.01093 0.03114
Fe3 -0.00062 0.00046 -0.00535
Fe4 0.00019 0.00019 -0.00538
Fe5 -0.00005 -0.00205 -0.00424
Fe6 -0.00152 0.00064 0.01115
Fe7 -0.00118 -0.00075 -0.00436
Fe8 -0.00175 0.01997 0.02868
Fe9 0.00234 0.00033 -0.00629
Fe10 -0.00027 0.00060 -0.00407
O1 0.00022 -0.00010 0.00516
O2 -0.00205 -0.00107 0.00350
O3 -0.00069 0.00032 0.00545
O4 -0.00227 0.00144 0.00472

F23 moved by 0.00111 0.00084 -0.01493; energy -116547.076368
F1 -0.00030 0.00016 -0.00150
F2 0.00064 -0.00074 -0.00228
F3 0.00043 -0.00115 -0.00179
F4 -0.00318 0.00204 -0.00237
F5 0.00638 -0.00443 -0.00413
F6 -0.00073 0.00100 -0.00204
F7 0.00189 0.00100 -0.00214
F8 0.00714 0.00781 -0.00852
F9 -0.00298 0.00372 0.00961
F10 0.00088 -0.00044 -0.00254
F11 -0.00089 0.00031 -0.00256
F12 -0.00055 -0.00065 -0.00036
F13 0.01297 -0.00037 0.01206
F14 -0.00676 -0.00028 -0.00752
F15 -0.00129 -0.00020 -0.00207
F16 0.00089 -0.00045 -0.00195
F17 0.00043 0.00014 -0.00065
F18 0.00286 -0.00181 -0.00026
F19 -0.00070 0.00024 0.00621
F20 -0.00111 0.00021 -0.00195
F21 0.00127 -0.00072 -0.00246
F22 -0.00444 -0.00971 -0.00744
F23 -0.06520 0.03232 0.10571
F24 0.00114 -0.00131 -0.00245
F25 -0.00125 0.00016 -0.00269
F26 -0.00018 0.00134 -0.00178
F27 0.00368 -0.00860 0.01095
F28 -0.00395 0.00760 -0.00976
Ni1 -0.00010 0.00113 0.00136
Ni2 0.00134 0.00039 0.00069
Ni3 0.00249 -0.00090 0.00348
Ni4 0.00084 -0.00160 0.00429
Ni5 0.00012 -0.00031 0.00484
Ni6 -0.00005 0.00024 0.00452
Ni7 0.00036 0.00023 0.00127
Ni8 0.02341 -0.01406 -0.04190
Fe1 0.00137 -0.00007 0.00262
Fe2 0.02257 0.01009 -0.03078
Fe3 0.00057 -0.00023 0.00441
Fe4 -0.00116 0.00105 0.00426
Fe5 0.00010 -0.00155 0.00536
Fe6 0.00115 -0.00120 -0.01194
Fe7 -0.00035 -0.00113 0.00096
Fe8 0.00213 -0.01966 -0.02781
Fe9 0.00255 0.00087 0.00302
Fe10 -0.00036 -0.00044 0.00414
O1 0.00026 0.00018 -0.00112
O2 -0.00183 -0.00130 -0.00274
O3 -0.00032 0.00023 -0.00066
O4 -0.00218 0.00084 -0.00163

F24 moved by 0.01500 -0.00005 -0.00004; energy -116547.076398
F1 -0.00005 -0.00053 -0.00037
F2 0.00413 -0.00831 -0.00879
F3 0.00055 -0.00121 -0.00080
F4 0.00009 0.00015 -0.00096
F5 0.00242 -0.00161 -0.00222
F6 0.00294 -0.01304 0.00435
F7 0.00135 0.00174 -0.00036
F8 0.00002 0.00049 -0.00079
F9 0.00026 -0.00046 -0.00080
F10 0.00239 0.00995 0.00386
F11 -0.00450 0.00285 -0.00493
F12 -0.00044 -0.00070 0.00064
F13 -0.00042 0.00033 -0.00059
F14 -0.00384 -0.00133 -0.00077
F15 -0.00020 -0.00051 -0.00041
F16 0.00085 0.00228 0.00071
F17 0.00051 0.00011 0.00030
F18 0.00045 -0.00004 -0.00070
F19 0.00039 -0.00076 0.00263
F20 0.02742 -0.00102 0.00972
F21 0.00032 -0.00033 -0.00079
F22 -0.00066 -0.00008 -0.00073
F23 0.00063 -0.00001 -0.00115
F24 -0.10375 0.00730 0.05876
F25 0.00253 0.00236 0.00669
F26 -0.00004 0.00124 -0.00073
F27 -0.00061 0.00065 -0.00097
F28 0.00298 0.00667 -0.00706
Ni1 -0.00011 0.00116 -0.00036
Ni2 0.00131 0.00042 -0.00106
Ni3 -0.00344 0.00024 -0.00432
Ni4 -0.00016 -0.00050 0.00149
Ni5 0.01064 0.00149 -0.00392
Ni6 0.00089 0.00205 -0.00046
Ni7 0.00036 0.00022 -0.00046
Ni8 -0.00052 0.00047 0.00095
Fe1 0.00030 0.00013 0.00025
Fe2 0.00263 -0.00018 0.00200
Fe3 0.02437 0.01336 -0.02096
Fe4 -0.00378 0.00050 0.00145
Fe5 0.00003 -0.00174 0.00236
Fe6 -0.00043 -0.00003 0.00141
Fe7 -0.00062 -0.00100 -0.00074
Fe8 -0.00012 -0.00157 0.00077
Fe9 0.00266 0.00065 -0.00001
Fe10 0.03445 -0.02183 -0.03396
O1 0.00030 0.00002 0.00086
O2 -0.00188 -0.00121 -0.00072
O3 -0.00043 0.00021 0.00128
O4 -0.00222 0.00102 0.00040

F24 moved by -0.01500 0.00005 0.00004; energy -116547.076395
F1 0.00110 -0.00020 0.00203
F2 -0.00459 0.00811 0.00923
F3 0.00067 -0.00127 0.00030
F4 -0.00064 0.00057 0.00077
F5 -0.00127 0.00181 0.00290
F6 -0.00295 0.01316 -0.00419
F7 0.00036 0.00195 0.00114
F8 0.00060 0.00008 0.00091
F9 0.00014 0.00016 0.00080
F10 -0.00210 -0.00984 -0.00420
F11 0.00459 -0.00329 0.00461
F12 -0.00025 -0.00082 0.00180
F13 0.00028 0.00013 0.00086
F14 0.00373 0.00225 0.00095
F15 -0.00061 -0.00099 0.00114
F16 -0.00071 -0.00216 0.00008
F17 0.00060 0.00007 0.00137
F18 -0.00026 0.00036 0.00099
F19 -0.00027 0.00049 -0.00249
F20 -0.02711 0.00090 -0.00922
F21 0.00027 0.00034 0.00073
F22 -0.00004 -0.00043 0.00095
F23 -0.00029 -0.00021 0.00109
F24 0.10441 -0.00508 -0.05776
F25 -0.00345 -0.00302 -0.00731
F26 0.00019 0.00110 0.00050
F27 -0.00035 0.00014 0.00056
F28 -0.00348 -0.00690 0.00694
Ni1 -0.00011 0.00116 -0.00227
Ni2 0.00127 0.00043 -0.00293
Ni3 0.00331 -0.00010 0.00417
Ni4 -0.00026 -0.00041 -0.00165
Ni5 -0.01097 -0.00220 0.00413
Ni6 -0.00036 -0.00211 0.00042
Ni7 0.00033 0.00024 -0.00236
Ni8 -0.00002 0.00025 -0.00227
Fe1 0.00035 0.00025 -0.00305
Fe2 -0.00228 -0.00007 -0.00208
Fe3 -0.02670 -0.01464 0.02168
Fe4 0.00282 0.00073 -0.00256
Fe5 -0.00003 -0.00183 -0.00122
Fe6 0.00004 -0.00045 -0.00208
Fe7 -0.00091 -0.00085 -0.00269
Fe8 0.00057 0.00108 -0.00004
Fe9 0.00223 0.00055 -0.00326
Fe10 -0.03332 0.02015 0.03169
O1 0.00019 0.00002 0.00314
O2 -0.00194 -0.00116 0.00150
O3 -0.00057 0.00032 0.00352
O4 -0.00220 0.00125 0.00268

F24 moved by -0.00649 0.01352 -0.00001; energy -116547.076258
F1 0.00066 -0.00004 0.00155
F2 -0.01043 -0.00023 0.00946
F3 0.00068 -0.00127 0.00032
F4 -0.00067 0.00057 0.00079
F5 -0.00166 0.00096 0.00285
F6 -0.01198 0.02474 -0.00918
F7 0.00061 0.00237 0.00115
F8 0.00061 0.00007 0.00093
F9 -0.00010 -0.00019 0.00084
F10 0.00867 0.00661 -0.00395
F11 0.00007 0.00321 -0.00655
F12 -0.00025 -0.00082 0.00182
F13 0.00024 0.00018 0.00091
F14 0.00507 0.00660 0.00625
F15 -0.00023 -0.00129 0.00165
F16 0.00152 0.00280 0.00082
F17 0.00059 0.00008 0.00140
F18 -0.00027 0.00037 0.00101
F19 -0.00064 -0.00024 -0.00243
F20 -0.01237 -0.00281 -0.00447
F21 -0.00002 -0.00005 0.00076
F22 -0.00004 -0.00043 0.00097
F23 0.00003 0.00030 0.00112
F24 0.04861 -0.11266 -0.06957
F25 0.00396 -0.00399 0.00340
F26 0.00019 0.00110 0.00052
F27 -0.00023 0.00010 0.00056
F28 -0.00041 -0.00526 0.00144
Ni1 -0.00011 0.00115 -0.00229
Ni2 0.00127 0.00042 -0.00296
Ni3 0.00121 -0.00169 0.00486
Ni4 -0.00027 -0.00041 -0.00169
Ni5 -0.00220 0.04743 0.02910
Ni6 0.00230 0.00135 0.00022
Ni7 0.00032 0.00025 -0.00239
Ni8 -0.00007 0.00018 -0.00232
Fe1 0.00035 0.00025 -0.00311
Fe2 -0.00105 -0.00079 -0.00052
Fe3 0.00286 0.00797 0.00465
Fe4 0.00079 -0.00258 -0.00260
Fe5 -0.00016 -0.00177 -0.00113
Fe6 0.00011 -0.00036 -0.00213
Fe7 -0.00092 -0.00084 -0.00273
Fe8 -0.00085 0.00181 -0.00169
Fe9 0.00238 0.00049 -0.00347
Fe10 -0.03367 0.02596 0.03480
O1 0.00019 0.00002 0.00317
O2 -0.00193 -0.00113 0.00155
O3 -0.00057 0.00033 0.00355
O4 -0.00222 0.00122 0.00270

F24 moved by 0.00649 -0.01352 0.00001; energy -116547.076281
F1 0.00038 -0.00068 0.00011
F2 0.00977 -0.00020 -0.00900
F3 0.00054 -0.00120 -0.00082
F4 0.00011 0.00016 -0.00100
F5 0.00281 -0.00080 -0.00216
F6 0.01184 -0.02454 0.00919
F7 0.00113 0.00131 -0.00037
F8 0.00000 0.00050 -0.00083
F9 0.00050 -0.00010 -0.00084
F10 -0.00825 -0.00639 0.00358
F11 -0.00008 -0.00365 0.00627
F12 -0.00044 -0.00070 0.00061
F13 -0.00038 0.00027 -0.00063
F14 -0.00531 -0.00575 -0.00626
F15 -0.00058 -0.00021 -0.00091
F16 -0.00129 -0.00254 0.00001
F17 0.00051 0.00010 0.00029
F18 0.00046 -0.00006 -0.00073
F19 0.00075 -0.00006 0.00258
F20 0.01282 0.00265 0.00517
F21 0.00063 0.00006 -0.00082
F22 -0.00066 -0.00008 -0.00077
F23 0.00030 -0.00053 -0.00118
F24 -0.05148 0.10838 0.06988
F25 -0.00484 0.00316 -0.00413
F26 -0.00004 0.00124 -0.00076
F27 -0.00073 0.00068 -0.00097
F28 -0.00012 0.00492 -0.00135
Ni1 -0.00011 0.00117 -0.00033
Ni2 0.00131 0.00042 -0.00103
Ni3 -0.00122 0.00203 -0.00503
Ni4 -0.00015 -0.00050 0.00153
Ni5 0.00223 -0.04365 -0.02599
Ni6 -0.00177 -0.00142 -0.00026
Ni7 0.00036 0.00021 -0.00043
Ni8 -0.00048 0.00055 0.00099
Fe1 0.00030 0.00013 0.00031
Fe2 0.00138 0.00057 0.00043
Fe3 -0.00273 -0.00753 -0.00578
Fe4 -0.00175 0.00382 0.00149
Fe5 0.00017 -0.00181 0.00227
Fe6 -0.00051 -0.00011 0.00147
Fe7 -0.00063 -0.00101 -0.00069
Fe8 0.00133 -0.00233 0.00243
Fe9 0.00251 0.00071 0.00020
Fe10 0.03559 -0.02718 -0.03744
O1 0.00031 0.00002 0.00082
O2 -0.00191 -0.00124 -0.00077
O3 -0.00042 0.00021 0.00124
O4 -0.00221 0.00105 0.00038

F24 moved by -0.00111 -0.00084 0.01493; energy -116547.076318
F1 0.00178 -0.00055 0.00309
F2 -0.00933 0.00627 0.00858
F3 0.00079 -0.00133 0.00131
F4 -0.00134 0.00095 0.00235
F5 -0.00217 0.00194 0.00140
F6 -0.00439 0.00657 -0.01021
F7 -0.00044 0.00282 0.00306
F8 0.00116 -0.00026 0.00243
F9 -0.00047 0.00037 0.00239
F10 0.00317 -0.00400 -0.00928
F11 0.00171 -0.00792 0.00852
F12 -0.00009 -0.00094 0.00285
F13 0.00072 -0.00028 0.00241
F14 0.00487 0.00883 0.00588
F15 0.00033 -0.00173 0.00275
F16 -0.00008 0.00018 -0.00415
F17 0.00066 0.00005 0.00231
F18 -0.00089 0.00073 0.00251
F19 0.00263 -0.00158 0.00183
F20 -0.01155 0.00126 -0.01056
F21 -0.00057 0.00068 0.00237
F22 0.00049 -0.00079 0.00245
F23 -0.00055 0.00022 0.00254
F24 0.06438 -0.04326 -0.11295
F25 0.00663 0.00282 0.00798
F26 0.00039 0.00098 0.00161
F27 0.00029 -0.00009 0.00210
F28 -0.00687 -0.00866 0.00807
Ni1 -0.00012 0.00115 -0.00397
Ni2 0.00123 0.00044 -0.00461
Ni3 -0.00005 0.00080 0.01092
Ni4 -0.00036 -0.00034 -0.00445
Ni5 0.00022 0.02436 0.03571
Ni6 -0.00158 0.00078 -0.00384
Ni7 0.00030 0.00027 -0.00407
Ni8 0.00010 0.00011 -0.00522
Fe1 0.00041 0.00037 -0.00601
Fe2 -0.00153 0.00127 -0.00500
Fe3 -0.01835 -0.00966 0.02800
Fe4 0.00037 0.00025 -0.00458
Fe5 -0.00003 -0.00209 -0.00423
Fe6 0.00057 -0.00072 -0.00526
Fe7 -0.00115 -0.00073 -0.00442
Fe8 -0.00129 0.00040 -0.00399
Fe9 0.00238 0.00029 -0.00624
Fe10 -0.02754 0.01894 0.03868
O1 0.00006 0.00003 0.00520
O2 -0.00201 -0.00105 0.00348
O3 -0.00070 0.00042 0.00553
O4 -0.00224 0.00145 0.00470

F24 moved by 0.00111 0.00084 -0.01493; energy -116547.076312
F1 -0.00072 -0.00017 -0.00144
F2 0.00858 -0.00641 -0.00807
F3 0.00043 -0.00115 -0.00180
F4 0.00079 -0.00023 -0.00255
F5 0.00329 -0.00174 -0.00067
F6 0.00437 -0.00648 0.01038
F7 0.00216 0.00087 -0.00227
F8 -0.00054 0.00083 -0.00232
F9 0.00087 -0.00066 -0.00240
F10 -0.00289 0.00410 0.00892
F11 -0.00162 0.00723 -0.00862
F12 -0.00060 -0.00058 -0.00041
F13 -0.00086 0.00073 -0.00214
F14 -0.00507 -0.00816 -0.00587
F15 -0.00114 0.00023 -0.00202
F16 0.00027 0.00003 0.00478
F17 0.00043 0.00014 -0.00065
F18 0.00108 -0.00041 -0.00223
F19 -0.00258 0.00133 -0.00172
F20 0.01191 -0.00145 0.01125
F21 0.00117 -0.00068 -0.00243
F22 -0.00119 0.00027 -0.00224
F23 0.00088 -0.00044 -0.00258
F24 -0.06541 0.04296 0.11362
F25 -0.00732 -0.00341 -0.00847
F26 -0.00024 0.00136 -0.00185
F27 -0.00124 0.00087 -0.00251
F28 0.00662 0.00853 -0.00829
Ni1 -0.00011 0.00117 0.00135
Ni2 0.00135 0.00041 0.00062
Ni3 -0.00011 -0.00053 -0.01127
Ni4 -0.00006 -0.00058 0.00429
Ni5 -0.00048 -0.02343 -0.03484
Ni6 0.00205 -0.00083 0.00382
Ni7 0.00039 0.00019 0.00125
Ni8 -0.00065 0.00061 0.00389
Fe1 0.00024 0.00002 0.00322
Fe2 0.00189 -0.00155 0.00492
Fe3 0.01705 0.00931 -0.02850
Fe4 -0.00134 0.00101 0.00347
Fe5 0.00006 -0.00151 0.00538
Fe6 -0.00096 0.00024 0.00459
Fe7 -0.00037 -0.00115 0.00102
Fe8 0.00179 -0.00090 0.00472
Fe9 0.00250 0.00091 0.00298
Fe10 0.02923 -0.02056 -0.04008
O1 0.00041 0.00003 -0.00118
O2 -0.00184 -0.00130 -0.00272
O3 -0.00030 0.00012 -0.00073
O4 -0.00218 0.00082 -0.00163

F25 moved by 0.01500 -0.00005 -0.00004; energy -116547.076358
F1 0.00113 0.00220 0.00075
F2 0.02675 -0.00155 -0.00826
F3 0.00077 -0.00119 0.00024
F4 -0.00064 0.00056 0.00072
F5 0.00011 0.00022 0.00112
F6 0.00171 -0.00196 0.00268
F7 -0.00311 0.00521 0.00500
F8 0.00060 0.00010 0.00085
F9 -0.00010 0.00003 0.00082
F10 -0.00456 -0.00091 -0.00005
F11 0.00243 0.00968 -0.00413
F12 -0.00026 -0.00083 0.00175
F13 0.00022 0.00006 0.00094
F14 0.00044 0.00049 0.00109
F15 0.00350 -0.00995 0.01035
F16 0.00232 -0.01184 -0.00346
F17 0.00044 0.00006 0.00123
F18 -0.00024 0.00035 0.00094
F19 0.00002 0.00006 0.00080
F20 0.00058 -0.00062 -0.00217
F21 0.00343 0.00259 -0.00725
F22 -0.00006 -0.00044 0.00090
F23 -0.00010 0.00007 0.00079
F24 0.00302 0.00569 0.00760
F25 -0.10927 -0.00708 -0.05627
F26 0.00017 0.00112 0.00047
F27 -0.00018 0.00020 0.00061
F28 -0.00025 -0.00041 0.00073
Ni1 0.00000 0.00119 -0.00221
Ni2 0.00121 0.00044 -0.00293
Ni3 -0.00051 -0.00125 -0.00023
Ni4 -0.00026 -0.00042 -0.00155
Ni5 0.03047 -0.01176 0.02345
Ni6 0.01286 0.00178 0.00477
Ni7 0.00035 0.00026 -0.00218
Ni8 -0.00017 0.00028 -0.00219
Fe1 0.00036 0.00025 -0.00294
Fe2 -0.00002 0.00000 -0.00176
Fe3 -0.00290 0.00015 0.00342
Fe4 0.03296 0.01808 0.02485
Fe5 -0.00287 -0.00214 -0.00144
Fe6 0.00005 -0.00038 -0.00196
Fe7 -0.00093 -0.00092 -0.00271
Fe8 -0.00006 -0.00008 -0.00127
Fe9 0.00268 0.00260 -0.00064
Fe10 0.00208 -0.00014 -0.00179
O1 0.00020 0.00005 0.00306
O2 -0.00135 -0.00117 0.00110
O3 -0.00058 0.00030 0.00347
O4 -0.00243 0.00102 0.00282

F25 moved by -0.01500 0.00005 0.00004; energy -116547.076375
F1 -0.00008 -0.00284 0.00095
F2 -0.02735 0.00114 0.00838
F3 0.00046 -0.00129 -0.00074
F4 0.00009 0.00016 -0.00090
F5 0.00100 -0.00001 -0.00040
F6 -0.00176 0.00216 -0.00264
F7 0.00481 -0.00152 -0.00422
F8 0.00002 0.00047 -0.00074
F9 0.00049 -0.00032 -0.00083
F10 0.00492 0.00100 -0.00027
F11 -0.00231 -0.01012 0.00386
F12 -0.00043 -0.00069 0.00069
F13 -0.00034 0.00041 -0.00067
F14 -0.00057 0.00038 -0.00099
F15 -0.00434 0.00827 -0.00943
F16 -0.00220 0.01208 0.00428
F17 0.00067 0.00013 0.00045
F18 0.00043 -0.00003 -0.00066
F19 0.00009 -0.00035 -0.00064
F20 -0.00025 0.00044 0.00277
F21 -0.00279 -0.00265 0.00724
F22 -0.00064 -0.00008 -0.00068
F23 0.00043 -0.00029 -0.00085
F24 -0.00298 -0.00697 -0.00750
F25 0.10767 0.00302 0.05596
F26 -0.00002 0.00122 -0.00070
F27 -0.00077 0.00057 -0.00102
F28 -0.00024 0.00010 -0.00073
Ni1 -0.00022 0.00112 -0.00042
Ni2 0.00137 0.00041 -0.00106
Ni3 0.00042 0.00151 0.00005
Ni4 -0.00016 -0.00049 0.00139
Ni5 -0.03261 0.01284 -0.02524
Ni6 -0.01225 -0.00159 -0.00503
Ni7 0.00033 0.00020 -0.00064
Ni8 -0.00038 0.00044 0.00087
Fe1 0.00029 0.00013 0.00014
Fe2 0.00036 -0.00026 0.00169
Fe3 0.00287 0.00020 -0.00434
Fe4 -0.03133 -0.01512 -0.02401
Fe5 0.00286 -0.00141 0.00257
Fe6 -0.00043 -0.00010 0.00129
Fe7 -0.00059 -0.00094 -0.00071
Fe8 0.00055 -0.00041 0.00201
Fe9 0.00218 -0.00138 -0.00264
Fe10 -0.00267 0.00019 0.00189
O1 0.00028 0.00000 0.00094
O2 -0.00245 -0.00121 -0.00033
O3 -0.00042 0.00023 0.00134
O4 -0.00197 0.00124 0.00025

F25 moved by -0.00649 0.01352 -0.00001; energy -116547.076353
F1 0.00274 0.00222 0.00065
F2 -0.01206 -0.00257 0.00520
F3 0.00065 -0.00109 -0.00059
F4 0.00010 0.00015 -0.00093
F5 0.00085 0.00007 -0.00038
F6 -0.00283 0.00062 -0.00266
F7 0.00082 0.00586 0.00659
F8 0.00001 0.00048 -0.00076
F9 0.00050 -0.00032 -0.00086
F10 0.00481 0.00599 -0.00706
F11 0.00828 0.00601 0.00369
F12 -0.00042 -0.00073 0.00065
F13 -0.00037 0.00041 -0.00069
F14 -0.00028 0.00085 -0.00102
F15 -0.01085 -0.00057 -0.01002
F16 -0.01151 0.02321 0.00785
F17 0.00052 -0.00001 0.00032
F18 0.00043 -0.00005 -0.00067
F19 0.00028 -0.00048 -0.00065
F20 -0.00046 -0.00020 0.00275
F21 0.00456 -0.00359 -0.00378
F22 -0.00065 -0.00008 -0.00070
F23 0.00043 -0.00030 -0.00084
F24 0.00114 -0.00576 -0.00028
F25 0.04322 -0.10095 0.06218
F26 -0.00004 0.00125 -0.00069
F27 -0.00078 0.00059 -0.00104
F28 -0.00049 -0.00031 -0.00075
Ni1 -0.00013 0.00133 -0.00044
Ni2 0.00133 0.00050 -0.00123
Ni3 -0.00070 0.00230 0.00153
Ni4 -0.00016 -0.00049 0.00142
Ni5 -0.02610 0.02324 -0.02579
Ni6 -0.00269 0.04172 -0.02500
Ni7 0.00040 0.00010 -0.00045
Ni8 -0.00038 0.00044 0.00090
Fe1 0.00029 0.00013 0.00019
Fe2 0.00041 -0.00020 0.00172
Fe3 0.00059 -0.00185 -0.00517
Fe4 0.00002 0.00723 -0.00816
Fe5 0.00114 -0.00506 0.00215
Fe6 -0.00044 -0.00010 0.00133
Fe7 -0.00070 -0.00108 -0.00060
Fe8 0.00051 -0.00048 0.00204
Fe9 0.00412 0.00229 -0.00220
Fe10 -0.00142 -0.00074 0.00021
O1 0.00031 0.00008 0.00091
O2 -0.00208 -0.00144 -0.00118
O3 -0.00045 0.00018 0.00131
O4 -0.00249 0.00124 0.00093

F25 moved by 0.00649 -0.01352 0.00001; energy -116547.076350
F1 -0.00178 -0.00303 0.00105
F2 0.01151 0.00218 -0.00486
F3 0.00057 -0.00138 0.00009
F4 -0.00065 0.00057 0.00075
F5 0.00025 0.00014 0.00109
F6 0.00274 -0.00051 0.00270
F7 0.00093 -0.00217 -0.00579
F8 0.00060 0.00009 0.00087
F9 -0.00011 0.00003 0.00085
F10 -0.00439 -0.00586 0.00656
F11 -0.00829 -0.00654 -0.00400
F12 -0.00026 -0.00080 0.00179
F13 0.00024 0.00006 0.00097
F14 0.00016 0.00004 0.00113
F15 0.01023 -0.00085 0.01099
F16 0.01168 -0.02300 -0.00719
F17 0.00058 0.00020 0.00134
F18 -0.00024 0.00037 0.00095
F19 -0.00016 0.00019 0.00081
F20 0.00080 0.00006 -0.00215
F21 -0.00396 0.00368 0.00366
F22 -0.00005 -0.00043 0.00091
F23 -0.00010 0.00008 0.00079
F24 -0.00107 0.00456 0.00057
F25 -0.04135 0.10314 -0.06299
F26 0.00019 0.00109 0.00046
F27 -0.00018 0.00018 0.00063
F28 0.00000 -0.00001 0.00075
Ni1 -0.00009 0.00098 -0.00219
Ni2 0.00125 0.00035 -0.00276
Ni3 0.00059 -0.00202 -0.00172
Ni4 -0.00026 -0.00042 -0.00158
Ni5 0.02362 -0.02225 0.02390
Ni6 0.00295 -0.04581 0.02747
Ni7 0.00028 0.00036 -0.00237
Ni8 -0.00017 0.00028 -0.00222
Fe1 0.00035 0.00025 -0.00299
Fe2 -0.00006 -0.00006 -0.00180
Fe3 -0.00074 0.00203 0.00424
Fe4 -0.00131 -0.00618 0.00684
Fe5 -0.00114 0.00148 -0.00102
Fe6 0.00005 -0.00038 -0.00201
Fe7 -0.00082 -0.00078 -0.00281
Fe8 -0.00002 -0.00001 -0.00130
Fe9 0.00076 -0.00106 -0.00105
Fe10 0.00085 0.00078 -0.00011
O1 0.00017 -0.00002 0.00310
O2 -0.00173 -0.00094 0.00194
O3 -0.00055 0.00036 0.00349
O4 -0.00191 0.00103 0.00213

F25 moved by -0.00111 -0.00084 0.01493; energy -116547.076373
F1 0.00025 -0.00174 -0.00382
F2 0.00686 -0.00001 -0.00957
F3 0.00087 -0.00141 0.00126
F4 -0.00128 0.00091 0.00222
F5 -0.00020 0.00065 0.00261
F6 0.00263 -0.00139 0.00017
F7 -0.00011 0.00803 0.00623
F8 0.00112 -0.00024 0.00230
F9 -0.00064 0.00039 0.00231
F10 -0.00351 -0.00951 0.00788
F11 -0.00464 0.00110 -0.00895
F12 -0.00012 -0.00091 0.00278
F13 0.00073 -0.00027 0.00242
F14 0.00063 -0.00001 0.00249
F15 0.00954 -0.00618 0.00893
F16 0.00435 -0.00650 -0.01029
F17 0.00065 0.00009 0.00222
F18 -0.00084 0.00068 0.00240
F19 -0.00064 0.00025 0.00221
F20 -0.00218 0.00132 0.00220
F21 -0.00744 -0.00304 0.00948
F22 0.00045 -0.00077 0.00233
F23 -0.00060 0.00038 0.00231
F24 0.00655 0.00655 0.00844
F25 -0.04750 0.04901 -0.10845
F26 0.00038 0.00099 0.00152
F27 0.00034 -0.00012 0.00210
F28 0.00051 -0.00058 0.00227
Ni1 -0.00014 0.00107 -0.00372
Ni2 0.00126 0.00040 -0.00444
Ni3 0.00146 -0.00029 -0.00430
Ni4 -0.00035 -0.00034 -0.00421
Ni5 0.01622 -0.01173 0.03401
Ni6 -0.00128 -0.02895 0.03781
Ni7 0.00028 0.00030 -0.00397
Ni8 0.00004 0.00013 -0.00499
Fe1 0.00041 0.00036 -0.00576
Fe2 -0.00045 0.00019 -0.00476
Fe3 0.00166 -0.00063 0.00997
Fe4 0.01551 0.00665 0.02515
Fe5 0.00025 -0.00172 -0.00328
Fe6 0.00048 -0.00064 -0.00491
Fe7 -0.00112 -0.00065 -0.00431
Fe8 -0.00033 0.00015 -0.00436
Fe9 0.00405 -0.00132 -0.00553
Fe10 0.00099 -0.00163 -0.00461
O1 0.00006 0.00001 0.00500
O2 -0.00196 -0.00066 0.00356
O3 -0.00068 0.00045 0.00535
O4 -0.00254 0.00122 0.00427

F25 moved by 0.00111 0.00084 -0.01493; energy -116547.076379
F1 0.00077 0.00091 0.00535
F2 -0.00726 -0.00031 0.00993
F3 0.00035 -0.00106 -0.00175
F4 0.00074 -0.00020 -0.00240
F5 0.00130 -0.00045 -0.00188
F6 -0.00271 0.00154 -0.00003
F7 0.00179 -0.00419 -0.00534
F8 -0.00051 0.00081 -0.00219
F9 0.00103 -0.00067 -0.00232
F10 0.00388 0.00993 -0.00850
F11 0.00475 -0.00155 0.00866
F12 -0.00057 -0.00060 -0.00033
F13 -0.00088 0.00074 -0.00215
F14 -0.00075 0.00086 -0.00239
F15 -0.01005 0.00449 -0.00794
F16 -0.00421 0.00673 0.01112
F17 0.00045 0.00010 -0.00056
F18 0.00103 -0.00038 -0.00210
F19 0.00075 -0.00054 -0.00209
F20 0.00260 -0.00153 -0.00162
F21 0.00781 0.00289 -0.00929
F22 -0.00116 0.00025 -0.00211
F23 0.00092 -0.00059 -0.00232
F24 -0.00675 -0.00789 -0.00841
F25 0.04782 -0.04906 0.10826
F26 -0.00023 0.00135 -0.00175
F27 -0.00130 0.00092 -0.00251
F28 -0.00098 0.00027 -0.00227
Ni1 -0.00008 0.00124 0.00109
Ni2 0.00132 0.00045 0.00045
Ni3 -0.00160 0.00056 0.00414
Ni4 -0.00007 -0.00057 0.00404
Ni5 -0.01820 0.01250 -0.03491
Ni6 0.00184 0.02700 -0.03710
Ni7 0.00041 0.00016 0.00115
Ni8 -0.00058 0.00058 0.00365
Fe1 0.00025 0.00003 0.00296
Fe2 0.00079 -0.00046 0.00469
Fe3 -0.00171 0.00086 -0.01107
Fe4 -0.01599 -0.00523 -0.02630
Fe5 -0.00021 -0.00187 0.00440
Fe6 -0.00086 0.00016 0.00424
Fe7 -0.00039 -0.00122 0.00091
Fe8 0.00082 -0.00064 0.00509
Fe9 0.00088 0.00251 0.00229
Fe10 -0.00158 0.00171 0.00472
O1 0.00040 0.00006 -0.00098
O2 -0.00186 -0.00170 -0.00279
O3 -0.00033 0.00010 -0.00056
O4 -0.00187 0.00104 -0.00120

F26 moved by 0.01500 -0.00005 -0.00004; energy -116547.076395
F1 0.00036 -0.00042 0.00104
F2 -0.00035 -0.00012 0.00043
F3 0.00774 0.00366 0.00761
F4 -0.00321 -0.00073 -0.00008
F5 0.00046 0.00018 0.00068
F6 0.00008 0.00001 0.00035
F7 0.00133 0.00200 0.00040
F8 0.00131 -0.00107 0.00217
F9 0.00018 -0.00001 0.00025
F10 0.00006 0.00014 0.00011
F11 0.00015 -0.00028 0.00015
F12 0.00240 0.00522 0.00121
F13 0.00015 0.00023 0.00060
F14 0.00003 0.00038 0.00037
F15 -0.00023 -0.00071 0.00066
F16 -0.00003 0.00016 0.00068
F17 -0.00578 -0.00069 0.00107
F18 0.00198 0.00325 0.00246
F19 -0.00005 -0.00009 0.00041
F20 0.00029 -0.00016 0.00061
F21 0.00009 -0.00008 0.00038
F22 -0.00002 -0.00078 -0.00153
F23 -0.00001 -0.00012 0.00019
F24 -0.00011 -0.00053 0.00041
F25 -0.00033 -0.00045 -0.00003
F26 -0.10458 0.02612 -0.01842
F27 -0.00055 0.00027 0.00003
F28 -0.00015 -0.00022 0.00031
Ni1 0.01031 -0.00180 -0.00144
Ni2 -0.00193 0.00153 -0.00023
Ni3 -0.00001 0.00010 -0.00069
Ni4 0.01246 -0.00345 0.00854
Ni5 -0.00017 -0.00016 -0.00038
Ni6 0.00035 -0.00009 -0.00065
Ni7 0.02671 -0.01317 0.01933
Ni8 0.00105 0.00074 -0.00123
Fe1 -0.00172 -0.00101 0.00072
Fe2 0.00002 -0.00008 -0.00067
Fe3 -0.00011 0.00017 -0.00110
Fe4 -0.00048 0.00060 -0.00125
Fe5 -0.00259 -0.00211 0.00013
Fe6 -0.00046 -0.00114 0.00004
Fe7 0.01376 0.00609 -0.01231
Fe8 0.00020 -0.00018 -0.00030
Fe9 0.00318 0.00202 -0.00159
Fe10 -0.00020 -0.00003 -0.00058
O1 0.03695 0.00283 -0.00177
O2 0.00148 -0.00234 0.00223
O3 0.00113 -0.01859 -0.00475
O4 -0.00116 -0.00505 -0.00467

F26 moved by -0.01500 0.00005 0.00004; energy -116547.076392
F1 0.00069 -0.00030 0.00063
F2 -0.00014 -0.00024 -0.00018
F3 -0.00654 -0.00629 -0.00830
F4 0.00262 0.00150 -0.00017
F5 0.00065 0.00002 0.00004
F6 -0.00013 0.00014 -0.00025
F7 0.00039 0.00169 0.00040
F8 -0.00072 0.00159 -0.00201
F9 0.00021 -0.00027 -0.00025
F10 0.00028 0.00000 -0.00049
F11 -0.00009 -0.00018 -0.00045
F12 -0.00308 -0.00678 0.00120
F13 -0.00027 0.00023 -0.00031
F14 -0.00017 0.00050 -0.00025
F15 -0.00057 -0.00080 0.00008
F16 0.00018 0.00002 0.00008
F17 0.00692 0.00083 0.00065
F18 -0.00180 -0.00286 -0.00213
F19 0.00016 -0.00019 -0.00023
F20 0.00006 -0.00001 0.00001
F21 0.00051 0.00008 -0.00043
F22 -0.00065 0.00029 0.00175
F23 0.00033 -0.00009 -0.00026
F24 0.00011 -0.00068 -0.00020
F25 -0.00052 -0.00028 -0.00062
F26 0.10485 -0.02589 0.02022
F27 -0.00040 0.00050 -0.00044
F28 -0.00035 -0.00009 -0.00030
Ni1 -0.01060 0.00421 -0.00112
Ni2 0.00458 -0.00061 -0.00372
Ni3 -0.00011 0.00016 0.00049
Ni4 -0.01167 0.00190 -0.00771
Ni5 -0.00008 -0.00022 0.00079
Ni6 0.00016 0.00003 0.00059
Ni7 -0.02872 0.01558 -0.02405
Ni8 -0.00160 -0.00001 -0.00010
Fe1 0.00234 0.00131 -0.00355
Fe2 0.00033 -0.00019 0.00057
Fe3 0.00006 0.00007 0.00015
Fe4 -0.00050 0.00065 0.00014
Fe5 0.00262 -0.00146 0.00102
Fe6 0.00005 0.00067 -0.00072
Fe7 -0.01418 -0.00723 0.00788
Fe8 0.00029 -0.00031 0.00102
Fe9 0.00169 -0.00084 -0.00171
Fe10 -0.00038 0.00009 0.00068
O1 -0.03606 -0.00276 0.00578
O2 -0.00530 0.00009 -0.00151
O3 -0.00216 0.01916 0.00954
O4 -0.00335 0.00728 0.00772

F26 moved by -0.00649 0.01352 -0.00001; energy -116547.076330
F1 0.00051 -0.00024 0.00066
F2 -0.00013 -0.00023 -0.00017
F3 0.00173 -0.00783 -0.00137
F4 0.00180 0.00337 -0.00385
F5 0.00065 0.00002 0.00005
F6 -0.00013 0.00014 -0.00025
F7 0.00070 0.00209 0.00056
F8 -0.00134 0.00037 -0.00198
F9 0.00030 -0.00034 -0.00027
F10 0.00028 0.00000 -0.00049
F11 -0.00009 -0.00019 -0.00045
F12 0.00351 0.00387 0.00139
F13 -0.00009 0.00051 -0.00031
F14 -0.00016 0.00050 -0.00025
F15 -0.00045 -0.00079 0.00009
F16 0.00018 0.00002 0.00008
F17 0.00267 0.00828 -0.00573
F18 0.00058 -0.00187 0.00068
F19 0.00016 -0.00020 -0.00024
F20 0.00006 -0.00001 0.00001
F21 0.00028 -0.00032 -0.00048
F22 -0.00111 0.00019 0.00192
F23 0.00022 -0.00002 -0.00027
F24 0.00011 -0.00068 -0.00020
F25 -0.00052 -0.00026 -0.00061
F26 0.06967 -0.09317 0.01612
F27 -0.00054 0.00025 -0.00043
F28 -0.00035 -0.00009 -0.00030
Ni1 -0.00346 0.02452 0.00832
Ni2 0.00295 -0.00134 -0.00410
Ni3 -0.00011 0.00016 0.00049
Ni4 -0.00643 0.00946 -0.00698
Ni5 -0.00008 -0.00022 0.00079
Ni6 0.00019 0.00012 0.00061
Ni7 -0.02798 0.02199 -0.02481
Ni8 -0.00091 -0.00049 -0.00097
Fe1 0.00057 -0.00280 -0.00260
Fe2 0.00030 -0.00023 0.00057
Fe3 0.00006 0.00007 0.00015
Fe4 -0.00052 0.00053 0.00006
Fe5 0.00072 -0.00021 0.00135
Fe6 -0.00078 0.00121 0.00031
Fe7 -0.00291 0.00457 -0.00006
Fe8 0.00032 -0.00027 0.00102
Fe9 0.00312 -0.00172 -0.00138
Fe10 -0.00038 0.00009 0.00068
O1 -0.01652 -0.00632 0.00877
O2 -0.00499 0.00260 -0.00085
O3 -0.01339 0.03525 0.00669
O4 -0.00829 -0.00032 0.00798

F26 moved by 0.00649 -0.01352 0.00001; energy -116547.076298
F1 0.00055 -0.00050 0.00099
F2 -0.00034 -0.00012 0.00044
F3 -0.00042 0.00533 0.00096
F4 -0.00238 -0.00264 0.00373
F5 0.00045 0.00018 0.00068
F6 0.00008 0.00001 0.00034
F7 0.00100 0.00161 0.00023
F8 0.00198 0.00024 0.00213
F9 0.00010 0.00005 0.00026
F10 0.00006 0.00013 0.00011
F11 0.00015 -0.00027 0.00014
F12 -0.00423 -0.00541 0.00105
F13 -0.00005 -0.00005 0.00059
F14 0.00004 0.00036 0.00037
F15 -0.00036 -0.00073 0.00065
F16 -0.00003 0.00018 0.00068
F17 -0.00142 -0.00801 0.00724
F18 -0.00043 0.00217 -0.00044
F19 -0.00005 -0.00009 0.00038
F20 0.00029 -0.00016 0.00062
F21 0.00031 0.00032 0.00043
F22 0.00040 -0.00073 -0.00167
F23 0.00011 -0.00020 0.00025
F24 -0.00011 -0.00053 0.00041
F25 -0.00034 -0.00046 -0.00003
F26 -0.06738 0.09683 -0.01354
F27 -0.00041 0.00054 0.00003
F28 -0.00012 -0.00022 0.00031
Ni1 0.00315 -0.02432 -0.01246
Ni2 -0.00039 0.00209 0.00013
Ni3 -0.00002 0.00011 -0.00067
Ni4 0.00702 -0.01102 0.00764
Ni5 -0.00017 -0.00016 -0.00037
Ni6 0.00032 -0.00017 -0.00065
Ni7 0.02554 -0.01959 0.01990
Ni8 0.00036 0.00122 -0.00038
Fe1 0.00016 0.00321 -0.00026
Fe2 0.00004 -0.00003 -0.00066
Fe3 -0.00011 0.00016 -0.00110
Fe4 -0.00046 0.00072 -0.00116
Fe5 -0.00070 -0.00335 -0.00024
Fe6 0.00039 -0.00169 -0.00099
Fe7 0.00130 -0.00644 -0.00327
Fe8 0.00017 -0.00022 -0.00030
Fe9 0.00176 0.00291 -0.00187
Fe10 -0.00021 -0.00003 -0.00057
O1 0.01686 0.00636 -0.00478
O2 0.00103 -0.00505 0.00150
O3 0.01258 -0.03520 -0.00187
O4 0.00392 0.00268 -0.00494

F26 moved by -0.00111 -0.00084 0.01493; energy -116547.076475
F1 0.00114 -0.00069 0.00243
F2 -0.00088 0.00021 0.00181
F3 0.00820 0.00141 0.00450
F4 -0.00189 -0.00741 0.00637
F5 -0.00006 0.00050 0.00211
F6 0.00057 -0.00028 0.00169
F7 -0.00008 0.00237 0.00256
F8 0.00221 -0.00068 0.00007
F9 -0.00044 0.00019 0.00169
F10 -0.00042 0.00043 0.00146
F11 0.00065 -0.00063 0.00155
F12 -0.00091 -0.00181 -0.00577
F13 0.00034 -0.00019 0.00194
F14 0.00054 0.00005 0.00178
F15 0.00017 -0.00118 0.00205
F16 -0.00048 0.00047 0.00203
F17 0.00194 -0.00830 0.00530
F18 0.00538 0.00454 0.00293
F19 -0.00052 0.00021 0.00179
F20 0.00081 -0.00050 0.00200
F21 -0.00017 0.00041 0.00149
F22 -0.00279 0.00172 0.00206
F23 -0.00026 0.00024 0.00162
F24 -0.00061 -0.00019 0.00180
F25 0.00017 -0.00071 0.00132
F26 -0.01341 0.01168 -0.09422
F27 0.00013 0.00014 0.00147
F28 0.00037 -0.00052 0.00172
Ni1 0.00161 0.01749 0.02827
Ni2 0.00069 0.00112 0.00839
Ni3 0.00019 -0.00002 -0.00335
Ni4 -0.00514 0.00107 0.01303
Ni5 -0.00038 -0.00005 -0.00303
Ni6 0.00043 -0.00021 -0.00319
Ni7 0.02106 -0.01342 0.02953
Ni8 0.00005 -0.00056 -0.00371
Fe1 -0.00033 0.00057 0.00825
Fe2 -0.00026 0.00012 -0.00359
Fe3 -0.00052 0.00042 -0.00393
Fe4 0.00010 0.00027 -0.00400
Fe5 0.00036 -0.00107 -0.00272
Fe6 0.00179 -0.00050 -0.00445
Fe7 -0.01283 -0.00802 0.02197
Fe8 -0.00020 0.00004 -0.00316
Fe9 0.00157 -0.00007 -0.00483
Fe10 0.00018 -0.00029 -0.00342
O1 0.00235 0.00497 -0.01449
O2 0.00024 -0.00255 -0.00276
O3 -0.00104 -0.00709 -0.01378
O4 -0.00966 0.00636 0.00739

F26 moved by 0.00111 0.00084 -0.01493; energy -116547.076475
F1 -0.00009 -0.00004 -0.00075
F2 0.00039 -0.00056 -0.00154
F3 -0.00715 -0.00396 -0.00513
F4 0.00131 0.00790 -0.00635
F5 0.00117 -0.00030 -0.00136
F6 -0.00062 0.00042 -0.00159
F7 0.00181 0.00132 -0.00176
F8 -0.00156 0.00123 0.00000
F9 0.00084 -0.00047 -0.00167
F10 0.00075 -0.00029 -0.00183
F11 -0.00059 0.00017 -0.00185
F12 0.00022 0.00033 0.00818
F13 -0.00047 0.00065 -0.00164
F14 -0.00068 0.00082 -0.00164
F15 -0.00097 -0.00032 -0.00129
F16 0.00063 -0.00027 -0.00126
F17 -0.00085 0.00871 -0.00375
F18 -0.00506 -0.00413 -0.00256
F19 0.00062 -0.00050 -0.00162
F20 -0.00044 0.00032 -0.00137
F21 0.00077 -0.00039 -0.00152
F22 0.00202 -0.00218 -0.00177
F23 0.00058 -0.00045 -0.00165
F24 0.00060 -0.00101 -0.00159
F25 -0.00102 -0.00001 -0.00196
F26 0.01288 -0.00886 0.09503
F27 -0.00107 0.00066 -0.00186
F28 -0.00085 0.00022 -0.00170
Ni1 -0.00191 -0.01636 -0.03158
Ni2 0.00188 -0.00029 -0.01243
Ni3 -0.00030 0.00028 0.00313
Ni4 0.00545 -0.00238 -0.01245
Ni5 0.00014 -0.00034 0.00343
Ni6 0.00008 0.00015 0.00311
Ni7 -0.02133 0.01448 -0.03264
Ni8 -0.00060 0.00127 0.00236
Fe1 0.00094 -0.00017 -0.01087
Fe2 0.00060 -0.00038 0.00347
Fe3 0.00046 -0.00018 0.00296
Fe4 -0.00107 0.00097 0.00286
Fe5 -0.00038 -0.00251 0.00381
Fe6 -0.00215 0.00003 0.00374
Fe7 0.01226 0.00666 -0.02602
Fe8 0.00069 -0.00052 0.00386
Fe9 0.00334 0.00127 0.00152
Fe10 -0.00077 0.00035 0.00350
O1 -0.00186 -0.00491 0.01839
O2 -0.00411 0.00020 0.00366
O3 0.00001 0.00767 0.01845
O4 0.00543 -0.00424 -0.00450

F27 moved by 0.01500 -0.00005 -0.00004; energy -116547.076435
F1 0.00082 -0.00055 0.00166
F2 -0.00055 0.00000 0.00100
F3 0.00069 -0.00128 0.00029
F4 -0.00482 0.00359 0.00446
F5 -0.00318 -0.00120 0.00132
F6 0.00045 0.00014 0.00114
F7 0.00049 0.00215 0.00130
F8 0.00085 0.00266 -0.00027
F9 0.02735 -0.00126 -0.00998
F10 -0.00028 0.00018 0.00055
F11 0.00034 -0.00042 0.00070
F12 -0.00017 -0.00070 0.00164
F13 0.00193 0.01001 -0.00415
F14 0.00099 -0.00044 0.00252
F15 -0.00008 -0.00095 0.00124
F16 -0.00020 0.00029 0.00122
F17 0.00056 0.00009 0.00137
F18 0.00313 0.00279 -0.00661
F19 0.00335 0.00687 0.00787
F20 0.00026 -0.00046 0.00113
F21 -0.00005 0.00026 0.00085
F22 0.00429 -0.00882 0.01007
F23 0.00279 -0.01329 -0.00475
F24 -0.00012 -0.00039 0.00088
F25 -0.00013 -0.00054 0.00051
F26 0.00000 0.00106 0.00047
F27 -0.09879 0.00720 -0.05725
F28 0.00015 -0.00065 -0.00206
Ni1 -0.00023 0.00118 -0.00234
Ni2 0.00142 0.00051 -0.00290
Ni3 0.00223 0.00011 -0.00208
Ni4 0.00055 0.00153 0.00030
Ni5 -0.00038 -0.00009 -0.00142
Ni6 0.00037 -0.00013 -0.00165
Ni7 0.00027 0.00013 -0.00254
Ni8 0.01092 0.00186 0.00409
Fe1 -0.00269 -0.00004 -0.00296
Fe2 -0.00347 -0.00038 0.00421
Fe3 -0.00025 0.00032 -0.00219
Fe4 -0.00024 0.00047 -0.00228
Fe5 -0.00001 -0.00189 -0.00114
Fe6 0.02282 0.01166 0.01912
Fe7 -0.00084 -0.00087 -0.00249
Fe8 0.03205 -0.01993 0.03199
Fe9 0.00241 0.00050 -0.00331
Fe10 -0.00054 -0.00107 -0.00045
O1 0.00063 -0.00015 0.00267
O2 -0.00193 -0.00110 0.00149
O3 -0.00089 -0.00014 0.00402
O4 -0.00225 0.00121 0.00269

F27 moved by -0.01500 0.00005 0.00004; energy -116547.076444
F1 0.00023 -0.00019 0.00000
F2 0.00008 -0.00036 -0.00072
F3 0.00053 -0.00119 -0.00077
F4 0.00431 -0.00285 -0.00461
F5 0.00432 0.00146 -0.00065
F6 -0.00049 0.00000 -0.00104
F7 0.00121 0.00155 -0.00052
F8 -0.00025 -0.00215 0.00036
F9 -0.02699 0.00100 0.01011
F10 0.00062 -0.00005 -0.00094
F11 -0.00028 -0.00004 -0.00100
F12 -0.00051 -0.00082 0.00080
F13 -0.00212 -0.00957 0.00438
F14 -0.00105 0.00125 -0.00236
F15 -0.00071 -0.00056 -0.00050
F16 0.00034 -0.00010 -0.00046
F17 0.00053 0.00010 0.00029
F18 -0.00300 -0.00241 0.00685
F19 -0.00329 -0.00710 -0.00762
F20 0.00009 0.00029 -0.00050
F21 0.00064 -0.00025 -0.00089
F22 -0.00496 0.00847 -0.01006
F23 -0.00241 0.01304 0.00467
F24 0.00013 -0.00082 -0.00066
F25 -0.00072 -0.00017 -0.00115
F26 0.00015 0.00128 -0.00070
F27 0.09864 -0.00323 0.05618
F28 -0.00062 0.00034 0.00209
Ni1 -0.00001 0.00114 -0.00030
Ni2 0.00117 0.00033 -0.00111
Ni3 -0.00234 0.00019 0.00189
Ni4 -0.00095 -0.00246 -0.00049
Ni5 0.00014 -0.00030 0.00183
Ni6 0.00014 0.00007 0.00159
Ni7 0.00042 0.00033 -0.00029
Ni8 -0.01154 -0.00147 -0.00522
Fe1 0.00336 0.00041 0.00014
Fe2 0.00380 -0.00001 -0.00434
Fe3 0.00020 -0.00008 0.00123
Fe4 -0.00074 0.00078 0.00116
Fe5 0.00004 -0.00171 0.00226
Fe6 -0.02541 -0.01358 -0.02140
Fe7 -0.00068 -0.00100 -0.00092
Fe8 -0.03008 0.01794 -0.02907
Fe9 0.00249 0.00071 0.00003
Fe10 -0.00009 0.00113 0.00057
O1 -0.00016 0.00021 0.00136
O2 -0.00191 -0.00126 -0.00072
O3 -0.00011 0.00068 0.00079
O4 -0.00217 0.00107 0.00039

F27 moved by -0.00649 0.01352 -0.00001; energy -116547.076321
F1 0.00024 -0.00021 -0.00005
F2 0.00012 -0.00030 -0.00074
F3 0.00056 -0.00122 -0.00082
F4 -0.00013 0.00421 0.00662
F5 0.00587 0.00506 -0.00589
F6 -0.00021 0.00034 -0.00111
F7 0.00122 0.00154 -0.00053
F8 0.00184 0.00273 -0.00033
F9 -0.01205 -0.00211 0.00471
F10 0.00044 0.00000 -0.00097
F11 -0.00029 -0.00003 -0.00103
F12 -0.00037 -0.00054 0.00074
F13 0.00882 0.00659 0.00447
F14 -0.00110 -0.00096 -0.00161
F15 -0.00074 -0.00054 -0.00049
F16 0.00036 -0.00011 -0.00047
F17 0.00049 0.00011 0.00031
F18 0.00427 -0.00310 -0.00325
F19 -0.00077 -0.00684 -0.00297
F20 -0.00012 -0.00005 -0.00060
F21 0.00068 -0.00025 -0.00094
F22 -0.01127 -0.00078 -0.01003
F23 -0.01083 0.02611 0.01100
F24 0.00028 -0.00086 -0.00066
F25 -0.00073 -0.00014 -0.00113
F26 0.00001 0.00103 -0.00062
F27 0.04548 -0.10607 0.06775
F28 -0.00103 -0.00013 0.00198
Ni1 -0.00010 0.00119 -0.00049
Ni2 0.00131 0.00054 -0.00110
Ni3 -0.00134 0.00002 0.00074
Ni4 0.00172 0.00089 -0.00049
Ni5 0.00011 -0.00037 0.00187
Ni6 0.00014 0.00008 0.00163
Ni7 0.00033 0.00015 -0.00033
Ni8 -0.00271 0.04547 -0.02981
Fe1 0.00118 -0.00285 0.00038
Fe2 0.00109 -0.00186 -0.00528
Fe3 0.00030 -0.00003 0.00127
Fe4 -0.00073 0.00076 0.00117
Fe5 0.00008 -0.00172 0.00229
Fe6 0.00275 0.00842 -0.00587
Fe7 -0.00057 -0.00107 -0.00061
Fe8 -0.03039 0.02427 -0.03242
Fe9 0.00248 0.00070 0.00006
Fe10 -0.00190 0.00170 0.00201
O1 0.00010 -0.00022 0.00043
O2 -0.00190 -0.00123 -0.00074
O3 -0.00075 0.00073 0.00151
O4 -0.00225 0.00098 0.00040

F27 moved by 0.00649 -0.01352 0.00001; energy -116547.076310
F1 0.00084 -0.00058 0.00166
F2 -0.00051 0.00005 0.00103
F3 0.00066 -0.00126 0.00032
F4 -0.00042 -0.00359 -0.00698
F5 -0.00482 -0.00494 0.00688
F6 0.00016 -0.00023 0.00118
F7 0.00047 0.00215 0.00131
F8 -0.00117 -0.00211 0.00037
F9 0.01261 0.00188 -0.00485
F10 -0.00012 0.00013 0.00060
F11 0.00036 -0.00041 0.00070
F12 -0.00029 -0.00091 0.00172
F13 -0.00911 -0.00612 -0.00422
F14 0.00118 0.00143 0.00194
F15 -0.00010 -0.00095 0.00128
F16 -0.00020 0.00030 0.00124
F17 0.00062 0.00007 0.00136
F18 -0.00411 0.00310 0.00370
F19 0.00081 0.00634 0.00260
F20 0.00050 -0.00012 0.00120
F21 -0.00003 0.00028 0.00084
F22 0.01035 0.00006 0.01009
F23 0.01113 -0.02613 -0.01052
F24 -0.00029 -0.00033 0.00086
F25 -0.00014 -0.00053 0.00057
F26 0.00014 0.00131 0.00039
F27 -0.04912 0.10409 -0.06808
F28 0.00078 -0.00013 -0.00192
Ni1 -0.00009 0.00115 -0.00217
Ni2 0.00123 0.00031 -0.00294
Ni3 0.00109 0.00041 -0.00083
Ni4 -0.00213 -0.00179 0.00033
Ni5 -0.00035 -0.00002 -0.00148
Ni6 0.00037 -0.00013 -0.00168
Ni7 0.00040 0.00032 -0.00242
Ni8 0.00252 -0.04081 0.02565
Fe1 -0.00045 0.00321 -0.00319
Fe2 -0.00064 0.00168 0.00516
Fe3 -0.00034 0.00027 -0.00223
Fe4 -0.00022 0.00045 -0.00235
Fe5 0.00000 -0.00187 -0.00123
Fe6 -0.00294 -0.00872 0.00539
Fe7 -0.00104 -0.00082 -0.00278
Fe8 0.03305 -0.02582 0.03560
Fe9 0.00241 0.00050 -0.00334
Fe10 0.00121 -0.00166 -0.00194
O1 0.00035 0.00046 0.00366
O2 -0.00201 -0.00121 0.00153
O3 -0.00040 0.00001 0.00318
O4 -0.00222 0.00125 0.00277

F27 moved by -0.00111 -0.00084 0.01493; energy -116547.076350
F1 0.00134 -0.00087 0.00314
F2 -0.00109 0.00036 0.00251
F3 0.00077 -0.00134 0.00129
F4 -0.00090 0.00718 0.00643
F5 -0.00476 -0.00863 0.00784
F6 0.00064 -0.00030 0.00249
F7 -0.00014 0.00268 0.00291
F8 0.00017 -0.00068 -0.00369
F9 0.00780 -0.00124 -0.00978
F10 -0.00057 0.00051 0.00203
F11 0.00093 -0.00075 0.00222
F12 0.00004 -0.00102 0.00286
F13 -0.00553 0.00129 -0.00916
F14 0.00240 -0.00044 0.00101
F15 0.00046 -0.00129 0.00278
F16 -0.00072 0.00062 0.00269
F17 0.00067 0.00007 0.00230
F18 -0.00760 -0.00284 0.00961
F19 0.00699 0.00845 0.00814
F20 0.00089 -0.00055 0.00264
F21 -0.00066 0.00071 0.00238
F22 0.01020 -0.00519 0.00875
F23 0.00506 -0.00764 -0.01139
F24 -0.00076 -0.00013 0.00235
F25 0.00038 -0.00087 0.00199
F26 0.00033 0.00105 0.00154
F27 -0.05075 0.05393 -0.11159
F28 -0.00216 0.00125 0.00155
Ni1 -0.00011 0.00115 -0.00396
Ni2 0.00122 0.00042 -0.00445
Ni3 0.00115 -0.00096 -0.00437
Ni4 0.00125 -0.00186 -0.00393
Ni5 -0.00052 0.00004 -0.00435
Ni6 0.00057 -0.00029 -0.00452
Ni7 0.00032 0.00028 -0.00404
Ni8 -0.00195 -0.02731 0.03747
Fe1 0.00085 0.00091 -0.00511
Fe2 0.00125 -0.00093 0.01147
Fe3 -0.00077 0.00057 -0.00539
Fe4 0.00019 0.00019 -0.00533
Fe5 -0.00006 -0.00205 -0.00417
Fe6 0.01053 0.00425 0.02368
Fe7 -0.00118 -0.00074 -0.00441
Fe8 0.02513 -0.01861 0.03744
Fe9 0.00233 0.00032 -0.00624
Fe10 0.00170 -0.00067 -0.00449
O1 0.00009 0.00050 0.00525
O2 -0.00203 -0.00107 0.00343
O3 -0.00117 0.00012 0.00545
O4 -0.00223 0.00144 0.00468

F27 moved by 0.00111 0.00084 -0.01493; energy -116547.076356
F1 -0.00027 0.00012 -0.00150
F2 0.00064 -0.00069 -0.00222
F3 0.00045 -0.00114 -0.00179
F4 0.00035 -0.00667 -0.00677
F5 0.00581 0.00856 -0.00685
F6 -0.00069 0.00044 -0.00240
F7 0.00183 0.00102 -0.00213
F8 0.00048 0.00129 0.00388
F9 -0.00740 0.00093 0.00968
F10 0.00090 -0.00037 -0.00241
F11 -0.00086 0.00030 -0.00254
F12 -0.00072 -0.00047 -0.00041
F13 0.00528 -0.00084 0.00941
F14 -0.00251 0.00119 -0.00090
F15 -0.00127 -0.00022 -0.00202
F16 0.00087 -0.00043 -0.00193
F17 0.00044 0.00012 -0.00062
F18 0.00801 0.00322 -0.00956
F19 -0.00671 -0.00859 -0.00795
F20 -0.00054 0.00038 -0.00202
F21 0.00126 -0.00070 -0.00245
F22 -0.01123 0.00478 -0.00877
F23 -0.00468 0.00736 0.01142
F24 0.00076 -0.00108 -0.00214
F25 -0.00124 0.00017 -0.00261
F26 -0.00018 0.00129 -0.00176
F27 0.04838 -0.05373 0.11106
F28 0.00169 -0.00150 -0.00150
Ni1 -0.00010 0.00117 0.00131
Ni2 0.00134 0.00043 0.00044
Ni3 -0.00128 0.00124 0.00421
Ni4 -0.00170 0.00098 0.00375
Ni5 0.00028 -0.00043 0.00475
Ni6 -0.00006 0.00024 0.00446
Ni7 0.00038 0.00019 0.00124
Ni8 0.00136 0.03014 -0.03975
Fe1 -0.00019 -0.00053 0.00230
Fe2 -0.00091 0.00069 -0.01140
Fe3 0.00073 -0.00033 0.00442
Fe4 -0.00116 0.00104 0.00419
Fe5 0.00010 -0.00153 0.00527
Fe6 -0.01136 -0.00490 -0.02441
Fe7 -0.00037 -0.00113 0.00100
Fe8 -0.02267 0.01684 -0.03546
Fe9 0.00256 0.00088 0.00296
Fe10 -0.00229 0.00073 0.00458
O1 0.00037 -0.00040 -0.00122
O2 -0.00182 -0.00133 -0.00264
O3 0.00013 0.00048 -0.00067
O4 -0.00220 0.00082 -0.00157

F28 moved by 0.01500 -0.00005 -0.00004; energy -116547.076334
F1 0.00080 -0.00057 0.00167
F2 -0.00002 0.00014 0.00086
F3 0.00067 -0.00128 0.00031
F4 -0.00063 0.00050 0.00058
F5 0.00407 -0.01170 -0.00411
F6 0.00158 0.00256 0.00036
F7 0.00052 0.00213 0.00132
F8 0.00059 0.00021 0.00116
F9 0.00235 0.00646 0.00597
F10 -0.00492 0.00246 0.00363
F11 0.00051 -0.00021 0.00052
F12 -0.00025 -0.00079 0.00181
F13 -0.00180 -0.00111 0.00127
F14 0.00176 0.01126 -0.00429
F15 -0.00012 -0.00090 0.00128
F16 -0.00046 0.00002 0.00163
F17 0.00060 0.00007 0.00136
F18 -0.00017 0.00026 0.00097
F19 0.02886 0.00161 -0.01157
F20 0.00465 -0.00931 0.00947
F21 -0.00001 0.00027 0.00083
F22 -0.00023 -0.00052 0.00104
F23 -0.00607 -0.00425 0.00364
F24 0.00321 0.00075 -0.00634
F25 -0.00044 -0.00063 0.00041
F26 0.00019 0.00110 0.00051
F27 -0.00007 -0.00037 -0.00207
F28 -0.11310 -0.00639 -0.06377
Ni1 -0.00009 0.00116 -0.00228
Ni2 0.00125 0.00043 -0.00296
Ni3 0.04153 0.01729 0.02840
Ni4 -0.00040 -0.00035 -0.00165
Ni5 0.00028 0.00225 0.00040
Ni6 0.00054 -0.00020 -0.00161
Ni7 0.00035 0.00025 -0.00233
Ni8 0.00059 -0.00082 -0.00162
Fe1 0.00034 0.00031 -0.00301
Fe2 0.03402 -0.01598 0.03087
Fe3 -0.00343 -0.00016 -0.00251
Fe4 -0.00024 0.00041 -0.00242
Fe5 0.00001 -0.00191 -0.00118
Fe6 0.00196 -0.00127 -0.00216
Fe7 -0.00095 -0.00087 -0.00266
Fe8 -0.00169 -0.00005 0.00560
Fe9 0.00240 0.00049 -0.00333
Fe10 0.00616 0.00668 0.00510
O1 0.00016 0.00011 0.00319
O2 -0.00199 -0.00117 0.00150
O3 -0.00063 0.00042 0.00347
O4 -0.00224 0.00125 0.00270

F28 moved by -0.01500 0.00005 0.00004; energy -116547.076346
F1 0.00027 -0.00021 -0.00008
F2 -0.00036 -0.00039 -0.00058
F3 0.00054 -0.00120 -0.00082
F4 0.00018 0.00011 -0.00091
F5 -0.00294 0.01198 0.00502
F6 -0.00160 -0.00234 -0.00026
F7 0.00117 0.00155 -0.00055
F8 -0.00001 0.00035 -0.00108
F9 -0.00192 -0.00684 -0.00616
F10 0.00517 -0.00238 -0.00410
F11 -0.00044 -0.00023 -0.00087
F12 -0.00041 -0.00066 0.00063
F13 0.00103 0.00165 -0.00131
F14 -0.00188 -0.01045 0.00439
F15 -0.00073 -0.00058 -0.00051
F16 0.00062 0.00016 -0.00088
F17 0.00050 0.00011 0.00029
F18 0.00035 -0.00020 -0.00060
F19 -0.02844 -0.00169 0.01119
F20 -0.00426 0.00894 -0.00867
F21 0.00068 -0.00024 -0.00095
F22 -0.00052 -0.00010 -0.00074
F23 0.00610 0.00375 -0.00313
F24 -0.00318 -0.00200 0.00655
F25 -0.00043 -0.00004 -0.00099
F26 -0.00004 0.00124 -0.00074
F27 -0.00089 0.00132 0.00172
F28 0.11127 0.00247 0.06384
Ni1 -0.00010 0.00118 -0.00037
Ni2 0.00130 0.00042 -0.00106
Ni3 -0.03824 -0.01506 -0.02586
Ni4 -0.00003 -0.00053 0.00152
Ni5 -0.00054 -0.00263 0.00003
Ni6 -0.00003 0.00015 0.00158
Ni7 0.00039 0.00022 -0.00039
Ni8 -0.00084 0.00152 0.00012
Fe1 0.00037 0.00006 0.00023
Fe2 -0.03545 0.01716 -0.03333
Fe3 0.00338 0.00042 0.00158
Fe4 -0.00071 0.00080 0.00126
Fe5 0.00008 -0.00169 0.00228
Fe6 -0.00239 0.00065 0.00156
Fe7 -0.00065 -0.00103 -0.00070
Fe8 0.00218 -0.00032 -0.00489
Fe9 0.00249 0.00070 0.00007
Fe10 -0.00667 -0.00625 -0.00518
O1 0.00028 0.00015 0.00088
O2 -0.00192 -0.00127 -0.00074
O3 -0.00053 0.00032 0.00120
O4 -0.00222 0.00100 0.00043

F28 moved by -0.00649 0.01352 -0.00001; energy -116547.076442
F1 0.00024 -0.00021 -0.00001
F2 -0.00008 -0.00077 -0.00108
F3 0.00055 -0.00120 -0.00080
F4 0.00001 0.00032 -0.00086
F5 -0.01241 0.02439 0.01048
F6 0.00186 0.00171 0.00040
F7 0.00121 0.00155 -0.00051
F8 0.00016 0.00073 -0.00104
F9 0.00054 -0.00391 -0.00098
F10 0.00129 0.00375 0.00688
F11 -0.00018 0.00018 -0.00087
F12 -0.00043 -0.00071 0.00064
F13 -0.00088 0.00083 -0.00216
F14 0.00797 0.00648 0.00436
F15 -0.00069 -0.00056 -0.00050
F16 0.00017 0.00042 -0.00039
F17 0.00050 0.00011 0.00030
F18 0.00046 -0.00019 -0.00061
F19 -0.01301 -0.00359 0.00521
F20 -0.00923 0.00052 -0.00856
F21 0.00062 -0.00025 -0.00089
F22 -0.00070 -0.00036 -0.00068
F23 0.00517 0.00602 -0.00815
F24 0.00470 -0.00336 -0.00456
F25 -0.00066 -0.00050 -0.00106
F26 -0.00004 0.00124 -0.00073
F27 -0.00108 0.00049 0.00183
F28 0.04556 -0.08682 0.05494
Ni1 -0.00011 0.00116 -0.00037
Ni2 0.00132 0.00042 -0.00106
Ni3 -0.00370 0.01070 -0.00487
Ni4 -0.00008 -0.00061 0.00147
Ni5 0.00151 0.00123 -0.00012
Ni6 0.00011 0.00005 0.00168
Ni7 0.00035 0.00022 -0.00047
Ni8 -0.00142 0.00240 0.00136
Fe1 0.00033 0.00017 0.00018
Fe2 -0.02957 0.01884 -0.02995
Fe3 0.00126 -0.00289 0.00155
Fe4 -0.00086 0.00091 0.00113
Fe5 0.00004 -0.00171 0.00228
Fe6 -0.00107 -0.00081 0.00011
Fe7 -0.00061 -0.00101 -0.00074
Fe8 0.00163 -0.00357 -0.00397
Fe9 0.00249 0.00070 0.00003
Fe10 0.00096 0.02745 -0.02073
O1 0.00029 0.00005 0.00088
O2 -0.00188 -0.00122 -0.00073
O3 -0.00043 0.00021 0.00130
O4 -0.00219 0.00103 0.00041

F28 moved by 0.00649 -0.01352 0.00001; energy -116547.076439
F1 0.00081 -0.00053 0.00166
F2 -0.00039 0.00042 0.00134
F3 0.00067 -0.00127 0.00030
F4 -0.00055 0.00040 0.00067
F5 0.01358 -0.02422 -0.00987
F6 -0.00198 -0.00161 -0.00028
F7 0.00051 0.00214 0.00129
F8 0.00046 -0.00015 0.00115
F9 -0.00012 0.00366 0.00101
F10 -0.00087 -0.00366 -0.00724
F11 0.00023 -0.00063 0.00055
F12 -0.00026 -0.00081 0.00180
F13 0.00059 -0.00035 0.00238
F14 -0.00809 -0.00566 -0.00420
F15 -0.00012 -0.00094 0.00124
F16 -0.00002 -0.00023 0.00114
F17 0.00059 0.00007 0.00136
F18 -0.00027 0.00049 0.00090
F19 0.01310 0.00338 -0.00506
F20 0.00973 -0.00061 0.00936
F21 -0.00002 0.00025 0.00083
F22 0.00000 -0.00017 0.00090
F23 -0.00482 -0.00631 0.00808
F24 -0.00470 0.00217 0.00475
F25 -0.00020 -0.00022 0.00041
F26 0.00018 0.00110 0.00049
F27 0.00013 0.00031 -0.00224
F28 -0.04348 0.08873 -0.05439
Ni1 -0.00010 0.00116 -0.00226
Ni2 0.00126 0.00043 -0.00293
Ni3 0.00330 -0.01064 0.00449
Ni4 -0.00035 -0.00031 -0.00162
Ni5 -0.00177 -0.00160 0.00054
Ni6 0.00040 -0.00010 -0.00172
Ni7 0.00033 0.00025 -0.00234
Ni8 0.00092 -0.00166 -0.00271
Fe1 0.00032 0.00022 -0.00297
Fe2 0.02800 -0.01843 0.02775
Fe3 -0.00133 0.00314 -0.00250
Fe4 -0.00012 0.00033 -0.00224
Fe5 -0.00001 -0.00188 -0.00114
Fe6 0.00070 0.00027 -0.00078
Fe7 -0.00092 -0.00086 -0.00266
Fe8 -0.00124 0.00302 0.00473
Fe9 0.00240 0.00050 -0.00329
Fe10 -0.00194 -0.03004 0.02251
O1 0.00018 0.00003 0.00314
O2 -0.00197 -0.00115 0.00149
O3 -0.00058 0.00035 0.00349
O4 -0.00223 0.00124 0.00267

F28 moved by -0.00111 -0.00084 0.01493; energy -116547.076399
F1 0.00135 -0.00089 0.00312
F2 -0.00102 0.00084 0.00238
F3 0.00079 -0.00133 0.00128
F4 -0.00115 0.00087 0.00215
F5 0.00665 -0.00861 -0.01027
F6 0.00005 -0.00009 -0.00436
F7 -0.00014 0.00267 0.00289
F8 0.00094 -0.00024 0.00250
F9 0.00495 0.00754 0.00596
F10 0.00036 0.00791 0.00852
F11 0.00118 -0.00096 0.00235
F12 -0.00009 -0.00092 0.00282
F13 0.00154 -0.00155 0.00108
F14 -0.00519 0.00165 -0.00915
F15 0.00046 -0.00128 0.00276
F16 -0.00104 0.00035 0.00261
F17 0.00067 0.00005 0.00230
F18 -0.00081 0.00065 0.00239
F19 0.00637 -0.00080 -0.01050
F20 0.00938 -0.00514 0.00771
F21 -0.00065 0.00072 0.00237
F22 0.00036 -0.00063 0.00236
F23 -0.00450 -0.01022 0.00911
F24 -0.00768 -0.00240 0.00872
F25 0.00032 -0.00079 0.00196
F26 0.00038 0.00098 0.00158
F27 -0.00250 0.00169 0.00130
F28 -0.05491 0.03531 -0.10650
Ni1 -0.00011 0.00115 -0.00393
Ni2 0.00122 0.00044 -0.00457
Ni3 0.01917 0.00976 0.03430
Ni4 -0.00039 -0.00030 -0.00439
Ni5 0.00148 -0.00151 -0.00382
Ni6 0.00050 -0.00027 -0.00451
Ni7 0.00031 0.00028 -0.00401
Ni8 0.00147 -0.00042 -0.00518
Fe1 0.00035 0.00038 -0.00597
Fe2 0.02283 -0.01274 0.03368
Fe3 -0.00050 0.00056 -0.00444
Fe4 0.00010 0.00024 -0.00522
Fe5 -0.00007 -0.00204 -0.00415
Fe6 0.00106 -0.00162 -0.00449
Fe7 -0.00116 -0.00073 -0.00437
Fe8 0.00164 -0.00024 0.01152
Fe9 0.00234 0.00033 -0.00621
Fe10 -0.00142 -0.01946 0.02760
O1 0.00008 0.00005 0.00515
O2 -0.00202 -0.00108 0.00345
O3 -0.00071 0.00044 0.00545
O4 -0.00224 0.00143 0.00466

F28 moved by 0.00111 0.00084 -0.01493; energy -116547.076396
F1 -0.00029 0.00014 -0.00147
F2 0.00055 -0.00118 -0.00212
F3 0.00044 -0.00115 -0.00177
F4 0.00060 -0.00016 -0.00235
F5 -0.00555 0.00878 0.01107
F6 -0.00009 0.00028 0.00432
F7 0.00185 0.00102 -0.00211
F8 -0.00032 0.00081 -0.00239
F9 -0.00472 -0.00795 -0.00611
F10 0.00004 -0.00755 -0.00872
F11 -0.00112 0.00050 -0.00266
F12 -0.00059 -0.00059 -0.00038
F13 -0.00178 0.00199 -0.00080
F14 0.00506 -0.00087 0.00928
F15 -0.00127 -0.00023 -0.00202
F16 0.00119 -0.00017 -0.00187
F17 0.00043 0.00014 -0.00063
F18 0.00100 -0.00036 -0.00210
F19 -0.00630 0.00058 0.01066
F20 -0.00876 0.00485 -0.00688
F21 0.00125 -0.00071 -0.00243
F22 -0.00107 0.00010 -0.00214
F23 0.00486 0.01023 -0.00932
F24 0.00747 0.00112 -0.00829
F25 -0.00118 0.00008 -0.00260
F26 -0.00023 0.00136 -0.00181
F27 0.00161 -0.00094 -0.00173
F28 0.05543 -0.03591 0.10691
Ni1 -0.00011 0.00117 0.00130
Ni2 0.00135 0.00041 0.00058
Ni3 -0.01833 -0.00908 -0.03412
Ni4 -0.00004 -0.00061 0.00423
Ni5 -0.00169 0.00108 0.00426
Ni6 0.00001 0.00022 0.00446
Ni7 0.00038 0.00019 0.00120
Ni8 -0.00200 0.00115 0.00383
Fe1 0.00031 0.00000 0.00318
Fe2 -0.02442 0.01353 -0.03497
Fe3 0.00048 -0.00032 0.00349
Fe4 -0.00108 0.00100 0.00411
Fe5 0.00009 -0.00154 0.00528
Fe6 -0.00145 0.00113 0.00383
Fe7 -0.00037 -0.00114 0.00097
Fe8 -0.00115 -0.00027 -0.01095
Fe9 0.00255 0.00088 0.00294
Fe10 0.00085 0.01833 -0.02714
O1 0.00039 0.00003 -0.00113
O2 -0.00182 -0.00130 -0.00268
O3 -0.00031 0.00012 -0.00067
O4 -0.00217 0.00083 -0.00158

Ni1 moved by 0.01500 -0.00005 -0.00004; energy -116547.075407
F1 0.00196 -0.00043 0.00150
F2 -0.00032 -0.00016 0.00013
F3 0.03200 -0.01580 0.02268
F4 0.00168 -0.00022 -0.00123
F5 0.00055 0.00011 0.00037
F6 -0.00002 0.00007 0.00006
F7 -0.00183 0.00193 0.00155
F8 -0.00097 0.00040 -0.00003
F9 0.00028 -0.00016 0.00000
F10 0.00017 0.00007 -0.00019
F11 0.00002 -0.00030 -0.00012
F12 0.02376 0.00262 -0.01437
F13 -0.00004 0.00032 0.00019
F14 -0.00006 0.00043 0.00007
F15 -0.00030 -0.00154 0.00105
F16 0.00009 0.00011 0.00039
F17 -0.00218 0.00082 0.00008
F18 -0.00035 -0.00142 0.00113
F19 0.00005 -0.00014 0.00009
F20 0.00017 -0.00008 0.00032
F21 0.00103 0.00113 -0.00076
F22 -0.00033 0.00055 -0.00085
F23 0.00013 -0.00012 -0.00003
F24 0.00000 -0.00061 0.00012
F25 -0.00031 -0.00034 -0.00034
F26 0.01055 0.00241 0.00234
F27 -0.00058 0.00034 -0.00021
F28 -0.00024 -0.00016 0.00001
Ni1 -0.23609 0.01854 -0.01814
Ni2 0.06950 0.00050 0.00119
Ni3 -0.00006 0.00013 -0.00011
Ni4 0.00376 0.00615 0.00799
Ni5 -0.00012 -0.00021 0.00024
Ni6 -0.00026 0.00012 0.00002
Ni7 0.00259 -0.03189 -0.00756
Ni8 0.00049 0.00035 -0.00085
Fe1 -0.01230 0.00066 -0.00385
Fe2 0.00013 -0.00013 -0.00008
Fe3 -0.00001 0.00013 -0.00050
Fe4 -0.00026 0.00071 -0.00020
Fe5 0.01185 -0.00128 0.00416
Fe6 -0.00053 -0.00055 -0.00063
Fe7 0.00879 0.02650 0.00361
Fe8 0.00026 -0.00023 0.00034
Fe9 0.00306 -0.00914 -0.01755
Fe10 -0.00029 0.00003 0.00004
O1 -0.00462 -0.00063 0.00333
O2 0.00945 0.00021 0.00029
O3 0.04386 -0.01671 0.03598
O4 0.03588 0.01692 -0.02165

Ni1 moved by -0.01500 0.00005 0.00004; energy -116547.075409
F1 -0.00090 -0.00030 0.00018
F2 -0.00016 -0.00020 0.00014
F3 -0.03400 0.01571 -0.02531
F4 -0.00223 0.00093 0.00106
F5 0.00055 0.00010 0.00035
F6 -0.00003 0.00007 0.00004
F7 0.00354 0.00173 -0.00078
F8 0.00160 0.00018 0.00016
F9 0.00011 -0.00013 0.00000
F10 0.00017 0.00007 -0.00020
F11 0.00004 -0.00016 -0.00018
F12 -0.02659 -0.00537 0.01865
F13 -0.00008 0.00015 0.00009
F14 -0.00007 0.00045 0.00005
F15 -0.00050 0.00004 -0.00032
F16 0.00006 0.00007 0.00036
F17 0.00332 -0.00056 0.00158
F18 0.00056 0.00175 -0.00085
F19 0.00006 -0.00014 0.00009
F20 0.00017 -0.00008 0.00031
F21 -0.00042 -0.00113 0.00070
F22 -0.00038 -0.00106 0.00106
F23 0.00019 -0.00009 -0.00004
F24 0.00000 -0.00061 0.00010
F25 -0.00054 -0.00039 -0.00031
F26 -0.01040 -0.00007 -0.00262
F27 -0.00037 0.00043 -0.00020
F28 -0.00026 -0.00015 0.00000
Ni1 0.23603 -0.01808 0.01550
Ni2 -0.06655 0.00039 -0.00503
Ni3 -0.00006 0.00013 -0.00008
Ni4 -0.00427 -0.00708 -0.00809
Ni5 -0.00012 -0.00017 0.00018
Ni6 0.00077 -0.00016 -0.00008
Ni7 -0.00189 0.03239 0.00483
Ni8 -0.00105 0.00037 -0.00049
Fe1 0.01301 -0.00019 0.00101
Fe2 0.00021 -0.00014 0.00000
Fe3 -0.00004 0.00010 -0.00045
Fe4 -0.00072 0.00054 -0.00091
Fe5 -0.01184 -0.00232 -0.00299
Fe6 0.00015 0.00007 -0.00005
Fe7 -0.01032 -0.02839 -0.00701
Fe8 0.00024 -0.00026 0.00039
Fe9 0.00172 0.01032 0.01418
Fe10 -0.00029 0.00003 0.00007
O1 0.00510 0.00055 0.00063
O2 -0.01328 -0.00231 0.00057
O3 -0.04310 0.01561 -0.02836
O4 -0.03715 -0.01262 0.02205

Ni1 moved by -0.00649 0.01352 -0.00001; energy -116547.075475
F1 0.00008 0.00049 0.00099
F2 -0.00022 -0.00011 0.00012
F3 -0.02973 0.02203 -0.02529
F4 -0.00105 0.00278 0.00077
F5 0.00056 0.00010 0.00035
F6 -0.00003 0.00008 0.00003
F7 0.00187 0.00288 0.00177
F8 0.00083 0.00089 0.00079
F9 0.00015 -0.00007 -0.00001
F10 0.00018 0.00007 -0.00021
F11 -0.00005 -0.00036 -0.00015
F12 -0.00285 0.00931 -0.00140
F13 -0.00003 0.00012 0.00010
F14 -0.00007 0.00044 0.00004
F15 -0.00136 -0.00083 -0.00081
F16 0.00012 0.00000 0.00036
F17 0.00177 -0.00234 0.00144
F18 -0.00050 -0.00034 -0.00056
F19 0.00006 -0.00014 0.00006
F20 0.00017 -0.00008 0.00030
F21 0.00192 -0.00134 -0.00181
F22 0.00008 -0.00146 0.00071
F23 0.00014 -0.00013 0.00001
F24 0.00000 -0.00061 0.00009
F25 -0.00044 -0.00018 -0.00037
F26 -0.00693 0.02486 0.01603
F27 -0.00042 0.00044 -0.00020
F28 -0.00024 -0.00015 -0.00001
Ni1 0.11891 -0.19623 0.02247
Ni2 -0.02889 -0.01108 0.00375
Ni3 -0.00006 0.00014 -0.00007
Ni4 0.00651 -0.01102 0.00390
Ni5 -0.00012 -0.00021 0.00020
Ni6 0.00035 0.00061 -0.00013
Ni7 -0.02817 0.06027 -0.00447
Ni8 -0.00069 0.00091 -0.00068
Fe1 0.00563 0.00691 -0.01092
Fe2 0.00020 -0.00012 0.00004
Fe3 -0.00003 0.00014 -0.00045
Fe4 -0.00029 -0.00020 -0.00087
Fe5 -0.00499 0.01005 -0.00172
Fe6 -0.00028 -0.00054 -0.00007
Fe7 0.01936 0.01868 -0.00718
Fe8 0.00025 -0.00027 0.00038
Fe9 -0.00572 -0.00485 0.01113
Fe10 -0.00030 0.00004 0.00008
O1 0.00122 -0.00438 0.00044
O2 -0.00488 0.03095 0.01755
O3 -0.03567 0.03072 -0.02863
O4 -0.00635 0.01319 0.00204

Ni1 moved by 0.00649 -0.01352 0.00001; energy -116547.075443
F1 0.00098 -0.00123 0.00067
F2 -0.00026 -0.00025 0.00014
F3 0.02738 -0.02254 0.02261
F4 0.00050 -0.00205 -0.00096
F5 0.00055 0.00011 0.00037
F6 -0.00002 0.00007 0.00006
F7 -0.00016 0.00077 -0.00101
F8 -0.00022 -0.00031 -0.00068
F9 0.00024 -0.00021 0.00001
F10 0.00016 0.00007 -0.00018
F11 0.00011 -0.00010 -0.00015
F12 0.00217 -0.01082 0.00377
F13 -0.00010 0.00034 0.00018
F14 -0.00006 0.00044 0.00007
F15 0.00056 -0.00067 0.00154
F16 0.00003 0.00019 0.00040
F17 -0.00072 0.00246 0.00023
F18 0.00069 0.00063 0.00085
F19 0.00005 -0.00014 0.00011
F20 0.00018 -0.00008 0.00033
F21 -0.00131 0.00136 0.00175
F22 -0.00079 0.00094 -0.00050
F23 0.00019 -0.00008 -0.00006
F24 0.00000 -0.00060 0.00012
F25 -0.00041 -0.00054 -0.00027
F26 0.00729 -0.02033 -0.01456
F27 -0.00054 0.00033 -0.00020
F28 -0.00025 -0.00016 0.00002
Ni1 -0.11736 0.19912 -0.02521
Ni2 0.03143 0.01190 -0.00763
Ni3 -0.00005 0.00013 -0.00013
Ni4 -0.00697 0.01007 -0.00408
Ni5 -0.00013 -0.00017 0.00021
Ni6 0.00017 -0.00066 0.00007
Ni7 0.02895 -0.06012 0.00183
Ni8 0.00014 -0.00018 -0.00066
Fe1 -0.00500 -0.00642 0.00814
Fe2 0.00014 -0.00014 -0.00013
Fe3 -0.00002 0.00009 -0.00051
Fe4 -0.00069 0.00145 -0.00024
Fe5 0.00499 -0.01365 0.00290
Fe6 -0.00011 0.00006 -0.00062
Fe7 -0.02088 -0.02054 0.00379
Fe8 0.00024 -0.00022 0.00034
Fe9 0.01057 0.00621 -0.01443
Fe10 -0.00029 0.00003 0.00002
O1 -0.00063 0.00448 0.00351
O2 0.00062 -0.03686 -0.01924
O3 0.03694 -0.03110 0.03621
O4 0.00169 -0.01101 0.00113

Ni1 moved by -0.00111 -0.00084 0.01493; energy -116547.075664
F1 -0.00029 0.00028 -0.00303
F2 0.00072 -0.00090 -0.00254
F3 0.02143 -0.01525 0.03152
F4 0.00014 -0.00037 -0.00388
F5 0.00151 -0.00052 -0.00232
F6 -0.00094 0.00061 -0.00250
F7 0.00187 0.00103 -0.00240
F8 -0.00035 0.00021 -0.00213
F9 0.00120 -0.00080 -0.00267
F10 0.00107 -0.00050 -0.00274
F11 -0.00106 0.00049 -0.00284
F12 -0.01645 -0.00773 0.03487
F13 -0.00090 0.00098 -0.00250
F14 -0.00102 0.00104 -0.00259
F15 -0.00087 -0.00032 -0.00136
F16 0.00102 -0.00042 -0.00223
F17 0.00155 -0.00045 0.01129
F18 -0.00033 0.00064 -0.00146
F19 0.00094 -0.00070 -0.00253
F20 -0.00080 0.00056 -0.00230
F21 0.00134 -0.00018 -0.00168
F22 -0.00051 0.00043 -0.00229
F23 0.00097 -0.00061 -0.00267
F24 0.00095 -0.00124 -0.00251
F25 -0.00134 0.00016 -0.00276
F26 -0.00052 0.01174 0.02962
F27 -0.00149 0.00082 -0.00289
F28 -0.00122 0.00042 -0.00265
Ni1 -0.00210 0.03012 -0.20033
Ni2 -0.00229 0.00943 -0.03214
Ni3 -0.00043 0.00036 0.00491
Ni4 0.01202 0.00524 0.00874
Ni5 0.00022 -0.00037 0.00520
Ni6 -0.00012 -0.00099 0.00493
Ni7 -0.00516 -0.00553 -0.03096
Ni8 -0.00040 0.00041 0.00427
Fe1 0.00111 -0.01561 0.01148
Fe2 0.00081 -0.00052 0.00533
Fe3 0.00075 -0.00036 0.00482
Fe4 -0.00041 0.00184 0.00501
Fe5 0.00125 -0.00409 0.00374
Fe6 -0.00184 0.00081 0.00562
Fe7 0.00058 -0.00762 -0.02980
Fe8 0.00091 -0.00064 0.00579
Fe9 -0.01331 0.01001 0.01751
Fe10 -0.00103 0.00052 0.00541
O1 0.00011 0.00019 0.01751
O2 -0.00118 0.01529 0.03516
O3 0.02795 -0.01672 0.05691
O4 -0.02408 -0.01119 0.04302

Ni1 moved by 0.00111 0.00084 -0.01493; energy -116547.075717
F1 0.00136 -0.00101 0.00472
F2 -0.00120 0.00055 0.00280
F3 -0.02113 0.01332 -0.03206
F4 -0.00072 0.00109 0.00367
F5 -0.00040 0.00072 0.00305
F6 0.00089 -0.00047 0.00259
F7 -0.00016 0.00261 0.00316
F8 0.00098 0.00036 0.00226
F9 -0.00080 0.00051 0.00267
F10 -0.00074 0.00064 0.00235
F11 0.00112 -0.00095 0.00254
F12 0.01395 0.00524 -0.03123
F13 0.00078 -0.00052 0.00278
F14 0.00088 -0.00018 0.00271
F15 0.00004 -0.00117 0.00206
F16 -0.00087 0.00060 0.00298
F17 -0.00046 0.00065 -0.00968
F18 0.00051 -0.00030 0.00176
F19 -0.00083 0.00042 0.00270
F20 0.00115 -0.00072 0.00292
F21 -0.00072 0.00020 0.00160
F22 -0.00019 -0.00095 0.00251
F23 -0.00065 0.00040 0.00262
F24 -0.00095 0.00003 0.00273
F25 0.00048 -0.00088 0.00210
F26 0.00079 -0.00810 -0.02908
F27 0.00054 -0.00004 0.00248
F28 0.00073 -0.00073 0.00266
Ni1 -0.00063 -0.02681 0.19527
Ni2 0.00471 -0.00862 0.02813
Ni3 0.00031 -0.00010 -0.00510
Ni4 -0.01224 -0.00610 -0.00881
Ni5 -0.00046 -0.00001 -0.00478
Ni6 0.00063 0.00096 -0.00500
Ni7 0.00587 0.00609 0.02813
Ni8 -0.00015 0.00031 -0.00562
Fe1 -0.00039 0.01578 -0.01416
Fe2 -0.00046 0.00025 -0.00543
Fe3 -0.00080 0.00060 -0.00577
Fe4 -0.00059 -0.00061 -0.00613
Fe5 -0.00124 0.00048 -0.00251
Fe6 0.00143 -0.00127 -0.00628
Fe7 -0.00209 0.00573 0.02641
Fe8 -0.00041 0.00015 -0.00507
Fe9 0.01861 -0.00902 -0.02121
Fe10 0.00044 -0.00046 -0.00530
O1 0.00036 -0.00013 -0.01345
O2 -0.00279 -0.01890 -0.03481
O3 -0.02638 0.01572 -0.04992
O4 0.02187 0.01469 -0.04104

Ni2 moved by 0.01500 -0.00005 -0.00004; energy -116547.075475
F1 -0.00078 -0.00035 0.00010
F2 -0.00017 -0.00021 0.00008
F3 0.01889 0.00006 -0.01223
F4 -0.00260 0.00108 0.00145
F5 0.00057 0.00008 0.00030
F6 -0.00005 0.00008 -0.00001
F7 0.00308 0.00198 -0.00018
F8 0.00196 0.00007 0.00004
F9 0.00011 -0.00014 -0.00006
F10 0.00019 0.00005 -0.00025
F11 0.00001 -0.00017 -0.00023
F12 0.04050 -0.01980 0.03154
F13 -0.00012 0.00013 0.00004
F14 -0.00008 0.00045 0.00000
F15 -0.00024 -0.00017 0.00002
F16 0.00009 0.00007 0.00031
F17 0.01066 0.00103 0.00212
F18 0.00088 0.00219 -0.00116
F19 0.00008 -0.00015 0.00003
F20 0.00015 -0.00007 0.00026
F21 -0.00025 -0.00102 0.00038
F22 -0.00006 -0.00121 0.00135
F23 0.00023 -0.00011 -0.00007
F24 0.00002 -0.00062 0.00005
F25 -0.00051 -0.00035 -0.00035
F26 -0.00321 0.00143 -0.00097
F27 -0.00035 0.00048 -0.00025
F28 -0.00027 -0.00014 -0.00006
Ni1 0.06772 0.00036 0.00017
Ni2 -0.22853 0.03057 -0.03617
Ni3 -0.00007 0.00014 0.00002
Ni4 0.00149 -0.00969 -0.01593
Ni5 -0.00012 -0.00018 0.00029
Ni6 0.00062 -0.00017 0.00009
Ni7 0.00908 0.02827 0.00574
Ni8 -0.00115 0.00034 -0.00029
Fe1 0.01398 0.00019 0.00138
Fe2 0.00023 -0.00014 0.00011
Fe3 -0.00002 0.00010 -0.00036
Fe4 -0.00059 0.00055 -0.00080
Fe5 -0.00994 -0.00146 -0.00290
Fe6 0.00035 0.00008 0.00008
Fe7 -0.00062 -0.03235 -0.00926
Fe8 0.00024 -0.00027 0.00049
Fe9 0.00631 0.00757 0.00787
Fe10 -0.00031 0.00004 0.00017
O1 0.01399 -0.00060 0.00185
O2 -0.00606 -0.00220 0.00178
O3 0.02325 0.00931 -0.01190
O4 0.04144 -0.01514 0.03528

Ni2 moved by -0.01500 0.00005 0.00004; energy -116547.075440
F1 0.00183 -0.00040 0.00155
F2 -0.00031 -0.00015 0.00018
F3 -0.01591 -0.00146 0.01033
F4 0.00206 -0.00033 -0.00161
F5 0.00053 0.00012 0.00042
F6 -0.00001 0.00006 0.00010
F7 -0.00137 0.00173 0.00096
F8 -0.00135 0.00050 0.00007
F9 0.00028 -0.00015 0.00006
F10 0.00015 0.00008 -0.00014
F11 0.00005 -0.00029 -0.00008
F12 -0.03736 0.01577 -0.02648
F13 -0.00001 0.00034 0.00024
F14 -0.00004 0.00042 0.00011
F15 -0.00054 -0.00134 0.00072
F16 0.00006 0.00011 0.00044
F17 -0.00958 -0.00089 -0.00042
F18 -0.00071 -0.00190 0.00146
F19 0.00003 -0.00013 0.00014
F20 0.00019 -0.00010 0.00037
F21 0.00081 0.00101 -0.00042
F22 -0.00063 0.00069 -0.00112
F23 0.00010 -0.00011 0.00002
F24 -0.00002 -0.00059 0.00016
F25 -0.00035 -0.00037 -0.00030
F26 0.00331 0.00083 0.00074
F27 -0.00060 0.00030 -0.00016
F28 -0.00022 -0.00017 0.00006
Ni1 -0.06832 0.00190 -0.00297
Ni2 0.23051 -0.02777 0.03193
Ni3 -0.00005 0.00013 -0.00020
Ni4 -0.00182 0.00878 0.01590
Ni5 -0.00013 -0.00020 0.00012
Ni6 -0.00011 0.00012 -0.00013
Ni7 -0.00838 -0.02777 -0.00859
Ni8 0.00061 0.00037 -0.00104
Fe1 -0.01333 0.00017 -0.00424
Fe2 0.00011 -0.00013 -0.00019
Fe3 -0.00003 0.00013 -0.00059
Fe4 -0.00039 0.00069 -0.00031
Fe5 0.00992 -0.00219 0.00403
Fe6 -0.00073 -0.00056 -0.00076
Fe7 -0.00088 0.03043 0.00581
Fe8 0.00026 -0.00022 0.00024
Fe9 -0.00134 -0.00633 -0.01118
Fe10 -0.00028 0.00002 -0.00006
O1 -0.01355 0.00043 0.00205
O2 0.00224 -0.00004 -0.00094
O3 -0.02694 -0.01056 0.01890
O4 -0.04780 0.01902 -0.03521

Ni2 moved by -0.00649 0.01352 -0.00001; energy -116547.075428
F1 0.00142 -0.00031 0.00213
F2 -0.00028 -0.00008 0.00018
F3 -0.00274 0.00817 -0.00121
F4 0.00071 0.00189 0.00115
F5 0.00053 0.00011 0.00040
F6 -0.00001 0.00007 0.00009
F7 -0.00023 0.00319 0.00169
F8 -0.00053 0.00181 -0.00002
F9 0.00017 -0.00009 0.00003
F10 0.00016 0.00008 -0.00015
F11 0.00005 -0.00037 -0.00008
F12 -0.03296 0.02185 -0.02596
F13 -0.00012 0.00012 0.00017
F14 -0.00005 0.00043 0.00010
F15 -0.00021 -0.00136 0.00023
F16 0.00006 0.00005 0.00043
F17 -0.00383 0.01794 0.01443
F18 0.00168 -0.00194 -0.00097
F19 0.00004 -0.00014 0.00012
F20 0.00019 -0.00009 0.00036
F21 -0.00028 -0.00051 -0.00097
F22 -0.00115 -0.00063 -0.00064
F23 0.00018 -0.00015 0.00003
F24 -0.00001 -0.00060 0.00015
F25 -0.00038 -0.00028 -0.00032
F26 0.00246 -0.00018 0.00088
F27 -0.00044 0.00050 -0.00017
F28 -0.00023 -0.00017 0.00004
Ni1 -0.02951 -0.00997 0.00553
Ni2 0.12535 -0.19858 0.01975
Ni3 -0.00005 0.00013 -0.00018
Ni4 -0.00937 -0.00268 0.01638
Ni5 -0.00011 -0.00021 0.00012
Ni6 0.00014 0.00071 0.00013
Ni7 0.02241 0.02025 -0.00914
Ni8 -0.00034 0.00079 -0.00117
Fe1 -0.00462 0.01225 -0.00452
Fe2 0.00017 -0.00010 -0.00012
Fe3 -0.00004 0.00015 -0.00055
Fe4 -0.00058 0.00002 -0.00050
Fe5 0.00373 0.00509 -0.00575
Fe6 0.00021 -0.00089 -0.00081
Fe7 -0.03146 0.05976 -0.00511
Fe8 0.00022 -0.00026 0.00027
Fe9 0.00691 -0.00988 -0.00009
Fe10 -0.00028 0.00003 -0.00003
O1 -0.00101 0.03750 0.02342
O2 -0.00073 -0.00475 -0.00139
O3 -0.00655 0.01021 0.00388
O4 -0.03871 0.03119 -0.03229

Ni2 moved by 0.00649 -0.01352 0.00001; energy -116547.075431
F1 -0.00036 -0.00045 -0.00047
F2 -0.00020 -0.00028 0.00009
F3 0.00400 -0.01058 0.00074
F4 -0.00125 -0.00115 -0.00133
F5 0.00057 0.00009 0.00032
F6 -0.00004 0.00008 0.00001
F7 0.00192 0.00050 -0.00092
F8 0.00114 -0.00123 0.00013
F9 0.00022 -0.00020 -0.00004
F10 0.00018 0.00006 -0.00023
F11 0.00001 -0.00009 -0.00023
F12 0.03601 -0.02505 0.03076
F13 0.00000 0.00035 0.00011
F14 -0.00008 0.00045 0.00002
F15 -0.00057 -0.00015 0.00051
F16 0.00009 0.00014 0.00033
F17 0.00464 -0.02006 -0.01436
F18 -0.00153 0.00225 0.00128
F19 0.00007 -0.00015 0.00005
F20 0.00016 -0.00007 0.00027
F21 0.00085 0.00051 0.00093
F22 0.00046 0.00011 0.00086
F23 0.00014 -0.00006 -0.00008
F24 0.00002 -0.00061 0.00006
F25 -0.00047 -0.00044 -0.00032
F26 -0.00228 0.00258 -0.00111
F27 -0.00051 0.00027 -0.00024
F28 -0.00026 -0.00014 -0.00004
Ni1 0.02931 0.01229 -0.00824
Ni2 -0.12479 0.19882 -0.02428
Ni3 -0.00006 0.00014 -0.00002
Ni4 0.00897 0.00168 -0.01640
Ni5 -0.00013 -0.00017 0.00029
Ni6 0.00036 -0.00076 -0.00019
Ni7 -0.02174 -0.01982 0.00629
Ni8 -0.00021 -0.00007 -0.00016
Fe1 0.00528 -0.01185 0.00165
Fe2 0.00018 -0.00017 0.00003
Fe3 -0.00001 0.00009 -0.00041
Fe4 -0.00040 0.00123 -0.00061
Fe5 -0.00365 -0.00876 0.00683
Fe6 -0.00059 0.00041 0.00012
Fe7 0.02985 -0.06128 0.00159
Fe8 0.00027 -0.00023 0.00046
Fe9 -0.00197 0.01117 -0.00312
Fe10 -0.00030 0.00004 0.00014
O1 0.00195 -0.03387 -0.01704
O2 -0.00318 0.00234 0.00221
O3 0.00572 -0.00962 0.00089
O4 0.03222 -0.02825 0.03280

Ni2 moved by -0.00111 -0.00084 0.01493; energy -116547.075741
F1 -0.00031 -0.00044 -0.00172
F2 0.00073 -0.00079 -0.00242
F3 -0.00880 -0.00366 0.02740
F4 0.00067 -0.00027 -0.00216
F5 0.00149 -0.00052 -0.00227
F6 -0.00093 0.00060 -0.00245
F7 0.00130 0.00133 -0.00324
F8 -0.00057 0.00064 -0.00406
F9 0.00112 -0.00088 -0.00268
F10 0.00106 -0.00048 -0.00270
F11 -0.00083 0.00047 -0.00277
F12 0.02576 -0.01661 0.03607
F13 -0.00114 0.00094 -0.00250
F14 -0.00100 0.00103 -0.00255
F15 -0.00054 -0.00014 -0.00172
F16 0.00087 -0.00042 -0.00213
F17 0.00028 0.00912 0.02787
F18 0.00029 -0.00026 -0.00127
F19 0.00093 -0.00068 -0.00249
F20 -0.00077 0.00054 -0.00226
F21 -0.00040 -0.00027 -0.00152
F22 -0.00068 0.00024 -0.00139
F23 0.00113 -0.00057 -0.00266
F24 0.00092 -0.00123 -0.00247
F25 -0.00136 0.00003 -0.00281
F26 0.00202 -0.00027 0.01040
F27 -0.00138 0.00096 -0.00268
F28 -0.00119 0.00042 -0.00260
Ni1 -0.00205 0.00968 -0.03137
Ni2 -0.01644 0.01696 -0.19030
Ni3 -0.00043 0.00036 0.00482
Ni4 -0.01768 0.01278 0.01982
Ni5 0.00028 -0.00039 0.00511
Ni6 0.00006 -0.00005 0.00474
Ni7 0.00486 -0.00815 -0.02993
Ni8 -0.00072 -0.00080 0.00443
Fe1 0.00151 -0.00267 0.00211
Fe2 0.00081 -0.00049 0.00521
Fe3 0.00073 -0.00038 0.00478
Fe4 -0.00189 0.00172 0.00518
Fe5 0.00040 -0.01569 0.00889
Fe6 0.00003 0.00098 0.00494
Fe7 -0.00984 -0.00515 -0.03327
Fe8 0.00080 -0.00061 0.00568
Fe9 0.01370 0.00668 0.00920
Fe10 -0.00101 0.00052 0.00532
O1 0.00300 0.02101 0.04192
O2 -0.00237 -0.00025 0.01396
O3 -0.01896 -0.01083 0.03939
O4 0.02651 -0.01403 0.05514

Ni2 moved by 0.00111 0.00084 -0.01493; energy -116547.075795
F1 0.00135 -0.00029 0.00336
F2 -0.00121 0.00044 0.00268
F3 0.01143 0.00199 -0.02885
F4 -0.00122 0.00103 0.00199
F5 -0.00038 0.00072 0.00301
F6 0.00087 -0.00046 0.00254
F7 0.00044 0.00235 0.00406
F8 0.00118 -0.00008 0.00414
F9 -0.00072 0.00059 0.00268
F10 -0.00072 0.00062 0.00231
F11 0.00088 -0.00093 0.00246
F12 -0.02533 0.01449 -0.03354
F13 0.00099 -0.00048 0.00277
F14 0.00086 -0.00016 0.00267
F15 -0.00028 -0.00134 0.00245
F16 -0.00071 0.00061 0.00288
F17 0.00074 -0.01000 -0.02671
F18 -0.00014 0.00054 0.00158
F19 -0.00082 0.00040 0.00264
F20 0.00113 -0.00071 0.00287
F21 0.00101 0.00027 0.00146
F22 0.00001 -0.00077 0.00164
F23 -0.00080 0.00036 0.00262
F24 -0.00092 0.00001 0.00268
F25 0.00050 -0.00075 0.00216
F26 -0.00186 0.00260 -0.01057
F27 0.00044 -0.00017 0.00227
F28 0.00071 -0.00072 0.00261
Ni1 0.00199 -0.00733 0.02875
Ni2 0.02153 -0.01743 0.18838
Ni3 0.00031 -0.00009 -0.00500
Ni4 0.01683 -0.01339 -0.01953
Ni5 -0.00052 0.00001 -0.00468
Ni6 0.00045 0.00000 -0.00478
Ni7 -0.00415 0.00861 0.02707
Ni8 0.00018 0.00148 -0.00575
Fe1 -0.00086 0.00303 -0.00504
Fe2 -0.00047 0.00022 -0.00530
Fe3 -0.00077 0.00061 -0.00572
Fe4 0.00093 -0.00049 -0.00630
Fe5 -0.00040 0.01229 -0.00785
Fe6 -0.00040 -0.00143 -0.00560
Fe7 0.00833 0.00319 0.02987
Fe8 -0.00031 0.00012 -0.00495
Fe9 -0.00900 -0.00550 -0.01253
Fe10 0.00042 -0.00045 -0.00520
O1 -0.00237 -0.01949 -0.03753
O2 -0.00148 -0.00211 -0.01323
O3 0.01602 0.01024 -0.03364
O4 -0.03371 0.01779 -0.05433

Ni3 moved by 0.01500 -0.00005 -0.00004; energy -116547.075592
F1 0.00064 -0.00059 0.00116
F2 0.00014 0.00176 -0.00164
F3 0.00064 -0.00126 -0.00002
F4 -0.00060 0.00048 0.00031
F5 -0.00201 -0.00030 -0.00012
F6 0.04278 0.01643 0.02388
F7 0.00076 0.00200 0.00083
F8 0.00062 0.00024 0.00032
F9 -0.00286 -0.00077 0.00002
F10 0.02902 -0.01071 -0.01716
F11 0.00231 -0.00028 0.00091
F12 -0.00031 -0.00080 0.00146
F13 0.00052 -0.00079 0.00197
F14 0.01104 0.00183 -0.00031
F15 -0.00010 -0.00078 0.00071
F16 -0.00366 -0.00033 0.00082
F17 0.00058 0.00008 0.00107
F18 -0.00003 0.00031 0.00053
F19 0.03549 -0.01630 -0.02324
F20 0.01097 0.00197 -0.00084
F21 0.00004 0.00014 0.00039
F22 -0.00022 -0.00047 0.00036
F23 0.00074 0.00257 -0.00247
F24 -0.00336 -0.00085 -0.00019
F25 -0.00088 -0.00132 0.00113
F26 0.00012 0.00114 0.00014
F27 0.00183 0.00010 0.00119
F28 0.03788 0.01411 0.02119
Ni1 -0.00011 0.00115 -0.00169
Ni2 0.00128 0.00042 -0.00238
Ni3 -0.21149 -0.01861 0.00355
Ni4 -0.00020 -0.00048 -0.00071
Ni5 0.02322 -0.00117 0.00321
Ni6 0.00028 0.00042 -0.00043
Ni7 0.00033 0.00024 -0.00181
Ni8 -0.00182 0.00076 -0.00112
Fe1 0.00040 0.00019 -0.00210
Fe2 0.02407 -0.00171 0.00417
Fe3 -0.00120 -0.01258 -0.00344
Fe4 -0.00199 0.00088 -0.00100
Fe5 -0.00002 -0.00185 -0.00012
Fe6 -0.00028 0.00048 -0.00071
Fe7 -0.00083 -0.00089 -0.00213
Fe8 -0.00042 -0.01264 -0.00294
Fe9 0.00249 0.00054 -0.00231
Fe10 0.00861 0.03696 -0.00866
O1 0.00023 -0.00001 0.00246
O2 -0.00192 -0.00115 0.00085
O3 -0.00050 0.00028 0.00287
O4 -0.00222 0.00118 0.00200

Ni3 moved by -0.01500 0.00005 0.00004; energy -116547.075595
F1 0.00041 -0.00014 0.00050
F2 -0.00059 -0.00210 0.00189
F3 0.00058 -0.00122 -0.00048
F4 0.00005 0.00024 -0.00051
F5 0.00313 0.00046 0.00091
F6 -0.03918 -0.01416 -0.02111
F7 0.00097 0.00169 -0.00004
F8 0.00000 0.00033 -0.00021
F9 0.00326 0.00047 -0.00005
F10 -0.03089 0.01226 0.01913
F11 -0.00225 -0.00017 -0.00123
F12 -0.00037 -0.00072 0.00098
F13 -0.00077 0.00124 -0.00171
F14 -0.01123 -0.00117 0.00058
F15 -0.00071 -0.00072 0.00003
F16 0.00380 0.00051 -0.00004
F17 0.00052 0.00010 0.00060
F18 0.00022 0.00000 -0.00024
F19 -0.03316 0.01441 0.02071
F20 -0.01057 -0.00191 0.00130
F21 0.00057 -0.00014 -0.00044
F22 -0.00048 -0.00005 -0.00014
F23 -0.00048 -0.00287 0.00251
F24 0.00337 -0.00030 0.00035
F25 0.00002 0.00059 -0.00178
F26 0.00003 0.00120 -0.00037
F27 -0.00278 0.00068 -0.00158
F28 -0.04197 -0.01649 -0.02395
Ni1 -0.00011 0.00117 -0.00094
Ni2 0.00130 0.00042 -0.00162
Ni3 0.21147 0.01902 -0.00334
Ni4 -0.00022 -0.00043 0.00054
Ni5 -0.02343 0.00091 -0.00263
Ni6 0.00024 -0.00047 0.00038
Ni7 0.00036 0.00022 -0.00101
Ni8 0.00131 -0.00004 -0.00023
Fe1 0.00025 0.00019 -0.00070
Fe2 -0.02375 0.00137 -0.00443
Fe3 0.00102 0.01284 0.00248
Fe4 0.00101 0.00036 -0.00011
Fe5 0.00004 -0.00173 0.00126
Fe6 -0.00013 -0.00098 0.00004
Fe7 -0.00071 -0.00098 -0.00129
Fe8 0.00103 0.01214 0.00369
Fe9 0.00240 0.00066 -0.00097
Fe10 -0.00919 -0.03687 0.00875
O1 0.00026 0.00007 0.00155
O2 -0.00193 -0.00122 -0.00007
O3 -0.00050 0.00027 0.00193
O4 -0.00221 0.00109 0.00109

Ni3 moved by -0.00649 0.01352 -0.00001; energy -116547.075556
F1 0.00037 -0.00013 0.00054
F2 0.00179 0.00144 0.00173
F3 0.00058 -0.00122 -0.00046
F4 -0.00004 0.00017 -0.00048
F5 0.00143 -0.00208 0.00091
F6 -0.00320 0.01246 0.00044
F7 0.00102 0.00176 -0.00003
F8 0.00006 0.00030 -0.00019
F9 0.00085 -0.00329 0.00006
F10 -0.02406 0.02239 0.01856
F11 -0.00078 -0.00112 -0.00146
F12 -0.00038 -0.00073 0.00099
F13 -0.00134 0.00207 -0.00137
F14 -0.00442 0.04671 -0.02333
F15 -0.00066 -0.00075 0.00004
F16 0.00123 -0.00330 0.00002
F17 0.00053 0.00010 0.00063
F18 0.00025 0.00009 -0.00023
F19 -0.02711 0.02329 0.02044
F20 -0.00328 0.04352 -0.02129
F21 0.00050 -0.00017 -0.00040
F22 -0.00051 0.00000 -0.00012
F23 0.00223 0.00143 0.00235
F24 0.00159 -0.00230 0.00069
F25 -0.00147 0.00161 -0.00134
F26 0.00003 0.00119 -0.00036
F27 -0.00152 0.00024 -0.00181
F28 -0.00281 0.01100 0.00086
Ni1 -0.00012 0.00117 -0.00095
Ni2 0.00131 0.00042 -0.00164
Ni3 0.07379 -0.20479 -0.00117
Ni4 -0.00024 -0.00042 0.00052
Ni5 -0.01117 -0.00781 0.00434
Ni6 0.00066 0.00017 0.00031
Ni7 0.00036 0.00022 -0.00104
Ni8 0.00078 -0.00074 -0.00023
Fe1 0.00026 0.00018 -0.00078
Fe2 -0.01056 -0.00604 0.00323
Fe3 -0.01184 0.02146 -0.00536
Fe4 0.00039 -0.00050 -0.00017
Fe5 -0.00001 -0.00170 0.00123
Fe6 0.00040 -0.00012 -0.00001
Fe7 -0.00072 -0.00096 -0.00133
Fe8 -0.01139 0.02049 -0.00434
Fe9 0.00242 0.00064 -0.00102
Fe10 0.02910 0.02353 0.00837
O1 0.00028 0.00003 0.00157
O2 -0.00191 -0.00121 -0.00004
O3 -0.00047 0.00025 0.00197
O4 -0.00220 0.00108 0.00111

Ni3 moved by 0.00649 -0.01352 0.00001; energy -116547.075551
F1 0.00068 -0.00060 0.00112
F2 -0.00227 -0.00182 -0.00148
F3 0.00064 -0.00125 -0.00003
F4 -0.00052 0.00056 0.00030
F5 -0.00028 0.00229 -0.00016
F6 0.00300 -0.01247 -0.00052
F7 0.00069 0.00193 0.00081
F8 0.00056 0.00026 0.00032
F9 -0.00046 0.00299 -0.00008
F10 0.02226 -0.02126 -0.01679
F11 0.00084 0.00068 0.00115
F12 -0.00031 -0.00080 0.00144
F13 0.00122 -0.00160 0.00167
F14 0.00450 -0.04136 0.02063
F15 -0.00014 -0.00076 0.00069
F16 -0.00107 0.00351 0.00075
F17 0.00057 0.00009 0.00104
F18 -0.00006 0.00024 0.00052
F19 0.02961 -0.02477 -0.02283
F20 0.00330 -0.04811 0.02475
F21 0.00009 0.00018 0.00035
F22 -0.00019 -0.00049 0.00034
F23 -0.00189 -0.00160 -0.00237
F24 -0.00163 0.00105 -0.00052
F25 0.00061 -0.00234 0.00068
F26 0.00012 0.00114 0.00013
F27 0.00055 0.00057 0.00139
F28 0.00249 -0.01117 -0.00070
Ni1 -0.00012 0.00116 -0.00168
Ni2 0.00129 0.00042 -0.00236
Ni3 -0.07405 0.20516 0.00133
Ni4 -0.00019 -0.00050 -0.00069
Ni5 0.01086 0.00755 -0.00393
Ni6 -0.00015 -0.00023 -0.00035
Ni7 0.00033 0.00023 -0.00179
Ni8 -0.00133 0.00145 -0.00112
Fe1 0.00038 0.00021 -0.00204
Fe2 0.01096 0.00567 -0.00329
Fe3 0.01175 -0.02130 0.00459
Fe4 -0.00138 0.00175 -0.00093
Fe5 0.00001 -0.00188 -0.00009
Fe6 -0.00078 -0.00035 -0.00067
Fe7 -0.00081 -0.00090 -0.00209
Fe8 0.01193 -0.02092 0.00489
Fe9 0.00247 0.00057 -0.00225
Fe10 -0.02968 -0.02346 -0.00826
O1 0.00022 0.00000 0.00245
O2 -0.00192 -0.00115 0.00081
O3 -0.00051 0.00027 0.00284
O4 -0.00221 0.00119 0.00197

Ni3 moved by -0.00111 -0.00084 0.01493; energy -116547.075644
F1 -0.00110 0.00048 -0.00364
F2 -0.00063 -0.00013 -0.00367
F3 0.00026 -0.00106 -0.00318
F4 0.00175 -0.00075 -0.00471
F5 -0.00353 0.00315 0.01118
F6 0.02261 0.00536 0.03384
F7 0.00275 0.00025 -0.00452
F8 -0.00130 0.00142 -0.00436
F9 0.00243 -0.00124 -0.00396
F10 -0.02619 0.01473 0.03610
F11 -0.00204 -0.00060 -0.00420
F12 -0.00081 -0.00042 -0.00186
F13 -0.00103 0.00205 -0.00447
F14 0.00420 -0.02868 0.03683
F15 -0.00200 0.00039 -0.00426
F16 0.00232 -0.00089 -0.00346
F17 0.00030 0.00019 -0.00202
F18 0.00199 -0.00097 -0.00436
F19 -0.02825 0.01642 0.03996
F20 0.00348 -0.03215 0.03796
F21 0.00209 -0.00132 -0.00469
F22 -0.00203 0.00066 -0.00425
F23 -0.00041 -0.00029 -0.00342
F24 -0.00395 0.00299 0.01109
F25 -0.00045 0.00133 -0.00454
F26 -0.00052 0.00152 -0.00338
F27 -0.00264 0.00035 -0.00468
F28 0.02243 0.00521 0.03418
Ni1 -0.00011 0.00119 0.00370
Ni2 0.00141 0.00040 0.00293
Ni3 0.01957 0.01495 -0.20320
Ni4 0.00003 -0.00067 0.00817
Ni5 -0.00454 -0.00570 0.00399
Ni6 -0.00006 0.00027 0.00775
Ni7 0.00044 0.00014 0.00361
Ni8 -0.00055 0.00073 0.00908
Fe1 0.00015 -0.00011 0.00732
Fe2 -0.00309 -0.00517 0.00455
Fe3 0.00526 0.00404 0.00434
Fe4 -0.00160 0.00138 0.01012
Fe5 0.00022 -0.00135 0.00964
Fe6 -0.00116 0.00019 0.00800
Fe7 0.00000 -0.00136 0.00347
Fe8 0.00500 0.00390 0.00586
Fe9 0.00265 0.00115 0.00720
Fe10 -0.00984 -0.00119 -0.04259
O1 0.00052 0.00007 -0.00399
O2 -0.00177 -0.00141 -0.00552
O3 -0.00014 0.00001 -0.00352
O4 -0.00216 0.00056 -0.00445

Ni3 moved by 0.00111 0.00084 -0.01493; energy -116547.075644
F1 0.00214 -0.00121 0.00530
F2 0.00011 -0.00022 0.00393
F3 0.00095 -0.00142 0.00269
F4 -0.00230 0.00148 0.00454
F5 0.00466 -0.00297 -0.01049
F6 -0.02166 -0.00475 -0.03351
F7 -0.00102 0.00344 0.00530
F8 0.00191 -0.00086 0.00448
F9 -0.00203 0.00094 0.00389
F10 0.02419 -0.01324 -0.03483
F11 0.00211 0.00012 0.00390
F12 0.00013 -0.00111 0.00430
F13 0.00085 -0.00160 0.00475
F14 -0.00441 0.03163 -0.03739
F15 0.00120 -0.00187 0.00499
F16 -0.00219 0.00108 0.00427
F17 0.00079 0.00000 0.00367
F18 -0.00180 0.00130 0.00464
F19 0.03099 -0.01841 -0.04177
F20 -0.00311 0.02981 -0.03661
F21 -0.00151 0.00133 0.00464
F22 0.00134 -0.00117 0.00447
F23 0.00076 0.00005 0.00340
F24 0.00393 -0.00418 -0.01084
F25 -0.00038 -0.00206 0.00389
F26 0.00067 0.00081 0.00316
F27 0.00169 0.00047 0.00427
F28 -0.02401 -0.00603 -0.03447
Ni1 -0.00012 0.00113 -0.00633
Ni2 0.00117 0.00045 -0.00693
Ni3 -0.01983 -0.01425 0.20329
Ni4 -0.00046 -0.00025 -0.00835
Ni5 0.00427 0.00543 -0.00364
Ni6 0.00059 -0.00033 -0.00782
Ni7 0.00025 0.00031 -0.00645
Ni8 0.00000 -0.00001 -0.01045
Fe1 0.00050 0.00049 -0.01013
Fe2 0.00348 0.00483 -0.00455
Fe3 -0.00536 -0.00382 -0.00536
Fe4 0.00062 -0.00013 -0.01120
Fe5 -0.00018 -0.00227 -0.00850
Fe6 0.00076 -0.00066 -0.00866
Fe7 -0.00151 -0.00052 -0.00687
Fe8 -0.00445 -0.00437 -0.00506
Fe9 0.00223 0.00005 -0.01047
Fe10 0.00925 0.00126 0.04270
O1 -0.00006 -0.00002 0.00802
O2 -0.00208 -0.00093 0.00628
O3 -0.00085 0.00053 0.00832
O4 -0.00225 0.00172 0.00753

Ni4 moved by 0.01500 -0.00005 -0.00004; energy -116547.075894
F1 0.00052 -0.00038 0.00079
F2 -0.00019 -0.00021 0.00001
F3 -0.00265 -0.00180 -0.00034
F4 0.03795 0.01525 -0.02499
F5 0.00058 -0.00005 0.00027
F6 -0.00008 0.00010 -0.00007
F7 0.00093 0.00177 0.00016
F8 0.03723 -0.01579 0.02270
F9 -0.00033 -0.00106 -0.00124
F10 0.00022 0.00004 -0.00032
F11 -0.00001 -0.00020 -0.00028
F12 -0.00363 -0.00169 0.00138
F13 -0.00348 -0.00034 -0.00012
F14 -0.00010 0.00053 -0.00012
F15 -0.00046 -0.00070 0.00020
F16 0.00011 0.00006 0.00025
F17 0.00130 0.00167 -0.00053
F18 0.01159 0.00332 0.00034
F19 0.00025 -0.00012 0.00007
F20 0.00012 -0.00005 0.00019
F21 0.00032 0.00006 -0.00012
F22 -0.00185 0.00116 0.00195
F23 0.00237 -0.00022 -0.00091
F24 0.00005 -0.00064 -0.00003
F25 -0.00048 -0.00034 -0.00045
F26 0.01147 -0.00018 -0.00524
F27 0.00027 0.00289 0.00149
F28 -0.00043 -0.00010 -0.00017
Ni1 0.00395 0.01059 0.01159
Ni2 0.00289 -0.00900 -0.01989
Ni3 -0.00005 0.00011 0.00013
Ni4 -0.17095 -0.02527 0.01517
Ni5 -0.00010 -0.00020 0.00045
Ni6 0.00026 0.00001 0.00022
Ni7 0.01805 -0.00043 0.00245
Ni8 -0.00334 -0.01284 0.00410
Fe1 0.01068 0.03328 0.00558
Fe2 0.00022 0.00037 -0.00017
Fe3 0.00001 0.00010 -0.00021
Fe4 -0.00056 0.00064 -0.00028
Fe5 0.00008 -0.00198 0.00037
Fe6 0.02382 -0.00146 -0.00547
Fe7 -0.01293 -0.00059 -0.00324
Fe8 -0.00111 0.00005 0.00036
Fe9 0.00267 0.00054 -0.00123
Fe10 -0.00027 0.00004 0.00031
O1 0.02711 0.00754 -0.00984
O2 -0.00405 -0.00344 0.00165
O3 0.01093 -0.00282 0.00133
O4 0.00108 0.00181 0.00174

Ni4 moved by -0.01500 0.00005 0.00004; energy -116547.075894
F1 0.00054 -0.00036 0.00087
F2 -0.00029 -0.00015 0.00026
F3 0.00387 -0.00072 -0.00017
F4 -0.04211 -0.01655 0.02777
F5 0.00052 0.00026 0.00045
F6 0.00002 0.00004 0.00017
F7 0.00077 0.00193 0.00062
F8 -0.03438 0.01458 -0.02007
F9 0.00073 0.00078 0.00122
F10 0.00012 0.00010 -0.00006
F11 0.00007 -0.00026 -0.00003
F12 0.00296 0.00021 0.00111
F13 0.00336 0.00081 0.00043
F14 -0.00003 0.00034 0.00024
F15 -0.00033 -0.00081 0.00053
F16 0.00004 0.00012 0.00050
F17 -0.00018 -0.00145 0.00218
F18 -0.01147 -0.00308 -0.00020
F19 -0.00014 -0.00016 0.00010
F20 0.00022 -0.00011 0.00044
F21 0.00026 -0.00005 0.00007
F22 0.00114 -0.00172 -0.00178
F23 -0.00205 0.00000 0.00085
F24 -0.00005 -0.00057 0.00024
F25 -0.00038 -0.00038 -0.00019
F26 -0.01259 0.00322 0.00387
F27 -0.00125 -0.00212 -0.00191
F28 -0.00006 -0.00021 0.00018
Ni1 -0.00413 -0.00831 -0.01436
Ni2 -0.00041 0.00986 0.01578
Ni3 -0.00007 0.00016 -0.00032
Ni4 0.17179 0.02651 -0.01764
Ni5 -0.00014 -0.00018 -0.00004
Ni6 0.00025 -0.00007 -0.00027
Ni7 -0.01746 0.00092 -0.00526
Ni8 0.00292 0.01354 -0.00543
Fe1 -0.01007 -0.03293 -0.00839
Fe2 0.00012 -0.00063 0.00008
Fe3 -0.00006 0.00014 -0.00074
Fe4 -0.00042 0.00061 -0.00082
Fe5 -0.00004 -0.00161 0.00077
Fe6 -0.02422 0.00090 0.00495
Fe7 0.01145 -0.00134 -0.00010
Fe8 0.00160 -0.00054 0.00036
Fe9 0.00222 0.00066 -0.00204
Fe10 -0.00032 0.00002 -0.00020
O1 -0.02506 -0.00614 0.01199
O2 0.00017 0.00108 -0.00091
O3 -0.01198 0.00325 0.00350
O4 -0.00549 0.00049 0.00135

Ni4 moved by -0.00649 0.01352 -0.00001; energy -116547.076054
F1 0.00057 -0.00040 0.00098
F2 -0.00030 -0.00014 0.00030
F3 0.00158 0.00000 0.00111
F4 -0.00125 0.01040 -0.00174
F5 0.00048 0.00029 0.00047
F6 0.00004 0.00003 0.00021
F7 0.00079 0.00190 0.00068
F8 -0.02742 0.02401 -0.02026
F9 -0.00070 0.00168 0.00105
F10 0.00011 0.00010 -0.00003
F11 0.00009 -0.00027 0.00002
F12 0.00022 -0.00281 0.00133
F13 0.00096 -0.00311 0.00031
F14 0.00003 0.00039 0.00028
F15 -0.00039 -0.00075 0.00048
F16 0.00002 0.00013 0.00054
F17 0.00176 -0.00283 0.00102
F18 -0.00484 0.03218 0.01842
F19 -0.00014 -0.00017 0.00016
F20 0.00024 -0.00012 0.00048
F21 0.00026 0.00000 0.00013
F22 0.00079 -0.00272 -0.00104
F23 -0.00043 -0.00095 0.00136
F24 -0.00006 -0.00056 0.00028
F25 -0.00037 -0.00039 -0.00016
F26 -0.00806 0.01128 0.00325
F27 0.00099 0.00152 -0.00196
F28 -0.00008 -0.00029 0.00022
Ni1 0.00408 -0.01058 -0.00181
Ni2 -0.00772 -0.00163 0.01649
Ni3 -0.00008 0.00017 -0.00039
Ni4 0.04933 -0.14246 0.00314
Ni5 -0.00015 -0.00018 -0.00012
Ni6 0.00030 -0.00004 -0.00034
Ni7 -0.00697 0.01580 -0.00418
Ni8 -0.01047 0.02018 0.00196
Fe1 0.02814 0.02438 -0.00986
Fe2 0.00062 0.00014 -0.00006
Fe3 -0.00007 0.00015 -0.00082
Fe4 -0.00042 0.00055 -0.00091
Fe5 -0.00018 -0.00155 -0.00022
Fe6 -0.01073 -0.00670 -0.00286
Fe7 0.00445 0.00546 -0.01450
Fe8 0.00109 -0.00137 0.00026
Fe9 0.00230 0.00060 -0.00161
Fe10 -0.00029 0.00000 -0.00028
O1 -0.00520 0.00965 0.00172
O2 -0.00278 -0.00313 -0.00097
O3 -0.00722 0.01803 0.00605
O4 -0.00293 0.00416 0.00139

Ni4 moved by 0.00649 -0.01352 0.00001; energy -116547.076065
F1 0.00048 -0.00033 0.00067
F2 -0.00018 -0.00022 -0.00004
F3 -0.00036 -0.00252 -0.00160
F4 0.00090 -0.00947 0.00135
F5 0.00062 -0.00008 0.00024
F6 -0.00009 0.00011 -0.00011
F7 0.00091 0.00179 0.00010
F8 0.03060 -0.02481 0.02289
F9 0.00109 -0.00196 -0.00105
F10 0.00023 0.00003 -0.00036
F11 -0.00003 -0.00019 -0.00033
F12 -0.00093 0.00125 0.00115
F13 -0.00109 0.00355 0.00000
F14 -0.00016 0.00048 -0.00017
F15 -0.00041 -0.00076 0.00025
F16 0.00013 0.00006 0.00021
F17 -0.00063 0.00305 0.00062
F18 0.00531 -0.02831 -0.01602
F19 0.00025 -0.00011 0.00002
F20 0.00011 -0.00004 0.00015
F21 0.00033 0.00000 -0.00019
F22 -0.00144 0.00224 0.00121
F23 0.00076 0.00071 -0.00143
F24 0.00007 -0.00065 -0.00007
F25 -0.00048 -0.00033 -0.00049
F26 0.00712 -0.00838 -0.00445
F27 -0.00195 -0.00073 0.00154
F28 -0.00041 -0.00002 -0.00022
Ni1 -0.00428 0.01296 -0.00082
Ni2 0.01025 0.00255 -0.02061
Ni3 -0.00003 0.00010 0.00021
Ni4 -0.05146 0.14031 -0.00539
Ni5 -0.00010 -0.00021 0.00054
Ni6 0.00020 -0.00001 0.00029
Ni7 0.00757 -0.01530 0.00140
Ni8 0.01002 -0.01938 -0.00313
Fe1 -0.02746 -0.02391 0.00702
Fe2 -0.00028 -0.00039 -0.00002
Fe3 0.00002 0.00009 -0.00013
Fe4 -0.00056 0.00069 -0.00020
Fe5 0.00020 -0.00202 0.00137
Fe6 0.01043 0.00611 0.00216
Fe7 -0.00590 -0.00739 0.01102
Fe8 -0.00060 0.00088 0.00047
Fe9 0.00259 0.00060 -0.00166
Fe10 -0.00030 0.00006 0.00039
O1 0.00567 -0.00962 0.00241
O2 -0.00107 0.00080 0.00171
O3 0.00580 -0.01940 -0.00267
O4 -0.00149 -0.00189 0.00170

Ni4 moved by -0.00111 -0.00084 0.01493; energy -116547.075595
F1 -0.00097 0.00053 -0.00340
F2 0.00134 -0.00115 -0.00415
F3 0.00002 -0.00246 -0.00322
F4 -0.03549 -0.01048 0.04357
F5 0.00220 -0.00082 -0.00406
F6 -0.00153 0.00096 -0.00413
F7 0.00269 0.00034 -0.00424
F8 0.02647 -0.01747 0.03601
F9 0.00071 -0.00186 -0.00386
F10 0.00166 -0.00085 -0.00439
F11 -0.00160 0.00074 -0.00447
F12 0.00169 -0.00238 0.00970
F13 -0.00138 0.00177 -0.00356
F14 -0.00159 0.00140 -0.00434
F15 -0.00193 0.00020 -0.00396
F16 0.00152 -0.00087 -0.00381
F17 0.00098 0.00150 -0.00183
F18 -0.00807 0.01793 0.03318
F19 0.00142 -0.00122 -0.00422
F20 -0.00142 0.00096 -0.00399
F21 0.00197 -0.00126 -0.00433
F22 0.00475 -0.00319 0.01004
F23 0.00134 0.00069 -0.00427
F24 0.00155 -0.00165 -0.00421
F25 -0.00190 0.00058 -0.00450
F26 0.00694 -0.00320 0.01283
F27 -0.00025 -0.00022 -0.00410
F28 -0.00183 0.00079 -0.00437
Ni1 0.00719 0.00916 0.00719
Ni2 -0.01384 0.01191 0.01749
Ni3 -0.00065 0.00052 0.00813
Ni4 0.02941 0.02358 -0.20828
Ni5 0.00052 -0.00056 0.00842
Ni6 -0.00031 0.00043 0.00809
Ni7 0.00144 -0.00352 0.00496
Ni8 -0.00267 -0.00452 0.00275
Fe1 0.00731 -0.00855 -0.04762
Fe2 0.00086 -0.00063 0.00812
Fe3 0.00122 -0.00063 0.00827
Fe4 -0.00171 0.00141 0.00807
Fe5 0.00013 -0.00163 0.00918
Fe6 -0.00154 0.00623 0.00518
Fe7 -0.00282 -0.01254 0.01002
Fe8 0.00127 -0.00078 0.01075
Fe9 0.00278 0.00144 0.00671
Fe10 -0.00151 0.00082 0.00887
O1 -0.01957 -0.01035 0.04064
O2 -0.00271 -0.00029 -0.00469
O3 -0.00200 0.00941 0.03429
O4 -0.00212 -0.00021 -0.00451

Ni4 moved by 0.00111 0.00084 -0.01493; energy -116547.075589
F1 0.00202 -0.00125 0.00507
F2 -0.00183 0.00079 0.00441
F3 0.00119 -0.00004 0.00271
F4 0.03239 0.00999 -0.04259
F5 -0.00108 0.00102 0.00478
F6 0.00148 -0.00082 0.00422
F7 -0.00097 0.00335 0.00503
F8 -0.02393 0.01681 -0.03476
F9 -0.00033 0.00157 0.00388
F10 -0.00132 0.00099 0.00400
F11 0.00166 -0.00120 0.00416
F12 -0.00242 0.00087 -0.00731
F13 0.00128 -0.00132 0.00390
F14 0.00145 -0.00052 0.00446
F15 0.00112 -0.00171 0.00470
F16 -0.00137 0.00105 0.00456
F17 0.00015 -0.00131 0.00352
F18 0.00827 -0.01655 -0.03263
F19 -0.00131 0.00092 0.00440
F20 0.00177 -0.00113 0.00461
F21 -0.00137 0.00126 0.00428
F22 -0.00543 0.00267 -0.00981
F23 -0.00103 -0.00088 0.00419
F24 -0.00154 0.00044 0.00441
F25 0.00104 -0.00131 0.00385
F26 -0.00779 0.00605 -0.01381
F27 -0.00067 0.00097 0.00368
F28 0.00132 -0.00110 0.00438
Ni1 -0.00757 -0.00697 -0.00992
Ni2 0.01687 -0.01135 -0.02198
Ni3 0.00054 -0.00025 -0.00833
Ni4 -0.03055 -0.02378 0.20957
Ni5 -0.00077 0.00018 -0.00800
Ni6 0.00082 -0.00048 -0.00815
Ni7 -0.00081 0.00404 -0.00783
Ni8 0.00223 0.00529 -0.00416
Fe1 -0.00666 0.00894 0.04481
Fe2 -0.00054 0.00037 -0.00822
Fe3 -0.00127 0.00087 -0.00921
Fe4 0.00073 -0.00017 -0.00918
Fe5 -0.00012 -0.00192 -0.00805
Fe6 0.00111 -0.00675 -0.00591
Fe7 0.00133 0.01091 -0.01360
Fe8 -0.00078 0.00029 -0.00999
Fe9 0.00210 -0.00027 -0.01000
Fe10 0.00092 -0.00076 -0.00876
O1 0.02240 0.01209 -0.03832
O2 -0.00112 -0.00207 0.00542
O3 0.00064 -0.01027 -0.03017
O4 -0.00228 0.00249 0.00765

Ni5 moved by 0.01500 -0.00005 -0.00004; energy -116547.075595
F1 0.00094 0.00231 0.00239
F2 0.03870 0.01499 -0.02163
F3 0.00052 -0.00121 -0.00049
F4 -0.00012 0.00028 -0.00044
F5 0.00272 0.00002 -0.00102
F6 0.02985 -0.01146 0.01760
F7 0.00042 0.00065 -0.00110
F8 0.00018 0.00036 -0.00028
F9 0.00046 -0.00017 -0.00028
F10 0.04362 0.01597 -0.02428
F11 -0.00215 0.00023 0.00044
F12 -0.00038 -0.00074 0.00098
F13 -0.00022 0.00033 -0.00027
F14 -0.00369 -0.00014 -0.00025
F15 -0.00380 -0.00105 -0.00026
F16 0.01253 0.00247 0.00056
F17 0.00054 0.00011 0.00061
F18 0.00024 0.00008 -0.00020
F19 -0.00043 -0.00108 -0.00150
F20 -0.00290 -0.00053 0.00061
F21 0.00253 -0.00012 -0.00115
F22 -0.00047 -0.00017 -0.00022
F23 0.00027 -0.00036 -0.00028
F24 0.01085 0.00199 0.00130
F25 0.03206 -0.01358 0.01969
F26 0.00003 0.00119 -0.00037
F27 -0.00073 0.00051 -0.00061
F28 0.00016 0.00186 0.00176
Ni1 -0.00011 0.00117 -0.00099
Ni2 0.00130 0.00043 -0.00161
Ni3 0.02327 -0.00082 -0.00291
Ni4 -0.00019 -0.00047 0.00054
Ni5 -0.21120 -0.02308 0.00050
Ni6 -0.00201 -0.01345 0.00434
Ni7 0.00034 0.00022 -0.00103
Ni8 -0.00025 0.00037 -0.00004
Fe1 0.00031 0.00017 -0.00075
Fe2 -0.00125 0.00018 0.00042
Fe3 0.00910 0.03720 0.00809
Fe4 0.02400 -0.00084 -0.00523
Fe5 -0.00001 -0.00123 0.00102
Fe6 -0.00027 -0.00022 0.00034
Fe7 -0.00069 -0.00098 -0.00133
Fe8 0.00030 0.00026 0.00076
Fe9 0.00108 0.00098 -0.00112
Fe10 -0.00138 -0.01266 0.00306
O1 0.00027 0.00002 0.00156
O2 -0.00188 -0.00131 -0.00007
O3 -0.00047 0.00024 0.00196
O4 -0.00201 0.00111 0.00111

Ni5 moved by -0.01500 0.00005 0.00004; energy -116547.075597
F1 0.00009 -0.00305 -0.00073
F2 -0.04285 -0.01748 0.02471
F3 0.00070 -0.00127 -0.00001
F4 -0.00044 0.00045 0.00026
F5 -0.00161 0.00019 0.00174
F6 -0.03217 0.01309 -0.01992
F7 0.00131 0.00305 0.00187
F8 0.00044 0.00020 0.00039
F9 -0.00006 -0.00012 0.00029
F10 -0.03946 -0.01372 0.02114
F11 0.00220 -0.00074 -0.00078
F12 -0.00031 -0.00078 0.00145
F13 0.00009 0.00013 0.00055
F14 0.00354 0.00100 0.00034
F15 0.00301 -0.00045 0.00102
F16 -0.01246 -0.00249 0.00002
F17 0.00057 0.00007 0.00108
F18 -0.00005 0.00024 0.00049
F19 0.00053 0.00079 0.00168
F20 0.00326 0.00042 0.00006
F21 -0.00195 0.00013 0.00109
F22 -0.00022 -0.00034 0.00044
F23 0.00006 0.00014 0.00022
F24 -0.01079 -0.00296 -0.00093
F25 -0.03098 0.01128 -0.01807
F26 0.00012 0.00115 0.00014
F27 -0.00022 0.00027 0.00020
F28 -0.00064 -0.00216 -0.00174
Ni1 -0.00011 0.00115 -0.00164
Ni2 0.00128 0.00041 -0.00239
Ni3 -0.02335 0.00121 0.00256
Ni4 -0.00023 -0.00044 -0.00071
Ni5 0.21115 0.02272 -0.00005
Ni6 0.00266 0.01339 -0.00440
Ni7 0.00034 0.00024 -0.00180
Ni8 -0.00030 0.00035 -0.00130
Fe1 0.00034 0.00021 -0.00206
Fe2 0.00160 -0.00045 -0.00050
Fe3 -0.00914 -0.03696 -0.00903
Fe4 -0.02501 0.00201 0.00431
Fe5 -0.00001 -0.00233 0.00011
Fe6 -0.00011 -0.00025 -0.00102
Fe7 -0.00085 -0.00087 -0.00211
Fe8 0.00020 -0.00075 -0.00003
Fe9 0.00381 0.00022 -0.00216
Fe10 0.00066 0.01275 -0.00293
O1 0.00023 0.00001 0.00244
O2 -0.00193 -0.00106 0.00086
O3 -0.00053 0.00029 0.00285
O4 -0.00240 0.00115 0.00198

Ni5 moved by -0.00649 0.01352 -0.00001; energy -116547.075587
F1 0.00231 0.00077 -0.00079
F2 -0.00263 0.01070 -0.00115
F3 0.00068 -0.00130 -0.00003
F4 -0.00044 0.00045 0.00027
F5 -0.00018 -0.00067 0.00185
F6 -0.02572 0.02348 -0.01973
F7 -0.00012 0.00390 0.00156
F8 0.00044 0.00020 0.00039
F9 -0.00004 -0.00013 0.00031
F10 -0.00335 0.01218 -0.00023
F11 0.00105 -0.00335 -0.00038
F12 -0.00031 -0.00079 0.00145
F13 0.00014 0.00019 0.00055
F14 0.00103 -0.00279 0.00045
F15 0.00071 -0.00425 0.00094
F16 -0.00384 0.04625 0.02429
F17 0.00058 0.00010 0.00109
F18 -0.00005 0.00026 0.00048
F19 -0.00106 0.00180 0.00133
F20 0.00148 -0.00185 -0.00024
F21 -0.00040 -0.00079 0.00156
F22 -0.00022 -0.00033 0.00044
F23 0.00003 0.00015 0.00017
F24 -0.00296 0.04250 0.02252
F25 -0.02400 0.02175 -0.01816
F26 0.00012 0.00114 0.00013
F27 -0.00026 0.00020 0.00018
F28 0.00177 0.00143 -0.00161
Ni1 -0.00012 0.00112 -0.00163
Ni2 0.00129 0.00040 -0.00235
Ni3 -0.01117 -0.00752 -0.00448
Ni4 -0.00023 -0.00044 -0.00070
Ni5 0.06994 -0.20171 -0.00038
Ni6 -0.01059 0.02063 0.00280
Ni7 0.00033 0.00026 -0.00183
Ni8 -0.00029 0.00034 -0.00128
Fe1 0.00033 0.00022 -0.00206
Fe2 0.00105 -0.00120 -0.00047
Fe3 0.02948 0.02401 -0.00928
Fe4 -0.01146 -0.00584 -0.00347
Fe5 0.00042 -0.00163 0.00025
Fe6 -0.00014 -0.00024 -0.00102
Fe7 -0.00082 -0.00085 -0.00211
Fe8 0.00066 -0.00002 0.00002
Fe9 0.00331 -0.00062 -0.00245
Fe10 -0.01218 0.02152 0.00465
O1 0.00022 -0.00001 0.00244
O2 -0.00196 -0.00100 0.00091
O3 -0.00051 0.00029 0.00286
O4 -0.00233 0.00112 0.00189

Ni5 moved by 0.00649 -0.01352 0.00001; energy -116547.075589
F1 -0.00126 -0.00147 0.00244
F2 0.00232 -0.01091 0.00125
F3 0.00054 -0.00118 -0.00046
F4 -0.00012 0.00028 -0.00045
F5 0.00129 0.00088 -0.00112
F6 0.02341 -0.02228 0.01757
F7 0.00185 -0.00020 -0.00078
F8 0.00018 0.00037 -0.00028
F9 0.00043 -0.00016 -0.00031
F10 0.00353 -0.01221 0.00002
F11 -0.00094 0.00293 0.00003
F12 -0.00037 -0.00074 0.00098
F13 -0.00026 0.00027 -0.00026
F14 -0.00117 0.00369 -0.00036
F15 -0.00152 0.00274 -0.00018
F16 0.00430 -0.04174 -0.02082
F17 0.00052 0.00008 0.00059
F18 0.00024 0.00007 -0.00020
F19 0.00117 -0.00210 -0.00114
F20 -0.00116 0.00165 0.00090
F21 0.00100 0.00078 -0.00162
F22 -0.00048 -0.00018 -0.00022
F23 0.00029 -0.00037 -0.00024
F24 0.00260 -0.04804 -0.02516
F25 0.02547 -0.02387 0.01992
F26 0.00003 0.00120 -0.00036
F27 -0.00068 0.00058 -0.00060
F28 -0.00226 -0.00176 0.00163
Ni1 -0.00010 0.00120 -0.00100
Ni2 0.00128 0.00045 -0.00164
Ni3 0.01098 0.00791 0.00430
Ni4 -0.00019 -0.00047 0.00054
Ni5 -0.07029 0.20165 0.00081
Ni6 0.01120 -0.02059 -0.00270
Ni7 0.00035 0.00021 -0.00100
Ni8 -0.00026 0.00038 -0.00005
Fe1 0.00031 0.00017 -0.00075
Fe2 -0.00070 0.00094 0.00038
Fe3 -0.02953 -0.02377 0.00831
Fe4 0.01056 0.00698 0.00234
Fe5 -0.00042 -0.00195 0.00089
Fe6 -0.00025 -0.00023 0.00035
Fe7 -0.00071 -0.00101 -0.00131
Fe8 -0.00017 -0.00048 0.00070
Fe9 0.00157 0.00181 -0.00083
Fe10 0.01154 -0.02152 -0.00472
O1 0.00027 0.00004 0.00157
O2 -0.00188 -0.00136 -0.00014
O3 -0.00048 0.00024 0.00195
O4 -0.00208 0.00115 0.00119

Ni5 moved by -0.00111 -0.00084 0.01493; energy -116547.075682
F1 0.00080 -0.00088 -0.00295
F2 -0.03206 -0.01151 0.03936
F3 0.00028 -0.00107 -0.00318
F4 0.00173 -0.00075 -0.00467
F5 0.00222 0.00037 -0.00386
F6 0.02196 -0.01448 0.03390
F7 0.00169 -0.00061 -0.00391
F8 -0.00131 0.00133 -0.00439
F9 0.00178 -0.00130 -0.00461
F10 -0.02900 -0.00862 0.03775
F11 0.00508 -0.00239 0.01075
F12 -0.00082 -0.00043 -0.00184
F13 -0.00165 0.00120 -0.00445
F14 -0.00181 0.00186 -0.00393
F15 -0.00203 0.00085 -0.00359
F16 -0.00573 0.02447 0.03505
F17 0.00029 0.00020 -0.00200
F18 0.00195 -0.00090 -0.00431
F19 0.00024 -0.00188 -0.00418
F20 0.00463 -0.00317 0.01107
F21 0.00198 0.00035 -0.00452
F22 -0.00196 0.00075 -0.00429
F23 0.00180 -0.00093 -0.00458
F24 -0.00475 0.02416 0.03489
F25 0.02316 -0.01692 0.03498
F26 -0.00052 0.00152 -0.00336
F27 -0.00209 0.00144 -0.00480
F28 -0.00027 -0.00074 -0.00411
Ni1 -0.00007 0.00117 0.00367
Ni2 0.00139 0.00039 0.00289
Ni3 0.00123 0.00675 0.00486
Ni4 0.00006 -0.00069 0.00810
Ni5 0.01667 0.01412 -0.19866
Ni6 -0.00293 -0.00507 0.00358
Ni7 0.00044 0.00016 0.00358
Ni8 -0.00089 0.00078 0.00789
Fe1 0.00017 -0.00012 0.00723
Fe2 0.00129 -0.00061 0.01075
Fe3 0.00368 -0.00963 -0.04392
Fe4 -0.00105 0.00697 0.00441
Fe5 -0.00010 -0.00111 0.00880
Fe6 -0.00149 0.00056 0.00874
Fe7 -0.00002 -0.00135 0.00338
Fe8 0.00099 -0.00086 0.00889
Fe9 0.00264 0.00103 0.00879
Fe10 -0.00422 -0.00357 0.00410
O1 0.00055 0.00003 -0.00397
O2 -0.00166 -0.00138 -0.00549
O3 -0.00012 -0.00002 -0.00345
O4 -0.00219 0.00058 -0.00445

Ni5 moved by 0.00111 0.00084 -0.01493; energy -116547.075676
F1 0.00028 0.00012 0.00460
F2 0.02930 0.01003 -0.03813
F3 0.00094 -0.00141 0.00269
F4 -0.00229 0.00148 0.00449
F5 -0.00110 -0.00020 0.00457
F6 -0.02402 0.01571 -0.03508
F7 0.00000 0.00430 0.00470
F8 0.00193 -0.00077 0.00451
F9 -0.00138 0.00101 0.00462
F10 0.03148 0.00974 -0.03897
F11 -0.00500 0.00192 -0.01103
F12 0.00013 -0.00110 0.00428
F13 0.00154 -0.00073 0.00474
F14 0.00166 -0.00098 0.00399
F15 0.00124 -0.00236 0.00438
F16 0.00589 -0.02300 -0.03398
F17 0.00080 -0.00001 0.00367
F18 -0.00176 0.00124 0.00460
F19 -0.00010 0.00159 0.00437
F20 -0.00430 0.00302 -0.01047
F21 -0.00140 -0.00032 0.00447
F22 0.00126 -0.00125 0.00451
F23 -0.00148 0.00071 0.00451
F24 0.00471 -0.02682 -0.03508
F25 -0.02210 0.01491 -0.03432
F26 0.00067 0.00081 0.00313
F27 0.00114 -0.00067 0.00439
F28 -0.00027 0.00045 0.00412
Ni1 -0.00016 0.00114 -0.00630
Ni2 0.00119 0.00046 -0.00689
Ni3 -0.00130 -0.00639 -0.00499
Ni4 -0.00048 -0.00023 -0.00827
Ni5 -0.01669 -0.01405 0.19898
Ni6 0.00354 0.00507 -0.00372
Ni7 0.00025 0.00029 -0.00642
Ni8 0.00033 -0.00006 -0.00922
Fe1 0.00048 0.00051 -0.01004
Fe2 -0.00095 0.00034 -0.01086
Fe3 -0.00373 0.00987 0.04297
Fe4 0.00004 -0.00579 -0.00559
Fe5 0.00009 -0.00247 -0.00767
Fe6 0.00110 -0.00104 -0.00943
Fe7 -0.00151 -0.00051 -0.00681
Fe8 -0.00048 0.00036 -0.00815
Fe9 0.00226 0.00017 -0.01203
Fe10 0.00355 0.00362 -0.00389
O1 -0.00006 0.00000 0.00798
O2 -0.00217 -0.00097 0.00626
O3 -0.00087 0.00055 0.00827
O4 -0.00222 0.00169 0.00752

Ni6 moved by 0.01500 -0.00005 -0.00004; energy -116547.075578
F1 0.01200 0.00288 -0.00107
F2 -0.00244 0.00050 -0.00056
F3 0.00036 -0.00170 0.00039
F4 -0.00042 0.00044 0.00023
F5 0.00046 0.00022 0.00075
F6 0.00222 -0.00003 0.00103
F7 -0.00186 0.00157 0.00007
F8 0.00042 0.00020 0.00038
F9 0.00008 -0.00006 0.00034
F10 -0.00343 -0.00034 0.00019
F11 0.03980 0.01508 0.02109
F12 -0.00038 -0.00075 0.00153
F13 0.00007 0.00016 0.00047
F14 0.00004 0.00022 0.00037
F15 0.04527 0.01660 0.02617
F16 0.03205 -0.01307 -0.01936
F17 0.00168 -0.00001 0.00163
F18 -0.00004 0.00024 0.00046
F19 -0.00016 -0.00005 0.00047
F20 -0.00026 -0.00116 0.00163
F21 0.03166 -0.01097 -0.01745
F22 -0.00023 -0.00032 0.00042
F23 0.00005 -0.00004 0.00028
F24 0.00061 0.00194 -0.00151
F25 0.01206 0.00235 -0.00073
F26 0.00017 0.00114 0.00008
F27 -0.00036 0.00030 0.00013
F28 0.00003 -0.00019 0.00028
Ni1 -0.00063 0.00101 -0.00175
Ni2 0.00166 0.00047 -0.00218
Ni3 -0.00004 0.00059 -0.00042
Ni4 -0.00021 -0.00040 -0.00067
Ni5 -0.00241 -0.01351 -0.00396
Ni6 -0.21377 -0.02564 -0.00008
Ni7 0.00011 0.00002 -0.00243
Ni8 -0.00023 0.00033 -0.00128
Fe1 0.00028 0.00020 -0.00206
Fe2 0.00010 -0.00013 -0.00069
Fe3 0.02433 -0.00130 0.00429
Fe4 0.00908 0.03740 -0.00918
Fe5 0.02078 -0.00292 0.00420
Fe6 -0.00010 -0.00029 -0.00099
Fe7 -0.00075 -0.00055 -0.00135
Fe8 0.00023 -0.00020 -0.00030
Fe9 0.00122 -0.01251 -0.00688
Fe10 -0.00170 0.00033 -0.00032
O1 0.00024 -0.00016 0.00241
O2 -0.00540 -0.00120 0.00220
O3 -0.00044 0.00036 0.00271
O4 -0.00182 0.00295 0.00097

Ni6 moved by -0.01500 0.00005 0.00004; energy -116547.075569
F1 -0.01089 -0.00335 0.00254
F2 0.00195 -0.00091 0.00085
F3 0.00086 -0.00077 -0.00088
F4 -0.00014 0.00029 -0.00043
F5 0.00066 -0.00002 -0.00002
F6 -0.00228 0.00017 -0.00093
F7 0.00359 0.00217 0.00067
F8 0.00019 0.00036 -0.00027
F9 0.00033 -0.00023 -0.00033
F10 0.00379 0.00049 -0.00061
F11 -0.04355 -0.01769 -0.02419
F12 -0.00031 -0.00078 0.00090
F13 -0.00020 0.00030 -0.00019
F14 -0.00018 0.00066 -0.00025
F15 -0.04243 -0.01590 -0.02257
F16 -0.03001 0.01169 0.01788
F17 -0.00057 0.00019 0.00006
F18 0.00023 0.00008 -0.00018
F19 0.00027 -0.00023 -0.00028
F20 0.00063 0.00100 -0.00100
F21 -0.03308 0.01255 0.01974
F22 -0.00046 -0.00019 -0.00021
F23 0.00028 -0.00018 -0.00035
F24 -0.00063 -0.00316 0.00173
F25 -0.01302 -0.00328 0.00025
F26 -0.00003 0.00120 -0.00031
F27 -0.00059 0.00047 -0.00054
F28 -0.00053 -0.00012 -0.00027
Ni1 0.00040 0.00131 -0.00088
Ni2 0.00092 0.00037 -0.00182
Ni3 -0.00008 -0.00033 0.00023
Ni4 -0.00021 -0.00051 0.00050
Ni5 0.00231 0.01311 0.00438
Ni6 0.21458 0.02545 -0.00008
Ni7 0.00057 0.00044 -0.00039
Ni8 -0.00032 0.00039 -0.00005
Fe1 0.00036 0.00019 -0.00075
Fe2 0.00024 -0.00014 0.00060
Fe3 -0.02442 0.00146 -0.00542
Fe4 -0.01006 -0.03615 0.00807
Fe5 -0.02077 -0.00059 -0.00290
Fe6 -0.00029 -0.00018 0.00032
Fe7 -0.00079 -0.00130 -0.00209
Fe8 0.00026 -0.00029 0.00102
Fe9 0.00356 0.01371 0.00358
Fe10 0.00112 -0.00027 0.00043
O1 0.00027 0.00019 0.00160
O2 0.00158 -0.00116 -0.00139
O3 -0.00054 0.00017 0.00210
O4 -0.00258 -0.00067 0.00212

Ni6 moved by -0.00649 0.01352 -0.00001; energy -116547.075578
F1 -0.00308 0.04576 -0.02519
F2 0.00093 -0.00329 0.00046
F3 0.00020 -0.00037 -0.00032
F4 -0.00011 0.00028 -0.00047
F5 0.00070 0.00005 -0.00009
F6 -0.00069 -0.00074 -0.00141
F7 0.00128 -0.00012 0.00098
F8 0.00017 0.00037 -0.00031
F9 0.00034 -0.00023 -0.00037
F10 0.00139 -0.00352 -0.00060
F11 -0.00262 0.01056 0.00087
F12 -0.00032 -0.00091 0.00084
F13 -0.00019 0.00032 -0.00024
F14 -0.00023 0.00071 -0.00030
F15 -0.00390 0.01066 0.00145
F16 -0.02326 0.02233 0.01809
F17 0.00020 -0.00036 -0.00029
F18 0.00024 0.00008 -0.00023
F19 0.00027 -0.00031 -0.00032
F20 -0.00085 0.00190 -0.00081
F21 -0.02650 0.02177 0.01965
F22 -0.00047 -0.00017 -0.00025
F23 0.00029 -0.00020 -0.00042
F24 0.00161 0.00059 0.00182
F25 -0.00410 0.04503 -0.02421
F26 -0.00002 0.00129 -0.00035
F27 -0.00061 0.00047 -0.00059
F28 -0.00054 -0.00015 -0.00034
Ni1 0.00023 0.00192 -0.00196
Ni2 0.00102 0.00107 -0.00192
Ni3 0.00034 0.00033 0.00035
Ni4 -0.00018 -0.00048 0.00056
Ni5 -0.01110 0.02040 -0.00272
Ni6 0.06939 -0.20331 0.00098
Ni7 0.00033 -0.00022 -0.00032
Ni8 -0.00033 0.00040 0.00004
Fe1 0.00033 0.00014 -0.00066
Fe2 0.00023 -0.00013 0.00070
Fe3 -0.01089 -0.00626 0.00262
Fe4 0.02924 0.02508 0.00800
Fe5 -0.00942 -0.00771 0.00311
Fe6 -0.00030 -0.00017 0.00041
Fe7 -0.00070 -0.00185 -0.00120
Fe8 0.00030 -0.00031 0.00112
Fe9 -0.00798 0.02253 -0.00144
Fe10 0.00058 -0.00120 0.00056
O1 0.00037 0.00028 0.00164
O2 -0.00057 -0.00387 -0.00260
O3 -0.00057 0.00000 0.00193
O4 -0.00045 0.00159 0.00374

Ni6 moved by 0.00649 -0.01352 0.00001; energy -116547.075582
F1 0.00358 -0.05078 0.02982
F2 -0.00136 0.00297 -0.00015
F3 0.00102 -0.00210 -0.00017
F4 -0.00044 0.00045 0.00029
F5 0.00040 0.00016 0.00080
F6 0.00065 0.00087 0.00152
F7 0.00040 0.00378 -0.00023
F8 0.00045 0.00020 0.00043
F9 0.00005 -0.00006 0.00038
F10 -0.00105 0.00364 0.00019
F11 0.00285 -0.01087 -0.00102
F12 -0.00037 -0.00061 0.00159
F13 0.00007 0.00015 0.00052
F14 0.00010 0.00016 0.00042
F15 0.00291 -0.01231 -0.00090
F16 0.02569 -0.02353 -0.01975
F17 0.00091 0.00055 0.00198
F18 -0.00005 0.00024 0.00051
F19 -0.00016 0.00003 0.00050
F20 0.00121 -0.00206 0.00145
F21 0.02479 -0.02055 -0.01733
F22 -0.00022 -0.00034 0.00047
F23 0.00004 -0.00003 0.00036
F24 -0.00162 -0.00177 -0.00160
F25 0.00356 -0.04152 0.02086
F26 0.00017 0.00104 0.00012
F27 -0.00034 0.00031 0.00018
F28 0.00005 -0.00016 0.00035
Ni1 -0.00046 0.00040 -0.00067
Ni2 0.00158 -0.00023 -0.00208
Ni3 -0.00046 -0.00006 -0.00054
Ni4 -0.00025 -0.00044 -0.00075
Ni5 0.01095 -0.02070 0.00298
Ni6 -0.06868 0.20344 -0.00129
Ni7 0.00036 0.00068 -0.00251
Ni8 -0.00022 0.00033 -0.00139
Fe1 0.00032 0.00024 -0.00215
Fe2 0.00012 -0.00013 -0.00079
Fe3 0.01092 0.00639 -0.00355
Fe4 -0.03022 -0.02383 -0.00908
Fe5 0.00938 0.00423 -0.00198
Fe6 -0.00009 -0.00030 -0.00110
Fe7 -0.00084 -0.00001 -0.00224
Fe8 0.00019 -0.00018 -0.00040
Fe9 0.01279 -0.02136 -0.00164
Fe10 -0.00117 0.00126 -0.00045
O1 0.00013 -0.00025 0.00237
O2 -0.00324 0.00151 0.00341
O3 -0.00042 0.00053 0.00288
O4 -0.00396 0.00067 -0.00067

Ni6 moved by -0.00111 -0.00084 0.01493; energy -116547.075620
F1 0.00269 -0.03649 0.04402
F2 -0.00507 0.00248 0.01126
F3 0.00101 -0.00064 -0.00303
F4 0.00171 -0.00074 -0.00467
F5 0.00219 -0.00098 -0.00432
F6 -0.00182 -0.00052 -0.00404
F7 -0.00236 0.00545 0.01129
F8 -0.00129 0.00132 -0.00437
F9 0.00187 -0.00120 -0.00456
F10 0.00239 -0.00093 -0.00405
F11 0.02218 0.00514 0.03324
F12 -0.00088 -0.00044 -0.00188
F13 -0.00169 0.00123 -0.00438
F14 -0.00177 0.00138 -0.00448
F15 0.02354 0.00611 0.03666
F16 -0.02430 0.01487 0.03548
F17 0.00006 -0.00043 -0.00259
F18 0.00194 -0.00090 -0.00429
F19 0.00153 -0.00107 -0.00440
F20 -0.00017 0.00174 -0.00376
F21 -0.02710 0.01529 0.03707
F22 -0.00194 0.00073 -0.00428
F23 0.00167 -0.00108 -0.00455
F24 -0.00060 -0.00090 -0.00370
F25 0.00342 -0.02888 0.03707
F26 -0.00055 0.00157 -0.00329
F27 -0.00210 0.00144 -0.00477
F28 -0.00187 0.00096 -0.00454
Ni1 -0.00003 0.00104 0.00374
Ni2 0.00140 0.00062 0.00279
Ni3 -0.00046 0.00027 0.00767
Ni4 0.00005 -0.00068 0.00806
Ni5 0.00523 0.00504 0.00511
Ni6 0.01716 0.01634 -0.20651
Ni7 0.00015 0.00021 0.00397
Ni8 -0.00088 0.00080 0.00784
Fe1 0.00017 -0.00012 0.00720
Fe2 0.00127 -0.00073 0.00921
Fe3 -0.00337 -0.00508 0.00323
Fe4 -0.01021 -0.00089 -0.04386
Fe5 -0.00381 -0.00674 0.00384
Fe6 -0.00151 0.00055 0.00868
Fe7 0.00047 -0.00132 0.00389
Fe8 0.00131 -0.00095 0.00964
Fe9 0.00625 0.00727 0.00409
Fe10 -0.00133 0.00089 0.01077
O1 0.00058 -0.00001 -0.00388
O2 -0.00113 -0.00178 -0.00522
O3 -0.00002 -0.00008 -0.00342
O4 -0.00401 0.00088 -0.00302

Ni6 moved by 0.00111 0.00084 -0.01493; energy -116547.075624
F1 -0.00171 0.03319 -0.04138
F2 0.00460 -0.00284 -0.01104
F3 0.00022 -0.00183 0.00253
F4 -0.00228 0.00147 0.00448
F5 -0.00108 0.00118 0.00505
F6 0.00176 0.00068 0.00414
F7 0.00407 -0.00175 -0.01045
F8 0.00192 -0.00076 0.00448
F9 -0.00147 0.00092 0.00457
F10 -0.00204 0.00105 0.00359
F11 -0.02318 -0.00609 -0.03379
F12 0.00020 -0.00109 0.00431
F13 0.00157 -0.00077 0.00467
F14 0.00164 -0.00050 0.00460
F15 -0.02318 -0.00701 -0.03559
F16 0.02665 -0.01628 -0.03636
F17 0.00103 0.00060 0.00424
F18 -0.00175 0.00123 0.00457
F19 -0.00143 0.00078 0.00459
F20 0.00049 -0.00191 0.00438
F21 0.02538 -0.01374 -0.03540
F22 0.00125 -0.00124 0.00449
F23 -0.00134 0.00086 0.00449
F24 0.00063 -0.00033 0.00391
F25 -0.00432 0.03028 -0.03845
F26 0.00070 0.00076 0.00306
F27 0.00115 -0.00066 0.00435
F28 0.00136 -0.00127 0.00455
Ni1 -0.00021 0.00127 -0.00637
Ni2 0.00119 0.00023 -0.00679
Ni3 0.00033 0.00001 -0.00785
Ni4 -0.00047 -0.00023 -0.00823
Ni5 -0.00540 -0.00538 -0.00464
Ni6 -0.01654 -0.01601 0.20605
Ni7 0.00052 0.00026 -0.00680
Ni8 0.00032 -0.00008 -0.00917
Fe1 0.00047 0.00051 -0.01001
Fe2 -0.00093 0.00047 -0.00931
Fe3 0.00337 0.00524 -0.00409
Fe4 0.00923 0.00213 0.04275
Fe5 0.00379 0.00319 -0.00278
Fe6 0.00112 -0.00101 -0.00935
Fe7 -0.00197 -0.00054 -0.00730
Fe8 -0.00081 0.00046 -0.00892
Fe9 -0.00142 -0.00610 -0.00743
Fe10 0.00074 -0.00083 -0.01069
O1 -0.00009 0.00005 0.00791
O2 -0.00272 -0.00056 0.00604
O3 -0.00096 0.00061 0.00823
O4 -0.00043 0.00144 0.00609

Ni7 moved by 0.01500 -0.00005 -0.00004; energy -116547.075595
F1 0.00072 0.00025 0.00042
F2 -0.00023 -0.00021 0.00009
F3 0.01049 -0.00001 0.00129
F4 -0.00005 0.00107 -0.00141
F5 0.00057 0.00009 0.00032
F6 -0.00004 0.00008 0.00001
F7 0.00045 0.00108 0.00067
F8 0.00024 -0.00053 0.00102
F9 0.00026 -0.00011 -0.00004
F10 0.00019 0.00006 -0.00023
F11 -0.00006 -0.00023 -0.00021
F12 -0.00221 0.00022 0.00027
F13 0.00005 0.00027 0.00014
F14 -0.00008 0.00044 0.00002
F15 -0.00125 -0.00098 0.00014
F16 0.00014 0.00009 0.00033
F17 0.02107 0.00509 -0.01593
F18 -0.00235 0.00013 0.00147
F19 0.00007 -0.00015 0.00003
F20 0.00016 -0.00007 0.00028
F21 0.00249 -0.00015 -0.00087
F22 0.00082 -0.00046 0.00013
F23 0.00008 -0.00013 -0.00004
F24 0.00002 -0.00062 0.00007
F25 -0.00042 -0.00029 -0.00038
F26 0.02918 -0.01634 0.02334
F27 -0.00056 0.00032 -0.00024
F28 -0.00024 -0.00015 -0.00004
Ni1 0.00212 -0.02966 -0.00837
Ni2 0.01004 0.02908 0.00488
Ni3 -0.00007 0.00014 -0.00002
Ni4 0.01749 -0.00005 0.00231
Ni5 -0.00012 -0.00020 0.00029
Ni6 0.00003 -0.00015 -0.00024
Ni7 -0.21158 0.02387 -0.02145
Ni8 0.00020 0.00075 -0.00032
Fe1 0.00040 -0.01049 -0.01650
Fe2 0.00016 -0.00014 0.00007
Fe3 0.00000 0.00012 -0.00043
Fe4 -0.00009 0.00064 -0.00050
Fe5 0.00458 0.00524 0.00962
Fe6 -0.00100 -0.00048 -0.00002
Fe7 0.06593 -0.00284 0.00155
Fe8 0.00028 -0.00025 0.00043
Fe9 -0.00717 0.00103 -0.00459
Fe10 -0.00031 0.00004 0.00013
O1 0.02167 0.00998 -0.01007
O2 0.03413 -0.01776 0.02831
O3 0.00937 0.00119 0.00112
O4 -0.00556 0.00123 0.00309

Ni7 moved by -0.01500 0.00005 0.00004; energy -116547.075587
F1 0.00034 -0.00099 0.00124
F2 -0.00024 -0.00016 0.00018
F3 -0.00930 -0.00247 -0.00173
F4 -0.00052 -0.00037 0.00126
F5 0.00053 0.00011 0.00040
F6 -0.00001 0.00006 0.00009
F7 0.00122 0.00261 0.00011
F8 0.00040 0.00109 -0.00089
F9 0.00013 -0.00018 0.00003
F10 0.00016 0.00008 -0.00015
F11 0.00012 -0.00023 -0.00010
F12 0.00149 -0.00180 0.00218
F13 -0.00018 0.00019 0.00014
F14 -0.00005 0.00043 0.00010
F15 0.00046 -0.00054 0.00059
F16 0.00001 0.00011 0.00042
F17 -0.01799 -0.00361 0.01586
F18 0.00256 0.00023 -0.00117
F19 0.00004 -0.00014 0.00013
F20 0.00019 -0.00009 0.00036
F21 -0.00192 0.00016 0.00082
F22 -0.00153 -0.00005 0.00007
F23 0.00024 -0.00008 -0.00001
F24 -0.00001 -0.00060 0.00015
F25 -0.00044 -0.00043 -0.00027
F26 -0.02625 0.01637 -0.02147
F27 -0.00040 0.00046 -0.00017
F28 -0.00024 -0.00017 0.00004
Ni1 -0.00235 0.03195 0.00564
Ni2 -0.00744 -0.02820 -0.00892
Ni3 -0.00005 0.00013 -0.00018
Ni4 -0.01802 -0.00088 -0.00262
Ni5 -0.00012 -0.00018 0.00012
Ni6 0.00048 0.00010 0.00019
Ni7 0.21180 -0.02179 0.01882
Ni8 -0.00075 -0.00002 -0.00101
Fe1 0.00042 0.01093 0.01380
Fe2 0.00018 -0.00012 -0.00016
Fe3 -0.00005 0.00012 -0.00053
Fe4 -0.00089 0.00061 -0.00060
Fe5 -0.00444 -0.00883 -0.00852
Fe6 0.00062 -0.00001 -0.00067
Fe7 -0.06778 0.00090 -0.00509
Fe8 0.00022 -0.00024 0.00029
Fe9 0.01203 0.00013 0.00133
Fe10 -0.00028 0.00002 -0.00003
O1 -0.02386 -0.01169 0.01607
O2 -0.03938 0.01680 -0.02990
O3 -0.01034 -0.00086 0.00369
O4 0.00117 0.00116 0.00002

Ni7 moved by -0.00649 0.01352 -0.00001; energy -116547.075560
F1 0.00083 -0.00113 0.00082
F2 -0.00028 -0.00022 0.00019
F3 -0.00596 0.01738 0.01208
F4 0.00080 -0.00287 -0.00153
F5 0.00053 0.00012 0.00042
F6 0.00000 0.00006 0.00011
F7 0.00002 0.00115 -0.00066
F8 -0.00028 -0.00007 -0.00075
F9 0.00024 -0.00023 0.00007
F10 0.00015 0.00008 -0.00013
F11 0.00012 -0.00014 -0.00011
F12 0.00123 -0.00375 0.00232
F13 -0.00007 0.00038 0.00023
F14 -0.00004 0.00043 0.00012
F15 0.00036 -0.00057 0.00128
F16 0.00002 0.00018 0.00044
F17 -0.00262 0.00955 -0.00052
F18 0.00020 0.00012 0.00109
F19 0.00003 -0.00014 0.00017
F20 0.00020 -0.00010 0.00038
F21 -0.00081 0.00154 0.00126
F22 -0.00096 0.00124 -0.00045
F23 0.00017 -0.00005 -0.00002
F24 -0.00002 -0.00059 0.00017
F25 -0.00040 -0.00051 -0.00024
F26 -0.02320 0.02180 -0.02150
F27 -0.00053 0.00028 -0.00016
F28 -0.00023 -0.00017 0.00007
Ni1 -0.02991 0.06095 -0.00311
Ni2 0.02280 0.02017 -0.00883
Ni3 -0.00004 0.00013 -0.00022
Ni4 -0.00848 0.01465 -0.00382
Ni5 -0.00013 -0.00017 0.00011
Ni6 0.00016 -0.00051 -0.00001
Ni7 0.11121 -0.18611 0.01853
Ni8 0.00017 -0.00033 -0.00085
Fe1 -0.01033 -0.00332 0.01547
Fe2 0.00013 -0.00015 -0.00025
Fe3 -0.00003 0.00010 -0.00060
Fe4 -0.00071 0.00134 -0.00036
Fe5 0.00458 -0.01296 0.00247
Fe6 -0.00023 0.00026 -0.00074
Fe7 -0.02833 -0.01376 0.00563
Fe8 0.00024 -0.00020 0.00025
Fe9 0.00648 0.00676 -0.00821
Fe10 -0.00028 0.00002 -0.00007
O1 -0.00356 0.01098 0.00318
O2 -0.03257 0.03041 -0.03118
O3 0.00049 0.03138 0.01756
O4 -0.00116 -0.00339 -0.00013

Ni7 moved by 0.00649 -0.01352 0.00001; energy -116547.075556
F1 0.00023 0.00040 0.00084
F2 -0.00021 -0.00014 0.00007
F3 0.00692 -0.02202 -0.01413
F4 -0.00140 0.00356 0.00136
F5 0.00057 0.00008 0.00029
F6 -0.00005 0.00009 -0.00001
F7 0.00169 0.00256 0.00145
F8 0.00092 0.00062 0.00087
F9 0.00016 -0.00006 -0.00007
F10 0.00020 0.00006 -0.00025
F11 -0.00006 -0.00032 -0.00020
F12 -0.00187 0.00229 0.00012
F13 -0.00004 0.00009 0.00005
F14 -0.00008 0.00046 -0.00001
F15 -0.00115 -0.00095 -0.00054
F16 0.00013 0.00001 0.00031
F17 0.00374 -0.00935 0.00228
F18 -0.00003 0.00023 -0.00078
F19 0.00008 -0.00015 0.00002
F20 0.00015 -0.00007 0.00025
F21 0.00139 -0.00155 -0.00131
F22 0.00025 -0.00174 0.00064
F23 0.00015 -0.00017 -0.00005
F24 0.00002 -0.00062 0.00004
F25 -0.00045 -0.00021 -0.00041
F26 0.02675 -0.02148 0.02354
F27 -0.00042 0.00048 -0.00025
F28 -0.00027 -0.00015 -0.00006
Ni1 0.02959 -0.05830 0.00029
Ni2 -0.02025 -0.01936 0.00480
Ni3 -0.00007 0.00014 0.00002
Ni4 0.00803 -0.01551 0.00353
Ni5 -0.00011 -0.00021 0.00031
Ni6 0.00034 0.00046 -0.00004
Ni7 -0.11218 0.18614 -0.02144
Ni8 -0.00072 0.00105 -0.00047
Fe1 0.01101 0.00356 -0.01813
Fe2 0.00022 -0.00012 0.00016
Fe3 -0.00002 0.00014 -0.00035
Fe4 -0.00027 -0.00010 -0.00075
Fe5 -0.00453 0.00949 -0.00129
Fe6 -0.00017 -0.00074 0.00007
Fe7 0.02683 0.01190 -0.00911
Fe8 0.00025 -0.00029 0.00048
Fe9 -0.00157 -0.00563 0.00488
Fe10 -0.00031 0.00004 0.00018
O1 0.00422 -0.01084 0.00080
O2 0.02667 -0.03184 0.02922
O3 -0.00093 -0.02752 -0.01056
O4 -0.00335 0.00561 0.00329

Ni7 moved by -0.00111 -0.00084 0.01493; energy -116547.075830
F1 0.00047 0.00026 -0.00128
F2 0.00065 -0.00071 -0.00247
F3 -0.00121 0.00760 0.02684
F4 0.00076 -0.00028 -0.00267
F5 0.00152 -0.00052 -0.00232
F6 -0.00094 0.00061 -0.00249
F7 0.00057 0.00167 -0.00138
F8 -0.00060 0.00103 -0.00148
F9 0.00126 -0.00067 -0.00272
F10 0.00108 -0.00049 -0.00275
F11 -0.00103 0.00022 -0.00279
F12 0.00182 -0.00091 0.01180
F13 -0.00096 0.00083 -0.00238
F14 -0.00101 0.00103 -0.00259
F15 -0.00094 -0.00092 -0.00198
F16 0.00099 -0.00052 -0.00216
F17 -0.01046 -0.00524 0.03143
F18 0.00008 -0.00195 -0.00109
F19 0.00094 -0.00070 -0.00256
F20 -0.00079 0.00055 -0.00230
F21 0.00077 -0.00038 -0.00364
F22 -0.00135 -0.00022 -0.00316
F23 0.00098 -0.00078 -0.00267
F24 0.00094 -0.00124 -0.00252
F25 -0.00121 0.00034 -0.00290
F26 0.02094 -0.01308 0.03099
F27 -0.00160 0.00103 -0.00289
F28 -0.00119 0.00042 -0.00265
Ni1 -0.00476 -0.00601 -0.03087
Ni2 0.00611 -0.00889 -0.03055
Ni3 -0.00044 0.00036 0.00492
Ni4 0.00235 -0.00268 0.00644
Ni5 0.00028 -0.00045 0.00522
Ni6 -0.00070 0.00075 0.00534
Ni7 -0.00470 0.02107 -0.17801
Ni8 0.00066 0.00117 0.00403
Fe1 -0.01691 0.01370 0.01786
Fe2 0.00074 -0.00045 0.00538
Fe3 0.00076 -0.00032 0.00484
Fe4 -0.00104 0.00086 0.00464
Fe5 0.01249 0.00457 0.01119
Fe6 -0.00129 -0.00098 0.00526
Fe7 -0.00843 0.01170 -0.03593
Fe8 0.00088 -0.00065 0.00573
Fe9 0.00218 -0.01251 0.00730
Fe10 -0.00103 0.00053 0.00541
O1 -0.01505 -0.01103 0.03827
O2 0.01918 -0.01896 0.05091
O3 0.00006 0.01782 0.03404
O4 -0.00183 0.00344 0.01533

Ni7 moved by 0.00111 0.00084 -0.01493; energy -116547.075861
F1 0.00058 -0.00099 0.00293
F2 -0.00113 0.00035 0.00273
F3 0.00231 -0.01125 -0.02798
F4 -0.00135 0.00096 0.00252
F5 -0.00041 0.00072 0.00305
F6 0.00089 -0.00047 0.00259
F7 0.00115 0.00202 0.00217
F8 0.00125 -0.00048 0.00163
F9 -0.00087 0.00039 0.00271
F10 -0.00074 0.00062 0.00236
F11 0.00108 -0.00067 0.00248
F12 -0.00249 -0.00061 -0.00932
F13 0.00083 -0.00037 0.00266
F14 0.00088 -0.00016 0.00271
F15 0.00012 -0.00058 0.00269
F16 -0.00084 0.00071 0.00291
F17 0.01315 0.00633 -0.03084
F18 0.00011 0.00228 0.00143
F19 -0.00083 0.00041 0.00272
F20 0.00114 -0.00072 0.00293
F21 -0.00017 0.00037 0.00362
F22 0.00063 -0.00030 0.00336
F23 -0.00066 0.00056 0.00263
F24 -0.00093 0.00003 0.00273
F25 0.00035 -0.00106 0.00225
F26 -0.01982 0.01483 -0.03107
F27 0.00065 -0.00025 0.00247
F28 0.00070 -0.00073 0.00266
Ni1 0.00453 0.00822 0.02825
Ni2 -0.00349 0.00971 0.02652
Ni3 0.00032 -0.00010 -0.00510
Ni4 -0.00279 0.00175 -0.00675
Ni5 -0.00052 0.00007 -0.00480
Ni6 0.00123 -0.00081 -0.00541
Ni7 0.00743 -0.02189 0.17761
Ni8 -0.00117 -0.00044 -0.00537
Fe1 0.01713 -0.01296 -0.02018
Fe2 -0.00040 0.00019 -0.00546
Fe3 -0.00081 0.00055 -0.00578
Fe4 0.00006 0.00038 -0.00574
Fe5 -0.01264 -0.00821 -0.01012
Fe6 0.00090 0.00047 -0.00593
Fe7 0.00706 -0.01356 0.03256
Fe8 -0.00039 0.00016 -0.00501
Fe9 0.00269 0.01391 -0.01068
Fe10 0.00044 -0.00046 -0.00530
O1 0.01386 0.01018 -0.03349
O2 -0.02555 0.01821 -0.05243
O3 -0.00092 -0.01612 -0.02887
O4 -0.00259 -0.00117 -0.01231

Ni8 moved by 0.01500 -0.00005 -0.00004; energy -116547.075524
F1 0.00064 -0.00045 0.00114
F2 -0.00034 -0.00008 0.00046
F3 0.00050 -0.00120 0.00011
F4 -0.00260 -0.00050 -0.00120
F5 -0.00255 -0.00063 0.00037
F6 0.00008 -0.00015 0.00027
F7 0.00072 0.00196 0.00073
F8 0.01301 0.00308 -0.00060
F9 -0.00224 -0.00032 -0.00064
F10 0.00008 0.00017 0.00019
F11 0.00016 -0.00030 0.00017
F12 -0.00064 -0.00139 0.00245
F13 0.04380 0.01687 0.02406
F14 0.00205 0.00017 0.00148
F15 -0.00029 -0.00082 0.00071
F16 -0.00004 0.00017 0.00069
F17 0.00075 0.00004 0.00103
F18 0.02683 -0.01100 -0.01453
F19 0.00076 0.00267 -0.00252
F20 0.00048 -0.00011 0.00054
F21 0.00018 0.00011 0.00030
F22 0.04756 0.01905 0.02793
F23 0.03273 -0.01475 -0.01971
F24 -0.00025 -0.00050 0.00048
F25 -0.00032 -0.00042 0.00002
F26 0.00140 0.00111 0.00033
F27 0.01077 0.00297 -0.00098
F28 0.00049 -0.00114 0.00177
Ni1 0.00066 0.00107 -0.00141
Ni2 0.00040 -0.00008 -0.00256
Ni3 -0.00164 0.00056 -0.00048
Ni4 -0.00330 -0.01342 -0.00350
Ni5 -0.00009 -0.00019 -0.00043
Ni6 0.00030 -0.00006 -0.00065
Ni7 0.00083 0.00096 -0.00042
Ni8 -0.22059 -0.02956 -0.00754
Fe1 0.02410 -0.00050 -0.00058
Fe2 0.02383 -0.00162 0.00445
Fe3 -0.00008 0.00012 -0.00112
Fe4 -0.00040 0.00056 -0.00122
Fe5 -0.00001 -0.00184 -0.00016
Fe6 0.00879 0.03678 -0.00898
Fe7 -0.00127 -0.00093 -0.00319
Fe8 -0.00057 -0.01242 -0.00285
Fe9 0.00243 0.00059 -0.00223
Fe10 -0.00040 0.00074 -0.00030
O1 -0.00261 0.00102 0.00529
O2 -0.00215 -0.00141 0.00083
O3 0.00008 0.00367 0.00012
O4 -0.00204 0.00139 0.00185

Ni8 moved by -0.01500 0.00005 0.00004; energy -116547.075529
F1 0.00041 -0.00028 0.00052
F2 -0.00013 -0.00027 -0.00020
F3 0.00072 -0.00128 -0.00060
F4 0.00206 0.00113 0.00103
F5 0.00366 0.00084 0.00040
F6 -0.00014 0.00029 -0.00018
F7 0.00099 0.00174 0.00005
F8 -0.01249 -0.00266 0.00086
F9 0.00261 0.00006 0.00058
F10 0.00026 -0.00003 -0.00057
F11 -0.00010 -0.00016 -0.00048
F12 -0.00003 -0.00012 0.00000
F13 -0.04007 -0.01427 -0.02097
F14 -0.00218 0.00070 -0.00139
F15 -0.00051 -0.00068 0.00003
F16 0.00019 0.00002 0.00006
F17 0.00035 0.00016 0.00062
F18 -0.02482 0.00988 0.01284
F19 -0.00058 -0.00287 0.00257
F20 -0.00012 -0.00005 0.00009
F21 0.00041 -0.00011 -0.00035
F22 -0.05223 -0.02217 -0.03078
F23 -0.03453 0.01611 0.02228
F24 0.00025 -0.00072 -0.00027
F25 -0.00054 -0.00030 -0.00066
F26 -0.00126 0.00123 -0.00055
F27 -0.01165 -0.00196 0.00042
F28 -0.00084 0.00085 -0.00173
Ni1 -0.00088 0.00125 -0.00124
Ni2 0.00218 0.00092 -0.00144
Ni3 0.00148 -0.00030 0.00031
Ni4 0.00301 0.01249 0.00333
Ni5 -0.00015 -0.00019 0.00084
Ni6 0.00021 0.00001 0.00060
Ni7 -0.00014 -0.00049 -0.00240
Ni8 0.22032 0.03036 0.00597
Fe1 -0.02345 0.00080 -0.00241
Fe2 -0.02346 0.00142 -0.00437
Fe3 0.00004 0.00011 0.00017
Fe4 -0.00058 0.00069 0.00011
Fe5 0.00005 -0.00177 0.00130
Fe6 -0.00919 -0.03728 0.00829
Fe7 -0.00025 -0.00095 -0.00021
Fe8 0.00093 0.01195 0.00355
Fe9 0.00246 0.00062 -0.00103
Fe10 -0.00017 -0.00064 0.00040
O1 0.00307 -0.00090 -0.00126
O2 -0.00169 -0.00095 -0.00007
O3 -0.00111 -0.00308 0.00466
O4 -0.00237 0.00088 0.00122

Ni8 moved by -0.00649 0.01352 -0.00001; energy -116547.075658
F1 0.00040 -0.00029 0.00050
F2 -0.00012 -0.00027 -0.00021
F3 0.00068 -0.00129 -0.00060
F4 0.00093 -0.00215 0.00072
F5 0.00123 -0.00303 0.00042
F6 -0.00018 0.00032 -0.00018
F7 0.00100 0.00173 0.00003
F8 -0.00278 0.04182 -0.02264
F9 0.00106 -0.00248 0.00059
F10 0.00030 0.00002 -0.00058
F11 -0.00010 -0.00015 -0.00049
F12 -0.00101 0.00041 0.00064
F13 -0.00306 0.01090 0.00078
F14 -0.00107 0.00026 -0.00158
F15 -0.00051 -0.00068 0.00002
F16 0.00020 0.00001 0.00005
F17 0.00039 0.00014 0.00062
F18 -0.01805 0.02090 0.01333
F19 0.00211 0.00131 0.00238
F20 -0.00007 -0.00007 0.00005
F21 0.00042 -0.00010 -0.00036
F22 -0.00219 0.01126 0.00203
F23 -0.02899 0.02489 0.02260
F24 0.00020 -0.00079 -0.00027
F25 -0.00054 -0.00029 -0.00067
F26 -0.00017 0.00049 -0.00114
F27 -0.00390 0.04117 -0.02195
F28 -0.00163 0.00177 -0.00145
Ni1 -0.00046 0.00174 -0.00121
Ni2 0.00166 0.00106 -0.00278
Ni3 0.00097 -0.00096 0.00037
Ni4 -0.01065 0.01924 -0.00322
Ni5 -0.00012 -0.00021 0.00085
Ni6 0.00021 0.00001 0.00062
Ni7 0.00048 -0.00061 -0.00112
Ni8 0.06762 -0.19287 -0.00188
Fe1 -0.01098 -0.00657 0.00335
Fe2 -0.01057 -0.00605 0.00346
Fe3 0.00002 0.00012 0.00021
Fe4 -0.00059 0.00069 0.00014
Fe5 0.00002 -0.00181 0.00130
Fe6 0.02888 0.02384 0.00773
Fe7 -0.00062 -0.00121 -0.00029
Fe8 -0.01138 0.02055 -0.00405
Fe9 0.00249 0.00066 -0.00099
Fe10 0.00031 0.00017 0.00040
O1 0.00139 -0.00402 -0.00067
O2 -0.00177 -0.00100 0.00010
O3 0.00085 0.00054 0.00400
O4 -0.00232 0.00089 0.00103

Ni8 moved by 0.00649 -0.01352 0.00001; energy -116547.075644
F1 0.00065 -0.00044 0.00117
F2 -0.00037 -0.00009 0.00047
F3 0.00054 -0.00119 0.00011
F4 -0.00143 0.00291 -0.00087
F5 -0.00013 0.00324 0.00032
F6 0.00013 -0.00017 0.00028
F7 0.00072 0.00196 0.00076
F8 0.00374 -0.03746 0.02016
F9 -0.00070 0.00217 -0.00063
F10 0.00004 0.00012 0.00019
F11 0.00016 -0.00030 0.00019
F12 0.00033 -0.00193 0.00180
F13 0.00276 -0.01060 -0.00065
F14 0.00095 0.00058 0.00171
F15 -0.00029 -0.00083 0.00071
F16 -0.00004 0.00017 0.00071
F17 0.00072 0.00004 0.00107
F18 0.02032 -0.02186 -0.01516
F19 -0.00202 -0.00164 -0.00224
F20 0.00042 -0.00010 0.00057
F21 0.00018 0.00011 0.00031
F22 0.00174 -0.01158 -0.00159
F23 0.02693 -0.02386 -0.02006
F24 -0.00020 -0.00042 0.00049
F25 -0.00031 -0.00043 0.00002
F26 0.00032 0.00183 0.00091
F27 0.00264 -0.04457 0.02438
F28 0.00113 -0.00209 0.00145
Ni1 0.00022 0.00058 -0.00142
Ni2 0.00093 -0.00022 -0.00123
Ni3 -0.00109 0.00125 -0.00056
Ni4 0.01031 -0.02007 0.00288
Ni5 -0.00012 -0.00018 -0.00043
Ni6 0.00030 -0.00006 -0.00067
Ni7 0.00021 0.00106 -0.00170
Ni8 -0.06800 0.19398 -0.00024
Fe1 0.01169 0.00685 -0.00615
Fe2 0.01085 0.00589 -0.00357
Fe3 -0.00007 0.00012 -0.00117
Fe4 -0.00039 0.00056 -0.00124
Fe5 -0.00002 -0.00177 -0.00017
Fe6 -0.02927 -0.02430 -0.00839
Fe7 -0.00092 -0.00065 -0.00315
Fe8 0.01181 -0.02109 0.00494
Fe9 0.00240 0.00054 -0.00229
Fe10 -0.00090 -0.00012 -0.00030
O1 -0.00089 0.00405 0.00467
O2 -0.00205 -0.00136 0.00068
O3 -0.00183 0.00002 0.00081
O4 -0.00209 0.00138 0.00206

Ni8 moved by -0.00111 -0.00084 0.01493; energy -116547.075640
F1 -0.00102 0.00060 -0.00354
F2 0.00139 -0.00121 -0.00436
F3 0.00023 -0.00102 -0.00318
F4 -0.00501 0.00303 0.01165
F5 0.00285 -0.00080 -0.00352
F6 -0.00166 0.00092 -0.00425
F7 0.00275 0.00026 -0.00436
F8 0.00323 -0.02672 0.03712
F9 -0.00421 0.00280 0.01092
F10 0.00175 -0.00092 -0.00460
F11 -0.00168 0.00077 -0.00466
F12 0.00002 -0.00015 -0.00213
F13 0.02390 0.00571 0.03427
F14 -0.00220 0.00047 -0.00437
F15 -0.00204 0.00026 -0.00420
F16 0.00159 -0.00091 -0.00400
F17 0.00020 0.00021 -0.00193
F18 -0.01921 0.01314 0.03056
F19 -0.00066 -0.00042 -0.00329
F20 -0.00144 0.00109 -0.00412
F21 0.00210 -0.00134 -0.00459
F22 0.02560 0.00851 0.03690
F23 -0.02963 0.01842 0.04090
F24 0.00160 -0.00168 -0.00440
F25 -0.00196 0.00062 -0.00472
F26 -0.00063 0.00061 -0.00320
F27 0.00328 -0.03205 0.03908
F28 -0.00109 0.00165 -0.00454
Ni1 -0.00033 0.00105 0.00361
Ni2 0.00174 0.00007 0.00321
Ni3 -0.00039 0.00046 0.00968
Ni4 0.00556 0.00474 0.00457
Ni5 0.00052 -0.00056 0.00881
Ni6 -0.00033 0.00048 0.00847
Ni7 0.00063 0.00017 0.00319
Ni8 0.01088 0.01095 -0.20398
Fe1 -0.00517 -0.00488 0.00233
Fe2 -0.00359 -0.00479 0.00407
Fe3 0.00125 -0.00066 0.00868
Fe4 -0.00176 0.00143 0.00847
Fe5 0.00019 -0.00134 0.00956
Fe6 -0.00930 -0.00123 -0.04349
Fe7 -0.00007 -0.00106 0.00381
Fe8 0.00549 0.00321 0.00622
Fe9 0.00264 0.00111 0.00708
Fe10 -0.00119 0.00051 0.00845
O1 0.00105 -0.00076 -0.00417
O2 -0.00164 -0.00144 -0.00546
O3 -0.00214 0.00016 -0.00219
O4 -0.00210 0.00056 -0.00439

Ni8 moved by 0.00111 0.00084 -0.01493; energy -116547.075663
F1 0.00206 -0.00132 0.00521
F2 -0.00189 0.00085 0.00461
F3 0.00099 -0.00147 0.00269
F4 0.00449 -0.00233 -0.01189
F5 -0.00175 0.00100 0.00430
F6 0.00160 -0.00078 0.00434
F7 -0.00101 0.00342 0.00516
F8 -0.00261 0.02950 -0.03789
F9 0.00458 -0.00307 -0.01089
F10 -0.00141 0.00105 0.00422
F11 0.00174 -0.00123 0.00436
F12 -0.00072 -0.00139 0.00459
F13 -0.02296 -0.00478 -0.03376
F14 0.00207 0.00038 0.00450
F15 0.00124 -0.00176 0.00492
F16 -0.00144 0.00110 0.00476
F17 0.00089 -0.00002 0.00358
F18 0.02134 -0.01422 -0.03170
F19 0.00073 0.00014 0.00347
F20 0.00180 -0.00125 0.00474
F21 -0.00151 0.00134 0.00455
F22 -0.02748 -0.00965 -0.03692
F23 0.02743 -0.01693 -0.03908
F24 -0.00160 0.00046 0.00460
F25 0.00110 -0.00135 0.00406
F26 0.00077 0.00174 0.00298
F27 -0.00418 0.03050 -0.03863
F28 0.00061 -0.00195 0.00454
Ni1 0.00011 0.00128 -0.00624
Ni2 0.00084 0.00079 -0.00721
Ni3 0.00027 -0.00018 -0.00984
Ni4 -0.00592 -0.00562 -0.00470
Ni5 -0.00077 0.00018 -0.00839
Ni6 0.00085 -0.00053 -0.00852
Ni7 0.00005 0.00028 -0.00602
Ni8 -0.01079 -0.01029 0.20222
Fe1 0.00587 0.00519 -0.00505
Fe2 0.00389 0.00460 -0.00425
Fe3 -0.00130 0.00089 -0.00962
Fe4 0.00078 -0.00018 -0.00957
Fe5 -0.00016 -0.00227 -0.00841
Fe6 0.00892 0.00076 0.04281
Fe7 -0.00145 -0.00082 -0.00723
Fe8 -0.00505 -0.00373 -0.00557
Fe9 0.00225 0.00008 -0.01035
Fe10 0.00062 -0.00046 -0.00836
O1 -0.00058 0.00082 0.00815
O2 -0.00220 -0.00089 0.00622
O3 0.00120 0.00039 0.00698
O4 -0.00232 0.00173 0.00746

Fe1 moved by 0.01500 -0.00005 -0.00004; energy -116547.076035
F1 0.00058 -0.00037 0.00091
F2 -0.00027 -0.00015 0.00023
F3 0.00179 0.00030 -0.00120
F4 0.00423 0.00609 0.00566
F5 0.00066 0.00016 0.00052
F6 0.00001 0.00006 0.00014
F7 0.00075 0.00188 0.00047
F8 -0.00281 0.00038 0.00083
F9 0.00217 -0.00001 -0.00078
F10 0.00014 0.00009 -0.00011
F11 0.00006 -0.00025 -0.00007
F12 0.01286 -0.00740 0.00113
F13 0.00073 0.00216 0.00231
F14 -0.00016 0.00045 0.00009
F15 -0.00032 -0.00084 0.00054
F16 0.00005 0.00012 0.00047
F17 -0.00272 0.00002 0.00104
F18 0.03623 0.01569 -0.02054
F19 0.00002 -0.00027 0.00028
F20 0.00020 -0.00011 0.00041
F21 0.00029 0.00002 -0.00002
F22 0.03311 -0.01986 0.02787
F23 -0.00052 -0.00100 -0.00117
F24 -0.00003 -0.00058 0.00019
F25 -0.00039 -0.00038 -0.00023
F26 -0.00195 0.00044 -0.00096
F27 -0.00349 -0.00013 0.00009
F28 -0.00023 -0.00015 0.00002
Ni1 -0.01277 0.00101 -0.00152
Ni2 0.01496 0.00153 0.00024
Ni3 0.00003 0.00010 -0.00029
Ni4 0.01013 0.03529 0.00989
Ni5 -0.00014 -0.00018 0.00004
Ni6 0.00022 -0.00004 -0.00020
Ni7 0.00026 -0.01177 -0.01935
Ni8 0.02344 -0.00081 -0.00439
Fe1 -0.15294 -0.02187 -0.00642
Fe2 -0.00140 0.00020 -0.00028
Fe3 -0.00005 0.00014 -0.00066
Fe4 -0.00046 0.00064 -0.00074
Fe5 0.00023 -0.00187 0.00086
Fe6 -0.00163 -0.01290 0.00245
Fe7 0.00250 0.00626 0.01037
Fe8 0.00019 0.00042 -0.00020
Fe9 0.00246 0.00047 -0.00218
Fe10 -0.00025 -0.00002 -0.00015
O1 0.01002 -0.00066 0.00156
O2 0.00151 -0.00026 0.00105
O3 0.02634 0.00906 -0.01106
O4 -0.00364 -0.00106 0.00285

Fe1 moved by -0.01500 0.00005 0.00004; energy -116547.076020
F1 0.00047 -0.00036 0.00074
F2 -0.00021 -0.00020 0.00003
F3 -0.00055 -0.00277 0.00071
F4 -0.00485 -0.00539 -0.00587
F5 0.00045 0.00004 0.00020
F6 -0.00006 0.00009 -0.00005
F7 0.00098 0.00181 0.00032
F8 0.00341 0.00011 -0.00074
F9 -0.00179 -0.00027 0.00078
F10 0.00020 0.00005 -0.00028
F11 0.00000 -0.00021 -0.00024
F12 -0.01434 0.00662 0.00028
F13 -0.00088 -0.00174 -0.00203
F14 0.00002 0.00043 0.00002
F15 -0.00048 -0.00066 0.00019
F16 0.00010 0.00007 0.00028
F17 0.00381 0.00015 0.00063
F18 -0.03905 -0.01740 0.02315
F19 0.00009 -0.00001 -0.00011
F20 0.00014 -0.00006 0.00021
F21 0.00031 -0.00002 -0.00004
F22 -0.03198 0.01775 -0.02513
F23 0.00086 0.00077 0.00110
F24 0.00003 -0.00063 0.00002
F25 -0.00047 -0.00034 -0.00042
F26 0.00211 0.00190 0.00075
F27 0.00256 0.00094 -0.00047
F28 -0.00026 -0.00016 -0.00002
Ni1 0.01253 0.00135 -0.00115
Ni2 -0.01235 -0.00054 -0.00429
Ni3 -0.00014 0.00016 0.00011
Ni4 -0.01065 -0.03627 -0.01005
Ni5 -0.00010 -0.00020 0.00039
Ni6 0.00029 -0.00001 0.00015
Ni7 0.00030 0.01203 0.01638
Ni8 -0.02407 0.00151 0.00327
Fe1 0.15443 0.02465 0.00204
Fe2 0.00174 -0.00046 0.00021
Fe3 0.00000 0.00010 -0.00028
Fe4 -0.00051 0.00060 -0.00037
Fe5 -0.00021 -0.00172 0.00029
Fe6 0.00142 0.01232 -0.00325
Fe7 -0.00392 -0.00823 -0.01374
Fe8 0.00030 -0.00091 0.00092
Fe9 0.00243 0.00074 -0.00109
Fe10 -0.00034 0.00009 0.00026
O1 -0.00950 0.00047 0.00213
O2 -0.00535 -0.00207 -0.00026
O3 -0.02617 -0.00741 0.01406
O4 -0.00083 0.00332 0.00020

Fe1 moved by -0.00649 0.01352 -0.00001; energy -116547.076152
F1 0.00052 -0.00037 0.00087
F2 -0.00029 -0.00016 0.00025
F3 0.00178 -0.00395 -0.00038
F4 0.00076 0.03025 0.01557
F5 0.00040 0.00004 0.00044
F6 0.00002 0.00005 0.00016
F7 0.00085 0.00194 0.00053
F8 0.00202 -0.00121 -0.00146
F9 -0.00057 -0.00108 0.00140
F10 0.00013 0.00010 -0.00007
F11 0.00007 -0.00025 -0.00004
F12 -0.01398 0.01188 -0.00025
F13 0.00146 0.00151 -0.00162
F14 0.00005 0.00031 0.00023
F15 -0.00034 -0.00079 0.00051
F16 0.00004 0.00012 0.00049
F17 0.00168 0.00144 0.00200
F18 0.00325 0.00820 -0.00311
F19 0.00000 0.00008 0.00010
F20 0.00022 -0.00011 0.00043
F21 0.00021 0.00000 0.00017
F22 -0.03066 0.01804 -0.02124
F23 -0.00066 0.00158 0.00069
F24 -0.00004 -0.00058 0.00023
F25 -0.00039 -0.00039 -0.00021
F26 -0.00012 -0.00203 0.00032
F27 0.00061 -0.00253 0.00015
F28 -0.00014 -0.00013 0.00018
Ni1 0.00580 0.00804 -0.01505
Ni2 -0.00465 0.01199 -0.00488
Ni3 -0.00009 0.00013 -0.00030
Ni4 0.02519 0.02258 -0.00783
Ni5 -0.00014 -0.00018 -0.00002
Ni6 0.00027 -0.00007 -0.00025
Ni7 -0.00924 -0.00255 0.01711
Ni8 -0.01109 -0.00622 -0.00404
Fe1 0.04479 -0.13067 0.01155
Fe2 0.00111 -0.00131 -0.00003
Fe3 -0.00006 0.00014 -0.00072
Fe4 -0.00044 0.00061 -0.00079
Fe5 -0.00007 -0.00183 0.00079
Fe6 -0.01153 0.02085 0.00440
Fe7 0.00598 -0.01183 0.00177
Fe8 0.00068 0.00005 0.00042
Fe9 0.00235 0.00082 -0.00205
Fe10 -0.00030 0.00007 -0.00018
O1 -0.00534 0.01553 0.00236
O2 -0.00274 0.00213 0.00019
O3 -0.00352 0.01084 0.00085
O4 -0.00390 -0.00104 0.00029

Fe1 moved by 0.00649 -0.01352 0.00001; energy -116547.076157
F1 0.00053 -0.00036 0.00079
F2 -0.00019 -0.00020 0.00002
F3 -0.00055 0.00149 -0.00011
F4 -0.00088 -0.02684 -0.01408
F5 0.00071 0.00016 0.00029
F6 -0.00007 0.00010 -0.00007
F7 0.00086 0.00175 0.00025
F8 -0.00134 0.00183 0.00154
F9 0.00098 0.00076 -0.00141
F10 0.00021 0.00004 -0.00031
F11 -0.00001 -0.00021 -0.00027
F12 0.01226 -0.01289 0.00160
F13 -0.00159 -0.00099 0.00190
F14 -0.00018 0.00056 -0.00011
F15 -0.00046 -0.00072 0.00023
F16 0.00011 0.00006 0.00026
F17 -0.00056 -0.00128 -0.00034
F18 -0.00301 -0.00785 0.00322
F19 0.00011 -0.00036 0.00007
F20 0.00013 -0.00005 0.00020
F21 0.00038 0.00000 -0.00022
F22 0.03214 -0.01908 0.02354
F23 0.00098 -0.00179 -0.00075
F24 0.00005 -0.00063 -0.00002
F25 -0.00047 -0.00033 -0.00044
F26 0.00024 0.00435 -0.00051
F27 -0.00159 0.00327 -0.00054
F28 -0.00035 -0.00018 -0.00018
Ni1 -0.00590 -0.00581 0.01238
Ni2 0.00710 -0.01123 0.00088
Ni3 -0.00003 0.00014 0.00011
Ni4 -0.02561 -0.02340 0.00766
Ni5 -0.00010 -0.00020 0.00043
Ni6 0.00024 0.00002 0.00020
Ni7 0.00995 0.00329 -0.02004
Ni8 0.01071 0.00679 0.00264
Fe1 -0.04558 0.12895 -0.01592
Fe2 -0.00077 0.00103 -0.00006
Fe3 0.00001 0.00010 -0.00023
Fe4 -0.00054 0.00063 -0.00032
Fe5 0.00009 -0.00176 0.00033
Fe6 0.01113 -0.02126 -0.00484
Fe7 -0.00757 0.01001 -0.00530
Fe8 -0.00019 -0.00053 0.00031
Fe9 0.00255 0.00039 -0.00121
Fe10 -0.00028 0.00000 0.00029
O1 0.00533 -0.01642 0.00082
O2 -0.00112 -0.00453 0.00060
O3 0.00271 -0.01018 0.00394
O4 -0.00052 0.00335 0.00276

Fe1 moved by -0.00111 -0.00084 0.01493; energy -116547.075798
F1 -0.00099 0.00062 -0.00360
F2 0.00144 -0.00120 -0.00441
F3 0.00026 -0.00050 -0.00295
F4 -0.00243 0.01914 0.02562
F5 0.00209 -0.00111 -0.00432
F6 -0.00163 0.00102 -0.00438
F7 0.00268 0.00024 -0.00438
F8 0.00557 -0.00330 0.01164
F9 0.00168 0.00030 -0.00421
F10 0.00175 -0.00090 -0.00464
F11 -0.00171 0.00078 -0.00473
F12 0.01307 -0.00833 0.01672
F13 0.00027 -0.00061 -0.00412
F14 -0.00168 0.00150 -0.00457
F15 -0.00210 0.00022 -0.00427
F16 0.00161 -0.00093 -0.00406
F17 0.00058 -0.00046 -0.00197
F18 -0.02855 -0.00842 0.03295
F19 0.00175 -0.00091 -0.00454
F20 -0.00150 0.00102 -0.00425
F21 0.00223 -0.00137 -0.00477
F22 0.03116 -0.01513 0.03292
F23 0.00024 -0.00180 -0.00405
F24 0.00163 -0.00172 -0.00447
F25 -0.00198 0.00066 -0.00476
F26 0.00243 0.00119 0.00962
F27 -0.00178 0.00187 -0.00397
F28 -0.00187 0.00080 -0.00466
Ni1 -0.00160 -0.01084 0.01145
Ni2 0.00306 -0.00246 0.00166
Ni3 -0.00074 0.00052 0.00864
Ni4 0.00393 -0.01159 -0.04662
Ni5 0.00056 -0.00059 0.00890
Ni6 -0.00037 0.00051 0.00859
Ni7 -0.01384 0.01281 0.01751
Ni8 -0.00109 0.00655 0.00396
Fe1 0.00763 0.02356 -0.18118
Fe2 0.00160 -0.00058 0.01106
Fe3 0.00130 -0.00068 0.00880
Fe4 -0.00175 0.00141 0.00857
Fe5 0.00050 -0.00080 0.00957
Fe6 -0.00346 -0.00394 0.00249
Fe7 0.00612 0.00525 0.00628
Fe8 0.00086 -0.00097 0.00894
Fe9 0.00229 0.00075 0.00727
Fe10 -0.00155 0.00092 0.00941
O1 -0.00055 0.00887 0.02731
O2 -0.00202 -0.00238 -0.00611
O3 -0.02291 -0.01063 0.04004
O4 -0.00224 0.00168 -0.00398

Fe1 moved by 0.00111 0.00084 -0.01493; energy -116547.075830
F1 0.00204 -0.00136 0.00525
F2 -0.00190 0.00084 0.00467
F3 0.00099 -0.00195 0.00244
F4 0.00196 -0.01761 -0.02580
F5 -0.00099 0.00130 0.00505
F6 0.00158 -0.00087 0.00447
F7 -0.00098 0.00345 0.00514
F8 -0.00493 0.00386 -0.01149
F9 -0.00129 -0.00056 0.00420
F10 -0.00141 0.00104 0.00425
F11 0.00176 -0.00124 0.00441
F12 -0.01482 0.00747 -0.01495
F13 -0.00038 0.00106 0.00439
F14 0.00156 -0.00064 0.00467
F15 0.00129 -0.00173 0.00501
F16 -0.00146 0.00112 0.00481
F17 0.00051 0.00061 0.00365
F18 0.02704 0.00783 -0.03215
F19 -0.00164 0.00064 0.00467
F20 0.00185 -0.00118 0.00488
F21 -0.00164 0.00138 0.00471
F22 -0.03000 0.01366 -0.03195
F23 0.00006 0.00158 0.00404
F24 -0.00163 0.00051 0.00467
F25 0.00112 -0.00137 0.00411
F26 -0.00231 0.00115 -0.00990
F27 0.00084 -0.00108 0.00362
F28 0.00140 -0.00111 0.00466
Ni1 0.00141 0.01336 -0.01426
Ni2 -0.00050 0.00333 -0.00558
Ni3 0.00061 -0.00025 -0.00881
Ni4 -0.00437 0.01070 0.04649
Ni5 -0.00081 0.00020 -0.00848
Ni6 0.00087 -0.00056 -0.00863
Ni7 0.01494 -0.01270 -0.02085
Ni8 0.00049 -0.00589 -0.00541
Fe1 -0.00848 -0.02309 0.18045
Fe2 -0.00124 0.00031 -0.01111
Fe3 -0.00135 0.00091 -0.00975
Fe4 0.00077 -0.00017 -0.00968
Fe5 -0.00052 -0.00277 -0.00844
Fe6 0.00313 0.00347 -0.00328
Fe7 -0.00771 -0.00718 -0.00973
Fe8 -0.00039 0.00049 -0.00822
Fe9 0.00262 0.00048 -0.01054
Fe10 0.00096 -0.00085 -0.00929
O1 0.00083 -0.00978 -0.02373
O2 -0.00177 0.00001 0.00690
O3 0.02407 0.01268 -0.03667
O4 -0.00221 0.00057 0.00702

Fe2 moved by 0.01500 -0.00005 -0.00004; energy -116547.075789
F1 0.00033 -0.00023 0.00027
F2 -0.00004 -0.00045 -0.00037
F3 0.00057 -0.00122 -0.00062
F4 0.00232 0.00045 -0.00137
F5 0.00444 0.00263 -0.00126
F6 0.00001 0.00213 0.00155
F7 0.00110 0.00164 -0.00022
F8 -0.00279 0.00018 -0.00048
F9 0.00426 0.00324 -0.00062
F10 -0.00005 -0.00124 -0.00223
F11 -0.00032 -0.00007 -0.00076
F12 -0.00039 -0.00070 0.00078
F13 0.03103 -0.01246 0.02304
F14 -0.00332 -0.00061 0.00063
F15 -0.00062 -0.00062 -0.00022
F16 0.00044 0.00000 -0.00014
F17 0.00051 0.00011 0.00048
F18 -0.00010 -0.00108 -0.00170
F19 0.03335 0.01353 -0.01990
F20 -0.00298 -0.00027 -0.00010
F21 0.00054 -0.00017 -0.00061
F22 -0.00023 0.00176 0.00151
F23 0.03464 0.01503 -0.02121
F24 0.00244 -0.00078 -0.00143
F25 -0.00061 -0.00020 -0.00094
F26 -0.00008 0.00124 -0.00054
F27 -0.00411 -0.00035 0.00056
F28 0.03549 -0.01616 0.02669
Ni1 -0.00015 0.00117 -0.00069
Ni2 0.00135 0.00045 -0.00136
Ni3 0.02384 -0.00035 -0.00154
Ni4 -0.00015 0.00006 0.00063
Ni5 -0.00155 0.00010 0.00122
Ni6 0.00019 0.00000 0.00105
Ni7 0.00033 0.00018 -0.00086
Ni8 0.02334 -0.00013 -0.00278
Fe1 -0.00124 0.00048 -0.00010
Fe2 -0.18560 -0.01541 -0.01477
Fe3 0.00016 0.00067 0.00035
Fe4 -0.00057 0.00071 0.00057
Fe5 0.00003 -0.00173 0.00172
Fe6 -0.00166 -0.01407 0.00303
Fe7 -0.00065 -0.00098 -0.00100
Fe8 0.00966 0.03699 0.00725
Fe9 0.00247 0.00067 -0.00053
Fe10 -0.00149 -0.01393 0.00371
O1 0.00044 -0.00001 0.00110
O2 -0.00189 -0.00120 -0.00037
O3 -0.00050 0.00000 0.00175
O4 -0.00221 0.00106 0.00079

Fe2 moved by -0.01500 0.00005 0.00004; energy -116547.075784
F1 0.00072 -0.00050 0.00139
F2 -0.00044 0.00009 0.00063
F3 0.00065 -0.00126 0.00014
F4 -0.00287 0.00028 0.00120
F5 -0.00336 -0.00269 0.00179
F6 -0.00008 -0.00199 -0.00146
F7 0.00061 0.00205 0.00100
F8 0.00340 0.00038 0.00058
F9 -0.00383 -0.00328 0.00081
F10 0.00040 0.00137 0.00183
F11 0.00038 -0.00039 0.00045
F12 -0.00029 -0.00083 0.00166
F13 -0.03304 0.01432 -0.02520
F14 0.00317 0.00143 -0.00057
F15 -0.00018 -0.00089 0.00095
F16 -0.00029 0.00019 0.00089
F17 0.00059 0.00008 0.00119
F18 0.00028 0.00140 0.00200
F19 -0.03621 -0.01561 0.02247
F20 0.00334 0.00011 0.00075
F21 0.00005 0.00017 0.00056
F22 -0.00044 -0.00226 -0.00129
F23 -0.03148 -0.01346 0.01888
F24 -0.00244 -0.00044 0.00163
F25 -0.00024 -0.00052 0.00029
F26 0.00023 0.00110 0.00031
F27 0.00318 0.00119 -0.00092
F28 -0.03394 0.01429 -0.02412
Ni1 -0.00008 0.00115 -0.00194
Ni2 0.00123 0.00040 -0.00263
Ni3 -0.02395 0.00055 0.00155
Ni4 -0.00026 -0.00098 -0.00080
Ni5 0.00130 -0.00048 -0.00080
Ni6 0.00032 -0.00005 -0.00110
Ni7 0.00035 0.00028 -0.00197
Ni8 -0.02391 0.00091 0.00125
Fe1 0.00189 -0.00010 -0.00270
Fe2 0.18591 0.01535 0.01444
Fe3 -0.00022 -0.00043 -0.00130
Fe4 -0.00041 0.00054 -0.00168
Fe5 -0.00002 -0.00185 -0.00058
Fe6 0.00114 0.01367 -0.00367
Fe7 -0.00088 -0.00088 -0.00241
Fe8 -0.00916 -0.03749 -0.00652
Fe9 0.00242 0.00054 -0.00275
Fe10 0.00104 0.01392 -0.00364
O1 0.00004 0.00005 0.00292
O2 -0.00194 -0.00117 0.00113
O3 -0.00050 0.00052 0.00306
O4 -0.00220 0.00122 0.00229

Fe2 moved by -0.00649 0.01352 -0.00001; energy -116547.075807
F1 0.00072 -0.00048 0.00135
F2 -0.00046 0.00012 0.00059
F3 0.00065 -0.00126 0.00011
F4 -0.00153 -0.00064 0.00171
F5 0.00125 0.03957 0.02066
F6 0.00199 0.00119 -0.00149
F7 0.00063 0.00204 0.00097
F8 0.00154 -0.00269 0.00071
F9 0.00155 0.03442 0.01701
F10 -0.00086 0.00202 0.00125
F11 0.00033 -0.00047 0.00043
F12 -0.00027 -0.00079 0.00162
F13 -0.02802 0.01701 -0.02282
F14 0.00097 -0.00089 -0.00111
F15 -0.00020 -0.00088 0.00091
F16 -0.00023 0.00014 0.00085
F17 0.00057 0.00009 0.00117
F18 -0.00083 0.00216 0.00134
F19 -0.00020 0.00632 0.00158
F20 0.00134 -0.00316 0.00096
F21 0.00007 0.00016 0.00053
F22 0.00158 0.00086 -0.00127
F23 0.00015 0.00653 0.00093
F24 -0.00110 -0.00124 0.00200
F25 -0.00023 -0.00045 0.00025
F26 0.00019 0.00106 0.00030
F27 0.00088 -0.00114 -0.00138
F28 -0.02919 0.01756 -0.02227
Ni1 -0.00010 0.00117 -0.00194
Ni2 0.00126 0.00044 -0.00260
Ni3 -0.01179 -0.00626 -0.00446
Ni4 0.00022 -0.00020 -0.00080
Ni5 0.00078 -0.00125 -0.00071
Ni6 0.00029 -0.00004 -0.00105
Ni7 0.00034 0.00023 -0.00196
Ni8 -0.01196 -0.00602 -0.00449
Fe1 0.00130 -0.00096 -0.00243
Fe2 0.06612 -0.17096 0.00990
Fe3 0.00032 0.00046 -0.00122
Fe4 -0.00039 0.00053 -0.00161
Fe5 -0.00001 -0.00185 -0.00051
Fe6 -0.01175 0.02177 0.00451
Fe7 -0.00085 -0.00090 -0.00232
Fe8 0.02897 0.02365 -0.00643
Fe9 0.00242 0.00054 -0.00268
Fe10 -0.01179 0.02204 0.00472
O1 0.00009 -0.00005 0.00272
O2 -0.00194 -0.00115 0.00109
O3 -0.00060 0.00047 0.00310
O4 -0.00221 0.00121 0.00224

Fe2 moved by 0.00649 -0.01352 0.00001; energy -116547.075813
F1 0.00034 -0.00026 0.00030
F2 -0.00001 -0.00048 -0.00032
F3 0.00057 -0.00122 -0.00060
F4 0.00098 0.00137 -0.00188
F5 0.00014 -0.03582 -0.01762
F6 -0.00202 -0.00101 0.00157
F7 0.00107 0.00166 -0.00019
F8 -0.00091 0.00329 -0.00060
F9 -0.00153 -0.03810 -0.01921
F10 0.00120 -0.00188 -0.00164
F11 -0.00027 0.00001 -0.00074
F12 -0.00041 -0.00073 0.00082
F13 0.02603 -0.01595 0.02100
F14 -0.00103 0.00178 0.00120
F15 -0.00060 -0.00063 -0.00017
F16 0.00038 0.00005 -0.00009
F17 0.00052 0.00011 0.00049
F18 0.00103 -0.00186 -0.00105
F19 0.00046 -0.00656 -0.00153
F20 -0.00101 0.00297 -0.00031
F21 0.00051 -0.00016 -0.00058
F22 -0.00229 -0.00142 0.00151
F23 0.00004 -0.00678 -0.00086
F24 0.00112 0.00002 -0.00180
F25 -0.00063 -0.00027 -0.00089
F26 -0.00004 0.00127 -0.00053
F27 -0.00191 0.00189 0.00099
F28 0.03079 -0.01856 0.02453
Ni1 -0.00013 0.00115 -0.00070
Ni2 0.00132 0.00040 -0.00140
Ni3 0.01175 0.00643 0.00421
Ni4 -0.00064 -0.00072 0.00063
Ni5 -0.00102 0.00087 0.00112
Ni6 0.00022 -0.00001 0.00100
Ni7 0.00035 0.00023 -0.00087
Ni8 0.01133 0.00683 0.00322
Fe1 -0.00064 0.00135 -0.00039
Fe2 -0.06593 0.17064 -0.01024
Fe3 -0.00038 -0.00022 0.00026
Fe4 -0.00059 0.00072 0.00050
Fe5 0.00004 -0.00174 0.00164
Fe6 0.01138 -0.02229 -0.00541
Fe7 -0.00067 -0.00097 -0.00109
Fe8 -0.02846 -0.02413 0.00716
Fe9 0.00247 0.00067 -0.00058
Fe10 0.01118 -0.02194 -0.00441
O1 0.00038 0.00011 0.00130
O2 -0.00189 -0.00121 -0.00032
O3 -0.00040 0.00007 0.00170
O4 -0.00219 0.00107 0.00083

Fe2 moved by -0.00111 -0.00084 0.01493; energy -116547.075921
F1 -0.00113 0.00066 -0.00391
F2 0.00165 -0.00119 -0.00466
F3 0.00024 -0.00105 -0.00339
F4 0.00207 0.00096 -0.00467
F5 -0.00741 0.02281 0.02745
F6 0.00013 -0.00048 -0.00386
F7 0.00290 0.00014 -0.00475
F8 -0.00161 0.00188 -0.00408
F9 -0.00689 0.02103 0.02684
F10 0.00045 -0.00187 -0.00497
F11 -0.00180 0.00087 -0.00505
F12 -0.00088 -0.00037 -0.00214
F13 0.02721 -0.01385 0.03351
F14 0.00442 -0.00292 0.01109
F15 -0.00218 0.00035 -0.00455
F16 0.00166 -0.00110 -0.00430
F17 0.00029 0.00020 -0.00219
F18 0.00087 -0.00193 -0.00448
F19 -0.03023 -0.00601 0.03158
F20 -0.00172 0.00155 -0.00383
F21 0.00227 -0.00144 -0.00498
F22 -0.00034 -0.00060 -0.00366
F23 -0.02736 -0.00529 0.03067
F24 0.00183 -0.00009 -0.00465
F25 -0.00215 0.00074 -0.00509
F26 -0.00054 0.00155 -0.00365
F27 0.00409 -0.00313 0.01132
F28 0.03126 -0.01675 0.03527
Ni1 -0.00013 0.00124 0.00404
Ni2 0.00145 0.00041 0.00323
Ni3 0.00254 0.00623 0.00550
Ni4 -0.00033 -0.00060 0.00805
Ni5 0.00045 -0.00038 0.01100
Ni6 -0.00036 0.00051 0.00917
Ni7 0.00048 0.00008 0.00398
Ni8 0.00252 0.00684 0.00462
Fe1 0.00021 0.00015 0.00958
Fe2 -0.00014 0.01598 -0.16751
Fe3 0.00095 -0.00060 0.00863
Fe4 -0.00183 0.00146 0.00916
Fe5 0.00022 -0.00129 0.01025
Fe6 -0.00305 -0.00683 0.00351
Fe7 0.00003 -0.00138 0.00385
Fe8 0.00386 -0.01032 -0.04479
Fe9 0.00267 0.00117 0.00779
Fe10 -0.00304 -0.00627 0.00425
O1 0.00052 -0.00008 -0.00452
O2 -0.00175 -0.00142 -0.00591
O3 -0.00020 -0.00004 -0.00392
O4 -0.00217 0.00051 -0.00486

Fe2 moved by 0.00111 0.00084 -0.01493; energy -116547.075922
F1 0.00218 -0.00139 0.00557
F2 -0.00212 0.00084 0.00492
F3 0.00098 -0.00143 0.00290
F4 -0.00262 -0.00028 0.00446
F5 0.00852 -0.02165 -0.02668
F6 -0.00017 0.00060 0.00397
F7 -0.00117 0.00355 0.00555
F8 0.00221 -0.00131 0.00415
F9 0.00725 -0.02225 -0.02686
F10 -0.00013 0.00200 0.00458
F11 0.00186 -0.00133 0.00474
F12 0.00019 -0.00115 0.00458
F13 -0.02959 0.01538 -0.03450
F14 -0.00454 0.00377 -0.01093
F15 0.00138 -0.00185 0.00529
F16 -0.00151 0.00128 0.00506
F17 0.00081 -0.00001 0.00387
F18 -0.00067 0.00224 0.00477
F19 0.02869 0.00502 -0.03103
F20 0.00210 -0.00173 0.00449
F21 -0.00166 0.00145 0.00493
F22 -0.00037 0.00010 0.00386
F23 0.02927 0.00579 -0.03106
F24 -0.00184 -0.00109 0.00486
F25 0.00129 -0.00146 0.00444
F26 0.00069 0.00079 0.00342
F27 -0.00504 0.00394 -0.01176
F28 -0.02949 0.01535 -0.03406
Ni1 -0.00009 0.00108 -0.00667
Ni2 0.00113 0.00043 -0.00724
Ni3 -0.00271 -0.00601 -0.00575
Ni4 -0.00007 -0.00032 -0.00821
Ni5 -0.00070 0.00000 -0.01056
Ni6 0.00087 -0.00056 -0.00923
Ni7 0.00021 0.00038 -0.00681
Ni8 -0.00301 -0.00608 -0.00590
Fe1 0.00044 0.00023 -0.01241
Fe2 0.00057 -0.01626 0.16745
Fe3 -0.00102 0.00084 -0.00959
Fe4 0.00086 -0.00022 -0.01028
Fe5 -0.00020 -0.00229 -0.00912
Fe6 0.00257 0.00637 -0.00406
Fe7 -0.00157 -0.00048 -0.00727
Fe8 -0.00337 0.00983 0.04551
Fe9 0.00222 0.00003 -0.01107
Fe10 0.00253 0.00633 -0.00427
O1 -0.00004 0.00014 0.00854
O2 -0.00210 -0.00095 0.00669
O3 -0.00080 0.00059 0.00872
O4 -0.00226 0.00176 0.00795

Fe3 moved by 0.01500 -0.00005 -0.00004; energy -116547.075776
F1 -0.00287 -0.00047 0.00008
F2 0.00546 0.00446 0.00039
F3 0.00057 -0.00120 -0.00070
F4 0.00003 0.00019 -0.00078
F5 0.00028 -0.00127 -0.00167
F6 -0.00213 0.00052 0.00155
F7 0.00333 0.00176 -0.00121
F8 0.00006 0.00045 -0.00060
F9 0.00042 -0.00044 -0.00063
F10 0.00591 0.00415 -0.00100
F11 0.04019 -0.01925 0.03111
F12 -0.00041 -0.00071 0.00075
F13 -0.00046 0.00041 -0.00060
F14 0.00022 0.00262 0.00136
F15 -0.00037 0.00125 0.00169
F16 0.03120 0.01555 -0.01805
F17 0.00045 0.00013 0.00039
F18 0.00038 -0.00001 -0.00053
F19 0.00237 -0.00018 -0.00136
F20 0.03189 -0.02006 0.02607
F21 0.00001 -0.00146 -0.00209
F22 -0.00060 -0.00010 -0.00055
F23 0.00057 -0.00020 -0.00058
F24 0.02675 0.01556 -0.01591
F25 -0.00334 -0.00103 0.00107
F26 -0.00001 0.00122 -0.00060
F27 -0.00070 0.00063 -0.00095
F28 -0.00365 -0.00036 -0.00075
Ni1 -0.00010 0.00117 -0.00055
Ni2 0.00130 0.00041 -0.00126
Ni3 -0.00121 -0.01353 0.00438
Ni4 -0.00018 -0.00049 0.00114
Ni5 0.00899 0.03687 0.00686
Ni6 0.02461 -0.00045 -0.00150
Ni7 0.00037 0.00023 -0.00064
Ni8 -0.00033 0.00038 0.00058
Fe1 0.00030 0.00015 -0.00011
Fe2 0.00036 0.00035 0.00096
Fe3 -0.18718 -0.01133 -0.03043
Fe4 -0.00245 -0.01355 0.00327
Fe5 -0.00140 -0.00141 0.00183
Fe6 -0.00032 -0.00014 0.00102
Fe7 -0.00064 -0.00100 -0.00099
Fe8 -0.00116 0.00003 0.00150
Fe9 0.00254 0.00138 -0.00058
Fe10 0.02501 -0.00113 -0.00421
O1 0.00028 0.00003 0.00112
O2 -0.00171 -0.00121 -0.00050
O3 -0.00045 0.00023 0.00153
O4 -0.00220 0.00091 0.00064

Fe3 moved by -0.01500 0.00005 0.00004; energy -116547.075778
F1 0.00394 -0.00025 0.00160
F2 -0.00603 -0.00497 -0.00027
F3 0.00065 -0.00128 0.00021
F4 -0.00058 0.00053 0.00061
F5 0.00081 0.00147 0.00240
F6 0.00211 -0.00030 -0.00143
F7 -0.00163 0.00193 0.00198
F8 0.00056 0.00012 0.00073
F9 -0.00003 0.00015 0.00063
F10 -0.00554 -0.00375 0.00082
F11 -0.03778 0.01702 -0.02853
F12 -0.00027 -0.00081 0.00169
F13 0.00032 0.00006 0.00088
F14 -0.00032 -0.00172 -0.00124
F15 -0.00046 -0.00277 -0.00097
F16 -0.03380 -0.01726 0.02096
F17 0.00065 0.00007 0.00127
F18 -0.00019 0.00033 0.00082
F19 -0.00225 -0.00010 0.00153
F20 -0.03324 0.02170 -0.02788
F21 0.00059 0.00146 0.00203
F22 -0.00010 -0.00041 0.00077
F23 -0.00024 -0.00002 0.00054
F24 -0.02437 -0.01511 0.01424
F25 0.00245 0.00023 -0.00176
F26 0.00016 0.00112 0.00037
F27 -0.00025 0.00015 0.00054
F28 0.00315 0.00002 0.00074
Ni1 -0.00013 0.00116 -0.00208
Ni2 0.00128 0.00044 -0.00274
Ni3 0.00098 0.01381 -0.00452
Ni4 -0.00025 -0.00042 -0.00131
Ni5 -0.00924 -0.03724 -0.00644
Ni6 -0.02411 0.00033 0.00166
Ni7 0.00032 0.00023 -0.00219
Ni8 -0.00022 0.00034 -0.00192
Fe1 0.00035 0.00024 -0.00270
Fe2 -0.00002 -0.00061 -0.00105
Fe3 0.18689 0.01174 0.02868
Fe4 0.00160 0.01474 -0.00443
Fe5 0.00142 -0.00218 -0.00070
Fe6 -0.00006 -0.00034 -0.00170
Fe7 -0.00087 -0.00087 -0.00242
Fe8 0.00165 -0.00051 -0.00077
Fe9 0.00235 -0.00017 -0.00269
Fe10 -0.02557 0.00122 0.00412
O1 0.00019 0.00002 0.00291
O2 -0.00212 -0.00116 0.00127
O3 -0.00055 0.00031 0.00328
O4 -0.00221 0.00137 0.00243

Fe3 moved by -0.00649 0.01352 -0.00001; energy -116547.075782
F1 0.00194 -0.00364 0.00170
F2 0.00291 0.03113 0.01626
F3 0.00068 -0.00124 0.00024
F4 -0.00058 0.00053 0.00060
F5 -0.00044 0.00219 0.00201
F6 0.00072 -0.00284 -0.00136
F7 -0.00038 0.00118 0.00257
F8 0.00056 0.00013 0.00072
F9 -0.00007 0.00018 0.00062
F10 0.00095 0.03544 0.01807
F11 -0.03336 0.02028 -0.02661
F12 -0.00027 -0.00082 0.00167
F13 0.00029 -0.00003 0.00089
F14 0.00164 0.00155 -0.00145
F15 0.00159 0.00030 -0.00080
F16 0.00129 0.00702 0.00123
F17 0.00062 0.00004 0.00125
F18 -0.00018 0.00032 0.00081
F19 -0.00099 -0.00099 0.00218
F20 -0.03269 0.02637 -0.02990
F21 -0.00073 0.00211 0.00131
F22 -0.00011 -0.00041 0.00076
F23 -0.00021 -0.00004 0.00052
F24 0.00154 0.00649 -0.00020
F25 0.00081 -0.00201 -0.00176
F26 0.00016 0.00112 0.00038
F27 -0.00020 0.00022 0.00054
F28 0.00096 -0.00321 0.00052
Ni1 -0.00011 0.00119 -0.00209
Ni2 0.00128 0.00045 -0.00278
Ni3 -0.01098 0.02193 0.00147
Ni4 -0.00025 -0.00042 -0.00132
Ni5 0.02941 0.02371 -0.00666
Ni6 -0.01155 -0.00685 -0.00452
Ni7 0.00033 0.00021 -0.00216
Ni8 -0.00025 0.00035 -0.00193
Fe1 0.00035 0.00024 -0.00270
Fe2 0.00059 0.00024 -0.00108
Fe3 0.07012 -0.17314 0.02928
Fe4 -0.01231 0.02292 0.00345
Fe5 0.00085 -0.00305 -0.00083
Fe6 -0.00005 -0.00035 -0.00168
Fe7 -0.00090 -0.00090 -0.00241
Fe8 0.00113 -0.00147 -0.00082
Fe9 0.00290 0.00078 -0.00240
Fe10 -0.01233 -0.00768 -0.00356
O1 0.00021 0.00003 0.00291
O2 -0.00209 -0.00121 0.00116
O3 -0.00055 0.00029 0.00328
O4 -0.00230 0.00139 0.00253

Fe3 moved by 0.00649 -0.01352 0.00001; energy -116547.075778
F1 -0.00090 0.00288 -0.00003
F2 -0.00291 -0.02862 -0.01411
F3 0.00054 -0.00123 -0.00073
F4 0.00003 0.00019 -0.00078
F5 0.00155 -0.00199 -0.00129
F6 -0.00082 0.00292 0.00150
F7 0.00210 0.00250 -0.00180
F8 0.00006 0.00044 -0.00060
F9 0.00046 -0.00047 -0.00062
F10 -0.00116 -0.03864 -0.02059
F11 0.03589 -0.02149 0.02880
F12 -0.00042 -0.00071 0.00076
F13 -0.00042 0.00049 -0.00061
F14 -0.00177 -0.00070 0.00157
F15 -0.00238 -0.00177 0.00152
F16 -0.00091 -0.00671 -0.00069
F17 0.00048 0.00015 0.00043
F18 0.00038 0.00000 -0.00053
F19 0.00108 0.00072 -0.00199
F20 0.03054 -0.02527 0.02774
F21 0.00132 -0.00210 -0.00136
F22 -0.00059 -0.00010 -0.00054
F23 0.00054 -0.00018 -0.00058
F24 -0.00164 -0.00785 0.00056
F25 -0.00162 0.00134 0.00108
F26 -0.00001 0.00122 -0.00061
F27 -0.00076 0.00055 -0.00095
F28 -0.00145 0.00292 -0.00054
Ni1 -0.00011 0.00113 -0.00055
Ni2 0.00131 0.00040 -0.00122
Ni3 0.01081 -0.02170 -0.00187
Ni4 -0.00017 -0.00049 0.00114
Ni5 -0.02965 -0.02410 0.00708
Ni6 0.01212 0.00670 0.00442
Ni7 0.00035 0.00025 -0.00067
Ni8 -0.00031 0.00037 0.00059
Fe1 0.00030 0.00015 -0.00011
Fe2 -0.00023 -0.00051 0.00099
Fe3 -0.07010 0.17338 -0.02962
Fe4 0.01133 -0.02164 -0.00436
Fe5 -0.00085 -0.00053 0.00196
Fe6 -0.00034 -0.00013 0.00100
Fe7 -0.00063 -0.00096 -0.00101
Fe8 -0.00064 0.00098 0.00155
Fe9 0.00198 0.00043 -0.00087
Fe10 0.01164 0.00784 0.00372
O1 0.00028 0.00001 0.00111
O2 -0.00174 -0.00115 -0.00039
O3 -0.00044 0.00023 0.00153
O4 -0.00212 0.00088 0.00055

Fe3 moved by -0.00111 -0.00084 0.01493; energy -116547.075924
F1 -0.00124 0.00109 -0.00304
F2 -0.00613 0.01908 0.02548
F3 0.00024 -0.00107 -0.00336
F4 0.00186 -0.00081 -0.00497
F5 0.00112 -0.00185 -0.00411
F6 0.00486 -0.00181 0.01071
F7 0.00293 0.00190 -0.00449
F8 -0.00142 0.00140 -0.00467
F9 0.00203 -0.00117 -0.00490
F10 -0.00743 0.02109 0.02657
F11 0.03536 -0.01866 0.03782
F12 -0.00086 -0.00042 -0.00204
F13 -0.00182 0.00130 -0.00472
F14 0.00010 0.00002 -0.00383
F15 -0.00042 -0.00118 -0.00347
F16 -0.02887 -0.00633 0.03040
F17 0.00033 0.00018 -0.00213
F18 0.00206 -0.00097 -0.00460
F19 0.00168 0.00066 -0.00461
F20 0.02898 -0.02219 0.03709
F21 0.00088 -0.00241 -0.00473
F22 -0.00205 0.00081 -0.00458
F23 0.00169 -0.00131 -0.00485
F24 -0.02316 -0.00663 0.02789
F25 0.00368 -0.00353 0.01025
F26 -0.00055 0.00155 -0.00357
F27 -0.00218 0.00148 -0.00515
F28 -0.00206 0.00132 -0.00403
Ni1 -0.00012 0.00119 0.00396
Ni2 0.00142 0.00042 0.00324
Ni3 -0.00226 -0.00677 0.00363
Ni4 0.00008 -0.00069 0.00861
Ni5 0.00548 -0.01116 -0.04316
Ni6 0.00338 0.00617 0.00471
Ni7 0.00040 0.00013 0.00386
Ni8 -0.00089 0.00083 0.00843
Fe1 0.00015 -0.00015 0.00779
Fe2 0.00098 -0.00061 0.00907
Fe3 -0.01533 0.03012 -0.16703
Fe4 -0.00347 -0.00563 0.00293
Fe5 0.00007 -0.00119 0.01176
Fe6 -0.00161 0.00057 0.00932
Fe7 0.00002 -0.00134 0.00367
Fe8 0.00124 -0.00085 0.01188
Fe9 0.00232 0.00136 0.00680
Fe10 0.00177 0.00699 0.00489
O1 0.00059 0.00000 -0.00436
O2 -0.00175 -0.00138 -0.00582
O3 -0.00009 -0.00005 -0.00383
O4 -0.00201 0.00054 -0.00477

Fe3 moved by 0.00111 0.00084 -0.01493; energy -116547.075937
F1 0.00231 -0.00182 0.00475
F2 0.00571 -0.01865 -0.02516
F3 0.00099 -0.00141 0.00286
F4 -0.00242 0.00155 0.00480
F5 0.00001 0.00205 0.00481
F6 -0.00493 0.00196 -0.01066
F7 -0.00122 0.00183 0.00527
F8 0.00204 -0.00083 0.00479
F9 -0.00165 0.00088 0.00490
F10 0.00774 -0.02175 -0.02688
F11 -0.03298 0.01707 -0.03696
F12 0.00017 -0.00111 0.00449
F13 0.00172 -0.00083 0.00501
F14 -0.00024 0.00088 0.00392
F15 -0.00036 -0.00034 0.00423
F16 0.02752 0.00580 -0.02938
F17 0.00076 0.00001 0.00380
F18 -0.00188 0.00132 0.00488
F19 -0.00156 -0.00098 0.00481
F20 -0.03081 0.02350 -0.03772
F21 -0.00031 0.00240 0.00469
F22 0.00136 -0.00131 0.00479
F23 -0.00136 0.00111 0.00477
F24 0.02452 0.00614 -0.02805
F25 -0.00452 0.00279 -0.01087
F26 0.00070 0.00078 0.00334
F27 0.00123 -0.00072 0.00473
F28 0.00152 -0.00162 0.00399
Ni1 -0.00010 0.00113 -0.00660
Ni2 0.00115 0.00043 -0.00723
Ni3 0.00207 0.00703 -0.00372
Ni4 -0.00050 -0.00022 -0.00878
Ni5 -0.00573 0.01077 0.04358
Ni6 -0.00290 -0.00626 -0.00485
Ni7 0.00027 0.00033 -0.00670
Ni8 0.00033 -0.00011 -0.00975
Fe1 0.00049 0.00053 -0.01059
Fe2 -0.00062 0.00034 -0.00914
Fe3 0.01527 -0.03018 0.16614
Fe4 0.00255 0.00686 -0.00415
Fe5 -0.00006 -0.00240 -0.01059
Fe6 0.00122 -0.00104 -0.01000
Fe7 -0.00153 -0.00053 -0.00709
Fe8 -0.00075 0.00035 -0.01118
Fe9 0.00256 -0.00015 -0.01008
Fe10 -0.00234 -0.00690 -0.00470
O1 -0.00011 0.00003 0.00837
O2 -0.00208 -0.00097 0.00659
O3 -0.00089 0.00057 0.00865
O4 -0.00239 0.00173 0.00783

Fe4 moved by 0.01500 -0.00005 -0.00004; energy -116547.075755
F1 0.03279 0.01849 0.02113
F2 0.03940 -0.01957 -0.03030
F3 0.00187 -0.00120 0.00069
F4 -0.00058 0.00053 0.00061
F5 0.00017 0.00030 0.00111
F6 -0.00023 -0.00132 0.00224
F7 0.03270 -0.01366 -0.02205
F8 0.00055 0.00013 0.00073
F9 -0.00006 0.00001 0.00070
F10 0.00024 0.00224 -0.00163
F11 0.00561 0.00408 0.00019
F12 -0.00024 -0.00083 0.00165
F13 0.00019 0.00008 0.00084
F14 0.00036 0.00033 0.00070
F15 0.00569 0.00463 -0.00012
F16 -0.00285 -0.00068 -0.00094
F17 0.00026 -0.00026 0.00154
F18 -0.00018 0.00032 0.00081
F19 -0.00016 0.00004 0.00084
F20 0.00267 -0.00018 0.00193
F21 -0.00210 -0.00053 -0.00160
F22 -0.00011 -0.00041 0.00078
F23 -0.00007 0.00005 0.00064
F24 -0.00330 -0.00076 0.00071
F25 0.03034 0.01490 0.01766
F26 0.00009 0.00114 0.00048
F27 -0.00022 0.00022 0.00049
F28 -0.00001 -0.00046 0.00061
Ni1 0.00012 0.00149 -0.00121
Ni2 0.00119 0.00027 -0.00345
Ni3 -0.00155 0.00039 -0.00134
Ni4 -0.00029 -0.00042 -0.00134
Ni5 0.02440 -0.00062 0.00133
Ni6 0.00983 0.03743 -0.00683
Ni7 0.00074 0.00017 -0.00195
Ni8 -0.00019 0.00030 -0.00196
Fe1 0.00034 0.00026 -0.00270
Fe2 0.00008 -0.00006 -0.00143
Fe3 -0.00201 -0.01411 -0.00442
Fe4 -0.18947 -0.01708 0.02599
Fe5 -0.00117 -0.01640 -0.00588
Fe6 0.00001 -0.00035 -0.00172
Fe7 -0.00149 -0.00089 -0.00216
Fe8 0.00010 -0.00018 -0.00103
Fe9 0.02491 -0.00002 0.00110
Fe10 -0.00003 0.00059 -0.00095
O1 0.00030 0.00008 0.00277
O2 -0.00205 0.00025 -0.00010
O3 -0.00058 0.00018 0.00331
O4 -0.00604 0.00109 0.00349

Fe4 moved by -0.01500 0.00005 0.00004; energy -116547.075771
F1 -0.02935 -0.01731 -0.01742
F2 -0.03757 0.01736 0.02771
F3 -0.00065 -0.00128 -0.00118
F4 0.00004 0.00019 -0.00079
F5 0.00094 -0.00009 -0.00039
F6 0.00019 0.00147 -0.00213
F7 -0.03271 0.01905 0.02520
F8 0.00006 0.00044 -0.00061
F9 0.00045 -0.00030 -0.00070
F10 0.00008 -0.00211 0.00125
F11 -0.00564 -0.00470 -0.00034
F12 -0.00044 -0.00069 0.00079
F13 -0.00033 0.00039 -0.00056
F14 -0.00048 0.00054 -0.00059
F15 -0.00642 -0.00596 0.00066
F16 0.00298 0.00080 0.00173
F17 0.00083 0.00045 0.00012
F18 0.00037 -0.00001 -0.00053
F19 0.00027 -0.00033 -0.00068
F20 -0.00233 0.00002 -0.00129
F21 0.00271 0.00061 0.00151
F22 -0.00059 -0.00011 -0.00056
F23 0.00039 -0.00027 -0.00069
F24 0.00332 -0.00044 -0.00053
F25 -0.03392 -0.01749 -0.02045
F26 0.00006 0.00120 -0.00071
F27 -0.00073 0.00055 -0.00090
F28 -0.00047 0.00015 -0.00060
Ni1 -0.00034 0.00082 -0.00143
Ni2 0.00139 0.00057 -0.00054
Ni3 0.00144 -0.00013 0.00115
Ni4 -0.00013 -0.00050 0.00117
Ni5 -0.02465 0.00017 -0.00112
Ni6 -0.00933 -0.03750 0.00678
Ni7 -0.00005 0.00029 -0.00087
Ni8 -0.00036 0.00043 0.00063
Fe1 0.00031 0.00012 -0.00011
Fe2 0.00026 -0.00021 0.00135
Fe3 0.00209 0.01428 0.00351
Fe4 0.18819 0.01848 -0.02647
Fe5 0.00107 0.01287 0.00699
Fe6 -0.00039 -0.00013 0.00104
Fe7 -0.00003 -0.00097 -0.00127
Fe8 0.00040 -0.00031 0.00176
Fe9 -0.02004 0.00125 -0.00418
Fe10 -0.00057 -0.00052 0.00106
O1 0.00018 -0.00003 0.00125
O2 -0.00174 -0.00259 0.00087
O3 -0.00042 0.00036 0.00150
O4 0.00163 0.00116 -0.00042

Fe4 moved by -0.00649 0.01352 -0.00001; energy -116547.075848
F1 0.00283 0.00806 0.00183
F2 -0.03319 0.02032 0.02591
F3 -0.00001 -0.00172 -0.00192
F4 0.00001 0.00020 -0.00077
F5 0.00088 -0.00018 -0.00038
F6 -0.00116 0.00218 -0.00140
F7 -0.03069 0.02319 0.02626
F8 0.00007 0.00044 -0.00059
F9 0.00045 -0.00030 -0.00067
F10 0.00224 0.00113 0.00113
F11 0.00302 0.03088 -0.01589
F12 -0.00043 -0.00055 0.00082
F13 -0.00030 0.00038 -0.00053
F14 -0.00042 0.00051 -0.00055
F15 0.00164 0.02925 -0.01597
F16 0.00119 -0.00135 0.00200
F17 0.00013 0.00090 0.00056
F18 0.00037 0.00002 -0.00052
F19 0.00030 -0.00024 -0.00061
F20 -0.00106 -0.00077 -0.00179
F21 0.00042 -0.00185 0.00169
F22 -0.00059 -0.00011 -0.00055
F23 0.00039 -0.00025 -0.00071
F24 0.00131 -0.00380 -0.00070
F25 0.00072 0.00660 -0.00124
F26 0.00005 0.00107 -0.00069
F27 -0.00072 0.00054 -0.00089
F28 -0.00053 0.00018 -0.00059
Ni1 -0.00014 0.00024 -0.00031
Ni2 0.00127 -0.00014 -0.00042
Ni3 0.00082 -0.00100 0.00107
Ni4 -0.00016 -0.00054 0.00116
Ni5 -0.01199 -0.00708 0.00497
Ni6 0.02937 0.02413 0.00638
Ni7 0.00019 0.00099 -0.00093
Ni8 -0.00036 0.00043 0.00060
Fe1 0.00033 0.00016 -0.00014
Fe2 0.00029 -0.00022 0.00130
Fe3 -0.01184 0.02242 -0.00454
Fe4 0.06457 -0.16684 -0.02961
Fe5 -0.01052 0.02099 0.00160
Fe6 -0.00039 -0.00012 0.00101
Fe7 -0.00011 -0.00040 -0.00219
Fe8 0.00036 -0.00030 0.00174
Fe9 -0.00822 -0.00677 0.00123
Fe10 0.00005 0.00049 0.00099
O1 0.00012 -0.00018 0.00118
O2 0.00015 -0.00059 0.00206
O3 -0.00038 0.00051 0.00162
O4 -0.00038 -0.00088 -0.00204

Fe4 moved by 0.00649 -0.01352 0.00001; energy -116547.075826
F1 -0.00191 -0.00897 -0.00036
F2 0.03520 -0.02149 -0.02815
F3 0.00122 -0.00074 0.00143
F4 -0.00057 0.00053 0.00058
F5 0.00023 0.00038 0.00109
F6 0.00110 -0.00203 0.00150
F7 0.03006 -0.01840 -0.02291
F8 0.00054 0.00013 0.00071
F9 -0.00005 0.00002 0.00068
F10 -0.00189 -0.00095 -0.00151
F11 -0.00253 -0.02843 0.01369
F12 -0.00026 -0.00098 0.00162
F13 0.00018 0.00008 0.00082
F14 0.00029 0.00037 0.00067
F15 -0.00304 -0.03365 0.01868
F16 -0.00099 0.00159 -0.00122
F17 0.00097 -0.00071 0.00111
F18 -0.00018 0.00031 0.00080
F19 -0.00019 -0.00004 0.00080
F20 0.00142 0.00060 0.00243
F21 0.00012 0.00178 -0.00178
F22 -0.00011 -0.00040 0.00076
F23 -0.00007 0.00003 0.00064
F24 -0.00132 0.00256 0.00090
F25 -0.00137 -0.00718 0.00078
F26 0.00011 0.00126 0.00046
F27 -0.00023 0.00023 0.00047
F28 0.00003 -0.00049 0.00060
Ni1 -0.00010 0.00209 -0.00233
Ni2 0.00132 0.00099 -0.00358
Ni3 -0.00093 0.00126 -0.00126
Ni4 -0.00026 -0.00038 -0.00133
Ni5 0.01181 0.00660 -0.00450
Ni6 -0.02884 -0.02418 -0.00644
Ni7 0.00050 -0.00053 -0.00190
Ni8 -0.00019 0.00029 -0.00193
Fe1 0.00031 0.00022 -0.00266
Fe2 0.00005 -0.00005 -0.00139
Fe3 0.01179 -0.02214 0.00340
Fe4 -0.06559 0.16780 0.02836
Fe5 0.01047 -0.02458 -0.00026
Fe6 0.00000 -0.00035 -0.00168
Fe7 -0.00142 -0.00146 -0.00124
Fe8 0.00013 -0.00019 -0.00101
Fe9 0.01304 0.00805 -0.00454
Fe10 -0.00064 -0.00042 -0.00088
O1 0.00037 0.00022 0.00283
O2 -0.00397 -0.00178 -0.00130
O3 -0.00060 0.00001 0.00318
O4 -0.00403 0.00318 0.00513

Fe4 moved by -0.00111 -0.00084 0.01493; energy -116547.075894
F1 0.02169 0.00467 0.02834
F2 -0.03590 0.01825 0.03853
F3 0.00002 -0.00185 -0.00409
F4 0.00186 -0.00082 -0.00494
F5 0.00230 -0.00104 -0.00455
F6 -0.00006 0.00200 -0.00480
F7 -0.03170 0.02228 0.03694
F8 -0.00141 0.00140 -0.00464
F9 0.00196 -0.00126 -0.00487
F10 -0.00043 0.00017 -0.00368
F11 0.00538 -0.02240 0.02673
F12 -0.00086 -0.00032 -0.00195
F13 -0.00181 0.00129 -0.00467
F14 -0.00176 0.00165 -0.00471
F15 0.00411 -0.02738 0.02986
F16 -0.00363 0.00366 0.01104
F17 0.00082 0.00064 -0.00214
F18 0.00205 -0.00098 -0.00457
F19 0.00173 -0.00120 -0.00474
F20 -0.00197 -0.00049 -0.00430
F21 -0.00305 0.00320 0.01072
F22 -0.00205 0.00079 -0.00455
F23 0.00176 -0.00114 -0.00481
F24 0.00224 -0.00171 -0.00388
F25 0.02033 0.00088 0.02560
F26 -0.00062 0.00152 -0.00360
F27 -0.00221 0.00151 -0.00505
F28 -0.00210 0.00082 -0.00476
Ni1 0.00024 0.00101 0.00419
Ni2 0.00107 0.00043 0.00376
Ni3 -0.00038 0.00041 0.01059
Ni4 0.00009 -0.00071 0.00859
Ni5 -0.00658 -0.00525 0.00417
Ni6 -0.01124 -0.00012 -0.04338
Ni7 0.00038 0.00044 0.00381
Ni8 -0.00090 0.00082 0.00837
Fe1 0.00017 -0.00014 0.00774
Fe2 0.00132 -0.00074 0.00978
Fe3 0.00480 0.00632 0.00439
Fe4 0.04002 -0.00695 -0.16894
Fe5 0.00263 0.00746 0.00778
Fe6 -0.00159 0.00058 0.00925
Fe7 0.00040 -0.00177 0.00374
Fe8 0.00135 -0.00100 0.01022
Fe9 -0.00366 -0.00516 0.00110
Fe10 -0.00127 0.00061 0.00900
O1 0.00063 0.00003 -0.00421
O2 -0.00305 -0.00059 -0.00410
O3 -0.00008 -0.00004 -0.00380
O4 -0.00105 0.00025 -0.00454

Fe4 moved by 0.00111 0.00084 -0.01493; energy -116547.075910
F1 -0.01996 -0.00501 -0.02670
F2 0.03809 -0.02017 -0.03977
F3 0.00120 -0.00064 0.00358
F4 -0.00240 0.00154 0.00477
F5 -0.00120 0.00124 0.00528
F6 -0.00002 -0.00186 0.00491
F7 0.03106 -0.01687 -0.03469
F8 0.00202 -0.00083 0.00476
F9 -0.00157 0.00098 0.00486
F10 0.00079 -0.00003 0.00326
F11 -0.00534 0.02328 -0.02734
F12 0.00017 -0.00120 0.00440
F13 0.00168 -0.00083 0.00496
F14 0.00164 -0.00079 0.00482
F15 -0.00495 0.02432 -0.02887
F16 0.00380 -0.00348 -0.01033
F17 0.00028 -0.00044 0.00378
F18 -0.00187 0.00129 0.00486
F19 -0.00162 0.00091 0.00489
F20 0.00231 0.00035 0.00493
F21 0.00361 -0.00319 -0.01072
F22 0.00135 -0.00131 0.00477
F23 -0.00144 0.00092 0.00477
F24 -0.00222 0.00048 0.00405
F25 -0.02179 -0.00186 -0.02614
F26 0.00077 0.00082 0.00337
F27 0.00125 -0.00072 0.00465
F28 0.00162 -0.00113 0.00477
Ni1 -0.00045 0.00130 -0.00683
Ni2 0.00149 0.00042 -0.00775
Ni3 0.00026 -0.00014 -0.01080
Ni4 -0.00051 -0.00021 -0.00876
Ni5 0.00641 0.00481 -0.00366
Ni6 0.01174 0.00006 0.04332
Ni7 0.00031 0.00003 -0.00664
Ni8 0.00036 -0.00011 -0.00971
Fe1 0.00049 0.00053 -0.01055
Fe2 -0.00098 0.00047 -0.00987
Fe3 -0.00482 -0.00610 -0.00526
Fe4 -0.04130 0.00814 0.16784
Fe5 -0.00265 -0.01103 -0.00671
Fe6 0.00121 -0.00106 -0.00994
Fe7 -0.00190 -0.00012 -0.00714
Fe8 -0.00086 0.00051 -0.00949
Fe9 0.00848 0.00639 -0.00446
Fe10 0.00067 -0.00053 -0.00888
O1 -0.00016 0.00004 0.00824
O2 -0.00079 -0.00176 0.00488
O3 -0.00093 0.00059 0.00861
O4 -0.00334 0.00204 0.00764

Fe5 moved by 0.01500 -0.00005 -0.00004; energy -116547.076302
F1 -0.00266 -0.00026 0.00198
F2 0.00156 -0.00012 -0.00047
F3 0.01263 -0.00584 -0.00166
F4 -0.00023 0.00038 -0.00019
F5 0.00058 0.00008 0.00028
F6 -0.00016 0.00012 -0.00007
F7 0.00759 0.00623 0.00206
F8 0.00025 0.00032 -0.00004
F9 0.00022 -0.00016 -0.00008
F10 0.00037 0.00010 -0.00026
F11 0.00042 0.00127 0.00159
F12 0.00072 0.00083 0.00028
F13 -0.00009 0.00025 0.00005
F14 -0.00009 0.00047 -0.00002
F15 0.02483 -0.01158 0.01843
F16 -0.00030 -0.00081 -0.00074
F17 -0.00290 -0.00013 -0.00138
F18 0.00009 0.00006 0.00003
F19 0.00009 -0.00016 0.00001
F20 0.00017 -0.00003 0.00019
F21 0.02263 0.00609 -0.01401
F22 -0.00035 -0.00027 0.00010
F23 0.00019 -0.00012 -0.00011
F24 0.00002 -0.00077 0.00006
F25 -0.00329 -0.00048 -0.00032
F26 -0.00251 0.00070 0.00004
F27 -0.00050 0.00040 -0.00028
F28 -0.00028 -0.00014 -0.00008
Ni1 0.01171 0.00122 0.00081
Ni2 -0.00862 -0.00027 -0.00234
Ni3 -0.00006 0.00011 0.00005
Ni4 -0.00014 -0.00063 0.00000
Ni5 -0.00013 0.00028 0.00012
Ni6 0.02103 -0.00043 -0.00240
Ni7 0.00483 0.00752 0.01193
Ni8 -0.00031 0.00036 -0.00052
Fe1 0.00056 0.00020 -0.00092
Fe2 0.00019 -0.00014 0.00012
Fe3 -0.00144 0.00038 -0.00053
Fe4 -0.00167 -0.01156 0.00131
Fe5 -0.11726 -0.02360 -0.01702
Fe6 -0.00022 -0.00020 -0.00019
Fe7 0.00170 -0.01104 -0.01592
Fe8 0.00026 -0.00026 0.00053
Fe9 0.01380 0.03931 0.00790
Fe10 -0.00025 0.00004 0.00020
O1 0.00318 0.00107 0.00299
O2 0.00935 0.00366 0.00248
O3 -0.00163 -0.00171 0.00313
O4 0.00613 -0.00070 0.00284

Fe5 moved by -0.01500 0.00005 0.00004; energy -116547.076304
F1 0.00373 -0.00042 -0.00028
F2 -0.00201 -0.00024 0.00075
F3 -0.01079 0.00283 0.00194
F4 -0.00031 0.00033 0.00002
F5 0.00052 0.00012 0.00045
F6 0.00011 0.00003 0.00016
F7 -0.00593 -0.00235 -0.00112
F8 0.00036 0.00025 0.00016
F9 0.00017 -0.00012 0.00008
F10 -0.00003 0.00004 -0.00012
F11 -0.00032 -0.00171 -0.00190
F12 -0.00143 -0.00236 0.00217
F13 -0.00005 0.00022 0.00022
F14 -0.00003 0.00039 0.00014
F15 -0.02701 0.01130 -0.01965
F16 0.00043 0.00101 0.00150
F17 0.00396 0.00032 0.00302
F18 0.00010 0.00024 0.00027
F19 0.00002 -0.00012 0.00014
F20 0.00018 -0.00013 0.00044
F21 -0.01999 -0.00478 0.01236
F22 -0.00035 -0.00026 0.00013
F23 0.00014 -0.00009 0.00009
F24 -0.00002 -0.00044 0.00015
F25 0.00241 -0.00026 -0.00034
F26 0.00267 0.00166 -0.00026
F27 -0.00045 0.00039 -0.00011
F28 -0.00019 -0.00017 0.00009
Ni1 -0.01194 0.00099 -0.00345
Ni2 0.01121 0.00111 -0.00162
Ni3 -0.00006 0.00016 -0.00024
Ni4 -0.00028 -0.00028 -0.00017
Ni5 -0.00011 -0.00066 0.00029
Ni6 -0.02050 0.00045 0.00215
Ni7 -0.00423 -0.00700 -0.01470
Ni8 -0.00023 0.00036 -0.00083
Fe1 0.00010 0.00018 -0.00191
Fe2 0.00015 -0.00012 -0.00021
Fe3 0.00139 -0.00015 -0.00043
Fe4 0.00049 0.01290 -0.00236
Fe5 0.11664 0.01828 0.02016
Fe6 -0.00016 -0.00028 -0.00050
Fe7 -0.00311 0.00927 0.01253
Fe8 0.00023 -0.00023 0.00019
Fe9 -0.00878 -0.03802 -0.01115
Fe10 -0.00033 0.00003 -0.00009
O1 -0.00269 -0.00104 0.00103
O2 -0.01327 -0.00614 -0.00181
O3 0.00065 0.00228 0.00168
O4 -0.01106 0.00229 0.00091

Fe5 moved by -0.00649 0.01352 -0.00001; energy -116547.076047
F1 0.00299 -0.00080 -0.00039
F2 -0.00082 -0.00134 0.00086
F3 -0.00642 0.00729 0.00180
F4 -0.00012 0.00034 -0.00028
F5 0.00061 0.00006 0.00019
F6 -0.00003 0.00003 -0.00009
F7 0.00047 0.04045 0.02362
F8 0.00019 0.00036 -0.00023
F9 0.00026 -0.00019 -0.00019
F10 0.00010 -0.00003 -0.00037
F11 0.00160 0.00154 -0.00210
F12 0.00024 -0.00368 0.00105
F13 -0.00015 0.00028 -0.00005
F14 -0.00012 0.00047 -0.00012
F15 -0.02300 0.01048 -0.01974
F16 -0.00072 0.00183 0.00077
F17 0.00150 -0.00239 0.00240
F18 0.00011 0.00006 0.00001
F19 0.00011 -0.00018 -0.00011
F20 0.00014 -0.00001 0.00020
F21 0.00007 0.00687 -0.00203
F22 -0.00037 -0.00023 -0.00002
F23 0.00023 -0.00014 -0.00018
F24 0.00002 -0.00050 -0.00012
F25 0.00048 -0.00374 -0.00047
F26 0.00090 0.00281 0.00055
F27 -0.00054 0.00044 -0.00037
F28 -0.00029 -0.00012 -0.00017
Ni1 -0.00466 0.01317 -0.00357
Ni2 0.00584 0.00781 -0.01405
Ni3 -0.00011 0.00020 0.00024
Ni4 -0.00041 -0.00024 -0.00001
Ni5 0.00039 0.00000 0.00089
Ni6 -0.00989 -0.00630 -0.00397
Ni7 0.00466 -0.01105 -0.00141
Ni8 -0.00029 0.00033 -0.00034
Fe1 0.00015 0.00013 -0.00076
Fe2 0.00022 -0.00016 0.00032
Fe3 0.00093 -0.00108 0.00001
Fe4 -0.01310 0.02238 0.00684
Fe5 0.03154 -0.15011 -0.02136
Fe6 -0.00022 -0.00019 0.00002
Fe7 -0.01097 -0.00646 0.01143
Fe8 0.00029 -0.00027 0.00073
Fe9 0.03159 0.02658 -0.01308
Fe10 -0.00038 0.00006 0.00044
O1 -0.00006 0.00354 0.00062
O2 0.00008 0.03606 0.02533
O3 -0.00168 -0.00208 0.00135
O4 -0.01138 0.00773 0.00586

Fe5 moved by 0.00649 -0.01352 0.00001; energy -116547.076087
F1 -0.00201 0.00005 0.00203
F2 0.00033 0.00100 -0.00056
F3 0.00843 -0.01019 -0.00149
F4 -0.00043 0.00038 0.00011
F5 0.00049 0.00014 0.00055
F6 -0.00002 0.00011 0.00019
F7 0.00091 -0.04048 -0.02558
F8 0.00042 0.00020 0.00036
F9 0.00013 -0.00009 0.00019
F10 0.00023 0.00017 0.00000
F11 -0.00154 -0.00204 0.00179
F12 -0.00094 0.00216 0.00141
F13 0.00000 0.00018 0.00033
F14 0.00000 0.00039 0.00025
F15 0.02075 -0.01167 0.01879
F16 0.00087 -0.00164 0.00001
F17 -0.00046 0.00265 -0.00080
F18 0.00007 0.00024 0.00029
F19 -0.00001 -0.00010 0.00026
F20 0.00021 -0.00016 0.00044
F21 0.00052 -0.00691 0.00206
F22 -0.00033 -0.00029 0.00026
F23 0.00010 -0.00008 0.00018
F24 -0.00002 -0.00071 0.00034
F25 -0.00130 0.00304 -0.00017
F26 -0.00076 -0.00048 -0.00077
F27 -0.00041 0.00035 -0.00002
F28 -0.00017 -0.00019 0.00020
Ni1 0.00457 -0.01086 0.00098
Ni2 -0.00338 -0.00695 0.01012
Ni3 -0.00001 0.00007 -0.00045
Ni4 -0.00001 -0.00068 -0.00017
Ni5 -0.00063 -0.00039 -0.00050
Ni6 0.01026 0.00630 0.00394
Ni7 -0.00400 0.01159 -0.00140
Ni8 -0.00025 0.00039 -0.00103
Fe1 0.00051 0.00025 -0.00207
Fe2 0.00013 -0.00011 -0.00043
Fe3 -0.00098 0.00132 -0.00099
Fe4 0.01214 -0.02114 -0.00817
Fe5 -0.03087 0.14883 0.02327
Fe6 -0.00016 -0.00030 -0.00073
Fe7 0.00952 0.00445 -0.01471
Fe8 0.00020 -0.00021 -0.00003
Fe9 -0.02679 -0.02550 0.00989
Fe10 -0.00020 0.00001 -0.00035
O1 0.00055 -0.00348 0.00343
O2 -0.00305 -0.03662 -0.02220
O3 0.00068 0.00262 0.00348
O4 0.00668 -0.00559 -0.00255

Fe5 moved by -0.00111 -0.00084 0.01493; energy -116547.075874
F1 0.00574 -0.00387 0.01124
F2 0.00160 0.00019 -0.00395
F3 0.00894 -0.00982 0.01294
F4 0.00175 -0.00067 -0.00471
F5 0.00228 -0.00102 -0.00445
F6 -0.00161 0.00101 -0.00453
F7 -0.00493 0.02759 0.03357
F8 -0.00133 0.00145 -0.00458
F9 0.00193 -0.00125 -0.00478
F10 0.00170 -0.00106 -0.00480
F11 0.00039 -0.00036 -0.00431
F12 -0.00079 -0.00097 -0.00169
F13 -0.00179 0.00126 -0.00459
F14 -0.00178 0.00153 -0.00468
F15 0.02149 -0.01539 0.03124
F16 0.00018 -0.00150 -0.00390
F17 0.00278 -0.00158 0.00957
F18 0.00212 -0.00098 -0.00463
F19 0.00165 -0.00114 -0.00461
F20 -0.00155 0.00105 -0.00447
F21 -0.01921 -0.00251 0.03026
F22 -0.00203 0.00071 -0.00445
F23 0.00174 -0.00113 -0.00473
F24 0.00176 -0.00162 -0.00461
F25 -0.00220 0.00065 -0.00428
F26 -0.00016 0.00178 -0.00343
F27 -0.00217 0.00150 -0.00497
F28 -0.00198 0.00089 -0.00475
Ni1 0.00255 -0.00046 0.00190
Ni2 -0.00145 -0.00867 0.00647
Ni3 -0.00072 0.00055 0.00891
Ni4 -0.00039 -0.00142 0.00844
Ni5 0.00033 -0.00038 0.00844
Ni6 0.00236 0.00495 0.00431
Ni7 0.00877 0.00671 0.00898
Ni8 -0.00095 0.00084 0.00823
Fe1 0.00064 0.00061 0.00755
Fe2 0.00134 -0.00075 0.00964
Fe3 0.00134 -0.00075 0.01069
Fe4 -0.00603 -0.00153 0.00551
Fe5 -0.00920 -0.02479 -0.17772
Fe6 -0.00152 0.00056 0.00908
Fe7 -0.01557 0.00664 0.01315
Fe8 0.00135 -0.00100 0.01003
Fe9 0.00868 -0.01261 -0.05424
Fe10 -0.00161 0.00090 0.00967
O1 0.00042 0.00067 -0.00530
O2 0.00205 0.03524 0.04849
O3 -0.00082 -0.00013 -0.00233
O4 -0.00607 0.00016 0.02715

Fe5 moved by 0.00111 0.00084 -0.01493; energy -116547.075859
F1 -0.00470 0.00317 -0.00961
F2 -0.00207 -0.00056 0.00421
F3 -0.00689 0.00676 -0.01276
F4 -0.00232 0.00140 0.00451
F5 -0.00117 0.00122 0.00519
F6 0.00156 -0.00087 0.00463
F7 0.00657 -0.02557 -0.03327
F8 0.00196 -0.00088 0.00469
F9 -0.00153 0.00096 0.00479
F10 -0.00136 0.00120 0.00441
F11 -0.00037 -0.00006 0.00401
F12 0.00008 -0.00057 0.00415
F13 0.00165 -0.00080 0.00488
F14 0.00165 -0.00067 0.00481
F15 -0.02406 0.01479 -0.03141
F16 -0.00001 0.00170 0.00465
F17 -0.00167 0.00177 -0.00786
F18 -0.00193 0.00129 0.00492
F19 -0.00154 0.00086 0.00478
F20 0.00191 -0.00122 0.00509
F21 0.02110 0.00316 -0.03067
F22 0.00133 -0.00124 0.00466
F23 -0.00142 0.00091 0.00469
F24 -0.00177 0.00041 0.00482
F25 0.00133 -0.00138 0.00359
F26 0.00033 0.00057 0.00322
F27 0.00122 -0.00071 0.00457
F28 0.00150 -0.00119 0.00477
Ni1 -0.00276 0.00272 -0.00463
Ni2 0.00402 0.00934 -0.01036
Ni3 0.00060 -0.00028 -0.00910
Ni4 -0.00005 0.00049 -0.00861
Ni5 -0.00055 -0.00001 -0.00800
Ni6 -0.00181 -0.00496 -0.00431
Ni7 -0.00795 -0.00613 -0.01172
Ni8 0.00040 -0.00012 -0.00957
Fe1 0.00002 -0.00021 -0.01036
Fe2 -0.00099 0.00049 -0.00974
Fe3 -0.00140 0.00099 -0.01169
Fe4 0.00494 0.00280 -0.00647
Fe5 0.00930 0.02000 0.17764
Fe6 0.00113 -0.00103 -0.00976
Fe7 0.01373 -0.00823 -0.01620
Fe8 -0.00086 0.00051 -0.00933
Fe9 -0.00375 0.01383 0.05091
Fe10 0.00103 -0.00083 -0.00957
O1 0.00004 -0.00061 0.00930
O2 -0.00524 -0.03527 -0.04657
O3 -0.00016 0.00067 0.00717
O4 0.00090 0.00143 -0.02351

Fe6 moved by 0.01500 -0.00005 -0.00004; energy -116547.075799
F1 0.00077 -0.00051 0.00152
F2 -0.00051 -0.00001 0.00084
F3 0.00082 -0.00130 0.00018
F4 0.04105 -0.02054 -0.02984
F5 0.00094 0.00207 -0.00091
F6 0.00040 -0.00007 0.00068
F7 0.00056 0.00210 0.00115
F8 0.02517 0.01322 0.01546
F9 0.03590 -0.01942 -0.03119
F10 -0.00018 0.00023 0.00055
F11 0.00030 -0.00039 0.00057
F12 0.00098 -0.00083 0.00171
F13 0.00565 0.00428 0.00026
F14 -0.00024 -0.00127 0.00201
F15 -0.00014 -0.00092 0.00109
F16 -0.00017 0.00026 0.00107
F17 0.00044 0.00007 0.00144
F18 -0.00202 0.00033 -0.00144
F19 -0.00322 -0.00070 -0.00004
F20 0.00043 -0.00038 0.00097
F21 0.00002 0.00021 0.00069
F22 0.00518 0.00586 -0.00052
F23 -0.00209 -0.00022 -0.00159
F24 -0.00024 -0.00037 0.00088
F25 -0.00018 -0.00052 0.00037
F26 -0.00017 0.00040 0.00181
F27 0.02477 0.01590 0.01424
F28 0.00197 -0.00007 0.00145
Ni1 -0.00046 0.00090 -0.00302
Ni2 0.00183 0.00113 -0.00172
Ni3 -0.00013 0.00075 -0.00106
Ni4 0.02383 -0.00065 0.00023
Ni5 -0.00021 -0.00017 -0.00113
Ni6 0.00034 -0.00011 -0.00137
Ni7 -0.00047 -0.00019 -0.00261
Ni8 0.00873 0.03681 -0.00697
Fe1 -0.00117 -0.01324 -0.00556
Fe2 -0.00131 -0.01372 -0.00375
Fe3 -0.00016 0.00022 -0.00193
Fe4 -0.00029 0.00050 -0.00198
Fe5 -0.00003 -0.00183 -0.00080
Fe6 -0.18379 -0.00677 0.04098
Fe7 -0.00008 -0.00098 -0.00204
Fe8 0.02508 -0.00158 0.00453
Fe9 0.00238 0.00051 -0.00305
Fe10 -0.00168 0.00023 -0.00132
O1 -0.00015 0.00103 0.00003
O2 -0.00175 -0.00097 0.00118
O3 -0.00430 -0.00027 0.00542
O4 -0.00240 0.00102 0.00250

Fe6 moved by -0.01500 0.00005 0.00004; energy -116547.075807
F1 0.00029 -0.00023 0.00013
F2 0.00004 -0.00034 -0.00057
F3 0.00041 -0.00118 -0.00067
F4 -0.03914 0.01926 0.02678
F5 0.00021 -0.00185 0.00164
F6 -0.00045 0.00021 -0.00059
F7 0.00115 0.00160 -0.00038
F8 -0.02684 -0.01427 -0.01727
F9 -0.03739 0.02094 0.03399
F10 0.00052 -0.00010 -0.00094
F11 -0.00024 -0.00007 -0.00087
F12 -0.00168 -0.00069 0.00073
F13 -0.00574 -0.00364 -0.00016
F14 0.00010 0.00211 -0.00189
F15 -0.00067 -0.00059 -0.00035
F16 0.00032 -0.00007 -0.00031
F17 0.00069 0.00011 0.00028
F18 0.00216 -0.00012 0.00179
F19 0.00331 0.00039 0.00018
F20 -0.00008 0.00021 -0.00035
F21 0.00058 -0.00020 -0.00075
F22 -0.00601 -0.00664 0.00098
F23 0.00245 0.00008 0.00155
F24 0.00024 -0.00084 -0.00067
F25 -0.00068 -0.00020 -0.00101
F26 0.00032 0.00195 -0.00204
F27 -0.02344 -0.01346 -0.01286
F28 -0.00243 -0.00022 -0.00145
Ni1 0.00025 0.00142 0.00039
Ni2 0.00074 -0.00028 -0.00228
Ni3 0.00001 -0.00048 0.00088
Ni4 -0.02425 -0.00032 -0.00061
Ni5 -0.00004 -0.00022 0.00155
Ni6 0.00017 0.00006 0.00132
Ni7 0.00116 0.00066 -0.00020
Ni8 -0.00926 -0.03610 0.00561
Fe1 0.00193 0.01356 0.00279
Fe2 0.00153 0.01350 0.00362
Fe3 0.00011 0.00001 0.00097
Fe4 -0.00069 0.00075 0.00087
Fe5 0.00001 -0.00172 0.00192
Fe6 0.18291 0.00658 -0.04150
Fe7 -0.00149 -0.00086 -0.00142
Fe8 -0.02458 0.00113 -0.00360
Fe9 0.00250 0.00069 -0.00023
Fe10 0.00109 -0.00017 0.00142
O1 0.00064 -0.00097 0.00400
O2 -0.00205 -0.00143 -0.00038
O3 0.00332 0.00086 -0.00066
O4 -0.00201 0.00122 0.00060

Fe6 moved by -0.00649 0.01352 -0.00001; energy -116547.075732
F1 0.00030 -0.00023 0.00018
F2 0.00001 -0.00034 -0.00053
F3 0.00048 -0.00113 -0.00065
F4 -0.03479 0.02288 0.02496
F5 0.00220 0.00126 0.00166
F6 -0.00038 0.00017 -0.00054
F7 0.00113 0.00161 -0.00031
F8 0.00173 0.00755 0.00010
F9 -0.03521 0.02394 0.03405
F10 0.00046 -0.00016 -0.00091
F11 -0.00023 -0.00008 -0.00083
F12 -0.00084 -0.00120 -0.00002
F13 0.00244 0.03091 -0.01425
F14 -0.00087 0.00232 -0.00142
F15 -0.00065 -0.00060 -0.00031
F16 0.00031 -0.00006 -0.00027
F17 0.00061 0.00008 0.00027
F18 0.00060 -0.00225 0.00162
F19 0.00079 -0.00344 0.00046
F20 -0.00014 0.00023 -0.00030
F21 0.00057 -0.00020 -0.00071
F22 0.00317 0.03972 -0.02255
F23 0.00115 -0.00193 0.00137
F24 0.00029 -0.00074 -0.00064
F25 -0.00066 -0.00021 -0.00098
F26 -0.00063 0.00256 -0.00119
F27 0.00042 0.00797 -0.00040
F28 -0.00196 -0.00109 -0.00197
Ni1 -0.00023 0.00084 0.00031
Ni2 0.00134 -0.00039 -0.00103
Ni3 0.00062 0.00029 0.00077
Ni4 -0.01165 -0.00733 0.00515
Ni5 -0.00007 -0.00020 0.00150
Ni6 0.00017 0.00005 0.00124
Ni7 0.00048 0.00082 -0.00154
Ni8 0.02933 0.02468 0.00598
Fe1 -0.01031 0.02157 -0.00302
Fe2 -0.01168 0.02173 -0.00435
Fe3 0.00012 0.00001 0.00086
Fe4 -0.00068 0.00074 0.00078
Fe5 0.00005 -0.00170 0.00186
Fe6 0.07220 -0.17925 -0.03178
Fe7 -0.00103 -0.00052 -0.00134
Fe8 -0.01145 -0.00711 0.00406
Fe9 0.00248 0.00064 -0.00032
Fe10 0.00053 -0.00116 0.00134
O1 0.00200 0.00138 0.00332
O2 -0.00198 -0.00138 -0.00051
O3 0.00154 -0.00248 -0.00002
O4 -0.00210 0.00124 0.00080

Fe6 moved by 0.00649 -0.01352 0.00001; energy -116547.075735
F1 0.00076 -0.00052 0.00146
F2 -0.00048 -0.00001 0.00080
F3 0.00074 -0.00134 0.00016
F4 0.03695 -0.02314 -0.02776
F5 -0.00109 -0.00109 -0.00093
F6 0.00033 -0.00003 0.00063
F7 0.00057 0.00208 0.00109
F8 -0.00098 -0.00683 0.00019
F9 0.03318 -0.02337 -0.03126
F10 -0.00012 0.00030 0.00052
F11 0.00029 -0.00038 0.00052
F12 0.00017 -0.00033 0.00247
F13 -0.00315 -0.03352 0.01646
F14 0.00074 -0.00147 0.00152
F15 -0.00016 -0.00090 0.00105
F16 -0.00016 0.00025 0.00102
F17 0.00049 0.00011 0.00139
F18 -0.00037 0.00259 -0.00127
F19 -0.00064 0.00323 -0.00036
F20 0.00049 -0.00039 0.00092
F21 0.00003 0.00021 0.00065
F22 -0.00317 -0.03707 0.02057
F23 -0.00090 0.00161 -0.00138
F24 -0.00029 -0.00047 0.00085
F25 -0.00020 -0.00050 0.00034
F26 0.00078 -0.00022 0.00096
F27 -0.00147 -0.00727 -0.00014
F28 0.00156 0.00081 0.00198
Ni1 0.00002 0.00148 -0.00295
Ni2 0.00123 0.00123 -0.00296
Ni3 -0.00076 -0.00003 -0.00094
Ni4 0.01129 0.00633 -0.00527
Ni5 -0.00017 -0.00019 -0.00108
Ni6 0.00034 -0.00010 -0.00129
Ni7 0.00022 -0.00035 -0.00127
Ni8 -0.02984 -0.02396 -0.00736
Fe1 0.01098 -0.02119 0.00001
Fe2 0.01201 -0.02204 0.00446
Fe3 -0.00017 0.00023 -0.00181
Fe4 -0.00030 0.00050 -0.00190
Fe5 -0.00003 -0.00188 -0.00074
Fe6 -0.07311 0.17871 0.03116
Fe7 -0.00051 -0.00135 -0.00208
Fe8 0.01185 0.00672 -0.00339
Fe9 0.00241 0.00056 -0.00295
Fe10 -0.00112 0.00125 -0.00124
O1 -0.00152 -0.00126 0.00072
O2 -0.00187 -0.00100 0.00128
O3 -0.00257 0.00303 0.00478
O4 -0.00232 0.00103 0.00229

Fe6 moved by -0.00111 -0.00084 0.01493; energy -116547.075837
F1 -0.00110 0.00063 -0.00385
F2 0.00153 -0.00126 -0.00464
F3 0.00012 -0.00101 -0.00327
F4 -0.03650 0.01933 0.03657
F5 0.00027 -0.00014 -0.00341
F6 -0.00163 0.00119 -0.00462
F7 0.00284 0.00017 -0.00469
F8 0.01910 0.00222 0.02535
F9 -0.03960 0.02451 0.04650
F10 0.00178 -0.00092 -0.00489
F11 -0.00179 0.00084 -0.00497
F12 -0.00102 -0.00145 -0.00206
F13 0.00528 -0.02469 0.02770
F14 -0.00055 0.00232 -0.00444
F15 -0.00215 0.00032 -0.00448
F16 0.00169 -0.00098 -0.00429
F17 0.00030 0.00026 -0.00219
F18 -0.00395 0.00253 0.01030
F19 0.00221 -0.00107 -0.00385
F20 -0.00165 0.00097 -0.00447
F21 0.00222 -0.00142 -0.00491
F22 0.00379 -0.02925 0.03115
F23 -0.00384 0.00281 0.01147
F24 0.00173 -0.00178 -0.00478
F25 -0.00207 0.00071 -0.00498
F26 0.00050 0.00204 -0.00425
F27 0.01753 0.00207 0.02417
F28 -0.00223 -0.00053 -0.00435
Ni1 -0.00033 0.00138 0.00470
Ni2 0.00166 0.00010 0.00320
Ni3 -0.00044 0.00025 0.00826
Ni4 -0.00709 -0.00530 0.00445
Ni5 0.00059 -0.00060 0.00937
Ni6 -0.00037 0.00052 0.00902
Ni7 0.00076 -0.00003 0.00432
Ni8 -0.01175 -0.00017 -0.04397
Fe1 0.00402 0.00668 0.00262
Fe2 0.00441 0.00699 0.00500
Fe3 0.00136 -0.00070 0.00930
Fe4 -0.00184 0.00147 0.00905
Fe5 0.00020 -0.00128 0.01008
Fe6 0.05459 -0.00411 -0.17563
Fe7 -0.00037 -0.00121 0.00317
Fe8 -0.00621 -0.00579 0.00441
Fe9 0.00267 0.00116 0.00766
Fe10 -0.00145 0.00095 0.01141
O1 -0.00123 0.00166 -0.00208
O2 -0.00171 -0.00151 -0.00577
O3 0.00174 0.00064 -0.00370
O4 -0.00202 0.00052 -0.00476

Fe6 moved by 0.00111 0.00084 -0.01493; energy -116547.075849
F1 0.00215 -0.00137 0.00550
F2 -0.00201 0.00089 0.00491
F3 0.00110 -0.00146 0.00277
F4 0.03849 -0.02018 -0.03807
F5 0.00081 0.00035 0.00417
F6 0.00158 -0.00104 0.00471
F7 -0.00115 0.00353 0.00546
F8 -0.01913 -0.00198 -0.02522
F9 0.03708 -0.02282 -0.04453
F10 -0.00144 0.00106 0.00451
F11 0.00185 -0.00130 0.00465
F12 0.00033 -0.00006 0.00452
F13 -0.00539 0.02382 -0.02724
F14 0.00045 -0.00145 0.00455
F15 0.00136 -0.00184 0.00522
F16 -0.00154 0.00118 0.00504
F17 0.00080 -0.00007 0.00383
F18 0.00414 -0.00224 -0.01005
F19 -0.00210 0.00080 0.00404
F20 0.00199 -0.00113 0.00510
F21 -0.00165 0.00142 0.00486
F22 -0.00445 0.03042 -0.03125
F23 0.00414 -0.00302 -0.01146
F24 -0.00172 0.00057 0.00499
F25 0.00121 -0.00143 0.00434
F26 -0.00037 0.00029 0.00405
F27 -0.01792 -0.00101 -0.02460
F28 0.00176 0.00020 0.00435
Ni1 0.00012 0.00093 -0.00734
Ni2 0.00091 0.00074 -0.00719
Ni3 0.00033 0.00000 -0.00846
Ni4 0.00674 0.00433 -0.00454
Ni5 -0.00083 0.00022 -0.00896
Ni6 0.00088 -0.00057 -0.00908
Ni7 -0.00008 0.00052 -0.00716
Ni8 0.01120 0.00088 0.04264
Fe1 -0.00335 -0.00632 -0.00533
Fe2 -0.00411 -0.00722 -0.00516
Fe3 -0.00141 0.00094 -0.01025
Fe4 0.00086 -0.00022 -0.01015
Fe5 -0.00017 -0.00231 -0.00895
Fe6 -0.05454 0.00292 0.17438
Fe7 -0.00113 -0.00067 -0.00657
Fe8 0.00660 0.00535 -0.00379
Fe9 0.00223 0.00006 -0.01093
Fe10 0.00087 -0.00088 -0.01126
O1 0.00171 -0.00159 0.00610
O2 -0.00212 -0.00085 0.00653
O3 -0.00273 -0.00009 0.00845
O4 -0.00238 0.00176 0.00781

Fe7 moved by 0.01500 -0.00005 -0.00004; energy -116547.075529
F1 0.00016 -0.00096 0.00082
F2 -0.00009 -0.00028 -0.00027
F3 -0.00121 -0.00058 0.00026
F4 -0.00073 -0.00021 0.00110
F5 0.00069 0.00001 -0.00004
F6 -0.00016 0.00015 -0.00033
F7 0.00050 0.00186 -0.00119
F8 0.00028 0.00112 -0.00104
F9 0.00029 -0.00025 -0.00039
F10 0.00030 -0.00001 -0.00057
F11 -0.00006 -0.00008 -0.00056
F12 0.00517 0.00199 0.00150
F13 -0.00032 0.00023 -0.00027
F14 -0.00021 0.00054 -0.00033
F15 0.00131 -0.00151 0.00044
F16 0.00017 0.00002 0.00000
F17 0.04676 -0.02754 0.03550
F18 0.00308 0.00063 -0.00170
F19 0.00019 -0.00023 -0.00027
F20 0.00004 0.00001 -0.00008
F21 -0.00232 0.00035 0.00072
F22 -0.00143 -0.00002 -0.00068
F23 0.00037 -0.00021 -0.00045
F24 0.00014 -0.00070 -0.00029
F25 -0.00058 -0.00039 -0.00071
F26 0.01350 0.00512 -0.01088
F27 -0.00055 0.00059 -0.00061
F28 -0.00041 -0.00007 -0.00039
Ni1 0.00943 0.02802 0.00233
Ni2 0.00139 -0.03375 -0.01295
Ni3 -0.00011 0.00017 0.00064
Ni4 -0.01236 -0.00053 -0.00308
Ni5 -0.00004 -0.00022 0.00095
Ni6 0.00027 0.00006 0.00120
Ni7 0.06735 0.00179 -0.00399
Ni8 -0.00076 0.00028 -0.00004
Fe1 0.00348 0.00929 0.00623
Fe2 0.00029 -0.00017 0.00075
Fe3 0.00009 0.00003 0.00031
Fe4 -0.00121 0.00103 0.00056
Fe5 0.00242 -0.01212 -0.01474
Fe6 0.00050 -0.00019 0.00009
Fe7 -0.21922 0.02119 -0.03685
Fe8 0.00031 -0.00032 0.00116
Fe9 0.01501 -0.00015 0.00169
Fe10 -0.00040 0.00010 0.00085
O1 0.04336 -0.02620 0.04483
O2 0.02973 0.02603 -0.02067
O3 -0.00494 -0.00142 0.00633
O4 0.00053 0.00755 0.00505

Fe7 moved by -0.01500 0.00005 0.00004; energy -116547.075551
F1 0.00089 0.00023 0.00083
F2 -0.00039 -0.00007 0.00052
F3 0.00256 -0.00186 -0.00074
F4 0.00018 0.00091 -0.00132
F5 0.00042 0.00019 0.00075
F6 0.00011 -0.00001 0.00042
F7 0.00121 0.00180 0.00194
F8 0.00033 -0.00055 0.00115
F9 0.00011 -0.00004 0.00040
F10 0.00004 0.00015 0.00018
F11 0.00012 -0.00037 0.00025
F12 -0.00577 -0.00343 0.00093
F13 0.00019 0.00024 0.00055
F14 0.00008 0.00034 0.00045
F15 -0.00209 -0.00003 0.00031
F16 -0.00001 0.00016 0.00074
F17 -0.04945 0.03070 -0.03655
F18 -0.00290 -0.00035 0.00198
F19 -0.00008 -0.00006 0.00045
F20 0.00031 -0.00018 0.00069
F21 0.00293 -0.00034 -0.00078
F22 0.00073 -0.00048 0.00088
F23 -0.00005 -0.00001 0.00037
F24 -0.00013 -0.00051 0.00049
F25 -0.00027 -0.00034 0.00005
F26 -0.01442 -0.00356 0.01184
F27 -0.00040 0.00018 0.00019
F28 -0.00009 -0.00024 0.00039
Ni1 -0.00965 -0.02569 -0.00498
Ni2 0.00119 0.03460 0.00894
Ni3 -0.00001 0.00010 -0.00082
Ni4 0.01202 -0.00034 0.00292
Ni5 -0.00020 -0.00016 -0.00052
Ni6 0.00024 -0.00012 -0.00125
Ni7 -0.06636 -0.00127 0.00132
Ni8 0.00022 0.00044 -0.00128
Fe1 -0.00296 -0.00888 -0.00906
Fe2 0.00005 -0.00010 -0.00083
Fe3 -0.00014 0.00021 -0.00125
Fe4 0.00022 0.00024 -0.00165
Fe5 -0.00239 0.00840 0.01561
Fe6 -0.00091 -0.00028 -0.00076
Fe7 0.21798 -0.02578 0.03422
Fe8 0.00018 -0.00017 -0.00042
Fe9 -0.01013 0.00139 -0.00495
Fe10 -0.00019 -0.00004 -0.00073
O1 -0.04135 0.02454 -0.03814
O2 -0.03125 -0.02650 0.01950
O3 0.00398 0.00186 -0.00159
O4 -0.00471 -0.00492 -0.00167

Fe7 moved by -0.00649 0.01352 -0.00001; energy -116547.075531
F1 -0.00023 -0.00077 -0.00004
F2 -0.00033 -0.00016 0.00052
F3 0.00141 -0.00275 -0.00083
F4 -0.00107 -0.00076 -0.00096
F5 0.00042 0.00019 0.00073
F6 0.00010 0.00000 0.00039
F7 0.00254 0.00097 -0.00005
F8 0.00108 -0.00106 0.00076
F9 0.00009 -0.00008 0.00037
F10 0.00004 0.00014 0.00016
F11 0.00018 -0.00021 0.00019
F12 -0.00244 0.01508 0.01365
F13 0.00013 0.00024 0.00053
F14 0.00007 0.00034 0.00042
F15 -0.00114 0.00105 0.00077
F16 -0.00005 0.00022 0.00072
F17 -0.04883 0.02901 -0.03559
F18 -0.00180 0.00192 0.00164
F19 -0.00007 -0.00006 0.00042
F20 0.00030 -0.00017 0.00067
F21 0.00093 0.00019 0.00143
F22 0.00014 0.00011 0.00077
F23 0.00001 0.00000 0.00035
F24 -0.00012 -0.00051 0.00047
F25 -0.00036 -0.00049 0.00010
F26 0.00002 0.00763 -0.00095
F27 -0.00038 0.00021 0.00016
F28 -0.00009 -0.00023 0.00037
Ni1 0.02055 0.02102 -0.00527
Ni2 -0.02681 0.06201 -0.00036
Ni3 -0.00001 0.00010 -0.00078
Ni4 0.00536 0.00624 -0.00900
Ni5 -0.00020 -0.00013 -0.00050
Ni6 0.00058 -0.00082 -0.00094
Ni7 -0.03029 -0.01406 0.01032
Ni8 -0.00004 0.00012 -0.00107
Fe1 0.00542 -0.01156 0.00094
Fe2 0.00007 -0.00011 -0.00080
Fe3 -0.00013 0.00017 -0.00119
Fe4 -0.00015 0.00099 -0.00175
Fe5 -0.01012 -0.00714 0.01249
Fe6 -0.00055 0.00013 -0.00076
Fe7 0.11579 -0.18759 0.03869
Fe8 0.00018 -0.00017 -0.00038
Fe9 -0.00321 0.01445 -0.00228
Fe10 -0.00019 -0.00003 -0.00068
O1 -0.03740 0.03181 -0.03955
O2 0.00204 0.00477 -0.00217
O3 0.00098 -0.00341 -0.00110
O4 0.00761 0.03320 0.01892

Fe7 moved by 0.00649 -0.01352 0.00001; energy -116547.075547
F1 0.00129 0.00004 0.00170
F2 -0.00015 -0.00020 -0.00025
F3 -0.00015 0.00016 0.00034
F4 0.00052 0.00144 0.00075
F5 0.00068 0.00001 -0.00001
F6 -0.00016 0.00015 -0.00030
F7 -0.00083 0.00272 0.00080
F8 -0.00047 0.00162 -0.00065
F9 0.00031 -0.00021 -0.00037
F10 0.00030 0.00000 -0.00055
F11 -0.00012 -0.00025 -0.00051
F12 0.00199 -0.01513 -0.00996
F13 -0.00027 0.00023 -0.00025
F14 -0.00020 0.00053 -0.00031
F15 0.00036 -0.00262 -0.00003
F16 0.00020 -0.00003 0.00003
F17 0.04566 -0.02686 0.03462
F18 0.00200 -0.00162 -0.00136
F19 0.00018 -0.00022 -0.00027
F20 0.00004 0.00000 -0.00005
F21 -0.00032 -0.00018 -0.00151
F22 -0.00085 -0.00061 -0.00054
F23 0.00032 -0.00022 -0.00039
F24 0.00013 -0.00070 -0.00026
F25 -0.00050 -0.00022 -0.00075
F26 0.00009 -0.00540 0.00073
F27 -0.00057 0.00057 -0.00057
F28 -0.00039 -0.00008 -0.00037
Ni1 -0.02078 -0.01871 0.00261
Ni2 0.02948 -0.06147 -0.00351
Ni3 -0.00011 0.00016 0.00060
Ni4 -0.00585 -0.00704 0.00883
Ni5 -0.00004 -0.00026 0.00092
Ni6 -0.00008 0.00078 0.00090
Ni7 0.03099 0.01453 -0.01315
Ni8 -0.00050 0.00060 -0.00026
Fe1 -0.00477 0.01189 -0.00374
Fe2 0.00027 -0.00016 0.00072
Fe3 0.00009 0.00007 0.00025
Fe4 -0.00083 0.00026 0.00065
Fe5 0.01023 0.00368 -0.01157
Fe6 0.00016 -0.00060 0.00008
Fe7 -0.11486 0.18670 -0.04182
Fe8 0.00032 -0.00032 0.00111
Fe9 0.00805 -0.01334 -0.00104
Fe10 -0.00039 0.00010 0.00080
O1 0.04018 -0.03259 0.04641
O2 -0.00607 -0.00754 0.00332
O3 -0.00187 0.00402 0.00584
O4 -0.01272 -0.03366 -0.01767

Fe7 moved by -0.00111 -0.00084 0.01493; energy -116547.076030
F1 -0.00045 0.00018 -0.00149
F2 0.00078 -0.00073 -0.00260
F3 0.00094 -0.00170 0.01040
F4 0.00000 0.00122 -0.00096
F5 0.00152 -0.00054 -0.00239
F6 -0.00097 0.00063 -0.00255
F7 0.00215 0.00335 -0.00082
F8 -0.00027 0.00119 -0.00211
F9 0.00106 -0.00069 -0.00269
F10 0.00111 -0.00049 -0.00280
F11 -0.00107 0.00031 -0.00275
F12 -0.00309 0.00954 0.02314
F13 -0.00108 0.00057 -0.00259
F14 -0.00103 0.00107 -0.00264
F15 -0.00069 -0.00074 -0.00309
F16 0.00102 -0.00061 -0.00228
F17 0.02520 -0.01484 0.02614
F18 0.00148 0.00025 -0.00367
F19 0.00096 -0.00071 -0.00257
F20 -0.00081 0.00056 -0.00237
F21 0.00088 -0.00117 -0.00276
F22 -0.00119 -0.00040 -0.00205
F23 0.00110 -0.00072 -0.00267
F24 0.00096 -0.00127 -0.00257
F25 -0.00141 0.00038 -0.00297
F26 -0.01190 -0.00299 0.02447
F27 -0.00126 0.00118 -0.00293
F28 -0.00125 0.00043 -0.00271
Ni1 0.00281 -0.00639 -0.02937
Ni2 -0.00456 -0.00733 -0.03358
Ni3 -0.00044 0.00036 0.00501
Ni4 -0.00090 -0.01583 0.01169
Ni5 0.00028 -0.00044 0.00531
Ni6 0.00062 0.00078 0.00558
Ni7 -0.00133 0.01063 -0.03539
Ni8 -0.00173 0.00126 0.00478
Fe1 0.01181 0.00977 0.00713
Fe2 0.00089 -0.00046 0.00552
Fe3 0.00070 -0.00030 0.00492
Fe4 -0.00087 -0.00016 0.00477
Fe5 -0.01365 0.00717 0.01523
Fe6 -0.00055 0.00000 0.00451
Fe7 -0.02274 0.03619 -0.15248
Fe8 0.00086 -0.00072 0.00588
Fe9 0.00320 -0.00126 0.00362
Fe10 -0.00104 0.00054 0.00553
O1 0.03756 -0.02873 0.06533
O2 -0.02433 -0.02070 0.02830
O3 -0.00268 0.00068 0.01769
O4 0.00336 0.02167 0.02488

Fe7 moved by 0.00111 0.00084 -0.01493; energy -116547.076094
F1 0.00149 -0.00089 0.00317
F2 -0.00127 0.00037 0.00284
F3 0.00029 -0.00079 -0.01087
F4 -0.00057 -0.00048 0.00077
F5 -0.00040 0.00073 0.00310
F6 0.00091 -0.00048 0.00263
F7 -0.00035 0.00029 0.00164
F8 0.00088 -0.00063 0.00221
F9 -0.00065 0.00040 0.00269
F10 -0.00076 0.00063 0.00240
F11 0.00113 -0.00077 0.00244
F12 0.00239 -0.01024 -0.02041
F13 0.00097 -0.00011 0.00287
F14 0.00089 -0.00018 0.00276
F15 -0.00019 -0.00064 0.00376
F16 -0.00087 0.00079 0.00302
F17 -0.02475 0.01536 -0.02417
F18 -0.00127 0.00010 0.00394
F19 -0.00085 0.00041 0.00276
F20 0.00117 -0.00073 0.00297
F21 -0.00023 0.00116 0.00273
F22 0.00049 -0.00011 0.00226
F23 -0.00076 0.00051 0.00258
F24 -0.00095 0.00006 0.00276
F25 0.00056 -0.00111 0.00229
F26 0.01087 0.00476 -0.02405
F27 0.00032 -0.00040 0.00250
F28 0.00072 -0.00073 0.00270
Ni1 -0.00303 0.00870 0.02673
Ni2 0.00715 0.00824 0.02950
Ni3 0.00033 -0.00010 -0.00519
Ni4 0.00049 0.01466 -0.01171
Ni5 -0.00052 0.00005 -0.00486
Ni6 -0.00010 -0.00083 -0.00563
Ni7 0.00191 -0.01019 0.03244
Ni8 0.00114 -0.00052 -0.00607
Fe1 -0.01103 -0.00924 -0.00990
Fe2 -0.00054 0.00020 -0.00559
Fe3 -0.00074 0.00053 -0.00584
Fe4 -0.00012 0.00139 -0.00588
Fe5 0.01376 -0.01090 -0.01446
Fe6 0.00015 -0.00047 -0.00517
Fe7 0.01879 -0.03697 0.14568
Fe8 -0.00037 0.00023 -0.00513
Fe9 0.00171 0.00240 -0.00690
Fe10 0.00045 -0.00047 -0.00539
O1 -0.03409 0.02688 -0.05917
O2 0.02187 0.01949 -0.02761
O3 0.00166 -0.00018 -0.01277
O4 -0.00806 -0.02013 -0.02146

Fe8 moved by 0.01500 -0.00005 -0.00004; energy -116547.075797
F1 0.00033 -0.00025 0.00030
F2 0.00014 -0.00026 -0.00037
F3 0.00056 -0.00121 -0.00060
F4 -0.00045 -0.00103 -0.00204
F5 0.03185 0.01585 -0.01695
F6 -0.00344 -0.00019 -0.00045
F7 0.00109 0.00165 -0.00019
F8 0.00043 0.00244 0.00139
F9 0.03462 0.01714 -0.02032
F10 0.00229 0.00009 -0.00142
F11 -0.00017 -0.00006 -0.00077
F12 -0.00048 -0.00071 0.00085
F13 -0.00168 0.00072 0.00134
F14 0.02811 -0.01790 0.02452
F15 -0.00060 -0.00062 -0.00019
F16 0.00026 -0.00020 -0.00014
F17 0.00052 0.00011 0.00048
F18 0.00227 0.00003 -0.00114
F19 0.00597 0.00279 -0.00086
F20 0.00056 0.00202 0.00178
F21 0.00052 -0.00016 -0.00059
F22 -0.00380 -0.00047 -0.00072
F23 0.00600 0.00282 -0.00146
F24 -0.00034 -0.00199 -0.00154
F25 -0.00073 -0.00021 -0.00090
F26 0.00003 0.00122 -0.00055
F27 0.02978 -0.01903 0.02376
F28 -0.00219 0.00049 0.00126
Ni1 -0.00011 0.00117 -0.00067
Ni2 0.00129 0.00039 -0.00147
Ni3 -0.00072 -0.01322 0.00379
Ni4 -0.00156 -0.00016 0.00083
Ni5 -0.00007 0.00029 0.00095
Ni6 0.00024 0.00003 0.00102
Ni7 0.00038 0.00024 -0.00079
Ni8 -0.00105 -0.01290 0.00382
Fe1 0.00028 0.00065 -0.00078
Fe2 0.00958 0.03618 0.00650
Fe3 -0.00143 0.00044 0.00041
Fe4 -0.00063 0.00068 0.00052
Fe5 0.00004 -0.00174 0.00166
Fe6 0.02463 -0.00123 -0.00507
Fe7 -0.00070 -0.00098 -0.00110
Fe8 -0.18454 -0.01273 -0.01222
Fe9 0.00247 0.00067 -0.00057
Fe10 0.02445 -0.00097 -0.00488
O1 0.00028 -0.00006 0.00139
O2 -0.00191 -0.00121 -0.00032
O3 -0.00019 0.00032 0.00164
O4 -0.00220 0.00108 0.00081

Fe8 moved by -0.01500 0.00005 0.00004; energy -116547.075789
F1 0.00072 -0.00048 0.00137
F2 -0.00062 -0.00009 0.00063
F3 0.00066 -0.00126 0.00011
F4 -0.00013 0.00176 0.00186
F5 -0.03373 -0.01744 0.01990
F6 0.00341 0.00036 0.00056
F7 0.00063 0.00204 0.00098
F8 0.00022 -0.00184 -0.00126
F9 -0.03123 -0.01567 0.01802
F10 -0.00196 0.00005 0.00102
F11 0.00022 -0.00039 0.00046
F12 -0.00021 -0.00082 0.00158
F13 0.00155 -0.00019 -0.00104
F14 -0.02686 0.01732 -0.02222
F15 -0.00020 -0.00088 0.00092
F16 -0.00010 0.00038 0.00089
F17 0.00058 0.00008 0.00120
F18 -0.00206 0.00028 0.00142
F19 -0.00584 -0.00324 0.00090
F20 -0.00023 -0.00222 -0.00117
F21 0.00008 0.00017 0.00054
F22 0.00308 -0.00007 0.00092
F23 -0.00568 -0.00287 0.00153
F24 0.00036 0.00078 0.00174
F25 -0.00013 -0.00051 0.00025
F26 0.00012 0.00111 0.00032
F27 -0.03231 0.02145 -0.02651
F28 0.00170 -0.00087 -0.00127
Ni1 -0.00013 0.00115 -0.00196
Ni2 0.00130 0.00045 -0.00253
Ni3 0.00071 0.01346 -0.00404
Ni4 0.00114 -0.00075 -0.00100
Ni5 -0.00017 -0.00067 -0.00053
Ni6 0.00027 -0.00008 -0.00107
Ni7 0.00031 0.00022 -0.00204
Ni8 0.00039 0.01365 -0.00509
Fe1 0.00038 -0.00027 -0.00203
Fe2 -0.00923 -0.03644 -0.00659
Fe3 0.00138 -0.00020 -0.00136
Fe4 -0.00035 0.00057 -0.00163
Fe5 -0.00002 -0.00184 -0.00053
Fe6 -0.02498 0.00076 0.00420
Fe7 -0.00084 -0.00088 -0.00232
Fe8 0.18521 0.01206 0.01318
Fe9 0.00242 0.00053 -0.00271
Fe10 -0.02508 0.00103 0.00520
O1 0.00021 0.00011 0.00262
O2 -0.00193 -0.00116 0.00110
O3 -0.00080 0.00022 0.00317
O4 -0.00222 0.00120 0.00227

Fe8 moved by -0.00649 0.01352 -0.00001; energy -116547.075769
F1 0.00073 -0.00050 0.00140
F2 -0.00060 -0.00012 0.00068
F3 0.00065 -0.00126 0.00014
F4 -0.00151 0.00260 0.00135
F5 0.00133 0.00516 0.00124
F6 0.00125 -0.00292 0.00049
F7 0.00061 0.00205 0.00102
F8 0.00202 0.00108 -0.00129
F9 0.00085 0.00474 0.00150
F10 -0.00077 -0.00072 0.00157
F11 0.00028 -0.00032 0.00049
F12 -0.00023 -0.00086 0.00162
F13 0.00044 -0.00320 -0.00044
F14 -0.02570 0.02315 -0.02393
F15 -0.00018 -0.00089 0.00096
F16 -0.00017 0.00042 0.00093
F17 0.00058 0.00009 0.00119
F18 -0.00106 -0.00060 0.00211
F19 -0.00056 0.03822 0.02130
F20 0.00176 0.00096 -0.00125
F21 0.00005 0.00018 0.00058
F22 0.00100 -0.00326 0.00079
F23 -0.00158 0.03497 0.01955
F24 -0.00104 0.00149 0.00140
F25 -0.00015 -0.00058 0.00030
F26 0.00016 0.00114 0.00034
F27 -0.03219 0.02661 -0.02884
F28 0.00072 -0.00366 -0.00075
Ni1 -0.00011 0.00114 -0.00197
Ni2 0.00128 0.00041 -0.00257
Ni3 -0.01080 0.02128 0.00208
Ni4 0.00064 -0.00158 -0.00102
Ni5 0.00031 0.00005 -0.00062
Ni6 0.00030 -0.00010 -0.00113
Ni7 0.00032 0.00026 -0.00206
Ni8 -0.01089 0.02166 0.00049
Fe1 0.00095 0.00056 -0.00227
Fe2 0.02972 0.02416 -0.00714
Fe3 0.00082 -0.00113 -0.00147
Fe4 -0.00037 0.00058 -0.00171
Fe5 -0.00001 -0.00186 -0.00060
Fe6 -0.01226 -0.00729 -0.00388
Fe7 -0.00085 -0.00088 -0.00240
Fe8 0.06870 -0.17524 0.01838
Fe9 0.00242 0.00053 -0.00277
Fe10 -0.01218 -0.00705 -0.00324
O1 0.00014 0.00021 0.00284
O2 -0.00195 -0.00115 0.00113
O3 -0.00070 0.00026 0.00313
O4 -0.00221 0.00122 0.00231

Fe8 moved by 0.00649 -0.01352 0.00001; energy -116547.075780
F1 0.00032 -0.00024 0.00025
F2 0.00013 -0.00024 -0.00041
F3 0.00057 -0.00122 -0.00063
F4 0.00097 -0.00189 -0.00152
F5 -0.00002 -0.00482 -0.00070
F6 -0.00131 0.00304 -0.00037
F7 0.00110 0.00164 -0.00024
F8 -0.00141 -0.00054 0.00141
F9 -0.00068 -0.00517 -0.00132
F10 0.00112 0.00084 -0.00197
F11 -0.00022 -0.00014 -0.00080
F12 -0.00045 -0.00066 0.00082
F13 -0.00063 0.00361 0.00077
F14 0.02767 -0.02333 0.02654
F15 -0.00062 -0.00063 -0.00023
F16 0.00032 -0.00023 -0.00018
F17 0.00052 0.00011 0.00046
F18 0.00124 0.00092 -0.00181
F19 0.00112 -0.03516 -0.01889
F20 -0.00141 -0.00109 0.00187
F21 0.00053 -0.00018 -0.00063
F22 -0.00170 0.00276 -0.00059
F23 0.00154 -0.03857 -0.02193
F24 0.00104 -0.00270 -0.00120
F25 -0.00071 -0.00013 -0.00094
F26 -0.00001 0.00119 -0.00057
F27 0.02886 -0.02464 0.02576
F28 -0.00115 0.00341 0.00071
Ni1 -0.00012 0.00118 -0.00067
Ni2 0.00131 0.00044 -0.00143
Ni3 0.01074 -0.02099 -0.00206
Ni4 -0.00106 0.00067 0.00086
Ni5 -0.00056 -0.00043 0.00104
Ni6 0.00021 0.00005 0.00108
Ni7 0.00036 0.00020 -0.00076
Ni8 0.01028 -0.02096 -0.00203
Fe1 -0.00029 -0.00018 -0.00054
Fe2 -0.02938 -0.02443 0.00705
Fe3 -0.00087 0.00136 0.00051
Fe4 -0.00061 0.00067 0.00060
Fe5 0.00003 -0.00173 0.00174
Fe6 0.01175 0.00689 0.00324
Fe7 -0.00067 -0.00100 -0.00100
Fe8 -0.06800 0.17465 -0.01736
Fe9 0.00247 0.00067 -0.00049
Fe10 0.01172 0.00703 0.00331
O1 0.00033 -0.00015 0.00119
O2 -0.00189 -0.00121 -0.00036
O3 -0.00031 0.00028 0.00167
O4 -0.00220 0.00105 0.00076

Fe8 moved by -0.00111 -0.00084 0.01493; energy -116547.075895
F1 -0.00113 0.00066 -0.00393
F2 0.00150 -0.00139 -0.00472
F3 0.00024 -0.00105 -0.00339
F4 0.00046 -0.00189 -0.00479
F5 -0.02854 -0.00631 0.03019
F6 -0.00194 0.00158 -0.00393
F7 0.00288 0.00014 -0.00478
F8 0.00025 -0.00005 -0.00393
F9 -0.02788 -0.00572 0.02970
F10 0.00184 0.00074 -0.00475
F11 -0.00182 0.00086 -0.00514
F12 -0.00085 -0.00041 -0.00210
F13 0.00518 -0.00176 0.01101
F14 0.02756 -0.02071 0.03649
F15 -0.00218 0.00034 -0.00456
F16 0.00180 -0.00088 -0.00439
F17 0.00029 0.00020 -0.00221
F18 0.00217 0.00078 -0.00475
F19 -0.00760 0.02212 0.02792
F20 0.00021 -0.00047 -0.00368
F21 0.00226 -0.00145 -0.00499
F22 -0.00226 0.00136 -0.00398
F23 -0.00817 0.02141 0.02783
F24 0.00047 -0.00270 -0.00424
F25 -0.00205 0.00069 -0.00509
F26 -0.00059 0.00157 -0.00363
F27 0.02763 -0.02134 0.03574
F28 0.00513 -0.00230 0.01143
Ni1 -0.00012 0.00118 0.00408
Ni2 0.00144 0.00039 0.00330
Ni3 -0.00259 -0.00652 0.00416
Ni4 -0.00010 -0.00052 0.01023
Ni5 0.00025 -0.00043 0.00871
Ni6 -0.00038 0.00052 0.00920
Ni7 0.00043 0.00015 0.00393
Ni8 -0.00276 -0.00613 0.00413
Fe1 -0.00023 -0.00007 0.00711
Fe2 0.00408 -0.00964 -0.04514
Fe3 0.00123 -0.00058 0.01109
Fe4 -0.00185 0.00149 0.00921
Fe5 0.00021 -0.00128 0.01026
Fe6 0.00212 0.00639 0.00513
Fe7 0.00005 -0.00137 0.00382
Fe8 0.00153 0.02536 -0.17066
Fe9 0.00267 0.00117 0.00781
Fe10 0.00242 0.00682 0.00533
O1 0.00063 0.00011 -0.00440
O2 -0.00173 -0.00142 -0.00593
O3 -0.00004 -0.00011 -0.00390
O4 -0.00214 0.00052 -0.00488

Fe8 moved by 0.00111 0.00084 -0.01493; energy -116547.075885
F1 0.00218 -0.00139 0.00559
F2 -0.00198 0.00103 0.00498
F3 0.00098 -0.00143 0.00290
F4 -0.00099 0.00262 0.00461
F5 0.02808 0.00581 -0.02916
F6 0.00190 -0.00143 0.00407
F7 -0.00116 0.00355 0.00556
F8 0.00035 0.00064 0.00404
F9 0.02991 0.00613 -0.03006
F10 -0.00150 -0.00058 0.00436
F11 0.00188 -0.00132 0.00483
F12 0.00016 -0.00111 0.00454
F13 -0.00531 0.00224 -0.01077
F14 -0.02557 0.02017 -0.03500
F15 0.00138 -0.00185 0.00530
F16 -0.00164 0.00107 0.00514
F17 0.00081 -0.00001 0.00389
F18 -0.00197 -0.00048 0.00504
F19 0.00775 -0.02147 -0.02771
F20 0.00016 0.00029 0.00432
F21 -0.00166 0.00145 0.00494
F22 0.00155 -0.00186 0.00416
F23 0.00848 -0.02262 -0.02797
F24 -0.00050 0.00148 0.00446
F25 0.00120 -0.00142 0.00444
F26 0.00073 0.00077 0.00340
F27 -0.03074 0.02357 -0.03741
F28 -0.00563 0.00198 -0.01138
Ni1 -0.00010 0.00113 -0.00671
Ni2 0.00115 0.00046 -0.00730
Ni3 0.00254 0.00679 -0.00445
Ni4 -0.00032 -0.00040 -0.01042
Ni5 -0.00051 0.00005 -0.00830
Ni6 0.00089 -0.00057 -0.00926
Ni7 0.00025 0.00031 -0.00676
Ni8 0.00214 0.00685 -0.00536
Fe1 0.00089 0.00045 -0.00991
Fe2 -0.00373 0.00938 0.04505
Fe3 -0.00127 0.00082 -0.01201
Fe4 0.00087 -0.00025 -0.01032
Fe5 -0.00021 -0.00229 -0.00912
Fe6 -0.00252 -0.00683 -0.00573
Fe7 -0.00158 -0.00049 -0.00725
Fe8 -0.00112 -0.02583 0.17135
Fe9 0.00222 0.00003 -0.01109
Fe10 -0.00300 -0.00680 -0.00530
O1 -0.00014 -0.00007 0.00840
O2 -0.00209 -0.00094 0.00671
O3 -0.00095 0.00065 0.00870
O4 -0.00226 0.00175 0.00796

Fe9 moved by 0.01500 -0.00005 -0.00004; energy -116547.076351
F1 0.02521 -0.01695 0.01924
F2 -0.00050 -0.00122 -0.00128
F3 -0.00137 -0.00239 -0.00050
F4 -0.00026 0.00030 -0.00024
F5 0.00059 0.00008 0.00026
F6 -0.00003 0.00013 -0.00009
F7 0.02193 0.01009 -0.01234
F8 0.00032 0.00027 0.00006
F9 0.00023 -0.00016 -0.00009
F10 0.00018 -0.00009 -0.00023
F11 -0.00287 -0.00042 -0.00046
F12 -0.00249 -0.00069 0.00139
F13 -0.00008 0.00025 0.00005
F14 -0.00010 0.00047 -0.00003
F15 -0.00236 0.00025 0.00180
F16 0.00179 0.00007 -0.00033
F17 0.00662 -0.00075 -0.00387
F18 0.00015 0.00024 0.00007
F19 0.00009 -0.00017 0.00001
F20 0.00000 -0.00004 0.00018
F21 0.00592 0.00365 0.00080
F22 -0.00042 -0.00022 -0.00001
F23 0.00019 -0.00013 -0.00013
F24 0.00021 -0.00058 0.00008
F25 -0.00015 0.00163 0.00141
F26 0.00081 0.00229 -0.00086
F27 -0.00051 0.00040 -0.00031
F28 -0.00029 -0.00013 -0.00009
Ni1 0.00064 -0.00755 -0.01782
Ni2 0.00507 0.00726 0.01004
Ni3 -0.00001 0.00013 0.00008
Ni4 0.00002 -0.00051 0.00024
Ni5 -0.00149 0.00013 0.00028
Ni6 -0.00098 -0.01214 0.00303
Ni7 -0.00925 0.00009 -0.00237
Ni8 -0.00029 0.00040 -0.00049
Fe1 0.00034 0.00009 -0.00160
Fe2 0.00019 -0.00014 0.00015
Fe3 0.00007 0.00067 -0.00059
Fe4 0.02199 -0.00035 -0.00511
Fe5 0.01134 0.03599 0.01000
Fe6 -0.00025 -0.00023 -0.00015
Fe7 0.01182 -0.00126 -0.00004
Fe8 0.00027 -0.00026 0.00056
Fe9 -0.11311 -0.02423 -0.00821
Fe10 -0.00030 0.00001 0.00021
O1 -0.00091 -0.00211 0.00325
O2 0.01108 0.00107 -0.00365
O3 0.00232 0.00087 0.00239
O4 0.00859 0.00595 0.00525

Fe9 moved by -0.01500 0.00005 0.00004; energy -116547.076282
F1 -0.02525 0.01774 -0.01936
F2 -0.00002 0.00087 0.00154
F3 0.00258 -0.00011 -0.00004
F4 -0.00031 0.00043 0.00005
F5 0.00052 0.00012 0.00047
F6 -0.00002 0.00002 0.00019
F7 -0.01803 -0.00507 0.01157
F8 0.00031 0.00029 0.00005
F9 0.00017 -0.00013 0.00010
F10 0.00016 0.00023 -0.00016
F11 0.00291 -0.00007 0.00015
F12 0.00182 -0.00083 0.00104
F13 -0.00004 0.00021 0.00024
F14 -0.00004 0.00041 0.00016
F15 0.00156 -0.00169 -0.00103
F16 -0.00163 0.00011 0.00109
F17 -0.00508 0.00060 0.00603
F18 0.00003 0.00009 0.00021
F19 0.00002 -0.00012 0.00018
F20 0.00036 -0.00014 0.00045
F21 -0.00529 -0.00327 -0.00054
F22 -0.00028 -0.00029 0.00022
F23 0.00014 -0.00008 0.00007
F24 -0.00021 -0.00063 0.00013
F25 -0.00066 -0.00233 -0.00206
F26 -0.00068 0.00006 0.00064
F27 -0.00043 0.00038 -0.00010
F28 -0.00021 -0.00017 0.00010
Ni1 -0.00070 0.00994 0.01531
Ni2 -0.00260 -0.00636 -0.01400
Ni3 -0.00010 0.00014 -0.00029
Ni4 -0.00044 -0.00040 -0.00042
Ni5 0.00124 -0.00051 0.00014
Ni6 0.00132 0.01215 -0.00305
Ni7 0.00994 0.00039 -0.00043
Ni8 -0.00026 0.00032 -0.00084
Fe1 0.00031 0.00029 -0.00121
Fe2 0.00015 -0.00012 -0.00025
Fe3 -0.00011 -0.00043 -0.00037
Fe4 -0.02291 0.00163 0.00381
Fe5 -0.01126 -0.03950 -0.00883
Fe6 -0.00014 -0.00024 -0.00052
Fe7 -0.01334 -0.00073 -0.00338
Fe8 0.00022 -0.00023 0.00016
Fe9 0.11716 0.02331 0.00670
Fe10 -0.00029 0.00006 -0.00011
O1 0.00143 0.00216 0.00078
O2 -0.01547 -0.00420 0.00538
O3 -0.00332 -0.00036 0.00242
O4 -0.01323 -0.00388 -0.00244

Fe9 moved by -0.00649 0.01352 -0.00001; energy -116547.075933
F1 -0.02669 0.01932 -0.02415
F2 -0.00119 0.00187 0.00083
F3 0.00080 -0.00389 0.00021
F4 -0.00023 0.00026 -0.00022
F5 0.00063 0.00005 0.00017
F6 -0.00006 0.00013 -0.00009
F7 0.00184 0.00836 -0.00206
F8 0.00026 0.00032 -0.00011
F9 0.00028 -0.00019 -0.00020
F10 0.00019 0.00018 -0.00044
F11 0.00068 -0.00336 -0.00045
F12 0.00035 0.00069 0.00176
F13 -0.00015 0.00027 -0.00006
F14 -0.00014 0.00047 -0.00014
F15 0.00147 -0.00302 -0.00061
F16 -0.00040 -0.00099 0.00145
F17 -0.00019 0.00413 0.00678
F18 0.00027 0.00013 -0.00007
F19 0.00012 -0.00018 -0.00012
F20 0.00019 -0.00014 0.00014
F21 -0.00300 0.04987 0.02994
F22 -0.00046 -0.00020 -0.00016
F23 0.00023 -0.00016 -0.00021
F24 -0.00005 -0.00070 -0.00016
F25 0.00126 0.00130 -0.00252
F26 0.00102 -0.00101 -0.00038
F27 -0.00055 0.00045 -0.00040
F28 -0.00030 -0.00011 -0.00019
Ni1 -0.00914 -0.00486 0.01324
Ni2 0.00584 -0.01000 -0.00167
Ni3 -0.00013 0.00015 0.00029
Ni4 -0.00036 -0.00046 0.00052
Ni5 0.00081 -0.00138 0.00050
Ni6 -0.01099 0.02151 0.00465
Ni7 0.00485 0.00668 -0.01253
Ni8 -0.00027 0.00040 -0.00030
Fe1 0.00019 0.00039 -0.00122
Fe2 0.00022 -0.00016 0.00036
Fe3 0.00064 0.00038 0.00032
Fe4 -0.01090 -0.00661 -0.00431
Fe5 0.02998 0.02459 -0.01034
Fe6 -0.00025 -0.00024 0.00005
Fe7 -0.00681 0.01274 -0.00336
Fe8 0.00029 -0.00028 0.00076
Fe9 0.03099 -0.16856 -0.03306
Fe10 -0.00040 0.00014 0.00049
O1 -0.00127 -0.00261 0.00023
O2 -0.00723 0.00765 0.00102
O3 -0.00095 0.00368 0.00178
O4 -0.00130 0.04303 0.03403

Fe9 moved by 0.00649 -0.01352 0.00001; energy -116547.075943
F1 0.02571 -0.01913 0.02349
F2 0.00071 -0.00222 -0.00055
F3 0.00044 0.00145 -0.00073
F4 -0.00032 0.00045 0.00003
F5 0.00048 0.00015 0.00057
F6 0.00001 0.00001 0.00019
F7 -0.00015 -0.00470 0.00298
F8 0.00036 0.00025 0.00023
F9 0.00012 -0.00010 0.00021
F10 0.00014 -0.00004 0.00006
F11 -0.00060 0.00292 0.00012
F12 -0.00104 -0.00220 0.00068
F13 0.00001 0.00019 0.00034
F14 0.00001 0.00040 0.00026
F15 -0.00234 0.00149 0.00137
F16 0.00055 0.00118 -0.00068
F17 0.00175 -0.00423 -0.00459
F18 -0.00008 0.00018 0.00036
F19 -0.00001 -0.00010 0.00028
F20 0.00017 -0.00003 0.00048
F21 0.00312 -0.05432 -0.03317
F22 -0.00023 -0.00032 0.00038
F23 0.00010 -0.00007 0.00018
F24 0.00005 -0.00050 0.00037
F25 -0.00212 -0.00205 0.00188
F26 -0.00089 0.00335 0.00015
F27 -0.00040 0.00034 0.00000
F28 -0.00017 -0.00020 0.00021
Ni1 0.00891 0.00705 -0.01582
Ni2 -0.00329 0.01092 -0.00231
Ni3 0.00001 0.00012 -0.00049
Ni4 -0.00006 -0.00045 -0.00070
Ni5 -0.00105 0.00100 -0.00010
Ni6 0.01146 -0.02158 -0.00489
Ni7 -0.00425 -0.00622 0.00977
Ni8 -0.00027 0.00032 -0.00105
Fe1 0.00045 -0.00001 -0.00160
Fe2 0.00012 -0.00010 -0.00046
Fe3 -0.00068 -0.00015 -0.00127
Fe4 0.00977 0.00793 0.00324
Fe5 -0.03004 -0.02829 0.01150
Fe6 -0.00014 -0.00024 -0.00074
Fe7 0.00539 -0.01460 0.00000
Fe8 0.00020 -0.00021 -0.00005
Fe9 -0.02452 0.17190 0.03177
Fe10 -0.00019 -0.00007 -0.00039
O1 0.00177 0.00265 0.00380
O2 0.00325 -0.00997 -0.00012
O3 -0.00004 -0.00314 0.00302
O4 -0.00219 -0.03894 -0.02827

Fe9 moved by -0.00111 -0.00084 0.01493; energy -116547.075724
F1 0.02296 -0.02037 0.03036
F2 0.00008 -0.00188 -0.00423
F3 0.00204 -0.00197 0.00748
F4 0.00181 -0.00088 -0.00484
F5 0.00223 -0.00099 -0.00433
F6 -0.00167 0.00107 -0.00441
F7 -0.01791 -0.00085 0.02854
F8 -0.00135 0.00130 -0.00443
F9 0.00189 -0.00122 -0.00466
F10 0.00182 -0.00076 -0.00460
F11 -0.00170 0.00082 -0.00392
F12 -0.00091 -0.00088 -0.00179
F13 -0.00173 0.00125 -0.00446
F14 -0.00173 0.00150 -0.00456
F15 0.00573 -0.00359 0.01143
F16 0.00148 0.00075 -0.00382
F17 0.00404 -0.00531 0.00971
F18 0.00194 -0.00088 -0.00427
F19 0.00160 -0.00111 -0.00449
F20 -0.00149 0.00098 -0.00427
F21 -0.00760 0.03079 0.03626
F22 -0.00199 0.00081 -0.00440
F23 0.00169 -0.00110 -0.00461
F24 0.00158 -0.00186 -0.00444
F25 0.00042 -0.00081 -0.00421
F26 -0.00001 0.00149 -0.00316
F27 -0.00214 0.00145 -0.00485
F28 -0.00193 0.00086 -0.00462
Ni1 -0.01551 0.00911 0.01818
Ni2 0.01022 0.00670 0.00872
Ni3 -0.00069 0.00051 0.00866
Ni4 0.00021 -0.00020 0.00824
Ni5 0.00050 -0.00077 0.01058
Ni6 -0.00418 -0.00255 0.00468
Ni7 -0.00193 -0.00889 0.00771
Ni8 -0.00084 0.00080 0.00799
Fe1 -0.00019 -0.00052 0.00743
Fe2 0.00130 -0.00074 0.00939
Fe3 0.00101 -0.00029 0.00800
Fe4 0.00056 0.00567 0.00340
Fe5 0.00631 -0.01551 -0.05209
Fe6 -0.00156 0.00056 0.00885
Fe7 0.00168 -0.00086 0.00373
Fe8 0.00133 -0.00097 0.00980
Fe9 0.00469 -0.02695 -0.19450
Fe10 -0.00155 0.00090 0.00939
O1 -0.00036 -0.00028 -0.00314
O2 -0.01229 -0.00871 0.03142
O3 0.00034 0.00028 -0.00434
O4 0.00179 0.04416 0.05745

Fe9 moved by 0.00111 0.00084 -0.01493; energy -116547.075791
F1 -0.02357 0.02081 -0.02946
F2 -0.00054 0.00152 0.00448
F3 -0.00080 -0.00052 -0.00791
F4 -0.00237 0.00160 0.00466
F5 -0.00112 0.00120 0.00504
F6 0.00162 -0.00093 0.00451
F7 0.02075 0.00515 -0.02799
F8 0.00197 -0.00073 0.00455
F9 -0.00150 0.00093 0.00466
F10 -0.00148 0.00090 0.00421
F11 0.00173 -0.00129 0.00357
F12 0.00023 -0.00065 0.00423
F13 0.00162 -0.00079 0.00474
F14 0.00160 -0.00062 0.00468
F15 -0.00654 0.00211 -0.01074
F16 -0.00131 -0.00060 0.00457
F17 -0.00236 0.00502 -0.00744
F18 -0.00176 0.00122 0.00456
F19 -0.00149 0.00082 0.00467
F20 0.00184 -0.00114 0.00490
F21 0.00807 -0.03245 -0.03660
F22 0.00129 -0.00131 0.00461
F23 -0.00136 0.00088 0.00454
F24 -0.00158 0.00066 0.00465
F25 -0.00130 0.00013 0.00356
F26 0.00015 0.00084 0.00295
F27 0.00119 -0.00068 0.00443
F28 0.00143 -0.00117 0.00462
Ni1 0.01495 -0.00656 -0.02044
Ni2 -0.00751 -0.00574 -0.01264
Ni3 0.00058 -0.00025 -0.00885
Ni4 -0.00063 -0.00070 -0.00841
Ni5 -0.00075 0.00040 -0.01019
Ni6 0.00459 0.00247 -0.00459
Ni7 0.00259 0.00918 -0.01043
Ni8 0.00029 -0.00007 -0.00931
Fe1 0.00082 0.00090 -0.01023
Fe2 -0.00096 0.00047 -0.00947
Fe3 -0.00104 0.00051 -0.00893
Fe4 -0.00150 -0.00438 -0.00444
Fe5 -0.00626 0.01194 0.05311
Fe6 0.00117 -0.00103 -0.00953
Fe7 -0.00318 -0.00102 -0.00725
Fe8 -0.00083 0.00049 -0.00907
Fe9 0.00110 0.02643 0.18887
Fe10 0.00096 -0.00084 -0.00928
O1 0.00087 0.00030 0.00719
O2 0.00723 0.00527 -0.02971
O3 -0.00132 0.00024 0.00912
O4 -0.00557 -0.03888 -0.05281

Fe10 moved by 0.01500 -0.00005 -0.00004; energy -116547.075798
F1 0.00095 -0.00046 0.00142
F2 -0.00366 -0.00036 0.00098
F3 0.00066 -0.00126 0.00019
F4 -0.00057 0.00058 0.00068
F5 0.03601 -0.02022 -0.03218
F6 0.00575 0.00422 0.00064
F7 0.00042 0.00211 0.00115
F8 0.00056 0.00000 0.00068
F9 0.00055 0.00183 -0.00134
F10 -0.00157 0.00044 -0.00170
F11 -0.00004 -0.00164 0.00200
F12 -0.00027 -0.00081 0.00169
F13 0.00198 0.00033 0.00161
F14 0.02609 0.01553 0.01399
F15 -0.00017 -0.00105 0.00100
F16 0.00013 0.00245 -0.00099
F17 0.00059 0.00008 0.00126
F18 -0.00028 0.00034 0.00087
F19 -0.00201 -0.00005 -0.00142
F20 0.02878 0.01656 0.01680
F21 0.00005 0.00024 0.00071
F22 0.00007 -0.00041 0.00073
F23 -0.00304 -0.00076 -0.00023
F24 0.03299 -0.02201 -0.02606
F25 0.00196 -0.00047 0.00116
F26 0.00016 0.00111 0.00038
F27 -0.00069 -0.00139 0.00170
F28 0.00610 0.00439 -0.00034
Ni1 -0.00011 0.00115 -0.00207
Ni2 0.00127 0.00043 -0.00274
Ni3 0.00884 0.03691 -0.00681
Ni4 -0.00019 -0.00044 -0.00133
Ni5 -0.00122 -0.01394 -0.00457
Ni6 -0.00116 0.00027 -0.00119
Ni7 0.00033 0.00024 -0.00217
Ni8 -0.00038 0.00097 -0.00159
Fe1 0.00037 0.00020 -0.00269
Fe2 -0.00105 -0.01361 -0.00366
Fe3 0.02531 -0.00097 0.00348
Fe4 -0.00022 0.00113 -0.00151
Fe5 0.00004 -0.00188 -0.00080
Fe6 -0.00158 0.00000 -0.00162
Fe7 -0.00087 -0.00087 -0.00248
Fe8 0.02502 -0.00158 0.00471
Fe9 0.00243 0.00048 -0.00293
Fe10 -0.18378 -0.00823 0.03465
O1 0.00018 0.00003 0.00291
O2 -0.00195 -0.00115 0.00127
O3 -0.00057 0.00032 0.00329
O4 -0.00222 0.00123 0.00243

Fe10 moved by -0.01500 0.00005 0.00004; energy -116547.075807
F1 0.00010 -0.00028 0.00022
F2 0.00317 -0.00001 -0.00069
F3 0.00056 -0.00121 -0.00069
F4 0.00003 0.00013 -0.00085
F5 -0.03313 0.01871 0.03020
F6 -0.00576 -0.00383 -0.00075
F7 0.00128 0.00159 -0.00038
F8 0.00005 0.00057 -0.00056
F9 -0.00019 -0.00213 0.00133
F10 0.00194 -0.00024 0.00128
F11 0.00009 0.00119 -0.00233
F12 -0.00042 -0.00071 0.00076
F13 -0.00213 0.00013 -0.00133
F14 -0.02878 -0.01645 -0.01578
F15 -0.00062 -0.00047 -0.00026
F16 0.00006 -0.00223 0.00173
F17 0.00051 0.00011 0.00040
F18 0.00047 -0.00003 -0.00058
F19 0.00208 -0.00032 0.00158
F20 -0.02584 -0.01501 -0.01421
F21 0.00053 -0.00024 -0.00077
F22 -0.00077 -0.00012 -0.00051
F23 0.00340 0.00058 0.00021
F24 -0.03481 0.02271 0.02879
F25 -0.00281 -0.00024 -0.00180
F26 -0.00001 0.00122 -0.00061
F27 -0.00026 0.00219 -0.00209
F28 -0.00663 -0.00485 0.00049
Ni1 -0.00011 0.00116 -0.00057
Ni2 0.00130 0.00042 -0.00126
Ni3 -0.00897 -0.03662 0.00664
Ni4 -0.00023 -0.00048 0.00116
Ni5 0.00087 0.01356 0.00494
Ni6 0.00166 -0.00032 0.00113
Ni7 0.00036 0.00022 -0.00066
Ni8 -0.00016 -0.00026 0.00024
Fe1 0.00028 0.00018 -0.00012
Fe2 0.00152 0.01330 0.00363
Fe3 -0.02532 0.00122 -0.00423
Fe4 -0.00076 0.00012 0.00040
Fe5 -0.00002 -0.00171 0.00192
Fe6 0.00120 -0.00048 0.00095
Fe7 -0.00064 -0.00100 -0.00093
Fe8 -0.02456 0.00105 -0.00420
Fe9 0.00246 0.00073 -0.00033
Fe10 0.18322 0.00804 -0.03434
O1 0.00028 0.00004 0.00111
O2 -0.00188 -0.00122 -0.00050
O3 -0.00044 0.00023 0.00151
O4 -0.00219 0.00104 0.00064

Fe10 moved by -0.00649 0.01352 -0.00001; energy -116547.075776
F1 0.00015 -0.00030 0.00022
F2 0.00108 -0.00317 -0.00046
F3 0.00056 -0.00121 -0.00070
F4 0.00011 0.00022 -0.00088
F5 -0.03069 0.02311 0.03026
F6 0.00049 0.03441 -0.01840
F7 0.00122 0.00149 -0.00038
F8 -0.00002 0.00060 -0.00058
F9 0.00177 0.00099 0.00123
F10 0.00067 -0.00294 0.00102
F11 -0.00118 0.00203 -0.00180
F12 -0.00041 -0.00070 0.00075
F13 -0.00176 -0.00067 -0.00187
F14 0.00116 0.00740 -0.00036
F15 -0.00069 -0.00042 -0.00028
F16 0.00200 0.00103 0.00179
F17 0.00051 0.00011 0.00039
F18 0.00043 -0.00013 -0.00058
F19 0.00116 -0.00219 0.00125
F20 0.00158 0.00625 -0.00015
F21 0.00061 -0.00017 -0.00080
F22 -0.00072 -0.00017 -0.00051
F23 0.00091 -0.00340 0.00035
F24 -0.03473 0.02722 0.03079
F25 -0.00162 -0.00113 -0.00252
F26 -0.00002 0.00123 -0.00061
F27 -0.00137 0.00244 -0.00164
F28 0.00312 0.03078 -0.01567
Ni1 -0.00010 0.00117 -0.00056
Ni2 0.00130 0.00042 -0.00125
Ni3 0.02945 0.02369 0.00651
Ni4 -0.00021 -0.00049 0.00116
Ni5 -0.01109 0.02175 -0.00083
Ni6 0.00114 -0.00124 0.00119
Ni7 0.00036 0.00022 -0.00064
Ni8 0.00042 0.00054 0.00020
Fe1 0.00026 0.00020 -0.00006
Fe2 -0.01176 0.02164 -0.00430
Fe3 -0.01211 -0.00761 0.00356
Fe4 -0.00009 0.00109 0.00042
Fe5 0.00002 -0.00173 0.00191
Fe6 0.00059 -0.00147 0.00099
Fe7 -0.00066 -0.00101 -0.00091
Fe8 -0.01134 -0.00717 0.00411
Fe9 0.00243 0.00075 -0.00030
Fe10 0.07133 -0.17352 -0.03383
O1 0.00028 0.00006 0.00111
O2 -0.00191 -0.00124 -0.00052
O3 -0.00046 0.00025 0.00149
O4 -0.00220 0.00105 0.00064

Fe10 moved by 0.00649 -0.01352 0.00001; energy -116547.075772
F1 0.00090 -0.00044 0.00143
F2 -0.00154 0.00285 0.00076
F3 0.00066 -0.00127 0.00020
F4 -0.00065 0.00049 0.00068
F5 0.03411 -0.02378 -0.03224
F6 -0.00105 -0.03751 0.02065
F7 0.00049 0.00220 0.00116
F8 0.00064 -0.00002 0.00069
F9 -0.00138 -0.00125 -0.00124
F10 -0.00038 0.00301 -0.00145
F11 0.00124 -0.00249 0.00148
F12 -0.00027 -0.00082 0.00169
F13 0.00155 0.00111 0.00214
F14 -0.00114 -0.00643 0.00064
F15 -0.00011 -0.00108 0.00103
F16 -0.00186 -0.00087 -0.00104
F17 0.00058 0.00008 0.00126
F18 -0.00024 0.00042 0.00088
F19 -0.00098 0.00201 -0.00111
F20 -0.00138 -0.00657 0.00060
F21 -0.00001 0.00018 0.00074
F22 0.00002 -0.00036 0.00073
F23 -0.00062 0.00311 -0.00035
F24 0.03208 -0.02709 -0.02771
F25 0.00076 0.00043 0.00187
F26 0.00017 0.00111 0.00038
F27 0.00042 -0.00164 0.00125
F28 -0.00301 -0.02826 0.01384
Ni1 -0.00012 0.00116 -0.00208
Ni2 0.00128 0.00043 -0.00275
Ni3 -0.02959 -0.02343 -0.00668
Ni4 -0.00021 -0.00043 -0.00132
Ni5 0.01080 -0.02217 0.00146
Ni6 -0.00062 0.00119 -0.00125
Ni7 0.00033 0.00024 -0.00218
Ni8 -0.00094 0.00018 -0.00156
Fe1 0.00039 0.00019 -0.00274
Fe2 0.01213 -0.02188 0.00401
Fe3 0.01194 0.00794 -0.00456
Fe4 -0.00088 0.00014 -0.00155
Fe5 0.00002 -0.00187 -0.00079
Fe6 -0.00098 0.00098 -0.00165
Fe7 -0.00087 -0.00087 -0.00249
Fe8 0.01193 0.00659 -0.00334
Fe9 0.00246 0.00045 -0.00297
Fe10 -0.07153 0.17362 0.03347
O1 0.00018 0.00002 0.00293
O2 -0.00195 -0.00114 0.00128
O3 -0.00056 0.00031 0.00331
O4 -0.00222 0.00123 0.00244

Fe10 moved by -0.00111 -0.00084 0.01493; energy -116547.075869
F1 -0.00112 0.00080 -0.00385
F2 0.00211 -0.00120 -0.00392
F3 0.00025 -0.00105 -0.00339
F4 0.00192 -0.00085 -0.00513
F5 -0.03472 0.02194 0.04394
F6 0.00640 -0.02729 0.02916
F7 0.00292 0.00015 -0.00478
F8 -0.00150 0.00132 -0.00475
F9 0.00001 -0.00045 -0.00386
F10 -0.00436 0.00225 0.01039
F11 -0.00028 0.00178 -0.00498
F12 -0.00086 -0.00041 -0.00209
F13 -0.00207 0.00001 -0.00431
F14 0.01896 0.00199 0.02455
F15 -0.00226 0.00027 -0.00451
F16 -0.00059 -0.00004 -0.00318
F17 0.00030 0.00019 -0.00219
F18 0.00206 -0.00095 -0.00470
F19 -0.00405 0.00256 0.01138
F20 0.01953 0.00165 0.02447
F21 0.00232 -0.00150 -0.00502
F22 -0.00202 0.00093 -0.00466
F23 0.00241 -0.00098 -0.00407
F24 -0.03503 0.02520 0.04011
F25 -0.00244 -0.00103 -0.00518
F26 -0.00056 0.00156 -0.00362
F27 -0.00092 0.00238 -0.00477
F28 0.00407 -0.02314 0.02737
Ni1 -0.00012 0.00119 0.00407
Ni2 0.00143 0.00039 0.00329
Ni3 -0.01158 -0.00013 -0.04284
Ni4 0.00007 -0.00069 0.00878
Ni5 0.00367 0.00645 0.00532
Ni6 0.00001 0.00042 0.01075
Ni7 0.00044 0.00014 0.00396
Ni8 -0.00064 0.00053 0.00777
Fe1 0.00014 -0.00015 0.00795
Fe2 0.00476 0.00667 0.00554
Fe3 -0.00603 -0.00527 0.00297
Fe4 -0.00151 0.00111 0.00837
Fe5 0.00017 -0.00126 0.01028
Fe6 -0.00143 0.00061 0.01097
Fe7 0.00004 -0.00136 0.00380
Fe8 -0.00651 -0.00573 0.00433
Fe9 0.00263 0.00119 0.00778
Fe10 0.04738 -0.00921 -0.17235
O1 0.00059 0.00002 -0.00445
O2 -0.00173 -0.00142 -0.00593
O3 -0.00008 -0.00005 -0.00394
O4 -0.00215 0.00051 -0.00487

Fe10 moved by 0.00111 0.00084 -0.01493; energy -116547.075864
F1 0.00218 -0.00152 0.00552
F2 -0.00260 0.00086 0.00423
F3 0.00098 -0.00143 0.00290
F4 -0.00249 0.00159 0.00495
F5 0.03870 -0.02369 -0.04524
F6 -0.00641 0.02597 -0.02884
F7 -0.00120 0.00354 0.00557
F8 0.00212 -0.00075 0.00486
F9 0.00041 0.00016 0.00383
F10 0.00468 -0.00211 -0.01073
F11 0.00037 -0.00223 0.00467
F12 0.00017 -0.00112 0.00453
F13 0.00194 0.00047 0.00459
F14 -0.01965 -0.00138 -0.02434
F15 0.00145 -0.00177 0.00525
F16 0.00072 0.00023 0.00397
F17 0.00080 -0.00001 0.00387
F18 -0.00187 0.00128 0.00498
F19 0.00418 -0.00285 -0.01125
F20 -0.01862 -0.00156 -0.02388
F21 -0.00172 0.00150 0.00497
F22 0.00132 -0.00143 0.00487
F23 -0.00208 0.00074 0.00397
F24 0.03262 -0.02453 -0.03841
F25 0.00159 0.00028 0.00453
F26 0.00071 0.00078 0.00339
F27 -0.00006 -0.00161 0.00437
F28 -0.00455 0.02423 -0.02764
Ni1 -0.00011 0.00113 -0.00670
Ni2 0.00116 0.00045 -0.00729
Ni3 0.01147 0.00039 0.04264
Ni4 -0.00049 -0.00023 -0.00895
Ni5 -0.00395 -0.00684 -0.00498
Ni6 0.00051 -0.00047 -0.01078
Ni7 0.00025 0.00032 -0.00679
Ni8 0.00008 0.00020 -0.00909
Fe1 0.00051 0.00054 -0.01076
Fe2 -0.00438 -0.00696 -0.00555
Fe3 0.00589 0.00556 -0.00404
Fe4 0.00055 0.00013 -0.00950
Fe5 -0.00017 -0.00231 -0.00915
Fe6 0.00104 -0.00109 -0.01168
Fe7 -0.00158 -0.00049 -0.00723
Fe8 0.00710 0.00519 -0.00349
Fe9 0.00225 0.00002 -0.01106
Fe10 -0.04850 0.00946 0.17302
O1 -0.00009 0.00001 0.00846
O2 -0.00210 -0.00094 0.00671
O3 -0.00090 0.00058 0.00875
O4 -0.00227 0.00176 0.00796

O1 moved by 0.01500 -0.00005 -0.00004; energy -116547.075976
F1 0.00096 -0.00037 0.00093
F2 -0.00018 -0.00020 -0.00004
F3 0.00414 -0.00879 -0.01166
F4 0.00208 0.00442 -0.00305
F5 0.00059 0.00006 0.00017
F6 -0.00009 0.00011 -0.00012
F7 0.00029 0.00175 0.00073
F8 -0.00327 0.00114 -0.00093
F9 0.00006 -0.00024 0.00001
F10 0.00023 0.00003 -0.00036
F11 -0.00004 -0.00023 -0.00031
F12 0.00088 -0.01428 -0.00086
F13 -0.00026 0.00006 -0.00037
F14 -0.00011 0.00047 -0.00011
F15 -0.00076 -0.00069 0.00004
F16 0.00014 0.00005 0.00021
F17 0.00500 0.00111 0.00112
F18 0.00094 -0.00814 -0.00950
F19 0.00011 -0.00016 -0.00010
F20 0.00011 -0.00004 0.00014
F21 0.00051 0.00016 -0.00028
F22 0.00262 0.00006 0.00378
F23 0.00030 0.00002 -0.00003
F24 0.00006 -0.00065 -0.00007
F25 -0.00048 -0.00029 -0.00050
F26 0.03640 0.00015 0.00467
F27 -0.00008 0.00045 -0.00031
F28 -0.00030 -0.00012 -0.00016
Ni1 -0.00498 -0.00007 -0.00188
Ni2 0.01511 0.00545 0.00192
Ni3 -0.00009 0.00015 0.00024
Ni4 0.02503 0.00540 -0.01815
Ni5 -0.00010 -0.00021 0.00054
Ni6 0.00024 0.00010 0.00032
Ni7 0.02438 0.00760 -0.01495
Ni8 -0.00314 0.00028 -0.00003
Fe1 0.01006 -0.00115 -0.00161
Fe2 0.00037 -0.00021 0.00028
Fe3 0.00002 0.00010 -0.00012
Fe4 -0.00045 0.00050 -0.00014
Fe5 0.00294 -0.00073 0.00104
Fe6 -0.00057 0.00152 -0.00176
Fe7 0.04089 -0.02280 0.03480
Fe8 0.00030 -0.00033 0.00079
Fe9 0.00129 -0.00163 -0.00245
Fe10 -0.00035 0.00007 0.00041
O1 -0.16040 -0.00480 0.00275
O2 -0.00890 0.00094 -0.00452
O3 0.00762 0.02314 0.00787
O4 0.00081 0.01088 0.01154

O1 moved by -0.01500 0.00005 0.00004; energy -116547.075966
F1 0.00009 -0.00037 0.00072
F2 -0.00030 -0.00016 0.00031
F3 -0.00296 0.00616 0.01099
F4 -0.00265 -0.00376 0.00296
F5 0.00051 0.00014 0.00054
F6 0.00003 0.00004 0.00021
F7 0.00141 0.00195 0.00004
F8 0.00390 -0.00053 0.00098
F9 0.00034 -0.00005 -0.00001
F10 0.00011 0.00010 -0.00003
F11 0.00010 -0.00023 0.00000
F12 -0.00160 0.01276 0.00330
F13 0.00012 0.00040 0.00065
F14 -0.00002 0.00041 0.00022
F15 -0.00005 -0.00082 0.00069
F16 0.00002 0.00014 0.00054
F17 -0.00388 -0.00085 0.00050
F18 -0.00063 0.00853 0.00985
F19 0.00000 -0.00012 0.00027
F20 0.00024 -0.00012 0.00048
F21 0.00007 -0.00015 0.00023
F22 -0.00332 -0.00054 -0.00353
F23 0.00003 -0.00024 -0.00003
F24 -0.00006 -0.00056 0.00028
F25 -0.00037 -0.00043 -0.00015
F26 -0.03663 0.00209 -0.00495
F27 -0.00087 0.00033 -0.00010
F28 -0.00019 -0.00019 0.00016
Ni1 0.00473 0.00252 -0.00069
Ni2 -0.01249 -0.00413 -0.00572
Ni3 -0.00003 0.00012 -0.00042
Ni4 -0.02708 -0.00751 0.01952
Ni5 -0.00015 -0.00017 -0.00012
Ni6 0.00027 -0.00015 -0.00037
Ni7 -0.02112 -0.00555 0.01013
Ni8 0.00256 0.00043 -0.00130
Fe1 -0.00942 0.00144 -0.00133
Fe2 -0.00003 -0.00006 -0.00036
Fe3 -0.00007 0.00014 -0.00083
Fe4 -0.00053 0.00075 -0.00096
Fe5 -0.00293 -0.00286 0.00008
Fe6 0.00021 -0.00199 0.00105
Fe7 -0.04383 0.02250 -0.04076
Fe8 0.00020 -0.00016 -0.00006
Fe9 0.00362 0.00283 -0.00083
Fe10 -0.00024 0.00000 -0.00030
O1 0.16168 0.00260 0.00426
O2 0.00494 -0.00337 0.00537
O3 -0.00860 -0.02255 -0.00302
O4 -0.00515 -0.00872 -0.00854

O1 moved by -0.00649 0.01352 -0.00001; energy -116547.075990
F1 0.00056 -0.00003 0.00098
F2 -0.00025 -0.00014 0.00021
F3 -0.00718 -0.00179 0.01011
F4 0.00334 -0.00050 -0.00075
F5 0.00054 0.00009 0.00045
F6 -0.00001 0.00006 0.00010
F7 0.00086 0.00197 0.00051
F8 -0.00044 0.00472 -0.00604
F9 0.00037 -0.00042 -0.00016
F10 0.00015 0.00008 -0.00013
F11 0.00003 -0.00027 -0.00011
F12 -0.01477 0.02867 -0.00247
F13 -0.00012 0.00101 0.00011
F14 -0.00004 0.00039 0.00011
F15 -0.00037 -0.00117 0.00037
F16 0.00007 0.00010 0.00043
F17 -0.00045 0.00488 0.00040
F18 -0.01054 -0.00445 0.01290
F19 0.00005 -0.00012 0.00010
F20 0.00019 -0.00010 0.00038
F21 0.00067 -0.00038 -0.00056
F22 0.00178 -0.00171 0.00255
F23 0.00017 0.00015 -0.00012
F24 -0.00002 -0.00059 0.00017
F25 -0.00039 -0.00033 -0.00027
F26 -0.01319 -0.00356 0.00222
F27 -0.00083 -0.00003 0.00021
F28 -0.00019 -0.00015 0.00006
Ni1 0.00140 -0.00299 -0.00122
Ni2 -0.00518 0.03204 0.01542
Ni3 -0.00006 0.00013 -0.00020
Ni4 -0.00520 0.00946 -0.00114
Ni5 -0.00012 -0.00020 0.00009
Ni6 0.00010 0.00013 -0.00017
Ni7 0.00011 0.01295 -0.00395
Ni8 0.00182 -0.00324 -0.00182
Fe1 -0.00414 0.01707 0.00834
Fe2 0.00006 -0.00019 -0.00027
Fe3 -0.00004 0.00013 -0.00062
Fe4 -0.00045 0.00051 -0.00073
Fe5 -0.00025 0.00170 0.00123
Fe6 0.00087 0.00076 0.00192
Fe7 -0.04315 0.03050 -0.04523
Fe8 0.00014 -0.00006 0.00026
Fe9 0.00102 -0.00199 -0.00187
Fe10 -0.00028 0.00003 -0.00007
O1 0.06741 -0.14352 0.01456
O2 0.00494 0.00467 -0.00892
O3 0.01756 0.01993 -0.00404
O4 0.00338 -0.00415 0.00664

O1 moved by 0.00649 -0.01352 0.00001; energy -116547.075990
F1 0.00050 -0.00072 0.00066
F2 -0.00021 -0.00021 0.00006
F3 0.00847 -0.00058 -0.01073
F4 -0.00383 0.00105 0.00045
F5 0.00056 0.00011 0.00029
F6 -0.00005 0.00009 -0.00001
F7 0.00083 0.00173 0.00026
F8 0.00101 -0.00413 0.00621
F9 0.00003 0.00014 0.00014
F10 0.00019 0.00005 -0.00025
F11 0.00003 -0.00019 -0.00021
F12 0.01414 -0.02992 0.00485
F13 -0.00003 -0.00054 0.00016
F14 -0.00008 0.00046 0.00000
F15 -0.00042 -0.00034 0.00037
F16 0.00008 0.00010 0.00032
F17 0.00152 -0.00472 0.00119
F18 0.01055 0.00440 -0.01234
F19 0.00007 -0.00016 0.00002
F20 0.00015 -0.00007 0.00025
F21 -0.00009 0.00038 0.00049
F22 -0.00258 0.00116 -0.00231
F23 0.00014 -0.00037 0.00011
F24 0.00003 -0.00062 0.00004
F25 -0.00047 -0.00039 -0.00037
F26 0.01335 0.00587 -0.00242
F27 -0.00014 0.00082 -0.00061
F28 -0.00026 -0.00016 -0.00005
Ni1 -0.00170 0.00525 -0.00135
Ni2 0.00732 -0.03471 -0.02172
Ni3 -0.00007 0.00014 0.00002
Ni4 0.00499 -0.01014 0.00063
Ni5 -0.00012 -0.00019 0.00032
Ni6 0.00040 -0.00017 0.00013
Ni7 0.00020 -0.01255 0.00129
Ni8 -0.00229 0.00395 0.00042
Fe1 0.00512 -0.01554 -0.01027
Fe2 0.00028 -0.00008 0.00020
Fe3 -0.00001 0.00010 -0.00033
Fe4 -0.00053 0.00073 -0.00038
Fe5 0.00031 -0.00530 -0.00012
Fe6 -0.00130 -0.00125 -0.00258
Fe7 0.03935 -0.03151 0.03897
Fe8 0.00035 -0.00042 0.00047
Fe9 0.00388 0.00318 -0.00138
Fe10 -0.00031 0.00004 0.00019
O1 -0.06446 0.14494 -0.00593
O2 -0.00867 -0.00706 0.00960
O3 -0.01850 -0.01919 0.00871
O4 -0.00776 0.00658 -0.00350

O1 moved by -0.00111 -0.00084 0.01493; energy -116547.075726
F1 0.00175 -0.00121 0.00424
F2 -0.00139 0.00054 0.00328
F3 -0.00774 0.00488 0.00790
F4 -0.00194 -0.00404 -0.00474
F5 -0.00059 0.00087 0.00362
F6 0.00108 -0.00058 0.00311
F7 -0.00068 0.00280 0.00335
F8 0.00212 -0.00592 0.00663
F9 -0.00064 0.00047 0.00309
F10 -0.00092 0.00074 0.00289
F11 0.00124 -0.00093 0.00301
F12 -0.00553 -0.00116 -0.01391
F13 0.00161 0.00028 0.00358
F14 0.00107 -0.00031 0.00324
F15 0.00087 -0.00163 0.00346
F16 -0.00099 0.00080 0.00346
F17 0.00019 -0.00087 -0.00386
F18 -0.01590 0.00775 0.01840
F19 -0.00103 0.00051 0.00321
F20 0.00134 -0.00085 0.00347
F21 -0.00106 0.00127 0.00308
F22 0.00318 0.00075 0.00235
F23 -0.00120 0.00070 0.00309
F24 -0.00113 0.00016 0.00326
F25 0.00064 -0.00107 0.00273
F26 -0.00656 0.00723 -0.01716
F27 0.00015 -0.00106 0.00298
F28 0.00094 -0.00084 0.00320
Ni1 0.00168 0.00051 0.01420
Ni2 0.00032 0.01963 0.03722
Ni3 0.00039 -0.00014 -0.00613
Ni4 -0.01436 -0.00796 0.04110
Ni5 -0.00059 0.00007 -0.00582
Ni6 0.00065 -0.00027 -0.00593
Ni7 -0.01414 -0.00568 0.03424
Ni8 0.00316 -0.00082 -0.00670
Fe1 -0.00049 0.00036 0.02376
Fe2 -0.00077 0.00022 -0.00665
Fe3 -0.00094 0.00067 -0.00691
Fe4 0.00025 0.00009 -0.00680
Fe5 0.00068 -0.00321 -0.00684
Fe6 -0.00225 0.00002 -0.00453
Fe7 0.03747 -0.02723 0.05985
Fe8 -0.00039 0.00035 -0.00611
Fe9 0.00384 -0.00040 -0.00671
Fe10 0.00058 -0.00056 -0.00641
O1 0.01289 0.01980 -0.19424
O2 -0.00837 -0.01383 0.01147
O3 0.00582 -0.00371 -0.02392
O4 0.00565 0.01287 0.01088

O1 moved by 0.00111 0.00084 -0.01493; energy -116547.075660
F1 -0.00069 0.00047 -0.00258
F2 0.00091 -0.00089 -0.00300
F3 0.00923 -0.00755 -0.00869
F4 0.00134 0.00453 0.00435
F5 0.00168 -0.00066 -0.00287
F6 -0.00113 0.00072 -0.00301
F7 0.00238 0.00090 -0.00256
F8 -0.00149 0.00637 -0.00639
F9 0.00104 -0.00075 -0.00310
F10 0.00126 -0.00060 -0.00326
F11 -0.00118 0.00047 -0.00331
F12 0.00483 -0.00031 0.01638
F13 -0.00173 0.00020 -0.00329
F14 -0.00120 0.00117 -0.00312
F15 -0.00167 0.00012 -0.00270
F16 0.00114 -0.00061 -0.00269
F17 0.00096 0.00104 0.00562
F18 0.01557 -0.00733 -0.01752
F19 0.00114 -0.00079 -0.00306
F20 -0.00098 0.00068 -0.00283
F21 0.00165 -0.00126 -0.00312
F22 -0.00387 -0.00126 -0.00208
F23 0.00151 -0.00091 -0.00310
F24 0.00113 -0.00137 -0.00305
F25 -0.00149 0.00035 -0.00335
F26 0.00672 -0.00487 0.01691
F27 -0.00111 0.00183 -0.00337
F28 -0.00141 0.00053 -0.00318
Ni1 -0.00187 0.00177 -0.01695
Ni2 0.00215 -0.01995 -0.04164
Ni3 -0.00051 0.00041 0.00592
Ni4 0.01183 0.00565 -0.03952
Ni5 0.00034 -0.00045 0.00621
Ni6 -0.00014 0.00021 0.00586
Ni7 0.01628 0.00700 -0.03789
Ni8 -0.00363 0.00151 0.00529
Fe1 0.00130 0.00062 -0.02617
Fe2 0.00110 -0.00048 0.00655
Fe3 0.00089 -0.00043 0.00593
Fe4 -0.00122 0.00115 0.00566
Fe5 -0.00066 -0.00037 0.00794
Fe6 0.00179 -0.00047 0.00389
Fe7 -0.04188 0.02715 -0.06528
Fe8 0.00088 -0.00084 0.00681
Fe9 0.00102 0.00160 0.00340
Fe10 -0.00117 0.00063 0.00649
O1 -0.00888 -0.02023 0.19975
O2 0.00466 0.01172 -0.01092
O3 -0.00665 0.00439 0.02849
O4 -0.01018 -0.01077 -0.00793

O2 moved by 0.01500 -0.00005 -0.00004; energy -116547.076039
F1 -0.00013 0.00109 -0.00089
F2 -0.00052 -0.00023 0.00020
F3 0.00173 -0.01516 -0.00179
F4 -0.00085 0.00047 0.00047
F5 0.00059 0.00008 0.00025
F6 -0.00004 0.00008 -0.00004
F7 0.00009 0.00398 -0.00149
F8 0.00080 0.00039 -0.00001
F9 0.00021 -0.00016 -0.00009
F10 0.00018 0.00004 -0.00030
F11 -0.00012 -0.00049 -0.00061
F12 0.00058 -0.00716 -0.00577
F13 -0.00011 0.00021 0.00004
F14 -0.00010 0.00047 -0.00004
F15 0.00363 -0.00114 0.00576
F16 0.00023 0.00023 0.00041
F17 0.03747 -0.00085 0.00602
F18 0.00042 0.00064 -0.00028
F19 0.00009 -0.00016 0.00001
F20 0.00014 -0.00006 0.00022
F21 0.00175 -0.00763 -0.01050
F22 -0.00048 -0.00037 0.00009
F23 0.00022 -0.00013 -0.00015
F24 0.00003 -0.00060 0.00001
F25 0.00012 -0.00029 -0.00034
F26 0.00346 -0.00060 0.00228
F27 -0.00048 0.00044 -0.00031
F28 -0.00030 -0.00013 -0.00010
Ni1 0.01128 0.00314 0.00017
Ni2 -0.00285 -0.00027 -0.00288
Ni3 -0.00007 0.00014 0.00009
Ni4 -0.00234 -0.00242 -0.00113
Ni5 -0.00009 -0.00024 0.00047
Ni6 -0.00324 -0.00021 0.00051
Ni7 0.03785 -0.01560 0.02394
Ni8 -0.00049 0.00041 -0.00040
Fe1 0.00374 0.00094 -0.00120
Fe2 0.00020 -0.00014 0.00016
Fe3 0.00019 0.00003 -0.00028
Fe4 -0.00065 0.00281 -0.00156
Fe5 0.01144 0.00532 0.00537
Fe6 -0.00004 -0.00023 -0.00011
Fe7 0.02858 0.01731 -0.02063
Fe8 0.00026 -0.00027 0.00056
Fe9 0.01607 0.00147 -0.01087
Fe10 -0.00032 0.00005 0.00026
O1 -0.00664 0.00428 -0.00482
O2 -0.15023 -0.02252 0.00297
O3 0.00112 0.00832 0.01096
O4 0.00765 0.02475 0.00531

O2 moved by -0.01500 0.00005 0.00004; energy -116547.076099
F1 0.00122 -0.00184 0.00257
F2 0.00003 -0.00014 0.00006
F3 -0.00056 0.01272 0.00128
F4 0.00030 0.00027 -0.00064
F5 0.00051 0.00013 0.00046
F6 -0.00001 0.00006 0.00014
F7 0.00162 -0.00027 0.00221
F8 -0.00019 0.00018 0.00013
F9 0.00018 -0.00013 0.00010
F10 0.00016 0.00010 -0.00009
F11 0.00019 0.00003 0.00031
F12 -0.00120 0.00575 0.00836
F13 0.00001 0.00025 0.00024
F14 -0.00003 0.00042 0.00015
F15 -0.00441 -0.00040 -0.00507
F16 -0.00008 -0.00005 0.00034
F17 -0.03593 0.00115 -0.00424
F18 -0.00023 -0.00031 0.00056
F19 0.00002 -0.00013 0.00019
F20 0.00021 -0.00010 0.00041
F21 -0.00127 0.00752 0.01029
F22 -0.00021 -0.00013 0.00013
F23 0.00011 -0.00008 0.00006
F24 -0.00003 -0.00061 0.00020
F25 -0.00097 -0.00044 -0.00031
F26 -0.00331 0.00283 -0.00244
F27 -0.00047 0.00032 -0.00010
F28 -0.00022 -0.00018 0.00010
Ni1 -0.01149 -0.00129 -0.00305
Ni2 0.00547 0.00096 -0.00120
Ni3 -0.00004 0.00012 -0.00029
Ni4 0.00189 0.00150 0.00098
Ni5 -0.00016 -0.00015 -0.00005
Ni6 0.00376 0.00017 -0.00057
Ni7 -0.03565 0.01481 -0.02457
Ni8 -0.00007 0.00032 -0.00092
Fe1 -0.00312 -0.00054 -0.00161
Fe2 0.00014 -0.00012 -0.00025
Fe3 -0.00024 0.00020 -0.00068
Fe4 -0.00035 -0.00157 0.00047
Fe5 -0.01122 -0.00860 -0.00394
Fe6 -0.00035 -0.00025 -0.00058
Fe7 -0.03233 -0.02092 0.01919
Fe8 0.00023 -0.00022 0.00016
Fe9 -0.01045 0.00044 0.00681
Fe10 -0.00026 0.00001 -0.00015
O1 0.00718 -0.00421 0.00879
O2 0.14584 0.02261 -0.00561
O3 -0.00218 -0.00774 -0.00610
O4 -0.01205 -0.02242 -0.00225

O2 moved by -0.00649 0.01352 -0.00001; energy -116547.075942
F1 -0.00049 0.00205 -0.00222
F2 -0.00018 -0.00032 0.00012
F3 -0.01519 0.03069 -0.00651
F4 -0.00011 0.00081 0.00021
F5 0.00049 0.00014 0.00051
F6 0.00002 0.00004 0.00018
F7 0.00247 0.00401 0.00204
F8 0.00018 0.00074 0.00014
F9 0.00013 -0.00010 0.00015
F10 0.00013 0.00007 -0.00004
F11 0.00007 0.00015 -0.00006
F12 -0.00726 -0.00172 0.00958
F13 -0.00002 0.00017 0.00027
F14 -0.00001 0.00041 0.00020
F15 0.00085 -0.00154 0.00179
F16 0.00005 0.00026 0.00037
F17 -0.01360 -0.00445 0.00146
F18 0.00036 -0.00045 -0.00009
F19 0.00001 -0.00011 0.00024
F20 0.00022 -0.00010 0.00045
F21 -0.00741 -0.00363 0.00963
F22 -0.00035 -0.00054 0.00036
F23 0.00012 -0.00008 0.00012
F24 -0.00003 -0.00056 0.00025
F25 -0.00065 -0.00064 0.00014
F26 -0.00242 0.00522 -0.00222
F27 -0.00040 0.00037 -0.00005
F28 -0.00020 -0.00019 0.00015
Ni1 -0.00359 0.03633 0.01657
Ni2 0.00217 -0.00330 -0.00114
Ni3 -0.00003 0.00012 -0.00038
Ni4 -0.00135 -0.00253 0.00086
Ni5 -0.00025 -0.00005 -0.00008
Ni6 0.00174 -0.00267 -0.00097
Ni7 -0.03020 0.02993 -0.02743
Ni8 -0.00038 0.00042 -0.00104
Fe1 -0.00034 0.00360 -0.00229
Fe2 0.00014 -0.00011 -0.00034
Fe3 -0.00014 0.00011 -0.00074
Fe4 0.00085 0.00092 0.00061
Fe5 -0.00066 0.03270 0.03184
Fe6 -0.00006 -0.00034 -0.00071
Fe7 0.00991 0.00852 -0.00875
Fe8 0.00021 -0.00023 0.00006
Fe9 -0.00092 0.01030 -0.00343
Fe10 -0.00025 0.00000 -0.00025
O1 0.00514 0.00501 -0.00608
O2 0.04025 -0.16325 -0.01869
O3 0.00527 -0.00579 0.00753
O4 0.01568 0.01968 -0.00237

O2 moved by 0.00649 -0.01352 0.00001; energy -116547.075945
F1 0.00157 -0.00279 0.00384
F2 -0.00030 -0.00005 0.00014
F3 0.01655 -0.03359 0.00613
F4 -0.00043 -0.00009 -0.00038
F5 0.00060 0.00007 0.00021
F6 -0.00007 0.00011 -0.00009
F7 -0.00081 -0.00046 -0.00132
F8 0.00042 -0.00016 -0.00002
F9 0.00026 -0.00018 -0.00015
F10 0.00021 0.00006 -0.00034
F11 -0.00001 -0.00061 -0.00025
F12 0.00646 0.00010 -0.00696
F13 -0.00010 0.00029 0.00001
F14 -0.00011 0.00047 -0.00009
F15 -0.00157 -0.00001 -0.00096
F16 0.00010 -0.00006 0.00038
F17 0.01473 0.00464 0.00024
F18 -0.00017 0.00076 0.00038
F19 0.00010 -0.00017 -0.00007
F20 0.00013 -0.00006 0.00018
F21 0.00794 0.00376 -0.00969
F22 -0.00035 0.00003 -0.00014
F23 0.00020 -0.00013 -0.00017
F24 0.00003 -0.00065 -0.00004
F25 -0.00021 -0.00009 -0.00078
F26 0.00268 -0.00284 0.00211
F27 -0.00055 0.00040 -0.00036
F28 -0.00029 -0.00012 -0.00014
Ni1 0.00365 -0.03067 -0.01694
Ni2 0.00055 0.00419 -0.00292
Ni3 -0.00008 0.00015 0.00019
Ni4 0.00090 0.00165 -0.00103
Ni5 0.00001 -0.00033 0.00049
Ni6 -0.00123 0.00258 0.00089
Ni7 0.03277 -0.03054 0.02698
Ni8 -0.00018 0.00030 -0.00029
Fe1 0.00097 -0.00320 -0.00053
Fe2 0.00020 -0.00016 0.00026
Fe3 0.00009 0.00012 -0.00022
Fe4 -0.00186 0.00039 -0.00167
Fe5 -0.00012 -0.03824 -0.03277
Fe6 -0.00033 -0.00014 0.00003
Fe7 -0.01105 -0.00998 0.00498
Fe8 0.00028 -0.00026 0.00067
Fe9 0.00579 -0.00915 0.00018
Fe10 -0.00034 0.00007 0.00035
O1 -0.00473 -0.00490 0.01010
O2 -0.04607 0.16072 0.01697
O3 -0.00628 0.00621 -0.00281
O4 -0.01998 -0.01739 0.00538

O2 moved by -0.00111 -0.00084 0.01493; energy -116547.075766
F1 0.00117 -0.00376 0.00316
F2 -0.00117 0.00027 0.00306
F3 -0.00622 0.00056 -0.01579
F4 -0.00194 0.00099 0.00291
F5 -0.00056 0.00083 0.00349
F6 0.00105 -0.00057 0.00302
F7 0.00080 0.00130 -0.00239
F8 0.00165 -0.00063 0.00359
F9 -0.00093 0.00059 0.00313
F10 -0.00089 0.00071 0.00280
F11 0.00153 -0.00025 0.00290
F12 -0.00644 0.00424 0.00709
F13 0.00109 -0.00046 0.00324
F14 0.00104 -0.00027 0.00316
F15 0.00515 -0.00068 0.00597
F16 -0.00114 0.00098 0.00332
F17 -0.00356 0.00480 -0.01354
F18 -0.00115 0.00132 0.00315
F19 -0.00099 0.00050 0.00316
F20 0.00130 -0.00082 0.00337
F21 -0.01227 0.00846 0.01688
F22 0.00064 -0.00087 0.00286
F23 -0.00088 0.00054 0.00303
F24 -0.00109 0.00015 0.00316
F25 0.00024 -0.00172 0.00279
F26 0.00174 0.00073 -0.00340
F27 0.00063 -0.00033 0.00287
F28 0.00087 -0.00083 0.00310
Ni1 -0.00089 0.01964 0.03382
Ni2 0.00305 -0.00057 0.01171
Ni3 0.00038 -0.00013 -0.00596
Ni4 0.00135 -0.00102 -0.00502
Ni5 -0.00059 0.00016 -0.00567
Ni6 0.00227 -0.00230 -0.00565
Ni7 0.02882 -0.02021 0.05162
Ni8 0.00017 0.00025 -0.00645
Fe1 0.00063 -0.00002 -0.00780
Fe2 -0.00059 0.00027 -0.00636
Fe3 -0.00093 0.00056 -0.00671
Fe4 -0.00104 0.00198 -0.00496
Fe5 0.00101 0.02169 0.04676
Fe6 0.00054 -0.00085 -0.00645
Fe7 -0.02518 -0.01650 0.02664
Fe8 -0.00047 0.00024 -0.00596
Fe9 -0.00251 -0.00105 0.02899
Fe10 0.00057 -0.00055 -0.00621
O1 -0.00430 -0.01346 0.01342
O2 0.01316 -0.00550 -0.18931
O3 0.00705 0.00921 0.01179
O4 -0.00215 -0.00761 -0.02234

O2 moved by 0.00111 0.00084 -0.01493; energy -116547.075753
F1 -0.00012 0.00308 -0.00151
F2 0.00069 -0.00063 -0.00282
F3 0.00743 -0.00298 0.01526
F4 0.00138 -0.00026 -0.00311
F5 0.00168 -0.00063 -0.00279
F6 -0.00110 0.00071 -0.00294
F7 0.00085 0.00237 0.00331
F8 -0.00104 0.00119 -0.00349
F9 0.00133 -0.00088 -0.00314
F10 0.00124 -0.00058 -0.00320
F11 -0.00148 -0.00022 -0.00322
F12 0.00551 -0.00562 -0.00442
F13 -0.00121 0.00093 -0.00297
F14 -0.00118 0.00115 -0.00305
F15 -0.00603 -0.00086 -0.00531
F16 0.00130 -0.00079 -0.00258
F17 0.00460 -0.00465 0.01525
F18 0.00134 -0.00098 -0.00288
F19 0.00110 -0.00079 -0.00299
F20 -0.00096 0.00065 -0.00277
F21 0.01318 -0.00878 -0.01739
F22 -0.00134 0.00037 -0.00266
F23 0.00121 -0.00076 -0.00312
F24 0.00110 -0.00136 -0.00297
F25 -0.00109 0.00102 -0.00346
F26 -0.00159 0.00168 0.00301
F27 -0.00158 0.00110 -0.00330
F28 -0.00138 0.00052 -0.00311
Ni1 0.00089 -0.01633 -0.03602
Ni2 -0.00047 0.00144 -0.01559
Ni3 -0.00049 0.00040 0.00579
Ni4 -0.00173 0.00009 0.00489
Ni5 0.00035 -0.00054 0.00612
Ni6 -0.00180 0.00229 0.00563
Ni7 -0.02578 0.01921 -0.05231
Ni8 -0.00073 0.00048 0.00516
Fe1 0.00000 0.00040 0.00502
Fe2 0.00094 -0.00054 0.00630
Fe3 0.00089 -0.00032 0.00579
Fe4 0.00009 -0.00076 0.00384
Fe5 -0.00147 -0.02724 -0.04673
Fe6 -0.00094 0.00038 0.00581
Fe7 0.02220 0.01373 -0.02976
Fe8 0.00096 -0.00073 0.00671
Fe9 0.00856 0.00325 -0.03331
Fe10 -0.00115 0.00062 0.00635
O1 0.00476 0.01321 -0.00920
O2 -0.01872 0.00561 0.18911
O3 -0.00786 -0.00854 -0.00682
O4 -0.00231 0.00995 0.02557

O3 moved by 0.01500 -0.00005 -0.00004; energy -116547.075985
F1 0.00020 -0.00043 0.00045
F2 -0.00017 -0.00024 -0.00009
F3 0.00456 -0.00097 0.00169
F4 0.00027 -0.01058 -0.01166
F5 0.00064 0.00009 0.00014
F6 -0.00010 0.00012 -0.00015
F7 0.00108 0.00214 0.00022
F8 0.00438 0.00169 0.00594
F9 0.00045 -0.00015 -0.00007
F10 0.00024 0.00002 -0.00039
F11 -0.00004 -0.00017 -0.00036
F12 0.03610 -0.00286 0.00841
F13 0.00029 0.00057 0.00003
F14 -0.00015 0.00050 -0.00014
F15 -0.00010 -0.00068 0.00028
F16 0.00014 0.00006 0.00018
F17 0.00445 -0.00746 -0.00898
F18 -0.00085 0.00203 -0.00066
F19 0.00009 -0.00022 -0.00009
F20 0.00010 -0.00004 0.00011
F21 -0.00036 -0.00021 0.00015
F22 -0.00328 0.00115 -0.00281
F23 -0.00004 -0.00014 -0.00025
F24 0.00008 -0.00066 -0.00010
F25 -0.00050 -0.00034 -0.00051
F26 0.00176 -0.01257 -0.00123
F27 -0.00087 -0.00002 -0.00092
F28 -0.00033 -0.00011 -0.00019
Ni1 0.04246 -0.01755 0.02676
Ni2 0.02767 0.00642 -0.01848
Ni3 -0.00008 0.00015 0.00029
Ni4 0.01124 -0.00235 -0.00089
Ni5 -0.00009 -0.00020 0.00060
Ni6 0.00030 -0.00009 0.00046
Ni7 0.01018 0.00585 0.00007
Ni8 0.00038 0.00213 -0.00222
Fe1 0.02592 0.00870 -0.02171
Fe2 0.00017 -0.00025 0.00027
Fe3 0.00003 0.00008 -0.00006
Fe4 -0.00058 0.00070 -0.00011
Fe5 -0.00114 -0.00364 0.00007
Fe6 -0.00403 0.00020 0.00167
Fe7 -0.00526 -0.00142 -0.00428
Fe8 0.00056 -0.00032 0.00086
Fe9 0.00527 0.00143 -0.00053
Fe10 -0.00036 0.00007 0.00047
O1 0.00838 0.02393 0.01034
O2 -0.00023 0.00601 0.00831
O3 -0.15832 -0.00462 0.01241
O4 -0.01052 0.00426 -0.00336

O3 moved by -0.01500 0.00005 0.00004; energy -116547.075996
F1 0.00085 -0.00030 0.00121
F2 -0.00031 -0.00012 0.00034
F3 -0.00331 -0.00140 -0.00228
F4 -0.00073 0.01128 0.01148
F5 0.00047 0.00011 0.00058
F6 0.00005 0.00003 0.00024
F7 0.00064 0.00155 0.00056
F8 -0.00376 -0.00108 -0.00575
F9 -0.00004 -0.00014 0.00008
F10 0.00010 0.00012 0.00000
F11 0.00010 -0.00029 0.00006
F12 -0.03718 0.00132 -0.00605
F13 -0.00040 -0.00010 0.00026
F14 0.00002 0.00038 0.00026
F15 -0.00071 -0.00083 0.00046
F16 0.00001 0.00013 0.00058
F17 -0.00339 0.00751 0.01052
F18 0.00087 -0.00189 0.00106
F19 0.00002 -0.00007 0.00027
F20 0.00025 -0.00013 0.00052
F21 0.00095 0.00021 -0.00020
F22 0.00237 -0.00160 0.00290
F23 0.00036 -0.00008 0.00018
F24 -0.00007 -0.00056 0.00031
F25 -0.00035 -0.00038 -0.00014
F26 -0.00158 0.01492 0.00100
F27 -0.00009 0.00079 0.00052
F28 -0.00017 -0.00020 0.00020
Ni1 -0.04447 0.02124 -0.03190
Ni2 -0.02251 -0.00399 0.01249
Ni3 -0.00003 0.00011 -0.00048
Ni4 -0.01168 0.00129 0.00052
Ni5 -0.00015 -0.00018 -0.00018
Ni6 0.00021 0.00004 -0.00051
Ni7 -0.00957 -0.00488 -0.00268
Ni8 -0.00083 -0.00140 0.00082
Fe1 -0.02654 -0.00956 0.02068
Fe2 0.00017 -0.00001 -0.00036
Fe3 -0.00008 0.00016 -0.00089
Fe4 -0.00040 0.00054 -0.00100
Fe5 0.00115 0.00007 0.00107
Fe6 0.00360 -0.00073 -0.00233
Fe7 0.00366 -0.00034 0.00090
Fe8 -0.00006 -0.00017 -0.00014
Fe9 -0.00037 -0.00025 -0.00275
Fe10 -0.00023 0.00000 -0.00036
O1 -0.00786 -0.02380 -0.00626
O2 -0.00352 -0.00842 -0.00757
O3 0.15853 0.00319 -0.00483
O4 0.00600 -0.00207 0.00653

O3 moved by -0.00649 0.01352 -0.00001; energy -116547.075994
F1 0.00051 -0.00054 0.00091
F2 -0.00028 -0.00014 0.00037
F3 -0.00167 0.00263 -0.00228
F4 -0.00766 -0.00203 0.00880
F5 0.00049 0.00016 0.00060
F6 0.00005 0.00003 0.00025
F7 0.00105 0.00126 -0.00007
F8 0.00246 -0.00270 0.00140
F9 0.00028 0.00009 0.00006
F10 0.00009 0.00011 0.00002
F11 0.00014 -0.00023 0.00005
F12 -0.01339 -0.00491 0.00231
F13 -0.00016 -0.00003 0.00074
F14 0.00001 0.00036 0.00027
F15 -0.00035 -0.00055 0.00070
F16 -0.00001 0.00016 0.00059
F17 -0.00803 0.00014 0.01089
F18 0.00175 0.00115 0.00281
F19 -0.00002 -0.00010 0.00025
F20 0.00025 -0.00013 0.00053
F21 0.00038 0.00029 0.00042
F22 -0.00194 0.00325 -0.00536
F23 0.00014 -0.00037 0.00010
F24 -0.00007 -0.00055 0.00032
F25 -0.00037 -0.00044 -0.00009
F26 -0.01765 0.03442 -0.00606
F27 -0.00070 0.00078 -0.00006
F28 -0.00012 -0.00020 0.00022
Ni1 -0.03448 0.03408 -0.02971
Ni2 -0.00080 0.01228 -0.00331
Ni3 -0.00004 0.00012 -0.00050
Ni4 -0.00769 0.01870 0.01042
Ni5 -0.00015 -0.00017 -0.00021
Ni6 0.00032 -0.00021 -0.00053
Ni7 -0.00299 0.02629 0.01409
Ni8 0.00253 0.00130 0.00018
Fe1 -0.00337 0.01042 -0.00163
Fe2 -0.00006 0.00001 -0.00047
Fe3 -0.00008 0.00015 -0.00092
Fe4 -0.00053 0.00080 -0.00102
Fe5 -0.00130 -0.00419 0.00011
Fe6 0.00094 -0.00342 -0.00107
Fe7 -0.00042 -0.00514 -0.00058
Fe8 0.00015 -0.00019 -0.00019
Fe9 0.00180 0.00391 -0.00184
Fe10 -0.00023 -0.00001 -0.00039
O1 0.01735 0.01919 -0.00198
O2 0.00462 -0.00679 0.00541
O3 0.06532 -0.14485 0.00274
O4 0.00395 0.00583 -0.00735

O3 moved by 0.00649 -0.01352 0.00001; energy -116547.075985
F1 0.00055 -0.00021 0.00074
F2 -0.00018 -0.00021 -0.00010
F3 0.00279 -0.00519 0.00167
F4 0.00709 0.00256 -0.00892
F5 0.00061 0.00004 0.00014
F6 -0.00010 0.00012 -0.00016
F7 0.00064 0.00244 0.00083
F8 -0.00189 0.00322 -0.00135
F9 0.00012 -0.00038 -0.00007
F10 0.00025 0.00002 -0.00040
F11 -0.00007 -0.00022 -0.00037
F12 0.01272 0.00337 0.00016
F13 0.00001 0.00051 -0.00047
F14 -0.00013 0.00049 -0.00015
F15 -0.00045 -0.00098 0.00006
F16 0.00016 0.00003 0.00016
F17 0.00927 0.00013 -0.00937
F18 -0.00157 -0.00098 -0.00235
F19 0.00013 -0.00017 -0.00013
F20 0.00010 -0.00003 0.00009
F21 0.00021 -0.00028 -0.00048
F22 0.00112 -0.00382 0.00568
F23 0.00018 0.00014 -0.00010
F24 0.00008 -0.00066 -0.00012
F25 -0.00049 -0.00027 -0.00054
F26 0.01760 -0.03157 0.00572
F27 -0.00027 0.00002 -0.00033
F28 -0.00034 -0.00010 -0.00021
Ni1 0.03228 -0.03058 0.02467
Ni2 0.00295 -0.01163 -0.00048
Ni3 -0.00009 0.00015 0.00032
Ni4 0.00750 -0.01772 -0.00945
Ni5 -0.00009 -0.00022 0.00063
Ni6 0.00019 0.00016 0.00048
Ni7 0.00337 -0.02888 -0.01887
Ni8 -0.00302 -0.00062 -0.00158
Fe1 0.00444 -0.00981 -0.00150
Fe2 0.00040 -0.00028 0.00038
Fe3 0.00004 0.00009 -0.00003
Fe4 -0.00045 0.00045 -0.00010
Fe5 0.00130 0.00063 0.00101
Fe6 -0.00134 0.00295 0.00041
Fe7 -0.00128 0.00326 -0.00282
Fe8 0.00034 -0.00029 0.00091
Fe9 0.00310 -0.00271 -0.00145
Fe10 -0.00036 0.00008 0.00050
O1 -0.01690 -0.01905 0.00604
O2 -0.00840 0.00452 -0.00453
O3 -0.06386 0.14513 0.00541
O4 -0.00829 -0.00362 0.01041

O3 moved by -0.00111 -0.00084 0.01493; energy -116547.075785
F1 0.00162 -0.00092 0.00376
F2 -0.00141 0.00050 0.00320
F3 0.00186 -0.00154 -0.00445
F4 -0.01198 0.01282 0.01746
F5 -0.00058 0.00083 0.00352
F6 0.00105 -0.00057 0.00306
F7 -0.00052 0.00312 0.00370
F8 0.00521 0.00201 0.00422
F9 -0.00133 0.00072 0.00317
F10 -0.00090 0.00073 0.00282
F11 0.00120 -0.00093 0.00294
F12 -0.00867 0.00571 -0.01632
F13 0.00072 -0.00108 0.00311
F14 0.00105 -0.00026 0.00319
F15 0.00080 -0.00154 0.00375
F16 -0.00096 0.00079 0.00339
F17 -0.00849 0.00621 0.00961
F18 0.00088 0.00197 -0.00309
F19 -0.00099 0.00051 0.00323
F20 0.00132 -0.00083 0.00340
F21 -0.00096 0.00087 0.00296
F22 0.00232 -0.00705 0.00771
F23 -0.00060 0.00048 0.00299
F24 -0.00111 0.00015 0.00320
F25 0.00065 -0.00106 0.00267
F26 -0.00613 0.00172 -0.01619
F27 0.00121 0.00024 0.00303
F28 0.00085 -0.00083 0.00313
Ni1 0.02856 -0.01857 0.05106
Ni2 -0.01562 -0.00607 0.03420
Ni3 0.00039 -0.00014 -0.00602
Ni4 -0.00177 0.00351 0.03212
Ni5 -0.00059 0.00008 -0.00569
Ni6 0.00054 -0.00040 -0.00588
Ni7 -0.00166 0.01257 0.02942
Ni8 -0.00277 0.00079 -0.00530
Fe1 -0.01550 -0.00970 0.03844
Fe2 -0.00049 0.00032 -0.00640
Fe3 -0.00091 0.00066 -0.00677
Fe4 0.00040 0.00016 -0.00674
Fe5 0.00088 -0.00232 -0.00411
Fe6 0.00311 -0.00128 -0.00639
Fe7 0.00360 -0.00250 0.01380
Fe8 -0.00056 0.00019 -0.00600
Fe9 0.00216 -0.00040 -0.00852
Fe10 0.00058 -0.00056 -0.00629
O1 0.00370 -0.00800 -0.02455
O2 0.00599 0.00820 0.00968
O3 0.02083 0.01152 -0.18668
O4 -0.00700 -0.01081 0.01344

O3 moved by 0.00111 0.00084 -0.01493; energy -116547.075708
F1 -0.00057 0.00020 -0.00208
F2 0.00092 -0.00085 -0.00294
F3 -0.00057 -0.00097 0.00414
F4 0.01117 -0.01198 -0.01743
F5 0.00170 -0.00063 -0.00278
F6 -0.00110 0.00071 -0.00295
F7 0.00227 0.00057 -0.00289
F8 -0.00453 -0.00138 -0.00407
F9 0.00173 -0.00101 -0.00315
F10 0.00123 -0.00059 -0.00320
F11 -0.00113 0.00047 -0.00323
F12 0.00807 -0.00721 0.01880
F13 -0.00084 0.00154 -0.00282
F14 -0.00119 0.00112 -0.00305
F15 -0.00161 0.00004 -0.00300
F16 0.00111 -0.00061 -0.00262
F17 0.00991 -0.00627 -0.00820
F18 -0.00078 -0.00186 0.00337
F19 0.00109 -0.00080 -0.00304
F20 -0.00095 0.00066 -0.00278
F21 0.00157 -0.00085 -0.00300
F22 -0.00302 0.00635 -0.00728
F23 0.00092 -0.00069 -0.00303
F24 0.00110 -0.00135 -0.00299
F25 -0.00150 0.00033 -0.00331
F26 0.00631 0.00053 0.01599
F27 -0.00215 0.00054 -0.00342
F28 -0.00134 0.00054 -0.00310
Ni1 -0.03102 0.02224 -0.05569
Ni2 0.01969 0.00778 -0.03921
Ni3 -0.00050 0.00041 0.00581
Ni4 0.00154 -0.00329 -0.03156
Ni5 0.00034 -0.00046 0.00609
Ni6 -0.00002 0.00035 0.00580
Ni7 0.00222 -0.01283 -0.03263
Ni8 0.00223 -0.00008 0.00392
Fe1 0.01417 0.00873 -0.03982
Fe2 0.00083 -0.00059 0.00628
Fe3 0.00086 -0.00042 0.00580
Fe4 -0.00137 0.00108 0.00561
Fe5 -0.00092 -0.00126 0.00519
Fe6 -0.00352 0.00084 0.00574
Fe7 -0.00524 0.00069 -0.01742
Fe8 0.00105 -0.00067 0.00669
Fe9 0.00273 0.00159 0.00521
Fe10 -0.00117 0.00062 0.00637
O1 -0.00315 0.00820 0.02871
O2 -0.00996 -0.01074 -0.00904
O3 -0.01926 -0.01208 0.19280
O4 0.00263 0.01336 -0.01060

O4 moved by 0.01500 -0.00005 -0.00004; energy -116547.076052
F1 0.00462 -0.00085 0.00722
F2 -0.00013 0.00002 0.00031
F3 0.03185 -0.00139 0.00350
F4 -0.00003 0.00058 -0.00046
F5 0.00057 0.00009 0.00032
F6 -0.00004 0.00007 0.00002
F7 0.00371 -0.00515 -0.01081
F8 0.00011 0.00012 0.00002
F9 0.00023 -0.00016 -0.00004
F10 0.00018 0.00008 -0.00023
F11 0.00065 -0.00015 -0.00011
F12 0.00506 -0.00125 0.00320
F13 -0.00005 0.00028 0.00011
F14 -0.00008 0.00044 0.00002
F15 -0.00224 0.00063 -0.00142
F16 -0.00028 0.00008 0.00048
F17 0.00302 -0.01505 0.00038
F18 -0.00079 -0.00017 0.00058
F19 0.00007 -0.00015 0.00005
F20 0.00018 -0.00008 0.00028
F21 -0.00176 0.00223 -0.00068
F22 0.00004 -0.00019 0.00008
F23 0.00016 -0.00011 -0.00007
F24 -0.00001 -0.00062 0.00006
F25 -0.00066 -0.00080 -0.00071
F26 0.00120 -0.00504 -0.00791
F27 -0.00052 0.00036 -0.00023
F28 -0.00025 -0.00015 -0.00003
Ni1 0.03488 0.01331 -0.01984
Ni2 0.04693 -0.01819 0.03177
Ni3 -0.00007 0.00014 -0.00003
Ni4 0.00307 0.00031 0.00031
Ni5 0.00007 -0.00025 0.00024
Ni6 0.00062 0.00209 -0.00166
Ni7 -0.00302 -0.00022 -0.00140
Ni8 -0.00009 0.00031 -0.00055
Fe1 -0.00109 -0.00235 -0.00166
Fe2 0.00017 -0.00014 0.00002
Fe3 -0.00002 0.00002 -0.00026
Fe4 -0.00433 0.00083 0.00035
Fe5 0.00893 -0.00750 -0.00288
Fe6 -0.00039 -0.00022 -0.00016
Fe7 0.00181 0.01118 0.00461
Fe8 0.00026 -0.00024 0.00044
Fe9 0.01345 0.00636 0.00313
Fe10 -0.00031 0.00005 0.00013
O1 0.00315 0.00766 0.01057
O2 0.00798 0.02332 0.00266
O3 -0.00872 0.00314 -0.00294
O4 -0.14805 -0.01326 -0.01685

O4 moved by -0.01500 0.00005 0.00004; energy -116547.076119
F1 -0.00351 0.00006 -0.00562
F2 -0.00035 -0.00038 -0.00004
F3 -0.03026 -0.00097 -0.00387
F4 -0.00051 0.00014 0.00029
F5 0.00054 0.00011 0.00040
F6 -0.00001 0.00007 0.00007
F7 -0.00214 0.00864 0.01139
F8 0.00050 0.00045 0.00010
F9 0.00016 -0.00013 0.00004
F10 0.00016 0.00006 -0.00015
F11 -0.00058 -0.00031 -0.00020
F12 -0.00574 -0.00040 -0.00063
F13 -0.00008 0.00018 0.00017
F14 -0.00005 0.00043 0.00009
F15 0.00147 -0.00216 0.00218
F16 0.00043 0.00011 0.00027
F17 -0.00195 0.01524 0.00126
F18 0.00098 0.00050 -0.00029
F19 0.00005 -0.00014 0.00012
F20 0.00017 -0.00009 0.00035
F21 0.00230 -0.00227 0.00059
F22 -0.00074 -0.00031 0.00013
F23 0.00017 -0.00011 0.00002
F24 0.00001 -0.00059 0.00015
F25 -0.00019 0.00007 0.00006
F26 -0.00099 0.00751 0.00784
F27 -0.00044 0.00042 -0.00018
F28 -0.00023 -0.00016 0.00004
Ni1 -0.03816 -0.01278 0.01961
Ni2 -0.04230 0.01764 -0.03311
Ni3 -0.00004 0.00013 -0.00016
Ni4 -0.00350 -0.00122 -0.00048
Ni5 -0.00031 -0.00013 0.00017
Ni6 -0.00013 -0.00214 0.00161
Ni7 0.00370 0.00054 -0.00152
Ni8 -0.00046 0.00041 -0.00078
Fe1 0.00171 0.00274 -0.00116
Fe2 0.00017 -0.00012 -0.00011
Fe3 -0.00003 0.00021 -0.00069
Fe4 0.00334 0.00044 -0.00145
Fe5 -0.00824 0.00440 0.00362
Fe6 0.00000 -0.00026 -0.00053
Fe7 -0.00349 -0.01353 -0.00835
Fe8 0.00023 -0.00025 0.00029
Fe9 -0.00837 -0.00457 -0.00592
Fe10 -0.00028 0.00002 -0.00002
O1 -0.00277 -0.00757 -0.00651
O2 -0.01171 -0.02560 -0.00191
O3 0.00782 -0.00252 0.00765
O4 0.14365 0.01826 0.01512

O4 moved by -0.00649 0.01352 -0.00001; energy -116547.075932
F1 0.00219 -0.00191 0.00230
F2 -0.00029 -0.00005 0.00028
F3 -0.01161 -0.00578 0.00096
F4 -0.00026 -0.00042 -0.00027
F5 0.00045 0.00017 0.00065
F6 0.00006 0.00003 0.00032
F7 -0.00683 -0.00300 0.00821
F8 0.00034 -0.00002 0.00034
F9 0.00011 -0.00009 0.00029
F10 0.00009 0.00014 0.00009
F11 -0.00003 -0.00050 0.00050
F12 -0.00327 0.00095 -0.00095
F13 0.00006 0.00020 0.00043
F14 0.00004 0.00038 0.00034
F15 -0.00142 0.00124 -0.00276
F16 0.00006 0.00001 0.00060
F17 -0.01830 0.03498 -0.00723
F18 0.00017 0.00048 0.00061
F19 -0.00004 -0.00009 0.00038
F20 0.00028 -0.00016 0.00059
F21 0.00366 0.00344 0.00208
F22 -0.00041 0.00009 0.00024
F23 0.00006 -0.00004 0.00024
F24 -0.00010 -0.00056 0.00039
F25 -0.00042 -0.00012 -0.00009
F26 -0.00597 -0.00035 0.00750
F27 -0.00039 0.00028 0.00007
F28 -0.00015 -0.00022 0.00029
Ni1 -0.00235 0.01409 -0.00266
Ni2 -0.03247 0.03012 -0.02923
Ni3 -0.00001 0.00010 -0.00064
Ni4 -0.00104 0.00253 -0.00124
Ni5 -0.00022 -0.00019 -0.00029
Ni6 0.00171 0.00033 0.00064
Ni7 0.00189 -0.00407 0.00033
Ni8 -0.00012 0.00025 -0.00123
Fe1 -0.00105 -0.00185 -0.00111
Fe2 0.00010 -0.00010 -0.00063
Fe3 -0.00023 0.00031 -0.00110
Fe4 0.00111 -0.00152 -0.00187
Fe5 -0.00502 0.00681 0.00157
Fe6 -0.00021 -0.00019 -0.00097
Fe7 0.00420 0.03112 0.01776
Fe8 0.00019 -0.00019 -0.00022
Fe9 0.00196 0.04042 0.03541
Fe10 -0.00021 -0.00002 -0.00053
O1 0.00779 -0.00443 0.00957
O2 0.01511 0.01696 -0.00528
O3 0.00590 0.00517 -0.00568
O4 0.04490 -0.16475 -0.02908

O4 moved by 0.00649 -0.01352 0.00001; energy -116547.075866
F1 -0.00102 0.00115 -0.00048
F2 -0.00020 -0.00030 -0.00003
F3 0.01281 0.00329 -0.00145
F4 -0.00030 0.00114 0.00007
F5 0.00066 0.00003 0.00007
F6 -0.00011 0.00012 -0.00022
F7 0.00855 0.00675 -0.00749
F8 0.00028 0.00058 -0.00023
F9 0.00029 -0.00020 -0.00029
F10 0.00025 0.00000 -0.00048
F11 0.00009 0.00003 -0.00080
F12 0.00269 -0.00243 0.00346
F13 -0.00018 0.00026 -0.00016
F14 -0.00017 0.00051 -0.00022
F15 0.00065 -0.00277 0.00348
F16 0.00010 0.00018 0.00015
F17 0.01946 -0.03515 0.00898
F18 0.00002 -0.00015 -0.00033
F19 0.00015 -0.00020 -0.00019
F20 0.00008 -0.00001 0.00003
F21 -0.00303 -0.00360 -0.00217
F22 -0.00029 -0.00060 -0.00004
F23 0.00027 -0.00018 -0.00031
F24 0.00010 -0.00065 -0.00019
F25 -0.00042 -0.00061 -0.00057
F26 0.00605 0.00257 -0.00758
F27 -0.00055 0.00049 -0.00048
F28 -0.00035 -0.00009 -0.00028
Ni1 0.00259 -0.01160 -0.00026
Ni2 0.03695 -0.03005 0.02758
Ni3 -0.00010 0.00016 0.00045
Ni4 0.00060 -0.00343 0.00107
Ni5 -0.00002 -0.00020 0.00072
Ni6 -0.00123 -0.00031 -0.00067
Ni7 -0.00106 0.00458 -0.00324
Ni8 -0.00043 0.00047 -0.00009
Fe1 0.00168 0.00224 -0.00168
Fe2 0.00025 -0.00016 0.00055
Fe3 0.00019 -0.00007 0.00015
Fe4 -0.00211 0.00273 0.00074
Fe5 0.00508 -0.01033 -0.00050
Fe6 -0.00018 -0.00028 0.00030
Fe7 -0.00512 -0.03045 -0.01931
Fe8 0.00031 -0.00030 0.00094
Fe9 0.00204 -0.04114 -0.04111
Fe10 -0.00038 0.00009 0.00064
O1 -0.00729 0.00442 -0.00557
O2 -0.01896 -0.01936 0.00607
O3 -0.00695 -0.00458 0.01052
O4 -0.05172 0.16743 0.03043

O4 moved by -0.00111 -0.00084 0.01493; energy -116547.075738
F1 0.00749 -0.00091 0.00882
F2 -0.00156 0.00081 0.00317
F3 -0.00478 0.00450 -0.01552
F4 -0.00163 0.00144 0.00299
F5 -0.00058 0.00083 0.00354
F6 0.00105 -0.00056 0.00305
F7 -0.01259 0.00787 0.01677
F8 0.00137 -0.00033 0.00285
F9 -0.00095 0.00057 0.00316
F10 -0.00089 0.00074 0.00282
F11 0.00091 -0.00160 0.00309
F12 0.00030 -0.00250 -0.00256
F13 0.00106 -0.00045 0.00324
F14 0.00105 -0.00029 0.00319
F15 0.00010 -0.00386 0.00239
F16 -0.00077 0.00051 0.00332
F17 -0.00464 0.00069 -0.01359
F18 -0.00139 0.00075 0.00302
F19 -0.00100 0.00051 0.00319
F20 0.00132 -0.00084 0.00340
F21 0.00232 0.00192 -0.00338
F22 0.00097 -0.00109 0.00353
F23 -0.00086 0.00059 0.00307
F24 -0.00111 0.00014 0.00320
F25 0.00087 -0.00038 0.00251
F26 -0.00591 0.00620 0.00607
F27 0.00067 -0.00034 0.00295
F28 0.00088 -0.00084 0.00314
Ni1 -0.02623 -0.01144 0.04120
Ni2 0.03535 -0.01936 0.05384
Ni3 0.00039 -0.00014 -0.00602
Ni4 -0.00033 -0.00082 -0.00611
Ni5 -0.00058 -0.00001 -0.00574
Ni6 -0.00042 0.00188 -0.00440
Ni7 0.00212 -0.00058 0.01237
Ni8 -0.00003 -0.00005 -0.00651
Fe1 0.00183 -0.00017 -0.00683
Fe2 -0.00058 0.00027 -0.00644
Fe3 -0.00092 0.00077 -0.00678
Fe4 0.00168 -0.00229 -0.00665
Fe5 0.00075 0.00370 0.02621
Fe6 0.00075 -0.00060 -0.00653
Fe7 0.00225 0.01816 0.02105
Fe8 -0.00049 0.00025 -0.00602
Fe9 0.00524 0.03252 0.05212
Fe10 0.00057 -0.00055 -0.00628
O1 0.00963 0.01000 0.01143
O2 -0.00022 -0.00716 -0.02318
O3 -0.00497 -0.01264 0.01457
O4 -0.00751 -0.02580 -0.19678

O4 moved by 0.00111 0.00084 -0.01493; energy -116547.075696
F1 -0.00655 0.00014 -0.00727
F2 0.00109 -0.00117 -0.00293
F3 0.00598 -0.00699 0.01501
F4 0.00107 -0.00072 -0.00320
F5 0.00169 -0.00064 -0.00283
F6 -0.00111 0.00071 -0.00297
F7 0.01464 -0.00452 -0.01649
F8 -0.00075 0.00090 -0.00277
F9 0.00136 -0.00086 -0.00317
F10 0.00124 -0.00060 -0.00322
F11 -0.00085 0.00116 -0.00342
F12 -0.00107 0.00095 0.00485
F13 -0.00119 0.00092 -0.00297
F14 -0.00120 0.00116 -0.00309
F15 -0.00094 0.00245 -0.00169
F16 0.00092 -0.00032 -0.00258
F17 0.00579 -0.00046 0.01531
F18 0.00158 -0.00041 -0.00276
F19 0.00111 -0.00080 -0.00302
F20 -0.00097 0.00067 -0.00280
F21 -0.00183 -0.00196 0.00348
F22 -0.00167 0.00059 -0.00333
F23 0.00120 -0.00080 -0.00315
F24 0.00112 -0.00135 -0.00302
F25 -0.00174 -0.00035 -0.00318
F26 0.00584 -0.00367 -0.00604
F27 -0.00163 0.00112 -0.00338
F28 -0.00139 0.00053 -0.00315
Ni1 0.02415 0.01259 -0.04267
Ni2 -0.03031 0.01879 -0.05570
Ni3 -0.00050 0.00041 0.00586
Ni4 -0.00011 -0.00010 0.00596
Ni5 0.00034 -0.00037 0.00620
Ni6 0.00098 -0.00197 0.00432
Ni7 -0.00148 0.00105 -0.01511
Ni8 -0.00053 0.00077 0.00522
Fe1 -0.00118 0.00054 0.00405
Fe2 0.00093 -0.00054 0.00638
Fe3 0.00087 -0.00054 0.00586
Fe4 -0.00272 0.00357 0.00560
Fe5 -0.00023 -0.00675 -0.02569
Fe6 -0.00115 0.00014 0.00589
Fe7 -0.00362 -0.01922 -0.02464
Fe8 0.00098 -0.00074 0.00678
Fe9 -0.00082 -0.03405 -0.05711
Fe10 -0.00116 0.00061 0.00642
O1 -0.00896 -0.00986 -0.00734
O2 -0.00348 0.00511 0.02419
O3 0.00396 0.01290 -0.00949
O4 0.00227 0.03203 0.19874
```

The force constants are Φ(iα, jβ) = −ΔF(jβ)/Δu(iα), with the forces at rest taken off. In the first cell the force on F1 changes by -0.09808 eV/Å along its shift, so its spring that way is 0.09808/0.015 = 6.539 eV/Å² from this one sense. The two senses are averaged, and symmetry supplies the other atoms.

An exact Φ is symmetric, and each row sums to zero over the atoms, since moving the whole crystal costs nothing. The raw one is asymmetric by 0.00073 eV/Å² in root mean square and 0.009 at most, and its sums miss zero by up to 0.0016. Both faults were taken out. That repair, weighted by the masses and applied to a mode's eigenvector, measures the mode's noise, which is taken as no less than the root-mean-square asymmetry divided by the mode's mean mass, weighted by the squared displacements. For the lowest mode its size is 0.000179 eV/Å²/amu, which is worth 521.47 × √0.000179 = 7.0 cm⁻¹. A mode whose frequency is under its own noise can't be told from zero.

Each site's own block of Φ gives the springs that hold it when all other atoms stand still, and the frequencies at which it would rattle alone:

| Site | Atoms | Principal springs (eV/Å²) | Lone frequencies (cm⁻¹) |
| --- | --- | --- | --- |
| F1 | 1 | 2.24 7.45 11.84 | 179 327 412 |
| F2 | 1 | 2.46 7.06 12.58 | 188 318 424 |
| F3 | 1 | 4.62 5.96 9.49 | 257 292 369 |
| F4 | 1 | 2.34 6.61 12.91 | 183 307 430 |
| F5 | 1 | 1.74 6.84 12.24 | 158 313 418 |
| F6 | 1 | 2.59 7.87 11.84 | 193 336 412 |
| F7 | 1 | 1.87 5.92 12.03 | 164 291 415 |
| F8 | 1 | 2.53 7.21 11.61 | 190 321 408 |
| F9 | 1 | 1.71 6.73 12.41 | 156 310 421 |
| F10 | 1 | 2.47 7.95 11.78 | 188 337 411 |
| F11 | 1 | 2.38 7.05 12.83 | 184 318 428 |
| F12 | 1 | 4.51 5.84 10.36 | 254 289 385 |
| F13 | 1 | 2.28 7.30 11.74 | 181 323 410 |
| F14 | 1 | 2.25 7.12 11.96 | 179 319 414 |
| F15 | 1 | 2.05 7.12 11.16 | 171 319 400 |
| F16 | 1 | 2.47 7.86 11.87 | 188 335 412 |
| F17 | 1 | 4.67 5.51 10.44 | 259 281 387 |
| F18 | 1 | 2.36 6.97 11.37 | 184 316 403 |
| F19 | 1 | 2.32 7.01 11.70 | 182 317 409 |
| F20 | 1 | 2.33 7.20 12.61 | 183 321 425 |
| F21 | 1 | 2.12 6.38 12.59 | 174 302 424 |
| F22 | 1 | 2.15 7.89 12.55 | 175 336 424 |
| F23 | 1 | 2.33 6.86 11.53 | 183 313 406 |
| F24 | 1 | 2.50 7.17 12.73 | 189 320 427 |
| F25 | 1 | 2.53 7.88 11.92 | 190 336 413 |
| F26 | 1 | 4.67 5.90 9.02 | 259 291 359 |
| F27 | 1 | 2.45 6.87 12.44 | 187 314 422 |
| F28 | 1 | 2.48 7.03 11.97 | 189 317 414 |
| Ni1 | 1 | 12.37 13.67 17.02 | 239 252 281 |
| Ni2 | 1 | 11.29 12.99 17.63 | 229 245 286 |
| Ni3 | 1 | 13.29 13.69 16.50 | 248 252 276 |
| Ni4 | 1 | 9.60 12.12 14.87 | 211 237 263 |
| Ni5 | 1 | 13.11 13.32 16.65 | 246 248 278 |
| Ni6 | 1 | 13.15 13.82 17.01 | 247 253 281 |
| Ni7 | 1 | 11.29 12.03 15.81 | 229 236 271 |
| Ni8 | 1 | 12.89 13.61 17.15 | 244 251 282 |
| Fe1 | 1 | 8.53 11.65 12.52 | 204 238 247 |
| Fe2 | 1 | 10.44 12.40 13.96 | 226 246 261 |
| Fe3 | 1 | 9.23 13.72 13.97 | 212 258 261 |
| Fe4 | 1 | 9.20 13.54 14.04 | 212 257 261 |
| Fe5 | 1 | 7.26 9.67 14.74 | 188 217 268 |
| Fe6 | 1 | 8.90 13.64 14.73 | 208 258 268 |
| Fe7 | 1 | 8.72 12.16 16.86 | 206 243 287 |
| Fe8 | 1 | 10.41 12.82 13.92 | 225 250 260 |
| Fe9 | 1 | 7.24 10.68 16.16 | 188 228 281 |
| Fe10 | 1 | 9.03 13.39 14.40 | 210 255 265 |
| O1 | 1 | 10.37 10.97 13.35 | 420 432 476 |
| O2 | 1 | 9.05 12.11 14.16 | 392 454 491 |
| O3 | 1 | 10.31 10.96 12.81 | 419 432 467 |
| O4 | 1 | 9.35 10.39 16.28 | 399 420 526 |

#### The modes

Dividing Φ by the square roots of the two masses gives the dynamical matrix, whose eigenvalues are the squared frequencies. Three are the crystal's rigid translations, which leaves 147 optical modes. The matrix was first split by the point group's representations, so that each mode has a label however close two frequencies lie. By symmetry the optical modes are 147A, allowed in both Raman and infrared spectra.

For the highest mode the eigenvalue is 1.2540 eV/Å²/amu, and 521.47 × √1.2540 = 584.0 cm⁻¹. These are transverse frequencies, without the field of a long polar wave. The number of atoms that take part is the inverse of the sum of the squares of their shares of the kinetic energy.

| Mode | cm⁻¹ | THz | Symmetry | Allowed in | Atoms taking part | Kinetic energy and motion |
| --- | --- | --- | --- | --- | --- | --- |
| 1 | 42.4 | 1.27 | A | Raman and infrared | 26.2 | Ni 34%, Fe 31%, F 30% |
| 2 | 51.1 | 1.53 | A | Raman and infrared | 21.2 | Fe 40%, F 38%, Ni 22% |
| 3 | 64.2 | 1.92 | A | Raman and infrared | 27.8 | F 41%, Fe 30%, Ni 28% |
| 4 | 69.9 | 2.09 | A | Raman and infrared | 26.0 | F 33%, Fe 31%, Ni 29% |
| 5 | 75.2 | 2.25 | A | Raman and infrared | 35.6 | F 48%, Fe 25%, Ni 24% |
| 6 | 83.3 | 2.50 | A | Raman and infrared | 29.9 | F 54%, Fe 23%, Ni 22% |
| 7 | 87.3 | 2.62 | A | Raman and infrared | 28.0 | F 57%, Ni 21%, Fe 21% |
| 8 | 95.6 | 2.87 | A | Raman and infrared | 21.2 | F 58%, Fe 33% |
| 9 | 98.2 | 2.94 | A | Raman and infrared | 23.9 | F 43%, Fe 42% |
| 10 | 103.4 | 3.10 | A | Raman and infrared | 21.8 | F 66%, Fe 24% |
| 11 | 103.8 | 3.11 | A | Raman and infrared | 27.2 | F 58%, Fe 29% |
| 12 | 107.9 | 3.23 | A | Raman and infrared | 25.6 | F 63%, Ni 19%, Fe 17% |
| 13 | 111.4 | 3.34 | A | Raman and infrared | 20.3 | F 54%, Fe 33% |
| 14 | 113.6 | 3.40 | A | Raman and infrared | 21.1 | F 66%, Fe 19% |
| 15 | 115.6 | 3.47 | A | Raman and infrared | 23.3 | F 63%, Fe 26% |
| 16 | 117.3 | 3.52 | A | Raman and infrared | 22.7 | F 66%, Fe 18%, Ni 15% |
| 17 | 123.4 | 3.70 | A | Raman and infrared | 21.1 | F 39%, Fe 39%, Ni 21% |
| 18 | 124.8 | 3.74 | A | Raman and infrared | 19.0 | F 43%, Fe 35%, Ni 22% |
| 19 | 125.4 | 3.76 | A | Raman and infrared | 16.2 | Fe 53%, F 28%, Ni 18% |
| 20 | 127.6 | 3.83 | A | Raman and infrared | 16.6 | Fe 49%, Ni 25%, F 25% |
| 21 | 130.2 | 3.90 | A | Raman and infrared | 16.5 | Fe 48%, F 26%, Ni 25% |
| 22 | 138.8 | 4.16 | A | Raman and infrared | 25.3 | Fe 48%, Ni 26%, F 26% |
| 23 | 141.2 | 4.23 | A | Raman and infrared | 9.3 | Fe 45%, F 29%, Ni 23% |
| 24 | 145.2 | 4.35 | A | Raman and infrared | 12.1 | F 74%, Fe 16% |
| 25 | 147.5 | 4.42 | A | Raman and infrared | 9.0 | F 84% |
| 26 | 152.6 | 4.58 | A | Raman and infrared | 14.4 | Fe 45%, F 37%, Ni 18% |
| 27 | 153.8 | 4.61 | A | Raman and infrared | 16.9 | F 53%, Fe 30%, Ni 16% |
| 28 | 155.3 | 4.66 | A | Raman and infrared | 23.3 | F 52%, Ni 26%, Fe 21% |
| 29 | 155.6 | 4.67 | A | Raman and infrared | 20.1 | Fe 41%, F 36%, Ni 22% |
| 30 | 158.2 | 4.74 | A | Raman and infrared | 14.3 | F 39%, Fe 38%, Ni 23% |
| 31 | 161.8 | 4.85 | A | Raman and infrared | 16.6 | Fe 33%, F 33%, Ni 32% |
| 32 | 162.9 | 4.88 | A | Raman and infrared | 13.5 | F 45%, Fe 38%, Ni 17% |
| 33 | 163.0 | 4.89 | A | Raman and infrared | 18.0 | F 40%, Fe 32%, Ni 25% |
| 34 | 165.6 | 4.96 | A | Raman and infrared | 24.6 | F 42%, Fe 29%, Ni 26% |
| 35 | 167.1 | 5.01 | A | Raman and infrared | 11.2 | Ni 50%, F 27%, Fe 16% |
| 36 | 169.6 | 5.08 | A | Raman and infrared | 17.6 | F 62%, Fe 25% |
| 37 | 172.9 | 5.18 | A | Raman and infrared | 23.6 | F 52%, Fe 25%, Ni 20% |
| 38 | 173.6 | 5.20 | A | Raman and infrared | 17.1 | F 45%, Ni 27%, Fe 26% |
| 39 | 175.5 | 5.26 | A | Raman and infrared | 16.7 | Fe 44%, F 32%, Ni 23% |
| 40 | 177.3 | 5.31 | A | Raman and infrared | 10.2 | Ni 39%, F 30%, Fe 28% |
| 41 | 178.2 | 5.34 | A | Raman and infrared | 21.5 | F 43%, Fe 31%, Ni 25% |
| 42 | 180.8 | 5.42 | A | Raman and infrared | 15.5 | F 44%, Fe 44% |
| 43 | 182.2 | 5.46 | A | Raman and infrared | 20.7 | F 38%, Fe 38%, Ni 22% |
| 44 | 184.7 | 5.54 | A | Raman and infrared | 7.7 | Fe 43%, F 34%, Ni 22% |
| 45 | 187.8 | 5.63 | A | Raman and infrared | 14.1 | F 58%, Fe 22%, Ni 19% |
| 46 | 189.8 | 5.69 | A | Raman and infrared | 16.2 | F 39%, Ni 35%, Fe 25% |
| 47 | 195.3 | 5.85 | A | Raman and infrared | 20.6 | F 53%, Fe 24%, Ni 22% |
| 48 | 197.7 | 5.93 | A | Raman and infrared | 22.5 | F 61%, Fe 25% |
| 49 | 201.3 | 6.04 | A | Raman and infrared | 19.7 | F 63%, Fe 25% |
| 50 | 201.6 | 6.04 | A | Raman and infrared | 21.7 | F 66%, Fe 20% |
| 51 | 205.0 | 6.15 | A | Raman and infrared | 13.9 | F 62%, Fe 20%, Ni 18% |
| 52 | 206.9 | 6.20 | A | Raman and infrared | 16.3 | F 46%, Ni 29%, Fe 24% |
| 53 | 210.2 | 6.30 | A | Raman and infrared | 23.9 | F 57%, Fe 28% |
| 54 | 218.9 | 6.56 | A | Raman and infrared | 21.7 | F 71%, Ni 19% |
| 55 | 219.3 | 6.57 | A | Raman and infrared | 12.1 | F 61%, Ni 28% |
| 56 | 227.3 | 6.81 | A | Raman and infrared | 24.0 | F 39%, Ni 31%, Fe 30% |
| 57 | 229.5 | 6.88 | A | Raman and infrared | 24.7 | F 54%, Fe 29% |
| 58 | 235.5 | 7.06 | A | Raman and infrared | 24.2 | F 80% |
| 59 | 238.6 | 7.15 | A | Raman and infrared | 13.1 | F 60%, Ni 19%, Fe 19% |
| 60 | 241.9 | 7.25 | A | Raman and infrared | 28.3 | F 58%, Fe 22%, Ni 18% |
| 61 | 244.1 | 7.32 | A | Raman and infrared | 6.5 | F 68%, Ni 21% |
| 62 | 245.7 | 7.37 | A | Raman and infrared | 6.4 | F 67%, Ni 17%; stretches Ni–F |
| 63 | 247.9 | 7.43 | A | Raman and infrared | 16.6 | F 55%, Ni 29% |
| 64 | 254.0 | 7.61 | A | Raman and infrared | 3.5 | F 76%; stretches Ni–F |
| 65 | 254.8 | 7.64 | A | Raman and infrared | 15.6 | F 52%, Fe 25%, Ni 18% |
| 66 | 257.0 | 7.70 | A | Raman and infrared | 6.7 | F 69% |
| 67 | 260.8 | 7.82 | A | Raman and infrared | 18.9 | Fe 39%, Ni 36%, F 24% |
| 68 | 265.8 | 7.97 | A | Raman and infrared | 22.6 | F 44%, Ni 27%, Fe 26% |
| 69 | 267.2 | 8.01 | A | Raman and infrared | 24.1 | F 45%, Fe 31%, Ni 23% |
| 70 | 268.9 | 8.06 | A | Raman and infrared | 17.9 | F 41%, Ni 30%, Fe 28% |
| 71 | 270.4 | 8.11 | A | Raman and infrared | 14.6 | F 60%, Fe 24%, Ni 15% |
| 72 | 271.3 | 8.13 | A | Raman and infrared | 19.9 | F 51%, Fe 23%, Ni 22% |
| 73 | 274.2 | 8.22 | A | Raman and infrared | 20.4 | Fe 40%, Ni 35%, F 24% |
| 74 | 275.9 | 8.27 | A | Raman and infrared | 21.0 | F 52%, Fe 32%, Ni 15% |
| 75 | 277.8 | 8.33 | A | Raman and infrared | 13.1 | F 64%, Ni 18%, Fe 18% |
| 76 | 280.8 | 8.42 | A | Raman and infrared | 25.9 | F 68%, Fe 17% |
| 77 | 283.9 | 8.51 | A | Raman and infrared | 21.9 | F 38%, Fe 33%, Ni 28% |
| 78 | 284.0 | 8.52 | A | Raman and infrared | 27.6 | F 59%, Fe 27% |
| 79 | 285.6 | 8.56 | A | Raman and infrared | 9.3 | F 93% |
| 80 | 288.7 | 8.66 | A | Raman and infrared | 22.1 | F 61%, Fe 25% |
| 81 | 289.4 | 8.67 | A | Raman and infrared | 24.7 | F 65%, Fe 17% |
| 82 | 294.1 | 8.82 | A | Raman and infrared | 19.3 | F 72%, Fe 16% |
| 83 | 295.4 | 8.86 | A | Raman and infrared | 8.8 | F 67%, Fe 20% |
| 84 | 298.7 | 8.95 | A | Raman and infrared | 30.3 | F 44%, Ni 26%, Fe 24% |
| 85 | 304.1 | 9.12 | A | Raman and infrared | 12.4 | F 57%, Fe 20%, Ni 17% |
| 86 | 307.8 | 9.23 | A | Raman and infrared | 22.3 | F 44%, Fe 27%, Ni 25% |
| 87 | 308.1 | 9.24 | A | Raman and infrared | 27.3 | Fe 34%, F 32%, Ni 30% |
| 88 | 314.0 | 9.41 | A | Raman and infrared | 31.6 | F 51%, Fe 25%, Ni 20% |
| 89 | 317.7 | 9.52 | A | Raman and infrared | 14.9 | F 51%, Ni 21% |
| 90 | 319.4 | 9.58 | A | Raman and infrared | 32.4 | F 53%, Fe 25%, Ni 20% |
| 91 | 324.7 | 9.73 | A | Raman and infrared | 22.6 | F 63%, Ni 20% |
| 92 | 325.9 | 9.77 | A | Raman and infrared | 21.8 | F 60%, Ni 19%, Fe 16% |
| 93 | 328.0 | 9.83 | A | Raman and infrared | 14.1 | F 68%, Fe 25% |
| 94 | 332.2 | 9.96 | A | Raman and infrared | 19.5 | F 70%, Fe 19% |
| 95 | 337.3 | 10.11 | A | Raman and infrared | 17.6 | F 72%, Fe 21% |
| 96 | 343.3 | 10.29 | A | Raman and infrared | 14.1 | F 69%, Fe 22% |
| 97 | 345.3 | 10.35 | A | Raman and infrared | 11.5 | F 75%, Fe 16% |
| 98 | 348.6 | 10.45 | A | Raman and infrared | 16.7 | F 72%; stretches Ni–F |
| 99 | 351.4 | 10.53 | A | Raman and infrared | 15.1 | F 80% |
| 100 | 353.7 | 10.60 | A | Raman and infrared | 13.5 | F 80% |
| 101 | 355.1 | 10.65 | A | Raman and infrared | 25.5 | F 69%; stretches Ni–F |
| 102 | 356.1 | 10.67 | A | Raman and infrared | 11.0 | F 78% |
| 103 | 356.9 | 10.70 | A | Raman and infrared | 18.8 | F 77% |
| 104 | 360.0 | 10.79 | A | Raman and infrared | 10.9 | F 52%, O 24%, Ni 16%; stretches Ni–F |
| 105 | 360.8 | 10.82 | A | Raman and infrared | 12.0 | F 80%, Fe 15% |
| 106 | 365.9 | 10.97 | A | Raman and infrared | 13.9 | F 69%, Ni 23%; stretches Ni–F |
| 107 | 369.1 | 11.06 | A | Raman and infrared | 24.0 | F 81%; stretches Ni–F |
| 108 | 370.4 | 11.10 | A | Raman and infrared | 19.3 | F 75%, Ni 18%; stretches Ni–F |
| 109 | 373.0 | 11.18 | A | Raman and infrared | 16.5 | F 62%, O 18%; stretches Ni–F |
| 110 | 375.9 | 11.27 | A | Raman and infrared | 13.2 | F 66%; stretches Ni–F |
| 111 | 378.5 | 11.35 | A | Raman and infrared | 18.0 | F 73%; stretches Ni–F |
| 112 | 383.5 | 11.50 | A | Raman and infrared | 15.7 | F 65%, O 21%; stretches Ni–F |
| 113 | 386.6 | 11.59 | A | Raman and infrared | 19.6 | F 81%; stretches Ni–F |
| 114 | 386.9 | 11.60 | A | Raman and infrared | 19.2 | F 57%, O 27%; stretches Ni–F |
| 115 | 392.9 | 11.78 | A | Raman and infrared | 13.0 | F 80%; stretches Ni–F |
| 116 | 396.6 | 11.89 | A | Raman and infrared | 20.2 | F 77%; stretches Ni–F |
| 117 | 397.6 | 11.92 | A | Raman and infrared | 18.3 | F 57%, O 29%; stretches Ni–F |
| 118 | 399.4 | 11.97 | A | Raman and infrared | 14.2 | F 66%, O 19%; stretches Ni–F |
| 119 | 406.2 | 12.18 | A | Raman and infrared | 14.4 | F 57%, O 29% |
| 120 | 410.6 | 12.31 | A | Raman and infrared | 21.6 | F 73%; stretches Ni–F |
| 121 | 414.6 | 12.43 | A | Raman and infrared | 22.3 | F 76%; stretches Ni–F |
| 122 | 418.2 | 12.54 | A | Raman and infrared | 17.0 | F 86%; stretches Ni–F |
| 123 | 423.5 | 12.70 | A | Raman and infrared | 20.2 | F 69%; stretches Ni–F |
| 124 | 424.0 | 12.71 | A | Raman and infrared | 19.0 | F 74%; stretches Ni–F |
| 125 | 429.4 | 12.87 | A | Raman and infrared | 17.7 | F 77%; stretches Ni–F |
| 126 | 432.3 | 12.96 | A | Raman and infrared | 6.3 | O 54%, F 28%, Ni 16% |
| 127 | 434.4 | 13.02 | A | Raman and infrared | 11.5 | F 81%; stretches Ni–F |
| 128 | 441.5 | 13.23 | A | Raman and infrared | 11.0 | F 47%, O 40%; stretches Fe–O and Ni–F |
| 129 | 452.7 | 13.57 | A | Raman and infrared | 5.2 | O 61%, F 24% |
| 130 | 455.0 | 13.64 | A | Raman and infrared | 26.9 | F 75%; stretches Ni–F |
| 131 | 458.9 | 13.76 | A | Raman and infrared | 23.5 | F 80%; stretches Ni–F |
| 132 | 462.2 | 13.86 | A | Raman and infrared | 22.4 | F 73%, O 17%; stretches Ni–F |
| 133 | 466.1 | 13.97 | A | Raman and infrared | 21.9 | F 63%, O 26%; stretches Ni–F |
| 134 | 469.7 | 14.08 | A | Raman and infrared | 23.5 | F 81%; stretches Ni–F |
| 135 | 473.3 | 14.19 | A | Raman and infrared | 21.4 | F 71%, O 20% |
| 136 | 477.5 | 14.32 | A | Raman and infrared | 20.7 | F 60%, O 32% |
| 137 | 482.0 | 14.45 | A | Raman and infrared | 11.9 | F 55%, O 37% |
| 138 | 487.9 | 14.63 | A | Raman and infrared | 5.4 | O 64%, F 26%; stretches Fe–O |
| 139 | 514.2 | 15.42 | A | Raman and infrared | 20.1 | F 98%; stretches Ni–F |
| 140 | 517.2 | 15.51 | A | Raman and infrared | 16.2 | F 92%; stretches Ni–F |
| 141 | 520.8 | 15.61 | A | Raman and infrared | 20.8 | F 87%; stretches Ni–F |
| 142 | 526.5 | 15.79 | A | Raman and infrared | 20.9 | F 80%; stretches Ni–F |
| 143 | 531.4 | 15.93 | A | Raman and infrared | 16.4 | F 52%, O 34% |
| 144 | 531.8 | 15.94 | A | Raman and infrared | 9.9 | O 48%, F 41% |
| 145 | 549.1 | 16.46 | A | Raman and infrared | 3.5 | O 85%; stretches Fe–O |
| 146 | 560.9 | 16.81 | A | Raman and infrared | 5.9 | O 68%, F 17%; stretches Fe–O |
| 147 | 584.0 | 17.51 | A | Raman and infrared | 2.2 | O 84%; stretches Fe–O |

The eigenvectors of the lowest and highest modes follow, weighted by mass and of unit length, with one partner of any degenerate set:

| Atom | 42 cm⁻¹ (A) | 51 cm⁻¹ (A) | 64 cm⁻¹ (A) | 561 cm⁻¹ (A) | 584 cm⁻¹ (A) |
| --- | --- | --- | --- | --- | --- |
| F1 | -0.029 -0.030 0.012 | -0.085 -0.128 0.004 | -0.144 0.095 0.039 | 0.005 -0.005 0.009 | -0.041 0.019 -0.047 |
| F2 | -0.065 -0.104 0.007 | -0.066 -0.086 -0.002 | -0.112 0.076 0.002 | -0.035 0.017 0.045 | 0.014 -0.007 -0.020 |
| F3 | 0.073 0.116 -0.002 | -0.012 -0.038 -0.012 | 0.041 -0.029 -0.027 | -0.098 0.068 -0.082 | -0.031 0.009 0.052 |
| F4 | 0.045 0.076 -0.012 | 0.056 0.083 0.010 | 0.132 -0.085 0.026 | -0.049 0.031 0.053 | 0.030 -0.009 -0.037 |
| F5 | -0.054 -0.081 -0.002 | 0.059 0.110 0.000 | -0.004 0.000 0.009 | -0.040 0.026 0.055 | 0.019 -0.013 -0.028 |
| F6 | -0.081 -0.127 0.004 | -0.006 0.011 0.014 | -0.079 0.055 0.017 | 0.030 -0.016 0.043 | -0.015 0.008 -0.023 |
| F7 | 0.030 0.042 0.006 | -0.068 -0.100 -0.003 | -0.160 0.106 -0.069 | -0.014 0.025 0.029 | 0.051 0.026 -0.028 |
| F8 | 0.014 0.027 0.004 | 0.084 0.133 -0.002 | 0.132 -0.089 -0.025 | 0.025 -0.023 0.032 | -0.019 0.009 -0.024 |
| F9 | -0.037 -0.064 0.000 | 0.079 0.124 0.003 | 0.083 -0.056 0.006 | -0.040 0.025 0.054 | 0.020 -0.012 -0.028 |
| F10 | -0.075 -0.111 -0.001 | -0.043 -0.073 0.013 | -0.083 0.057 -0.016 | -0.030 0.016 0.043 | 0.014 -0.009 -0.022 |
| F11 | -0.042 -0.046 0.014 | -0.079 -0.123 0.002 | -0.096 0.066 -0.010 | 0.039 -0.019 0.050 | -0.015 0.003 -0.018 |
| F12 | 0.073 0.118 -0.002 | -0.006 -0.023 -0.011 | 0.056 -0.036 0.023 | -0.117 0.035 -0.137 | -0.007 -0.025 0.021 |
| F13 | 0.004 0.007 0.003 | 0.097 0.138 -0.005 | 0.071 -0.052 -0.003 | 0.034 -0.016 0.045 | -0.019 0.007 -0.025 |
| F14 | -0.076 -0.124 0.001 | 0.004 0.034 0.019 | 0.006 -0.004 -0.002 | 0.032 -0.027 0.049 | -0.016 0.013 -0.026 |
| F15 | -0.014 -0.041 -0.005 | -0.089 -0.121 0.013 | -0.146 0.098 0.049 | 0.034 -0.012 0.041 | 0.025 -0.009 0.030 |
| F16 | -0.072 -0.103 0.001 | -0.052 -0.089 0.016 | -0.110 0.073 0.009 | -0.026 0.019 0.040 | 0.013 -0.009 -0.021 |
| F17 | 0.075 0.115 -0.005 | -0.016 -0.036 -0.009 | 0.050 -0.030 -0.026 | -0.028 0.020 -0.052 | 0.143 -0.097 0.113 |
| F18 | 0.051 0.073 -0.001 | 0.049 0.092 -0.017 | 0.141 -0.089 0.027 | -0.055 0.028 0.058 | 0.004 -0.009 -0.016 |
| F19 | -0.059 -0.091 0.000 | 0.060 0.111 0.001 | 0.001 -0.009 0.017 | -0.033 0.020 0.048 | 0.016 -0.010 -0.025 |
| F20 | -0.079 -0.126 0.000 | 0.008 0.000 -0.007 | -0.086 0.054 0.024 | 0.033 -0.027 0.049 | -0.016 0.013 -0.025 |
| F21 | 0.029 0.045 0.011 | -0.074 -0.103 0.000 | -0.166 0.099 -0.063 | -0.038 0.008 0.045 | -0.018 -0.020 0.012 |
| F22 | 0.019 0.016 -0.013 | 0.083 0.141 0.007 | 0.134 -0.092 -0.033 | 0.037 -0.017 0.038 | -0.011 0.009 -0.018 |
| F23 | -0.037 -0.059 -0.004 | 0.089 0.135 0.008 | 0.073 -0.056 -0.006 | -0.030 0.020 0.045 | 0.017 -0.011 -0.026 |
| F24 | -0.070 -0.118 0.008 | -0.052 -0.061 -0.002 | -0.075 0.051 -0.013 | -0.033 0.029 0.051 | 0.017 -0.014 -0.026 |
| F25 | -0.030 -0.055 -0.002 | -0.082 -0.127 0.003 | -0.104 0.071 -0.005 | 0.025 -0.016 0.037 | -0.012 0.014 -0.026 |
| F26 | 0.074 0.116 -0.006 | -0.005 -0.021 -0.009 | 0.059 -0.035 0.019 | -0.048 0.057 -0.131 | 0.056 0.006 0.008 |
| F27 | 0.007 0.003 -0.009 | 0.091 0.148 0.000 | 0.072 -0.051 -0.005 | 0.031 -0.026 0.047 | -0.016 0.016 -0.027 |
| F28 | -0.082 -0.122 0.001 | 0.019 0.029 -0.003 | 0.006 -0.001 0.000 | 0.038 -0.017 0.049 | -0.018 0.009 -0.026 |
| Ni1 | 0.127 0.200 -0.010 | -0.021 -0.058 -0.016 | 0.072 -0.040 0.062 | 0.020 -0.003 0.161 | -0.007 -0.003 -0.057 |
| Ni2 | 0.128 0.202 -0.006 | -0.011 -0.045 -0.020 | 0.118 -0.073 -0.067 | 0.002 0.008 0.161 | -0.049 0.013 -0.083 |
| Ni3 | -0.143 -0.223 0.002 | 0.015 0.033 0.014 | -0.059 0.041 0.012 | -0.001 0.002 -0.056 | 0.000 -0.001 0.029 |
| Ni4 | 0.100 0.160 -0.003 | 0.068 0.092 -0.010 | 0.210 -0.139 0.007 | -0.018 -0.007 0.079 | -0.006 -0.012 0.017 |
| Ni5 | -0.123 -0.197 0.005 | -0.100 -0.137 0.017 | -0.164 0.111 -0.002 | 0.002 -0.002 -0.051 | 0.000 0.001 0.027 |
| Ni6 | -0.054 -0.074 0.010 | -0.150 -0.227 0.014 | -0.209 0.144 0.011 | -0.004 -0.008 -0.044 | -0.008 -0.012 0.017 |
| Ni7 | 0.127 0.203 -0.006 | -0.018 -0.048 -0.020 | 0.118 -0.075 -0.071 | -0.004 -0.001 0.143 | -0.011 0.022 -0.067 |
| Ni8 | 0.019 0.023 -0.006 | 0.158 0.258 0.002 | 0.171 -0.120 -0.014 | 0.000 -0.004 -0.052 | 0.000 -0.001 0.028 |
| Fe1 | 0.100 0.157 -0.013 | 0.068 0.094 -0.002 | 0.207 -0.128 -0.003 | -0.014 -0.008 0.078 | 0.009 0.011 0.017 |
| Fe2 | -0.084 -0.131 0.003 | 0.134 0.213 0.001 | 0.056 -0.045 0.007 | -0.005 0.001 -0.056 | 0.003 -0.001 0.030 |
| Fe3 | -0.126 -0.192 0.011 | -0.095 -0.140 0.005 | -0.157 0.104 0.009 | -0.011 0.007 -0.052 | 0.005 -0.003 0.026 |
| Fe4 | -0.050 -0.074 0.012 | -0.150 -0.224 0.006 | -0.200 0.132 0.002 | 0.012 -0.002 -0.041 | 0.001 0.014 0.019 |
| Fe5 | 0.076 0.123 0.006 | -0.098 -0.147 0.006 | -0.155 0.089 -0.002 | 0.010 0.044 0.046 | 0.008 0.003 -0.054 |
| Fe6 | 0.019 0.027 -0.005 | 0.161 0.253 0.005 | 0.165 -0.113 -0.003 | 0.018 -0.008 -0.052 | -0.008 0.005 0.030 |
| Fe7 | 0.123 0.192 -0.002 | -0.025 -0.059 -0.014 | 0.064 -0.034 0.093 | 0.100 -0.058 0.147 | 0.010 -0.045 -0.095 |
| Fe8 | -0.080 -0.133 -0.005 | 0.128 0.219 0.014 | 0.065 -0.053 -0.001 | -0.005 0.004 -0.057 | 0.003 -0.002 0.030 |
| Fe9 | 0.084 0.122 0.007 | -0.086 -0.148 -0.004 | -0.166 0.106 -0.030 | -0.005 -0.009 -0.005 | -0.010 -0.113 -0.159 |
| Fe10 | -0.140 -0.223 0.005 | 0.010 0.033 0.008 | -0.063 0.046 0.004 | 0.013 -0.008 -0.057 | -0.006 0.004 0.030 |
| O1 | 0.062 0.099 0.001 | 0.005 -0.010 -0.017 | 0.075 -0.049 -0.010 | -0.017 0.009 -0.580 | -0.103 -0.021 -0.112 |
| O2 | 0.057 0.093 -0.003 | -0.021 -0.042 -0.008 | 0.019 -0.008 0.021 | -0.073 -0.267 -0.208 | -0.207 -0.233 0.228 |
| O3 | 0.063 0.101 -0.006 | 0.004 -0.007 -0.005 | 0.071 -0.044 -0.011 | 0.157 -0.007 -0.403 | 0.036 0.039 0.081 |
| O4 | 0.063 0.095 -0.008 | -0.017 -0.044 -0.014 | 0.021 -0.008 0.017 | 0.115 0.120 -0.082 | 0.199 0.542 0.569 |

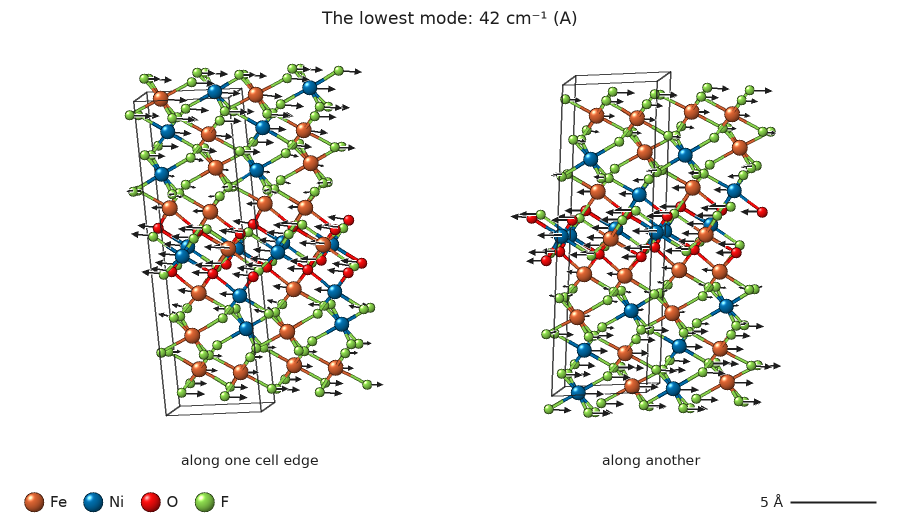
The lowest mode of ordering F1-420 (P1), at 42 cm⁻¹ (A). Its kinetic energy and motion: Ni 34%, Fe 31%, F 30%. The arrows give the atoms' displacements, much enlarged and seen along two edges of the cell. Those under 15% of the largest are left out.

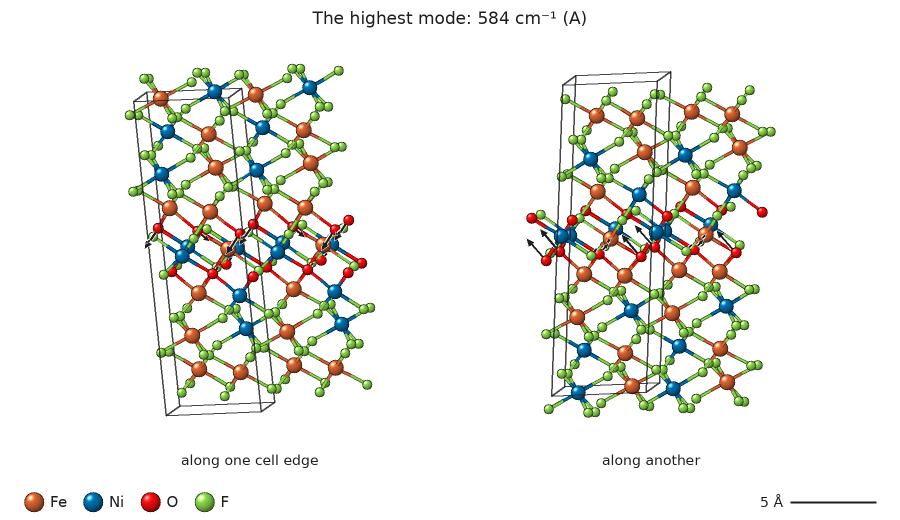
The highest mode of ordering F1-420 (P1), at 584 cm⁻¹ (A). Its kinetic energy and motion: O 84%; stretches Fe–O. The arrows give the atoms' displacements, much enlarged and seen along two edges of the cell. Those under 15% of the largest are left out.

#### Convergence and error bars

To test the settings, a mode was frozen in, by 0.03 Å for the atom that moves most, in both senses. The table has its normal coordinate Q in Å √amu, and the returned forces projected on it, in eV/(Å √amu). The frequency is 521.47 times the root of (F₋ − F₊)/2Q.

| Mode | k-mesh | Cutoff (eV) | Q | F₊ | F₋ | cm⁻¹ |
| --- | --- | --- | --- | --- | --- | --- |
| 434 cm⁻¹ (A) | 5×5×2 | 500 | 0.29802 | -0.207725 | 0.206675 | 434.81 |
| 434 cm⁻¹ (A) | 7×7×2 | 500 | 0.29802 | -0.207726 | 0.206676 | 434.81 |
| 434 cm⁻¹ (A) | 5×5×2 | 650 | 0.29802 | -0.207895 | 0.206992 | 435.06 |
| 584 cm⁻¹ (A) | 5×5×2 | 500 | 0.14807 | -0.182657 | 0.189402 | 584.51 |
| 584 cm⁻¹ (A) | 7×7×2 | 500 | 0.14807 | -0.182657 | 0.189396 | 584.50 |
| 584 cm⁻¹ (A) | 5×5×2 | 650 | 0.14807 | -0.182296 | 0.189889 | 584.61 |

So the mode at 434 cm⁻¹ (A) moves by 0.00 for the finer mesh, 0.26 for the higher cutoff, 0.45 for freezing the mode in place of single atoms and 0.05 for the noise in the force constants, which add in quadrature to ±0.6 cm⁻¹.

So the mode at 584 cm⁻¹ (A) moves by 0.00 for the finer mesh, 0.10 for the higher cutoff, 0.55 for freezing the mode in place of single atoms and 0.04 for the noise in the force constants, which add in quadrature to ±0.6 cm⁻¹.

The error bars are numerical, and rounded up. They leave out the functional's own error, which is usually the larger, and all effects of temperature.

#### Against the learned potential

The search kept no frequencies for this cell, so they can't be compared.

### Ordering F1-718 (P1)

#### The relaxed cell

A calculation with spin can converge on a state that isn't the lowest. With a U, here 2.67 eV on Fe and 3.56 eV on Ni, several fillings of a partly filled shell can each be self-consistent too. So a single point in r²SCAN+rVV10+U came before the relaxation, on a coarse k-mesh and with scf.lower_state_search set to standard. At that setting our DFT code can try other magnetic orders of the same cell and keep a lower one. It doesn't always try any, and no setting proves that a state is the lowest.

That run ended at an energy of -116546.2490 eV, with a net moment of 16.00 μB in its cell. The relaxed cell has a net moment of 16.00 μB, with opposed moments (9 Fe up, 1 Fe and 8 Ni down).

Frequencies are curvatures of the energy at its minimum, and a low one moves a lot with a small error in the structure. So the cell and the atoms were relaxed again with the settings that give the forces: r²SCAN+rVV10 with a Hubbard U of 2.67 eV on Fe and 3.56 eV on Ni in our DFT code, with projector-augmented waves up to 500 eV and a mesh of 6×6×2 k-points through Γ. All the runs here are without spin–orbit coupling. Our DFT code's steps follow, between which the energy can also shift slightly as the basis follows the cell. The aim was forces under 0.004 eV/Å and stresses under 0.01 GPa.

| Step | Energy above the lowest (meV/atom) | Largest force component (eV/Å) | Pressure (GPa) |
| --- | --- | --- | --- |
| 1 | 14.460 | 1.3119 | 2.027 |
| 2 | 9.462 | 0.7965 | 0.988 |
| 3 | 3.597 | 0.4200 | -0.166 |
| 4 | 0.760 | 0.3860 | -0.021 |
| 5 | 0.673 | 0.2624 | -0.089 |
| 6 | 0.237 | 0.0640 | 0.020 |
| 7 | 0.212 | 0.0447 | 0.004 |
| 8 | 0.204 | 0.0077 | -0.003 |
| 9 | 0.203 | 0.0028 | 0.000 |
| 10 | 0.000 | 0.0029 | -0.002 |

The volume went from 11.331 to 11.466 Å³ per atom. The total energy at rest is -2330.9395 eV per atom, which compares only with runs of the same build and settings and the same U. The space group is P1 and the point group 1. The gap on this mesh is 2.47 eV. The primitive cell that it returned, averaged over that symmetry, has these vectors, as rows in Å. They fix the Cartesian axes x, y and z of every tensor below:

```
 5.8859  -0.0648   0.0111
-2.5108   5.3276   0.0224
-0.2335  -1.8922  18.3688
```

| Atom | Fractional coordinates in the primitive cell | Moment (μB) |
| --- | --- | --- |
| F1 | 0.01747 0.30563 0.69942 | 0.02 |
| F2 | 0.36967 0.53886 0.82409 | 0.08 |
| F3 | 0.82743 0.42995 0.55719 | -0.03 |
| F4 | 0.96323 0.19469 0.31418 | -0.01 |
| F5 | 0.93189 0.12000 0.06854 | -0.02 |
| F6 | 0.06890 0.37883 0.94650 | 0.03 |
| F7 | 0.02531 0.79800 0.68785 | 0.03 |
| F8 | 0.95974 0.69645 0.30169 | 0.02 |
| F9 | 0.61106 0.45817 0.17729 | 0.03 |
| F10 | 0.08664 0.87768 0.93109 | 0.08 |
| F11 | 0.86140 0.51363 0.80907 | 0.03 |
| F12 | 0.17735 0.57201 0.44139 | -0.06 |
| F13 | 0.12728 0.46670 0.19133 | 0.02 |
| F14 | 0.90934 0.59796 0.05490 | 0.03 |
| F15 | 0.54011 0.82014 0.69810 | -0.03 |
| F16 | 0.87184 0.03134 0.82172 | 0.02 |
| F17 | 0.35553 0.95665 0.55538 | -0.05 |
| F18 | 0.46679 0.69373 0.31296 | -0.01 |
| F19 | 0.41086 0.60164 0.06884 | 0.03 |
| F20 | 0.59625 0.89839 0.94844 | 0.03 |
| F21 | 0.53211 0.31211 0.68765 | -0.02 |
| F22 | 0.45890 0.19073 0.30180 | 0.02 |
| F23 | 0.13500 0.97493 0.17545 | 0.03 |
| F24 | 0.57941 0.38117 0.93332 | 0.02 |
| F25 | 0.38236 0.03850 0.80769 | 0.03 |
| F26 | 0.65719 0.04912 0.44158 | -0.05 |
| F27 | 0.62993 0.96810 0.19078 | 0.08 |
| F28 | 0.42865 0.11442 0.05502 | -0.02 |
| Fe1 | 0.01627 0.24773 0.51191 | 3.38 |
| Fe2 | 0.72788 0.70669 0.87760 | 3.46 |
| Fe3 | 0.20361 0.66824 0.75421 | 3.45 |
| Fe4 | 0.99190 0.75596 0.48826 | -3.39 |
| Fe5 | 0.79176 0.33300 0.24592 | 3.47 |
| Fe6 | 0.25221 0.74793 0.00113 | 3.46 |
| Fe7 | 0.77304 0.78977 0.12213 | 3.45 |
| Fe8 | 0.22577 0.20801 0.87760 | 3.47 |
| Fe9 | 0.18521 0.13075 0.63256 | 3.44 |
| Fe10 | 0.29263 0.83079 0.24553 | 3.47 |
| Ni1 | 0.31459 0.37410 0.36664 | -1.74 |
| Ni2 | 0.27237 0.28938 0.12227 | -1.76 |
| Ni3 | 0.68473 0.62847 0.63318 | -1.73 |
| Ni4 | 0.51450 0.74793 0.50697 | -1.70 |
| Ni5 | 0.81138 0.87384 0.36722 | -1.75 |
| Ni6 | 0.70324 0.16697 0.75390 | -1.76 |
| Ni7 | 0.49381 0.25819 0.49060 | -1.72 |
| Ni8 | 0.75030 0.24910 0.00133 | -1.76 |
| O1 | 0.63913 0.56750 0.43213 | -0.19 |
| O2 | 0.37049 0.44286 0.56552 | -0.06 |
| O3 | 0.14662 0.08851 0.43382 | -0.07 |
| O4 | 0.85702 0.91477 0.56659 | -0.05 |

The spins are collinear and not all parallel, with 16.0 μB in the cell: opposed moments (9 Fe up, 1 Fe and 8 Ni down); the magnetic calculations found this polymorph's lowest order in another arrangement of its atoms, so it isn't used here.

The U is the same as in the magnetic calculations, where it is calculated by linear response. A U belongs to its program's projectors, so this one is our DFT code's alone.

The tensors are averaged over the crystal's symmetry without its spins, which this order may break slightly.

#### Displaced cells and force constants

Each atom that symmetry doesn't relate to an earlier one was moved by 0.015 Å, in as many directions as its site's symmetry needs, and in both senses unless symmetry turns one into the other. That takes 300 cells, where there would be 300 without symmetry. Runs that left the spin state of the relaxed cell were repeated with whole bands and the net moment held, and only runs in that state are used. As that happened often, the later runs for forces were held so from the start. Our DFT code returned these energies in eV (at zero smearing) and forces along x, y and z in eV/Å, with the shifts in Å:

```
at rest; energy -116546.972576
F1 -0.00029 0.00039 0.00052
F2 0.00005 -0.00032 -0.00015
F3 -0.00058 0.00063 0.00171
F4 0.00027 -0.00002 0.00040
F5 -0.00053 -0.00016 -0.00096
F6 0.00017 0.00005 -0.00071
F7 0.00020 -0.00079 0.00117
F8 -0.00013 0.00023 -0.00020
F9 -0.00044 0.00022 -0.00083
F10 -0.00020 0.00010 -0.00054
F11 -0.00006 -0.00026 0.00018
F12 0.00076 0.00005 0.00143
F13 0.00011 -0.00022 -0.00032
F14 0.00021 -0.00018 -0.00038
F15 -0.00008 0.00044 0.00052
F16 -0.00024 -0.00009 -0.00003
F17 -0.00049 0.00062 0.00085
F18 0.00043 0.00012 0.00028
F19 -0.00012 0.00012 -0.00078
F20 0.00005 -0.00006 -0.00065
F21 -0.00109 -0.00111 0.00001
F22 0.00008 0.00018 -0.00029
F23 -0.00033 0.00038 -0.00097
F24 -0.00006 0.00019 -0.00022
F25 0.00000 -0.00009 0.00002
F26 -0.00014 0.00023 0.00067
F27 0.00008 -0.00007 -0.00047
F28 0.00028 -0.00018 -0.00056
Fe1 0.00150 0.00015 -0.00195
Fe2 0.00004 -0.00002 0.00065
Fe3 -0.00078 0.00001 -0.00091
Fe4 -0.00044 -0.00093 -0.00189
Fe5 0.00004 -0.00002 0.00111
Fe6 -0.00007 -0.00053 0.00107
Fe7 -0.00007 0.00011 0.00133
Fe8 -0.00021 0.00003 0.00029
Fe9 0.00021 -0.00180 -0.00076
Fe10 -0.00001 0.00004 0.00104
Ni1 -0.00014 -0.00036 -0.00170
Ni2 -0.00008 0.00003 0.00219
Ni3 0.00078 0.00086 -0.00160
Ni4 0.00016 -0.00034 -0.00289
Ni5 -0.00057 0.00011 -0.00055
Ni6 0.00059 0.00005 0.00000
Ni7 0.00073 0.00105 -0.00100
Ni8 0.00018 0.00021 0.00121
O1 0.00008 0.00026 0.00097
O2 -0.00036 0.00057 0.00057
O3 -0.00093 -0.00036 0.00065
O4 0.00148 0.00053 0.00248

F1 moved by 0.01500 -0.00017 0.00003; energy -116546.971691
F1 -0.11768 -0.00466 0.07005
F2 0.00319 0.00058 0.00568
F3 -0.00056 0.00040 0.00481
F4 -0.00008 0.00022 -0.00046
F5 -0.00082 0.00003 -0.00181
F6 0.00021 -0.00030 -0.00144
F7 0.00190 -0.01096 0.00547
F8 0.00019 0.00004 -0.00110
F9 -0.00076 0.00042 -0.00173
F10 -0.00081 0.00007 -0.00176
F11 0.00443 -0.00984 -0.01023
F12 0.00062 -0.00004 0.00077
F13 0.00042 -0.00040 -0.00120
F14 0.00052 -0.00038 -0.00126
F15 0.00248 0.01081 0.00417
F16 -0.00517 0.00252 -0.00373
F17 0.00030 0.00053 -0.00035
F18 0.00007 0.00034 -0.00057
F19 -0.00043 0.00033 -0.00165
F20 0.00054 -0.00010 -0.00141
F21 0.02499 -0.00097 0.00860
F22 0.00038 -0.00003 -0.00117
F23 -0.00065 0.00060 -0.00186
F24 0.00013 0.00047 -0.00104
F25 0.00169 0.00311 -0.00065
F26 0.00002 0.00037 0.00001
F27 0.00041 -0.00027 -0.00137
F28 0.00057 -0.00036 -0.00143
Fe1 0.00398 -0.00038 -0.00191
Fe2 -0.00337 -0.00015 0.00288
Fe3 0.00518 0.00603 -0.00554
Fe4 -0.00058 -0.00055 -0.00139
Fe5 0.00024 -0.00015 0.00291
Fe6 0.00035 -0.00078 0.00281
Fe7 -0.00033 0.00027 0.00313
Fe8 -0.00012 0.00220 0.00026
Fe9 0.03261 -0.02155 -0.03398
Fe10 0.00018 -0.00011 0.00283
Ni1 -0.00014 -0.00028 -0.00013
Ni2 -0.00022 0.00011 0.00388
Ni3 -0.00086 0.00127 -0.00704
Ni4 0.00052 -0.00119 -0.00257
Ni5 -0.00065 0.00005 0.00100
Ni6 0.04659 0.01950 -0.02915
Ni7 -0.00002 0.00125 -0.00044
Ni8 0.00032 0.00008 0.00296
O1 0.00028 0.00031 -0.00034
O2 0.00258 0.00448 -0.00339
O3 -0.00130 -0.00038 -0.00061
O4 -0.00129 -0.00252 0.00050

F1 moved by -0.01500 0.00017 -0.00003; energy -116546.971689
F1 0.11921 0.00944 -0.06948
F2 -0.00305 -0.00111 -0.00597
F3 -0.00062 0.00090 -0.00137
F4 0.00062 -0.00025 0.00125
F5 -0.00025 -0.00035 -0.00012
F6 -0.00007 0.00034 0.00007
F7 -0.00151 0.00929 -0.00302
F8 -0.00045 0.00042 0.00069
F9 -0.00013 0.00001 0.00005
F10 0.00036 0.00005 0.00069
F11 -0.00456 0.00968 0.01086
F12 0.00089 0.00014 0.00206
F13 -0.00019 -0.00004 0.00056
F14 -0.00011 0.00001 0.00049
F15 -0.00266 -0.01002 -0.00310
F16 0.00488 -0.00245 0.00361
F17 -0.00133 0.00073 0.00204
F18 0.00078 -0.00010 0.00113
F19 0.00020 -0.00009 0.00008
F20 -0.00039 -0.00019 0.00007
F21 -0.02730 -0.00115 -0.00860
F22 -0.00022 0.00039 0.00058
F23 -0.00002 0.00017 -0.00009
F24 -0.00039 -0.00025 0.00058
F25 -0.00155 -0.00334 0.00069
F26 -0.00030 0.00010 0.00132
F27 -0.00025 0.00014 0.00042
F28 0.00001 0.00000 0.00029
Fe1 -0.00090 0.00066 -0.00201
Fe2 0.00347 0.00007 -0.00155
Fe3 -0.00682 -0.00627 0.00346
Fe4 -0.00030 -0.00134 -0.00240
Fe5 -0.00015 0.00011 -0.00066
Fe6 -0.00052 -0.00034 -0.00066
Fe7 0.00019 -0.00005 -0.00045
Fe8 -0.00028 -0.00213 0.00034
Fe9 -0.03040 0.01644 0.03019
Fe10 -0.00020 0.00018 -0.00074
Ni1 -0.00014 -0.00045 -0.00326
Ni2 0.00005 -0.00004 0.00050
Ni3 0.00241 0.00032 0.00384
Ni4 -0.00022 0.00048 -0.00321
Ni5 -0.00049 0.00017 -0.00209
Ni6 -0.04921 -0.02173 0.03198
Ni7 0.00150 0.00087 -0.00154
Ni8 0.00008 0.00037 -0.00053
O1 -0.00012 0.00022 0.00227
O2 -0.00329 -0.00323 0.00437
O3 -0.00059 -0.00034 0.00188
O4 0.00435 0.00361 0.00448

F1 moved by -0.00639 0.01357 0.00006; energy -116546.971806
F1 0.04183 -0.09431 -0.05769
F2 0.00469 -0.00235 0.00497
F3 -0.00095 0.00075 -0.00111
F4 0.00061 -0.00024 0.00121
F5 -0.00024 -0.00035 -0.00015
F6 -0.00018 -0.00003 -0.00001
F7 -0.01182 0.02151 -0.00830
F8 -0.00043 0.00041 0.00064
F9 -0.00014 0.00002 0.00002
F10 0.00002 0.00037 0.00026
F11 -0.00988 -0.00004 0.01028
F12 0.00082 0.00022 0.00196
F13 -0.00018 -0.00004 0.00052
F14 -0.00008 0.00003 0.00047
F15 0.00783 0.00704 -0.00312
F16 0.00063 0.00423 -0.00695
F17 -0.00073 0.00015 0.00242
F18 0.00076 -0.00010 0.00110
F19 0.00017 -0.00008 0.00006
F20 -0.00010 0.00013 -0.00002
F21 -0.01231 -0.00400 -0.00381
F22 -0.00022 0.00038 0.00056
F23 -0.00003 0.00018 -0.00012
F24 -0.00010 -0.00053 0.00106
F25 0.00216 0.00152 0.00019
F26 -0.00017 0.00004 0.00128
F27 -0.00024 0.00013 0.00039
F28 0.00000 -0.00003 0.00027
Fe1 0.00051 0.00176 -0.00199
Fe2 0.00134 -0.00308 -0.00155
Fe3 0.00268 0.03696 0.02506
Fe4 0.00025 -0.00168 -0.00276
Fe5 -0.00014 0.00011 -0.00060
Fe6 -0.00041 -0.00042 -0.00071
Fe7 0.00018 -0.00005 -0.00038
Fe8 0.00158 0.00107 0.00036
Fe9 -0.02886 0.01608 0.02624
Fe10 -0.00020 0.00017 -0.00067
Ni1 -0.00013 -0.00042 -0.00318
Ni2 0.00005 -0.00003 0.00056
Ni3 0.00284 -0.00114 0.00337
Ni4 -0.00077 -0.00056 -0.00330
Ni5 -0.00050 0.00014 -0.00209
Ni6 -0.00213 0.01128 0.00277
Ni7 0.00109 0.00135 -0.00113
Ni8 -0.00005 0.00046 -0.00036
O1 0.00018 0.00062 0.00220
O2 -0.00122 -0.00249 0.00133
O3 -0.00095 -0.00074 0.00178
O4 0.00295 0.00566 0.00869

F1 moved by 0.00639 -0.01357 -0.00006; energy -116546.971797
F1 -0.04509 0.09261 0.05885
F2 -0.00457 0.00180 -0.00519
F3 -0.00026 0.00053 0.00456
F4 -0.00016 0.00014 -0.00045
F5 -0.00082 0.00002 -0.00179
F6 0.00046 0.00016 -0.00139
F7 0.01204 -0.02299 0.01050
F8 0.00011 0.00009 -0.00111
F9 -0.00067 0.00048 -0.00168
F10 -0.00039 -0.00025 -0.00140
F11 0.00966 -0.00032 -0.00969
F12 0.00070 -0.00014 0.00088
F13 0.00037 -0.00038 -0.00129
F14 0.00050 -0.00040 -0.00123
F15 -0.00798 -0.00613 0.00422
F16 -0.00108 -0.00425 0.00681
F17 -0.00027 0.00111 -0.00075
F18 0.00010 0.00046 -0.00057
F19 -0.00041 0.00032 -0.00163
F20 0.00020 -0.00049 -0.00133
F21 0.01019 0.00180 0.00391
F22 0.00042 -0.00004 -0.00103
F23 -0.00066 0.00048 -0.00182
F24 -0.00016 0.00080 -0.00137
F25 -0.00205 -0.00168 -0.00014
F26 -0.00012 0.00043 0.00004
F27 0.00044 -0.00029 -0.00128
F28 0.00057 -0.00033 -0.00140
Fe1 0.00254 -0.00153 -0.00193
Fe2 -0.00124 0.00301 0.00287
Fe3 -0.00359 -0.03403 -0.02498
Fe4 -0.00115 -0.00019 -0.00099
Fe5 0.00024 -0.00015 0.00285
Fe6 0.00022 -0.00068 0.00289
Fe7 -0.00033 0.00027 0.00304
Fe8 -0.00200 -0.00102 0.00023
Fe9 0.03124 -0.02039 -0.02969
Fe10 0.00018 -0.00011 0.00278
Ni1 -0.00012 -0.00033 -0.00024
Ni2 -0.00024 0.00012 0.00384
Ni3 -0.00116 0.00292 -0.00654
Ni4 0.00108 -0.00011 -0.00248
Ni5 -0.00062 0.00007 0.00101
Ni6 0.00360 -0.01098 -0.00301
Ni7 0.00040 0.00074 -0.00087
Ni8 0.00043 0.00000 0.00276
O1 -0.00002 -0.00010 -0.00026
O2 0.00047 0.00359 -0.00015
O3 -0.00095 0.00005 -0.00052
O4 -0.00005 -0.00463 -0.00385

F1 moved by -0.00019 -0.00154 0.01492; energy -116546.971815
F1 0.07159 -0.01886 -0.10366
F2 0.00530 0.00120 0.00534
F3 0.00114 -0.00030 0.00347
F4 0.00116 -0.00063 0.00261
F5 0.00026 -0.00065 0.00126
F6 -0.00071 0.00053 0.00157
F7 -0.00304 0.00397 -0.00834
F8 -0.00095 0.00071 0.00210
F9 0.00040 -0.00032 0.00148
F10 0.00099 -0.00021 0.00181
F11 -0.00939 0.00700 0.00915
F12 0.00058 0.00021 0.00294
F13 -0.00066 0.00028 0.00197
F14 -0.00063 0.00036 0.00189
F15 0.00286 -0.00297 -0.00809
F16 0.00033 -0.00797 0.00883
F17 -0.00254 0.00226 0.00056
F18 0.00135 -0.00050 0.00253
F19 0.00071 -0.00046 0.00151
F20 -0.00104 0.00055 0.00181
F21 -0.00853 0.00082 -0.01037
F22 -0.00073 0.00069 0.00200
F23 0.00050 -0.00016 0.00133
F24 0.00050 -0.00083 0.00187
F25 -0.00043 -0.00068 -0.00433
F26 -0.00034 0.00032 0.00226
F27 -0.00078 0.00048 0.00187
F28 -0.00052 0.00031 0.00167
Fe1 0.00207 0.00009 -0.00529
Fe2 0.00099 -0.00004 -0.00335
Fe3 -0.00043 0.01798 0.02571
Fe4 0.00028 -0.00104 -0.00448
Fe5 -0.00047 0.00032 -0.00353
Fe6 -0.00070 -0.00012 -0.00361
Fe7 0.00060 -0.00029 -0.00333
Fe8 -0.00180 0.00063 -0.00349
Fe9 -0.02335 0.00996 0.03205
Fe10 -0.00051 0.00041 -0.00361
Ni1 -0.00005 -0.00048 -0.00578
Ni2 0.00026 -0.00014 -0.00219
Ni3 -0.00117 0.00164 0.00829
Ni4 -0.00088 0.00015 -0.00430
Ni5 -0.00039 0.00012 -0.00470
Ni6 -0.03127 -0.01855 0.04178
Ni7 0.00073 0.00059 -0.00327
Ni8 -0.00005 0.00037 -0.00311
O1 0.00044 0.00021 0.00422
O2 -0.00389 -0.00324 0.00355
O3 -0.00092 -0.00058 0.00357
O4 0.00318 0.00691 0.00784

F1 moved by 0.00019 0.00154 -0.01492; energy -116546.971803
F1 -0.07153 0.02097 0.10428
F2 -0.00513 -0.00171 -0.00549
F3 -0.00236 0.00160 -0.00014
F4 -0.00073 0.00052 -0.00184
F5 -0.00133 0.00033 -0.00320
F6 0.00106 -0.00039 -0.00299
F7 0.00351 -0.00556 0.01075
F8 0.00064 -0.00023 -0.00256
F9 -0.00119 0.00082 -0.00314
F10 -0.00135 0.00035 -0.00295
F11 0.00901 -0.00709 -0.00851
F12 0.00092 -0.00012 -0.00010
F13 0.00087 -0.00069 -0.00274
F14 0.00104 -0.00072 -0.00266
F15 -0.00304 0.00389 0.00917
F16 -0.00075 0.00764 -0.00883
F17 0.00159 -0.00105 0.00115
F18 -0.00049 0.00084 -0.00199
F19 -0.00094 0.00071 -0.00308
F20 0.00115 -0.00087 -0.00314
F21 0.00643 -0.00306 0.01046
F22 0.00092 -0.00037 -0.00246
F23 -0.00118 0.00083 -0.00327
F24 -0.00072 0.00114 -0.00216
F25 0.00042 0.00042 0.00426
F26 0.00005 0.00015 -0.00092
F27 0.00099 -0.00063 -0.00276
F28 0.00109 -0.00067 -0.00279
Fe1 0.00089 0.00021 0.00140
Fe2 -0.00090 -0.00002 0.00467
Fe3 -0.00111 -0.01735 -0.02752
Fe4 -0.00117 -0.00084 0.00072
Fe5 0.00056 -0.00036 0.00578
Fe6 0.00052 -0.00096 0.00579
Fe7 -0.00075 0.00052 0.00600
Fe8 0.00134 -0.00056 0.00410
Fe9 0.02538 -0.01447 -0.03439
Fe10 0.00049 -0.00034 0.00571
Ni1 -0.00020 -0.00026 0.00236
Ni2 -0.00045 0.00023 0.00660
Ni3 0.00273 0.00008 -0.01164
Ni4 0.00119 -0.00084 -0.00148
Ni5 -0.00073 0.00010 0.00363
Ni6 0.03037 0.01762 -0.04088
Ni7 0.00074 0.00151 0.00128
Ni8 0.00041 0.00007 0.00551
O1 -0.00026 0.00032 -0.00229
O2 0.00324 0.00444 -0.00245
O3 -0.00095 -0.00011 -0.00228
O4 -0.00025 -0.00596 -0.00294

F2 moved by 0.01500 -0.00017 0.00003; energy -116546.971764
F1 0.00289 0.00696 0.00640
F2 -0.10843 0.00271 -0.06724
F3 -0.00057 0.00074 0.00231
F4 0.00057 -0.00030 0.00124
F5 -0.00002 -0.00014 -0.00025
F6 0.00250 0.00157 -0.00595
F7 0.00214 -0.00289 0.00379
F8 -0.00049 0.00046 0.00064
F9 -0.00008 0.00008 0.00007
F10 0.00208 0.00073 -0.00077
F11 0.02706 -0.00101 -0.00946
F12 0.00063 0.00011 0.00204
F13 -0.00021 -0.00003 0.00049
F14 0.00037 0.00018 0.00039
F15 -0.00394 -0.00173 0.00189
F16 0.00167 0.00963 -0.00379
F17 -0.00063 0.00060 0.00129
F18 0.00080 -0.00003 0.00112
F19 -0.00005 -0.00019 -0.00011
F20 -0.00353 0.00366 0.00459
F21 -0.00092 -0.00174 -0.00239
F22 -0.00020 0.00036 0.00066
F23 -0.00006 0.00010 -0.00005
F24 0.00254 -0.00769 0.00602
F25 0.00357 -0.01270 -0.00529
F26 -0.00024 0.00030 0.00131
F27 -0.00019 0.00011 0.00048
F28 -0.00031 -0.00024 0.00061
Fe1 0.00171 0.00016 -0.00315
Fe2 0.03472 0.01723 0.02725
Fe3 0.03446 -0.01993 0.03435
Fe4 -0.00028 -0.00098 -0.00306
Fe5 -0.00015 0.00011 -0.00067
Fe6 0.00025 0.00144 0.00117
Fe7 0.00016 -0.00009 -0.00055
Fe8 0.00394 0.00337 0.00709
Fe9 0.00222 -0.00170 -0.00239
Fe10 -0.00020 0.00017 -0.00075
Ni1 -0.00007 -0.00040 -0.00329
Ni2 0.00018 -0.00008 0.00058
Ni3 0.00024 -0.00040 -0.00193
Ni4 0.00002 -0.00038 -0.00383
Ni5 -0.00050 0.00008 -0.00214
Ni6 -0.00182 -0.00007 0.00457
Ni7 0.00067 0.00104 -0.00190
Ni8 -0.00295 -0.00046 -0.00074
O1 0.00022 0.00023 0.00212
O2 -0.00051 0.00075 0.00134
O3 -0.00095 -0.00042 0.00184
O4 0.00168 0.00079 0.00404

F2 moved by -0.01500 0.00017 -0.00003; energy -116546.971768
F1 -0.00347 -0.00625 -0.00548
F2 0.10736 -0.00687 0.06766
F3 -0.00065 0.00055 0.00116
F4 -0.00017 0.00016 -0.00049
F5 -0.00105 -0.00019 -0.00169
F6 -0.00213 -0.00145 0.00455
F7 -0.00180 0.00131 -0.00152
F8 0.00013 0.00007 -0.00115
F9 -0.00069 0.00047 -0.00172
F10 -0.00240 -0.00052 -0.00033
F11 -0.02720 0.00066 0.00971
F12 0.00088 -0.00002 0.00081
F13 0.00039 -0.00039 -0.00132
F14 0.00004 -0.00054 -0.00116
F15 0.00376 0.00254 -0.00076
F16 -0.00199 -0.00965 0.00361
F17 -0.00035 0.00064 0.00040
F18 0.00008 0.00046 -0.00061
F19 -0.00018 0.00044 -0.00147
F20 0.00360 -0.00401 -0.00592
F21 -0.00128 -0.00048 0.00240
F22 0.00043 -0.00004 -0.00107
F23 -0.00065 0.00049 -0.00187
F24 -0.00281 0.00783 -0.00615
F25 -0.00357 0.01251 0.00537
F26 -0.00004 0.00016 0.00001
F27 0.00044 -0.00030 -0.00132
F28 0.00088 -0.00013 -0.00173
Fe1 0.00130 0.00008 -0.00079
Fe2 -0.03169 -0.01568 -0.02381
Fe3 -0.03778 0.02167 -0.03882
Fe4 -0.00060 -0.00090 -0.00070
Fe5 0.00026 -0.00016 0.00293
Fe6 -0.00044 -0.00252 0.00102
Fe7 -0.00031 0.00031 0.00320
Fe8 -0.00433 -0.00294 -0.00671
Fe9 -0.00175 -0.00195 0.00088
Fe10 0.00019 -0.00012 0.00287
Ni1 -0.00017 -0.00036 -0.00015
Ni2 -0.00038 0.00018 0.00383
Ni3 0.00138 0.00211 -0.00129
Ni4 0.00028 -0.00030 -0.00194
Ni5 -0.00062 0.00013 0.00108
Ni6 0.00301 0.00027 -0.00450
Ni7 0.00080 0.00106 -0.00008
Ni8 0.00329 0.00092 0.00313
O1 -0.00006 0.00030 -0.00018
O2 -0.00025 0.00042 -0.00019
O3 -0.00096 -0.00025 -0.00059
O4 0.00125 0.00032 0.00093

F2 moved by -0.00639 0.01357 0.00006; energy -116546.971779
F1 -0.00085 -0.00409 -0.00081
F2 0.05035 -0.09358 0.06722
F3 -0.00053 0.00047 0.00119
F4 -0.00018 0.00016 -0.00048
F5 -0.00077 0.00030 -0.00174
F6 0.00530 -0.00162 -0.00589
F7 -0.00234 0.00048 -0.00169
F8 0.00013 0.00007 -0.00114
F9 -0.00066 0.00049 -0.00172
F10 -0.00048 0.00233 -0.00021
F11 -0.01289 -0.00236 0.00559
F12 0.00088 -0.00003 0.00081
F13 0.00037 -0.00038 -0.00133
F14 0.00045 -0.00074 -0.00160
F15 0.00454 0.00570 -0.00538
F16 0.00764 0.00543 0.00376
F17 -0.00042 0.00069 0.00034
F18 0.00008 0.00046 -0.00060
F19 -0.00042 0.00008 -0.00151
F20 0.00040 0.00234 0.00435
F21 -0.00159 -0.00104 0.00236
F22 0.00043 -0.00004 -0.00105
F23 -0.00066 0.00046 -0.00186
F24 -0.00816 -0.00026 -0.00639
F25 -0.01213 0.02412 0.00971
F26 -0.00004 0.00017 0.00002
F27 0.00045 -0.00031 -0.00131
F28 0.00052 0.00018 -0.00131
Fe1 0.00132 0.00007 -0.00091
Fe2 0.00062 0.00476 -0.00681
Fe3 -0.03542 0.02480 -0.03880
Fe4 -0.00058 -0.00084 -0.00069
Fe5 0.00025 -0.00016 0.00292
Fe6 0.00158 0.00059 0.00103
Fe7 -0.00045 0.00040 0.00305
Fe8 0.00108 0.03475 -0.02328
Fe9 -0.00053 -0.00275 -0.00047
Fe10 0.00019 -0.00011 0.00286
Ni1 -0.00017 -0.00036 -0.00016
Ni2 -0.00026 0.00010 0.00397
Ni3 0.00025 0.00288 0.00002
Ni4 0.00024 -0.00028 -0.00180
Ni5 -0.00061 0.00014 0.00107
Ni6 0.00139 -0.00235 -0.00443
Ni7 0.00075 0.00101 -0.00008
Ni8 0.00091 -0.00291 0.00321
O1 -0.00004 0.00029 -0.00016
O2 -0.00042 0.00015 -0.00024
O3 -0.00095 -0.00025 -0.00059
O4 0.00141 0.00065 0.00095

F2 moved by 0.00639 -0.01357 -0.00006; energy -116546.971782
F1 0.00032 0.00491 0.00189
F2 -0.04747 0.09550 -0.06671
F3 -0.00069 0.00082 0.00228
F4 0.00054 -0.00031 0.00124
F5 -0.00030 -0.00063 -0.00021
F6 -0.00492 0.00181 0.00446
F7 0.00272 -0.00203 0.00397
F8 -0.00050 0.00046 0.00063
F9 -0.00008 0.00007 0.00006
F10 0.00006 -0.00226 -0.00091
F11 0.01275 0.00208 -0.00515
F12 0.00064 0.00011 0.00203
F13 -0.00020 -0.00003 0.00045
F14 -0.00004 0.00038 0.00084
F15 -0.00461 -0.00482 0.00634
F16 -0.00806 -0.00563 -0.00399
F17 -0.00056 0.00054 0.00134
F18 0.00080 -0.00001 0.00112
F19 0.00019 0.00016 -0.00007
F20 -0.00025 -0.00273 -0.00567
F21 -0.00059 -0.00115 -0.00235
F22 -0.00020 0.00036 0.00069
F23 -0.00004 0.00010 -0.00006
F24 0.00808 0.00069 0.00632
F25 0.01212 -0.02429 -0.00982
F26 -0.00024 0.00029 0.00131
F27 -0.00020 0.00012 0.00048
F28 0.00004 -0.00055 0.00018
Fe1 0.00170 0.00017 -0.00304
Fe2 -0.00087 -0.00502 0.00791
Fe3 0.03161 -0.02382 0.03432
Fe4 -0.00030 -0.00104 -0.00306
Fe5 -0.00015 0.00011 -0.00066
Fe6 -0.00177 -0.00165 0.00115
Fe7 0.00029 -0.00017 -0.00041
Fe8 -0.00179 -0.03799 0.02590
Fe9 0.00102 -0.00092 -0.00104
Fe10 -0.00020 0.00017 -0.00074
Ni1 -0.00006 -0.00040 -0.00329
Ni2 0.00005 0.00000 0.00046
Ni3 0.00134 -0.00115 -0.00323
Ni4 0.00004 -0.00039 -0.00396
Ni5 -0.00050 0.00008 -0.00213
Ni6 -0.00031 0.00234 0.00451
Ni7 0.00073 0.00108 -0.00190
Ni8 -0.00058 0.00338 -0.00084
O1 0.00023 0.00023 0.00211
O2 -0.00035 0.00102 0.00140
O3 -0.00096 -0.00042 0.00185
O4 0.00152 0.00047 0.00403

F2 moved by -0.00019 -0.00154 0.01492; energy -116546.971764
F1 0.00540 0.00879 0.00662
F2 -0.06437 0.05274 -0.10398
F3 -0.00075 0.00078 0.00332
F4 0.00112 -0.00074 0.00278
F5 0.00049 -0.00086 0.00158
F6 -0.00688 -0.00165 0.00711
F7 0.00297 -0.00272 0.00201
F8 -0.00106 0.00080 0.00220
F9 0.00057 -0.00029 0.00164
F10 -0.00056 -0.00001 -0.00573
F11 0.00981 -0.00024 -0.01007
F12 0.00044 0.00022 0.00316
F13 -0.00077 0.00032 0.00195
F14 -0.00062 0.00083 0.00210
F15 -0.00520 -0.00827 0.00738
F16 -0.00480 0.00116 -0.00975
F17 -0.00067 0.00069 0.00238
F18 0.00140 -0.00036 0.00267
F19 0.00070 -0.00041 0.00161
F20 -0.00080 0.00551 0.00546
F21 -0.00318 0.00046 0.00172
F22 -0.00074 0.00071 0.00234
F23 0.00057 -0.00037 0.00152
F24 0.00701 -0.00355 0.00498
F25 0.00592 -0.01108 -0.01096
F26 -0.00047 0.00043 0.00245
F27 -0.00081 0.00048 0.00212
F28 -0.00090 0.00005 0.00177
Fe1 0.00192 -0.00011 -0.00495
Fe2 0.01713 0.00579 0.02778
Fe3 0.03096 -0.02132 0.04364
Fe4 -0.00022 -0.00100 -0.00496
Fe5 -0.00050 0.00034 -0.00386
Fe6 0.00108 -0.00160 -0.00274
Fe7 0.00059 -0.00029 -0.00369
Fe8 0.00009 -0.02456 0.03028
Fe9 0.00088 -0.00271 -0.00493
Fe10 -0.00054 0.00042 -0.00394
Ni1 0.00005 -0.00045 -0.00612
Ni2 0.00019 -0.00011 -0.00251
Ni3 0.00203 0.00020 -0.00556
Ni4 0.00010 -0.00026 -0.00570
Ni5 -0.00038 0.00003 -0.00498
Ni6 0.00128 -0.00019 0.01102
Ni7 0.00070 0.00107 -0.00383
Ni8 0.00028 0.00062 -0.00284
O1 0.00041 0.00008 0.00416
O2 -0.00033 0.00070 0.00357
O3 -0.00085 -0.00053 0.00403
O4 0.00133 0.00048 0.00573

F2 moved by 0.00019 0.00154 -0.01492; energy -116546.971760
F1 -0.00612 -0.00813 -0.00570
F2 0.06646 -0.05376 0.10513
F3 -0.00044 0.00049 0.00012
F4 -0.00078 0.00057 -0.00203
F5 -0.00155 0.00052 -0.00352
F6 0.00711 0.00179 -0.00836
F7 -0.00259 0.00114 0.00035
F8 0.00069 -0.00027 -0.00274
F9 -0.00128 0.00087 -0.00330
F10 0.00018 0.00016 0.00436
F11 -0.00992 0.00005 0.01056
F12 0.00107 -0.00014 -0.00032
F13 0.00093 -0.00073 -0.00287
F14 0.00105 -0.00118 -0.00286
F15 0.00512 0.00937 -0.00650
F16 0.00445 -0.00133 0.00947
F17 -0.00031 0.00054 -0.00070
F18 -0.00054 0.00085 -0.00216
F19 -0.00094 0.00067 -0.00319
F20 0.00089 -0.00577 -0.00671
F21 0.00105 -0.00271 -0.00170
F22 0.00098 -0.00040 -0.00267
F23 -0.00127 0.00090 -0.00344
F24 -0.00701 0.00379 -0.00499
F25 -0.00603 0.01081 0.01110
F26 0.00019 0.00003 -0.00113
F27 0.00106 -0.00068 -0.00294
F28 0.00146 -0.00043 -0.00290
Fe1 0.00109 0.00036 0.00104
Fe2 -0.01631 -0.00565 -0.02633
Fe3 -0.03535 0.02311 -0.04752
Fe4 -0.00068 -0.00088 0.00121
Fe5 0.00061 -0.00039 0.00613
Fe6 -0.00123 0.00049 0.00499
Fe7 -0.00075 0.00052 0.00633
Fe8 -0.00038 0.02310 -0.02925
Fe9 -0.00047 -0.00090 0.00343
Fe10 0.00053 -0.00037 0.00606
Ni1 -0.00028 -0.00031 0.00268
Ni2 -0.00041 0.00022 0.00694
Ni3 -0.00048 0.00153 0.00235
Ni4 0.00019 -0.00042 -0.00007
Ni5 -0.00073 0.00019 0.00393
Ni6 -0.00006 0.00022 -0.01115
Ni7 0.00077 0.00103 0.00184
Ni8 0.00008 -0.00016 0.00521
O1 -0.00023 0.00045 -0.00222
O2 -0.00041 0.00046 -0.00243
O3 -0.00104 -0.00016 -0.00276
O4 0.00164 0.00062 -0.00076

F3 moved by 0.01500 -0.00017 0.00003; energy -116546.971569
F1 -0.00026 -0.00001 0.00225
F2 0.00007 -0.00018 -0.00025
F3 -0.13353 0.03737 0.02657
F4 0.00003 -0.00031 0.00010
F5 -0.00060 -0.00012 -0.00116
F6 0.00027 0.00006 -0.00091
F7 -0.00185 -0.00173 0.00161
F8 -0.00047 0.00026 -0.00035
F9 -0.00043 0.00034 -0.00102
F10 -0.00022 0.00011 -0.00080
F11 -0.00018 -0.00022 0.00005
F12 0.00550 0.00510 -0.00359
F13 0.00016 -0.00023 -0.00064
F14 0.00028 -0.00023 -0.00057
F15 0.00015 -0.00085 -0.00154
F16 -0.00035 -0.00011 -0.00027
F17 0.00284 0.00621 0.00081
F18 0.00107 0.00040 0.00037
F19 -0.00019 0.00017 -0.00098
F20 0.00010 -0.00023 -0.00087
F21 0.00115 0.00140 -0.00298
F22 0.00029 0.00022 -0.00035
F23 -0.00041 0.00031 -0.00116
F24 -0.00018 0.00020 -0.00031
F25 0.00017 -0.00009 -0.00033
F26 -0.00653 -0.00091 -0.00073
F27 0.00018 -0.00016 -0.00061
F28 0.00035 -0.00023 -0.00075
Fe1 0.05112 -0.03090 -0.03112
Fe2 0.00002 0.00002 0.00110
Fe3 -0.00116 -0.00089 -0.00127
Fe4 0.00600 0.00107 -0.00125
Fe5 0.00021 -0.00011 0.00160
Fe6 -0.00004 -0.00058 0.00150
Fe7 -0.00014 0.00015 0.00171
Fe8 -0.00035 0.00007 0.00066
Fe9 -0.00404 -0.00154 -0.00313
Fe10 -0.00002 0.00001 0.00153
Ni1 -0.00293 -0.00094 -0.00099
Ni2 -0.00014 0.00007 0.00259
Ni3 0.01237 -0.00079 -0.00758
Ni4 -0.00167 0.00049 -0.00462
Ni5 -0.00050 0.00108 -0.00081
Ni6 0.00207 0.00041 0.00058
Ni7 0.02050 0.00673 0.00672
Ni8 0.00021 0.00020 0.00156
O1 0.00115 -0.00648 0.00709
O2 0.04132 0.00338 0.00429
O3 0.00526 0.00073 0.00048
O4 0.00336 -0.01867 0.00777

F3 moved by -0.01500 0.00017 -0.00003; energy -116546.971590
F1 -0.00032 0.00080 -0.00121
F2 -0.00002 -0.00039 0.00007
F3 0.13175 -0.03295 -0.01978
F4 0.00032 0.00014 0.00065
F5 -0.00047 -0.00021 -0.00078
F6 0.00013 0.00014 -0.00052
F7 0.00225 0.00012 0.00069
F8 0.00009 0.00027 -0.00020
F9 -0.00028 0.00024 -0.00062
F10 -0.00011 0.00001 -0.00039
F11 0.00010 -0.00001 0.00035
F12 -0.00398 -0.00485 0.00632
F13 0.00001 -0.00019 -0.00026
F14 0.00013 -0.00013 -0.00019
F15 -0.00029 0.00176 0.00264
F16 -0.00003 -0.00001 -0.00002
F17 -0.00384 -0.00505 0.00087
F18 -0.00019 0.00008 0.00015
F19 -0.00004 0.00007 -0.00059
F20 -0.00001 -0.00015 -0.00047
F21 -0.00332 -0.00363 0.00307
F22 -0.00005 0.00010 0.00002
F23 -0.00029 0.00023 -0.00076
F24 -0.00004 0.00013 0.00010
F25 -0.00024 -0.00017 0.00038
F26 0.00623 0.00143 0.00212
F27 0.00006 -0.00003 -0.00019
F28 0.00021 -0.00015 -0.00037
Fe1 -0.04407 0.02846 0.02461
Fe2 0.00007 -0.00009 0.00021
Fe3 -0.00034 0.00091 -0.00059
Fe4 -0.00689 -0.00303 -0.00251
Fe5 -0.00010 0.00006 0.00066
Fe6 -0.00015 -0.00050 0.00069
Fe7 -0.00003 0.00007 0.00092
Fe8 -0.00008 -0.00001 -0.00007
Fe9 0.00444 -0.00198 0.00160
Fe10 0.00001 0.00004 0.00057
Ni1 0.00267 0.00015 -0.00246
Ni2 -0.00008 0.00004 0.00183
Ni3 -0.01177 0.00308 0.00521
Ni4 0.00188 -0.00123 -0.00111
Ni5 -0.00057 -0.00084 -0.00028
Ni6 -0.00088 -0.00036 -0.00054
Ni7 -0.02096 -0.00554 -0.01022
Ni8 0.00014 0.00025 0.00081
O1 -0.00086 0.00710 -0.00518
O2 -0.04273 -0.00218 -0.00309
O3 -0.00712 -0.00157 0.00071
O4 -0.00030 0.01962 -0.00286

F3 moved by -0.00639 0.01357 0.00006; energy -116546.971699
F1 -0.00052 0.00058 -0.00107
F2 0.00009 -0.00046 0.00008
F3 0.08545 -0.08978 -0.02618
F4 0.00007 -0.00042 0.00079
F5 -0.00045 -0.00021 -0.00075
F6 0.00012 0.00013 -0.00048
F7 0.00222 0.00202 0.00393
F8 -0.00020 0.00045 -0.00006
F9 -0.00028 0.00021 -0.00060
F10 -0.00009 0.00000 -0.00033
F11 -0.00008 -0.00025 0.00037
F12 0.00372 -0.00527 0.00081
F13 -0.00001 -0.00018 -0.00020
F14 0.00012 -0.00012 -0.00015
F15 -0.00134 0.00055 0.00269
F16 -0.00012 0.00004 0.00006
F17 0.00337 0.00557 0.00138
F18 0.00030 0.00088 0.00017
F19 -0.00003 0.00007 -0.00056
F20 -0.00002 -0.00014 -0.00044
F21 -0.00118 -0.00335 -0.00018
F22 0.00020 -0.00014 -0.00006
F23 -0.00027 0.00023 -0.00073
F24 -0.00004 0.00013 0.00012
F25 -0.00008 0.00012 0.00040
F26 0.00197 0.00808 0.00857
F27 0.00005 -0.00002 -0.00019
F28 0.00021 -0.00014 -0.00034
Fe1 -0.04068 0.02546 0.02325
Fe2 0.00011 -0.00005 0.00014
Fe3 -0.00123 0.00135 -0.00157
Fe4 -0.00084 0.01067 -0.00805
Fe5 -0.00010 0.00011 0.00060
Fe6 -0.00016 -0.00049 0.00062
Fe7 -0.00001 0.00007 0.00085
Fe8 -0.00011 -0.00006 -0.00013
Fe9 0.00121 -0.00489 0.00162
Fe10 -0.00002 0.00001 0.00051
Ni1 0.00090 0.00102 -0.00138
Ni2 -0.00007 0.00004 0.00177
Ni3 -0.00695 0.01186 0.00583
Ni4 0.00214 -0.00336 -0.00172
Ni5 0.00050 -0.00280 -0.00153
Ni6 -0.00008 -0.00077 0.00029
Ni7 -0.00460 0.00957 -0.00028
Ni8 0.00014 0.00025 0.00075
O1 -0.00636 -0.00015 -0.00550
O2 -0.02171 -0.00604 -0.00574
O3 -0.00310 0.00260 0.00140
O4 -0.01212 0.03707 0.00125

F3 moved by 0.00639 -0.01357 -0.00006; energy -116546.971670
F1 -0.00006 0.00023 0.00212
F2 -0.00004 -0.00010 -0.00029
F3 -0.08950 0.09050 0.03187
F4 0.00029 0.00027 -0.00002
F5 -0.00061 -0.00012 -0.00119
F6 0.00028 0.00004 -0.00094
F7 -0.00176 -0.00362 -0.00155
F8 -0.00016 0.00008 -0.00043
F9 -0.00044 0.00034 -0.00105
F10 -0.00024 0.00012 -0.00082
F11 -0.00002 0.00001 0.00003
F12 -0.00219 0.00536 0.00201
F13 0.00017 -0.00023 -0.00069
F14 0.00029 -0.00023 -0.00061
F15 0.00116 0.00030 -0.00159
F16 -0.00026 -0.00016 -0.00033
F17 -0.00438 -0.00431 0.00028
F18 0.00057 -0.00041 0.00036
F19 -0.00019 0.00018 -0.00101
F20 0.00012 -0.00024 -0.00090
F21 -0.00097 0.00112 0.00015
F22 0.00004 0.00045 -0.00027
F23 -0.00042 0.00032 -0.00119
F24 -0.00019 0.00021 -0.00033
F25 0.00002 -0.00036 -0.00036
F26 -0.00237 -0.00770 -0.00742
F27 0.00019 -0.00017 -0.00063
F28 0.00036 -0.00023 -0.00078
Fe1 0.04756 -0.02684 -0.02942
Fe2 -0.00001 -0.00001 0.00116
Fe3 -0.00028 -0.00133 -0.00027
Fe4 0.00009 -0.01132 0.00342
Fe5 0.00021 -0.00016 0.00164
Fe6 -0.00003 -0.00059 0.00156
Fe7 -0.00015 0.00016 0.00178
Fe8 -0.00032 0.00011 0.00072
Fe9 -0.00082 0.00119 -0.00315
Fe10 0.00000 0.00005 0.00159
Ni1 -0.00114 -0.00180 -0.00210
Ni2 -0.00015 0.00007 0.00264
Ni3 0.00755 -0.00943 -0.00809
Ni4 -0.00181 0.00277 -0.00401
Ni5 -0.00161 0.00304 0.00046
Ni6 0.00129 0.00081 -0.00024
Ni7 0.00613 -0.00747 -0.00165
Ni8 0.00021 0.00020 0.00162
O1 0.00650 0.00058 0.00741
O2 0.02097 0.00714 0.00684
O3 0.00131 -0.00328 -0.00017
O4 0.01485 -0.03546 0.00384

F3 moved by -0.00019 -0.00154 0.01492; energy -116546.971976
F1 0.00282 -0.00130 0.00230
F2 0.00058 -0.00060 0.00147
F3 0.02095 -0.01216 -0.08300
F4 0.00065 -0.00038 0.00174
F5 0.00002 -0.00051 0.00057
F6 -0.00037 0.00043 0.00089
F7 0.00186 0.00557 0.00514
F8 -0.00080 0.00053 0.00125
F9 0.00021 -0.00009 0.00076
F10 0.00041 -0.00033 0.00106
F11 -0.00054 0.00021 0.00177
F12 -0.00509 -0.00189 0.00446
F13 -0.00044 0.00016 0.00114
F14 -0.00037 0.00021 0.00120
F15 -0.00163 0.00173 0.00088
F16 0.00028 -0.00040 0.00140
F17 -0.00162 -0.00034 -0.00566
F18 0.00127 -0.00032 0.00236
F19 0.00046 -0.00027 0.00079
F20 -0.00051 0.00017 0.00094
F21 -0.00748 -0.00523 0.00453
F22 -0.00041 0.00058 0.00130
F23 0.00025 -0.00011 0.00063
F24 0.00041 -0.00017 0.00148
F25 -0.00053 0.00018 0.00172
F26 -0.00024 0.00701 0.00496
F27 -0.00048 0.00025 0.00120
F28 -0.00027 0.00014 0.00098
Fe1 -0.03118 0.02016 0.02460
Fe2 0.00045 -0.00031 -0.00265
Fe3 -0.00220 0.00025 -0.00444
Fe4 -0.00211 -0.01388 0.01819
Fe5 -0.00030 0.00020 -0.00204
Fe6 -0.00054 -0.00022 -0.00216
Fe7 0.00038 -0.00017 -0.00191
Fe8 0.00020 -0.00019 -0.00297
Fe9 0.00332 -0.00304 0.00926
Fe10 -0.00049 0.00038 -0.00220
Ni1 -0.00006 -0.00156 -0.00466
Ni2 0.00013 -0.00008 -0.00082
Ni3 0.00426 -0.00226 0.01033
Ni4 0.00098 -0.00092 0.00736
Ni5 0.00056 0.00050 -0.00359
Ni6 -0.00015 0.00100 -0.00340
Ni7 0.01554 0.00887 0.02744
Ni8 -0.00006 0.00038 -0.00184
O1 0.00756 -0.00412 0.00631
O2 -0.00814 -0.00295 -0.01421
O3 -0.00189 -0.00016 -0.00220
O4 0.00436 0.00510 -0.01270

F3 moved by 0.00019 0.00154 -0.01492; energy -116546.971924
F1 -0.00332 0.00204 -0.00120
F2 -0.00053 0.00004 -0.00168
F3 -0.02124 0.01305 0.08690
F4 -0.00028 0.00022 -0.00096
F5 -0.00108 0.00017 -0.00249
F6 0.00076 -0.00026 -0.00230
F7 -0.00142 -0.00700 -0.00271
F8 0.00043 0.00001 -0.00175
F9 -0.00094 0.00065 -0.00241
F10 -0.00074 0.00044 -0.00219
F11 0.00044 -0.00047 -0.00136
F12 0.00675 0.00202 -0.00170
F13 0.00059 -0.00057 -0.00202
F14 0.00078 -0.00056 -0.00195
F15 0.00146 -0.00083 0.00013
F16 -0.00066 0.00028 -0.00165
F17 0.00067 0.00161 0.00734
F18 -0.00041 0.00080 -0.00183
F19 -0.00068 0.00052 -0.00236
F20 0.00061 -0.00054 -0.00226
F21 0.00510 0.00290 -0.00436
F22 0.00065 -0.00025 -0.00164
F23 -0.00094 0.00065 -0.00253
F24 -0.00063 0.00052 -0.00170
F25 0.00047 -0.00042 -0.00167
F26 0.00000 -0.00672 -0.00373
F27 0.00073 -0.00045 -0.00201
F28 0.00083 -0.00051 -0.00209
Fe1 0.03494 -0.02037 -0.02838
Fe2 -0.00036 0.00025 0.00394
Fe3 0.00067 -0.00024 0.00258
Fe4 0.00124 0.01296 -0.02252
Fe5 0.00040 -0.00024 0.00427
Fe6 0.00036 -0.00085 0.00432
Fe7 -0.00055 0.00039 0.00452
Fe8 -0.00063 0.00024 0.00353
Fe9 -0.00280 -0.00061 -0.01055
Fe10 0.00048 -0.00033 0.00428
Ni1 -0.00016 0.00082 0.00118
Ni2 -0.00035 0.00018 0.00522
Ni3 -0.00336 0.00444 -0.01270
Ni4 -0.00070 0.00023 -0.01320
Ni5 -0.00167 -0.00031 0.00250
Ni6 0.00133 -0.00092 0.00341
Ni7 -0.01511 -0.00729 -0.03012
Ni8 0.00041 0.00007 0.00420
O1 -0.00761 0.00477 -0.00455
O2 0.00742 0.00405 0.01521
O3 0.00004 -0.00055 0.00355
O4 -0.00137 -0.00398 0.01753

F4 moved by 0.01500 -0.00017 0.00003; energy -116546.971823
F1 -0.00065 0.00060 0.00147
F2 0.00040 -0.00052 0.00085
F3 -0.00071 0.00043 0.00216
F4 -0.10086 0.00598 -0.05928
F5 -0.00039 -0.00043 0.00000
F6 -0.00022 0.00024 0.00029
F7 0.00066 -0.00106 0.00211
F8 0.00329 -0.01152 -0.00381
F9 -0.00132 -0.00177 0.00111
F10 0.00013 -0.00015 0.00043
F11 -0.00041 0.00001 0.00117
F12 -0.00143 0.00140 0.00362
F13 -0.00539 -0.00356 0.00257
F14 -0.00022 0.00001 0.00044
F15 -0.00044 0.00067 0.00145
F16 0.00011 -0.00024 0.00092
F17 0.00018 0.00081 0.00153
F18 0.00232 0.01076 -0.00472
F19 0.00030 0.00003 0.00045
F20 -0.00027 0.00009 0.00032
F21 -0.00070 -0.00138 0.00092
F22 0.02678 0.00143 -0.00995
F23 0.00014 -0.00031 -0.00272
F24 0.00021 -0.00007 0.00073
F25 -0.00028 0.00014 0.00096
F26 0.00130 0.00192 -0.00462
F27 0.00248 0.00636 0.00636
F28 0.00007 0.00005 0.00032
Fe1 0.00413 -0.00028 -0.00330
Fe2 0.00028 -0.00017 -0.00132
Fe3 -0.00104 0.00019 -0.00281
Fe4 -0.00038 0.00017 -0.00266
Fe5 0.03018 -0.01558 0.02747
Fe6 -0.00051 -0.00032 -0.00090
Fe7 0.00226 -0.00068 -0.00078
Fe8 0.00002 -0.00010 -0.00169
Fe9 0.00014 -0.00185 -0.00268
Fe10 -0.00272 -0.00030 0.00535
Ni1 0.02821 0.01028 0.01932
Ni2 0.00023 -0.00112 0.00119
Ni3 0.00079 0.00093 -0.00323
Ni4 -0.00005 -0.00154 -0.00265
Ni5 0.01021 0.00151 0.00475
Ni6 0.00045 0.00014 -0.00179
Ni7 -0.00220 0.00083 -0.00128
Ni8 0.00004 0.00038 -0.00057
O1 0.00202 0.00483 0.00065
O2 -0.00003 0.00093 0.00170
O3 0.00214 -0.00842 0.01608
O4 0.00076 0.00029 0.00411

F4 moved by -0.01500 0.00017 -0.00003; energy -116546.971820
F1 0.00006 0.00017 -0.00041
F2 -0.00031 -0.00006 -0.00110
F3 -0.00044 0.00081 0.00125
F4 0.10044 -0.00928 0.06039
F5 -0.00065 0.00012 -0.00191
F6 0.00042 -0.00017 -0.00167
F7 -0.00024 -0.00052 0.00018
F8 -0.00355 0.01209 0.00345
F9 -0.00003 0.00228 -0.00300
F10 -0.00056 0.00031 -0.00152
F11 0.00030 -0.00045 -0.00077
F12 0.00286 -0.00131 -0.00076
F13 0.00533 0.00285 -0.00287
F14 0.00062 -0.00038 -0.00125
F15 0.00027 0.00022 -0.00044
F16 -0.00052 0.00018 -0.00095
F17 -0.00117 0.00045 0.00016
F18 -0.00140 -0.01045 0.00524
F19 -0.00054 0.00018 -0.00204
F20 0.00039 -0.00030 -0.00164
F21 -0.00147 -0.00084 -0.00091
F22 -0.02643 -0.00086 0.00905
F23 -0.00086 0.00107 0.00081
F24 -0.00042 0.00035 -0.00121
F25 0.00044 -0.00030 -0.00096
F26 -0.00157 -0.00148 0.00597
F27 -0.00228 -0.00662 -0.00742
F28 0.00049 -0.00040 -0.00147
Fe1 -0.00115 0.00056 -0.00058
Fe2 -0.00018 0.00012 0.00263
Fe3 -0.00048 -0.00016 0.00103
Fe4 -0.00051 -0.00204 -0.00111
Fe5 -0.03159 0.01702 -0.02732
Fe6 0.00034 -0.00078 0.00307
Fe7 -0.00242 0.00078 0.00348
Fe8 -0.00045 0.00016 0.00227
Fe9 0.00032 -0.00174 0.00117
Fe10 0.00274 0.00048 -0.00323
Ni1 -0.02563 -0.00944 -0.02072
Ni2 -0.00021 0.00119 0.00313
Ni3 0.00076 0.00079 0.00005
Ni4 0.00041 0.00084 -0.00311
Ni5 -0.01129 -0.00103 -0.00598
Ni6 0.00069 -0.00005 0.00179
Ni7 0.00366 0.00129 -0.00072
Ni8 0.00035 0.00005 0.00301
O1 -0.00190 -0.00423 0.00133
O2 -0.00066 0.00019 -0.00058
O3 -0.00409 0.00760 -0.01462
O4 0.00218 0.00077 0.00084

F4 moved by -0.00639 0.01357 0.00006; energy -116546.971803
F1 0.00008 0.00019 -0.00043
F2 -0.00033 -0.00005 -0.00109
F3 -0.00075 0.00028 0.00121
F4 0.04986 -0.09040 0.06154
F5 -0.00093 -0.00025 -0.00187
F6 0.00053 -0.00013 -0.00170
F7 -0.00024 -0.00054 0.00020
F8 -0.01175 0.02355 0.00835
F9 -0.00178 0.00099 -0.00352
F10 -0.00052 0.00030 -0.00158
F11 0.00031 -0.00035 -0.00078
F12 0.00129 0.00218 0.00666
F13 0.00538 0.00610 -0.00830
F14 0.00051 -0.00027 -0.00127
F15 0.00027 0.00019 -0.00044
F16 -0.00052 0.00016 -0.00110
F17 -0.00061 0.00127 0.00004
F18 0.00888 0.00613 0.00517
F19 -0.00034 0.00063 -0.00204
F20 0.00039 -0.00039 -0.00166
F21 -0.00151 -0.00084 -0.00093
F22 -0.01224 -0.00309 0.00405
F23 -0.00095 0.00033 0.00089
F24 -0.00043 0.00037 -0.00108
F25 0.00033 -0.00034 -0.00096
F26 0.00231 -0.00131 -0.00180
F27 0.00048 -0.00448 -0.00163
F28 0.00066 -0.00055 -0.00144
Fe1 0.00004 0.00217 -0.00060
Fe2 -0.00018 0.00012 0.00266
Fe3 -0.00049 -0.00016 0.00102
Fe4 0.00100 -0.00373 -0.00154
Fe5 -0.02853 0.02173 -0.02761
Fe6 0.00027 -0.00086 0.00308
Fe7 -0.00107 -0.00048 0.00200
Fe8 -0.00046 0.00016 0.00229
Fe9 0.00023 -0.00188 0.00118
Fe10 0.00072 -0.00271 -0.00335
Ni1 -0.00343 0.01027 -0.00780
Ni2 -0.00117 0.00210 0.00446
Ni3 0.00084 0.00089 0.00004
Ni4 -0.00079 -0.00107 -0.00300
Ni5 -0.00306 0.03000 -0.01995
Ni6 0.00073 -0.00007 0.00184
Ni7 0.00207 0.00158 -0.00018
Ni8 0.00035 0.00015 0.00300
O1 0.00297 0.00316 0.00135
O2 -0.00031 -0.00010 -0.00092
O3 -0.00979 -0.00188 -0.01370
O4 0.00168 0.00099 0.00123

F4 moved by 0.00639 -0.01357 -0.00006; energy -116546.971801
F1 -0.00065 0.00059 0.00146
F2 0.00038 -0.00051 0.00088
F3 -0.00046 0.00101 0.00225
F4 -0.04706 0.09277 -0.06058
F5 -0.00014 -0.00008 -0.00008
F6 -0.00012 0.00031 0.00026
F7 0.00065 -0.00104 0.00213
F8 0.01143 -0.02306 -0.00894
F9 0.00099 -0.00040 0.00183
F10 0.00019 -0.00019 0.00040
F11 -0.00040 0.00012 0.00118
F12 0.00026 -0.00210 -0.00380
F13 -0.00514 -0.00654 0.00730
F14 -0.00009 -0.00008 0.00050
F15 -0.00042 0.00068 0.00149
F16 0.00013 -0.00028 0.00081
F17 -0.00037 -0.00004 0.00164
F18 -0.00805 -0.00572 -0.00465
F19 0.00010 -0.00037 0.00047
F20 -0.00029 0.00000 0.00031
F21 -0.00068 -0.00137 0.00095
F22 0.01241 0.00342 -0.00434
F23 0.00026 0.00022 -0.00283
F24 0.00020 -0.00003 0.00087
F25 -0.00040 0.00009 0.00100
F26 -0.00261 0.00183 0.00311
F27 -0.00021 0.00436 0.00088
F28 -0.00009 0.00017 0.00031
Fe1 0.00298 -0.00192 -0.00332
Fe2 0.00027 -0.00018 -0.00134
Fe3 -0.00103 0.00018 -0.00287
Fe4 -0.00190 0.00185 -0.00224
Fe5 0.02661 -0.02081 0.02765
Fe6 -0.00046 -0.00022 -0.00089
Fe7 0.00092 0.00067 0.00063
Fe8 0.00003 -0.00010 -0.00170
Fe9 0.00023 -0.00175 -0.00268
Fe10 -0.00083 0.00269 0.00550
Ni1 0.00310 -0.01114 0.00424
Ni2 0.00097 -0.00197 -0.00004
Ni3 0.00074 0.00082 -0.00325
Ni4 0.00108 0.00039 -0.00276
Ni5 0.00172 -0.03326 0.02091
Ni6 0.00047 0.00013 -0.00179
Ni7 -0.00059 0.00052 -0.00179
Ni8 0.00000 0.00030 -0.00061
O1 -0.00286 -0.00266 0.00064
O2 -0.00047 0.00127 0.00208
O3 0.00795 0.00136 0.01510
O4 0.00126 0.00012 0.00375

F4 moved by -0.00019 -0.00154 0.01492; energy -116546.971700
F1 -0.00115 0.00090 0.00282
F2 0.00090 -0.00084 0.00229
F3 -0.00083 0.00099 0.00311
F4 -0.05759 0.04985 -0.11354
F5 0.00012 -0.00053 0.00128
F6 -0.00071 0.00059 0.00168
F7 0.00125 -0.00142 0.00357
F8 0.00577 -0.00764 -0.01128
F9 0.00156 -0.00154 0.00018
F10 0.00068 -0.00052 0.00184
F11 -0.00089 0.00042 0.00260
F12 0.00147 0.00286 0.00485
F13 -0.00504 -0.01037 0.00815
F14 -0.00053 0.00032 0.00184
F15 -0.00090 0.00100 0.00284
F16 0.00061 -0.00055 0.00226
F17 -0.00039 0.00044 0.00293
F18 -0.00533 0.00225 -0.00927
F19 0.00055 -0.00041 0.00173
F20 -0.00080 0.00036 0.00171
F21 -0.00011 -0.00171 0.00234
F22 0.00755 -0.00038 -0.01054
F23 -0.00222 0.00138 0.00024
F24 0.00067 -0.00037 0.00220
F25 -0.00084 0.00041 0.00240
F26 -0.00335 -0.00197 0.00588
F27 0.00573 0.00798 0.00706
F28 -0.00046 0.00027 0.00164
Fe1 0.00278 -0.00090 -0.00603
Fe2 0.00060 -0.00040 -0.00422
Fe3 -0.00145 0.00046 -0.00568
Fe4 0.00015 0.00036 -0.00360
Fe5 0.02235 -0.01525 0.03517
Fe6 -0.00081 -0.00004 -0.00378
Fe7 0.00141 -0.00137 -0.00314
Fe8 0.00037 -0.00028 -0.00457
Fe9 0.00019 -0.00184 -0.00542
Fe10 0.00094 -0.00011 0.01206
Ni1 0.01309 0.00497 0.02987
Ni2 0.00155 -0.00070 -0.00215
Ni3 0.00087 0.00077 -0.00565
Ni4 -0.00060 0.00049 -0.00453
Ni5 -0.00208 -0.02212 0.03416
Ni6 0.00026 0.00029 -0.00444
Ni7 -0.00025 -0.00048 -0.00295
Ni8 -0.00021 0.00049 -0.00336
O1 0.00170 -0.00081 -0.00253
O2 0.00005 0.00112 0.00346
O3 0.01215 -0.00634 0.01909
O4 0.00122 -0.00003 0.00543

F4 moved by 0.00019 0.00154 -0.01492; energy -116546.971687
F1 0.00057 -0.00011 -0.00180
F2 -0.00085 0.00029 -0.00253
F3 -0.00036 0.00028 0.00033
F4 0.05906 -0.04976 0.11445
F5 -0.00119 0.00020 -0.00322
F6 0.00105 -0.00044 -0.00310
F7 -0.00085 -0.00016 -0.00125
F8 -0.00616 0.00822 0.01083
F9 -0.00235 0.00208 -0.00182
F10 -0.00103 0.00063 -0.00298
F11 0.00080 -0.00069 -0.00220
F12 0.00005 -0.00270 -0.00193
F13 0.00529 0.01023 -0.00922
F14 0.00093 -0.00069 -0.00261
F15 0.00076 -0.00013 -0.00180
F16 -0.00098 0.00046 -0.00249
F17 -0.00059 0.00078 -0.00122
F18 0.00620 -0.00182 0.00980
F19 -0.00078 0.00066 -0.00332
F20 0.00090 -0.00073 -0.00306
F21 -0.00208 -0.00050 -0.00232
F22 -0.00739 0.00073 0.01021
F23 0.00156 -0.00083 -0.00216
F24 -0.00091 0.00069 -0.00249
F25 0.00084 -0.00064 -0.00237
F26 0.00298 0.00235 -0.00442
F27 -0.00566 -0.00833 -0.00808
F28 0.00102 -0.00064 -0.00277
Fe1 0.00021 0.00113 0.00212
Fe2 -0.00051 0.00034 0.00554
Fe3 -0.00006 -0.00043 0.00386
Fe4 -0.00102 -0.00224 -0.00016
Fe5 -0.02440 0.01657 -0.03436
Fe6 0.00063 -0.00105 0.00597
Fe7 -0.00157 0.00159 0.00578
Fe8 -0.00080 0.00034 0.00517
Fe9 0.00026 -0.00177 0.00393
Fe10 -0.00094 0.00014 -0.01012
Ni1 -0.01246 -0.00538 -0.03299
Ni2 -0.00177 0.00081 0.00657
Ni3 0.00070 0.00094 0.00245
Ni4 0.00090 -0.00116 -0.00122
Ni5 0.00098 0.02048 -0.03449
Ni6 0.00092 -0.00023 0.00448
Ni7 0.00172 0.00255 0.00098
Ni8 0.00057 -0.00004 0.00576
O1 -0.00154 0.00132 0.00440
O2 -0.00078 0.00005 -0.00233
O3 -0.01361 0.00548 -0.01734
O4 0.00174 0.00113 -0.00048

F5 moved by 0.01500 -0.00017 0.00003; energy -116546.971737
F1 -0.00058 0.00058 0.00134
F2 0.00053 -0.00031 0.00094
F3 -0.00067 0.00069 0.00229
F4 0.00028 -0.00046 0.00101
F5 -0.11161 -0.00842 -0.06224
F6 -0.00494 -0.00123 -0.00027
F7 0.00058 -0.00102 0.00201
F8 -0.00073 0.00023 0.00090
F9 0.00134 0.00305 -0.00034
F10 -0.00006 -0.00041 -0.00291
F11 -0.00050 -0.00002 0.00097
F12 0.00066 0.00010 0.00201
F13 -0.00496 0.00248 0.00358
F14 0.00292 -0.01167 -0.00510
F15 -0.00037 0.00062 0.00134
F16 -0.00022 -0.00037 0.00058
F17 -0.00057 0.00066 0.00138
F18 0.00093 0.00027 0.00090
F19 0.00208 0.01043 -0.00448
F20 0.00329 0.00654 0.00643
F21 -0.00075 -0.00132 0.00083
F22 0.00035 0.00048 0.00059
F23 0.00450 -0.00934 0.00901
F24 0.00199 -0.00187 0.00268
F25 -0.00025 0.00015 0.00079
F26 -0.00025 0.00029 0.00127
F27 0.00359 0.00129 -0.00688
F28 0.02609 -0.00092 -0.00809
Fe1 0.00164 0.00005 -0.00296
Fe2 0.00226 -0.00009 -0.00122
Fe3 -0.00111 0.00018 -0.00256
Fe4 -0.00036 -0.00096 -0.00294
Fe5 0.00012 0.00227 0.00152
Fe6 -0.00200 -0.00058 0.00585
Fe7 0.00588 0.00390 0.00796
Fe8 -0.00042 -0.00129 0.00010
Fe9 0.00020 -0.00183 -0.00237
Fe10 -0.00352 -0.00019 -0.00108
Ni1 -0.00006 -0.00046 -0.00330
Ni2 0.04345 0.01694 0.03023
Ni3 0.00083 0.00083 -0.00307
Ni4 0.00012 -0.00032 -0.00381
Ni5 -0.00032 0.00002 -0.00195
Ni6 0.00051 0.00015 -0.00159
Ni7 0.00073 0.00106 -0.00196
Ni8 0.02899 -0.01105 0.02359
O1 0.00017 0.00020 0.00206
O2 -0.00031 0.00056 0.00162
O3 -0.00093 -0.00038 0.00178
O4 0.00148 0.00052 0.00359

F5 moved by -0.01500 0.00017 -0.00003; energy -116546.971761
F1 0.00001 0.00021 -0.00031
F2 -0.00049 -0.00025 -0.00114
F3 -0.00053 0.00059 0.00117
F4 0.00004 0.00029 -0.00026
F5 0.10899 0.00443 0.05998
F6 0.00538 0.00136 -0.00107
F7 -0.00018 -0.00057 0.00032
F8 0.00036 0.00029 -0.00142
F9 -0.00200 -0.00238 -0.00124
F10 -0.00028 0.00052 0.00171
F11 0.00041 -0.00021 -0.00058
F12 0.00086 -0.00001 0.00083
F13 0.00505 -0.00294 -0.00458
F14 -0.00252 0.01140 0.00442
F15 0.00022 0.00025 -0.00029
F16 -0.00016 0.00026 -0.00089
F17 -0.00040 0.00057 0.00029
F18 -0.00007 0.00022 -0.00039
F19 -0.00228 -0.01008 0.00292
F20 -0.00316 -0.00701 -0.00789
F21 -0.00144 -0.00089 -0.00081
F22 -0.00011 -0.00018 -0.00090
F23 -0.00518 0.00965 -0.01071
F24 -0.00220 0.00227 -0.00293
F25 0.00017 -0.00041 -0.00074
F26 -0.00003 0.00016 0.00006
F27 -0.00330 -0.00154 0.00609
F28 -0.02553 0.00051 0.00690
Fe1 0.00137 0.00020 -0.00097
Fe2 -0.00217 0.00001 0.00254
Fe3 -0.00040 -0.00016 0.00071
Fe4 -0.00052 -0.00092 -0.00081
Fe5 -0.00004 -0.00232 0.00075
Fe6 0.00183 -0.00037 -0.00364
Fe7 -0.00599 -0.00332 -0.00553
Fe8 0.00002 0.00134 0.00049
Fe9 0.00025 -0.00180 0.00087
Fe10 0.00349 0.00027 0.00319
Ni1 -0.00016 -0.00031 -0.00016
Ni2 -0.04006 -0.01489 -0.02321
Ni3 0.00075 0.00089 -0.00014
Ni4 0.00015 -0.00036 -0.00195
Ni5 -0.00078 0.00019 0.00090
Ni6 0.00069 -0.00009 0.00164
Ni7 0.00076 0.00103 -0.00002
Ni8 -0.03083 0.01291 -0.02346
O1 0.00002 0.00032 -0.00012
O2 -0.00046 0.00061 -0.00047
O3 -0.00098 -0.00030 -0.00052
O4 0.00147 0.00060 0.00140

F5 moved by -0.00639 0.01357 0.00006; energy -116546.971786
F1 0.00001 0.00022 -0.00028
F2 -0.00017 0.00021 -0.00111
F3 -0.00052 0.00058 0.00116
F4 -0.00011 -0.00013 -0.00024
F5 0.04059 -0.09752 0.05330
F6 0.00471 0.00571 -0.00858
F7 -0.00017 -0.00056 0.00035
F8 -0.00001 0.00062 -0.00101
F9 0.00121 0.00182 -0.00070
F10 -0.00070 0.00011 0.00164
F11 0.00026 -0.00017 -0.00054
F12 0.00085 -0.00002 0.00086
F13 0.00136 0.00370 0.00671
F14 -0.01230 0.02346 0.00774
F15 0.00021 0.00026 -0.00027
F16 -0.00047 -0.00024 -0.00087
F17 -0.00040 0.00056 0.00031
F18 0.00028 0.00060 -0.00035
F19 0.00784 0.00634 0.00317
F20 0.00129 -0.00479 -0.00067
F21 -0.00144 -0.00089 -0.00078
F22 0.00017 -0.00045 -0.00138
F23 -0.01022 0.00077 -0.01035
F24 -0.00278 0.00064 -0.00281
F25 0.00025 -0.00049 -0.00073
F26 -0.00004 0.00017 0.00008
F27 0.00503 -0.00262 -0.00536
F28 -0.01148 -0.00321 0.00332
Fe1 0.00136 0.00019 -0.00098
Fe2 -0.00091 -0.00082 0.00083
Fe3 -0.00046 -0.00023 0.00067
Fe4 -0.00052 -0.00093 -0.00087
Fe5 0.00190 0.00100 0.00073
Fe6 0.00109 -0.00332 -0.00281
Fe7 0.00109 0.03439 -0.02155
Fe8 -0.00133 0.00205 0.00217
Fe9 0.00022 -0.00179 0.00082
Fe10 0.00125 -0.00304 0.00315
Ni1 -0.00030 -0.00022 -0.00033
Ni2 -0.00438 0.01202 -0.00260
Ni3 0.00075 0.00089 -0.00018
Ni4 0.00015 -0.00036 -0.00198
Ni5 -0.00067 0.00011 0.00102
Ni6 0.00072 -0.00003 0.00158
Ni7 0.00075 0.00104 -0.00004
Ni8 -0.02405 0.02321 -0.02264
O1 0.00000 0.00029 -0.00009
O2 -0.00043 0.00061 -0.00044
O3 -0.00094 -0.00027 -0.00048
O4 0.00148 0.00059 0.00142

F5 moved by 0.00639 -0.01357 -0.00006; energy -116546.971780
F1 -0.00058 0.00058 0.00131
F2 0.00021 -0.00076 0.00090
F3 -0.00066 0.00069 0.00227
F4 0.00046 -0.00003 0.00099
F5 -0.03899 0.09931 -0.05493
F6 -0.00422 -0.00553 0.00703
F7 0.00057 -0.00102 0.00198
F8 -0.00036 -0.00008 0.00047
F9 -0.00199 -0.00129 -0.00092
F10 0.00037 0.00003 -0.00283
F11 -0.00035 -0.00007 0.00093
F12 0.00065 0.00011 0.00199
F13 -0.00112 -0.00416 -0.00759
F14 0.01270 -0.02373 -0.00861
F15 -0.00036 0.00061 0.00132
F16 0.00008 0.00011 0.00058
F17 -0.00057 0.00066 0.00137
F18 0.00058 -0.00009 0.00086
F19 -0.00807 -0.00615 -0.00471
F20 -0.00115 0.00442 -0.00060
F21 -0.00076 -0.00131 0.00080
F22 0.00009 0.00077 0.00106
F23 0.00967 -0.00015 0.00863
F24 0.00251 -0.00032 0.00254
F25 -0.00032 0.00023 0.00077
F26 -0.00024 0.00029 0.00125
F27 -0.00478 0.00245 0.00454
F28 0.01199 0.00286 -0.00438
Fe1 0.00164 0.00005 -0.00294
Fe2 0.00101 0.00073 0.00048
Fe3 -0.00105 0.00025 -0.00251
Fe4 -0.00037 -0.00096 -0.00290
Fe5 -0.00181 -0.00103 0.00153
Fe6 -0.00136 0.00218 0.00503
Fe7 -0.00172 -0.03723 0.02607
Fe8 0.00090 -0.00198 -0.00159
Fe9 0.00021 -0.00183 -0.00232
Fe10 -0.00128 0.00310 -0.00104
Ni1 0.00007 -0.00055 -0.00313
Ni2 0.00397 -0.01209 0.00681
Ni3 0.00082 0.00083 -0.00303
Ni4 0.00014 -0.00032 -0.00378
Ni5 -0.00043 0.00010 -0.00207
Ni6 0.00047 0.00009 -0.00153
Ni7 0.00072 0.00106 -0.00194
Ni8 0.02232 -0.02167 0.02291
O1 0.00017 0.00024 0.00202
O2 -0.00031 0.00056 0.00159
O3 -0.00094 -0.00040 0.00175
O4 0.00148 0.00051 0.00355

F5 moved by -0.00019 -0.00154 0.01492; energy -116546.971705
F1 -0.00114 0.00090 0.00282
F2 0.00072 -0.00085 0.00245
F3 -0.00080 0.00079 0.00331
F4 0.00114 -0.00061 0.00260
F5 -0.05805 0.04290 -0.11208
F6 -0.00381 -0.01022 0.00937
F7 0.00125 -0.00142 0.00354
F8 -0.00132 0.00048 0.00203
F9 -0.00029 0.00051 -0.00516
F10 -0.00213 0.00143 0.00076
F11 -0.00078 0.00038 0.00247
F12 0.00046 0.00021 0.00308
F13 0.00021 0.00675 0.00715
F14 0.00547 -0.00988 -0.01119
F15 -0.00089 0.00098 0.00282
F16 0.00053 -0.00042 0.00220
F17 -0.00073 0.00074 0.00237
F18 0.00163 -0.00060 0.00267
F19 -0.00506 0.00118 -0.00971
F20 0.00636 0.00744 0.00706
F21 -0.00011 -0.00171 0.00231
F22 -0.00063 0.00120 0.00202
F23 0.00984 -0.00528 0.00741
F24 0.00287 -0.00145 0.00016
F25 -0.00084 0.00035 0.00228
F26 -0.00045 0.00042 0.00237
F27 -0.00743 -0.00159 0.00772
F28 0.00751 -0.00052 -0.01102
Fe1 0.00191 -0.00008 -0.00477
Fe2 0.00120 -0.00137 -0.00383
Fe3 -0.00150 0.00049 -0.00567
Fe4 -0.00022 -0.00100 -0.00482
Fe5 0.00143 -0.00124 -0.00260
Fe6 0.00129 -0.00103 0.01174
Fe7 -0.00031 -0.02535 0.03102
Fe8 0.00196 -0.00067 -0.00477
Fe9 0.00016 -0.00185 -0.00527
Fe10 -0.00045 0.00058 -0.00300
Ni1 -0.00003 -0.00039 -0.00582
Ni2 0.02148 0.00921 0.03775
Ni3 0.00089 0.00077 -0.00571
Ni4 0.00011 -0.00028 -0.00549
Ni5 -0.00045 0.00006 -0.00479
Ni6 0.00022 0.00032 -0.00441
Ni7 0.00069 0.00108 -0.00369
Ni8 0.01730 -0.01184 0.03547
O1 0.00038 0.00009 0.00400
O2 -0.00018 0.00052 0.00349
O3 -0.00088 -0.00050 0.00384
O4 0.00151 0.00044 0.00554

F5 moved by 0.00019 0.00154 -0.01492; energy -116546.971729
F1 0.00057 -0.00011 -0.00180
F2 -0.00067 0.00030 -0.00266
F3 -0.00040 0.00049 0.00015
F4 -0.00079 0.00045 -0.00185
F5 0.05798 -0.04349 0.11081
F6 0.00426 0.01073 -0.01111
F7 -0.00085 -0.00016 -0.00122
F8 0.00095 0.00004 -0.00255
F9 -0.00042 0.00011 0.00340
F10 0.00186 -0.00135 -0.00195
F11 0.00069 -0.00062 -0.00208
F12 0.00105 -0.00012 -0.00024
F13 0.00001 -0.00698 -0.00791
F14 -0.00506 0.00949 0.01052
F15 0.00074 -0.00012 -0.00177
F16 -0.00091 0.00030 -0.00249
F17 -0.00025 0.00048 -0.00069
F18 -0.00076 0.00107 -0.00215
F19 0.00484 -0.00100 0.00818
F20 -0.00646 -0.00796 -0.00857
F21 -0.00208 -0.00050 -0.00229
F22 0.00086 -0.00088 -0.00236
F23 -0.01021 0.00566 -0.00908
F24 -0.00314 0.00182 -0.00033
F25 0.00077 -0.00061 -0.00224
F26 0.00017 0.00004 -0.00104
F27 0.00746 0.00136 -0.00835
F28 -0.00699 0.00015 0.00999
Fe1 0.00111 0.00033 0.00083
Fe2 -0.00112 0.00131 0.00515
Fe3 -0.00001 -0.00047 0.00383
Fe4 -0.00066 -0.00088 0.00106
Fe5 -0.00130 0.00114 0.00490
Fe6 -0.00147 -0.00007 -0.00970
Fe7 0.00016 0.02407 -0.02803
Fe8 -0.00241 0.00073 0.00538
Fe9 0.00029 -0.00178 0.00377
Fe10 0.00045 -0.00051 0.00511
Ni1 -0.00020 -0.00037 0.00237
Ni2 -0.02060 -0.00860 -0.03290
Ni3 0.00068 0.00095 0.00250
Ni4 0.00018 -0.00040 -0.00027
Ni5 -0.00065 0.00015 0.00373
Ni6 0.00098 -0.00026 0.00446
Ni7 0.00079 0.00102 0.00171
Ni8 -0.01906 0.01351 -0.03466
O1 -0.00020 0.00044 -0.00206
O2 -0.00058 0.00065 -0.00234
O3 -0.00103 -0.00018 -0.00258
O4 0.00144 0.00066 -0.00057

F6 moved by 0.01500 -0.00017 0.00003; energy -116546.971745
F1 -0.00016 0.00017 -0.00037
F2 0.00235 0.00653 -0.00644
F3 -0.00053 0.00058 0.00114
F4 -0.00005 0.00017 -0.00047
F5 -0.00559 0.00234 -0.00473
F6 -0.11107 -0.00185 0.06314
F7 -0.00021 -0.00059 0.00038
F8 0.00015 0.00008 -0.00112
F9 -0.00027 0.00053 -0.00158
F10 0.00317 -0.01169 0.00406
F11 0.00037 -0.00103 0.00217
F12 0.00086 -0.00002 0.00081
F13 0.00011 -0.00050 -0.00103
F14 0.00466 -0.00924 -0.00955
F15 0.00025 0.00038 -0.00061
F16 -0.00600 -0.00375 -0.00317
F17 -0.00041 0.00058 0.00028
F18 0.00011 0.00035 -0.00059
F19 0.00303 0.00148 0.00560
F20 0.00193 0.01045 0.00364
F21 -0.00133 -0.00086 -0.00079
F22 0.00037 -0.00003 -0.00121
F23 -0.00097 0.00034 -0.00224
F24 0.02814 0.00128 0.01078
F25 -0.00083 -0.00158 -0.00165
F26 -0.00003 0.00016 0.00003
F27 0.00061 -0.00010 -0.00116
F28 0.00189 0.00226 -0.00084
Fe1 0.00135 0.00019 -0.00093
Fe2 -0.00196 0.00008 -0.00451
Fe3 0.00145 -0.00081 0.00101
Fe4 -0.00052 -0.00092 -0.00079
Fe5 0.00024 -0.00018 0.00298
Fe6 0.00637 0.00544 -0.00428
Fe7 -0.00352 -0.00012 0.00338
Fe8 0.03487 -0.01740 -0.03241
Fe9 0.00024 -0.00173 0.00089
Fe10 0.00037 -0.00020 0.00278
Ni1 -0.00020 -0.00033 -0.00013
Ni2 0.00032 0.00248 0.00201
Ni3 0.00062 0.00094 -0.00006
Ni4 0.00018 -0.00037 -0.00190
Ni5 -0.00064 0.00014 0.00105
Ni6 0.00105 -0.00117 0.00080
Ni7 0.00075 0.00104 0.00002
Ni8 0.03849 0.01530 -0.02443
O1 -0.00004 0.00032 -0.00016
O2 -0.00044 0.00058 -0.00052
O3 -0.00097 -0.00026 -0.00057
O4 0.00147 0.00061 0.00135

F6 moved by -0.01500 0.00017 -0.00003; energy -116546.971734
F1 -0.00045 0.00060 0.00142
F2 -0.00226 -0.00697 0.00604
F3 -0.00065 0.00068 0.00228
F4 0.00060 -0.00025 0.00123
F5 0.00462 -0.00260 0.00272
F6 0.11286 0.00560 -0.06451
F7 0.00063 -0.00100 0.00189
F8 -0.00045 0.00041 0.00065
F9 -0.00066 -0.00004 -0.00006
F10 -0.00357 0.01169 -0.00504
F11 -0.00049 0.00067 -0.00175
F12 0.00063 0.00011 0.00206
F13 0.00011 0.00007 0.00044
F14 -0.00430 0.00907 0.00897
F15 -0.00038 0.00052 0.00163
F16 0.00590 0.00394 0.00338
F17 -0.00058 0.00068 0.00141
F18 0.00079 -0.00010 0.00111
F19 -0.00328 -0.00121 -0.00716
F20 -0.00182 -0.01083 -0.00498
F21 -0.00083 -0.00135 0.00079
F22 -0.00020 0.00038 0.00057
F23 0.00022 0.00044 0.00033
F24 -0.02867 -0.00116 -0.01148
F25 0.00139 0.00131 0.00140
F26 -0.00026 0.00031 0.00130
F27 -0.00038 -0.00007 0.00029
F28 -0.00135 -0.00270 -0.00025
Fe1 0.00162 0.00006 -0.00299
Fe2 0.00203 -0.00026 0.00582
Fe3 -0.00294 0.00095 -0.00277
Fe4 -0.00035 -0.00096 -0.00298
Fe5 -0.00014 0.00015 -0.00075
Fe6 -0.00664 -0.00686 0.00626
Fe7 0.00339 0.00032 -0.00073
Fe8 -0.03353 0.01600 0.03063
Fe9 0.00025 -0.00186 -0.00238
Fe10 -0.00038 0.00025 -0.00069
Ni1 -0.00008 -0.00039 -0.00325
Ni2 -0.00047 -0.00242 0.00236
Ni3 0.00095 0.00078 -0.00312
Ni4 0.00015 -0.00032 -0.00386
Ni5 -0.00050 0.00008 -0.00211
Ni6 -0.00010 0.00124 -0.00084
Ni7 0.00072 0.00106 -0.00200
Ni8 -0.04158 -0.01680 0.02950
O1 0.00018 0.00020 0.00209
O2 -0.00028 0.00055 0.00165
O3 -0.00090 -0.00040 0.00185
O4 0.00145 0.00050 0.00361

F6 moved by -0.00639 0.01357 0.00006; energy -116546.971835
F1 -0.00064 0.00029 0.00131
F2 0.00031 -0.00431 0.00098
F3 -0.00067 0.00070 0.00230
F4 0.00052 -0.00031 0.00120
F5 0.00051 0.00387 -0.00828
F6 0.04269 -0.08909 -0.05467
F7 0.00051 -0.00087 0.00195
F8 -0.00047 0.00046 0.00061
F9 -0.00022 -0.00032 0.00041
F10 -0.01282 0.02428 -0.01075
F11 -0.00068 0.00000 -0.00190
F12 0.00064 0.00011 0.00203
F13 -0.00014 -0.00036 0.00028
F14 -0.00939 0.00035 0.00878
F15 -0.00021 0.00087 0.00163
F16 0.00475 0.00604 0.00781
F17 -0.00057 0.00066 0.00140
F18 0.00076 0.00003 0.00109
F19 0.00458 -0.00272 0.00394
F20 0.00801 0.00583 -0.00487
F21 -0.00073 -0.00149 0.00075
F22 -0.00018 0.00033 0.00069
F23 -0.00022 0.00058 -0.00016
F24 -0.01306 -0.00315 -0.00504
F25 -0.00088 0.00042 0.00233
F26 -0.00025 0.00030 0.00128
F27 -0.00007 0.00031 0.00028
F28 0.00220 0.00148 -0.00088
Fe1 0.00165 0.00005 -0.00299
Fe2 0.00152 -0.00328 0.00501
Fe3 -0.00171 -0.00051 -0.00140
Fe4 -0.00036 -0.00097 -0.00295
Fe5 -0.00027 0.00024 -0.00057
Fe6 0.00169 0.02939 0.02337
Fe7 0.00121 -0.00299 -0.00070
Fe8 -0.02772 0.01865 0.02776
Fe9 0.00025 -0.00180 -0.00234
Fe10 -0.00024 0.00014 -0.00078
Ni1 -0.00005 -0.00041 -0.00325
Ni2 0.00159 0.00149 0.00261
Ni3 0.00091 0.00072 -0.00310
Ni4 0.00013 -0.00032 -0.00384
Ni5 -0.00049 0.00007 -0.00208
Ni6 -0.00055 0.00209 -0.00196
Ni7 0.00072 0.00106 -0.00197
Ni8 -0.00296 0.01120 0.00559
O1 0.00019 0.00021 0.00207
O2 -0.00031 0.00059 0.00163
O3 -0.00093 -0.00040 0.00181
O4 0.00148 0.00051 0.00361

F6 moved by 0.00639 -0.01357 -0.00006; energy -116546.971840
F1 0.00007 0.00050 -0.00028
F2 -0.00029 0.00370 -0.00114
F3 -0.00053 0.00059 0.00116
F4 -0.00015 0.00015 -0.00045
F5 -0.00166 -0.00417 0.00638
F6 -0.04484 0.08709 0.05374
F7 -0.00011 -0.00072 0.00038
F8 0.00010 0.00007 -0.00112
F9 -0.00052 0.00089 -0.00206
F10 0.01244 -0.02413 0.00946
F11 0.00058 -0.00027 0.00228
F12 0.00087 -0.00002 0.00081
F13 0.00031 -0.00006 -0.00115
F14 0.00966 -0.00080 -0.00935
F15 0.00007 -0.00001 -0.00057
F16 -0.00517 -0.00612 -0.00813
F17 -0.00041 0.00058 0.00029
F18 0.00011 0.00044 -0.00057
F19 -0.00481 0.00294 -0.00553
F20 -0.00793 -0.00615 0.00357
F21 -0.00146 -0.00072 -0.00073
F22 0.00042 -0.00001 -0.00105
F23 -0.00049 -0.00002 -0.00176
F24 0.01287 0.00344 0.00482
F25 0.00093 -0.00071 -0.00234
F26 -0.00003 0.00016 0.00004
F27 0.00032 -0.00050 -0.00111
F28 -0.00158 -0.00181 -0.00021
Fe1 0.00137 0.00019 -0.00095
Fe2 -0.00132 0.00328 -0.00366
Fe3 0.00018 0.00058 -0.00045
Fe4 -0.00052 -0.00092 -0.00080
Fe5 0.00038 -0.00029 0.00284
Fe6 -0.00146 -0.02778 -0.01950
Fe7 -0.00135 0.00320 0.00333
Fe8 0.02922 -0.01930 -0.02928
Fe9 0.00021 -0.00184 0.00084
Fe10 0.00022 -0.00009 0.00289
Ni1 -0.00018 -0.00036 -0.00020
Ni2 -0.00178 -0.00140 0.00181
Ni3 0.00067 0.00100 -0.00011
Ni4 0.00016 -0.00036 -0.00192
Ni5 -0.00062 0.00014 0.00102
Ni6 0.00171 -0.00204 0.00199
Ni7 0.00076 0.00104 -0.00001
Ni8 0.00357 -0.01055 -0.00340
O1 -0.00002 0.00033 -0.00014
O2 -0.00045 0.00058 -0.00048
O3 -0.00098 -0.00028 -0.00055
O4 0.00148 0.00059 0.00137

F6 moved by -0.00019 -0.00154 0.01492; energy -116546.971774
F1 -0.00100 0.00080 0.00278
F2 -0.00539 -0.00839 0.00686
F3 -0.00078 0.00077 0.00328
F4 0.00117 -0.00070 0.00267
F5 -0.00007 -0.00942 0.00962
F6 0.06551 -0.01814 -0.10794
F7 0.00112 -0.00139 0.00341
F8 -0.00103 0.00078 0.00208
F9 0.00030 -0.00070 0.00137
F10 -0.00446 0.00646 -0.01001
F11 0.00206 -0.00138 0.00179
F12 0.00043 0.00021 0.00311
F13 -0.00061 0.00027 0.00194
F14 -0.00815 0.00635 0.00710
F15 -0.00072 0.00091 0.00293
F16 0.00454 0.00948 0.00802
F17 -0.00073 0.00074 0.00239
F18 0.00140 -0.00041 0.00255
F19 0.00619 0.00211 0.00602
F20 0.00340 -0.00413 -0.00971
F21 -0.00019 -0.00166 0.00224
F22 -0.00072 0.00072 0.00211
F23 0.00087 -0.00002 0.00144
F24 -0.00867 0.00135 -0.01143
F25 -0.00145 0.00175 0.00084
F26 -0.00046 0.00042 0.00238
F27 -0.00105 0.00060 0.00216
F28 -0.00040 -0.00074 -0.00484
Fe1 0.00187 -0.00009 -0.00476
Fe2 -0.00120 0.00050 0.01176
Fe3 -0.00220 0.00164 -0.00533
Fe4 -0.00021 -0.00102 -0.00485
Fe5 -0.00038 0.00027 -0.00360
Fe6 -0.00029 0.01231 0.02530
Fe7 0.00075 0.00019 -0.00263
Fe8 -0.02291 0.01200 0.03362
Fe9 0.00020 -0.00187 -0.00534
Fe10 -0.00048 0.00038 -0.00371
Ni1 0.00002 -0.00044 -0.00590
Ni2 -0.00207 0.00078 -0.00186
Ni3 0.00093 0.00075 -0.00575
Ni4 0.00012 -0.00029 -0.00550
Ni5 -0.00039 0.00004 -0.00479
Ni6 -0.00101 0.00066 -0.00423
Ni7 0.00068 0.00108 -0.00371
Ni8 -0.02539 -0.01409 0.03920
O1 0.00037 0.00010 0.00401
O2 -0.00016 0.00052 0.00349
O3 -0.00086 -0.00049 0.00389
O4 0.00151 0.00046 0.00553

F6 moved by 0.00019 0.00154 -0.01492; energy -116546.971795
F1 0.00042 -0.00001 -0.00175
F2 0.00565 0.00800 -0.00731
F3 -0.00041 0.00049 0.00015
F4 -0.00076 0.00054 -0.00192
F5 -0.00103 0.00879 -0.01126
F6 -0.06515 0.01980 0.10668
F7 -0.00072 -0.00019 -0.00110
F8 0.00066 -0.00024 -0.00261
F9 -0.00109 0.00125 -0.00302
F10 0.00413 -0.00632 0.00895
F11 -0.00222 0.00114 -0.00142
F12 0.00106 -0.00012 -0.00025
F13 0.00079 -0.00069 -0.00276
F14 0.00832 -0.00653 -0.00766
F15 0.00057 -0.00003 -0.00189
F16 -0.00495 -0.00977 -0.00835
F17 -0.00025 0.00049 -0.00069
F18 -0.00051 0.00085 -0.00205
F19 -0.00627 -0.00179 -0.00746
F20 -0.00331 0.00382 0.00839
F21 -0.00200 -0.00055 -0.00222
F22 0.00095 -0.00039 -0.00253
F23 -0.00159 0.00061 -0.00335
F24 0.00849 -0.00108 0.01116
F25 0.00153 -0.00197 -0.00081
F26 0.00018 0.00004 -0.00105
F27 0.00130 -0.00080 -0.00298
F28 0.00094 0.00032 0.00362
Fe1 0.00112 0.00032 0.00084
Fe2 0.00127 -0.00057 -0.01061
Fe3 0.00070 -0.00161 0.00351
Fe4 -0.00066 -0.00088 0.00108
Fe5 0.00049 -0.00032 0.00586
Fe6 0.00008 -0.01293 -0.02308
Fe7 -0.00091 0.00004 0.00526
Fe8 0.02428 -0.01309 -0.03418
Fe9 0.00024 -0.00174 0.00384
Fe10 0.00047 -0.00033 0.00583
Ni1 -0.00026 -0.00032 0.00247
Ni2 0.00183 -0.00067 0.00629
Ni3 0.00064 0.00096 0.00254
Ni4 0.00018 -0.00040 -0.00026
Ni5 -0.00072 0.00018 0.00373
Ni6 0.00218 -0.00060 0.00425
Ni7 0.00079 0.00102 0.00173
Ni8 0.02392 0.01374 -0.03599
O1 -0.00021 0.00043 -0.00207
O2 -0.00057 0.00065 -0.00235
O3 -0.00103 -0.00017 -0.00261
O4 0.00145 0.00066 -0.00058

F7 moved by 0.01500 -0.00017 0.00003; energy -116546.971720
F1 0.00140 -0.01229 -0.00418
F2 0.00202 -0.00218 0.00257
F3 -0.00260 0.00185 0.00342
F4 0.00060 -0.00036 0.00144
F5 -0.00015 -0.00040 0.00008
F6 -0.00022 0.00022 0.00024
F7 -0.11396 0.00739 -0.07183
F8 -0.00056 0.00051 0.00085
F9 0.00005 0.00002 0.00027
F10 -0.00006 -0.00032 0.00046
F11 -0.00446 -0.00202 0.00128
F12 0.00054 -0.00025 0.00200
F13 -0.00029 0.00003 0.00061
F14 -0.00017 0.00009 0.00072
F15 0.02608 0.00009 -0.00784
F16 0.00019 -0.00086 -0.00265
F17 0.00060 0.00123 -0.00251
F18 0.00086 -0.00004 0.00132
F19 0.00026 -0.00014 0.00029
F20 -0.00017 0.00011 0.00031
F21 0.00144 0.00932 -0.00481
F22 -0.00027 0.00040 0.00096
F23 0.00006 -0.00001 0.00014
F24 0.00043 0.00023 0.00127
F25 0.00335 0.00736 0.00698
F26 0.00025 0.00037 0.00155
F27 -0.00029 0.00016 0.00070
F28 -0.00010 0.00002 0.00051
Fe1 0.00168 0.00202 -0.00273
Fe2 -0.00019 -0.00143 -0.00006
Fe3 0.03949 -0.02170 0.03646
Fe4 0.00165 -0.00111 -0.00319
Fe5 -0.00019 0.00014 -0.00108
Fe6 -0.00039 -0.00025 -0.00117
Fe7 0.00023 -0.00008 -0.00091
Fe8 0.00231 -0.00009 -0.00225
Fe9 0.00560 0.00047 0.00221
Fe10 -0.00024 0.00020 -0.00116
Ni1 -0.00009 -0.00032 -0.00362
Ni2 0.00006 -0.00003 0.00014
Ni3 0.03557 0.01538 0.02358
Ni4 -0.00224 -0.00020 -0.00345
Ni5 -0.00056 0.00007 -0.00252
Ni6 -0.00167 -0.00022 0.00444
Ni7 0.00062 0.00001 -0.00107
Ni8 -0.00012 0.00036 -0.00086
O1 0.00045 0.00049 0.00233
O2 0.00139 0.00443 0.00173
O3 -0.00146 -0.00050 0.00260
O4 0.00327 -0.00811 0.01649

F7 moved by -0.01500 0.00017 -0.00003; energy -116546.971708
F1 -0.00198 0.01302 0.00511
F2 -0.00192 0.00162 -0.00273
F3 0.00146 -0.00056 0.00006
F4 -0.00026 0.00021 -0.00067
F5 -0.00091 0.00007 -0.00202
F6 0.00062 -0.00004 -0.00166
F7 0.11555 -0.00521 0.07385
F8 0.00020 0.00002 -0.00134
F9 -0.00076 0.00053 -0.00192
F10 -0.00028 0.00042 -0.00162
F11 0.00438 0.00183 -0.00095
F12 0.00097 0.00035 0.00085
F13 0.00046 -0.00043 -0.00151
F14 0.00058 -0.00044 -0.00147
F15 -0.02624 0.00082 0.00896
F16 -0.00056 0.00076 0.00239
F17 -0.00160 0.00004 0.00419
F18 0.00000 0.00051 -0.00079
F19 -0.00049 0.00039 -0.00186
F20 0.00027 -0.00049 -0.00164
F21 -0.00371 -0.01168 0.00480
F22 0.00051 -0.00008 -0.00128
F23 -0.00074 0.00054 -0.00205
F24 -0.00065 0.00012 -0.00147
F25 -0.00342 -0.00751 -0.00680
F26 -0.00054 0.00009 -0.00021
F27 0.00053 -0.00035 -0.00152
F28 0.00066 -0.00039 -0.00162
Fe1 0.00135 -0.00174 -0.00124
Fe2 0.00025 0.00137 0.00138
Fe3 -0.03883 0.01991 -0.03560
Fe4 -0.00252 -0.00076 -0.00060
Fe5 0.00029 -0.00019 0.00332
Fe6 0.00020 -0.00082 0.00334
Fe7 -0.00040 0.00031 0.00353
Fe8 -0.00273 0.00016 0.00282
Fe9 -0.00525 -0.00434 -0.00355
Fe10 0.00022 -0.00014 0.00325
Ni1 -0.00014 -0.00044 0.00014
Ni2 -0.00028 0.00014 0.00428
Ni3 -0.03742 -0.01548 -0.02924
Ni4 0.00251 -0.00052 -0.00229
Ni5 -0.00055 0.00015 0.00144
Ni6 0.00286 0.00015 -0.00442
Ni7 0.00083 0.00209 -0.00091
Ni8 0.00047 0.00009 0.00322
O1 -0.00027 0.00005 -0.00036
O2 -0.00213 -0.00328 -0.00068
O3 -0.00045 -0.00019 -0.00133
O4 -0.00017 0.00941 -0.01156

F7 moved by -0.00639 0.01357 0.00006; energy -116546.971823
F1 -0.00990 0.02361 0.00853
F2 -0.00268 0.00088 -0.00292
F3 -0.00057 0.00254 0.00696
F4 -0.00025 0.00018 -0.00062
F5 -0.00089 0.00006 -0.00197
F6 0.00056 0.00005 -0.00165
F7 0.05206 -0.08587 0.06109
F8 0.00018 0.00004 -0.00128
F9 -0.00072 0.00052 -0.00186
F10 -0.00054 0.00002 -0.00156
F11 0.00500 0.00584 -0.00666
F12 0.00082 -0.00027 0.00099
F13 0.00044 -0.00042 -0.00149
F14 0.00057 -0.00043 -0.00141
F15 -0.01266 -0.00263 0.00457
F16 -0.00102 0.00006 0.00228
F17 0.00158 -0.00035 -0.00064
F18 0.00003 0.00052 -0.00072
F19 -0.00047 0.00037 -0.00181
F20 0.00036 -0.00053 -0.00157
F21 0.01002 0.00840 0.00617
F22 0.00049 -0.00009 -0.00121
F23 -0.00071 0.00052 -0.00200
F24 -0.00027 0.00067 -0.00136
F25 0.00012 -0.00470 -0.00088
F26 -0.00046 0.00067 -0.00022
F27 0.00051 -0.00034 -0.00146
F28 0.00064 -0.00038 -0.00157
Fe1 0.00192 -0.00414 -0.00154
Fe2 -0.00111 0.00215 0.00303
Fe3 -0.03327 0.02301 -0.03229
Fe4 -0.00225 0.00127 0.00004
Fe5 0.00028 -0.00018 0.00321
Fe6 0.00024 -0.00070 0.00322
Fe7 -0.00039 0.00030 0.00342
Fe8 -0.00123 -0.00084 0.00095
Fe9 0.00313 0.02794 -0.01989
Fe10 0.00022 -0.00013 0.00314
Ni1 -0.00010 -0.00037 0.00000
Ni2 -0.00027 0.00014 0.00419
Ni3 -0.00233 0.01042 -0.00777
Ni4 0.00236 0.00182 -0.00241
Ni5 -0.00061 0.00010 0.00141
Ni6 0.00023 -0.00240 -0.00437
Ni7 0.00050 0.00005 -0.00196
Ni8 0.00039 0.00002 0.00311
O1 -0.00025 -0.00079 -0.00044
O2 0.00194 -0.00267 0.00535
O3 -0.00049 0.00058 -0.00071
O4 -0.01112 -0.00447 -0.01540

F7 moved by 0.00639 -0.01357 -0.00006; energy -116546.971846
F1 0.00936 -0.02292 -0.00741
F2 0.00273 -0.00147 0.00277
F3 -0.00067 -0.00126 -0.00351
F4 0.00060 -0.00033 0.00138
F5 -0.00018 -0.00039 0.00002
F6 -0.00015 0.00013 0.00022
F7 -0.05456 0.08310 -0.06007
F8 -0.00054 0.00048 0.00077
F9 0.00001 0.00003 0.00021
F10 0.00020 0.00010 0.00040
F11 -0.00516 -0.00607 0.00718
F12 0.00069 0.00035 0.00186
F13 -0.00027 0.00001 0.00058
F14 -0.00016 0.00008 0.00065
F15 0.01252 0.00347 -0.00358
F16 0.00064 -0.00020 -0.00255
F17 -0.00256 0.00156 0.00234
F18 0.00083 -0.00005 0.00125
F19 0.00025 -0.00012 0.00023
F20 -0.00026 0.00014 0.00024
F21 -0.01198 -0.01038 -0.00604
F22 -0.00025 0.00040 0.00089
F23 0.00003 0.00002 0.00008
F24 0.00004 -0.00034 0.00116
F25 -0.00023 0.00439 0.00086
F26 0.00017 -0.00021 0.00155
F27 -0.00026 0.00015 0.00064
F28 -0.00007 0.00001 0.00045
Fe1 0.00104 0.00429 -0.00238
Fe2 0.00119 -0.00223 -0.00171
Fe3 0.03425 -0.02398 0.03299
Fe4 0.00133 -0.00311 -0.00378
Fe5 -0.00017 0.00013 -0.00096
Fe6 -0.00043 -0.00038 -0.00104
Fe7 0.00022 -0.00008 -0.00078
Fe8 0.00078 0.00093 -0.00036
Fe9 -0.00228 -0.02904 0.01707
Fe10 -0.00023 0.00018 -0.00104
Ni1 -0.00012 -0.00039 -0.00347
Ni2 0.00005 -0.00003 0.00024
Ni3 0.00408 -0.00854 0.00470
Ni4 -0.00203 -0.00244 -0.00338
Ni5 -0.00049 0.00011 -0.00248
Ni6 0.00102 0.00256 0.00432
Ni7 0.00101 0.00203 -0.00009
Ni8 -0.00004 0.00043 -0.00074
O1 0.00043 0.00128 0.00239
O2 -0.00271 0.00362 -0.00403
O3 -0.00138 -0.00122 0.00199
O4 0.01372 0.00521 0.01998

F7 moved by -0.00019 -0.00154 0.01492; energy -116546.971743
F1 0.00488 -0.00982 -0.01052
F2 0.00285 -0.00218 0.00073
F3 -0.00002 0.00353 0.00527
F4 0.00117 -0.00072 0.00278
F5 0.00031 -0.00070 0.00142
F6 -0.00057 0.00059 0.00163
F7 -0.07129 0.04203 -0.10957
F8 -0.00105 0.00080 0.00219
F9 0.00052 -0.00029 0.00167
F10 0.00057 -0.00037 0.00188
F11 -0.00521 -0.01015 0.00818
F12 0.00026 0.00036 0.00288
F13 -0.00076 0.00031 0.00202
F14 -0.00068 0.00041 0.00209
F15 0.00785 -0.00055 -0.01003
F16 -0.00283 0.00176 0.00189
F17 -0.00289 -0.00010 0.00313
F18 0.00141 -0.00041 0.00266
F19 0.00076 -0.00049 0.00168
F20 -0.00078 0.00030 0.00167
F21 -0.00894 -0.00216 -0.01105
F22 -0.00076 0.00072 0.00230
F23 0.00054 -0.00032 0.00153
F24 0.00050 -0.00033 0.00250
F25 0.00581 0.00844 0.00645
F26 0.00005 0.00018 0.00284
F27 -0.00080 0.00049 0.00212
F28 -0.00057 0.00032 0.00184
Fe1 0.00340 0.00322 -0.00437
Fe2 0.00215 -0.00084 -0.00436
Fe3 0.03040 -0.01856 0.03900
Fe4 0.00110 -0.00209 -0.00666
Fe5 -0.00050 0.00035 -0.00387
Fe6 -0.00087 -0.00001 -0.00405
Fe7 0.00064 -0.00033 -0.00371
Fe8 0.00108 -0.00125 -0.00421
Fe9 -0.00535 -0.02200 0.02700
Fe10 -0.00055 0.00042 -0.00395
Ni1 0.00003 -0.00043 -0.00601
Ni2 0.00027 -0.00014 -0.00251
Ni3 0.01960 0.00986 0.03400
Ni4 -0.00186 -0.00280 -0.00470
Ni5 -0.00035 -0.00001 -0.00510
Ni6 0.00191 -0.00034 0.01169
Ni7 -0.00042 0.00181 -0.00211
Ni8 -0.00022 0.00050 -0.00350
O1 0.00093 0.00105 0.00405
O2 0.00262 0.00404 -0.00574
O3 -0.00151 -0.00127 0.00385
O4 0.01713 -0.00277 0.02313

F7 moved by 0.00019 0.00154 -0.01492; energy -116546.971709
F1 -0.00543 0.01061 0.01145
F2 -0.00278 0.00160 -0.00094
F3 -0.00121 -0.00233 -0.00188
F4 -0.00081 0.00056 -0.00201
F5 -0.00138 0.00037 -0.00336
F6 0.00097 -0.00040 -0.00306
F7 0.07061 -0.04288 0.11135
F8 0.00068 -0.00027 -0.00270
F9 -0.00124 0.00086 -0.00331
F10 -0.00091 0.00049 -0.00305
F11 0.00505 0.00963 -0.00756
F12 0.00125 -0.00028 -0.00003
F13 0.00093 -0.00072 -0.00291
F14 0.00109 -0.00076 -0.00284
F15 -0.00794 0.00140 0.01102
F16 0.00238 -0.00183 -0.00213
F17 0.00196 0.00139 -0.00151
F18 -0.00054 0.00088 -0.00213
F19 -0.00099 0.00074 -0.00324
F20 0.00087 -0.00068 -0.00301
F21 0.00686 0.00003 0.01114
F22 0.00099 -0.00041 -0.00264
F23 -0.00123 0.00087 -0.00345
F24 -0.00073 0.00067 -0.00270
F25 -0.00571 -0.00856 -0.00628
F26 -0.00034 0.00028 -0.00151
F27 0.00104 -0.00067 -0.00293
F28 0.00113 -0.00069 -0.00296
Fe1 -0.00044 -0.00303 0.00039
Fe2 -0.00204 0.00076 0.00566
Fe3 -0.02935 0.01712 -0.03930
Fe4 -0.00201 0.00023 0.00291
Fe5 0.00060 -0.00040 0.00612
Fe6 0.00068 -0.00106 0.00622
Fe7 -0.00080 0.00056 0.00633
Fe8 -0.00150 0.00131 0.00480
Fe9 0.00593 0.01965 -0.02878
Fe10 0.00053 -0.00036 0.00605
Ni1 -0.00027 -0.00034 0.00254
Ni2 -0.00049 0.00025 0.00693
Ni3 -0.01921 -0.00866 -0.03768
Ni4 0.00217 0.00218 -0.00109
Ni5 -0.00076 0.00023 0.00402
Ni6 -0.00076 0.00045 -0.01151
Ni7 0.00193 0.00026 0.00008
Ni8 0.00056 -0.00005 0.00587
O1 -0.00076 -0.00055 -0.00209
O2 -0.00344 -0.00302 0.00704
O3 -0.00038 0.00061 -0.00256
O4 -0.01476 0.00401 -0.01876

F8 moved by 0.01500 -0.00017 0.00003; energy -116546.971738
F1 0.00003 0.00022 -0.00033
F2 -0.00029 -0.00008 -0.00098
F3 -0.00089 0.00049 0.00110
F4 0.00353 -0.01158 0.00530
F5 -0.00107 -0.00021 -0.00212
F6 0.00047 -0.00009 -0.00157
F7 -0.00017 -0.00057 0.00031
F8 -0.11190 0.00209 0.06630
F9 0.00192 0.00122 0.00423
F10 -0.00047 0.00027 -0.00142
F11 0.00026 -0.00036 -0.00066
F12 0.00130 -0.00032 0.00404
F13 0.00281 -0.00811 -0.00688
F14 0.00026 -0.00047 -0.00104
F15 0.00022 0.00023 -0.00030
F16 -0.00048 0.00014 -0.00092
F17 -0.00027 0.00083 0.00031
F18 0.02644 -0.00099 0.00815
F19 0.00006 0.00047 -0.00155
F20 0.00033 -0.00035 -0.00154
F21 -0.00147 -0.00090 -0.00083
F22 0.00188 0.00980 0.00313
F23 -0.00359 0.00378 -0.00569
F24 -0.00040 0.00035 -0.00101
F25 0.00032 -0.00030 -0.00084
F26 0.00078 -0.00121 -0.00150
F27 0.00187 0.00085 -0.00059
F28 0.00078 -0.00016 -0.00125
Fe1 0.00152 0.00088 -0.00142
Fe2 -0.00015 0.00011 0.00241
Fe3 -0.00052 -0.00013 0.00080
Fe4 0.00178 -0.00108 -0.00165
Fe5 0.00480 0.00271 -0.00555
Fe6 0.00013 -0.00075 0.00289
Fe7 0.00005 0.00210 0.00135
Fe8 -0.00043 0.00014 0.00205
Fe9 0.00025 -0.00188 0.00083
Fe10 0.03454 0.01768 -0.02565
Ni1 -0.00210 -0.00019 -0.00651
Ni2 -0.00327 -0.00051 0.00414
Ni3 0.00079 0.00093 -0.00008
Ni4 -0.00111 -0.00041 -0.00202
Ni5 0.03941 -0.01903 -0.03329
Ni6 0.00070 -0.00006 0.00161
Ni7 0.00052 0.00028 -0.00023
Ni8 0.00046 0.00008 0.00275
O1 0.00354 0.00543 -0.00485
O2 0.00011 0.00070 -0.00076
O3 -0.00452 -0.00237 -0.00012
O4 0.00124 0.00042 0.00147

F8 moved by -0.01500 0.00017 -0.00003; energy -116546.971743
F1 -0.00061 0.00057 0.00136
F2 0.00033 -0.00048 0.00075
F3 -0.00033 0.00080 0.00239
F4 -0.00306 0.01150 -0.00456
F5 0.00002 -0.00011 0.00018
F6 -0.00012 0.00025 0.00015
F7 0.00058 -0.00101 0.00201
F8 0.11135 -0.00545 -0.06765
F9 -0.00271 -0.00073 -0.00593
F10 0.00013 -0.00015 0.00030
F11 -0.00036 0.00007 0.00106
F12 0.00020 0.00040 -0.00117
F13 -0.00268 0.00751 0.00594
F14 0.00014 0.00011 0.00028
F15 -0.00037 0.00064 0.00136
F16 0.00010 -0.00025 0.00073
F17 -0.00071 0.00042 0.00139
F18 -0.02564 0.00131 -0.00748
F19 -0.00029 -0.00022 -0.00003
F20 -0.00023 0.00002 0.00021
F21 -0.00072 -0.00132 0.00085
F22 -0.00161 -0.00939 -0.00361
F23 0.00289 -0.00316 0.00376
F24 0.00017 -0.00001 0.00072
F25 -0.00033 0.00007 0.00088
F26 -0.00105 0.00170 0.00289
F27 -0.00161 -0.00094 -0.00030
F28 -0.00021 -0.00021 0.00012
Fe1 0.00149 -0.00065 -0.00254
Fe2 0.00025 -0.00017 -0.00111
Fe3 -0.00100 0.00016 -0.00264
Fe4 -0.00267 -0.00080 -0.00210
Fe5 -0.00468 -0.00234 0.00804
Fe6 -0.00031 -0.00033 -0.00071
Fe7 -0.00021 -0.00189 0.00129
Fe8 0.00000 -0.00008 -0.00146
Fe9 0.00023 -0.00175 -0.00234
Fe10 -0.03188 -0.01602 0.02562
Ni1 0.00185 -0.00044 0.00303
Ni2 0.00307 0.00062 0.00026
Ni3 0.00078 0.00079 -0.00314
Ni4 0.00143 -0.00027 -0.00377
Ni5 -0.04304 0.02114 0.03505
Ni6 0.00048 0.00013 -0.00159
Ni7 0.00097 0.00182 -0.00177
Ni8 -0.00009 0.00037 -0.00036
O1 -0.00337 -0.00497 0.00687
O2 -0.00087 0.00046 0.00192
O3 0.00265 0.00167 0.00134
O4 0.00170 0.00069 0.00352

F8 moved by -0.00639 0.01357 0.00006; energy -116546.971768
F1 -0.00060 0.00057 0.00134
F2 0.00033 -0.00048 0.00076
F3 -0.00049 0.00090 0.00228
F4 -0.01172 0.02319 -0.00712
F5 -0.00032 0.00018 -0.00024
F6 -0.00007 0.00028 0.00013
F7 0.00059 -0.00101 0.00201
F8 0.05186 -0.09466 -0.06653
F9 0.00429 -0.00141 0.00384
F10 0.00014 -0.00016 0.00027
F11 -0.00036 0.00009 0.00105
F12 0.00017 0.00024 -0.00104
F13 -0.00798 -0.00064 0.00592
F14 -0.00009 -0.00023 0.00030
F15 -0.00037 0.00065 0.00137
F16 0.00010 -0.00025 0.00068
F17 -0.00053 0.00029 0.00146
F18 -0.01152 -0.00166 -0.00490
F19 0.00010 -0.00041 0.00039
F20 -0.00024 -0.00003 0.00019
F21 -0.00074 -0.00134 0.00084
F22 0.00787 0.00562 -0.00346
F23 -0.00030 0.00266 -0.00571
F24 0.00016 0.00000 0.00075
F25 -0.00036 0.00006 0.00087
F26 -0.00183 0.00010 0.00281
F27 0.00033 0.00195 -0.00050
F28 0.00006 0.00025 0.00017
Fe1 0.00233 -0.00107 -0.00321
Fe2 0.00025 -0.00016 -0.00109
Fe3 -0.00100 0.00016 -0.00263
Fe4 -0.00148 0.00094 -0.00207
Fe5 0.00121 0.03403 0.02506
Fe6 -0.00044 -0.00025 -0.00057
Fe7 0.00165 0.00106 0.00133
Fe8 -0.00001 -0.00009 -0.00145
Fe9 0.00023 -0.00176 -0.00242
Fe10 -0.00017 0.00491 0.00840
Ni1 0.00085 -0.00223 0.00285
Ni2 0.00073 -0.00298 0.00019
Ni3 0.00077 0.00080 -0.00306
Ni4 0.00072 0.00036 -0.00324
Ni5 -0.03741 0.02893 0.03461
Ni6 0.00049 0.00012 -0.00156
Ni7 0.00015 0.00056 -0.00176
Ni8 0.00003 0.00030 -0.00049
O1 0.00012 -0.00436 0.00134
O2 -0.00042 0.00109 0.00185
O3 0.00157 0.00474 0.00651
O4 0.00137 0.00020 0.00351

F8 moved by 0.00639 -0.01357 -0.00006; energy -116546.971759
F1 0.00001 0.00022 -0.00031
F2 -0.00029 -0.00008 -0.00096
F3 -0.00071 0.00038 0.00117
F4 0.01213 -0.02323 0.00804
F5 -0.00074 -0.00051 -0.00170
F6 0.00046 -0.00012 -0.00155
F7 -0.00016 -0.00059 0.00029
F8 -0.04877 0.09703 0.06521
F9 -0.00504 0.00194 -0.00551
F10 -0.00049 0.00028 -0.00141
F11 0.00025 -0.00035 -0.00065
F12 0.00133 -0.00013 0.00392
F13 0.00831 0.00035 -0.00692
F14 0.00048 -0.00013 -0.00108
F15 0.00022 0.00023 -0.00032
F16 -0.00048 0.00014 -0.00094
F17 -0.00044 0.00095 0.00023
F18 0.01235 0.00203 0.00542
F19 -0.00033 0.00066 -0.00197
F20 0.00036 -0.00034 -0.00151
F21 -0.00144 -0.00089 -0.00082
F22 -0.00769 -0.00539 0.00304
F23 -0.00033 -0.00205 0.00376
F24 -0.00039 0.00034 -0.00097
F25 0.00031 -0.00029 -0.00083
F26 0.00152 0.00033 -0.00142
F27 -0.00017 -0.00218 -0.00040
F28 0.00051 -0.00061 -0.00129
Fe1 0.00066 0.00130 -0.00075
Fe2 -0.00015 0.00010 0.00239
Fe3 -0.00051 -0.00015 0.00079
Fe4 0.00061 -0.00279 -0.00169
Fe5 -0.00146 -0.03709 -0.02487
Fe6 0.00026 -0.00083 0.00275
Fe7 -0.00180 -0.00082 0.00132
Fe8 -0.00043 0.00014 0.00202
Fe9 0.00025 -0.00186 0.00090
Fe10 -0.00024 -0.00504 -0.00606
Ni1 -0.00119 0.00142 -0.00635
Ni2 -0.00096 0.00309 0.00423
Ni3 0.00081 0.00091 -0.00015
Ni4 -0.00043 -0.00103 -0.00253
Ni5 0.03356 -0.02736 -0.03293
Ni6 0.00071 -0.00006 0.00160
Ni7 0.00133 0.00152 -0.00024
Ni8 0.00032 0.00015 0.00286
O1 0.00010 0.00487 0.00056
O2 -0.00033 0.00009 -0.00070
O3 -0.00340 -0.00539 -0.00515
O4 0.00155 0.00091 0.00148

F8 moved by -0.00019 -0.00154 0.01492; energy -116546.971860
F1 -0.00116 0.00089 0.00281
F2 0.00088 -0.00084 0.00227
F3 -0.00068 0.00077 0.00322
F4 -0.00222 0.00584 -0.00938
F5 0.00061 -0.00047 0.00129
F6 -0.00069 0.00060 0.00164
F7 0.00126 -0.00141 0.00351
F8 0.06762 -0.03038 -0.09830
F9 0.00489 0.00152 0.00468
F10 0.00069 -0.00051 0.00183
F11 -0.00088 0.00040 0.00258
F12 0.00272 -0.00109 0.00259
F13 -0.00557 0.00448 0.00429
F14 -0.00055 0.00037 0.00190
F15 -0.00089 0.00101 0.00282
F16 0.00059 -0.00057 0.00224
F17 -0.00070 0.00073 0.00228
F18 -0.00819 0.00046 -0.01002
F19 0.00060 -0.00080 0.00148
F20 -0.00081 0.00039 0.00170
F21 -0.00008 -0.00172 0.00233
F22 0.00270 -0.00326 -0.00926
F23 0.00118 -0.00575 0.00597
F24 0.00068 -0.00035 0.00219
F25 -0.00086 0.00039 0.00239
F26 -0.00254 0.00195 0.00071
F27 0.00022 -0.00050 -0.00521
F28 -0.00073 0.00036 0.00186
Fe1 0.00249 -0.00003 -0.00431
Fe2 0.00059 -0.00040 -0.00416
Fe3 -0.00144 0.00043 -0.00563
Fe4 -0.00077 -0.00098 -0.00631
Fe5 -0.00106 0.01676 0.02778
Fe6 -0.00068 -0.00013 -0.00373
Fe7 -0.00144 0.00066 -0.00244
Fe8 0.00036 -0.00027 -0.00452
Fe9 0.00017 -0.00171 -0.00523
Fe10 -0.02218 -0.00965 0.03099
Ni1 -0.00172 0.00088 0.00897
Ni2 0.00012 0.00035 -0.00158
Ni3 0.00077 0.00071 -0.00571
Ni4 0.00037 -0.00116 -0.00512
Ni5 -0.02900 0.01682 0.04213
Ni6 0.00027 0.00030 -0.00440
Ni7 -0.00001 0.00169 -0.00229
Ni8 -0.00010 0.00044 -0.00327
O1 -0.00628 -0.00454 0.00722
O2 -0.00030 0.00052 0.00402
O3 0.00020 0.00635 0.00584
O4 0.00156 0.00052 0.00538

F8 moved by 0.00019 0.00154 -0.01492; energy -116546.971870
F1 0.00058 -0.00010 -0.00178
F2 -0.00083 0.00028 -0.00247
F3 -0.00053 0.00052 0.00026
F4 0.00255 -0.00603 0.01007
F5 -0.00170 0.00013 -0.00324
F6 0.00111 -0.00041 -0.00307
F7 -0.00086 -0.00018 -0.00118
F8 -0.06729 0.02968 0.09704
F9 -0.00572 -0.00101 -0.00645
F10 -0.00102 0.00062 -0.00300
F11 0.00079 -0.00063 -0.00218
F12 -0.00114 0.00115 0.00029
F13 0.00590 -0.00503 -0.00536
F14 0.00096 -0.00072 -0.00264
F15 0.00075 -0.00014 -0.00175
F16 -0.00097 0.00045 -0.00254
F17 -0.00028 0.00051 -0.00059
F18 0.00910 0.00005 0.01047
F19 -0.00083 0.00107 -0.00305
F20 0.00091 -0.00078 -0.00304
F21 -0.00211 -0.00049 -0.00230
F22 -0.00240 0.00355 0.00893
F23 -0.00190 0.00647 -0.00809
F24 -0.00091 0.00070 -0.00238
F25 0.00077 -0.00065 -0.00234
F26 0.00222 -0.00146 0.00059
F27 -0.00004 0.00035 0.00456
F28 0.00131 -0.00074 -0.00298
Fe1 0.00054 0.00028 0.00035
Fe2 -0.00050 0.00033 0.00548
Fe3 -0.00008 -0.00041 0.00378
Fe4 -0.00012 -0.00091 0.00253
Fe5 0.00127 -0.01742 -0.02559
Fe6 0.00050 -0.00095 0.00591
Fe7 0.00134 -0.00046 0.00503
Fe8 -0.00079 0.00033 0.00511
Fe9 0.00030 -0.00192 0.00372
Fe10 0.02353 0.01015 -0.02929
Ni1 0.00150 -0.00164 -0.01231
Ni2 -0.00033 -0.00026 0.00602
Ni3 0.00080 0.00101 0.00249
Ni4 -0.00009 0.00047 -0.00065
Ni5 0.02577 -0.01523 -0.04182
Ni6 0.00093 -0.00024 0.00444
Ni7 0.00148 0.00042 0.00032
Ni8 0.00044 0.00002 0.00563
O1 0.00631 0.00500 -0.00515
O2 -0.00047 0.00065 -0.00285
O3 -0.00211 -0.00691 -0.00452
O4 0.00138 0.00060 -0.00039

F9 moved by 0.01500 -0.00017 0.00003; energy -116546.971741
F1 -0.00062 0.00058 0.00139
F2 0.00036 -0.00048 0.00078
F3 -0.00065 0.00068 0.00229
F4 -0.00015 -0.00190 0.00222
F5 0.00113 0.00234 -0.00065
F6 0.00029 0.00031 0.00008
F7 0.00061 -0.00103 0.00204
F8 0.00215 0.00650 0.00584
F9 -0.11076 0.00109 -0.06459
F10 0.00028 0.00005 0.00020
F11 -0.00037 -0.00002 0.00109
F12 0.00072 0.00013 0.00199
F13 0.02806 0.00074 -0.01095
F14 0.00337 0.00130 -0.00676
F15 -0.00039 0.00066 0.00137
F16 0.00007 -0.00024 0.00088
F17 -0.00057 0.00067 0.00142
F18 0.00083 -0.00078 -0.00197
F19 0.00433 -0.00903 0.00832
F20 -0.00054 -0.00016 0.00063
F21 -0.00071 -0.00134 0.00087
F22 -0.00511 -0.00331 0.00244
F23 0.00163 0.01076 -0.00508
F24 -0.00012 -0.00015 0.00051
F25 -0.00022 0.00009 0.00089
F26 -0.00035 0.00028 0.00120
F27 0.00333 -0.01204 -0.00526
F28 -0.00474 0.00230 0.00324
Fe1 0.00171 0.00003 -0.00302
Fe2 0.00044 -0.00024 -0.00112
Fe3 -0.00103 0.00018 -0.00268
Fe4 -0.00036 -0.00089 -0.00308
Fe5 0.03528 -0.01807 0.03444
Fe6 -0.00351 -0.00075 -0.00103
Fe7 0.00620 0.00573 0.00695
Fe8 -0.00001 -0.00011 -0.00161
Fe9 0.00020 -0.00180 -0.00245
Fe10 -0.00211 0.00000 0.00612
Ni1 -0.00001 -0.00149 -0.00223
Ni2 0.03689 0.01425 0.02712
Ni3 0.00082 0.00083 -0.00313
Ni4 0.00016 -0.00036 -0.00378
Ni5 0.00152 -0.00010 -0.00212
Ni6 0.00045 0.00015 -0.00166
Ni7 0.00062 0.00105 -0.00198
Ni8 0.00061 0.00266 0.00141
O1 -0.00002 0.00018 0.00201
O2 -0.00027 0.00056 0.00167
O3 -0.00090 -0.00022 0.00213
O4 0.00147 0.00049 0.00362

F9 moved by -0.01500 0.00017 -0.00003; energy -116546.971747
F1 0.00002 0.00020 -0.00033
F2 -0.00027 -0.00010 -0.00101
F3 -0.00051 0.00057 0.00114
F4 0.00114 0.00176 -0.00123
F5 -0.00221 -0.00275 -0.00133
F6 -0.00010 -0.00022 -0.00146
F7 -0.00018 -0.00056 0.00026
F8 -0.00242 -0.00590 -0.00613
F9 0.11127 0.00301 0.06293
F10 -0.00069 0.00011 -0.00128
F11 0.00026 -0.00042 -0.00067
F12 0.00077 -0.00004 0.00089
F13 -0.02812 -0.00135 0.01067
F14 -0.00303 -0.00161 0.00594
F15 0.00022 0.00024 -0.00034
F16 -0.00048 0.00017 -0.00089
F17 -0.00042 0.00059 0.00028
F18 0.00008 0.00102 0.00249
F19 -0.00457 0.00943 -0.01011
F20 0.00065 -0.00005 -0.00194
F21 -0.00145 -0.00088 -0.00085
F22 0.00549 0.00394 -0.00338
F23 -0.00239 -0.01005 0.00319
F24 -0.00009 0.00043 -0.00098
F25 0.00038 -0.00027 -0.00087
F26 0.00005 0.00019 0.00015
F27 -0.00311 0.01174 0.00427
F28 0.00537 -0.00259 -0.00430
Fe1 0.00127 0.00024 -0.00092
Fe2 -0.00033 0.00019 0.00240
Fe3 -0.00050 -0.00015 0.00086
Fe4 -0.00051 -0.00098 -0.00072
Fe5 -0.03339 0.01653 -0.02985
Fe6 0.00335 -0.00036 0.00319
Fe7 -0.00644 -0.00583 -0.00412
Fe8 -0.00042 0.00017 0.00217
Fe9 0.00026 -0.00179 0.00092
Fe10 0.00206 -0.00008 -0.00405
Ni1 -0.00045 0.00076 -0.00111
Ni2 -0.04043 -0.01606 -0.02538
Ni3 0.00075 0.00089 -0.00008
Ni4 0.00017 -0.00033 -0.00200
Ni5 -0.00264 0.00044 0.00101
Ni6 0.00069 -0.00006 0.00163
Ni7 0.00084 0.00105 -0.00001
Ni8 -0.00018 -0.00224 0.00101
O1 0.00015 0.00033 -0.00008
O2 -0.00043 0.00056 -0.00053
O3 -0.00094 -0.00046 -0.00082
O4 0.00147 0.00059 0.00134

F9 moved by -0.00639 0.01357 0.00006; energy -116546.971837
F1 0.00003 0.00021 -0.00033
F2 -0.00028 -0.00007 -0.00099
F3 -0.00053 0.00059 0.00117
F4 -0.00130 0.00052 -0.00205
F5 0.00126 0.00147 -0.00067
F6 0.00036 -0.00050 -0.00196
F7 -0.00019 -0.00056 0.00029
F8 -0.00033 -0.00368 -0.00182
F9 0.04350 -0.08924 0.05268
F10 -0.00036 0.00046 -0.00130
F11 0.00025 -0.00030 -0.00067
F12 0.00088 -0.00012 0.00091
F13 -0.01264 -0.00325 0.00400
F14 0.00490 -0.00301 -0.00509
F15 0.00023 0.00023 -0.00031
F16 -0.00048 0.00011 -0.00103
F17 -0.00042 0.00058 0.00028
F18 -0.00033 0.00051 0.00270
F19 -0.00960 0.00068 -0.00988
F20 0.00018 0.00011 -0.00148
F21 -0.00146 -0.00088 -0.00083
F22 0.00477 0.00591 -0.00750
F23 0.00745 0.00620 0.00333
F24 -0.00034 0.00003 -0.00083
F25 0.00027 -0.00032 -0.00084
F26 -0.00004 0.00027 0.00009
F27 -0.01246 0.02427 0.01002
F28 0.00126 0.00371 0.00658
Fe1 0.00131 0.00026 -0.00092
Fe2 -0.00020 0.00008 0.00253
Fe3 -0.00050 -0.00015 0.00081
Fe4 -0.00050 -0.00101 -0.00086
Fe5 -0.02764 0.01930 -0.02670
Fe6 0.00118 -0.00363 0.00313
Fe7 0.00185 0.02950 -0.02038
Fe8 -0.00056 0.00027 0.00204
Fe9 0.00026 -0.00180 0.00091
Fe10 0.00145 -0.00307 -0.00340
Ni1 -0.00106 0.00165 0.00005
Ni2 -0.00315 0.01117 -0.00191
Ni3 0.00075 0.00088 -0.00010
Ni4 0.00013 -0.00038 -0.00202
Ni5 -0.00146 -0.00075 -0.00019
Ni6 0.00072 -0.00007 0.00165
Ni7 0.00081 0.00108 0.00010
Ni8 0.00185 0.00166 0.00082
O1 -0.00001 0.00004 -0.00002
O2 -0.00046 0.00058 -0.00049
O3 -0.00082 -0.00014 -0.00088
O4 0.00148 0.00061 0.00135

F9 moved by 0.00639 -0.01357 -0.00006; energy -116546.971830
F1 -0.00061 0.00058 0.00136
F2 0.00032 -0.00049 0.00079
F3 -0.00068 0.00070 0.00230
F4 0.00173 -0.00073 0.00286
F5 -0.00227 -0.00176 -0.00131
F6 0.00004 0.00068 0.00053
F7 0.00060 -0.00103 0.00203
F8 -0.00007 0.00414 0.00124
F9 -0.04675 0.08773 -0.05492
F10 0.00003 -0.00035 0.00014
F11 -0.00035 0.00006 0.00107
F12 0.00063 0.00022 0.00194
F13 0.01286 0.00280 -0.00495
F14 -0.00449 0.00261 0.00435
F15 -0.00038 0.00064 0.00137
F16 0.00010 -0.00023 0.00074
F17 -0.00056 0.00066 0.00141
F18 0.00119 -0.00005 -0.00215
F19 0.00924 -0.00051 0.00813
F20 -0.00008 -0.00049 0.00015
F21 -0.00073 -0.00134 0.00086
F22 -0.00460 -0.00559 0.00728
F23 -0.00814 -0.00561 -0.00528
F24 0.00011 0.00032 0.00063
F25 -0.00034 0.00007 0.00089
F26 -0.00024 0.00018 0.00124
F27 0.01268 -0.02443 -0.01070
F28 -0.00078 -0.00405 -0.00773
Fe1 0.00170 -0.00002 -0.00304
Fe2 0.00029 -0.00015 -0.00123
Fe3 -0.00102 0.00017 -0.00267
Fe4 -0.00038 -0.00086 -0.00291
Fe5 0.02972 -0.02009 0.03112
Fe6 -0.00134 0.00254 -0.00095
Fe7 -0.00162 -0.02661 0.02135
Fe8 0.00013 -0.00022 -0.00147
Fe9 0.00021 -0.00183 -0.00243
Fe10 -0.00137 0.00319 0.00546
Ni1 0.00081 -0.00243 -0.00352
Ni2 0.00318 -0.01086 0.00653
Ni3 0.00083 0.00083 -0.00312
Ni4 0.00015 -0.00030 -0.00375
Ni5 0.00033 0.00100 -0.00088
Ni6 0.00048 0.00013 -0.00161
Ni7 0.00067 0.00101 -0.00209
Ni8 -0.00148 -0.00123 0.00154
O1 0.00019 0.00049 0.00198
O2 -0.00030 0.00059 0.00165
O3 -0.00108 -0.00055 0.00215
O4 0.00146 0.00050 0.00364

F9 moved by -0.00019 -0.00154 0.01492; energy -116546.971712
F1 -0.00119 0.00092 0.00292
F2 0.00092 -0.00086 0.00237
F3 -0.00081 0.00080 0.00337
F4 0.00249 -0.00200 0.00136
F5 -0.00037 -0.00018 -0.00521
F6 -0.00058 0.00113 0.00166
F7 0.00130 -0.00145 0.00365
F8 0.00489 0.00793 0.00602
F9 -0.06224 0.04066 -0.11165
F10 0.00097 -0.00075 0.00206
F11 -0.00093 0.00046 0.00268
F12 0.00050 0.00020 0.00308
F13 0.00817 -0.00105 -0.01123
F14 -0.00735 -0.00174 0.00799
F15 -0.00093 0.00101 0.00292
F16 0.00063 -0.00062 0.00230
F17 -0.00074 0.00075 0.00244
F18 -0.00182 0.00169 0.00189
F19 0.00947 -0.00537 0.00735
F20 -0.00115 0.00005 0.00175
F21 -0.00007 -0.00175 0.00242
F22 -0.00492 -0.01010 0.00872
F23 -0.00561 0.00188 -0.01037
F24 0.00063 -0.00027 0.00230
F25 -0.00094 0.00041 0.00249
F26 -0.00039 0.00037 0.00237
F27 0.00681 -0.01047 -0.01179
F28 0.00009 0.00738 0.00762
Fe1 0.00193 -0.00010 -0.00487
Fe2 0.00057 -0.00038 -0.00440
Fe3 -0.00148 0.00045 -0.00586
Fe4 -0.00022 -0.00101 -0.00500
Fe5 0.02746 -0.01601 0.03888
Fe6 -0.00078 0.00014 -0.00311
Fe7 -0.00097 -0.01859 0.02882
Fe8 0.00032 -0.00025 -0.00467
Fe9 0.00016 -0.00185 -0.00547
Fe10 0.00118 -0.00013 0.01283
Ni1 0.00143 -0.00103 -0.00599
Ni2 0.01912 0.00882 0.03709
Ni3 0.00089 0.00077 -0.00589
Ni4 0.00012 -0.00029 -0.00558
Ni5 0.00032 -0.00069 -0.00433
Ni6 0.00028 0.00030 -0.00458
Ni7 0.00070 0.00108 -0.00390
Ni8 0.00170 -0.00105 -0.00282
O1 0.00023 0.00029 0.00406
O2 -0.00017 0.00052 0.00362
O3 -0.00111 -0.00044 0.00404
O4 0.00151 0.00044 0.00569

F9 moved by 0.00019 0.00154 -0.01492; energy -116546.971740
F1 0.00062 -0.00012 -0.00188
F2 -0.00087 0.00030 -0.00257
F3 -0.00037 0.00046 0.00006
F4 -0.00210 0.00184 -0.00062
F5 -0.00070 -0.00020 0.00339
F6 0.00098 -0.00095 -0.00309
F7 -0.00091 -0.00013 -0.00130
F8 -0.00512 -0.00726 -0.00641
F9 0.06033 -0.03957 0.10951
F10 -0.00130 0.00087 -0.00323
F11 0.00084 -0.00071 -0.00228
F12 0.00100 -0.00011 -0.00021
F13 -0.00793 0.00061 0.01027
F14 0.00798 0.00144 -0.00894
F15 0.00078 -0.00015 -0.00186
F16 -0.00102 0.00049 -0.00256
F17 -0.00023 0.00047 -0.00074
F18 0.00263 -0.00116 -0.00135
F19 -0.01001 0.00578 -0.00917
F20 0.00124 -0.00041 -0.00308
F21 -0.00213 -0.00046 -0.00238
F22 0.00509 0.01015 -0.00883
F23 0.00490 -0.00128 0.00844
F24 -0.00085 0.00061 -0.00252
F25 0.00087 -0.00067 -0.00244
F26 0.00011 0.00009 -0.00104
F27 -0.00654 0.01028 0.01091
F28 0.00044 -0.00794 -0.00890
Fe1 0.00108 0.00034 0.00095
Fe2 -0.00047 0.00031 0.00570
Fe3 -0.00004 -0.00043 0.00400
Fe4 -0.00066 -0.00089 0.00121
Fe5 -0.02498 0.01462 -0.03506
Fe6 0.00058 -0.00123 0.00529
Fe7 0.00081 0.02021 -0.02663
Fe8 -0.00075 0.00031 0.00525
Fe9 0.00026 -0.00176 0.00395
Fe10 -0.00120 0.00021 -0.01056
Ni1 -0.00164 0.00025 0.00253
Ni2 -0.02052 -0.00925 -0.03316
Ni3 0.00068 0.00095 0.00267
Ni4 0.00017 -0.00039 -0.00019
Ni5 -0.00142 0.00090 0.00326
Ni6 0.00092 -0.00024 0.00460
Ni7 0.00078 0.00102 0.00190
Ni8 -0.00138 0.00154 0.00517
O1 -0.00006 0.00024 -0.00211
O2 -0.00056 0.00065 -0.00247
O3 -0.00078 -0.00023 -0.00275
O4 0.00146 0.00067 -0.00072

F10 moved by 0.01500 -0.00017 0.00003; energy -116546.971783
F1 -0.00088 0.00036 0.00171
F2 0.00227 0.00041 -0.00040
F3 -0.00067 0.00070 0.00233
F4 0.00052 -0.00032 0.00124
F5 -0.00042 -0.00069 -0.00303
F6 0.00349 -0.01264 -0.00641
F7 0.00031 -0.00115 0.00189
F8 -0.00049 0.00047 0.00063
F9 0.00013 0.00028 0.00034
F10 -0.10525 0.00635 -0.06809
F11 -0.00377 0.00398 0.00549
F12 0.00065 0.00011 0.00204
F13 -0.00038 -0.00010 0.00035
F14 -0.00378 -0.00197 0.00054
F15 0.00011 0.00078 0.00129
F16 0.00267 -0.00750 0.00595
F17 -0.00058 0.00066 0.00142
F18 0.00078 0.00002 0.00112
F19 0.00178 -0.00151 0.00191
F20 0.02712 -0.00108 -0.01029
F21 -0.00052 -0.00114 0.00078
F22 -0.00019 0.00034 0.00073
F23 -0.00029 -0.00008 -0.00015
F24 0.00157 0.00954 -0.00387
F25 0.00227 0.00141 -0.00520
F26 -0.00026 0.00030 0.00131
F27 -0.00003 0.00016 0.00040
F28 0.00348 0.00666 0.00599
Fe1 0.00167 0.00005 -0.00305
Fe2 0.03117 0.01531 0.02463
Fe3 -0.00043 0.00204 -0.00082
Fe4 -0.00036 -0.00096 -0.00299
Fe5 -0.00028 0.00014 -0.00066
Fe6 0.03625 -0.02201 0.03854
Fe7 -0.00037 -0.00118 0.00088
Fe8 0.00384 0.00232 0.00794
Fe9 0.00034 -0.00189 -0.00236
Fe10 -0.00017 0.00020 -0.00074
Ni1 -0.00005 -0.00041 -0.00331
Ni2 0.00213 0.00031 0.00038
Ni3 0.00082 0.00080 -0.00323
Ni4 0.00012 -0.00032 -0.00387
Ni5 -0.00049 0.00007 -0.00214
Ni6 -0.00256 -0.00065 -0.00198
Ni7 0.00072 0.00106 -0.00201
Ni8 -0.00243 -0.00008 0.00550
O1 0.00021 0.00020 0.00212
O2 -0.00033 0.00057 0.00167
O3 -0.00093 -0.00040 0.00185
O4 0.00150 0.00054 0.00365

F10 moved by -0.01500 0.00017 -0.00003; energy -116546.971783
F1 0.00029 0.00043 -0.00068
F2 -0.00224 -0.00106 0.00014
F3 -0.00054 0.00059 0.00114
F4 -0.00016 0.00017 -0.00047
F5 -0.00063 0.00037 0.00111
F6 -0.00312 0.01276 0.00494
F7 0.00010 -0.00044 0.00043
F8 0.00013 0.00006 -0.00113
F9 -0.00085 0.00027 -0.00199
F10 0.10604 -0.00264 0.06627
F11 0.00369 -0.00422 -0.00509
F12 0.00086 -0.00001 0.00081
F13 0.00054 -0.00031 -0.00123
F14 0.00422 0.00166 -0.00135
F15 -0.00026 0.00009 -0.00023
F16 -0.00302 0.00757 -0.00637
F17 -0.00040 0.00058 0.00027
F18 0.00009 0.00044 -0.00059
F19 -0.00198 0.00174 -0.00344
F20 -0.02699 0.00078 0.00909
F21 -0.00167 -0.00108 -0.00075
F22 0.00043 -0.00002 -0.00107
F23 -0.00040 0.00062 -0.00176
F24 -0.00186 -0.00928 0.00360
F25 -0.00234 -0.00160 0.00522
F26 -0.00003 0.00016 0.00002
F27 0.00027 -0.00034 -0.00122
F28 -0.00295 -0.00696 -0.00701
Fe1 0.00134 0.00019 -0.00091
Fe2 -0.03395 -0.01698 -0.02538
Fe3 -0.00106 -0.00202 -0.00103
Fe4 -0.00052 -0.00091 -0.00078
Fe5 0.00038 -0.00019 0.00290
Fe6 -0.03465 0.01926 -0.03376
Fe7 0.00017 0.00141 0.00176
Fe8 -0.00431 -0.00265 -0.00716
Fe9 0.00013 -0.00174 0.00084
Fe10 0.00016 -0.00015 0.00283
Ni1 -0.00018 -0.00036 -0.00016
Ni2 -0.00233 -0.00019 0.00404
Ni3 0.00076 0.00091 0.00001
Ni4 0.00017 -0.00036 -0.00190
Ni5 -0.00062 0.00014 0.00106
Ni6 0.00378 0.00070 0.00202
Ni7 0.00075 0.00104 0.00002
Ni8 0.00277 0.00040 -0.00316
O1 -0.00004 0.00032 -0.00016
O2 -0.00043 0.00060 -0.00051
O3 -0.00097 -0.00027 -0.00058
O4 0.00143 0.00057 0.00134

F10 moved by -0.00639 0.01357 0.00006; energy -116546.971774
F1 -0.00004 0.00072 -0.00021
F2 -0.00031 0.00199 0.00016
F3 -0.00054 0.00059 0.00116
F4 -0.00016 0.00016 -0.00049
F5 -0.00101 -0.00011 0.00116
F6 -0.01159 0.02458 0.00935
F7 -0.00017 -0.00084 0.00046
F8 0.00012 0.00006 -0.00115
F9 -0.00059 0.00068 -0.00200
F10 0.04611 -0.09723 0.06514
F11 0.00037 0.00262 0.00552
F12 0.00087 -0.00002 0.00079
F13 0.00038 -0.00022 -0.00127
F14 0.00517 0.00514 -0.00630
F15 0.00014 -0.00010 -0.00064
F16 -0.00835 -0.00085 -0.00639
F17 -0.00041 0.00058 0.00027
F18 0.00010 0.00044 -0.00061
F19 -0.00242 0.00091 -0.00343
F20 -0.01286 -0.00220 0.00451
F21 -0.00137 -0.00059 -0.00073
F22 0.00043 -0.00002 -0.00108
F23 -0.00063 0.00026 -0.00179
F24 0.00789 0.00577 0.00383
F25 0.00503 -0.00181 -0.00519
F26 -0.00002 0.00016 0.00002
F27 0.00042 -0.00042 -0.00121
F28 -0.00004 -0.00504 -0.00204
Fe1 0.00138 0.00019 -0.00093
Fe2 0.00135 0.00535 -0.00617
Fe3 0.00090 0.00115 -0.00103
Fe4 -0.00053 -0.00092 -0.00076
Fe5 0.00034 -0.00027 0.00293
Fe6 -0.03214 0.02350 -0.03353
Fe7 -0.00123 0.00220 0.00326
Fe8 0.00105 0.03892 -0.02589
Fe9 0.00024 -0.00185 0.00102
Fe10 0.00022 -0.00008 0.00286
Ni1 -0.00018 -0.00035 -0.00014
Ni2 -0.00118 -0.00085 0.00274
Ni3 0.00065 0.00099 -0.00013
Ni4 0.00016 -0.00036 -0.00189
Ni5 -0.00062 0.00014 0.00107
Ni6 0.00128 -0.00316 0.00194
Ni7 0.00076 0.00104 0.00003
Ni8 0.00106 -0.00201 -0.00325
O1 -0.00002 0.00033 -0.00018
O2 -0.00046 0.00059 -0.00053
O3 -0.00099 -0.00027 -0.00060
O4 0.00148 0.00060 0.00135

F10 moved by 0.00639 -0.01357 -0.00006; energy -116546.971775
F1 -0.00054 0.00007 0.00124
F2 0.00043 -0.00250 -0.00042
F3 -0.00068 0.00070 0.00234
F4 0.00053 -0.00032 0.00124
F5 -0.00005 -0.00024 -0.00308
F6 0.01194 -0.02448 -0.01062
F7 0.00058 -0.00075 0.00188
F8 -0.00049 0.00047 0.00065
F9 -0.00015 -0.00013 0.00035
F10 -0.04922 0.09484 -0.06696
F11 -0.00052 -0.00286 -0.00514
F12 0.00064 0.00011 0.00205
F13 -0.00022 -0.00019 0.00042
F14 -0.00483 -0.00551 0.00566
F15 -0.00029 0.00097 0.00171
F16 0.00782 0.00062 0.00598
F17 -0.00058 0.00066 0.00143
F18 0.00079 0.00001 0.00113
F19 0.00224 -0.00073 0.00191
F20 0.01300 0.00186 -0.00590
F21 -0.00082 -0.00162 0.00076
F22 -0.00019 0.00034 0.00072
F23 -0.00007 0.00030 -0.00012
F24 -0.00807 -0.00534 -0.00410
F25 -0.00508 0.00154 0.00523
F26 -0.00026 0.00030 0.00131
F27 -0.00017 0.00024 0.00038
F28 0.00056 0.00460 0.00083
Fe1 0.00166 0.00004 -0.00305
Fe2 -0.00093 -0.00521 0.00770
Fe3 -0.00241 -0.00114 -0.00083
Fe4 -0.00036 -0.00096 -0.00300
Fe5 -0.00024 0.00022 -0.00069
Fe6 0.03420 -0.02551 0.03832
Fe7 0.00105 -0.00199 -0.00064
Fe8 -0.00124 -0.03549 0.02438
Fe9 0.00024 -0.00179 -0.00254
Fe10 -0.00023 0.00013 -0.00076
Ni1 -0.00005 -0.00040 -0.00332
Ni2 0.00095 0.00100 0.00168
Ni3 0.00093 0.00072 -0.00311
Ni4 0.00014 -0.00032 -0.00389
Ni5 -0.00049 0.00007 -0.00215
Ni6 -0.00007 0.00321 -0.00190
Ni7 0.00072 0.00106 -0.00202
Ni8 -0.00058 0.00253 0.00559
O1 0.00019 0.00020 0.00213
O2 -0.00031 0.00058 0.00169
O3 -0.00093 -0.00040 0.00186
O4 0.00146 0.00051 0.00365

F10 moved by -0.00019 -0.00154 0.01492; energy -116546.971745
F1 -0.00151 0.00067 0.00290
F2 -0.00027 -0.00029 -0.00504
F3 -0.00081 0.00079 0.00339
F4 0.00117 -0.00073 0.00279
F5 -0.00280 0.00126 0.00038
F6 0.00586 -0.01088 -0.01191
F7 0.00127 -0.00136 0.00362
F8 -0.00106 0.00080 0.00224
F9 0.00035 -0.00022 0.00185
F10 -0.06631 0.05285 -0.10658
F11 -0.00085 0.00588 0.00628
F12 0.00044 0.00022 0.00318
F13 -0.00068 0.00022 0.00195
F14 -0.00558 -0.00947 0.00712
F15 -0.00091 0.00143 0.00297
F16 0.00671 -0.00338 0.00460
F17 -0.00075 0.00076 0.00246
F18 0.00142 -0.00042 0.00268
F19 0.00261 -0.00145 0.00027
F20 0.00997 -0.00059 -0.01094
F21 0.00010 -0.00192 0.00260
F22 -0.00075 0.00072 0.00229
F23 0.00034 -0.00014 0.00150
F24 -0.00481 0.00134 -0.00971
F25 -0.00684 -0.00181 0.00782
F26 -0.00047 0.00043 0.00247
F27 -0.00069 0.00042 0.00195
F28 0.00642 0.00849 0.00645
Fe1 0.00192 -0.00010 -0.00492
Fe2 0.01593 0.00580 0.02769
Fe3 0.00031 -0.00110 -0.00476
Fe4 -0.00021 -0.00101 -0.00499
Fe5 -0.00056 0.00039 -0.00391
Fe6 0.03404 -0.02316 0.04710
Fe7 0.00213 -0.00088 -0.00343
Fe8 0.00050 -0.02353 0.02998
Fe9 0.00009 -0.00182 -0.00556
Fe10 -0.00061 0.00046 -0.00408
Ni1 0.00005 -0.00045 -0.00615
Ni2 0.00123 -0.00085 -0.00199
Ni3 0.00087 0.00080 -0.00595
Ni4 0.00011 -0.00028 -0.00564
Ni5 -0.00038 0.00003 -0.00502
Ni6 0.00074 0.00045 -0.00396
Ni7 0.00069 0.00108 -0.00386
Ni8 0.00071 0.00006 0.01227
O1 0.00040 0.00009 0.00418
O2 -0.00016 0.00051 0.00367
O3 -0.00087 -0.00051 0.00405
O4 0.00151 0.00043 0.00571

F10 moved by 0.00019 0.00154 -0.01492; energy -116546.971768
F1 0.00093 0.00014 -0.00188
F2 0.00036 -0.00030 0.00503
F3 -0.00039 0.00048 0.00006
F4 -0.00082 0.00057 -0.00202
F5 0.00168 -0.00155 -0.00232
F6 -0.00540 0.01107 0.01039
F7 -0.00085 -0.00023 -0.00129
F8 0.00069 -0.00027 -0.00275
F9 -0.00106 0.00078 -0.00349
F10 0.06396 -0.05228 0.10402
F11 0.00074 -0.00624 -0.00597
F12 0.00107 -0.00013 -0.00033
F13 0.00085 -0.00063 -0.00285
F14 0.00591 0.00886 -0.00767
F15 0.00076 -0.00057 -0.00191
F16 -0.00731 0.00335 -0.00508
F17 -0.00023 0.00048 -0.00078
F18 -0.00056 0.00088 -0.00215
F19 -0.00283 0.00168 -0.00186
F20 -0.00985 0.00016 0.00950
F21 -0.00229 -0.00029 -0.00257
F22 0.00098 -0.00040 -0.00261
F23 -0.00103 0.00069 -0.00341
F24 0.00454 -0.00095 0.00950
F25 0.00696 0.00161 -0.00797
F26 0.00019 0.00003 -0.00113
F27 0.00094 -0.00061 -0.00277
F28 -0.00570 -0.00871 -0.00744
Fe1 0.00108 0.00034 0.00098
Fe2 -0.01654 -0.00609 -0.02652
Fe3 -0.00187 0.00115 0.00285
Fe4 -0.00067 -0.00087 0.00122
Fe5 0.00066 -0.00044 0.00616
Fe6 -0.03137 0.02034 -0.04289
Fe7 -0.00228 0.00109 0.00605
Fe8 -0.00110 0.02512 -0.02985
Fe9 0.00036 -0.00181 0.00404
Fe10 0.00060 -0.00040 0.00618
Ni1 -0.00028 -0.00032 0.00267
Ni2 -0.00144 0.00095 0.00641
Ni3 0.00070 0.00091 0.00273
Ni4 0.00018 -0.00040 -0.00014
Ni5 -0.00073 0.00019 0.00394
Ni6 0.00044 -0.00040 0.00401
Ni7 0.00079 0.00101 0.00186
Ni8 -0.00038 0.00043 -0.00973
O1 -0.00021 0.00044 -0.00222
O2 -0.00060 0.00066 -0.00251
O3 -0.00102 -0.00017 -0.00276
O4 0.00143 0.00068 -0.00072

F11 moved by 0.01500 -0.00017 0.00003; energy -116546.971833
F1 0.00419 -0.00829 -0.00972
F2 0.02713 -0.00171 0.01006
F3 -0.00074 0.00055 0.00124
F4 -0.00017 0.00015 -0.00045
F5 -0.00098 -0.00004 -0.00171
F6 0.00060 -0.00044 0.00141
F7 -0.00416 0.00270 -0.00356
F8 0.00012 0.00008 -0.00111
F9 -0.00067 0.00046 -0.00170
F10 -0.00396 -0.00128 -0.00164
F11 -0.09929 0.00374 0.05598
F12 0.00088 -0.00003 0.00084
F13 0.00038 -0.00038 -0.00130
F14 0.00028 -0.00055 -0.00120
F15 0.00050 0.00285 0.00079
F16 0.00222 -0.01317 0.00450
F17 -0.00032 0.00068 0.00048
F18 0.00009 0.00046 -0.00058
F19 -0.00024 0.00035 -0.00154
F20 0.00102 -0.00093 -0.00306
F21 0.00239 0.00166 0.00725
F22 0.00042 -0.00004 -0.00103
F23 -0.00063 0.00048 -0.00183
F24 0.00334 0.00726 -0.00794
F25 0.00200 0.00945 0.00429
F26 -0.00005 0.00016 0.00003
F27 0.00043 -0.00029 -0.00128
F28 0.00075 -0.00011 -0.00166
Fe1 0.00131 0.00003 -0.00075
Fe2 0.03031 -0.01844 -0.02858
Fe3 0.02429 0.01316 -0.02178
Fe4 -0.00062 -0.00088 -0.00071
Fe5 0.00025 -0.00015 0.00287
Fe6 -0.00026 -0.00166 0.00158
Fe7 -0.00032 0.00032 0.00303
Fe8 -0.00380 -0.00004 -0.00400
Fe9 -0.00285 -0.00202 0.00074
Fe10 0.00018 -0.00011 0.00280
Ni1 -0.00016 -0.00036 -0.00021
Ni2 -0.00038 0.00016 0.00384
Ni3 0.00156 0.00284 -0.00212
Ni4 0.00032 -0.00027 -0.00198
Ni5 -0.00061 0.00013 0.00102
Ni6 0.01191 0.00199 -0.00442
Ni7 0.00082 0.00106 -0.00017
Ni8 0.00250 0.00011 0.00316
O1 -0.00007 0.00028 -0.00015
O2 0.00000 0.00027 0.00004
O3 -0.00096 -0.00023 -0.00054
O4 0.00106 0.00007 0.00080

F11 moved by -0.01500 0.00017 -0.00003; energy -116546.971838
F1 -0.00481 0.00892 0.01055
F2 -0.02704 0.00111 -0.01014
F3 -0.00046 0.00074 0.00223
F4 0.00052 -0.00030 0.00122
F5 -0.00008 -0.00028 -0.00023
F6 -0.00021 0.00061 -0.00282
F7 0.00453 -0.00430 0.00590
F8 -0.00049 0.00045 0.00061
F9 -0.00005 0.00010 0.00005
F10 0.00360 0.00134 0.00043
F11 0.09841 -0.00718 -0.05625
F12 0.00063 0.00012 0.00201
F13 -0.00022 -0.00003 0.00041
F14 0.00013 0.00020 0.00044
F15 -0.00064 -0.00191 0.00024
F16 -0.00266 0.01307 -0.00481
F17 -0.00066 0.00055 0.00122
F18 0.00078 0.00001 0.00111
F19 0.00001 -0.00010 -0.00002
F20 -0.00099 0.00061 0.00176
F21 -0.00452 -0.00394 -0.00728
F22 -0.00018 0.00035 0.00069
F23 -0.00005 0.00005 -0.00008
F24 -0.00352 -0.00696 0.00781
F25 -0.00201 -0.00967 -0.00429
F26 -0.00023 0.00030 0.00130
F27 -0.00019 0.00011 0.00046
F28 -0.00019 -0.00026 0.00055
Fe1 0.00171 0.00021 -0.00321
Fe2 -0.03172 0.01990 0.03209
Fe3 -0.02359 -0.01171 0.01833
Fe4 -0.00026 -0.00099 -0.00305
Fe5 -0.00015 0.00010 -0.00062
Fe6 0.00012 0.00058 0.00060
Fe7 0.00015 -0.00010 -0.00040
Fe8 0.00339 0.00022 0.00455
Fe9 0.00330 -0.00160 -0.00225
Fe10 -0.00020 0.00017 -0.00070
Ni1 -0.00006 -0.00041 -0.00326
Ni2 0.00016 -0.00005 0.00057
Ni3 0.00000 -0.00111 -0.00110
Ni4 -0.00003 -0.00042 -0.00379
Ni5 -0.00049 0.00008 -0.00210
Ni6 -0.01063 -0.00162 0.00466
Ni7 0.00066 0.00104 -0.00182
Ni8 -0.00216 0.00031 -0.00078
O1 0.00024 0.00025 0.00210
O2 -0.00076 0.00089 0.00112
O3 -0.00095 -0.00045 0.00181
O4 0.00188 0.00103 0.00419

F11 moved by -0.00639 0.01357 0.00006; energy -116546.971726
F1 -0.01096 0.00011 0.01064
F2 -0.01237 -0.00219 -0.00491
F3 -0.00064 0.00051 0.00224
F4 0.00063 -0.00029 0.00123
F5 -0.00025 -0.00022 -0.00017
F6 -0.00080 0.00008 -0.00271
F7 0.00043 0.00284 -0.00524
F8 -0.00048 0.00045 0.00065
F9 -0.00015 0.00007 0.00008
F10 0.00520 0.00506 0.00599
F11 0.04759 -0.10245 -0.06728
F12 0.00065 0.00010 0.00206
F13 -0.00019 -0.00003 0.00058
F14 -0.00011 -0.00016 0.00051
F15 0.00149 0.00293 0.00077
F16 -0.01082 0.02588 -0.01051
F17 -0.00055 0.00081 0.00136
F18 0.00082 -0.00010 0.00112
F19 0.00018 -0.00017 -0.00003
F20 -0.00114 -0.00124 0.00114
F21 0.00333 -0.00428 0.00354
F22 -0.00022 0.00037 0.00056
F23 -0.00008 0.00016 -0.00005
F24 -0.00087 -0.00650 0.00248
F25 0.00888 0.00610 -0.00430
F26 -0.00028 0.00031 0.00129
F27 -0.00020 0.00011 0.00047
F28 0.00010 0.00011 0.00059
Fe1 0.00159 -0.00006 -0.00312
Fe2 -0.03267 0.02583 0.03559
Fe3 0.00215 0.00852 0.00485
Fe4 -0.00039 -0.00093 -0.00284
Fe5 -0.00016 0.00011 -0.00068
Fe6 -0.00167 0.00121 -0.00089
Fe7 0.00026 -0.00005 -0.00045
Fe8 0.00058 -0.00184 0.00543
Fe9 0.00111 -0.00466 -0.00268
Fe10 -0.00020 0.00017 -0.00075
Ni1 -0.00009 -0.00039 -0.00327
Ni2 0.00016 -0.00014 0.00048
Ni3 0.00267 0.00223 -0.00116
Ni4 0.00019 -0.00019 -0.00384
Ni5 -0.00051 0.00009 -0.00213
Ni6 -0.00185 0.04000 0.02561
Ni7 0.00077 0.00100 -0.00210
Ni8 -0.00105 0.00000 0.00047
O1 0.00015 0.00016 0.00213
O2 -0.00046 0.00011 0.00219
O3 -0.00089 -0.00035 0.00185
O4 0.00112 0.00085 0.00323

F11 moved by 0.00639 -0.01357 -0.00006; energy -116546.971723
F1 0.01054 0.00074 -0.00982
F2 0.01231 0.00158 0.00457
F3 -0.00056 0.00076 0.00122
F4 -0.00008 0.00019 -0.00047
F5 -0.00079 -0.00010 -0.00174
F6 0.00106 0.00003 0.00132
F7 0.00006 -0.00443 0.00751
F8 0.00016 0.00005 -0.00111
F9 -0.00076 0.00043 -0.00171
F10 -0.00549 -0.00487 -0.00692
F11 -0.04496 0.10490 0.06763
F12 0.00084 0.00000 0.00081
F13 0.00040 -0.00040 -0.00118
F14 0.00049 -0.00022 -0.00131
F15 -0.00173 -0.00210 0.00022
F16 0.01042 -0.02622 0.01065
F17 -0.00045 0.00045 0.00035
F18 0.00010 0.00036 -0.00059
F19 -0.00039 0.00037 -0.00154
F20 0.00103 0.00125 -0.00223
F21 -0.00547 0.00215 -0.00345
F22 0.00040 -0.00003 -0.00117
F23 -0.00067 0.00060 -0.00184
F24 0.00074 0.00708 -0.00312
F25 -0.00886 -0.00635 0.00434
F26 -0.00001 0.00016 0.00005
F27 0.00043 -0.00028 -0.00132
F28 0.00046 -0.00044 -0.00172
Fe1 0.00141 0.00031 -0.00082
Fe2 0.03056 -0.02481 -0.03180
Fe3 -0.00388 -0.00871 -0.00650
Fe4 -0.00049 -0.00095 -0.00095
Fe5 0.00025 -0.00015 0.00289
Fe6 0.00158 -0.00224 0.00303
Fe7 -0.00040 0.00027 0.00308
Fe8 -0.00112 0.00181 -0.00487
Fe9 -0.00064 0.00106 0.00115
Fe10 0.00019 -0.00012 0.00282
Ni1 -0.00019 -0.00034 -0.00014
Ni2 -0.00032 0.00021 0.00386
Ni3 -0.00111 -0.00050 -0.00205
Ni4 0.00013 -0.00050 -0.00193
Ni5 -0.00063 0.00013 0.00104
Ni6 0.00272 -0.04383 -0.02826
Ni7 0.00070 0.00110 0.00010
Ni8 0.00150 0.00028 0.00198
O1 -0.00001 0.00036 -0.00019
O2 -0.00026 0.00102 -0.00102
O3 -0.00100 -0.00030 -0.00056
O4 0.00181 0.00026 0.00175

F11 moved by -0.00019 -0.00154 0.01492; energy -116546.971797
F1 -0.00964 0.00688 0.00917
F2 -0.00973 0.00151 -0.01051
F3 -0.00075 0.00078 0.00330
F4 0.00111 -0.00070 0.00268
F5 0.00023 -0.00063 0.00122
F6 0.00228 -0.00127 0.00089
F7 0.00147 -0.00847 0.00923
F8 -0.00103 0.00078 0.00212
F9 0.00049 -0.00027 0.00156
F10 0.00483 0.00802 0.00587
F11 0.05659 -0.03657 -0.10772
F12 0.00047 0.00022 0.00309
F13 -0.00072 0.00029 0.00190
F14 -0.00045 0.00035 0.00194
F15 -0.00032 0.00058 -0.00338
F16 -0.00350 0.00510 -0.01030
F17 -0.00088 0.00082 0.00243
F18 0.00138 -0.00037 0.00257
F19 0.00062 -0.00036 0.00145
F20 -0.00234 0.00090 0.00032
F21 0.00584 0.00207 0.00795
F22 -0.00071 0.00069 0.00219
F23 0.00050 -0.00030 0.00143
F24 -0.00760 -0.00843 0.00894
F25 0.00343 -0.00390 -0.00908
F26 -0.00045 0.00041 0.00238
F27 -0.00076 0.00046 0.00200
F28 -0.00043 0.00011 0.00187
Fe1 0.00199 -0.00010 -0.00483
Fe2 -0.02393 0.01691 0.03623
Fe3 -0.01558 -0.00780 0.02506
Fe4 -0.00022 -0.00101 -0.00488
Fe5 -0.00048 0.00033 -0.00367
Fe6 -0.00183 0.00005 -0.00320
Fe7 0.00065 -0.00036 -0.00357
Fe8 -0.00081 0.00117 0.01144
Fe9 0.00008 -0.00182 -0.00446
Fe10 -0.00052 0.00041 -0.00375
Ni1 0.00004 -0.00045 -0.00594
Ni2 0.00030 -0.00015 -0.00233
Ni3 -0.00115 0.00180 -0.00532
Ni4 0.00009 -0.00031 -0.00537
Ni5 -0.00039 0.00003 -0.00481
Ni6 0.00112 0.01953 0.03386
Ni7 0.00067 0.00109 -0.00371
Ni8 -0.00121 0.00147 -0.00328
O1 0.00038 0.00011 0.00404
O2 -0.00025 0.00020 0.00345
O3 -0.00090 -0.00051 0.00385
O4 0.00203 0.00075 0.00568

F11 moved by 0.00019 0.00154 -0.01492; energy -116546.971792
F1 0.00934 -0.00630 -0.00840
F2 0.00978 -0.00205 0.01023
F3 -0.00046 0.00050 0.00017
F4 -0.00075 0.00054 -0.00192
F5 -0.00129 0.00030 -0.00316
F6 -0.00182 0.00141 -0.00229
F7 -0.00107 0.00711 -0.00710
F8 0.00065 -0.00025 -0.00263
F9 -0.00121 0.00084 -0.00320
F10 -0.00510 -0.00770 -0.00689
F11 -0.05600 0.03564 0.10779
F12 0.00105 -0.00013 -0.00025
F13 0.00089 -0.00070 -0.00278
F14 0.00087 -0.00071 -0.00269
F15 0.00014 0.00028 0.00454
F16 0.00307 -0.00519 0.00997
F17 -0.00010 0.00041 -0.00074
F18 -0.00050 0.00084 -0.00205
F19 -0.00085 0.00061 -0.00302
F20 0.00243 -0.00124 -0.00168
F21 -0.00820 -0.00441 -0.00809
F22 0.00094 -0.00037 -0.00254
F23 -0.00120 0.00084 -0.00334
F24 0.00715 0.00861 -0.00894
F25 -0.00344 0.00367 0.00910
F26 0.00017 0.00005 -0.00105
F27 0.00100 -0.00065 -0.00282
F28 0.00100 -0.00048 -0.00299
Fe1 0.00103 0.00034 0.00088
Fe2 0.02226 -0.01567 -0.03378
Fe3 0.01510 0.00826 -0.02723
Fe4 -0.00067 -0.00087 0.00112
Fe5 0.00059 -0.00038 0.00591
Fe6 0.00165 -0.00112 0.00538
Fe7 -0.00082 0.00059 0.00619
Fe8 0.00040 -0.00112 -0.01069
Fe9 0.00037 -0.00183 0.00295
Fe10 0.00051 -0.00036 0.00585
Ni1 -0.00027 -0.00031 0.00248
Ni2 -0.00051 0.00025 0.00674
Ni3 0.00276 -0.00009 0.00208
Ni4 0.00020 -0.00037 -0.00041
Ni5 -0.00072 0.00018 0.00374
Ni6 0.00011 -0.02050 -0.03417
Ni7 0.00081 0.00101 0.00171
Ni8 0.00154 -0.00101 0.00565
O1 -0.00020 0.00041 -0.00209
O2 -0.00051 0.00098 -0.00229
O3 -0.00100 -0.00017 -0.00257
O4 0.00092 0.00036 -0.00069

F12 moved by 0.01500 -0.00017 0.00003; energy -116546.971589
F1 -0.00043 0.00041 0.00034
F2 -0.00010 -0.00021 -0.00040
F3 0.00414 0.00615 -0.00352
F4 -0.00200 -0.00053 0.00103
F5 -0.00063 -0.00010 -0.00127
F6 0.00032 0.00002 -0.00102
F7 0.00000 -0.00082 0.00066
F8 0.00037 -0.00014 0.00165
F9 -0.00036 0.00041 -0.00108
F10 -0.00028 0.00013 -0.00089
F11 0.00007 -0.00016 -0.00009
F12 -0.13209 0.03645 0.02725
F13 -0.00003 -0.00035 -0.00068
F14 0.00032 -0.00025 -0.00068
F15 0.00008 0.00048 0.00027
F16 -0.00027 0.00000 -0.00046
F17 -0.00781 -0.00065 -0.00039
F18 0.00244 0.00339 -0.00308
F19 -0.00022 0.00019 -0.00109
F20 0.00016 -0.00027 -0.00097
F21 -0.00053 -0.00088 0.00016
F22 0.00077 -0.00142 -0.00261
F23 -0.00056 0.00027 -0.00123
F24 -0.00022 0.00024 -0.00039
F25 0.00004 -0.00022 -0.00028
F26 0.00235 0.00553 0.00091
F27 0.00038 -0.00003 -0.00084
F28 0.00038 -0.00025 -0.00085
Fe1 0.00764 0.00194 -0.00087
Fe2 -0.00003 0.00001 0.00128
Fe3 -0.00050 -0.00008 -0.00020
Fe4 0.04052 -0.02738 -0.03018
Fe5 -0.00037 -0.00093 0.00082
Fe6 -0.00001 -0.00060 0.00171
Fe7 -0.00024 0.00018 0.00191
Fe8 -0.00028 0.00007 0.00092
Fe9 0.00099 -0.00009 -0.00002
Fe10 0.00151 0.00018 0.00171
Ni1 0.01531 -0.00455 -0.01320
Ni2 -0.00013 0.00009 0.00282
Ni3 -0.00195 0.00056 -0.00070
Ni4 0.02259 0.00589 0.00616
Ni5 -0.00411 -0.00013 -0.00239
Ni6 0.00053 0.00002 0.00061
Ni7 -0.00063 0.00148 -0.00309
Ni8 0.00021 0.00020 0.00176
O1 0.04349 0.00309 0.00486
O2 0.00084 -0.00648 0.00711
O3 0.00145 -0.02125 0.00630
O4 0.00689 0.00043 0.00224

F12 moved by -0.01500 0.00017 -0.00003; energy -116546.971564
F1 -0.00016 0.00039 0.00069
F2 0.00015 -0.00035 0.00021
F3 -0.00536 -0.00502 0.00709
F4 0.00233 0.00042 -0.00022
F5 -0.00044 -0.00024 -0.00068
F6 0.00010 0.00016 -0.00041
F7 0.00041 -0.00077 0.00167
F8 -0.00073 0.00067 -0.00219
F9 -0.00033 0.00016 -0.00058
F10 -0.00005 -0.00002 -0.00027
F11 -0.00017 -0.00007 0.00049
F12 0.13398 -0.03933 -0.02753
F13 0.00019 -0.00007 -0.00024
F14 0.00009 -0.00011 -0.00008
F15 -0.00024 0.00039 0.00078
F16 -0.00011 -0.00012 0.00015
F17 0.00682 0.00181 0.00202
F18 -0.00160 -0.00287 0.00356
F19 0.00000 0.00006 -0.00049
F20 -0.00006 -0.00013 -0.00036
F21 -0.00167 -0.00134 -0.00014
F22 -0.00056 0.00169 0.00225
F23 -0.00012 0.00026 -0.00070
F24 -0.00001 0.00011 0.00020
F25 -0.00012 -0.00003 0.00032
F26 -0.00262 -0.00502 0.00040
F27 -0.00013 -0.00015 0.00001
F28 0.00018 -0.00013 -0.00027
Fe1 -0.00468 -0.00163 -0.00308
Fe2 0.00012 -0.00007 0.00003
Fe3 -0.00102 0.00010 -0.00164
Fe4 -0.04526 0.02804 0.02897
Fe5 0.00046 0.00088 0.00143
Fe6 -0.00018 -0.00048 0.00047
Fe7 0.00008 0.00005 0.00073
Fe8 -0.00015 -0.00002 -0.00034
Fe9 -0.00058 -0.00355 -0.00145
Fe10 -0.00152 -0.00011 0.00038
Ni1 -0.01443 0.00306 0.00868
Ni2 -0.00009 0.00002 0.00161
Ni3 0.00355 0.00119 -0.00253
Ni4 -0.02039 -0.00565 -0.01048
Ni5 0.00302 0.00028 0.00137
Ni6 0.00068 0.00004 -0.00056
Ni7 0.00220 0.00067 0.00108
Ni8 0.00013 0.00026 0.00060
O1 -0.04259 -0.00256 -0.00297
O2 -0.00167 0.00757 -0.00591
O3 -0.00345 0.02074 -0.00497
O4 -0.00396 0.00089 0.00289

F12 moved by -0.00639 0.01357 0.00006; energy -116546.971666
F1 -0.00032 0.00053 0.00076
F2 0.00014 -0.00036 0.00019
F3 0.00180 -0.00494 0.00197
F4 0.00231 0.00286 0.00293
F5 -0.00044 -0.00023 -0.00070
F6 0.00010 0.00015 -0.00042
F7 0.00003 -0.00122 0.00162
F8 -0.00072 0.00046 -0.00209
F9 -0.00027 0.00009 -0.00059
F10 -0.00006 -0.00001 -0.00029
F11 -0.00017 -0.00008 0.00049
F12 0.09221 -0.09045 -0.03515
F13 0.00001 -0.00034 -0.00027
F14 0.00010 -0.00010 -0.00009
F15 0.00000 0.00018 0.00076
F16 -0.00011 -0.00012 0.00014
F17 0.00281 0.00902 0.00897
F18 0.00072 -0.00237 -0.00013
F19 -0.00001 0.00007 -0.00050
F20 -0.00005 -0.00013 -0.00037
F21 -0.00136 -0.00072 -0.00008
F22 -0.00151 0.00054 0.00227
F23 -0.00020 0.00028 -0.00072
F24 -0.00002 0.00011 0.00019
F25 -0.00012 -0.00003 0.00030
F26 0.00368 0.00435 0.00057
F27 0.00005 0.00012 0.00000
F28 0.00019 -0.00013 -0.00028
Fe1 0.00132 0.00983 -0.00743
Fe2 0.00012 -0.00007 0.00006
Fe3 -0.00096 0.00015 -0.00162
Fe4 -0.04299 0.02439 0.02812
Fe5 -0.00036 0.00129 0.00054
Fe6 -0.00018 -0.00048 0.00049
Fe7 0.00004 0.00000 0.00076
Fe8 -0.00015 -0.00002 -0.00030
Fe9 0.00133 -0.00490 -0.00170
Fe10 -0.00070 -0.00063 0.00139
Ni1 -0.01011 0.01100 0.00968
Ni2 -0.00007 0.00006 0.00164
Ni3 0.00198 0.00240 -0.00165
Ni4 -0.00601 0.00874 -0.00147
Ni5 0.00006 -0.00247 0.00181
Ni6 0.00066 -0.00001 -0.00058
Ni7 0.00242 -0.00137 0.00065
Ni8 0.00013 0.00026 0.00063
O1 -0.02242 -0.00633 -0.00543
O2 -0.00662 0.00006 -0.00594
O3 -0.01495 0.03783 -0.00220
O4 -0.00131 0.00278 0.00311

F12 moved by 0.00639 -0.01357 -0.00006; energy -116546.971677
F1 -0.00026 0.00026 0.00027
F2 -0.00009 -0.00020 -0.00040
F3 -0.00300 0.00623 0.00151
F4 -0.00203 -0.00301 -0.00220
F5 -0.00063 -0.00010 -0.00125
F6 0.00032 0.00003 -0.00101
F7 0.00039 -0.00037 0.00071
F8 0.00035 0.00005 0.00156
F9 -0.00044 0.00047 -0.00107
F10 -0.00027 0.00013 -0.00088
F11 0.00007 -0.00015 -0.00010
F12 -0.08810 0.09114 0.03594
F13 0.00015 -0.00006 -0.00066
F14 0.00031 -0.00025 -0.00066
F15 -0.00015 0.00069 0.00030
F16 -0.00027 -0.00001 -0.00044
F17 -0.00370 -0.00771 -0.00710
F18 0.00009 0.00285 0.00072
F19 -0.00022 0.00019 -0.00108
F20 0.00016 -0.00026 -0.00096
F21 -0.00084 -0.00150 0.00010
F22 0.00178 -0.00020 -0.00263
F23 -0.00048 0.00024 -0.00120
F24 -0.00021 0.00024 -0.00039
F25 0.00004 -0.00022 -0.00026
F26 -0.00395 -0.00390 0.00078
F27 0.00019 -0.00032 -0.00083
F28 0.00038 -0.00024 -0.00084
Fe1 0.00158 -0.01069 0.00432
Fe2 -0.00003 0.00001 0.00126
Fe3 -0.00056 -0.00014 -0.00022
Fe4 0.03832 -0.02475 -0.02967
Fe5 0.00046 -0.00135 0.00171
Fe6 -0.00001 -0.00059 0.00169
Fe7 -0.00021 0.00022 0.00188
Fe8 -0.00028 0.00007 0.00089
Fe9 -0.00088 0.00123 0.00019
Fe10 0.00067 0.00070 0.00071
Ni1 0.01107 -0.01259 -0.01437
Ni2 -0.00015 0.00005 0.00279
Ni3 -0.00039 -0.00065 -0.00156
Ni4 0.00625 -0.00941 -0.00431
Ni5 -0.00108 0.00274 -0.00285
Ni6 0.00055 0.00007 0.00063
Ni7 -0.00096 0.00335 -0.00267
Ni8 0.00021 0.00020 0.00174
O1 0.02264 0.00697 0.00744
O2 0.00588 0.00122 0.00713
O3 0.01322 -0.03900 0.00341
O4 0.00411 -0.00163 0.00198

F12 moved by -0.00019 -0.00154 0.01492; energy -116546.971952
F1 -0.00092 0.00066 0.00203
F2 0.00062 -0.00067 0.00158
F3 -0.00623 -0.00209 0.00480
F4 0.00228 0.00633 0.00412
F5 0.00004 -0.00052 0.00064
F6 -0.00040 0.00046 0.00097
F7 0.00081 -0.00096 0.00258
F8 0.00238 -0.00123 0.00084
F9 0.00018 -0.00002 0.00079
F10 0.00044 -0.00035 0.00112
F11 -0.00062 0.00029 0.00189
F12 0.02523 -0.01762 -0.08662
F13 -0.00035 0.00015 0.00119
F14 -0.00040 0.00022 0.00128
F15 -0.00065 0.00087 0.00206
F16 0.00037 -0.00043 0.00151
F17 0.00048 0.00813 0.00516
F18 -0.00566 -0.00470 0.00575
F19 0.00048 -0.00029 0.00088
F20 -0.00055 0.00019 0.00101
F21 -0.00019 -0.00168 0.00205
F22 -0.00173 0.00159 0.00006
F23 0.00018 -0.00011 0.00065
F24 0.00045 -0.00019 0.00156
F25 -0.00065 0.00021 0.00171
F26 -0.00058 -0.00074 -0.00636
F27 -0.00042 0.00017 0.00143
F28 -0.00030 0.00016 0.00106
Fe1 0.00049 -0.01176 0.01899
Fe2 0.00043 -0.00030 -0.00277
Fe3 -0.00123 0.00029 -0.00421
Fe4 -0.03130 0.01983 0.02636
Fe5 -0.00129 0.00020 -0.00232
Fe6 -0.00056 -0.00021 -0.00232
Fe7 0.00045 -0.00020 -0.00211
Fe8 0.00020 -0.00019 -0.00314
Fe9 0.00123 -0.00144 -0.00412
Fe10 -0.00106 0.00142 -0.00287
Ni1 0.00047 -0.00192 0.01380
Ni2 0.00018 -0.00011 -0.00099
Ni3 0.00098 -0.00051 -0.00468
Ni4 0.01478 0.00806 0.02677
Ni5 0.00093 -0.00048 0.00838
Ni6 0.00025 0.00030 -0.00312
Ni7 0.00095 0.00101 0.00987
Ni8 -0.00007 0.00039 -0.00199
O1 -0.00934 -0.00351 -0.01459
O2 0.00737 -0.00396 0.00656
O3 0.00172 0.00489 -0.01555
O4 0.00015 0.00040 -0.00163

F12 moved by 0.00019 0.00154 -0.01492; energy -116546.971912
F1 0.00035 0.00013 -0.00102
F2 -0.00058 0.00011 -0.00180
F3 0.00483 0.00335 -0.00121
F4 -0.00200 -0.00666 -0.00345
F5 -0.00111 0.00020 -0.00260
F6 0.00083 -0.00027 -0.00241
F7 -0.00040 -0.00062 -0.00026
F8 -0.00283 0.00180 -0.00139
F9 -0.00087 0.00058 -0.00246
F10 -0.00077 0.00046 -0.00230
F11 0.00053 -0.00051 -0.00150
F12 -0.02472 0.01815 0.08908
F13 0.00051 -0.00056 -0.00214
F14 0.00082 -0.00058 -0.00204
F15 0.00050 0.00000 -0.00101
F16 -0.00075 0.00031 -0.00182
F17 -0.00151 -0.00674 -0.00338
F18 0.00672 0.00533 -0.00541
F19 -0.00071 0.00055 -0.00246
F20 0.00065 -0.00059 -0.00236
F21 -0.00200 -0.00055 -0.00203
F22 0.00201 -0.00130 -0.00032
F23 -0.00086 0.00063 -0.00258
F24 -0.00068 0.00054 -0.00176
F25 0.00056 -0.00047 -0.00167
F26 0.00027 0.00118 0.00770
F27 0.00067 -0.00035 -0.00227
F28 0.00087 -0.00053 -0.00218
Fe1 0.00254 0.01108 -0.02234
Fe2 -0.00035 0.00023 0.00411
Fe3 -0.00028 -0.00028 0.00239
Fe4 0.02953 -0.02121 -0.03032
Fe5 0.00141 -0.00025 0.00460
Fe6 0.00038 -0.00087 0.00452
Fe7 -0.00063 0.00043 0.00476
Fe8 -0.00064 0.00024 0.00375
Fe9 -0.00077 -0.00218 0.00264
Fe10 0.00106 -0.00138 0.00501
Ni1 0.00017 0.00053 -0.01823
Ni2 -0.00041 0.00023 0.00544
Ni3 0.00060 0.00221 0.00147
Ni4 -0.01349 -0.00822 -0.03189
Ni5 -0.00206 0.00072 -0.00964
Ni6 0.00096 -0.00025 0.00319
Ni7 0.00057 0.00107 -0.01177
Ni8 0.00041 0.00006 0.00437
O1 0.00957 0.00414 0.01670
O2 -0.00791 0.00500 -0.00521
O3 -0.00367 -0.00559 0.01692
O4 0.00271 0.00072 0.00659

F13 moved by 0.01500 -0.00017 0.00003; energy -116546.971786
F1 0.00000 0.00021 -0.00028
F2 -0.00027 -0.00010 -0.00095
F3 -0.00051 0.00057 0.00119
F4 -0.00489 0.00325 -0.00444
F5 -0.00556 -0.00116 -0.00106
F6 0.00013 -0.00019 -0.00143
F7 -0.00016 -0.00057 0.00031
F8 0.00258 -0.00736 -0.00673
F9 0.02757 -0.00063 0.00749
F10 -0.00066 0.00019 -0.00132
F11 0.00024 -0.00039 -0.00062
F12 0.00063 -0.00007 0.00099
F13 -0.10556 0.00075 0.05975
F14 0.00048 -0.00074 0.00195
F15 0.00021 0.00025 -0.00029
F16 -0.00046 0.00014 -0.00087
F17 -0.00043 0.00059 0.00031
F18 0.00415 0.00110 0.00735
F19 0.00261 0.00676 -0.00769
F20 0.00058 -0.00010 -0.00171
F21 -0.00143 -0.00090 -0.00080
F22 0.00114 0.00033 0.00020
F23 0.00204 -0.01033 0.00331
F24 -0.00015 0.00038 -0.00093
F25 0.00034 -0.00027 -0.00081
F26 0.00011 0.00033 0.00023
F27 0.00174 0.00933 0.00342
F28 0.00232 -0.00213 -0.00353
Fe1 0.00128 0.00023 -0.00091
Fe2 -0.00025 0.00014 0.00230
Fe3 -0.00051 -0.00014 0.00075
Fe4 -0.00049 -0.00096 -0.00072
Fe5 0.03416 0.01566 -0.02353
Fe6 0.00220 -0.00063 0.00289
Fe7 -0.00194 0.00004 -0.00282
Fe8 -0.00040 0.00015 0.00203
Fe9 0.00026 -0.00179 0.00083
Fe10 0.00574 0.00088 -0.00711
Ni1 0.00047 0.00227 -0.00237
Ni2 0.03431 -0.01537 -0.02607
Ni3 0.00075 0.00089 -0.00017
Ni4 0.00019 -0.00034 -0.00212
Ni5 -0.00417 -0.00092 0.00104
Ni6 0.00069 -0.00005 0.00154
Ni7 0.00083 0.00106 -0.00008
Ni8 -0.00032 -0.00122 0.00130
O1 0.00052 0.00026 0.00019
O2 -0.00043 0.00056 -0.00047
O3 -0.00112 -0.00051 -0.00091
O4 0.00147 0.00060 0.00141

F13 moved by -0.01500 0.00017 -0.00003; energy -116546.971779
F1 -0.00060 0.00056 0.00132
F2 0.00033 -0.00047 0.00071
F3 -0.00065 0.00068 0.00223
F4 0.00555 -0.00332 0.00520
F5 0.00450 0.00090 -0.00079
F6 0.00012 0.00029 0.00004
F7 0.00058 -0.00101 0.00197
F8 -0.00286 0.00806 0.00638
F9 -0.02843 0.00114 -0.00925
F10 0.00025 -0.00004 0.00022
F11 -0.00035 -0.00002 0.00103
F12 0.00085 0.00018 0.00189
F13 0.10657 0.00227 -0.05992
F14 -0.00008 0.00039 -0.00277
F15 -0.00037 0.00064 0.00131
F16 0.00006 -0.00023 0.00080
F17 -0.00056 0.00067 0.00139
F18 -0.00328 -0.00070 -0.00678
F19 -0.00286 -0.00648 0.00601
F20 -0.00045 -0.00014 0.00040
F21 -0.00074 -0.00132 0.00081
F22 -0.00095 -0.00001 -0.00080
F23 -0.00281 0.01097 -0.00517
F24 -0.00007 -0.00008 0.00051
F25 -0.00022 0.00008 0.00083
F26 -0.00040 0.00014 0.00111
F27 -0.00157 -0.00960 -0.00423
F28 -0.00176 0.00173 0.00233
Fe1 0.00170 0.00003 -0.00300
Fe2 0.00035 -0.00019 -0.00100
Fe3 -0.00100 0.00016 -0.00255
Fe4 -0.00038 -0.00092 -0.00306
Fe5 -0.03702 -0.01729 0.02787
Fe6 -0.00235 -0.00045 -0.00072
Fe7 0.00179 0.00004 0.00550
Fe8 -0.00003 -0.00010 -0.00145
Fe9 0.00020 -0.00180 -0.00233
Fe10 -0.00574 -0.00129 0.00900
Ni1 -0.00075 -0.00301 -0.00101
Ni2 -0.03240 0.01397 0.02801
Ni3 0.00081 0.00083 -0.00302
Ni4 0.00016 -0.00036 -0.00364
Ni5 0.00305 0.00115 -0.00211
Ni6 0.00046 0.00014 -0.00153
Ni7 0.00063 0.00104 -0.00191
Ni8 0.00068 0.00165 0.00112
O1 -0.00040 0.00027 0.00174
O2 -0.00026 0.00057 0.00160
O3 -0.00074 -0.00016 0.00220
O4 0.00147 0.00048 0.00353

F13 moved by -0.00639 0.01357 0.00006; energy -116546.971787
F1 -0.00059 0.00056 0.00133
F2 0.00034 -0.00047 0.00071
F3 -0.00063 0.00067 0.00227
F4 -0.00026 0.00355 -0.00639
F5 0.00408 0.00539 0.00584
F6 -0.00015 -0.00011 0.00003
F7 0.00056 -0.00100 0.00198
F8 -0.00858 -0.00042 0.00644
F9 -0.01155 -0.00192 -0.00538
F10 0.00009 0.00005 0.00017
F11 -0.00034 -0.00002 0.00102
F12 0.00066 -0.00010 0.00193
F13 0.04255 -0.09604 -0.06035
F14 -0.00043 -0.00027 -0.00269
F15 -0.00037 0.00064 0.00130
F16 0.00005 -0.00022 0.00079
F17 -0.00060 0.00068 0.00136
F18 0.00574 -0.00359 0.00504
F19 0.00115 -0.00475 -0.00066
F20 -0.00016 0.00032 0.00039
F21 -0.00074 -0.00132 0.00081
F22 0.00004 0.00134 -0.00108
F23 -0.01271 0.02510 -0.00919
F24 0.00011 -0.00019 0.00046
F25 -0.00022 0.00007 0.00082
F26 -0.00018 0.00051 0.00115
F27 0.00799 0.00551 -0.00413
F28 -0.00243 0.00023 0.00222
Fe1 0.00163 0.00009 -0.00277
Fe2 0.00031 -0.00025 -0.00098
Fe3 -0.00101 0.00017 -0.00254
Fe4 -0.00040 -0.00098 -0.00306
Fe5 -0.00153 0.00537 0.00947
Fe6 -0.00115 -0.00133 0.00096
Fe7 0.00081 -0.00194 0.00548
Fe8 0.00001 -0.00003 -0.00143
Fe9 0.00019 -0.00180 -0.00231
Fe10 0.00021 0.04086 0.02814
Ni1 0.00195 0.00136 -0.00095
Ni2 -0.02628 0.02277 0.02771
Ni3 0.00081 0.00083 -0.00302
Ni4 0.00020 -0.00039 -0.00386
Ni5 0.00001 -0.00354 -0.00220
Ni6 0.00046 0.00014 -0.00153
Ni7 0.00071 0.00114 -0.00191
Ni8 -0.00042 0.00237 -0.00034
O1 0.00004 -0.00009 0.00242
O2 -0.00030 0.00051 0.00160
O3 -0.00119 0.00008 0.00143
O4 0.00151 0.00052 0.00352

F13 moved by 0.00639 -0.01357 -0.00006; energy -116546.971799
F1 0.00000 0.00021 -0.00027
F2 -0.00026 -0.00010 -0.00095
F3 -0.00055 0.00060 0.00117
F4 0.00071 -0.00367 0.00718
F5 -0.00521 -0.00570 -0.00786
F6 0.00039 0.00022 -0.00143
F7 -0.00016 -0.00057 0.00032
F8 0.00807 0.00080 -0.00680
F9 0.01071 0.00250 0.00379
F10 -0.00049 0.00010 -0.00128
F11 0.00024 -0.00039 -0.00062
F12 0.00083 0.00020 0.00093
F13 -0.04512 0.09334 0.06019
F14 0.00082 -0.00013 0.00189
F15 0.00020 0.00025 -0.00028
F16 -0.00046 0.00014 -0.00085
F17 -0.00040 0.00058 0.00034
F18 -0.00479 0.00369 -0.00453
F19 -0.00143 0.00496 -0.00083
F20 0.00026 -0.00056 -0.00172
F21 -0.00143 -0.00090 -0.00079
F22 0.00016 -0.00101 0.00043
F23 0.01193 -0.02432 0.00716
F24 -0.00032 0.00049 -0.00091
F25 0.00034 -0.00027 -0.00081
F26 -0.00010 -0.00004 0.00018
F27 -0.00772 -0.00559 0.00333
F28 0.00304 -0.00054 -0.00342
Fe1 0.00137 0.00018 -0.00115
Fe2 -0.00020 0.00020 0.00229
Fe3 -0.00052 -0.00013 0.00073
Fe4 -0.00048 -0.00090 -0.00071
Fe5 0.00204 -0.00523 -0.00743
Fe6 0.00096 0.00026 0.00122
Fe7 -0.00082 0.00222 -0.00281
Fe8 -0.00044 0.00009 0.00201
Fe9 0.00027 -0.00180 0.00080
Fe10 0.00004 -0.03748 -0.02393
Ni1 -0.00222 -0.00207 -0.00242
Ni2 0.02832 -0.02392 -0.02574
Ni3 0.00075 0.00089 -0.00017
Ni4 0.00013 -0.00031 -0.00191
Ni5 -0.00116 0.00375 0.00114
Ni6 0.00069 -0.00005 0.00153
Ni7 0.00075 0.00096 -0.00008
Ni8 0.00081 -0.00196 0.00277
O1 0.00010 0.00062 -0.00049
O2 -0.00041 0.00061 -0.00046
O3 -0.00070 -0.00075 -0.00015
O4 0.00144 0.00056 0.00143

F13 moved by -0.00019 -0.00154 0.01492; energy -116546.971850
F1 -0.00115 0.00089 0.00280
F2 0.00087 -0.00083 0.00225
F3 -0.00080 0.00080 0.00330
F4 0.00327 -0.00826 0.00958
F5 0.00340 0.00896 0.00678
F6 -0.00057 0.00053 0.00162
F7 0.00126 -0.00142 0.00350
F8 -0.00583 0.00493 0.00463
F9 -0.01165 0.00053 -0.01172
F10 0.00060 -0.00051 0.00174
F11 -0.00088 0.00035 0.00256
F12 0.00054 0.00017 0.00307
F13 0.06051 -0.02668 -0.09898
F14 0.00249 -0.00155 0.00132
F15 -0.00089 0.00100 0.00279
F16 0.00058 -0.00056 0.00228
F17 -0.00074 0.00075 0.00238
F18 0.00792 0.00099 0.00759
F19 -0.00694 -0.00757 0.00816
F20 -0.00067 0.00026 0.00184
F21 -0.00011 -0.00172 0.00229
F22 0.00051 -0.00036 -0.00684
F23 -0.00376 0.00815 -0.01120
F24 0.00057 -0.00025 0.00202
F25 -0.00080 0.00041 0.00236
F26 -0.00060 0.00047 0.00255
F27 0.00283 -0.00354 -0.00983
F28 -0.00234 0.00152 -0.00045
Fe1 0.00183 -0.00007 -0.00481
Fe2 0.00063 -0.00042 -0.00417
Fe3 -0.00145 0.00043 -0.00559
Fe4 -0.00017 -0.00103 -0.00485
Fe5 -0.02335 -0.00961 0.03048
Fe6 -0.00156 0.00124 -0.00374
Fe7 -0.00137 0.00101 0.01201
Fe8 0.00042 -0.00030 -0.00454
Fe9 0.00018 -0.00184 -0.00523
Fe10 -0.00169 0.01793 0.02750
Ni1 -0.00293 0.00101 -0.00492
Ni2 -0.01906 0.01050 0.03910
Ni3 0.00089 0.00076 -0.00567
Ni4 0.00007 -0.00025 -0.00551
Ni5 -0.00098 0.00092 -0.00416
Ni6 0.00026 0.00030 -0.00437
Ni7 0.00073 0.00103 -0.00351
Ni8 -0.00132 0.00069 -0.00296
O1 0.00028 -0.00041 0.00382
O2 -0.00017 0.00053 0.00347
O3 -0.00038 -0.00026 0.00381
O4 0.00151 0.00044 0.00548

F13 moved by 0.00019 0.00154 -0.01492; energy -116546.971853
F1 0.00057 -0.00010 -0.00177
F2 -0.00082 0.00027 -0.00247
F3 -0.00040 0.00047 0.00015
F4 -0.00254 0.00789 -0.00846
F5 -0.00449 -0.00949 -0.00886
F6 0.00091 -0.00037 -0.00304
F7 -0.00085 -0.00017 -0.00119
F8 0.00536 -0.00427 -0.00493
F9 0.01054 -0.00005 0.01006
F10 -0.00095 0.00063 -0.00288
F11 0.00079 -0.00065 -0.00215
F12 0.00096 -0.00008 -0.00021
F13 -0.06108 0.02742 0.09959
F14 -0.00215 0.00122 -0.00213
F15 0.00074 -0.00012 -0.00174
F16 -0.00097 0.00045 -0.00248
F17 -0.00024 0.00049 -0.00068
F18 -0.00680 -0.00070 -0.00685
F19 0.00693 0.00795 -0.00998
F20 0.00076 -0.00059 -0.00318
F21 -0.00208 -0.00049 -0.00227
F22 -0.00021 0.00069 0.00600
F23 0.00298 -0.00731 0.00930
F24 -0.00079 0.00058 -0.00232
F25 0.00080 -0.00064 -0.00232
F26 0.00031 -0.00001 -0.00121
F27 -0.00272 0.00340 0.00899
F28 0.00292 -0.00191 -0.00063
Fe1 0.00116 0.00031 0.00087
Fe2 -0.00054 0.00036 0.00548
Fe3 -0.00007 -0.00041 0.00376
Fe4 -0.00071 -0.00086 0.00108
Fe5 0.02222 0.00919 -0.02797
Fe6 0.00139 -0.00234 0.00593
Fe7 0.00125 -0.00084 -0.00947
Fe8 -0.00085 0.00036 0.00512
Fe9 0.00027 -0.00178 0.00373
Fe10 0.00159 -0.01736 -0.02542
Ni1 0.00251 -0.00168 0.00157
Ni2 0.02094 -0.01173 -0.03629
Ni3 0.00068 0.00095 0.00246
Ni4 0.00024 -0.00044 -0.00026
Ni5 -0.00018 -0.00064 0.00304
Ni6 0.00092 -0.00023 0.00440
Ni7 0.00074 0.00106 0.00153
Ni8 0.00169 -0.00023 0.00536
O1 -0.00012 0.00091 -0.00189
O2 -0.00057 0.00064 -0.00232
O3 -0.00149 -0.00039 -0.00254
O4 0.00144 0.00067 -0.00051

F14 moved by 0.01500 -0.00017 0.00003; energy -116546.971795
F1 0.00003 0.00023 -0.00034
F2 0.00019 0.00008 -0.00091
F3 -0.00053 0.00059 0.00116
F4 -0.00024 0.00005 -0.00035
F5 0.00214 -0.01299 0.00309
F6 0.00465 -0.00837 -0.00994
F7 -0.00017 -0.00056 0.00029
F8 -0.00012 -0.00002 -0.00104
F9 0.00292 0.00703 -0.00769
F10 -0.00411 0.00368 -0.00592
F11 0.00003 -0.00041 -0.00049
F12 0.00087 -0.00002 0.00081
F13 0.00036 -0.00078 0.00187
F14 -0.10459 0.00425 0.05768
F15 0.00020 0.00023 -0.00032
F16 -0.00081 -0.00029 -0.00138
F17 -0.00040 0.00057 0.00028
F18 0.00027 0.00051 -0.00050
F19 0.02698 -0.00121 0.00888
F20 0.00095 0.00183 -0.00061
F21 -0.00146 -0.00089 -0.00083
F22 0.00057 0.00023 -0.00127
F23 -0.00417 -0.00153 -0.00193
F24 0.00279 0.00297 0.00669
F25 0.00033 -0.00014 -0.00065
F26 -0.00003 0.00016 0.00004
F27 0.00202 -0.00175 -0.00300
F28 0.00244 0.00951 0.00357
Fe1 0.00137 0.00020 -0.00095
Fe2 0.00042 0.00193 0.00048
Fe3 -0.00051 -0.00022 0.00088
Fe4 -0.00052 -0.00092 -0.00080
Fe5 0.00246 -0.00014 0.00315
Fe6 0.02744 0.01439 -0.02097
Fe7 0.03222 -0.01943 -0.02958
Fe8 -0.00343 -0.00014 0.00245
Fe9 0.00025 -0.00180 0.00091
Fe10 -0.00034 -0.00127 0.00146
Ni1 -0.00030 -0.00034 -0.00022
Ni2 -0.00325 0.00021 -0.00200
Ni3 0.00075 0.00089 -0.00009
Ni4 0.00016 -0.00036 -0.00192
Ni5 -0.00060 0.00018 0.00104
Ni6 0.00089 -0.00012 0.00160
Ni7 0.00076 0.00104 0.00001
Ni8 0.01112 0.00178 -0.00279
O1 -0.00002 0.00031 -0.00014
O2 -0.00045 0.00061 -0.00050
O3 -0.00096 -0.00028 -0.00056
O4 0.00146 0.00059 0.00136

F14 moved by -0.01500 0.00017 -0.00003; energy -116546.971792
F1 -0.00061 0.00056 0.00137
F2 -0.00014 -0.00064 0.00070
F3 -0.00068 0.00070 0.00232
F4 0.00060 -0.00021 0.00111
F5 -0.00324 0.01268 -0.00509
F6 -0.00428 0.00839 0.00833
F7 0.00057 -0.00102 0.00204
F8 -0.00024 0.00055 0.00053
F9 -0.00362 -0.00654 0.00616
F10 0.00375 -0.00356 0.00475
F11 -0.00013 0.00017 0.00090
F12 0.00064 0.00011 0.00204
F13 -0.00021 0.00036 -0.00274
F14 0.10422 -0.00801 -0.05916
F15 -0.00035 0.00064 0.00139
F16 0.00044 0.00017 0.00110
F17 -0.00058 0.00067 0.00141
F18 0.00060 -0.00004 0.00103
F19 -0.02720 0.00140 -0.01031
F20 -0.00084 -0.00214 -0.00076
F21 -0.00073 -0.00133 0.00086
F22 -0.00034 0.00008 0.00094
F23 0.00345 0.00202 -0.00004
F24 -0.00296 -0.00268 -0.00694
F25 -0.00040 -0.00010 0.00070
F26 -0.00025 0.00030 0.00129
F27 -0.00182 0.00158 0.00221
F28 -0.00182 -0.00983 -0.00473
Fe1 0.00166 0.00005 -0.00301
Fe2 -0.00035 -0.00198 0.00083
Fe3 -0.00101 0.00024 -0.00274
Fe4 -0.00036 -0.00096 -0.00297
Fe5 -0.00237 0.00008 -0.00091
Fe6 -0.02522 -0.01393 0.02144
Fe7 -0.03408 0.02136 0.03456
Fe8 0.00298 0.00020 -0.00186
Fe9 0.00022 -0.00183 -0.00243
Fe10 0.00036 0.00133 0.00065
Ni1 0.00007 -0.00043 -0.00326
Ni2 0.00305 0.00002 0.00638
Ni3 0.00083 0.00082 -0.00314
Ni4 0.00013 -0.00032 -0.00385
Ni5 -0.00051 0.00003 -0.00212
Ni6 0.00031 0.00018 -0.00157
Ni7 0.00072 0.00106 -0.00200
Ni8 -0.01069 -0.00101 0.00537
O1 0.00020 0.00022 0.00210
O2 -0.00031 0.00056 0.00166
O3 -0.00095 -0.00040 0.00183
O4 0.00148 0.00052 0.00363

F14 moved by -0.00639 0.01357 0.00006; energy -116546.971683
F1 -0.00061 0.00060 0.00140
F2 0.00027 -0.00085 0.00112
F3 -0.00068 0.00070 0.00234
F4 0.00052 -0.00015 0.00117
F5 -0.01183 0.02404 -0.00968
F6 -0.00994 0.00037 0.00849
F7 0.00061 -0.00104 0.00207
F8 -0.00048 0.00021 0.00057
F9 -0.00046 -0.00481 0.00047
F10 -0.00002 0.00307 -0.00611
F11 -0.00043 -0.00012 0.00097
F12 0.00064 0.00011 0.00206
F13 -0.00053 -0.00026 -0.00271
F14 0.05085 -0.10680 -0.07042
F15 -0.00038 0.00063 0.00142
F16 0.00006 0.00027 0.00064
F17 -0.00058 0.00067 0.00143
F18 0.00072 -0.00008 0.00102
F19 -0.01292 -0.00244 -0.00586
F20 0.00158 0.00260 -0.00040
F21 -0.00072 -0.00133 0.00089
F22 -0.00004 0.00058 0.00101
F23 0.00486 0.00627 0.00543
F24 0.00465 -0.00308 0.00412
F25 -0.00027 0.00031 0.00081
F26 -0.00026 0.00030 0.00132
F27 -0.00215 0.00080 0.00214
F28 0.00854 0.00618 -0.00436
Fe1 0.00166 0.00004 -0.00306
Fe2 0.00178 0.00106 0.00082
Fe3 -0.00113 0.00031 -0.00268
Fe4 -0.00036 -0.00096 -0.00302
Fe5 -0.00112 -0.00070 0.00063
Fe6 0.00255 0.00656 0.00704
Fe7 -0.03493 0.02684 0.03789
Fe8 0.00097 -0.00304 -0.00195
Fe9 0.00021 -0.00184 -0.00250
Fe10 -0.00109 0.00211 -0.00100
Ni1 0.00003 -0.00052 -0.00332
Ni2 0.00077 -0.00195 0.00698
Ni3 0.00083 0.00083 -0.00320
Ni4 0.00013 -0.00032 -0.00389
Ni5 -0.00045 0.00010 -0.00218
Ni6 0.00045 0.00010 -0.00174
Ni7 0.00072 0.00106 -0.00204
Ni8 -0.00244 0.04272 0.02645
O1 0.00019 0.00022 0.00215
O2 -0.00031 0.00056 0.00171
O3 -0.00094 -0.00041 0.00188
O4 0.00147 0.00051 0.00368

F14 moved by 0.00639 -0.01357 -0.00006; energy -116546.971683
F1 0.00003 0.00019 -0.00036
F2 -0.00022 0.00029 -0.00133
F3 -0.00053 0.00059 0.00113
F4 -0.00016 0.00000 -0.00040
F5 0.01083 -0.02440 0.00783
F6 0.01052 -0.00011 -0.01013
F7 -0.00020 -0.00054 0.00027
F8 0.00011 0.00032 -0.00108
F9 -0.00021 0.00541 -0.00220
F10 -0.00025 -0.00298 0.00494
F11 0.00033 -0.00012 -0.00057
F12 0.00087 -0.00002 0.00078
F13 0.00070 -0.00014 0.00183
F14 -0.04759 0.10954 0.06956
F15 0.00023 0.00025 -0.00035
F16 -0.00043 -0.00039 -0.00092
F17 -0.00040 0.00057 0.00026
F18 0.00015 0.00054 -0.00049
F19 0.01260 0.00268 0.00421
F20 -0.00157 -0.00305 -0.00101
F21 -0.00146 -0.00088 -0.00086
F22 0.00027 -0.00026 -0.00134
F23 -0.00545 -0.00570 -0.00722
F24 -0.00486 0.00352 -0.00426
F25 0.00020 -0.00056 -0.00076
F26 -0.00002 0.00016 0.00002
F27 0.00236 -0.00094 -0.00292
F28 -0.00805 -0.00663 0.00322
Fe1 0.00136 0.00020 -0.00091
Fe2 -0.00171 -0.00111 0.00048
Fe3 -0.00039 -0.00029 0.00082
Fe4 -0.00053 -0.00092 -0.00075
Fe5 0.00124 0.00061 0.00163
Fe6 -0.00294 -0.00783 -0.00468
Fe7 0.03231 -0.02537 -0.03257
Fe8 -0.00142 0.00310 0.00253
Fe9 0.00026 -0.00180 0.00098
Fe10 0.00109 -0.00204 0.00309
Ni1 -0.00026 -0.00025 -0.00015
Ni2 -0.00109 0.00198 -0.00259
Ni3 0.00074 0.00089 -0.00003
Ni4 0.00016 -0.00036 -0.00189
Ni5 -0.00066 0.00011 0.00109
Ni6 0.00075 -0.00004 0.00176
Ni7 0.00076 0.00104 0.00005
Ni8 0.00253 -0.04644 -0.02672
O1 -0.00001 0.00031 -0.00019
O2 -0.00046 0.00061 -0.00054
O3 -0.00097 -0.00027 -0.00061
O4 0.00146 0.00060 0.00132

F14 moved by -0.00019 -0.00154 0.01492; energy -116546.971815
F1 -0.00114 0.00090 0.00279
F2 0.00074 -0.00123 0.00220
F3 -0.00078 0.00077 0.00327
F4 0.00101 -0.00068 0.00251
F5 -0.00406 0.00472 -0.01047
F6 -0.00797 0.00610 0.00653
F7 0.00125 -0.00141 0.00353
F8 -0.00082 0.00073 0.00200
F9 -0.00710 -0.00787 0.00709
F10 0.00092 -0.00662 0.00706
F11 -0.00082 0.00048 0.00252
F12 0.00045 0.00021 0.00308
F13 0.00249 -0.00163 0.00131
F14 0.05913 -0.03786 -0.10486
F15 -0.00091 0.00099 0.00279
F16 0.00100 -0.00030 0.00203
F17 -0.00073 0.00074 0.00236
F18 0.00126 -0.00024 0.00240
F19 -0.00963 0.00157 -0.01093
F20 -0.00011 -0.00025 -0.00498
F21 -0.00012 -0.00172 0.00231
F22 -0.00058 0.00051 0.00228
F23 0.00425 0.00833 0.00480
F24 0.00623 0.00349 0.00776
F25 -0.00117 0.00053 0.00254
F26 -0.00045 0.00042 0.00236
F27 -0.00235 0.00155 0.00032
F28 0.00304 -0.00395 -0.00916
Fe1 0.00188 -0.00008 -0.00473
Fe2 -0.00156 0.00079 -0.00330
Fe3 -0.00138 0.00039 -0.00562
Fe4 -0.00022 -0.00101 -0.00482
Fe5 -0.00145 0.00150 -0.00364
Fe6 -0.01651 -0.00901 0.02718
Fe7 -0.02612 0.01807 0.03809
Fe8 0.00029 -0.00017 -0.00375
Fe9 0.00013 -0.00183 -0.00524
Fe10 -0.00153 0.00053 -0.00316
Ni1 0.00008 -0.00046 -0.00588
Ni2 -0.00026 0.00077 0.01272
Ni3 0.00088 0.00078 -0.00568
Ni4 0.00011 -0.00029 -0.00547
Ni5 -0.00033 -0.00002 -0.00480
Ni6 0.00038 0.00025 -0.00430
Ni7 0.00068 0.00108 -0.00368
Ni8 0.00105 0.01992 0.03386
O1 0.00036 0.00010 0.00397
O2 -0.00016 0.00052 0.00346
O3 -0.00087 -0.00049 0.00384
O4 0.00152 0.00045 0.00551

F14 moved by 0.00019 0.00154 -0.01492; energy -116546.971828
F1 0.00057 -0.00011 -0.00175
F2 -0.00070 0.00067 -0.00240
F3 -0.00041 0.00050 0.00018
F4 -0.00065 0.00051 -0.00175
F5 0.00296 -0.00502 0.00847
F6 0.00861 -0.00610 -0.00816
F7 -0.00085 -0.00017 -0.00119
F8 0.00044 -0.00019 -0.00252
F9 0.00615 0.00830 -0.00853
F10 -0.00124 0.00693 -0.00841
F11 0.00073 -0.00073 -0.00212
F12 0.00105 -0.00012 -0.00022
F13 -0.00226 0.00117 -0.00217
F14 -0.05800 0.03676 0.10371
F15 0.00076 -0.00012 -0.00173
F16 -0.00139 0.00017 -0.00230
F17 -0.00025 0.00049 -0.00067
F18 -0.00038 0.00073 -0.00188
F19 0.00940 -0.00128 0.00928
F20 0.00017 -0.00013 0.00375
F21 -0.00207 -0.00049 -0.00227
F22 0.00083 -0.00018 -0.00261
F23 -0.00491 -0.00762 -0.00660
F24 -0.00660 -0.00329 -0.00814
F25 0.00111 -0.00078 -0.00249
F26 0.00017 0.00004 -0.00102
F27 0.00259 -0.00174 -0.00114
F28 -0.00242 0.00361 0.00802
Fe1 0.00112 0.00032 0.00079
Fe2 0.00169 -0.00086 0.00459
Fe3 -0.00014 -0.00036 0.00376
Fe4 -0.00066 -0.00088 0.00104
Fe5 0.00155 -0.00154 0.00589
Fe6 0.01738 0.00836 -0.02528
Fe7 0.02416 -0.01651 -0.03438
Fe8 -0.00072 0.00021 0.00433
Fe9 0.00031 -0.00179 0.00373
Fe10 0.00151 -0.00048 0.00527
Ni1 -0.00031 -0.00031 0.00241
Ni2 0.00007 -0.00066 -0.00815
Ni3 0.00069 0.00094 0.00245
Ni4 0.00018 -0.00040 -0.00031
Ni5 -0.00077 0.00023 0.00373
Ni6 0.00082 -0.00019 0.00432
Ni7 0.00079 0.00102 0.00169
Ni8 -0.00068 -0.02042 -0.03175
O1 -0.00019 0.00043 -0.00202
O2 -0.00058 0.00065 -0.00231
O3 -0.00102 -0.00019 -0.00256
O4 0.00144 0.00067 -0.00053

F15 moved by 0.01500 -0.00017 0.00003; energy -116546.971795
F1 0.00225 0.01022 0.00457
F2 -0.00375 0.00294 -0.00489
F3 -0.00039 -0.00064 0.00001
F4 -0.00017 0.00014 -0.00044
F5 -0.00083 0.00001 -0.00178
F6 0.00052 0.00008 -0.00136
F7 0.02633 -0.00237 0.00920
F8 0.00011 0.00007 -0.00110
F9 -0.00067 0.00048 -0.00168
F10 0.00002 0.00039 -0.00139
F11 0.00052 0.00185 0.00019
F12 0.00092 0.00021 0.00086
F13 0.00037 -0.00038 -0.00128
F14 0.00048 -0.00039 -0.00124
F15 -0.10416 0.00224 0.05378
F16 0.00279 0.00252 0.00664
F17 -0.00001 0.00012 0.00295
F18 0.00010 0.00045 -0.00055
F19 -0.00040 0.00033 -0.00162
F20 0.00014 -0.00045 -0.00133
F21 0.00083 -0.01271 0.00384
F22 0.00043 -0.00003 -0.00103
F23 -0.00065 0.00048 -0.00181
F24 -0.00070 -0.00005 -0.00136
F25 0.00406 -0.00844 -0.00896
F26 -0.00036 0.00008 0.00006
F27 0.00044 -0.00029 -0.00128
F28 0.00058 -0.00034 -0.00139
Fe1 0.00148 -0.00084 -0.00102
Fe2 0.00017 0.00199 0.00051
Fe3 0.02540 0.01361 -0.02215
Fe4 -0.00172 -0.00087 -0.00067
Fe5 0.00024 -0.00015 0.00283
Fe6 0.00015 -0.00079 0.00289
Fe7 -0.00033 0.00027 0.00304
Fe8 -0.00340 -0.00008 0.00242
Fe9 -0.00275 -0.00135 -0.00574
Fe10 0.00017 -0.00010 0.00276
Ni1 -0.00017 -0.00043 -0.00025
Ni2 -0.00024 0.00012 0.00382
Ni3 0.03571 -0.01483 -0.02796
Ni4 0.00172 -0.00059 -0.00216
Ni5 -0.00054 0.00016 0.00100
Ni6 0.01340 0.00191 -0.00412
Ni7 0.00097 0.00177 -0.00063
Ni8 0.00048 0.00008 0.00276
O1 -0.00019 0.00013 -0.00001
O2 -0.00459 -0.00129 -0.00056
O3 -0.00052 -0.00012 -0.00085
O4 0.00579 0.00490 -0.00353

F15 moved by -0.01500 0.00017 -0.00003; energy -116546.971796
F1 -0.00287 -0.00946 -0.00350
F2 0.00381 -0.00351 0.00469
F3 -0.00080 0.00187 0.00338
F4 0.00053 -0.00031 0.00119
F5 -0.00024 -0.00035 -0.00016
F6 -0.00012 0.00010 -0.00008
F7 -0.02591 0.00084 -0.00698
F8 -0.00049 0.00047 0.00055
F9 -0.00006 0.00010 0.00003
F10 -0.00035 -0.00028 0.00021
F11 -0.00061 -0.00217 0.00024
F12 0.00058 -0.00012 0.00199
F13 -0.00022 -0.00005 0.00037
F14 -0.00007 0.00003 0.00048
F15 0.10434 0.00196 -0.05217
F16 -0.00324 -0.00258 -0.00688
F17 -0.00095 0.00111 -0.00127
F18 0.00077 0.00005 0.00106
F19 0.00016 -0.00008 0.00005
F20 -0.00005 0.00008 -0.00002
F21 -0.00298 0.01046 -0.00373
F22 -0.00017 0.00036 0.00069
F23 -0.00006 0.00004 -0.00010
F24 0.00047 0.00040 0.00114
F25 -0.00409 0.00834 0.00918
F26 0.00008 0.00038 0.00126
F27 -0.00018 0.00009 0.00047
F28 -0.00001 -0.00003 0.00026
Fe1 0.00151 0.00108 -0.00289
Fe2 -0.00006 -0.00206 0.00081
Fe3 -0.02917 -0.01511 0.02206
Fe4 0.00083 -0.00103 -0.00309
Fe5 -0.00013 0.00010 -0.00057
Fe6 -0.00034 -0.00029 -0.00069
Fe7 0.00016 -0.00005 -0.00041
Fe8 0.00298 0.00013 -0.00184
Fe9 0.00314 -0.00237 0.00427
Fe10 -0.00018 0.00015 -0.00064
Ni1 -0.00006 -0.00033 -0.00320
Ni2 0.00003 -0.00001 0.00061
Ni3 -0.03209 0.01493 0.02246
Ni4 -0.00141 -0.00008 -0.00362
Ni5 -0.00056 0.00005 -0.00206
Ni6 -0.01230 -0.00206 0.00395
Ni7 0.00052 0.00033 -0.00136
Ni8 -0.00013 0.00037 -0.00037
O1 0.00037 0.00039 0.00195
O2 0.00381 0.00248 0.00176
O3 -0.00136 -0.00056 0.00213
O4 -0.00283 -0.00375 0.00840

F15 moved by -0.00639 0.01357 0.00006; energy -116546.971757
F1 0.00817 0.00726 -0.00309
F2 -0.00025 0.00272 -0.00558
F3 -0.00185 0.00075 0.00351
F4 0.00054 -0.00033 0.00123
F5 -0.00024 -0.00035 -0.00013
F6 0.00000 0.00050 0.00003
F7 -0.01128 -0.00330 -0.00351
F8 -0.00051 0.00048 0.00063
F9 -0.00006 0.00008 0.00006
F10 0.00006 -0.00048 0.00065
F11 0.00192 0.00258 0.00075
F12 0.00070 -0.00026 0.00205
F13 -0.00023 -0.00003 0.00043
F14 -0.00011 0.00001 0.00050
F15 0.04225 -0.10128 -0.06086
F16 0.00411 -0.00349 0.00357
F17 -0.00114 0.00099 -0.00153
F18 0.00079 0.00003 0.00111
F19 0.00020 -0.00010 0.00007
F20 -0.00032 -0.00018 0.00007
F21 -0.01231 0.02075 -0.00698
F22 -0.00018 0.00036 0.00070
F23 -0.00004 0.00005 -0.00006
F24 0.00011 0.00051 0.00068
F25 -0.01018 0.00001 0.00961
F26 -0.00009 0.00047 0.00126
F27 -0.00020 0.00010 0.00049
F28 -0.00001 0.00000 0.00029
Fe1 0.00056 -0.00024 -0.00296
Fe2 0.00198 0.00087 0.00080
Fe3 0.00052 0.00739 0.00475
Fe4 0.00023 -0.00059 -0.00253
Fe5 -0.00015 0.00010 -0.00065
Fe6 -0.00046 -0.00023 -0.00064
Fe7 0.00018 -0.00005 -0.00048
Fe8 0.00106 -0.00303 -0.00194
Fe9 0.00155 -0.00357 0.00501
Fe10 -0.00019 0.00016 -0.00073
Ni1 -0.00006 -0.00033 -0.00332
Ni2 0.00003 -0.00002 0.00053
Ni3 -0.02568 0.02476 0.02316
Ni4 -0.00075 0.00116 -0.00363
Ni5 -0.00056 0.00005 -0.00209
Ni6 -0.00188 0.04298 0.02671
Ni7 0.00132 -0.00011 -0.00186
Ni8 0.00001 0.00029 -0.00054
O1 0.00012 -0.00001 0.00201
O2 0.00227 0.00629 0.00653
O3 -0.00103 0.00007 0.00222
O4 0.00106 -0.00377 0.00367

F15 moved by 0.00639 -0.01357 -0.00006; energy -116546.971750
F1 -0.00867 -0.00640 0.00413
F2 0.00023 -0.00326 0.00537
F3 0.00069 0.00055 -0.00011
F4 -0.00018 0.00017 -0.00048
F5 -0.00083 0.00001 -0.00182
F6 0.00040 -0.00033 -0.00147
F7 0.01178 0.00173 0.00592
F8 0.00013 0.00006 -0.00115
F9 -0.00068 0.00049 -0.00172
F10 -0.00040 0.00060 -0.00180
F11 -0.00195 -0.00275 -0.00029
F12 0.00079 0.00036 0.00081
F13 0.00038 -0.00039 -0.00133
F14 0.00052 -0.00037 -0.00126
F15 -0.04532 0.09959 0.06184
F16 -0.00451 0.00328 -0.00391
F17 0.00015 0.00022 0.00320
F18 0.00007 0.00046 -0.00059
F19 -0.00042 0.00035 -0.00165
F20 0.00042 -0.00019 -0.00141
F21 0.01007 -0.02297 0.00693
F22 0.00043 -0.00003 -0.00104
F23 -0.00066 0.00048 -0.00185
F24 -0.00034 -0.00017 -0.00091
F25 0.00994 -0.00035 -0.00935
F26 -0.00019 -0.00001 0.00007
F27 0.00045 -0.00030 -0.00132
F28 0.00057 -0.00037 -0.00141
Fe1 0.00243 0.00050 -0.00096
Fe2 -0.00188 -0.00095 0.00052
Fe3 -0.00180 -0.00718 -0.00679
Fe4 -0.00110 -0.00131 -0.00125
Fe5 0.00025 -0.00016 0.00291
Fe6 0.00028 -0.00085 0.00283
Fe7 -0.00034 0.00027 0.00312
Fe8 -0.00147 0.00308 0.00253
Fe9 -0.00100 0.00002 -0.00648
Fe10 0.00018 -0.00011 0.00284
Ni1 -0.00017 -0.00043 -0.00014
Ni2 -0.00024 0.00013 0.00390
Ni3 0.02966 -0.02450 -0.02876
Ni4 0.00104 -0.00186 -0.00215
Ni5 -0.00054 0.00017 0.00103
Ni6 0.00337 -0.03917 -0.02418
Ni7 0.00015 0.00222 -0.00012
Ni8 0.00034 0.00016 0.00292
O1 0.00005 0.00054 -0.00007
O2 -0.00307 -0.00512 -0.00549
O3 -0.00086 -0.00075 -0.00095
O4 0.00184 0.00491 0.00136

F15 moved by -0.00019 -0.00154 0.01492; energy -116546.971861
F1 0.00217 -0.00329 -0.00813
F2 0.00153 -0.00680 0.00726
F3 -0.00252 0.00207 0.00212
F4 0.00109 -0.00069 0.00260
F5 0.00025 -0.00066 0.00123
F6 -0.00092 0.00071 0.00171
F7 -0.00843 0.00018 -0.00933
F8 -0.00099 0.00077 0.00203
F9 0.00046 -0.00025 0.00146
F10 0.00053 -0.00087 0.00168
F11 0.00000 -0.00009 -0.00382
F12 0.00050 0.00020 0.00293
F13 -0.00069 0.00027 0.00181
F14 -0.00063 0.00037 0.00188
F15 0.05360 -0.03015 -0.09881
F16 0.00585 0.00291 0.00719
F17 0.00093 -0.00052 0.00262
F18 0.00134 -0.00035 0.00246
F19 0.00070 -0.00044 0.00148
F20 -0.00071 0.00040 0.00159
F21 -0.00375 0.00304 -0.00992
F22 -0.00069 0.00066 0.00210
F23 0.00048 -0.00028 0.00133
F24 0.00105 -0.00006 0.00201
F25 -0.00835 0.00614 0.00747
F26 -0.00044 0.00038 0.00222
F27 -0.00072 0.00044 0.00190
F28 -0.00051 0.00029 0.00163
Fe1 0.00086 0.00063 -0.00400
Fe2 -0.00152 0.00070 -0.00322
Fe3 -0.01989 -0.00999 0.02704
Fe4 0.00010 -0.00158 -0.00457
Fe5 -0.00046 0.00031 -0.00346
Fe6 -0.00066 -0.00012 -0.00357
Fe7 0.00057 -0.00029 -0.00330
Fe8 0.00035 -0.00012 -0.00365
Fe9 -0.00059 -0.00074 0.01007
Fe10 -0.00050 0.00039 -0.00355
Ni1 0.00004 -0.00034 -0.00578
Ni2 0.00023 -0.00012 -0.00213
Ni3 -0.01671 0.01143 0.03064
Ni4 -0.00001 -0.00024 -0.00713
Ni5 -0.00049 -0.00002 -0.00465
Ni6 0.00097 0.02044 0.03411
Ni7 0.00151 0.00125 -0.00330
Ni8 -0.00007 0.00041 -0.00306
O1 0.00034 0.00009 0.00374
O2 0.00078 0.00742 0.00644
O3 -0.00089 -0.00054 0.00414
O4 -0.00507 -0.00331 0.00850

F15 moved by 0.00019 0.00154 -0.01492; energy -116546.971846
F1 -0.00281 0.00406 0.00919
F2 -0.00147 0.00605 -0.00728
F3 0.00136 -0.00082 0.00134
F4 -0.00076 0.00053 -0.00184
F5 -0.00132 0.00033 -0.00318
F6 0.00133 -0.00053 -0.00315
F7 0.00881 -0.00179 0.01174
F8 0.00062 -0.00025 -0.00254
F9 -0.00117 0.00082 -0.00312
F10 -0.00086 0.00097 -0.00285
F11 -0.00006 -0.00013 0.00412
F12 0.00102 -0.00011 -0.00009
F13 0.00086 -0.00068 -0.00273
F14 0.00104 -0.00073 -0.00264
F15 -0.05404 0.03159 0.09994
F16 -0.00610 -0.00291 -0.00735
F17 -0.00196 0.00178 -0.00099
F18 -0.00047 0.00083 -0.00194
F19 -0.00093 0.00070 -0.00306
F20 0.00081 -0.00079 -0.00293
F21 0.00158 -0.00528 0.01003
F22 0.00093 -0.00035 -0.00242
F23 -0.00116 0.00081 -0.00325
F24 -0.00127 0.00041 -0.00221
F25 0.00804 -0.00621 -0.00723
F26 0.00016 0.00008 -0.00089
F27 0.00097 -0.00063 -0.00273
F28 0.00108 -0.00066 -0.00275
Fe1 0.00216 -0.00039 0.00005
Fe2 0.00157 -0.00076 0.00456
Fe3 0.01718 0.00949 -0.02854
Fe4 -0.00098 -0.00029 0.00082
Fe5 0.00057 -0.00037 0.00573
Fe6 0.00048 -0.00095 0.00575
Fe7 -0.00074 0.00052 0.00594
Fe8 -0.00078 0.00020 0.00424
Fe9 0.00102 -0.00290 -0.01172
Fe10 0.00048 -0.00033 0.00566
Ni1 -0.00027 -0.00043 0.00232
Ni2 -0.00045 0.00023 0.00656
Ni3 0.01982 -0.01082 -0.03488
Ni4 0.00029 -0.00043 0.00138
Ni5 -0.00062 0.00023 0.00358
Ni6 0.00022 -0.01936 -0.03370
Ni7 -0.00003 0.00083 0.00132
Ni8 0.00042 0.00004 0.00544
O1 -0.00016 0.00044 -0.00179
O2 -0.00153 -0.00638 -0.00538
O3 -0.00101 -0.00014 -0.00288
O4 0.00817 0.00447 -0.00364

F16 moved by 0.01500 -0.00017 0.00003; energy -116546.971801
F1 -0.00535 -0.00115 0.00099
F2 0.00189 0.00928 -0.00376
F3 -0.00075 0.00062 0.00219
F4 0.00057 -0.00027 0.00117
F5 -0.00056 -0.00048 -0.00027
F6 -0.00578 0.00271 0.00420
F7 0.00058 -0.00153 -0.00158
F8 -0.00045 0.00043 0.00058
F9 -0.00017 0.00005 0.00000
F10 0.00263 -0.00769 0.00586
F11 0.00243 -0.01105 -0.00422
F12 0.00065 0.00010 0.00201
F13 -0.00016 -0.00005 0.00048
F14 -0.00044 -0.00021 0.00080
F15 0.00299 0.00664 0.00712
F16 -0.10327 0.00070 -0.05784
F17 -0.00048 0.00070 0.00138
F18 0.00077 -0.00006 0.00105
F19 0.00036 0.00017 -0.00011
F20 0.00317 0.00057 -0.00735
F21 0.00067 -0.00324 0.00277
F22 -0.00019 0.00035 0.00052
F23 -0.00008 0.00019 -0.00014
F24 0.00096 0.00057 -0.00109
F25 0.02791 -0.00118 -0.00838
F26 -0.00026 0.00029 0.00124
F27 -0.00018 0.00010 0.00038
F28 0.00054 -0.00002 0.00012
Fe1 0.00157 -0.00001 -0.00289
Fe2 0.00596 0.00102 0.00841
Fe3 -0.00299 0.00014 0.00341
Fe4 -0.00039 -0.00098 -0.00282
Fe5 -0.00014 0.00011 -0.00052
Fe6 -0.00340 -0.00117 -0.00089
Fe7 0.00035 -0.00012 -0.00025
Fe8 0.03427 0.01646 0.02640
Fe9 -0.00039 -0.00296 -0.00079
Fe10 -0.00019 0.00016 -0.00060
Ni1 -0.00008 -0.00038 -0.00315
Ni2 0.00003 -0.00005 0.00051
Ni3 0.00297 0.00122 -0.00298
Ni4 0.00022 -0.00026 -0.00390
Ni5 -0.00051 0.00008 -0.00199
Ni6 0.03301 -0.01446 0.02532
Ni7 0.00079 0.00107 -0.00198
Ni8 0.00077 0.00285 0.00162
O1 0.00014 0.00018 0.00201
O2 -0.00020 0.00058 0.00193
O3 -0.00090 -0.00036 0.00176
O4 0.00110 0.00040 0.00327

F16 moved by -0.01500 0.00017 -0.00003; energy -116546.971810
F1 0.00477 0.00188 0.00013
F2 -0.00178 -0.00976 0.00357
F3 -0.00045 0.00065 0.00127
F4 -0.00009 0.00015 -0.00041
F5 -0.00050 0.00016 -0.00166
F6 0.00591 -0.00261 -0.00561
F7 -0.00017 -0.00007 0.00384
F8 0.00012 0.00008 -0.00106
F9 -0.00069 0.00046 -0.00165
F10 -0.00303 0.00761 -0.00683
F11 -0.00252 0.01084 0.00469
F12 0.00083 -0.00001 0.00085
F13 0.00036 -0.00037 -0.00117
F14 0.00083 -0.00015 -0.00159
F15 -0.00311 -0.00582 -0.00618
F16 0.10226 -0.00420 0.05825
F17 -0.00050 0.00056 0.00032
F18 0.00012 0.00039 -0.00053
F19 -0.00058 0.00006 -0.00148
F20 -0.00302 -0.00097 0.00603
F21 -0.00283 0.00107 -0.00282
F22 0.00039 -0.00002 -0.00105
F23 -0.00065 0.00051 -0.00177
F24 -0.00123 -0.00025 0.00070
F25 -0.02782 0.00096 0.00829
F26 -0.00002 0.00017 0.00009
F27 0.00043 -0.00028 -0.00124
F28 0.00003 -0.00034 -0.00125
Fe1 0.00142 0.00025 -0.00105
Fe2 -0.00586 -0.00066 -0.00731
Fe3 0.00150 0.00002 -0.00519
Fe4 -0.00049 -0.00089 -0.00096
Fe5 0.00023 -0.00015 0.00276
Fe6 0.00321 0.00007 0.00308
Fe7 -0.00049 0.00034 0.00289
Fe8 -0.03198 -0.01487 -0.02378
Fe9 0.00090 -0.00066 -0.00071
Fe10 0.00018 -0.00010 0.00269
Ni1 -0.00018 -0.00035 -0.00027
Ni2 -0.00021 0.00013 0.00387
Ni3 -0.00140 0.00047 -0.00023
Ni4 0.00011 -0.00044 -0.00186
Ni5 -0.00061 0.00013 0.00093
Ni6 -0.03397 0.01608 -0.02771
Ni7 0.00067 0.00104 -0.00001
Ni8 -0.00039 -0.00239 0.00081
O1 0.00000 0.00034 -0.00007
O2 -0.00053 0.00057 -0.00079
O3 -0.00099 -0.00030 -0.00049
O4 0.00183 0.00072 0.00170

F16 moved by -0.00639 0.01357 0.00006; energy -116546.971794
F1 0.00420 0.00630 -0.00616
F2 0.00801 0.00530 0.00364
F3 -0.00058 0.00073 0.00124
F4 -0.00007 0.00016 -0.00041
F5 -0.00080 -0.00034 -0.00161
F6 -0.00070 0.00341 0.00643
F7 -0.00069 -0.00069 0.00388
F8 0.00013 0.00007 -0.00105
F9 -0.00073 0.00042 -0.00166
F10 -0.00813 -0.00060 -0.00669
F11 -0.01269 0.02482 0.00863
F12 0.00084 0.00000 0.00085
F13 0.00038 -0.00039 -0.00114
F14 0.00025 0.00006 -0.00109
F15 0.00095 -0.00448 0.00017
F16 0.04590 -0.09407 0.05779
F17 -0.00041 0.00048 0.00035
F18 0.00012 0.00036 -0.00053
F19 -0.00021 0.00055 -0.00141
F20 0.00485 -0.00403 -0.00575
F21 -0.00387 -0.00023 -0.00289
F22 0.00038 -0.00001 -0.00109
F23 -0.00064 0.00056 -0.00178
F24 -0.00043 0.00126 0.00041
F25 -0.01076 -0.00247 0.00422
F26 -0.00002 0.00017 0.00009
F27 0.00040 -0.00026 -0.00125
F28 0.00049 -0.00072 -0.00176
Fe1 0.00139 0.00026 -0.00093
Fe2 0.00032 0.03564 -0.02332
Fe3 0.00010 -0.00185 -0.00523
Fe4 -0.00050 -0.00093 -0.00097
Fe5 0.00024 -0.00014 0.00277
Fe6 0.00066 -0.00386 0.00296
Fe7 -0.00033 0.00023 0.00310
Fe8 -0.00162 0.00596 -0.00718
Fe9 -0.00029 -0.00009 0.00083
Fe10 0.00017 -0.00011 0.00270
Ni1 -0.00018 -0.00034 -0.00026
Ni2 -0.00037 0.00022 0.00366
Ni3 -0.00025 -0.00024 -0.00172
Ni4 0.00014 -0.00045 -0.00201
Ni5 -0.00062 0.00013 0.00093
Ni6 -0.02848 0.02496 -0.02795
Ni7 0.00073 0.00107 0.00000
Ni8 0.00240 0.00186 0.00081
O1 -0.00001 0.00034 -0.00009
O2 -0.00034 0.00094 -0.00073
O3 -0.00099 -0.00029 -0.00048
O4 0.00165 0.00040 0.00171

F16 moved by 0.00639 -0.01357 -0.00006; energy -116546.971789
F1 -0.00472 -0.00552 0.00710
F2 -0.00799 -0.00593 -0.00385
F3 -0.00062 0.00055 0.00222
F4 0.00057 -0.00028 0.00116
F5 -0.00025 0.00002 -0.00032
F6 0.00106 -0.00328 -0.00780
F7 0.00111 -0.00087 -0.00161
F8 -0.00046 0.00044 0.00057
F9 -0.00014 0.00009 0.00001
F10 0.00792 0.00084 0.00571
F11 0.01260 -0.02513 -0.00833
F12 0.00065 0.00010 0.00201
F13 -0.00018 -0.00004 0.00046
F14 0.00015 -0.00043 0.00030
F15 -0.00105 0.00537 0.00095
F16 -0.04341 0.09600 -0.05735
F17 -0.00057 0.00077 0.00135
F18 0.00078 -0.00005 0.00105
F19 -0.00001 -0.00032 -0.00018
F20 -0.00478 0.00386 0.00442
F21 0.00165 -0.00203 0.00283
F22 -0.00018 0.00035 0.00053
F23 -0.00010 0.00014 -0.00012
F24 0.00014 -0.00098 -0.00081
F25 0.01076 0.00222 -0.00415
F26 -0.00026 0.00030 0.00124
F27 -0.00016 0.00009 0.00040
F28 0.00007 0.00036 0.00063
Fe1 0.00162 -0.00002 -0.00301
Fe2 -0.00046 -0.03889 0.02668
Fe3 -0.00172 0.00181 0.00345
Fe4 -0.00039 -0.00094 -0.00280
Fe5 -0.00014 0.00010 -0.00052
Fe6 -0.00084 0.00278 -0.00078
Fe7 0.00019 -0.00001 -0.00047
Fe8 0.00082 -0.00608 0.00755
Fe9 0.00078 -0.00351 -0.00235
Fe10 -0.00019 0.00016 -0.00060
Ni1 -0.00008 -0.00039 -0.00315
Ni2 0.00019 -0.00014 0.00072
Ni3 0.00183 0.00193 -0.00148
Ni4 0.00019 -0.00025 -0.00375
Ni5 -0.00051 0.00009 -0.00199
Ni6 0.02734 -0.02355 0.02553
Ni7 0.00074 0.00103 -0.00198
Ni8 -0.00203 -0.00142 0.00162
O1 0.00014 0.00019 0.00202
O2 -0.00039 0.00021 0.00187
O3 -0.00091 -0.00037 0.00174
O4 0.00128 0.00071 0.00326

F16 moved by -0.00019 -0.00154 0.01492; energy -116546.971771
F1 -0.00426 -0.00950 0.00890
F2 -0.00462 0.00105 -0.00968
F3 -0.00074 0.00077 0.00331
F4 0.00119 -0.00071 0.00272
F5 0.00023 -0.00060 0.00136
F6 -0.00255 0.00692 0.00717
F7 -0.00216 0.00071 0.00311
F8 -0.00105 0.00079 0.00217
F9 0.00048 -0.00030 0.00162
F10 0.00677 -0.00339 0.00435
F11 0.00586 -0.01181 -0.01154
F12 0.00044 0.00022 0.00312
F13 -0.00074 0.00029 0.00204
F14 -0.00102 0.00006 0.00178
F15 0.00633 0.00783 0.00819
F16 -0.05533 0.04727 -0.10368
F17 -0.00072 0.00071 0.00237
F18 0.00142 -0.00044 0.00261
F19 0.00098 -0.00070 0.00176
F20 -0.00834 -0.00024 0.00922
F21 0.00180 -0.00297 0.00028
F22 -0.00075 0.00071 0.00216
F23 0.00050 -0.00027 0.00147
F24 -0.00103 0.00041 -0.00661
F25 0.01042 -0.00007 -0.01110
F26 -0.00046 0.00042 0.00241
F27 -0.00077 0.00048 0.00206
F28 -0.00049 0.00086 0.00162
Fe1 0.00193 -0.00006 -0.00495
Fe2 0.00084 -0.02680 0.03174
Fe3 0.00064 -0.00073 0.01055
Fe4 -0.00020 -0.00104 -0.00491
Fe5 -0.00049 0.00033 -0.00376
Fe6 0.00029 -0.00030 -0.00305
Fe7 0.00050 -0.00022 -0.00361
Fe8 0.01829 0.00684 0.02859
Fe9 0.00155 -0.00206 -0.00512
Fe10 -0.00052 0.00041 -0.00385
Ni1 0.00003 -0.00044 -0.00601
Ni2 0.00017 -0.00007 -0.00241
Ni3 0.00163 -0.00018 -0.00557
Ni4 0.00009 -0.00030 -0.00561
Ni5 -0.00040 0.00003 -0.00489
Ni6 0.02059 -0.01426 0.03855
Ni7 0.00069 0.00108 -0.00373
Ni8 0.00238 -0.00165 -0.00228
O1 0.00040 0.00010 0.00409
O2 -0.00035 0.00071 0.00352
O3 -0.00088 -0.00050 0.00395
O4 0.00146 0.00066 0.00561

F16 moved by 0.00019 0.00154 -0.01492; energy -116546.971766
F1 0.00373 0.01055 -0.00810
F2 0.00476 -0.00170 0.00949
F3 -0.00046 0.00051 0.00014
F4 -0.00082 0.00055 -0.00197
F5 -0.00130 0.00027 -0.00330
F6 0.00277 -0.00656 -0.00839
F7 0.00263 -0.00234 -0.00081
F8 0.00067 -0.00026 -0.00269
F9 -0.00120 0.00087 -0.00326
F10 -0.00690 0.00343 -0.00532
F11 -0.00586 0.01132 0.01194
F12 0.00107 -0.00013 -0.00028
F13 0.00091 -0.00071 -0.00293
F14 0.00141 -0.00043 -0.00255
F15 -0.00665 -0.00709 -0.00728
F16 0.05656 -0.04767 0.10473
F17 -0.00026 0.00051 -0.00068
F18 -0.00054 0.00090 -0.00209
F19 -0.00120 0.00094 -0.00332
F20 0.00810 0.00001 -0.01021
F21 -0.00402 0.00078 -0.00020
F22 0.00098 -0.00039 -0.00251
F23 -0.00121 0.00082 -0.00339
F24 0.00074 0.00000 0.00602
F25 -0.01030 -0.00016 0.01117
F26 0.00018 0.00004 -0.00108
F27 0.00102 -0.00067 -0.00287
F28 0.00106 -0.00120 -0.00275
Fe1 0.00108 0.00031 0.00102
Fe2 -0.00061 0.02514 -0.02994
Fe3 -0.00221 0.00075 -0.01251
Fe4 -0.00069 -0.00085 0.00115
Fe5 0.00059 -0.00039 0.00602
Fe6 -0.00040 -0.00079 0.00519
Fe7 -0.00066 0.00045 0.00624
Fe8 -0.01797 -0.00651 -0.02785
Fe9 -0.00114 -0.00156 0.00362
Fe10 0.00051 -0.00036 0.00596
Ni1 -0.00026 -0.00033 0.00255
Ni2 -0.00039 0.00018 0.00683
Ni3 -0.00006 0.00190 0.00236
Ni4 0.00020 -0.00038 -0.00016
Ni5 -0.00071 0.00018 0.00383
Ni6 -0.02191 0.01595 -0.04046
Ni7 0.00079 0.00101 0.00174
Ni8 -0.00189 0.00198 0.00474
O1 -0.00021 0.00043 -0.00214
O2 -0.00040 0.00046 -0.00237
O3 -0.00102 -0.00018 -0.00268
O4 0.00150 0.00045 -0.00063

F17 moved by 0.01500 -0.00017 0.00003; energy -116546.971710
F1 0.00055 0.00054 -0.00153
F2 -0.00012 -0.00027 -0.00027
F3 0.00274 0.00646 0.00121
F4 0.00084 0.00009 0.00052
F5 -0.00062 -0.00011 -0.00121
F6 0.00029 0.00004 -0.00096
F7 0.00133 0.00201 -0.00093
F8 0.00003 0.00032 -0.00045
F9 -0.00042 0.00033 -0.00107
F10 -0.00026 0.00011 -0.00083
F11 0.00012 -0.00009 -0.00019
F12 -0.00657 0.00013 0.00227
F13 0.00015 -0.00028 -0.00072
F14 0.00029 -0.00023 -0.00062
F15 0.00039 -0.00008 0.00196
F16 -0.00018 0.00003 -0.00037
F17 -0.11482 0.03729 0.03490
F18 0.00015 -0.00002 -0.00013
F19 -0.00020 0.00019 -0.00103
F20 0.00014 -0.00025 -0.00091
F21 -0.00351 -0.00236 -0.00046
F22 -0.00019 0.00009 -0.00034
F23 -0.00044 0.00032 -0.00121
F24 -0.00019 0.00023 -0.00034
F25 -0.00009 -0.00021 -0.00018
F26 0.00820 0.00573 -0.00999
F27 0.00023 -0.00013 -0.00066
F28 0.00037 -0.00024 -0.00079
Fe1 -0.00092 0.00039 -0.00229
Fe2 -0.00009 0.00002 0.00116
Fe3 0.00047 0.00000 -0.00032
Fe4 0.01118 0.00441 0.00629
Fe5 0.00001 -0.00005 0.00171
Fe6 -0.00002 -0.00059 0.00159
Fe7 -0.00016 0.00016 0.00182
Fe8 -0.00026 0.00008 0.00080
Fe9 0.01657 -0.01049 -0.01743
Fe10 0.00016 -0.00003 0.00159
Ni1 0.00097 0.00092 -0.00237
Ni2 -0.00015 0.00008 0.00268
Ni3 -0.00131 -0.00015 -0.00341
Ni4 0.03666 -0.02048 -0.02990
Ni5 -0.00388 -0.00007 0.00035
Ni6 0.00031 -0.00074 -0.00035
Ni7 0.01048 -0.00253 0.00036
Ni8 0.00021 0.00020 0.00165
O1 0.00363 -0.00096 -0.00033
O2 0.00107 -0.01579 0.00764
O3 0.00143 -0.00633 0.00663
O4 0.03541 0.00235 0.00649

F17 moved by -0.01500 0.00017 -0.00003; energy -116546.971728
F1 -0.00110 0.00023 0.00259
F2 0.00016 -0.00029 0.00007
F3 -0.00397 -0.00514 0.00224
F4 -0.00050 -0.00025 0.00025
F5 -0.00045 -0.00022 -0.00074
F6 0.00012 0.00014 -0.00047
F7 -0.00091 -0.00365 0.00331
F8 -0.00040 0.00020 -0.00006
F9 -0.00029 0.00023 -0.00058
F10 -0.00008 0.00001 -0.00033
F11 -0.00022 -0.00015 0.00059
F12 0.00805 0.00000 0.00058
F13 0.00002 -0.00013 -0.00019
F14 0.00012 -0.00012 -0.00014
F15 -0.00055 0.00094 -0.00089
F16 -0.00020 -0.00015 0.00008
F17 0.11318 -0.03365 -0.03116
F18 0.00072 0.00049 0.00066
F19 -0.00003 0.00006 -0.00054
F20 -0.00004 -0.00013 -0.00043
F21 0.00129 0.00010 0.00045
F22 0.00043 0.00022 0.00001
F23 -0.00025 0.00022 -0.00071
F24 -0.00004 0.00011 0.00014
F25 0.00002 -0.00004 0.00022
F26 -0.00845 -0.00512 0.01108
F27 0.00002 -0.00006 -0.00017
F28 0.00020 -0.00013 -0.00032
Fe1 0.00384 -0.00019 -0.00162
Fe2 0.00018 -0.00009 0.00015
Fe3 -0.00200 0.00003 -0.00154
Fe4 -0.01318 -0.00700 -0.01101
Fe5 0.00009 0.00000 0.00054
Fe6 -0.00016 -0.00049 0.00059
Fe7 -0.00001 0.00007 0.00082
Fe8 -0.00017 -0.00003 -0.00021
Fe9 -0.01715 0.00758 0.01716
Fe10 -0.00018 0.00009 0.00051
Ni1 -0.00118 -0.00168 -0.00110
Ni2 -0.00007 0.00003 0.00174
Ni3 0.00292 0.00195 0.00016
Ni4 -0.03333 0.01744 0.02203
Ni5 0.00275 0.00028 -0.00141
Ni6 0.00090 0.00079 0.00039
Ni7 -0.00895 0.00454 -0.00229
Ni8 0.00014 0.00025 0.00072
O1 -0.00343 0.00136 0.00223
O2 -0.00177 0.01693 -0.00651
O3 -0.00326 0.00573 -0.00544
O4 -0.03280 -0.00126 -0.00147

F17 moved by -0.00639 0.01357 0.00006; energy -116546.971652
F1 -0.00074 -0.00021 0.00285
F2 0.00007 -0.00022 0.00005
F3 0.00313 0.00552 0.00186
F4 0.00006 0.00058 0.00026
F5 -0.00045 -0.00021 -0.00075
F6 0.00012 0.00014 -0.00049
F7 0.00024 -0.00270 0.00134
F8 -0.00010 0.00000 -0.00009
F9 -0.00029 0.00024 -0.00059
F10 -0.00008 0.00001 -0.00035
F11 -0.00006 0.00007 0.00057
F12 0.00276 0.00782 0.00852
F13 0.00002 -0.00014 -0.00022
F14 0.00012 -0.00012 -0.00015
F15 -0.00071 0.00083 -0.00108
F16 -0.00013 -0.00022 0.00004
F17 0.07789 -0.10022 -0.02388
F18 0.00028 0.00001 0.00053
F19 -0.00003 0.00007 -0.00056
F20 -0.00004 -0.00013 -0.00044
F21 0.00084 0.00175 0.00368
F22 0.00009 0.00035 0.00004
F23 -0.00026 0.00022 -0.00073
F24 -0.00005 0.00012 0.00012
F25 -0.00009 -0.00026 0.00021
F26 0.00102 -0.00703 0.00243
F27 0.00003 -0.00006 -0.00017
F28 0.00020 -0.00014 -0.00034
Fe1 0.00197 0.00005 -0.00105
Fe2 0.00015 -0.00013 0.00019
Fe3 -0.00137 -0.00053 -0.00062
Fe4 -0.00288 0.00486 -0.00354
Fe5 0.00005 -0.00006 0.00057
Fe6 -0.00016 -0.00049 0.00062
Fe7 -0.00001 0.00007 0.00085
Fe8 -0.00015 0.00002 -0.00019
Fe9 -0.01413 0.00998 0.01432
Fe10 -0.00011 0.00014 0.00053
Ni1 0.00073 -0.00323 -0.00246
Ni2 -0.00007 0.00003 0.00177
Ni3 0.00143 -0.00233 -0.00009
Ni4 -0.03191 0.02522 0.02274
Ni5 0.00013 0.00059 -0.00013
Ni6 0.00020 0.00130 -0.00035
Ni7 -0.00129 0.02762 -0.01406
Ni8 0.00014 0.00025 0.00075
O1 -0.00264 0.00545 0.00120
O2 -0.01297 0.03178 -0.00399
O3 -0.00778 -0.00202 -0.00521
O4 -0.01316 -0.00458 -0.00452

F17 moved by 0.00639 -0.01357 -0.00006; energy -116546.971626
F1 0.00018 0.00097 -0.00178
F2 -0.00002 -0.00034 -0.00026
F3 -0.00430 -0.00421 0.00161
F4 0.00029 -0.00075 0.00050
F5 -0.00062 -0.00012 -0.00120
F6 0.00028 0.00005 -0.00095
F7 0.00017 0.00113 0.00099
F8 -0.00027 0.00054 -0.00043
F9 -0.00043 0.00033 -0.00106
F10 -0.00025 0.00010 -0.00083
F11 -0.00003 -0.00031 -0.00018
F12 -0.00139 -0.00780 -0.00584
F13 0.00015 -0.00027 -0.00068
F14 0.00029 -0.00023 -0.00061
F15 0.00057 0.00005 0.00217
F16 -0.00025 0.00010 -0.00032
F17 -0.08164 0.10067 0.02873
F18 0.00059 0.00046 -0.00001
F19 -0.00020 0.00018 -0.00101
F20 0.00013 -0.00024 -0.00090
F21 -0.00301 -0.00397 -0.00359
F22 0.00014 -0.00004 -0.00038
F23 -0.00043 0.00033 -0.00119
F24 -0.00018 0.00023 -0.00033
F25 0.00003 0.00001 -0.00016
F26 -0.00142 0.00752 -0.00099
F27 0.00022 -0.00013 -0.00065
F28 0.00036 -0.00023 -0.00078
Fe1 0.00107 0.00031 -0.00287
Fe2 -0.00006 0.00006 0.00113
Fe3 -0.00014 0.00054 -0.00124
Fe4 0.00206 -0.00674 -0.00020
Fe5 0.00005 0.00001 0.00169
Fe6 -0.00003 -0.00058 0.00156
Fe7 -0.00015 0.00015 0.00178
Fe8 -0.00028 0.00004 0.00078
Fe9 0.01364 -0.01320 -0.01491
Fe10 0.00010 -0.00008 0.00158
Ni1 -0.00095 0.00249 -0.00098
Ni2 -0.00014 0.00007 0.00265
Ni3 0.00009 0.00400 -0.00317
Ni4 0.03586 -0.02827 -0.03089
Ni5 -0.00122 -0.00041 -0.00096
Ni6 0.00100 -0.00124 0.00040
Ni7 0.00287 -0.02317 0.01042
Ni8 0.00021 0.00020 0.00162
O1 0.00294 -0.00483 0.00064
O2 0.01205 -0.03026 0.00518
O3 0.00581 0.00123 0.00640
O4 0.01629 0.00570 0.00953

F17 moved by -0.00019 -0.00154 0.01492; energy -116546.971849
F1 -0.00146 0.00165 0.00016
F2 0.00047 -0.00064 0.00141
F3 -0.00125 0.00034 -0.00469
F4 0.00082 -0.00074 0.00241
F5 0.00000 -0.00050 0.00052
F6 -0.00036 0.00043 0.00084
F7 -0.00330 -0.00400 0.00325
F8 -0.00074 0.00071 0.00120
F9 0.00020 -0.00008 0.00073
F10 0.00040 -0.00032 0.00099
F11 -0.00042 0.00023 0.00181
F12 -0.00014 0.00736 0.00562
F13 -0.00045 0.00009 0.00109
F14 -0.00035 0.00019 0.00116
F15 0.00208 -0.00124 0.00233
F16 0.00032 -0.00035 0.00135
F17 0.03046 -0.00385 -0.09807
F18 0.00096 0.00002 0.00165
F19 0.00044 -0.00026 0.00076
F20 -0.00051 0.00017 0.00088
F21 0.00083 0.00574 0.00491
F22 -0.00040 0.00042 0.00123
F23 0.00019 -0.00009 0.00059
F24 0.00041 -0.00016 0.00143
F25 -0.00057 0.00011 0.00155
F26 -0.01085 -0.00235 0.00897
F27 -0.00043 0.00029 0.00117
F28 -0.00026 0.00013 0.00094
Fe1 0.00124 0.00004 0.00901
Fe2 0.00041 -0.00030 -0.00255
Fe3 -0.00121 0.00111 -0.00406
Fe4 0.00821 0.00344 0.01798
Fe5 -0.00043 0.00028 -0.00204
Fe6 -0.00053 -0.00023 -0.00207
Fe7 0.00037 -0.00017 -0.00182
Fe8 0.00021 -0.00018 -0.00291
Fe9 -0.00304 -0.00076 0.01755
Fe10 -0.00033 0.00027 -0.00202
Ni1 0.00083 0.00023 -0.00439
Ni2 0.00013 -0.00007 -0.00074
Ni3 0.00083 0.00054 0.00602
Ni4 -0.02389 0.01502 0.03043
Ni5 0.00016 -0.00103 -0.00376
Ni6 -0.00070 0.00021 -0.00336
Ni7 -0.00169 -0.01905 0.02959
Ni8 -0.00005 0.00038 -0.00175
O1 -0.00242 0.00083 -0.00191
O2 0.00236 0.00434 -0.01467
O3 0.00782 -0.00437 0.00444
O4 -0.00435 -0.00378 -0.01315

F17 moved by 0.00019 0.00154 -0.01492; energy -116546.971819
F1 0.00088 -0.00084 0.00082
F2 -0.00042 0.00008 -0.00161
F3 0.00003 0.00091 0.00814
F4 -0.00047 0.00058 -0.00165
F5 -0.00106 0.00017 -0.00246
F6 0.00076 -0.00025 -0.00226
F7 0.00360 0.00236 -0.00086
F8 0.00037 -0.00018 -0.00171
F9 -0.00092 0.00064 -0.00237
F10 -0.00072 0.00043 -0.00215
F11 0.00033 -0.00047 -0.00140
F12 0.00166 -0.00744 -0.00288
F13 0.00062 -0.00050 -0.00198
F14 0.00076 -0.00055 -0.00191
F15 -0.00216 0.00206 -0.00120
F16 -0.00070 0.00023 -0.00162
F17 -0.03112 0.00357 0.10085
F18 -0.00009 0.00044 -0.00111
F19 -0.00066 0.00051 -0.00232
F20 0.00060 -0.00054 -0.00221
F21 -0.00299 -0.00778 -0.00475
F22 0.00063 -0.00010 -0.00155
F23 -0.00088 0.00064 -0.00250
F24 -0.00063 0.00050 -0.00164
F25 0.00050 -0.00036 -0.00150
F26 0.01092 0.00290 -0.00794
F27 0.00067 -0.00047 -0.00198
F28 0.00082 -0.00050 -0.00205
Fe1 0.00179 0.00019 -0.01299
Fe2 -0.00031 0.00023 0.00384
Fe3 -0.00031 -0.00107 0.00218
Fe4 -0.00959 -0.00553 -0.02198
Fe5 0.00053 -0.00034 0.00428
Fe6 0.00034 -0.00084 0.00423
Fe7 -0.00053 0.00039 0.00443
Fe8 -0.00064 0.00024 0.00347
Fe9 0.00265 -0.00240 -0.01828
Fe10 0.00031 -0.00022 0.00410
Ni1 -0.00107 -0.00101 0.00091
Ni2 -0.00035 0.00017 0.00514
Ni3 0.00077 0.00116 -0.00909
Ni4 0.02500 -0.01630 -0.03628
Ni5 -0.00128 0.00128 0.00268
Ni6 0.00188 -0.00015 0.00338
Ni7 0.00326 0.02299 -0.03269
Ni8 0.00040 0.00008 0.00410
O1 0.00265 -0.00031 0.00396
O2 -0.00309 -0.00318 0.01574
O3 -0.00995 0.00379 -0.00335
O4 0.00724 0.00484 0.01799

F18 moved by 0.01500 -0.00017 0.00003; energy -116546.971785
F1 -0.00065 0.00060 0.00147
F2 0.00037 -0.00051 0.00088
F3 0.00002 0.00078 0.00262
F4 0.00207 0.01015 -0.00439
F5 -0.00003 -0.00011 0.00025
F6 -0.00014 0.00028 0.00026
F7 0.00064 -0.00104 0.00212
F8 0.02592 -0.00059 -0.00877
F9 0.00000 -0.00039 -0.00315
F10 0.00017 -0.00018 0.00040
F11 -0.00040 0.00011 0.00117
F12 0.00278 0.00138 -0.00456
F13 0.00387 0.00736 0.00770
F14 0.00004 0.00007 0.00047
F15 -0.00041 0.00067 0.00147
F16 0.00013 -0.00028 0.00081
F17 -0.00078 0.00031 0.00133
F18 -0.10604 0.00413 -0.06211
F19 -0.00002 -0.00029 0.00014
F20 -0.00027 0.00003 0.00031
F21 -0.00068 -0.00136 0.00095
F22 0.00220 -0.01239 -0.00463
F23 0.00076 -0.00047 0.00160
F24 0.00021 -0.00003 0.00086
F25 -0.00039 0.00009 0.00099
F26 -0.00297 0.00145 0.00297
F27 -0.00406 -0.00161 0.00074
F28 -0.00021 -0.00006 0.00028
Fe1 0.00128 -0.00089 -0.00215
Fe2 0.00027 -0.00019 -0.00133
Fe3 -0.00103 0.00017 -0.00286
Fe4 -0.00360 -0.00082 -0.00236
Fe5 -0.00288 -0.00022 0.00566
Fe6 -0.00035 -0.00029 -0.00084
Fe7 -0.00016 -0.00108 0.00069
Fe8 0.00003 -0.00010 -0.00169
Fe9 0.00019 -0.00175 -0.00252
Fe10 0.03109 -0.01682 0.02878
Ni1 0.01080 0.00183 0.00426
Ni2 0.00233 -0.00007 -0.00005
Ni3 0.00079 0.00078 -0.00338
Ni4 0.00217 -0.00032 -0.00357
Ni5 0.03195 0.01315 0.02289
Ni6 0.00048 0.00014 -0.00179
Ni7 0.00079 0.00242 -0.00185
Ni8 -0.00011 0.00036 -0.00064
O1 0.00280 -0.00921 0.01435
O2 -0.00096 0.00051 0.00207
O3 0.00029 0.00359 0.00037
O4 0.00169 0.00077 0.00379

F18 moved by -0.01500 0.00017 -0.00003; energy -116546.971778
F1 0.00007 0.00019 -0.00045
F2 -0.00033 -0.00005 -0.00108
F3 -0.00122 0.00050 0.00084
F4 -0.00169 -0.01025 0.00515
F5 -0.00104 -0.00022 -0.00220
F6 0.00056 -0.00010 -0.00170
F7 -0.00024 -0.00054 0.00020
F8 -0.02622 0.00110 0.00820
F9 -0.00072 0.00094 0.00148
F10 -0.00051 0.00029 -0.00157
F11 0.00030 -0.00035 -0.00078
F12 -0.00123 -0.00132 0.00742
F13 -0.00366 -0.00782 -0.00870
F14 0.00038 -0.00042 -0.00124
F15 0.00026 0.00020 -0.00041
F16 -0.00052 0.00016 -0.00111
F17 -0.00020 0.00092 0.00034
F18 0.10567 -0.00706 0.06279
F19 -0.00021 0.00054 -0.00171
F20 0.00037 -0.00042 -0.00166
F21 -0.00151 -0.00085 -0.00093
F22 -0.00202 0.01275 0.00434
F23 -0.00151 0.00107 -0.00357
F24 -0.00044 0.00038 -0.00106
F25 0.00032 -0.00034 -0.00095
F26 0.00262 -0.00102 -0.00167
F27 0.00427 0.00138 -0.00150
F28 0.00079 -0.00032 -0.00140
Fe1 0.00174 0.00113 -0.00180
Fe2 -0.00018 0.00012 0.00265
Fe3 -0.00048 -0.00016 0.00102
Fe4 0.00272 -0.00104 -0.00141
Fe5 0.00301 0.00029 -0.00337
Fe6 0.00017 -0.00079 0.00304
Fe7 0.00004 0.00131 0.00195
Fe8 -0.00046 0.00015 0.00229
Fe9 0.00027 -0.00188 0.00102
Fe10 -0.03288 0.01839 -0.02895
Ni1 -0.01095 -0.00242 -0.00784
Ni2 -0.00255 0.00015 0.00447
Ni3 0.00078 0.00093 0.00017
Ni4 -0.00190 -0.00035 -0.00217
Ni5 -0.03002 -0.01124 -0.02181
Ni6 0.00073 -0.00008 0.00184
Ni7 0.00068 -0.00032 -0.00012
Ni8 0.00045 0.00009 0.00301
O1 -0.00272 0.00960 -0.01226
O2 0.00019 0.00067 -0.00091
O3 -0.00220 -0.00419 0.00094
O4 0.00124 0.00034 0.00119

F18 moved by -0.00639 0.01357 0.00006; energy -116546.971808
F1 0.00006 0.00017 -0.00043
F2 -0.00030 -0.00006 -0.00110
F3 -0.00069 0.00128 0.00092
F4 0.00914 0.00604 0.00545
F5 -0.00071 0.00017 -0.00219
F6 0.00042 -0.00015 -0.00167
F7 -0.00023 -0.00052 0.00018
F8 -0.01226 -0.00159 0.00327
F9 -0.00151 0.00039 0.00140
F10 -0.00056 0.00031 -0.00151
F11 0.00030 -0.00046 -0.00077
F12 0.00268 -0.00175 -0.00062
F13 -0.00074 -0.00662 -0.00325
F14 0.00051 -0.00048 -0.00122
F15 0.00026 0.00022 -0.00042
F16 -0.00053 0.00019 -0.00093
F17 -0.00061 0.00043 0.00042
F18 0.05061 -0.08960 0.06028
F19 -0.00043 0.00014 -0.00178
F20 0.00038 -0.00031 -0.00164
F21 -0.00148 -0.00084 -0.00092
F22 -0.00989 0.02494 0.00952
F23 -0.00178 -0.00130 -0.00283
F24 -0.00042 0.00035 -0.00122
F25 0.00045 -0.00030 -0.00096
F26 0.00062 0.00228 0.00659
F27 0.00523 0.00489 -0.00730
F28 0.00057 -0.00023 -0.00144
Fe1 0.00061 -0.00049 -0.00182
Fe2 -0.00018 0.00013 0.00262
Fe3 -0.00048 -0.00015 0.00103
Fe4 0.00045 -0.00046 -0.00107
Fe5 0.00104 -0.00273 -0.00330
Fe6 0.00028 -0.00073 0.00303
Fe7 -0.00184 0.00197 0.00345
Fe8 -0.00046 0.00015 0.00226
Fe9 0.00033 -0.00176 0.00102
Fe10 -0.03017 0.02285 -0.02867
Ni1 -0.00170 0.02810 -0.02192
Ni2 -0.00135 -0.00018 0.00312
Ni3 0.00072 0.00085 0.00017
Ni4 -0.00071 0.00154 -0.00226
Ni5 -0.00318 0.01058 -0.00569
Ni6 0.00068 -0.00006 0.00179
Ni7 0.00160 -0.00171 -0.00060
Ni8 0.00045 0.00000 0.00305
O1 -0.00907 0.00053 -0.01321
O2 -0.00023 0.00088 -0.00066
O3 0.00244 0.00318 0.00095
O4 0.00169 -0.00002 0.00087

F18 moved by 0.00639 -0.01357 -0.00006; energy -116546.971806
F1 -0.00065 0.00060 0.00148
F2 0.00040 -0.00052 0.00085
F3 -0.00045 -0.00004 0.00248
F4 -0.00859 -0.00614 -0.00469
F5 -0.00035 -0.00046 0.00026
F6 -0.00023 0.00022 0.00029
F7 0.00065 -0.00106 0.00211
F8 0.01189 0.00205 -0.00364
F9 0.00058 0.00007 -0.00305
F10 0.00012 -0.00014 0.00043
F11 -0.00041 0.00002 0.00117
F12 -0.00120 0.00191 0.00347
F13 0.00106 0.00655 0.00295
F14 -0.00013 0.00010 0.00041
F15 -0.00043 0.00067 0.00142
F16 0.00011 -0.00024 0.00092
F17 -0.00038 0.00084 0.00127
F18 -0.04702 0.09212 -0.05935
F19 0.00020 0.00006 0.00021
F20 -0.00026 0.00011 0.00033
F21 -0.00069 -0.00138 0.00093
F22 0.00997 -0.02485 -0.01041
F23 0.00077 0.00244 0.00062
F24 0.00022 -0.00007 0.00074
F25 -0.00028 0.00014 0.00096
F26 -0.00086 -0.00181 -0.00524
F27 -0.00495 -0.00501 0.00625
F28 -0.00001 -0.00011 0.00029
Fe1 0.00235 0.00078 -0.00207
Fe2 0.00028 -0.00018 -0.00132
Fe3 -0.00104 0.00018 -0.00281
Fe4 -0.00133 -0.00140 -0.00271
Fe5 -0.00105 0.00262 0.00555
Fe6 -0.00045 -0.00036 -0.00085
Fe7 0.00182 -0.00169 -0.00075
Fe8 0.00002 -0.00010 -0.00168
Fe9 0.00011 -0.00182 -0.00252
Fe10 0.02814 -0.02201 0.02865
Ni1 0.00113 -0.03209 0.02058
Ni2 0.00127 0.00006 0.00119
Ni3 0.00083 0.00087 -0.00335
Ni4 0.00105 -0.00224 -0.00349
Ni5 0.00181 -0.01054 0.00443
Ni6 0.00046 0.00015 -0.00179
Ni7 -0.00016 0.00381 -0.00141
Ni8 -0.00005 0.00043 -0.00061
O1 0.00928 0.00012 0.01531
O2 -0.00045 0.00024 0.00178
O3 -0.00435 -0.00390 0.00038
O4 0.00125 0.00106 0.00406

F18 moved by -0.00019 -0.00154 0.01492; energy -116546.971674
F1 -0.00117 0.00090 0.00285
F2 0.00089 -0.00085 0.00229
F3 -0.00050 0.00047 0.00383
F4 -0.00576 0.00176 -0.00918
F5 0.00010 -0.00057 0.00148
F6 -0.00072 0.00058 0.00169
F7 0.00127 -0.00142 0.00354
F8 0.00737 -0.00146 -0.01041
F9 -0.00255 0.00186 0.00081
F10 0.00068 -0.00050 0.00187
F11 -0.00090 0.00037 0.00261
F12 -0.00300 -0.00193 0.00745
F13 0.00697 0.00855 0.00766
F14 -0.00059 0.00030 0.00183
F15 -0.00090 0.00100 0.00281
F16 0.00060 -0.00057 0.00231
F17 -0.00086 0.00077 0.00226
F18 -0.05962 0.04765 -0.11715
F19 0.00059 -0.00035 0.00154
F20 -0.00079 0.00040 0.00173
F21 -0.00010 -0.00172 0.00233
F22 0.00508 -0.00837 -0.01174
F23 0.00216 -0.00003 -0.00012
F24 0.00068 -0.00036 0.00216
F25 -0.00082 0.00042 0.00241
F26 0.00054 0.00399 0.00562
F27 -0.00509 -0.00919 0.00757
F28 -0.00044 0.00024 0.00164
Fe1 0.00100 0.00055 -0.00368
Fe2 0.00061 -0.00040 -0.00423
Fe3 -0.00146 0.00043 -0.00568
Fe4 -0.00064 -0.00211 -0.00374
Fe5 0.00092 -0.00053 0.01244
Fe6 -0.00082 -0.00004 -0.00383
Fe7 0.00222 -0.00065 -0.00331
Fe8 0.00037 -0.00028 -0.00459
Fe9 0.00015 -0.00184 -0.00521
Fe10 0.02301 -0.01557 0.03519
Ni1 -0.00145 -0.02227 0.03352
Ni2 0.00111 -0.00109 -0.00198
Ni3 0.00099 0.00070 -0.00583
Ni4 0.00048 -0.00066 -0.00670
Ni5 0.01563 0.00780 0.03281
Ni6 0.00027 0.00031 -0.00445
Ni7 0.00173 0.00257 -0.00294
Ni8 -0.00019 0.00049 -0.00332
O1 0.01207 -0.00796 0.01753
O2 -0.00054 0.00016 0.00342
O3 -0.00018 -0.00243 -0.00253
O4 0.00162 0.00095 0.00544

F18 moved by 0.00019 0.00154 -0.01492; energy -116546.971666
F1 0.00057 -0.00011 -0.00183
F2 -0.00085 0.00029 -0.00253
F3 -0.00068 0.00079 -0.00038
F4 0.00617 -0.00190 0.00994
F5 -0.00115 0.00025 -0.00342
F6 0.00104 -0.00044 -0.00311
F7 -0.00085 -0.00017 -0.00125
F8 -0.00776 0.00195 0.01002
F9 0.00182 -0.00137 -0.00248
F10 -0.00104 0.00064 -0.00298
F11 0.00080 -0.00070 -0.00221
F12 0.00437 0.00195 -0.00441
F13 -0.00691 -0.00905 -0.00849
F14 0.00098 -0.00066 -0.00261
F15 0.00075 -0.00012 -0.00178
F16 -0.00098 0.00047 -0.00248
F17 -0.00012 0.00048 -0.00056
F18 0.06154 -0.04721 0.11775
F19 -0.00081 0.00058 -0.00312
F20 0.00090 -0.00072 -0.00307
F21 -0.00208 -0.00050 -0.00232
F22 -0.00497 0.00870 0.01126
F23 -0.00290 0.00084 -0.00182
F24 -0.00091 0.00069 -0.00250
F25 0.00085 -0.00064 -0.00238
F26 -0.00080 -0.00342 -0.00419
F27 0.00540 0.00932 -0.00871
F28 0.00101 -0.00060 -0.00278
Fe1 0.00197 -0.00031 -0.00023
Fe2 -0.00051 0.00034 0.00555
Fe3 -0.00005 -0.00041 0.00387
Fe4 -0.00023 0.00022 -0.00002
Fe5 -0.00080 0.00045 -0.01036
Fe6 0.00065 -0.00104 0.00603
Fe7 -0.00236 0.00090 0.00597
Fe8 -0.00081 0.00034 0.00518
Fe9 0.00031 -0.00177 0.00372
Fe10 -0.02521 0.01689 -0.03450
Ni1 0.00123 0.01970 -0.03616
Ni2 -0.00131 0.00114 0.00636
Ni3 0.00058 0.00102 0.00264
Ni4 -0.00016 -0.00004 0.00093
Ni5 -0.01577 -0.00714 -0.03351
Ni6 0.00091 -0.00024 0.00449
Ni7 -0.00026 -0.00045 0.00096
Ni8 0.00056 -0.00005 0.00573
O1 -0.01156 0.00824 -0.01516
O2 -0.00019 0.00100 -0.00228
O3 -0.00170 0.00174 0.00373
O4 0.00131 0.00016 -0.00049

F19 moved by 0.01500 -0.00017 0.00003; energy -116546.971791
F1 -0.00061 0.00056 0.00137
F2 0.00008 -0.00059 0.00069
F3 -0.00068 0.00070 0.00231
F4 0.00061 -0.00012 0.00106
F5 0.00167 0.00962 -0.00492
F6 0.00343 0.00678 0.00621
F7 0.00058 -0.00102 0.00203
F8 -0.00001 0.00059 0.00051
F9 0.00407 -0.00818 0.00833
F10 0.00170 -0.00165 0.00201
F11 -0.00018 0.00013 0.00097
F12 0.00064 0.00010 0.00203
F13 0.00281 0.00255 -0.00698
F14 0.02733 -0.00147 -0.00983
F15 -0.00036 0.00064 0.00138
F16 0.00027 0.00003 0.00098
F17 -0.00058 0.00067 0.00141
F18 0.00053 -0.00007 0.00094
F19 -0.10461 0.00459 -0.05966
F20 -0.00370 -0.00196 0.00022
F21 -0.00073 -0.00133 0.00086
F22 -0.00049 -0.00005 0.00103
F23 0.00057 0.00238 -0.00105
F24 0.00020 -0.00044 -0.00259
F25 -0.00039 -0.00003 0.00076
F26 -0.00025 0.00030 0.00128
F27 -0.00406 0.00352 0.00487
F28 0.00298 -0.01290 -0.00477
Fe1 0.00166 0.00005 -0.00300
Fe2 -0.00030 -0.00135 0.00022
Fe3 -0.00099 0.00023 -0.00267
Fe4 -0.00036 -0.00096 -0.00296
Fe5 -0.00314 -0.00014 -0.00101
Fe6 0.03165 -0.02027 0.03190
Fe7 0.02812 0.01525 0.02397
Fe8 0.00221 -0.00004 -0.00174
Fe9 0.00021 -0.00183 -0.00242
Fe10 0.00035 0.00197 0.00131
Ni1 0.00011 -0.00045 -0.00321
Ni2 0.01075 0.00129 0.00640
Ni3 0.00083 0.00082 -0.00313
Ni4 0.00013 -0.00032 -0.00384
Ni5 -0.00050 0.00002 -0.00216
Ni6 0.00035 0.00015 -0.00158
Ni7 0.00072 0.00106 -0.00200
Ni8 -0.00305 0.00033 0.00533
O1 0.00019 0.00022 0.00209
O2 -0.00031 0.00056 0.00165
O3 -0.00095 -0.00040 0.00182
O4 0.00148 0.00051 0.00362

F19 moved by -0.01500 0.00017 -0.00003; energy -116546.971798
F1 0.00004 0.00022 -0.00034
F2 -0.00004 0.00004 -0.00091
F3 -0.00053 0.00059 0.00116
F4 -0.00025 -0.00003 -0.00031
F5 -0.00268 -0.00991 0.00302
F6 -0.00302 -0.00667 -0.00776
F7 -0.00018 -0.00056 0.00029
F8 -0.00036 -0.00006 -0.00103
F9 -0.00483 0.00858 -0.00979
F10 -0.00206 0.00178 -0.00321
F11 0.00009 -0.00039 -0.00058
F12 0.00087 -0.00002 0.00081
F13 -0.00257 -0.00302 0.00613
F14 -0.02691 0.00106 0.00894
F15 0.00021 0.00022 -0.00032
F16 -0.00066 -0.00015 -0.00124
F17 -0.00040 0.00057 0.00028
F18 0.00034 0.00053 -0.00042
F19 0.10352 -0.00776 0.05876
F20 0.00377 0.00154 -0.00150
F21 -0.00146 -0.00088 -0.00083
F22 0.00072 0.00037 -0.00139
F23 -0.00126 -0.00177 -0.00083
F24 -0.00045 0.00077 0.00233
F25 0.00034 -0.00023 -0.00072
F26 -0.00004 0.00016 0.00004
F27 0.00427 -0.00371 -0.00570
F28 -0.00245 0.01256 0.00371
Fe1 0.00137 0.00020 -0.00094
Fe2 0.00042 0.00128 0.00110
Fe3 -0.00052 -0.00020 0.00083
Fe4 -0.00053 -0.00092 -0.00079
Fe5 0.00322 0.00010 0.00327
Fe6 -0.03346 0.02089 -0.03203
Fe7 -0.02585 -0.01347 -0.01960
Fe8 -0.00265 0.00008 0.00234
Fe9 0.00025 -0.00180 0.00092
Fe10 -0.00039 -0.00190 0.00081
Ni1 -0.00034 -0.00031 -0.00024
Ni2 -0.01089 -0.00085 -0.00219
Ni3 0.00075 0.00089 -0.00008
Ni4 0.00016 -0.00036 -0.00192
Ni5 -0.00061 0.00019 0.00110
Ni6 0.00084 -0.00009 0.00163
Ni7 0.00076 0.00104 0.00002
Ni8 0.00343 0.00024 -0.00291
O1 -0.00002 0.00031 -0.00015
O2 -0.00045 0.00061 -0.00050
O3 -0.00096 -0.00028 -0.00056
O4 0.00146 0.00059 0.00136

F19 moved by -0.00639 0.01357 0.00006; energy -116546.971683
F1 0.00004 0.00022 -0.00038
F2 -0.00029 -0.00032 -0.00095
F3 -0.00053 0.00059 0.00113
F4 -0.00007 0.00041 -0.00033
F5 0.00782 0.00626 0.00289
F6 0.00006 -0.00498 -0.00207
F7 -0.00020 -0.00056 0.00025
F8 0.00006 -0.00026 -0.00145
F9 -0.01046 0.00055 -0.01004
F10 -0.00243 0.00094 -0.00313
F11 0.00021 -0.00042 -0.00058
F12 0.00087 -0.00001 0.00078
F13 0.00486 -0.00336 -0.00479
F14 -0.01256 -0.00277 0.00457
F15 0.00023 0.00021 -0.00035
F16 -0.00033 0.00037 -0.00129
F17 -0.00040 0.00057 0.00026
F18 0.00002 0.00022 -0.00045
F19 0.04968 -0.10843 0.06846
F20 0.00529 0.00585 -0.00681
F21 -0.00147 -0.00087 -0.00087
F22 0.00036 0.00046 -0.00092
F23 0.00112 0.00302 -0.00124
F24 -0.00079 0.00010 0.00227
F25 0.00029 -0.00017 -0.00077
F26 -0.00002 0.00015 0.00001
F27 0.00028 0.00318 0.00557
F28 -0.01104 0.02385 0.00844
Fe1 0.00136 0.00020 -0.00091
Fe2 -0.00102 0.00203 0.00274
Fe3 -0.00044 -0.00012 0.00090
Fe4 -0.00053 -0.00091 -0.00074
Fe5 0.00120 -0.00317 0.00325
Fe6 -0.03453 0.02657 -0.03563
Fe7 0.00279 0.00723 -0.00439
Fe8 -0.00141 -0.00066 0.00080
Fe9 0.00026 -0.00180 0.00099
Fe10 0.00175 0.00119 0.00083
Ni1 -0.00020 -0.00040 -0.00007
Ni2 -0.00270 0.04385 -0.02319
Ni3 0.00075 0.00089 -0.00003
Ni4 0.00016 -0.00036 -0.00188
Ni5 -0.00073 0.00026 0.00101
Ni6 0.00080 -0.00017 0.00169
Ni7 0.00076 0.00104 0.00005
Ni8 0.00113 -0.00165 -0.00359
O1 0.00000 0.00033 -0.00019
O2 -0.00046 0.00061 -0.00054
O3 -0.00097 -0.00030 -0.00061
O4 0.00146 0.00060 0.00132

F19 moved by 0.00639 -0.01357 -0.00006; energy -116546.971670
F1 -0.00061 0.00057 0.00140
F2 0.00033 -0.00024 0.00074
F3 -0.00068 0.00070 0.00234
F4 0.00041 -0.00056 0.00109
F5 -0.00897 -0.00667 -0.00482
F6 0.00038 0.00521 0.00071
F7 0.00060 -0.00102 0.00207
F8 -0.00042 0.00078 0.00094
F9 0.00992 0.00009 0.00860
F10 0.00206 -0.00078 0.00192
F11 -0.00030 0.00017 0.00097
F12 0.00065 0.00010 0.00205
F13 -0.00468 0.00304 0.00382
F14 0.01289 0.00240 -0.00525
F15 -0.00038 0.00065 0.00141
F16 -0.00005 -0.00048 0.00101
F17 -0.00058 0.00067 0.00143
F18 0.00084 0.00025 0.00097
F19 -0.04710 0.11186 -0.06993
F20 -0.00510 -0.00620 0.00535
F21 -0.00072 -0.00135 0.00089
F22 -0.00012 -0.00016 0.00058
F23 -0.00189 -0.00255 -0.00061
F24 0.00056 0.00026 -0.00251
F25 -0.00035 -0.00008 0.00081
F26 -0.00026 0.00030 0.00131
F27 0.00003 -0.00339 -0.00638
F28 0.01168 -0.02425 -0.00965
Fe1 0.00166 0.00005 -0.00304
Fe2 0.00112 -0.00207 -0.00141
Fe3 -0.00107 0.00014 -0.00274
Fe4 -0.00035 -0.00096 -0.00302
Fe5 -0.00111 0.00313 -0.00099
Fe6 0.03193 -0.02637 0.03512
Fe7 -0.00316 -0.00721 0.00684
Fe8 0.00100 0.00068 -0.00021
Fe9 0.00021 -0.00183 -0.00249
Fe10 -0.00179 -0.00112 0.00129
Ni1 -0.00003 -0.00036 -0.00339
Ni2 0.00223 -0.04802 0.03026
Ni3 0.00083 0.00082 -0.00318
Ni4 0.00013 -0.00032 -0.00388
Ni5 -0.00038 -0.00005 -0.00207
Ni6 0.00040 0.00023 -0.00164
Ni7 0.00072 0.00106 -0.00202
Ni8 -0.00089 0.00203 0.00599
O1 0.00018 0.00020 0.00213
O2 -0.00031 0.00056 0.00169
O3 -0.00094 -0.00038 0.00186
O4 0.00148 0.00051 0.00366

F19 moved by -0.00019 -0.00154 0.01492; energy -116546.971679
F1 -0.00116 0.00091 0.00289
F2 0.00072 -0.00074 0.00230
F3 -0.00079 0.00078 0.00334
F4 0.00142 -0.00095 0.00287
F5 -0.00523 0.00116 -0.00987
F6 0.00635 0.00838 0.00661
F7 0.00128 -0.00144 0.00362
F8 -0.00098 0.00124 0.00217
F9 0.00976 -0.00496 0.00761
F10 0.00261 -0.00162 0.00048
F11 -0.00082 0.00034 0.00251
F12 0.00044 0.00022 0.00315
F13 -0.00761 -0.00328 0.00922
F14 0.00953 -0.00078 -0.01041
F15 -0.00092 0.00100 0.00289
F16 0.00047 -0.00049 0.00245
F17 -0.00074 0.00075 0.00242
F18 0.00139 -0.00039 0.00256
F19 -0.05650 0.06167 -0.11385
F20 -0.00524 -0.00909 0.00590
F21 -0.00009 -0.00173 0.00239
F22 -0.00111 0.00037 0.00199
F23 -0.00063 -0.00047 -0.00529
F24 -0.00252 0.00169 0.00154
F25 -0.00080 0.00037 0.00232
F26 -0.00047 0.00042 0.00243
F27 -0.00055 0.00595 0.00573
F28 0.00604 -0.00874 -0.01154
Fe1 0.00189 -0.00009 -0.00484
Fe2 0.00181 -0.00082 -0.00397
Fe3 -0.00154 0.00049 -0.00588
Fe4 -0.00021 -0.00102 -0.00493
Fe5 -0.00029 0.00090 -0.00305
Fe6 0.02716 -0.02097 0.04075
Fe7 0.01357 0.00567 0.02658
Fe8 0.00131 -0.00126 -0.00440
Fe9 0.00014 -0.00184 -0.00541
Fe10 0.00127 -0.00130 -0.00278
Ni1 -0.00006 -0.00039 -0.00598
Ni2 -0.00173 -0.03214 0.04075
Ni3 0.00090 0.00077 -0.00585
Ni4 0.00011 -0.00028 -0.00557
Ni5 -0.00041 0.00007 -0.00489
Ni6 0.00022 0.00033 -0.00453
Ni7 0.00068 0.00108 -0.00378
Ni8 0.00045 -0.00026 0.01210
O1 0.00038 0.00008 0.00408
O2 -0.00016 0.00052 0.00357
O3 -0.00084 -0.00050 0.00397
O4 0.00152 0.00044 0.00563

F19 moved by 0.00019 0.00154 -0.01492; energy -116546.971700
F1 0.00059 -0.00012 -0.00187
F2 -0.00067 0.00018 -0.00250
F3 -0.00038 0.00048 0.00008
F4 -0.00106 0.00078 -0.00212
F5 0.00421 -0.00149 0.00796
F6 -0.00613 -0.00835 -0.00820
F7 -0.00089 -0.00014 -0.00129
F8 0.00060 -0.00070 -0.00272
F9 -0.01019 0.00538 -0.00900
F10 -0.00296 0.00175 -0.00165
F11 0.00073 -0.00060 -0.00211
F12 0.00107 -0.00013 -0.00030
F13 0.00757 0.00273 -0.00990
F14 -0.00915 0.00045 0.00974
F15 0.00077 -0.00013 -0.00184
F16 -0.00086 0.00037 -0.00274
F17 -0.00024 0.00048 -0.00074
F18 -0.00051 0.00089 -0.00206
F19 0.05811 -0.06098 0.11275
F20 0.00541 0.00898 -0.00743
F21 -0.00211 -0.00047 -0.00236
F22 0.00134 -0.00005 -0.00233
F23 -0.00012 0.00097 0.00329
F24 0.00237 -0.00139 -0.00179
F25 0.00074 -0.00063 -0.00228
F26 0.00019 0.00003 -0.00110
F27 0.00083 -0.00602 -0.00645
F28 -0.00551 0.00845 0.01048
Fe1 0.00109 0.00033 0.00095
Fe2 -0.00174 0.00077 0.00530
Fe3 0.00002 -0.00047 0.00404
Fe4 -0.00068 -0.00087 0.00116
Fe5 0.00040 -0.00094 0.00531
Fe6 -0.02980 0.02158 -0.04021
Fe7 -0.01315 -0.00520 -0.02387
Fe8 -0.00175 0.00132 0.00500
Fe9 0.00026 -0.00176 0.00392
Fe10 -0.00125 0.00133 0.00492
Ni1 -0.00017 -0.00038 0.00254
Ni2 0.00154 0.02994 -0.03541
Ni3 0.00067 0.00095 0.00264
Ni4 0.00018 -0.00040 -0.00019
Ni5 -0.00069 0.00015 0.00384
Ni6 0.00098 -0.00027 0.00458
Ni7 0.00079 0.00102 0.00179
Ni8 -0.00009 0.00067 -0.00988
O1 -0.00019 0.00044 -0.00215
O2 -0.00058 0.00065 -0.00244
O3 -0.00102 -0.00018 -0.00269
O4 0.00145 0.00066 -0.00067

F20 moved by 0.01500 -0.00017 0.00003; energy -116546.971838
F1 0.00019 0.00044 -0.00059
F2 -0.00357 -0.00162 -0.00118
F3 -0.00054 0.00059 0.00116
F4 -0.00016 0.00015 -0.00045
F5 0.00261 0.00275 0.00576
F6 0.00206 0.00968 0.00372
F7 -0.00002 -0.00054 0.00036
F8 0.00010 0.00007 -0.00113
F9 -0.00096 0.00016 -0.00205
F10 0.02685 -0.00149 0.00947
F11 0.00100 -0.00088 -0.00229
F12 0.00087 -0.00002 0.00081
F13 0.00060 -0.00019 -0.00115
F14 0.00110 0.00191 -0.00028
F15 0.00001 0.00007 -0.00027
F16 0.00293 0.00681 -0.00764
F17 -0.00040 0.00057 0.00029
F18 0.00012 0.00045 -0.00058
F19 -0.00376 0.00408 -0.00567
F20 -0.09846 0.00292 0.05506
F21 -0.00160 -0.00091 -0.00075
F22 0.00042 -0.00002 -0.00104
F23 -0.00004 0.00068 -0.00174
F24 0.00227 -0.01269 0.00452
F25 0.00028 -0.00050 0.00167
F26 -0.00003 0.00016 0.00004
F27 0.00017 -0.00037 -0.00108
F28 0.00533 -0.00878 -0.00995
Fe1 0.00136 0.00019 -0.00094
Fe2 0.02777 -0.01697 -0.02761
Fe3 -0.00092 -0.00100 -0.00037
Fe4 -0.00052 -0.00092 -0.00080
Fe5 0.00041 -0.00020 0.00283
Fe6 0.02625 0.01308 -0.02015
Fe7 0.00021 0.00218 0.00099
Fe8 -0.00347 -0.00039 -0.00389
Fe9 0.00013 -0.00178 0.00089
Fe10 0.00016 -0.00016 0.00288
Ni1 -0.00018 -0.00036 -0.00019
Ni2 -0.00378 -0.00048 0.00420
Ni3 0.00076 0.00093 -0.00014
Ni4 0.00016 -0.00036 -0.00193
Ni5 -0.00062 0.00014 0.00103
Ni6 0.00277 -0.00011 0.00198
Ni7 0.00076 0.00104 0.00000
Ni8 0.01137 0.00050 -0.00395
O1 -0.00002 0.00033 -0.00014
O2 -0.00044 0.00060 -0.00048
O3 -0.00098 -0.00028 -0.00055
O4 0.00145 0.00057 0.00136

F20 moved by -0.01500 0.00017 -0.00003; energy -116546.971830
F1 -0.00076 0.00035 0.00161
F2 0.00365 0.00111 0.00101
F3 -0.00067 0.00069 0.00231
F4 0.00051 -0.00030 0.00121
F5 -0.00375 -0.00302 -0.00767
F6 -0.00172 -0.00953 -0.00511
F7 0.00043 -0.00104 0.00196
F8 -0.00047 0.00045 0.00062
F9 0.00023 0.00041 0.00040
F10 -0.02719 0.00165 -0.01079
F11 -0.00102 0.00056 0.00264
F12 0.00065 0.00011 0.00203
F13 -0.00043 -0.00022 0.00026
F14 -0.00069 -0.00234 -0.00045
F15 -0.00016 0.00080 0.00133
F16 -0.00337 -0.00691 0.00731
F17 -0.00058 0.00066 0.00140
F18 0.00075 0.00002 0.00110
F19 0.00356 -0.00383 0.00410
F20 0.09978 -0.00012 -0.05607
F21 -0.00059 -0.00130 0.00077
F22 -0.00018 0.00033 0.00069
F23 -0.00066 -0.00014 -0.00018
F24 -0.00245 0.01301 -0.00472
F25 -0.00033 0.00026 -0.00164
F26 -0.00026 0.00030 0.00129
F27 0.00008 0.00018 0.00025
F28 -0.00475 0.00858 0.00903
Fe1 0.00166 0.00005 -0.00301
Fe2 -0.02637 0.01559 0.02691
Fe3 -0.00065 0.00102 -0.00148
Fe4 -0.00036 -0.00096 -0.00296
Fe5 -0.00031 0.00015 -0.00056
Fe6 -0.02893 -0.01575 0.02409
Fe7 -0.00035 -0.00197 0.00164
Fe8 0.00303 0.00032 0.00452
Fe9 0.00034 -0.00186 -0.00239
Fe10 -0.00018 0.00022 -0.00076
Ni1 -0.00005 -0.00041 -0.00326
Ni2 0.00359 0.00058 0.00023
Ni3 0.00082 0.00078 -0.00307
Ni4 0.00013 -0.00032 -0.00384
Ni5 -0.00049 0.00007 -0.00209
Ni6 -0.00157 0.00020 -0.00195
Ni7 0.00072 0.00106 -0.00198
Ni8 -0.01107 -0.00037 0.00614
O1 0.00020 0.00020 0.00209
O2 -0.00033 0.00057 0.00163
O3 -0.00093 -0.00040 0.00181
O4 0.00149 0.00054 0.00362

F20 moved by -0.00639 0.01357 0.00006; energy -116546.971739
F1 -0.00050 0.00065 0.00165
F2 0.00501 0.00440 0.00586
F3 -0.00067 0.00069 0.00231
F4 0.00059 -0.00026 0.00122
F5 0.00421 -0.00318 0.00304
F6 0.00907 0.00650 -0.00506
F7 0.00059 -0.00108 0.00192
F8 -0.00046 0.00041 0.00065
F9 -0.00024 0.00058 -0.00005
F10 -0.01255 -0.00158 -0.00546
F11 -0.00108 -0.00157 0.00191
F12 0.00064 0.00011 0.00205
F13 -0.00009 0.00022 0.00039
F14 0.00167 0.00262 -0.00008
F15 -0.00036 0.00050 0.00140
F16 -0.00100 -0.00682 0.00286
F17 -0.00058 0.00068 0.00141
F18 0.00079 -0.00008 0.00110
F19 -0.00008 0.00370 -0.00633
F20 0.04166 -0.10381 -0.06572
F21 -0.00074 -0.00123 0.00081
F22 -0.00020 0.00037 0.00058
F23 -0.00016 -0.00023 0.00033
F24 -0.01057 0.02563 -0.01055
F25 -0.00070 -0.00009 -0.00155
F26 -0.00026 0.00030 0.00130
F27 -0.00020 -0.00016 0.00025
F28 -0.01048 -0.00021 0.00885
Fe1 0.00165 0.00005 -0.00302
Fe2 -0.02624 0.02231 0.02991
Fe3 -0.00234 0.00157 -0.00279
Fe4 -0.00036 -0.00096 -0.00298
Fe5 -0.00018 0.00007 -0.00072
Fe6 0.00275 0.00720 0.00728
Fe7 0.00180 0.00124 0.00160
Fe8 0.00035 -0.00162 0.00528
Fe9 0.00032 -0.00191 -0.00244
Fe10 -0.00033 0.00031 -0.00066
Ni1 -0.00007 -0.00039 -0.00326
Ni2 0.00099 -0.00323 0.00020
Ni3 0.00088 0.00082 -0.00308
Ni4 0.00014 -0.00032 -0.00385
Ni5 -0.00050 0.00008 -0.00212
Ni6 -0.00063 0.00000 -0.00084
Ni7 0.00072 0.00106 -0.00199
Ni8 -0.00271 0.04586 0.02918
O1 0.00018 0.00020 0.00209
O2 -0.00031 0.00054 0.00166
O3 -0.00092 -0.00039 0.00184
O4 0.00146 0.00053 0.00362

F20 moved by 0.00639 -0.01357 -0.00006; energy -116546.971753
F1 -0.00010 0.00011 -0.00061
F2 -0.00505 -0.00499 -0.00624
F3 -0.00052 0.00058 0.00113
F4 -0.00008 0.00017 -0.00046
F5 -0.00527 0.00277 -0.00503
F6 -0.00870 -0.00632 0.00366
F7 -0.00016 -0.00049 0.00035
F8 0.00015 0.00008 -0.00112
F9 -0.00065 -0.00009 -0.00160
F10 0.01228 0.00177 0.00445
F11 0.00119 0.00093 -0.00171
F12 0.00085 -0.00001 0.00082
F13 0.00030 -0.00065 -0.00105
F14 -0.00121 -0.00292 -0.00065
F15 0.00020 0.00041 -0.00036
F16 0.00052 0.00644 -0.00275
F17 -0.00040 0.00058 0.00028
F18 0.00009 0.00038 -0.00058
F19 -0.00021 -0.00347 0.00476
F20 -0.04399 0.10028 0.06425
F21 -0.00144 -0.00100 -0.00082
F22 0.00038 -0.00004 -0.00115
F23 -0.00057 0.00096 -0.00224
F24 0.01036 -0.02512 0.00994
F25 0.00077 -0.00011 0.00157
F26 -0.00003 0.00016 0.00003
F27 0.00043 -0.00002 -0.00111
F28 0.01085 -0.00022 -0.00977
Fe1 0.00133 0.00019 -0.00091
Fe2 0.02825 -0.02327 -0.03088
Fe3 0.00075 -0.00162 0.00102
Fe4 -0.00051 -0.00091 -0.00080
Fe5 0.00027 -0.00011 0.00296
Fe6 -0.00264 -0.00806 -0.00529
Fe7 -0.00194 -0.00103 0.00106
Fe8 -0.00067 0.00175 -0.00469
Fe9 0.00018 -0.00169 0.00094
Fe10 0.00031 -0.00025 0.00276
Ni1 -0.00019 -0.00034 -0.00015
Ni2 -0.00115 0.00330 0.00418
Ni3 0.00069 0.00088 -0.00011
Ni4 0.00018 -0.00037 -0.00191
Ni5 -0.00063 0.00014 0.00105
Ni6 0.00173 0.00022 0.00082
Ni7 0.00075 0.00104 0.00002
Ni8 0.00329 -0.04124 -0.02412
O1 -0.00004 0.00032 -0.00016
O2 -0.00042 0.00061 -0.00052
O3 -0.00096 -0.00026 -0.00057
O4 0.00145 0.00059 0.00134

F20 moved by -0.00019 -0.00154 0.01492; energy -116546.971827
F1 -0.00103 0.00072 0.00295
F2 0.00495 0.00715 0.00617
F3 -0.00077 0.00077 0.00328
F4 0.00115 -0.00072 0.00266
F5 0.00595 0.00336 0.00649
F6 0.00327 -0.00385 -0.00975
F7 0.00112 -0.00132 0.00344
F8 -0.00105 0.00079 0.00207
F9 0.00090 -0.00004 0.00157
F10 -0.01001 0.00159 -0.01082
F11 -0.00236 0.00081 0.00119
F12 0.00044 0.00021 0.00310
F13 -0.00098 0.00039 0.00209
F14 0.00009 -0.00023 -0.00479
F15 -0.00071 0.00095 0.00278
F16 -0.00696 -0.00845 0.00863
F17 -0.00073 0.00074 0.00237
F18 0.00140 -0.00037 0.00255
F19 0.00088 -0.00697 0.00625
F20 0.05588 -0.03339 -0.10248
F21 -0.00016 -0.00166 0.00224
F22 -0.00071 0.00071 0.00214
F23 0.00038 -0.00076 0.00148
F24 -0.00318 0.00544 -0.01021
F25 0.00157 -0.00120 0.00120
F26 -0.00045 0.00042 0.00238
F27 -0.00065 0.00045 0.00198
F28 -0.00882 0.00615 0.00686
Fe1 0.00188 -0.00008 -0.00475
Fe2 -0.02020 0.01411 0.03413
Fe3 -0.00255 0.00059 -0.00515
Fe4 -0.00022 -0.00102 -0.00485
Fe5 -0.00043 0.00029 -0.00358
Fe6 -0.01754 -0.00902 0.02764
Fe7 -0.00160 0.00093 -0.00253
Fe8 -0.00069 0.00121 0.01090
Fe9 0.00016 -0.00185 -0.00530
Fe10 -0.00048 0.00038 -0.00373
Ni1 0.00003 -0.00044 -0.00591
Ni2 0.00032 0.00013 -0.00165
Ni3 0.00093 0.00073 -0.00578
Ni4 0.00011 -0.00028 -0.00550
Ni5 -0.00039 0.00004 -0.00477
Ni6 -0.00081 0.00130 -0.00439
Ni7 0.00068 0.00108 -0.00371
Ni8 0.00050 0.01968 0.03420
O1 0.00039 0.00009 0.00401
O2 -0.00016 0.00052 0.00349
O3 -0.00086 -0.00050 0.00389
O4 0.00153 0.00045 0.00553

F20 moved by 0.00019 0.00154 -0.01492; energy -116546.971843
F1 0.00046 0.00007 -0.00192
F2 -0.00496 -0.00790 -0.00653
F3 -0.00041 0.00050 0.00016
F4 -0.00076 0.00055 -0.00192
F5 -0.00687 -0.00356 -0.00828
F6 -0.00296 0.00401 0.00835
F7 -0.00073 -0.00026 -0.00110
F8 0.00067 -0.00025 -0.00262
F9 -0.00165 0.00062 -0.00321
F10 0.00968 -0.00150 0.00974
F11 0.00228 -0.00111 -0.00078
F12 0.00106 -0.00012 -0.00025
F13 0.00114 -0.00081 -0.00295
F14 0.00036 -0.00012 0.00393
F15 0.00056 -0.00008 -0.00172
F16 0.00678 0.00849 -0.00910
F17 -0.00025 0.00049 -0.00069
F18 -0.00051 0.00084 -0.00204
F19 -0.00110 0.00703 -0.00766
F20 -0.05645 0.03380 0.10180
F21 -0.00203 -0.00054 -0.00221
F22 0.00095 -0.00038 -0.00252
F23 -0.00110 0.00130 -0.00339
F24 0.00301 -0.00513 0.01001
F25 -0.00166 0.00098 -0.00118
F26 0.00017 0.00004 -0.00105
F27 0.00091 -0.00065 -0.00279
F28 0.00914 -0.00633 -0.00779
Fe1 0.00112 0.00032 0.00083
Fe2 0.02203 -0.01545 -0.03405
Fe3 0.00104 -0.00057 0.00330
Fe4 -0.00066 -0.00088 0.00108
Fe5 0.00054 -0.00034 0.00584
Fe6 0.01632 0.00753 -0.02521
Fe7 0.00140 -0.00070 0.00518
Fe8 0.00024 -0.00115 -0.01046
Fe9 0.00025 -0.00177 0.00381
Fe10 0.00047 -0.00034 0.00585
Ni1 -0.00027 -0.00032 0.00247
Ni2 -0.00053 -0.00001 0.00607
Ni3 0.00064 0.00098 0.00257
Ni4 0.00019 -0.00040 -0.00026
Ni5 -0.00072 0.00018 0.00372
Ni6 0.00201 -0.00124 0.00443
Ni7 0.00079 0.00102 0.00172
Ni8 -0.00019 -0.01834 -0.03155
O1 -0.00021 0.00043 -0.00207
O2 -0.00057 0.00064 -0.00235
O3 -0.00103 -0.00017 -0.00261
O4 0.00145 0.00066 -0.00058

F21 moved by 0.01500 -0.00017 0.00003; energy -116546.971793
F1 0.02595 0.00036 -0.00667
F2 0.00021 -0.00073 -0.00228
F3 0.00160 0.00165 -0.00441
F4 0.00056 -0.00036 0.00137
F5 -0.00019 -0.00038 0.00001
F6 -0.00004 0.00038 0.00023
F7 0.00279 0.01255 -0.00541
F8 -0.00056 0.00048 0.00079
F9 0.00001 0.00004 0.00020
F10 0.00042 0.00001 0.00064
F11 0.00343 0.00644 0.00801
F12 0.00133 0.00001 0.00234
F13 -0.00027 0.00001 0.00056
F14 -0.00016 0.00006 0.00064
F15 0.00186 -0.01133 -0.00343
F16 0.00155 -0.00235 0.00262
F17 -0.00287 0.00160 0.00278
F18 0.00085 -0.00001 0.00125
F19 0.00025 -0.00012 0.00022
F20 -0.00046 -0.00004 0.00029
F21 -0.10314 -0.00114 -0.05708
F22 -0.00022 0.00039 0.00084
F23 0.00003 0.00002 0.00006
F24 -0.00009 -0.00019 0.00083
F25 -0.00509 -0.00143 0.00039
F26 -0.00058 0.00003 0.00126
F27 -0.00026 0.00014 0.00062
F28 -0.00006 0.00003 0.00043
Fe1 -0.00186 -0.00168 -0.00070
Fe2 0.00233 -0.00031 -0.00165
Fe3 -0.00250 -0.00076 0.00389
Fe4 -0.00105 -0.00119 -0.00128
Fe5 -0.00018 0.00011 -0.00094
Fe6 -0.00049 -0.00032 -0.00094
Fe7 0.00022 -0.00007 -0.00075
Fe8 -0.00038 -0.00115 -0.00040
Fe9 0.03408 0.01872 0.02037
Fe10 -0.00022 0.00020 -0.00101
Ni1 -0.00008 -0.00050 -0.00363
Ni2 0.00005 -0.00003 0.00027
Ni3 0.01252 0.00151 0.00606
Ni4 0.00128 0.00225 -0.00339
Ni5 -0.00046 0.00017 -0.00228
Ni6 0.02884 -0.01068 0.02086
Ni7 0.00318 0.00055 -0.00226
Ni8 0.00004 0.00036 -0.00078
O1 -0.00085 -0.00021 0.00258
O2 0.00052 -0.01330 0.01728
O3 -0.00040 0.00025 0.00204
O4 -0.00144 0.00000 -0.00041

F21 moved by -0.01500 0.00017 -0.00003; energy -116546.971822
F1 -0.02641 0.00045 0.00779
F2 -0.00015 0.00018 0.00210
F3 -0.00285 -0.00033 0.00788
F4 -0.00022 0.00020 -0.00060
F5 -0.00088 0.00005 -0.00195
F6 0.00045 -0.00019 -0.00166
F7 -0.00243 -0.01409 0.00768
F8 0.00019 0.00005 -0.00130
F9 -0.00072 0.00052 -0.00185
F10 -0.00074 0.00010 -0.00181
F11 -0.00355 -0.00660 -0.00749
F12 0.00020 0.00007 0.00050
F13 0.00043 -0.00042 -0.00147
F14 0.00058 -0.00041 -0.00139
F15 -0.00197 0.01213 0.00443
F16 -0.00194 0.00218 -0.00286
F17 0.00189 -0.00034 -0.00107
F18 0.00002 0.00049 -0.00072
F19 -0.00048 0.00038 -0.00179
F20 0.00055 -0.00034 -0.00163
F21 0.10161 0.00213 0.05710
F22 0.00046 -0.00008 -0.00115
F23 -0.00071 0.00051 -0.00198
F24 -0.00014 0.00053 -0.00103
F25 0.00500 0.00123 -0.00042
F26 0.00030 0.00043 0.00006
F27 0.00050 -0.00033 -0.00145
F28 0.00062 -0.00040 -0.00155
Fe1 0.00489 0.00187 -0.00328
Fe2 -0.00223 0.00025 0.00297
Fe3 0.00097 0.00065 -0.00577
Fe4 0.00014 -0.00068 -0.00246
Fe5 0.00028 -0.00017 0.00319
Fe6 0.00030 -0.00075 0.00312
Fe7 -0.00038 0.00030 0.00338
Fe8 -0.00007 0.00121 0.00099
Fe9 -0.03614 -0.02396 -0.02383
Fe10 0.00021 -0.00014 0.00311
Ni1 -0.00015 -0.00026 0.00016
Ni2 -0.00026 0.00014 0.00416
Ni3 -0.01101 0.00010 -0.00915
Ni4 -0.00096 -0.00290 -0.00240
Ni5 -0.00065 0.00004 0.00120
Ni6 -0.02569 0.00934 -0.01880
Ni7 -0.00168 0.00155 0.00024
Ni8 0.00030 0.00010 0.00315
O1 0.00102 0.00073 -0.00063
O2 -0.00122 0.01450 -0.01618
O3 -0.00152 -0.00092 -0.00077
O4 0.00424 0.00097 0.00526

F21 moved by -0.00639 0.01357 0.00006; energy -116546.971830
F1 -0.01131 -0.00246 0.00496
F2 -0.00064 -0.00031 0.00226
F3 0.00070 -0.00096 0.00062
F4 -0.00022 0.00018 -0.00057
F5 -0.00087 0.00004 -0.00192
F6 0.00052 -0.00030 -0.00164
F7 0.00870 0.00747 0.00446
F8 0.00016 0.00004 -0.00127
F9 -0.00072 0.00052 -0.00181
F10 -0.00043 0.00057 -0.00179
F11 0.00097 -0.00491 -0.00035
F12 0.00074 0.00055 0.00058
F13 0.00042 -0.00042 -0.00143
F14 0.00056 -0.00040 -0.00136
F15 -0.01112 0.02229 0.00757
F16 -0.00284 0.00090 -0.00300
F17 -0.00059 0.00253 0.00637
F18 0.00005 0.00050 -0.00069
F19 -0.00046 0.00038 -0.00176
F20 0.00043 -0.00028 -0.00158
F21 0.03838 -0.09178 0.05638
F22 0.00047 -0.00006 -0.00115
F23 -0.00071 0.00051 -0.00195
F24 -0.00043 0.00003 -0.00101
F25 0.00438 0.00564 -0.00754
F26 -0.00033 -0.00009 0.00010
F27 0.00049 -0.00033 -0.00141
F28 0.00062 -0.00039 -0.00151
Fe1 0.00332 0.00022 -0.00085
Fe2 -0.00109 -0.00079 0.00113
Fe3 0.00058 -0.00233 -0.00476
Fe4 -0.00188 -0.00134 -0.00127
Fe5 0.00027 -0.00017 0.00312
Fe6 0.00025 -0.00083 0.00305
Fe7 -0.00037 0.00029 0.00332
Fe8 -0.00130 0.00210 0.00260
Fe9 -0.00092 0.00550 -0.00532
Fe10 0.00020 -0.00013 0.00305
Ni1 -0.00015 -0.00040 0.00004
Ni2 -0.00026 0.00013 0.00409
Ni3 -0.00018 0.03652 -0.02532
Ni4 0.00161 -0.00248 -0.00235
Ni5 -0.00052 0.00010 0.00116
Ni6 -0.02035 0.02122 -0.02057
Ni7 0.00013 0.00298 -0.00076
Ni8 0.00034 0.00016 0.00309
O1 0.00005 0.00044 -0.00029
O2 -0.00888 -0.00154 -0.01159
O3 -0.00080 -0.00066 -0.00124
O4 0.00307 0.00159 0.00011

F21 moved by 0.00639 -0.01357 -0.00006; energy -116546.971850
F1 0.01083 0.00324 -0.00404
F2 0.00068 -0.00027 -0.00243
F3 -0.00189 0.00218 0.00286
F4 0.00056 -0.00035 0.00134
F5 -0.00020 -0.00037 -0.00002
F6 -0.00011 0.00050 0.00020
F7 -0.00823 -0.00897 -0.00214
F8 -0.00053 0.00049 0.00075
F9 0.00001 0.00005 0.00017
F10 0.00010 -0.00047 0.00061
F11 -0.00112 0.00468 0.00067
F12 0.00079 -0.00046 0.00226
F13 -0.00026 0.00000 0.00051
F14 -0.00015 0.00005 0.00061
F15 0.01097 -0.02145 -0.00644
F16 0.00250 -0.00098 0.00276
F17 -0.00043 -0.00128 -0.00471
F18 0.00083 -0.00001 0.00122
F19 0.00024 -0.00012 0.00019
F20 -0.00034 -0.00011 0.00024
F21 -0.04334 0.08734 -0.05650
F22 -0.00023 0.00037 0.00084
F23 0.00002 0.00002 0.00003
F24 0.00021 0.00031 0.00082
F25 -0.00454 -0.00591 0.00770
F26 0.00004 0.00054 0.00124
F27 -0.00025 0.00014 0.00060
F28 -0.00005 0.00002 0.00040
Fe1 -0.00033 0.00001 -0.00312
Fe2 0.00117 0.00075 0.00018
Fe3 -0.00200 0.00243 0.00288
Fe4 0.00098 -0.00053 -0.00247
Fe5 -0.00017 0.00011 -0.00086
Fe6 -0.00043 -0.00024 -0.00088
Fe7 0.00020 -0.00006 -0.00069
Fe8 0.00087 -0.00206 -0.00201
Fe9 0.00171 -0.00887 0.00411
Fe10 -0.00021 0.00019 -0.00095
Ni1 -0.00008 -0.00037 -0.00352
Ni2 0.00004 -0.00002 0.00033
Ni3 0.00206 -0.03140 0.02004
Ni4 -0.00130 0.00183 -0.00340
Ni5 -0.00058 0.00011 -0.00224
Ni6 0.02364 -0.02248 0.02267
Ni7 0.00135 -0.00089 -0.00126
Ni8 0.00001 0.00029 -0.00073
O1 0.00014 0.00008 0.00225
O2 0.00803 0.00250 0.01264
O3 -0.00109 -0.00002 0.00251
O4 -0.00008 -0.00050 0.00479

F21 moved by -0.00019 -0.00154 0.01492; energy -116546.971716
F1 0.00797 0.00057 -0.00994
F2 -0.00231 0.00124 0.00160
F3 -0.00388 -0.00083 0.00642
F4 0.00111 -0.00072 0.00270
F5 0.00029 -0.00068 0.00134
F6 -0.00061 0.00055 0.00160
F7 -0.00564 0.00205 -0.00954
F8 -0.00104 0.00079 0.00215
F9 0.00050 -0.00027 0.00159
F10 0.00058 -0.00048 0.00203
F11 0.00703 0.00734 0.00874
F12 0.00087 -0.00005 0.00349
F13 -0.00074 0.00029 0.00194
F14 -0.00065 0.00039 0.00202
F15 0.00480 -0.00722 -0.01060
F16 0.00279 -0.00189 0.00010
F17 -0.00077 0.00407 0.00527
F18 0.00139 -0.00037 0.00259
F19 0.00073 -0.00047 0.00159
F20 -0.00073 0.00034 0.00164
F21 -0.05610 0.04510 -0.11155
F22 -0.00071 0.00069 0.00219
F23 0.00051 -0.00031 0.00145
F24 0.00060 -0.00024 0.00227
F25 -0.00408 -0.01048 0.00939
F26 -0.00064 0.00047 0.00220
F27 -0.00077 0.00046 0.00203
F28 -0.00055 0.00030 0.00177
Fe1 0.00130 -0.00278 -0.00308
Fe2 0.00125 -0.00159 -0.00416
Fe3 0.00120 -0.00070 0.01020
Fe4 -0.00121 -0.00050 -0.00357
Fe5 -0.00049 0.00032 -0.00372
Fe6 -0.00082 -0.00002 -0.00383
Fe7 0.00062 -0.00032 -0.00355
Fe8 0.00188 -0.00049 -0.00473
Fe9 0.01914 0.01131 0.02772
Fe10 -0.00052 0.00042 -0.00379
Ni1 0.00013 -0.00049 -0.00608
Ni2 0.00026 -0.00013 -0.00236
Ni3 -0.00062 -0.02323 0.03509
Ni4 0.00160 0.00172 -0.00471
Ni5 -0.00038 0.00001 -0.00478
Ni6 0.01606 -0.01202 0.03267
Ni7 0.00160 0.00067 -0.00518
Ni8 -0.00023 0.00049 -0.00338
O1 -0.00023 -0.00036 0.00403
O2 0.00987 -0.00954 0.01832
O3 -0.00081 0.00012 0.00375
O4 0.00047 -0.00351 -0.00130

F21 moved by 0.00019 0.00154 -0.01492; energy -116546.971713
F1 -0.00851 0.00024 0.01086
F2 0.00229 -0.00175 -0.00178
F3 0.00277 0.00217 -0.00309
F4 -0.00077 0.00056 -0.00193
F5 -0.00136 0.00035 -0.00328
F6 0.00102 -0.00037 -0.00302
F7 0.00604 -0.00354 0.01179
F8 0.00067 -0.00026 -0.00265
F9 -0.00121 0.00083 -0.00323
F10 -0.00090 0.00059 -0.00318
F11 -0.00691 -0.00742 -0.00815
F12 0.00064 0.00014 -0.00065
F13 0.00090 -0.00070 -0.00284
F14 0.00106 -0.00075 -0.00276
F15 -0.00494 0.00804 0.01158
F16 -0.00312 0.00174 -0.00042
F17 -0.00023 -0.00293 -0.00366
F18 -0.00052 0.00085 -0.00205
F19 -0.00096 0.00073 -0.00316
F20 0.00082 -0.00073 -0.00298
F21 0.05307 -0.04762 0.11139
F22 0.00095 -0.00037 -0.00250
F23 -0.00119 0.00084 -0.00336
F24 -0.00083 0.00059 -0.00247
F25 0.00395 0.00991 -0.00907
F26 0.00035 -0.00001 -0.00087
F27 0.00101 -0.00065 -0.00285
F28 0.00111 -0.00067 -0.00288
Fe1 0.00171 0.00301 -0.00088
Fe2 -0.00115 0.00151 0.00547
Fe3 -0.00270 0.00073 -0.01187
Fe4 0.00033 -0.00137 -0.00018
Fe5 0.00060 -0.00038 0.00596
Fe6 0.00063 -0.00105 0.00600
Fe7 -0.00078 0.00054 0.00617
Fe8 -0.00229 0.00054 0.00530
Fe9 -0.01956 -0.01533 -0.02942
Fe10 0.00051 -0.00036 0.00588
Ni1 -0.00036 -0.00028 0.00260
Ni2 -0.00048 0.00024 0.00677
Ni3 0.00222 0.02690 -0.03913
Ni4 -0.00130 -0.00240 -0.00107
Ni5 -0.00073 0.00020 0.00369
Ni6 -0.01304 0.01086 -0.03123
Ni7 -0.00011 0.00142 0.00317
Ni8 0.00057 -0.00004 0.00574
O1 0.00040 0.00088 -0.00207
O2 -0.01096 0.01085 -0.01748
O3 -0.00109 -0.00079 -0.00248
O4 0.00241 0.00457 0.00629

F22 moved by 0.01500 -0.00017 0.00003; energy -116546.971754
F1 0.00001 0.00020 -0.00030
F2 -0.00028 -0.00008 -0.00098
F3 -0.00042 0.00081 0.00121
F4 0.02675 -0.00121 0.00816
F5 -0.00029 -0.00001 -0.00170
F6 0.00041 -0.00013 -0.00155
F7 -0.00018 -0.00056 0.00029
F8 0.00162 0.00965 0.00329
F9 -0.00565 0.00292 -0.00552
F10 -0.00050 0.00028 -0.00139
F11 0.00025 -0.00039 -0.00065
F12 0.00142 -0.00143 -0.00058
F13 0.00117 0.00027 0.00006
F14 0.00065 -0.00013 -0.00109
F15 0.00023 0.00025 -0.00031
F16 -0.00048 0.00014 -0.00087
F17 -0.00081 0.00045 0.00032
F18 0.00257 -0.01021 0.00430
F19 -0.00071 0.00010 -0.00204
F20 0.00035 -0.00030 -0.00151
F21 -0.00142 -0.00087 -0.00080
F22 -0.10999 0.00406 0.06448
F23 0.00266 0.00069 0.00564
F24 -0.00038 0.00033 -0.00104
F25 0.00036 -0.00029 -0.00084
F26 0.00039 -0.00037 0.00304
F27 0.00303 -0.00766 -0.00696
F28 0.00028 -0.00048 -0.00130
Fe1 -0.00002 0.00038 -0.00076
Fe2 -0.00015 0.00010 0.00238
Fe3 -0.00051 -0.00014 0.00079
Fe4 -0.00093 -0.00167 -0.00115
Fe5 0.03520 0.01784 -0.02543
Fe6 0.00035 -0.00080 0.00275
Fe7 -0.00343 -0.00034 0.00327
Fe8 -0.00042 0.00014 0.00202
Fe9 0.00033 -0.00173 0.00091
Fe10 0.00571 0.00208 -0.00557
Ni1 0.04011 -0.02092 -0.03384
Ni2 0.00029 0.00264 0.00203
Ni3 0.00073 0.00081 -0.00014
Ni4 0.00051 0.00048 -0.00254
Ni5 -0.00231 0.00093 -0.00514
Ni6 0.00068 -0.00005 0.00158
Ni7 0.00248 0.00085 -0.00046
Ni8 0.00031 0.00010 0.00292
O1 -0.00447 -0.00188 0.00007
O2 -0.00062 0.00036 -0.00035
O3 0.00319 0.00414 -0.00576
O4 0.00197 0.00071 0.00107

F22 moved by -0.01500 0.00017 -0.00003; energy -116546.971753
F1 -0.00060 0.00057 0.00135
F2 0.00035 -0.00049 0.00074
F3 -0.00077 0.00046 0.00224
F4 -0.02622 0.00105 -0.00731
F5 -0.00075 -0.00031 -0.00023
F6 -0.00016 0.00025 0.00016
F7 0.00060 -0.00102 0.00201
F8 -0.00190 -0.00909 -0.00382
F9 0.00470 -0.00243 0.00391
F10 0.00012 -0.00013 0.00030
F11 -0.00035 0.00000 0.00106
F12 0.00009 0.00156 0.00349
F13 -0.00094 -0.00061 -0.00072
F14 -0.00027 -0.00023 0.00031
F15 -0.00039 0.00064 0.00135
F16 0.00008 -0.00023 0.00080
F17 -0.00018 0.00081 0.00139
F18 -0.00163 0.01056 -0.00381
F19 0.00049 0.00012 0.00046
F20 -0.00025 0.00005 0.00019
F21 -0.00075 -0.00135 0.00082
F22 0.10983 -0.00769 -0.06596
F23 -0.00339 -0.00002 -0.00759
F24 0.00016 -0.00003 0.00063
F25 -0.00026 0.00009 0.00086
F26 -0.00068 0.00083 -0.00168
F27 -0.00283 0.00730 0.00598
F28 0.00029 0.00013 0.00016
Fe1 0.00302 -0.00012 -0.00320
Fe2 0.00026 -0.00016 -0.00109
Fe3 -0.00101 0.00017 -0.00261
Fe4 0.00007 -0.00020 -0.00264
Fe5 -0.03242 -0.01626 0.02562
Fe6 -0.00052 -0.00029 -0.00058
Fe7 0.00328 0.00058 -0.00063
Fe8 0.00000 -0.00009 -0.00145
Fe9 0.00015 -0.00187 -0.00243
Fe10 -0.00570 -0.00155 0.00793
Ni1 -0.04282 0.02212 0.03322
Ni2 -0.00048 -0.00257 0.00232
Ni3 0.00084 0.00090 -0.00306
Ni4 -0.00021 -0.00117 -0.00323
Ni5 0.00118 -0.00059 0.00403
Ni6 0.00047 0.00013 -0.00159
Ni7 -0.00101 0.00124 -0.00151
Ni8 0.00007 0.00033 -0.00051
O1 0.00465 0.00236 0.00180
O2 -0.00009 0.00077 0.00150
O3 -0.00506 -0.00486 0.00713
O4 0.00096 0.00038 0.00390

F22 moved by -0.00639 0.01357 0.00006; energy -116546.971731
F1 -0.00061 0.00058 0.00138
F2 0.00035 -0.00049 0.00075
F3 -0.00062 0.00029 0.00232
F4 -0.01018 -0.00241 -0.00372
F5 -0.00032 -0.00072 0.00026
F6 -0.00019 0.00022 0.00018
F7 0.00060 -0.00104 0.00202
F8 0.00787 0.00588 -0.00380
F9 -0.00134 0.00337 -0.00759
F10 0.00010 -0.00012 0.00032
F11 -0.00036 0.00000 0.00107
F12 -0.00097 0.00039 0.00358
F13 -0.00020 0.00084 -0.00080
F14 0.00007 0.00025 0.00027
F15 -0.00038 0.00064 0.00135
F16 0.00009 -0.00023 0.00083
F17 -0.00042 0.00088 0.00134
F18 -0.01153 0.02402 -0.00738
F19 -0.00004 0.00033 -0.00004
F20 -0.00024 0.00009 0.00021
F21 -0.00073 -0.00133 0.00084
F22 0.05326 -0.09944 -0.06821
F23 0.00423 -0.00352 0.00399
F24 0.00018 -0.00004 0.00063
F25 -0.00025 0.00009 0.00087
F26 -0.00085 0.00067 -0.00181
F27 -0.00787 -0.00087 0.00585
F28 0.00000 -0.00034 0.00013
Fe1 0.00228 0.00043 -0.00258
Fe2 0.00026 -0.00017 -0.00111
Fe3 -0.00102 0.00017 -0.00263
Fe4 -0.00088 -0.00168 -0.00265
Fe5 -0.00039 0.00598 0.00750
Fe6 -0.00035 -0.00040 -0.00078
Fe7 0.00079 -0.00311 -0.00063
Fe8 0.00000 -0.00008 -0.00147
Fe9 0.00016 -0.00187 -0.00236
Fe10 0.00081 0.03770 0.02692
Ni1 -0.03855 0.02956 0.03372
Ni2 0.00206 0.00159 0.00245
Ni3 0.00085 0.00088 -0.00314
Ni4 0.00070 -0.00153 -0.00369
Ni5 0.00073 -0.00118 0.00423
Ni6 0.00047 0.00014 -0.00161
Ni7 -0.00014 0.00267 -0.00154
Ni8 -0.00008 0.00042 -0.00034
O1 0.00313 0.00602 0.00768
O2 -0.00038 0.00029 0.00155
O3 -0.00140 -0.00483 0.00176
O4 0.00134 0.00107 0.00393

F22 moved by 0.00639 -0.01357 -0.00006; energy -116546.971726
F1 0.00002 0.00019 -0.00032
F2 -0.00027 -0.00008 -0.00099
F3 -0.00056 0.00097 0.00113
F4 0.01067 0.00224 0.00444
F5 -0.00073 0.00040 -0.00218
F6 0.00041 -0.00012 -0.00157
F7 -0.00017 -0.00054 0.00028
F8 -0.00826 -0.00548 0.00327
F9 0.00050 -0.00282 0.00590
F10 -0.00050 0.00027 -0.00141
F11 0.00026 -0.00041 -0.00066
F12 0.00243 -0.00031 -0.00066
F13 0.00037 -0.00129 0.00022
F14 0.00032 -0.00062 -0.00105
F15 0.00022 0.00025 -0.00031
F16 -0.00049 0.00015 -0.00086
F17 -0.00057 0.00038 0.00036
F18 0.01251 -0.02380 0.00800
F19 -0.00017 -0.00012 -0.00153
F20 0.00034 -0.00031 -0.00153
F21 -0.00144 -0.00089 -0.00081
F22 -0.04967 0.10169 0.06670
F23 -0.00501 0.00442 -0.00588
F24 -0.00039 0.00033 -0.00108
F25 0.00038 -0.00028 -0.00085
F26 0.00057 -0.00019 0.00317
F27 0.00827 0.00083 -0.00682
F28 0.00056 -0.00001 -0.00127
Fe1 0.00070 -0.00017 -0.00136
Fe2 -0.00015 0.00011 0.00240
Fe3 -0.00051 -0.00014 0.00081
Fe4 0.00001 -0.00021 -0.00114
Fe5 0.00010 -0.00622 -0.00501
Fe6 0.00019 -0.00069 0.00296
Fe7 -0.00093 0.00332 0.00327
Fe8 -0.00043 0.00014 0.00204
Fe9 0.00032 -0.00173 0.00085
Fe10 -0.00111 -0.04087 -0.02701
Ni1 0.03544 -0.02876 -0.03424
Ni2 -0.00222 -0.00153 0.00189
Ni3 0.00073 0.00083 -0.00007
Ni4 -0.00038 0.00083 -0.00209
Ni5 -0.00198 0.00135 -0.00534
Ni6 0.00067 -0.00005 0.00160
Ni7 0.00162 -0.00056 -0.00043
Ni8 0.00047 0.00001 0.00276
O1 -0.00293 -0.00550 -0.00566
O2 -0.00033 0.00083 -0.00041
O3 -0.00043 0.00415 -0.00054
O4 0.00159 0.00004 0.00104

F22 moved by -0.00019 -0.00154 0.01492; energy -116546.971840
F1 -0.00114 0.00091 0.00281
F2 0.00088 -0.00084 0.00227
F3 -0.00079 0.00070 0.00315
F4 -0.00944 0.00059 -0.01007
F5 0.00015 -0.00110 0.00105
F6 -0.00064 0.00062 0.00163
F7 0.00127 -0.00144 0.00355
F8 0.00226 -0.00296 -0.00928
F9 0.00261 -0.00706 0.00817
F10 0.00069 -0.00052 0.00179
F11 -0.00089 0.00045 0.00256
F12 -0.00151 0.00167 0.00162
F13 0.00052 -0.00093 -0.00664
F14 -0.00089 0.00052 0.00211
F15 -0.00091 0.00098 0.00280
F16 0.00059 -0.00058 0.00214
F17 -0.00066 0.00075 0.00222
F18 -0.00268 0.00687 -0.00972
F19 0.00109 -0.00017 0.00137
F20 -0.00079 0.00033 0.00167
F21 -0.00013 -0.00173 0.00228
F22 0.06591 -0.03263 -0.10105
F23 0.00643 0.00081 0.00670
F24 0.00068 -0.00033 0.00226
F25 -0.00091 0.00039 0.00237
F26 0.00150 -0.00091 0.00195
F27 -0.00547 0.00425 0.00416
F28 -0.00043 0.00028 0.00169
Fe1 0.00236 -0.00074 -0.00439
Fe2 0.00058 -0.00039 -0.00414
Fe3 -0.00145 0.00043 -0.00562
Fe4 -0.00079 -0.00045 -0.00346
Fe5 -0.02214 -0.01102 0.03115
Fe6 -0.00064 -0.00014 -0.00367
Fe7 -0.00016 0.00045 -0.00259
Fe8 0.00035 -0.00027 -0.00449
Fe9 0.00004 -0.00193 -0.00525
Fe10 -0.00116 0.01940 0.02857
Ni1 -0.02719 0.01617 0.03907
Ni2 -0.00244 0.00126 -0.00135
Ni3 0.00092 0.00091 -0.00569
Ni4 0.00090 -0.00020 -0.00492
Ni5 -0.00197 0.00103 0.00981
Ni6 0.00031 0.00028 -0.00435
Ni7 0.00044 0.00114 -0.00521
Ni8 -0.00006 0.00036 -0.00327
O1 0.00152 0.00811 0.00732
O2 -0.00018 0.00054 0.00323
O3 -0.00790 -0.00426 0.00760
O4 0.00137 0.00046 0.00609

F22 moved by 0.00019 0.00154 -0.01492; energy -116546.971853
F1 0.00056 -0.00012 -0.00178
F2 -0.00083 0.00028 -0.00249
F3 -0.00042 0.00058 0.00031
F4 0.01015 -0.00067 0.01087
F5 -0.00121 0.00080 -0.00297
F6 0.00100 -0.00046 -0.00305
F7 -0.00085 -0.00014 -0.00124
F8 -0.00246 0.00343 0.00880
F9 -0.00368 0.00781 -0.01016
F10 -0.00104 0.00064 -0.00293
F11 0.00079 -0.00072 -0.00216
F12 0.00298 -0.00156 0.00121
F13 -0.00044 0.00052 0.00623
F14 0.00131 -0.00089 -0.00288
F15 0.00075 -0.00010 -0.00175
F16 -0.00097 0.00047 -0.00237
F17 -0.00032 0.00049 -0.00053
F18 0.00360 -0.00668 0.01025
F19 -0.00134 0.00040 -0.00294
F20 0.00089 -0.00068 -0.00300
F21 -0.00205 -0.00049 -0.00226
F22 -0.06498 0.03171 0.09975
F23 -0.00735 -0.00012 -0.00885
F24 -0.00091 0.00067 -0.00253
F25 0.00088 -0.00062 -0.00233
F26 -0.00174 0.00133 -0.00057
F27 0.00584 -0.00456 -0.00522
F28 0.00099 -0.00064 -0.00282
Fe1 0.00065 0.00097 0.00044
Fe2 -0.00049 0.00033 0.00545
Fe3 -0.00007 -0.00041 0.00378
Fe4 -0.00009 -0.00142 -0.00030
Fe5 0.02353 0.01146 -0.02928
Fe6 0.00045 -0.00093 0.00584
Fe7 0.00005 -0.00029 0.00527
Fe8 -0.00078 0.00033 0.00507
Fe9 0.00043 -0.00169 0.00374
Fe10 0.00124 -0.01998 -0.02654
Ni1 0.02482 -0.01550 -0.04116
Ni2 0.00241 -0.00124 0.00566
Ni3 0.00066 0.00080 0.00248
Ni4 -0.00059 -0.00048 -0.00085
Ni5 0.00083 -0.00077 -0.01080
Ni6 0.00088 -0.00021 0.00438
Ni7 0.00104 0.00095 0.00322
Ni8 0.00041 0.00009 0.00566
O1 -0.00137 -0.00746 -0.00530
O2 -0.00057 0.00063 -0.00208
O3 0.00586 0.00355 -0.00621
O4 0.00156 0.00065 -0.00110

F23 moved by 0.01500 -0.00017 0.00003; energy -116546.971821
F1 -0.00061 0.00058 0.00138
F2 0.00032 -0.00049 0.00079
F3 -0.00067 0.00069 0.00233
F4 0.00066 -0.00050 -0.00155
F5 0.00432 -0.00884 0.00825
F6 -0.00040 -0.00004 0.00052
F7 0.00060 -0.00103 0.00206
F8 -0.00347 -0.00131 0.00116
F9 0.00162 0.00979 -0.00516
F10 -0.00010 -0.00023 0.00010
F11 -0.00034 0.00007 0.00108
F12 0.00053 0.00009 0.00196
F13 0.00253 -0.01297 -0.00520
F14 -0.00354 0.00366 0.00451
F15 -0.00038 0.00064 0.00139
F16 0.00010 -0.00024 0.00075
F17 -0.00059 0.00066 0.00140
F18 0.00161 -0.00068 0.00278
F19 0.00079 0.00215 -0.00083
F20 0.00036 0.00021 0.00015
F21 -0.00073 -0.00133 0.00087
F22 0.00317 0.00674 0.00747
F23 -0.10007 0.00518 -0.05821
F24 0.00040 0.00018 0.00060
F25 -0.00034 0.00007 0.00090
F26 -0.00017 0.00032 0.00127
F27 0.02738 -0.00138 -0.01039
F28 0.00343 0.00269 -0.00711
Fe1 0.00165 0.00003 -0.00294
Fe2 0.00024 -0.00022 -0.00122
Fe3 -0.00102 0.00018 -0.00270
Fe4 -0.00046 -0.00099 -0.00291
Fe5 -0.00313 -0.00046 0.00536
Fe6 0.00015 0.00151 0.00135
Fe7 0.02591 0.01360 0.02288
Fe8 0.00017 -0.00014 -0.00146
Fe9 0.00020 -0.00183 -0.00244
Fe10 0.02869 -0.01802 0.03023
Ni1 0.00205 -0.00044 -0.00356
Ni2 0.01101 0.00066 0.00723
Ni3 0.00083 0.00083 -0.00315
Ni4 0.00021 -0.00033 -0.00387
Ni5 -0.00099 -0.00096 -0.00097
Ni6 0.00047 0.00013 -0.00163
Ni7 0.00075 0.00113 -0.00210
Ni8 -0.00345 -0.00030 -0.00082
O1 0.00030 0.00041 0.00242
O2 -0.00033 0.00055 0.00166
O3 -0.00117 -0.00051 0.00172
O4 0.00149 0.00054 0.00365

F23 moved by -0.01500 0.00017 -0.00003; energy -116546.971826
F1 0.00003 0.00021 -0.00034
F2 -0.00027 -0.00007 -0.00101
F3 -0.00055 0.00060 0.00115
F4 -0.00029 0.00035 0.00233
F5 -0.00537 0.00868 -0.01038
F6 0.00079 0.00023 -0.00195
F7 -0.00019 -0.00056 0.00028
F8 0.00314 0.00190 -0.00174
F9 -0.00240 -0.00926 0.00348
F10 -0.00022 0.00034 -0.00125
F11 0.00025 -0.00031 -0.00068
F12 0.00098 -0.00001 0.00089
F13 -0.00231 0.01254 0.00429
F14 0.00398 -0.00402 -0.00526
F15 0.00023 0.00023 -0.00032
F16 -0.00048 0.00011 -0.00101
F17 -0.00039 0.00057 0.00029
F18 -0.00065 0.00107 -0.00221
F19 -0.00103 -0.00196 -0.00077
F20 -0.00027 -0.00058 -0.00148
F21 -0.00146 -0.00088 -0.00084
F22 -0.00299 -0.00640 -0.00775
F23 0.10049 -0.00142 0.05593
F24 -0.00063 0.00016 -0.00083
F25 0.00028 -0.00032 -0.00085
F26 -0.00011 0.00014 0.00007
F27 -0.02713 0.00123 0.00972
F28 -0.00293 -0.00300 0.00596
Fe1 0.00138 0.00021 -0.00102
Fe2 -0.00015 0.00015 0.00253
Fe3 -0.00050 -0.00015 0.00084
Fe4 -0.00042 -0.00089 -0.00085
Fe5 0.00322 0.00028 -0.00315
Fe6 -0.00031 -0.00260 0.00083
Fe7 -0.02854 -0.01492 -0.02205
Fe8 -0.00060 0.00019 0.00204
Fe9 0.00026 -0.00180 0.00092
Fe10 -0.02735 0.01666 -0.02605
Ni1 -0.00228 -0.00028 0.00010
Ni2 -0.01128 -0.00088 -0.00263
Ni3 0.00075 0.00089 -0.00008
Ni4 0.00008 -0.00035 -0.00190
Ni5 -0.00017 0.00117 -0.00010
Ni6 0.00072 -0.00007 0.00166
Ni7 0.00073 0.00097 0.00011
Ni8 0.00382 0.00074 0.00319
O1 -0.00011 0.00012 -0.00046
O2 -0.00043 0.00062 -0.00050
O3 -0.00074 -0.00017 -0.00045
O4 0.00145 0.00057 0.00134

F23 moved by -0.00639 0.01357 0.00006; energy -116546.971750
F1 0.00002 0.00020 -0.00033
F2 -0.00027 -0.00010 -0.00102
F3 -0.00050 0.00058 0.00110
F4 -0.00057 -0.00008 0.00213
F5 -0.01122 -0.00003 -0.01043
F6 0.00032 0.00037 -0.00146
F7 -0.00017 -0.00056 0.00025
F8 0.00432 0.00458 -0.00577
F9 0.00821 0.00655 0.00364
F10 -0.00054 0.00003 -0.00122
F11 0.00025 -0.00042 -0.00068
F12 0.00084 0.00004 0.00089
F13 -0.01018 0.02556 0.01086
F14 0.00020 0.00340 0.00527
F15 0.00022 0.00024 -0.00036
F16 -0.00048 0.00017 -0.00090
F17 -0.00040 0.00058 0.00029
F18 -0.00056 -0.00187 -0.00117
F19 0.00144 0.00293 -0.00105
F20 0.00029 -0.00070 -0.00195
F21 -0.00145 -0.00089 -0.00086
F22 -0.00108 -0.00668 -0.00372
F23 0.04261 -0.10293 0.06336
F24 -0.00029 0.00058 -0.00093
F25 0.00038 -0.00025 -0.00087
F26 0.00000 0.00010 0.00014
F27 -0.01238 -0.00190 0.00432
F28 0.00499 -0.00314 -0.00458
Fe1 0.00130 0.00022 -0.00097
Fe2 -0.00029 0.00026 0.00239
Fe3 -0.00049 -0.00015 0.00088
Fe4 -0.00044 -0.00088 -0.00072
Fe5 0.00064 -0.00165 -0.00381
Fe6 0.00181 0.00058 0.00088
Fe7 0.00294 0.00783 -0.00477
Fe8 -0.00046 0.00010 0.00215
Fe9 0.00026 -0.00177 0.00092
Fe10 -0.02739 0.02341 -0.02949
Ni1 -0.00129 -0.00035 -0.00100
Ni2 -0.00259 0.04495 -0.02501
Ni3 0.00073 0.00090 -0.00006
Ni4 0.00013 -0.00031 -0.00193
Ni5 -0.00182 0.00166 0.00095
Ni6 0.00069 -0.00006 0.00165
Ni7 0.00077 0.00096 0.00000
Ni8 0.00125 -0.00308 0.00314
O1 0.00011 0.00037 -0.00041
O2 -0.00040 0.00060 -0.00054
O3 -0.00086 -0.00045 -0.00050
O4 0.00145 0.00054 0.00132

F23 moved by 0.00639 -0.01357 -0.00006; energy -116546.971744
F1 -0.00061 0.00057 0.00140
F2 0.00037 -0.00048 0.00079
F3 -0.00064 0.00067 0.00231
F4 0.00115 0.00001 -0.00137
F5 0.00997 -0.00036 0.00829
F6 -0.00014 -0.00030 0.00009
F7 0.00060 -0.00102 0.00206
F8 -0.00472 -0.00416 0.00548
F9 -0.00908 -0.00603 -0.00526
F10 0.00012 0.00013 0.00015
F11 -0.00036 -0.00003 0.00109
F12 0.00065 0.00005 0.00200
F13 0.01045 -0.02569 -0.01113
F14 0.00012 -0.00375 -0.00608
F15 -0.00039 0.00065 0.00137
F16 0.00007 -0.00023 0.00091
F17 -0.00059 0.00068 0.00142
F18 0.00173 0.00174 0.00198
F19 -0.00159 -0.00266 -0.00057
F20 -0.00018 0.00050 0.00064
F21 -0.00072 -0.00133 0.00088
F22 0.00110 0.00669 0.00278
F23 -0.04594 0.10063 -0.06531
F24 0.00009 -0.00031 0.00045
F25 -0.00020 0.00009 0.00089
F26 -0.00029 0.00039 0.00121
F27 0.01270 0.00180 -0.00529
F28 -0.00445 0.00270 0.00351
Fe1 0.00167 0.00007 -0.00293
Fe2 0.00039 -0.00031 -0.00111
Fe3 -0.00103 0.00018 -0.00269
Fe4 -0.00044 -0.00100 -0.00308
Fe5 -0.00043 0.00171 0.00601
Fe6 -0.00196 -0.00169 0.00127
Fe7 -0.00277 -0.00739 0.00762
Fe8 0.00003 -0.00004 -0.00160
Fe9 0.00018 -0.00180 -0.00245
Fe10 0.02937 -0.02431 0.03388
Ni1 0.00094 -0.00019 -0.00234
Ni2 0.00269 -0.04080 0.02678
Ni3 0.00082 0.00083 -0.00315
Ni4 0.00021 -0.00039 -0.00386
Ni5 0.00058 -0.00150 -0.00208
Ni6 0.00044 0.00015 -0.00168
Ni7 0.00069 0.00115 -0.00200
Ni8 -0.00083 0.00350 -0.00072
O1 0.00003 0.00013 0.00237
O2 -0.00029 0.00052 0.00168
O3 -0.00098 -0.00024 0.00178
O4 0.00150 0.00051 0.00363

F23 moved by -0.00019 -0.00154 0.01492; energy -116546.971705
F1 -0.00119 0.00092 0.00292
F2 0.00093 -0.00086 0.00238
F3 -0.00081 0.00080 0.00337
F4 -0.00158 0.00115 0.00159
F5 0.00995 -0.00546 0.00717
F6 -0.00107 0.00033 0.00170
F7 0.00131 -0.00145 0.00365
F8 -0.00533 -0.00777 0.00660
F9 -0.00551 0.00186 -0.01024
F10 0.00066 -0.00048 0.00187
F11 -0.00093 0.00045 0.00268
F12 0.00049 0.00018 0.00308
F13 0.00538 -0.00927 -0.01230
F14 -0.00046 0.00564 0.00500
F15 -0.00093 0.00102 0.00291
F16 0.00062 -0.00061 0.00229
F17 -0.00074 0.00075 0.00243
F18 0.00308 -0.00043 0.00112
F19 -0.00043 -0.00068 -0.00504
F20 -0.00077 0.00089 0.00196
F21 -0.00006 -0.00175 0.00242
F22 0.00673 0.00903 0.00851
F23 -0.05620 0.05641 -0.11083
F24 0.00092 -0.00055 0.00248
F25 -0.00092 0.00042 0.00249
F26 -0.00040 0.00040 0.00236
F27 0.00982 -0.00095 -0.01066
F28 -0.00734 -0.00322 0.00814
Fe1 0.00193 -0.00009 -0.00486
Fe2 0.00061 -0.00042 -0.00439
Fe3 -0.00148 0.00045 -0.00585
Fe4 -0.00021 -0.00100 -0.00502
Fe5 0.00094 -0.00088 0.01257
Fe6 0.00100 -0.00176 -0.00277
Fe7 0.01292 0.00481 0.02661
Fe8 0.00033 -0.00024 -0.00470
Fe9 0.00016 -0.00185 -0.00546
Fe10 0.02584 -0.01994 0.04012
Ni1 0.00107 -0.00147 -0.00580
Ni2 -0.00145 -0.02743 0.03937
Ni3 0.00090 0.00077 -0.00589
Ni4 0.00012 -0.00029 -0.00558
Ni5 0.00084 -0.00047 -0.00447
Ni6 0.00027 0.00030 -0.00459
Ni7 0.00068 0.00108 -0.00388
Ni8 -0.00008 0.00092 -0.00286
O1 0.00019 0.00025 0.00419
O2 -0.00017 0.00052 0.00362
O3 -0.00109 -0.00041 0.00392
O4 0.00151 0.00045 0.00569

F23 moved by 0.00019 0.00154 -0.01492; energy -116546.971738
F1 0.00060 -0.00012 -0.00189
F2 -0.00089 0.00030 -0.00259
F3 -0.00037 0.00046 0.00005
F4 0.00194 -0.00127 -0.00083
F5 -0.01133 0.00530 -0.00936
F6 0.00142 -0.00016 -0.00311
F7 -0.00089 -0.00014 -0.00133
F8 0.00490 0.00804 -0.00688
F9 0.00468 -0.00132 0.00858
F10 -0.00101 0.00060 -0.00300
F11 0.00084 -0.00075 -0.00227
F12 0.00100 -0.00008 -0.00021
F13 -0.00510 0.00882 0.01150
F14 0.00083 -0.00611 -0.00585
F15 0.00077 -0.00013 -0.00187
F16 -0.00101 0.00051 -0.00248
F17 -0.00023 0.00048 -0.00073
F18 -0.00216 0.00070 -0.00058
F19 0.00025 0.00094 0.00356
F20 0.00087 -0.00123 -0.00328
F21 -0.00212 -0.00047 -0.00238
F22 -0.00638 -0.00860 -0.00883
F23 0.05377 -0.05615 0.10829
F24 -0.00115 0.00088 -0.00277
F25 0.00093 -0.00065 -0.00245
F26 0.00012 0.00007 -0.00102
F27 -0.00954 0.00076 0.00973
F28 0.00811 0.00299 -0.00948
Fe1 0.00104 0.00034 0.00096
Fe2 -0.00051 0.00036 0.00568
Fe3 -0.00004 -0.00043 0.00401
Fe4 -0.00067 -0.00089 0.00123
Fe5 -0.00084 0.00087 -0.01015
Fe6 -0.00120 0.00070 0.00492
Fe7 -0.01366 -0.00482 -0.02406
Fe8 -0.00076 0.00029 0.00527
Fe9 0.00027 -0.00175 0.00395
Fe10 -0.02351 0.01843 -0.03633
Ni1 -0.00130 0.00073 0.00237
Ni2 0.00121 0.02970 -0.03587
Ni3 0.00067 0.00095 0.00267
Ni4 0.00019 -0.00039 -0.00020
Ni5 -0.00196 0.00066 0.00338
Ni6 0.00090 -0.00023 0.00460
Ni7 0.00079 0.00102 0.00188
Ni8 0.00044 -0.00049 0.00525
O1 -0.00003 0.00027 -0.00224
O2 -0.00055 0.00065 -0.00248
O3 -0.00078 -0.00026 -0.00262
O4 0.00145 0.00065 -0.00072

F24 moved by 0.01500 -0.00017 0.00003; energy -116546.971786
F1 -0.00008 0.00056 0.00116
F2 0.00270 -0.00794 0.00616
F3 -0.00066 0.00068 0.00225
F4 0.00052 -0.00026 0.00118
F5 0.00157 -0.00216 0.00192
F6 0.02852 -0.00084 -0.00905
F7 0.00077 -0.00073 0.00178
F8 -0.00045 0.00042 0.00059
F9 -0.00041 0.00000 -0.00009
F10 0.00151 0.00964 -0.00429
F11 0.00329 0.00077 -0.00699
F12 0.00064 0.00011 0.00202
F13 0.00005 0.00001 0.00033
F14 0.00309 0.00651 0.00680
F15 -0.00067 0.00041 0.00168
F16 0.00091 0.00015 -0.00093
F17 -0.00056 0.00066 0.00137
F18 0.00076 -0.00002 0.00106
F19 0.00023 -0.00046 -0.00330
F20 0.00245 -0.01102 -0.00494
F21 -0.00106 -0.00147 0.00070
F22 -0.00017 0.00035 0.00061
F23 0.00017 0.00034 0.00011
F24 -0.10513 0.00247 -0.05929
F25 -0.00580 0.00260 0.00505
F26 -0.00026 0.00030 0.00126
F27 -0.00034 0.00001 0.00033
F28 -0.00485 -0.00125 -0.00047
Fe1 0.00160 0.00004 -0.00293
Fe2 0.00612 0.00130 0.00807
Fe3 -0.00408 -0.00068 -0.00282
Fe4 -0.00035 -0.00095 -0.00292
Fe5 -0.00013 0.00012 -0.00060
Fe6 -0.00217 -0.00044 0.00536
Fe7 0.00229 0.00004 -0.00048
Fe8 0.03255 0.01507 0.02485
Fe9 0.00022 -0.00183 -0.00248
Fe10 -0.00030 0.00020 -0.00059
Ni1 -0.00006 -0.00040 -0.00318
Ni2 -0.00060 -0.00144 0.00214
Ni3 0.00098 0.00075 -0.00295
Ni4 0.00014 -0.00032 -0.00380
Ni5 -0.00049 0.00008 -0.00202
Ni6 0.00123 0.00268 0.00050
Ni7 0.00072 0.00106 -0.00194
Ni8 0.03522 -0.01597 0.02983
O1 0.00018 0.00020 0.00203
O2 -0.00030 0.00057 0.00161
O3 -0.00090 -0.00038 0.00177
O4 0.00142 0.00050 0.00355

F24 moved by -0.01500 0.00017 -0.00003; energy -116546.971787
F1 -0.00055 0.00024 -0.00013
F2 -0.00262 0.00760 -0.00649
F3 -0.00051 0.00057 0.00116
F4 -0.00007 0.00017 -0.00040
F5 -0.00262 0.00177 -0.00380
F6 -0.02823 0.00097 0.00778
F7 -0.00031 -0.00087 0.00048
F8 0.00013 0.00008 -0.00104
F9 -0.00042 0.00050 -0.00156
F10 -0.00196 -0.00959 0.00316
F11 -0.00344 -0.00098 0.00738
F12 0.00084 0.00000 0.00087
F13 0.00014 -0.00043 -0.00106
F14 -0.00275 -0.00679 -0.00749
F15 0.00050 0.00048 -0.00066
F16 -0.00127 -0.00024 0.00080
F17 -0.00041 0.00059 0.00032
F18 0.00011 0.00036 -0.00052
F19 -0.00042 0.00070 0.00175
F20 -0.00232 0.01058 0.00357
F21 -0.00111 -0.00077 -0.00069
F22 0.00037 -0.00002 -0.00109
F23 -0.00087 0.00034 -0.00202
F24 0.10551 0.00123 0.05841
F25 0.00604 -0.00277 -0.00502
F26 -0.00004 0.00017 0.00008
F27 0.00058 -0.00019 -0.00118
F28 0.00540 0.00095 -0.00075
Fe1 0.00134 0.00019 -0.00098
Fe2 -0.00604 -0.00176 -0.00658
Fe3 0.00259 0.00070 0.00101
Fe4 -0.00050 -0.00092 -0.00088
Fe5 0.00022 -0.00016 0.00283
Fe6 0.00198 -0.00079 -0.00322
Fe7 -0.00244 0.00019 0.00313
Fe8 -0.03580 -0.01656 -0.02637
Fe9 0.00026 -0.00176 0.00097
Fe10 0.00028 -0.00014 0.00266
Ni1 -0.00018 -0.00035 -0.00026
Ni2 0.00038 0.00153 0.00225
Ni3 0.00059 0.00097 -0.00025
Ni4 0.00017 -0.00037 -0.00197
Ni5 -0.00062 0.00014 0.00093
Ni6 -0.00007 -0.00263 -0.00049
Ni7 0.00075 0.00104 -0.00006
Ni8 -0.03267 0.01485 -0.02497
O1 -0.00003 0.00032 -0.00008
O2 -0.00042 0.00059 -0.00046
O3 -0.00095 -0.00027 -0.00047
O4 0.00148 0.00061 0.00142

F24 moved by -0.00639 0.01357 0.00006; energy -116546.971809
F1 -0.00010 -0.00014 -0.00069
F2 -0.00821 -0.00082 -0.00664
F3 -0.00052 0.00058 0.00116
F4 -0.00010 0.00014 -0.00040
F5 -0.00325 0.00030 -0.00371
F6 -0.01088 -0.00236 0.00361
F7 0.00006 -0.00030 0.00048
F8 0.00011 0.00009 -0.00105
F9 -0.00065 0.00010 -0.00155
F10 0.00767 0.00560 0.00309
F11 0.00487 -0.00420 -0.00470
F12 0.00084 0.00000 0.00087
F13 0.00031 -0.00054 -0.00108
F14 0.00147 -0.00509 -0.00056
F15 -0.00004 0.00071 -0.00016
F16 -0.00024 0.00121 0.00055
F17 -0.00040 0.00058 0.00033
F18 0.00012 0.00040 -0.00051
F19 -0.00081 0.00001 0.00166
F20 -0.01232 0.02418 0.00785
F21 -0.00142 -0.00126 -0.00068
F22 0.00038 -0.00002 -0.00103
F23 -0.00055 0.00076 -0.00200
F24 0.04253 -0.09372 0.05775
F25 -0.00074 0.00315 0.00702
F26 -0.00004 0.00017 0.00008
F27 0.00041 -0.00010 -0.00113
F28 0.00493 0.00567 -0.00751
Fe1 0.00133 0.00019 -0.00098
Fe2 0.00061 0.03806 -0.02484
Fe3 0.00012 -0.00331 0.00099
Fe4 -0.00051 -0.00092 -0.00089
Fe5 0.00026 -0.00010 0.00280
Fe6 0.00100 -0.00262 -0.00317
Fe7 -0.00116 -0.00071 0.00136
Fe8 -0.00159 0.00599 -0.00736
Fe9 0.00011 -0.00166 0.00070
Fe10 0.00023 -0.00021 0.00264
Ni1 -0.00018 -0.00035 -0.00029
Ni2 -0.00076 0.00224 0.00380
Ni3 0.00072 0.00087 -0.00007
Ni4 0.00017 -0.00037 -0.00199
Ni5 -0.00061 0.00013 0.00092
Ni6 0.00282 0.00163 -0.00036
Ni7 0.00075 0.00104 -0.00007
Ni8 -0.02679 0.02384 -0.02472
O1 -0.00002 0.00032 -0.00007
O2 -0.00041 0.00061 -0.00042
O3 -0.00095 -0.00027 -0.00046
O4 0.00145 0.00057 0.00142

F24 moved by 0.00639 -0.01357 -0.00006; energy -116546.971807
F1 -0.00050 0.00093 0.00172
F2 0.00809 0.00017 0.00628
F3 -0.00067 0.00069 0.00228
F4 0.00056 -0.00026 0.00116
F5 0.00224 -0.00058 0.00183
F6 0.01123 0.00254 -0.00505
F7 0.00038 -0.00130 0.00181
F8 -0.00045 0.00042 0.00057
F9 -0.00017 0.00042 -0.00009
F10 -0.00801 -0.00540 -0.00424
F11 -0.00495 0.00379 0.00514
F12 0.00065 0.00010 0.00200
F13 -0.00012 0.00012 0.00035
F14 -0.00113 0.00472 -0.00030
F15 -0.00012 0.00018 0.00120
F16 -0.00008 -0.00125 -0.00069
F17 -0.00058 0.00067 0.00137
F18 0.00077 -0.00005 0.00105
F19 0.00060 0.00020 -0.00321
F20 0.01242 -0.02452 -0.00907
F21 -0.00075 -0.00096 0.00070
F22 -0.00018 0.00035 0.00054
F23 -0.00017 -0.00009 0.00010
F24 -0.04566 0.09198 -0.05868
F25 0.00072 -0.00335 -0.00702
F26 -0.00025 0.00030 0.00125
F27 -0.00017 -0.00008 0.00030
F28 -0.00444 -0.00602 0.00648
Fe1 0.00165 0.00005 -0.00295
Fe2 -0.00023 -0.03500 0.02414
Fe3 -0.00161 0.00332 -0.00281
Fe4 -0.00036 -0.00096 -0.00290
Fe5 -0.00016 0.00006 -0.00058
Fe6 -0.00107 0.00160 0.00531
Fe7 0.00100 0.00096 0.00127
Fe8 0.00154 -0.00575 0.00814
Fe9 0.00036 -0.00195 -0.00222
Fe10 -0.00025 0.00026 -0.00056
Ni1 -0.00007 -0.00039 -0.00315
Ni2 0.00056 -0.00217 0.00059
Ni3 0.00085 0.00084 -0.00314
Ni4 0.00014 -0.00032 -0.00378
Ni5 -0.00051 0.00008 -0.00200
Ni6 -0.00164 -0.00157 0.00036
Ni7 0.00072 0.00106 -0.00192
Ni8 0.02945 -0.02467 0.02954
O1 0.00018 0.00020 0.00202
O2 -0.00032 0.00055 0.00158
O3 -0.00093 -0.00038 0.00175
O4 0.00147 0.00055 0.00355

F24 moved by -0.00019 -0.00154 0.01492; energy -116546.971743
F1 -0.00110 0.00145 0.00276
F2 0.00670 -0.00388 0.00476
F3 -0.00079 0.00078 0.00333
F4 0.00111 -0.00072 0.00273
F5 0.00244 -0.00173 -0.00073
F6 0.01065 0.00022 -0.01188
F7 0.00151 -0.00163 0.00375
F8 -0.00104 0.00080 0.00215
F9 0.00041 -0.00015 0.00157
F10 -0.00488 0.00156 -0.01015
F11 -0.00852 -0.00049 0.00980
F12 0.00044 0.00022 0.00314
F13 -0.00068 0.00022 0.00179
F14 0.00683 0.00784 0.00814
F15 -0.00128 0.00070 0.00267
F16 -0.00109 0.00006 -0.00628
F17 -0.00074 0.00074 0.00241
F18 0.00138 -0.00033 0.00261
F19 -0.00253 0.00167 0.00091
F20 0.00581 -0.01124 -0.01236
F21 -0.00014 -0.00164 0.00239
F22 -0.00071 0.00071 0.00229
F23 0.00036 -0.00029 0.00166
F24 -0.05750 0.04799 -0.10756
F25 -0.00256 0.00650 0.00796
F26 -0.00046 0.00043 0.00242
F27 -0.00068 0.00044 0.00197
F28 -0.00407 -0.01097 0.00881
Fe1 0.00190 -0.00009 -0.00482
Fe2 0.00027 -0.02479 0.03125
Fe3 -0.00054 0.00017 -0.00498
Fe4 -0.00022 -0.00101 -0.00493
Fe5 -0.00056 0.00035 -0.00381
Fe6 0.00133 -0.00106 0.01257
Fe7 0.00135 -0.00150 -0.00336
Fe8 0.01809 0.00631 0.02854
Fe9 0.00003 -0.00179 -0.00541
Fe10 -0.00058 0.00047 -0.00387
Ni1 0.00005 -0.00046 -0.00605
Ni2 0.00167 -0.00062 -0.00234
Ni3 0.00078 0.00084 -0.00586
Ni4 0.00010 -0.00028 -0.00556
Ni5 -0.00037 0.00003 -0.00490
Ni6 0.00270 -0.00165 -0.00353
Ni7 0.00068 0.00108 -0.00378
Ni8 0.02353 -0.01573 0.04251
O1 0.00040 0.00009 0.00410
O2 -0.00016 0.00051 0.00357
O3 -0.00086 -0.00051 0.00397
O4 0.00154 0.00043 0.00563

F24 moved by 0.00019 0.00154 -0.01492; energy -116546.971756
F1 0.00052 -0.00069 -0.00173
F2 -0.00687 0.00342 -0.00519
F3 -0.00041 0.00049 0.00012
F4 -0.00072 0.00056 -0.00198
F5 -0.00346 0.00139 -0.00125
F6 -0.01045 -0.00006 0.01043
F7 -0.00112 0.00005 -0.00143
F8 0.00067 -0.00026 -0.00267
F9 -0.00118 0.00071 -0.00322
F10 0.00446 -0.00136 0.00899
F11 0.00877 0.00010 -0.00974
F12 0.00106 -0.00013 -0.00029
F13 0.00084 -0.00065 -0.00264
F14 -0.00623 -0.00806 -0.00873
F15 0.00115 0.00019 -0.00160
F16 0.00078 -0.00025 0.00639
F17 -0.00024 0.00049 -0.00071
F18 -0.00050 0.00080 -0.00210
F19 0.00224 -0.00138 -0.00245
F20 -0.00580 0.01109 0.01103
F21 -0.00205 -0.00057 -0.00236
F22 0.00095 -0.00038 -0.00267
F23 -0.00107 0.00084 -0.00355
F24 0.05555 -0.04734 0.10591
F25 0.00268 -0.00693 -0.00815
F26 0.00018 0.00003 -0.00109
F27 0.00093 -0.00064 -0.00279
F28 0.00458 0.01032 -0.00968
Fe1 0.00111 0.00033 0.00089
Fe2 -0.00027 0.02631 -0.03041
Fe3 -0.00104 -0.00014 0.00318
Fe4 -0.00067 -0.00088 0.00115
Fe5 0.00066 -0.00040 0.00606
Fe6 -0.00147 -0.00002 -0.01026
Fe7 -0.00151 0.00172 0.00599
Fe8 -0.01928 -0.00651 -0.02810
Fe9 0.00042 -0.00183 0.00390
Fe10 0.00056 -0.00042 0.00597
Ni1 -0.00029 -0.00030 0.00259
Ni2 -0.00186 0.00072 0.00675
Ni3 0.00080 0.00087 0.00264
Ni4 0.00021 -0.00041 -0.00021
Ni5 -0.00073 0.00019 0.00383
Ni6 -0.00164 0.00183 0.00348
Ni7 0.00079 0.00102 0.00179
Ni8 -0.02061 0.01456 -0.03815
O1 -0.00024 0.00044 -0.00215
O2 -0.00058 0.00066 -0.00242
O3 -0.00104 -0.00016 -0.00269
O4 0.00142 0.00068 -0.00066

F25 moved by 0.01500 -0.00017 0.00003; energy -116546.971743
F1 0.00133 0.00344 0.00039
F2 0.00368 -0.01217 0.00472
F3 -0.00036 0.00067 0.00121
F4 -0.00007 0.00021 -0.00045
F5 -0.00074 0.00004 -0.00175
F6 -0.00122 -0.00140 -0.00215
F7 0.00356 0.00097 0.00706
F8 0.00017 0.00004 -0.00109
F9 -0.00075 0.00043 -0.00171
F10 0.00208 0.00668 -0.00659
F11 0.00193 0.01053 0.00486
F12 0.00082 0.00000 0.00082
F13 0.00040 -0.00040 -0.00116
F14 0.00052 -0.00027 -0.00156
F15 0.00399 -0.00880 -0.00878
F16 0.02784 0.00136 0.01104
F17 -0.00054 0.00055 0.00031
F18 0.00009 0.00034 -0.00057
F19 -0.00045 0.00030 -0.00155
F20 0.00041 -0.00085 0.00087
F21 -0.00610 0.00136 -0.00368
F22 0.00039 -0.00001 -0.00117
F23 -0.00066 0.00058 -0.00184
F24 -0.00629 -0.00373 -0.00356
F25 -0.11177 -0.00739 0.06395
F26 -0.00001 0.00017 0.00006
F27 0.00042 -0.00028 -0.00133
F28 0.00044 -0.00039 -0.00147
Fe1 0.00140 0.00032 -0.00095
Fe2 -0.00171 -0.00011 -0.00446
Fe3 0.00525 0.00598 -0.00684
Fe4 -0.00048 -0.00087 -0.00094
Fe5 0.00024 -0.00015 0.00287
Fe6 0.00200 -0.00148 0.00297
Fe7 -0.00047 0.00032 0.00313
Fe8 0.03158 -0.01475 -0.02892
Fe9 0.00096 0.00012 -0.00113
Fe10 0.00018 -0.00011 0.00280
Ni1 -0.00020 -0.00035 -0.00015
Ni2 -0.00026 0.00016 0.00379
Ni3 -0.00255 0.00047 0.00006
Ni4 0.00012 -0.00049 -0.00177
Ni5 -0.00062 0.00014 0.00102
Ni6 0.04353 0.01746 -0.02843
Ni7 0.00063 0.00105 0.00008
Ni8 0.00086 -0.00090 0.00212
O1 -0.00001 0.00036 -0.00015
O2 -0.00057 0.00051 -0.00113
O3 -0.00096 -0.00033 -0.00056
O4 0.00202 0.00069 0.00171

F25 moved by -0.01500 0.00017 -0.00003; energy -116546.971750
F1 -0.00190 -0.00257 0.00063
F2 -0.00359 0.01174 -0.00506
F3 -0.00080 0.00059 0.00222
F4 0.00064 -0.00030 0.00122
F5 -0.00031 -0.00037 -0.00016
F6 0.00102 0.00158 0.00104
F7 -0.00310 -0.00260 -0.00478
F8 -0.00048 0.00045 0.00063
F9 -0.00018 0.00005 0.00008
F10 -0.00249 -0.00666 0.00567
F11 -0.00203 -0.01079 -0.00442
F12 0.00066 0.00009 0.00205
F13 -0.00018 -0.00004 0.00059
F14 -0.00016 -0.00011 0.00078
F15 -0.00415 0.00950 0.00960
F16 -0.02797 -0.00127 -0.01084
F17 -0.00045 0.00071 0.00140
F18 0.00082 -0.00011 0.00111
F19 0.00025 -0.00008 -0.00001
F20 -0.00028 0.00056 -0.00220
F21 0.00386 -0.00364 0.00377
F22 -0.00023 0.00037 0.00054
F23 -0.00008 0.00020 -0.00005
F24 0.00578 0.00375 0.00286
F25 0.11013 0.00357 -0.06387
F26 -0.00027 0.00030 0.00128
F27 -0.00021 0.00012 0.00047
F28 0.00013 0.00005 0.00033
Fe1 0.00159 -0.00005 -0.00298
Fe2 0.00184 0.00019 0.00574
Fe3 -0.00666 -0.00560 0.00523
Fe4 -0.00040 -0.00100 -0.00285
Fe5 -0.00015 0.00012 -0.00066
Fe6 -0.00220 0.00027 -0.00084
Fe7 0.00033 -0.00010 -0.00050
Fe8 -0.03369 0.01617 0.03175
Fe9 -0.00052 -0.00370 -0.00040
Fe10 -0.00020 0.00017 -0.00073
Ni1 -0.00008 -0.00038 -0.00325
Ni2 0.00009 -0.00009 0.00054
Ni3 0.00410 0.00126 -0.00328
Ni4 0.00022 -0.00021 -0.00401
Ni5 -0.00052 0.00008 -0.00211
Ni6 -0.03876 -0.01541 0.02577
Ni7 0.00084 0.00105 -0.00208
Ni8 -0.00028 0.00135 0.00034
O1 0.00014 0.00017 0.00209
O2 -0.00012 0.00061 0.00228
O3 -0.00091 -0.00035 0.00185
O4 0.00093 0.00039 0.00325

F25 moved by -0.00639 0.01357 0.00006; energy -116546.971841
F1 0.00192 0.00205 0.00036
F2 -0.01261 0.02376 -0.01026
F3 -0.00064 0.00087 0.00223
F4 0.00050 -0.00031 0.00122
F5 -0.00020 -0.00050 -0.00022
F6 -0.00072 0.00069 0.00169
F7 0.00548 -0.00295 0.00629
F8 -0.00049 0.00045 0.00061
F9 -0.00004 0.00007 0.00004
F10 0.00016 -0.00386 0.00042
F11 0.00783 0.00566 -0.00407
F12 0.00064 0.00012 0.00201
F13 -0.00020 -0.00003 0.00037
F14 0.00003 0.00029 0.00076
F15 -0.00939 0.00099 0.00952
F16 -0.01310 -0.00333 -0.00510
F17 -0.00055 0.00048 0.00127
F18 0.00077 0.00003 0.00110
F19 0.00013 0.00004 0.00000
F20 -0.00040 -0.00008 -0.00233
F21 -0.00004 0.00303 -0.00708
F22 -0.00018 0.00035 0.00073
F23 -0.00003 0.00007 -0.00009
F24 0.00491 0.00608 0.00787
F25 0.04293 -0.08761 -0.05520
F26 -0.00023 0.00029 0.00129
F27 -0.00020 0.00011 0.00047
F28 -0.00009 -0.00029 0.00024
Fe1 0.00169 0.00021 -0.00304
Fe2 0.00115 -0.00321 0.00489
Fe3 0.00044 0.02884 0.02027
Fe4 -0.00027 -0.00106 -0.00308
Fe5 -0.00014 0.00011 -0.00062
Fe6 -0.00097 -0.00106 0.00052
Fe7 0.00025 -0.00017 -0.00044
Fe8 -0.02795 0.01831 0.02859
Fe9 0.00162 -0.00065 -0.00006
Fe10 -0.00020 0.00017 -0.00070
Ni1 -0.00005 -0.00040 -0.00327
Ni2 0.00006 0.00001 0.00063
Ni3 0.00164 -0.00256 -0.00339
Ni4 0.00001 -0.00043 -0.00400
Ni5 -0.00050 0.00007 -0.00210
Ni6 -0.00317 0.01040 0.00502
Ni7 0.00073 0.00110 -0.00182
Ni8 -0.00095 0.00219 -0.00084
O1 0.00024 0.00024 0.00208
O2 -0.00043 0.00145 0.00120
O3 -0.00096 -0.00044 0.00184
O4 0.00158 0.00046 0.00417

F25 moved by 0.00639 -0.01357 -0.00006; energy -116546.971839
F1 -0.00257 -0.00127 0.00064
F2 0.01271 -0.02431 0.01022
F3 -0.00056 0.00040 0.00122
F4 -0.00016 0.00015 -0.00045
F5 -0.00087 0.00016 -0.00173
F6 0.00102 -0.00048 -0.00307
F7 -0.00507 0.00138 -0.00398
F8 0.00012 0.00007 -0.00111
F9 -0.00065 0.00049 -0.00169
F10 -0.00047 0.00402 -0.00164
F11 -0.00793 -0.00595 0.00444
F12 0.00087 -0.00003 0.00084
F13 0.00037 -0.00037 -0.00129
F14 0.00037 -0.00063 -0.00152
F15 0.00936 -0.00002 -0.00865
F16 0.01269 0.00327 0.00478
F17 -0.00043 0.00076 0.00041
F18 0.00009 0.00045 -0.00057
F19 -0.00036 0.00021 -0.00157
F20 0.00051 -0.00030 0.00101
F21 -0.00206 -0.00528 0.00706
F22 0.00042 -0.00004 -0.00103
F23 -0.00065 0.00046 -0.00183
F24 -0.00510 -0.00579 -0.00800
F25 -0.04054 0.08969 0.05489
F26 -0.00005 0.00017 0.00004
F27 0.00044 -0.00030 -0.00128
F28 0.00065 -0.00008 -0.00136
Fe1 0.00130 0.00004 -0.00090
Fe2 -0.00117 0.00308 -0.00363
Fe3 -0.00235 -0.03166 -0.02388
Fe4 -0.00060 -0.00081 -0.00069
Fe5 0.00025 -0.00016 0.00286
Fe6 0.00080 -0.00006 0.00166
Fe7 -0.00042 0.00039 0.00307
Fe8 0.02570 -0.01759 -0.02598
Fe9 -0.00118 -0.00296 -0.00145
Fe10 0.00018 -0.00011 0.00279
Ni1 -0.00017 -0.00037 -0.00021
Ni2 -0.00028 0.00010 0.00380
Ni3 -0.00009 0.00429 0.00017
Ni4 0.00027 -0.00025 -0.00177
Ni5 -0.00061 0.00014 0.00102
Ni6 0.00410 -0.01054 -0.00478
Ni7 0.00075 0.00100 -0.00017
Ni8 0.00133 -0.00172 0.00321
O1 -0.00005 0.00028 -0.00012
O2 -0.00033 -0.00028 -0.00004
O3 -0.00093 -0.00024 -0.00056
O4 0.00135 0.00065 0.00082

F25 moved by -0.00019 -0.00154 0.01492; energy -116546.971806
F1 -0.00131 -0.00005 -0.00372
F2 -0.00395 0.00606 -0.00953
F3 -0.00096 0.00085 0.00342
F4 0.00113 -0.00070 0.00268
F5 0.00019 -0.00062 0.00122
F6 -0.00129 0.00191 0.00012
F7 0.00621 0.00155 0.00686
F8 -0.00102 0.00078 0.00211
F9 0.00047 -0.00027 0.00156
F10 -0.00575 -0.00825 0.00678
F11 0.00319 -0.00413 -0.00892
F12 0.00046 0.00020 0.00310
F13 -0.00072 0.00029 0.00192
F14 -0.00047 0.00031 0.00213
F15 -0.00812 0.00701 0.00783
F16 -0.00869 0.00107 -0.01139
F17 -0.00068 0.00074 0.00237
F18 0.00138 -0.00039 0.00256
F19 0.00061 -0.00042 0.00143
F20 0.00174 -0.00116 0.00054
F21 -0.00058 -0.00987 0.00931
F22 -0.00072 0.00069 0.00216
F23 0.00049 -0.00028 0.00142
F24 0.00477 0.00986 0.00837
F25 0.06559 -0.02054 -0.10463
F26 -0.00046 0.00043 0.00238
F27 -0.00075 0.00045 0.00199
F28 -0.00038 0.00018 0.00170
Fe1 0.00187 -0.00015 -0.00466
Fe2 -0.00114 0.00044 0.01162
Fe3 -0.00136 0.01267 0.02338
Fe4 -0.00025 -0.00100 -0.00483
Fe5 -0.00048 0.00033 -0.00365
Fe6 -0.00157 0.00113 -0.00344
Fe7 0.00066 -0.00034 -0.00352
Fe8 -0.02413 0.01269 0.03461
Fe9 -0.00205 -0.00107 -0.00495
Fe10 -0.00052 0.00041 -0.00373
Ni1 0.00004 -0.00044 -0.00592
Ni2 0.00032 -0.00017 -0.00236
Ni3 0.00113 0.00120 -0.00511
Ni4 0.00015 -0.00024 -0.00555
Ni5 -0.00039 0.00003 -0.00479
Ni6 -0.02298 -0.01340 0.03694
Ni7 0.00072 0.00108 -0.00377
Ni8 -0.00149 0.00088 -0.00312
O1 0.00037 0.00008 0.00400
O2 0.00020 0.00068 0.00379
O3 -0.00088 -0.00048 0.00389
O4 0.00141 0.00002 0.00543

F25 moved by 0.00019 0.00154 -0.01492; energy -116546.971807
F1 0.00075 0.00089 0.00485
F2 0.00397 -0.00662 0.00922
F3 -0.00024 0.00042 0.00005
F4 -0.00072 0.00056 -0.00191
F5 -0.00125 0.00030 -0.00315
F6 0.00155 -0.00176 -0.00153
F7 -0.00591 -0.00322 -0.00464
F8 0.00066 -0.00025 -0.00260
F9 -0.00125 0.00081 -0.00320
F10 0.00520 0.00820 -0.00769
F11 -0.00328 0.00380 0.00930
F12 0.00104 -0.00011 -0.00025
F13 0.00089 -0.00070 -0.00272
F14 0.00087 -0.00067 -0.00288
F15 0.00820 -0.00632 -0.00698
F16 0.00826 -0.00113 0.01117
F17 -0.00030 0.00050 -0.00067
F18 -0.00049 0.00079 -0.00204
F19 -0.00083 0.00066 -0.00300
F20 -0.00159 0.00078 -0.00187
F21 -0.00156 0.00794 -0.00953
F22 0.00093 -0.00037 -0.00258
F23 -0.00120 0.00088 -0.00333
F24 -0.00498 -0.00934 -0.00854
F25 -0.06556 0.01886 0.10431
F26 0.00018 0.00003 -0.00104
F27 0.00100 -0.00064 -0.00282
F28 0.00095 -0.00054 -0.00282
Fe1 0.00113 0.00039 0.00070
Fe2 0.00126 -0.00050 -0.01016
Fe3 -0.00011 -0.01309 -0.02522
Fe4 -0.00063 -0.00088 0.00105
Fe5 0.00058 -0.00037 0.00589
Fe6 0.00137 -0.00221 0.00561
Fe7 -0.00081 0.00057 0.00613
Fe8 0.02190 -0.01150 -0.03284
Fe9 0.00255 -0.00257 0.00343
Fe10 0.00051 -0.00036 0.00582
Ni1 -0.00028 -0.00032 0.00247
Ni2 -0.00052 0.00027 0.00675
Ni3 0.00044 0.00050 0.00190
Ni4 0.00016 -0.00045 -0.00022
Ni5 -0.00072 0.00019 0.00371
Ni6 0.02593 0.01421 -0.03767
Ni7 0.00075 0.00102 0.00177
Ni8 0.00186 -0.00043 0.00551
O1 -0.00021 0.00045 -0.00205
O2 -0.00096 0.00049 -0.00263
O3 -0.00103 -0.00019 -0.00261
O4 0.00154 0.00110 -0.00045

F26 moved by 0.01500 -0.00017 0.00003; energy -116546.971740
F1 -0.00013 0.00045 0.00032
F2 -0.00008 -0.00021 -0.00042
F3 -0.00695 -0.00008 0.00136
F4 0.00162 0.00337 -0.00242
F5 -0.00065 -0.00011 -0.00129
F6 0.00032 0.00002 -0.00104
F7 0.00060 -0.00097 0.00134
F8 0.00072 -0.00116 -0.00283
F9 -0.00056 0.00029 -0.00108
F10 -0.00029 0.00014 -0.00091
F11 0.00004 -0.00023 -0.00012
F12 0.00325 0.00537 0.00159
F13 0.00034 -0.00013 -0.00089
F14 0.00031 -0.00025 -0.00070
F15 -0.00029 0.00039 0.00022
F16 -0.00031 0.00002 -0.00046
F17 0.00782 0.00593 -0.00927
F18 -0.00238 -0.00025 0.00085
F19 -0.00022 0.00021 -0.00111
F20 0.00016 -0.00026 -0.00099
F21 -0.00153 -0.00151 -0.00053
F22 0.00066 -0.00039 0.00142
F23 -0.00038 0.00042 -0.00121
F24 -0.00022 0.00024 -0.00042
F25 0.00010 -0.00016 -0.00030
F26 -0.11109 0.03129 0.03228
F27 0.00008 -0.00023 -0.00066
F28 0.00040 -0.00025 -0.00087
Fe1 0.01381 0.00546 0.00651
Fe2 -0.00002 0.00002 0.00131
Fe3 -0.00083 -0.00001 -0.00027
Fe4 -0.00300 -0.00019 -0.00364
Fe5 0.00141 0.00017 0.00171
Fe6 0.00000 -0.00060 0.00175
Fe7 -0.00015 0.00019 0.00199
Fe8 -0.00030 0.00006 0.00096
Fe9 -0.00271 -0.00217 -0.00027
Fe10 -0.00043 -0.00083 0.00064
Ni1 -0.00208 -0.00157 -0.00388
Ni2 -0.00022 0.00010 0.00279
Ni3 0.00194 0.00225 -0.00162
Ni4 0.01027 -0.00412 -0.00247
Ni5 0.02063 -0.00771 -0.01711
Ni6 0.00080 -0.00004 0.00070
Ni7 0.02656 -0.01240 -0.02159
Ni8 0.00022 0.00019 0.00180
O1 0.00196 -0.01796 0.00836
O2 0.00245 -0.00061 -0.00139
O3 0.03536 0.00218 0.00428
O4 0.00302 -0.00432 0.00759

F26 moved by -0.01500 0.00017 -0.00003; energy -116546.971745
F1 -0.00045 0.00034 0.00070
F2 0.00012 -0.00035 0.00022
F3 0.00580 0.00130 0.00205
F4 -0.00128 -0.00348 0.00314
F5 -0.00042 -0.00022 -0.00066
F6 0.00008 0.00016 -0.00039
F7 -0.00019 -0.00062 0.00097
F8 -0.00111 0.00165 0.00226
F9 -0.00016 0.00027 -0.00057
F10 -0.00005 -0.00002 -0.00025
F11 -0.00013 -0.00002 0.00052
F12 -0.00173 -0.00531 0.00128
F13 -0.00017 -0.00028 0.00000
F14 0.00010 -0.00010 -0.00007
F15 0.00015 0.00049 0.00083
F16 -0.00007 -0.00013 0.00018
F17 -0.00883 -0.00487 0.01120
F18 0.00324 0.00077 -0.00026
F19 -0.00001 0.00004 -0.00047
F20 -0.00006 -0.00011 -0.00035
F21 -0.00066 -0.00071 0.00056
F22 -0.00042 0.00071 -0.00178
F23 -0.00032 0.00013 -0.00071
F24 -0.00001 0.00010 0.00020
F25 -0.00016 -0.00009 0.00034
F26 0.11077 -0.03268 -0.03240
F27 0.00016 0.00004 -0.00016
F28 0.00017 -0.00012 -0.00025
Fe1 -0.00982 -0.00461 -0.00957
Fe2 0.00011 -0.00009 0.00000
Fe3 -0.00068 0.00003 -0.00158
Fe4 0.00223 -0.00163 -0.00016
Fe5 -0.00130 -0.00021 0.00054
Fe6 -0.00018 -0.00047 0.00044
Fe7 -0.00001 0.00004 0.00065
Fe8 -0.00013 -0.00001 -0.00037
Fe9 0.00319 -0.00145 -0.00125
Fe10 0.00040 0.00089 0.00147
Ni1 0.00184 0.00073 0.00045
Ni2 0.00001 0.00001 0.00163
Ni3 -0.00038 -0.00054 -0.00158
Ni4 -0.01005 0.00355 -0.00336
Ni5 -0.02034 0.00705 0.01461
Ni6 0.00040 0.00010 -0.00066
Ni7 -0.02776 0.01649 0.02143
Ni8 0.00013 0.00026 0.00058
O1 -0.00185 0.01856 -0.00641
O2 -0.00320 0.00190 0.00259
O3 -0.03677 -0.00278 -0.00303
O4 -0.00017 0.00537 -0.00256

F26 moved by -0.00639 0.01357 0.00006; energy -116546.971670
F1 -0.00023 0.00023 0.00067
F2 0.00013 -0.00035 0.00023
F3 0.00120 0.00837 0.00894
F4 0.00104 -0.00241 -0.00041
F5 -0.00043 -0.00022 -0.00066
F6 0.00009 0.00017 -0.00040
F7 0.00016 -0.00022 0.00111
F8 -0.00190 0.00016 0.00225
F9 -0.00023 0.00034 -0.00057
F10 -0.00005 -0.00002 -0.00027
F11 -0.00014 -0.00002 0.00051
F12 0.00451 0.00413 0.00117
F13 0.00006 0.00008 0.00000
F14 0.00010 -0.00011 -0.00006
F15 -0.00011 0.00063 0.00082
F16 -0.00009 -0.00013 0.00017
F17 0.00081 -0.00666 0.00236
F18 0.00276 0.00306 0.00366
F19 -0.00001 0.00004 -0.00047
F20 -0.00007 -0.00012 -0.00035
F21 -0.00109 -0.00134 0.00043
F22 -0.00064 0.00056 -0.00185
F23 -0.00026 0.00009 -0.00070
F24 0.00000 0.00010 0.00021
F25 -0.00015 -0.00008 0.00035
F26 0.07611 -0.09780 -0.02372
F27 0.00001 -0.00021 -0.00016
F28 0.00017 -0.00012 -0.00025
Fe1 -0.00165 0.00548 -0.00391
Fe2 0.00012 -0.00009 0.00000
Fe3 -0.00079 -0.00002 -0.00161
Fe4 0.00084 -0.00168 0.00033
Fe5 -0.00052 -0.00085 0.00151
Fe6 -0.00018 -0.00047 0.00044
Fe7 0.00002 0.00009 0.00065
Fe8 -0.00013 -0.00001 -0.00037
Fe9 0.00097 -0.00041 -0.00124
Fe10 -0.00045 0.00143 0.00047
Ni1 0.00022 -0.00334 -0.00004
Ni2 -0.00001 -0.00003 0.00163
Ni3 0.00160 -0.00150 -0.00247
Ni4 -0.00303 0.02416 -0.01305
Ni5 -0.01474 0.01482 0.01377
Ni6 0.00049 0.00013 -0.00062
Ni7 -0.02693 0.02188 0.02176
Ni8 0.00013 0.00026 0.00058
O1 -0.01306 0.03470 -0.00343
O2 -0.00320 0.00482 0.00156
O3 -0.01699 -0.00612 -0.00621
O4 -0.00443 -0.00134 -0.00272

F26 moved by 0.00639 -0.01357 -0.00006; energy -116546.971660
F1 -0.00035 0.00056 0.00036
F2 -0.00009 -0.00021 -0.00043
F3 -0.00226 -0.00701 -0.00531
F4 -0.00073 0.00223 0.00122
F5 -0.00064 -0.00011 -0.00128
F6 0.00032 0.00002 -0.00103
F7 0.00024 -0.00136 0.00122
F8 0.00155 0.00042 -0.00282
F9 -0.00049 0.00022 -0.00108
F10 -0.00028 0.00014 -0.00090
F11 0.00005 -0.00022 -0.00011
F12 -0.00302 -0.00406 0.00167
F13 0.00011 -0.00049 -0.00089
F14 0.00031 -0.00025 -0.00070
F15 -0.00003 0.00024 0.00024
F16 -0.00030 0.00001 -0.00045
F17 -0.00167 0.00787 -0.00079
F18 -0.00193 -0.00257 -0.00318
F19 -0.00022 0.00021 -0.00111
F20 0.00017 -0.00026 -0.00099
F21 -0.00109 -0.00088 -0.00040
F22 0.00087 -0.00026 0.00149
F23 -0.00044 0.00045 -0.00121
F24 -0.00022 0.00024 -0.00043
F25 0.00009 -0.00017 -0.00030
F26 -0.07451 0.09970 0.02271
F27 0.00024 0.00002 -0.00066
F28 0.00039 -0.00025 -0.00087
Fe1 0.00461 -0.00522 -0.00008
Fe2 -0.00002 0.00002 0.00131
Fe3 -0.00072 0.00003 -0.00024
Fe4 -0.00174 -0.00032 -0.00411
Fe5 0.00061 0.00081 0.00075
Fe6 0.00000 -0.00060 0.00174
Fe7 -0.00018 0.00014 0.00199
Fe8 -0.00030 0.00006 0.00095
Fe9 -0.00051 -0.00320 -0.00024
Fe10 0.00042 -0.00138 0.00163
Ni1 -0.00038 0.00261 -0.00338
Ni2 -0.00020 0.00014 0.00279
Ni3 -0.00003 0.00319 -0.00077
Ni4 0.00321 -0.02706 0.00880
Ni5 0.01493 -0.01538 -0.01611
Ni6 0.00071 -0.00006 0.00065
Ni7 0.02527 -0.01781 -0.02174
Ni8 0.00022 0.00020 0.00179
O1 0.01343 -0.03463 0.00532
O2 0.00230 -0.00372 -0.00026
O3 0.01491 0.00545 0.00747
O4 0.00741 0.00253 0.00777

F26 moved by -0.00019 -0.00154 0.01492; energy -116546.971830
F1 -0.00096 0.00078 0.00212
F2 0.00065 -0.00069 0.00163
F3 -0.00174 0.00802 0.00615
F4 -0.00526 -0.00519 0.00511
F5 0.00006 -0.00053 0.00069
F6 -0.00043 0.00046 0.00101
F7 0.00105 -0.00142 0.00328
F8 -0.00221 0.00166 -0.00022
F9 0.00013 -0.00012 0.00083
F10 0.00045 -0.00035 0.00117
F11 -0.00067 0.00024 0.00193
F12 0.00042 -0.00069 -0.00556
F13 -0.00037 0.00007 0.00143
F14 -0.00041 0.00023 0.00132
F15 -0.00065 0.00079 0.00209
F16 0.00036 -0.00043 0.00157
F17 -0.01185 -0.00206 0.00944
F18 0.00270 0.00748 0.00549
F19 0.00049 -0.00031 0.00091
F20 -0.00056 0.00022 0.00106
F21 -0.00048 -0.00141 0.00150
F22 0.00247 -0.00146 0.00101
F23 0.00022 -0.00005 0.00070
F24 0.00047 -0.00020 0.00158
F25 -0.00062 0.00027 0.00174
F26 0.02996 0.00051 -0.10046
F27 -0.00043 0.00025 0.00130
F28 -0.00032 0.00017 0.00109
Fe1 0.00978 0.00426 0.01907
Fe2 0.00045 -0.00030 -0.00286
Fe3 -0.00137 0.00038 -0.00439
Fe4 0.00000 -0.00139 0.00985
Fe5 -0.00089 0.00125 -0.00252
Fe6 -0.00057 -0.00020 -0.00240
Fe7 0.00046 -0.00022 -0.00218
Fe8 0.00021 -0.00020 -0.00322
Fe9 0.00046 -0.00289 -0.00379
Fe10 -0.00156 0.00039 -0.00269
Ni1 0.00051 -0.00061 0.00738
Ni2 0.00020 -0.00011 -0.00108
Ni3 0.00178 0.00132 -0.00456
Ni4 -0.00261 -0.02149 0.02880
Ni5 -0.00346 0.00074 0.01934
Ni6 0.00038 0.00022 -0.00314
Ni7 -0.01881 0.01288 0.02897
Ni8 -0.00007 0.00039 -0.00206
O1 0.00244 0.00492 -0.01584
O2 -0.00286 0.00110 -0.00301
O3 -0.00617 -0.00396 -0.01589
O4 0.00922 -0.00267 0.00633

F26 moved by 0.00019 0.00154 -0.01492; energy -116546.971816
F1 0.00038 0.00002 -0.00111
F2 -0.00061 0.00013 -0.00184
F3 0.00054 -0.00659 -0.00261
F4 0.00579 0.00517 -0.00450
F5 -0.00113 0.00020 -0.00264
F6 0.00084 -0.00028 -0.00245
F7 -0.00064 -0.00017 -0.00096
F8 0.00186 -0.00115 -0.00027
F9 -0.00087 0.00069 -0.00249
F10 -0.00080 0.00048 -0.00234
F11 0.00058 -0.00050 -0.00154
F12 0.00107 0.00081 0.00844
F13 0.00054 -0.00049 -0.00235
F14 0.00082 -0.00059 -0.00209
F15 0.00050 0.00008 -0.00105
F16 -0.00076 0.00032 -0.00186
F17 0.01053 0.00319 -0.00746
F18 -0.00188 -0.00718 -0.00510
F19 -0.00072 0.00056 -0.00250
F20 0.00067 -0.00059 -0.00240
F21 -0.00172 -0.00080 -0.00149
F22 -0.00230 0.00184 -0.00140
F23 -0.00093 0.00058 -0.00262
F24 -0.00069 0.00054 -0.00181
F25 0.00057 -0.00052 -0.00171
F26 -0.03096 0.00170 0.10094
F27 0.00069 -0.00045 -0.00212
F28 0.00088 -0.00054 -0.00222
Fe1 -0.00625 -0.00378 -0.02266
Fe2 -0.00036 0.00023 0.00420
Fe3 -0.00015 -0.00036 0.00257
Fe4 -0.00087 -0.00051 -0.01360
Fe5 0.00101 -0.00132 0.00480
Fe6 0.00039 -0.00088 0.00461
Fe7 -0.00063 0.00045 0.00483
Fe8 -0.00064 0.00025 0.00383
Fe9 -0.00002 -0.00076 0.00233
Fe10 0.00157 -0.00034 0.00483
Ni1 -0.00077 -0.00015 -0.01101
Ni2 -0.00042 0.00022 0.00553
Ni3 -0.00019 0.00041 0.00137
Ni4 0.00277 0.01899 -0.03345
Ni5 0.00355 -0.00123 -0.02151
Ni6 0.00081 -0.00016 0.00321
Ni7 0.01955 -0.01028 -0.03077
Ni8 0.00042 0.00006 0.00446
O1 -0.00230 -0.00437 0.01788
O2 0.00208 0.00008 0.00404
O3 0.00429 0.00332 0.01731
O4 -0.00607 0.00371 -0.00120

F27 moved by 0.01500 -0.00017 0.00003; energy -116546.971782
F1 0.00004 0.00020 -0.00037
F2 -0.00029 -0.00006 -0.00103
F3 -0.00054 0.00060 0.00113
F4 0.00259 0.00151 0.00623
F5 0.00296 0.00700 -0.00770
F6 0.00070 0.00011 -0.00190
F7 -0.00020 -0.00055 0.00026
F8 0.00157 0.00129 0.00002
F9 0.00275 -0.01249 0.00473
F10 -0.00032 0.00032 -0.00138
F11 0.00026 -0.00032 -0.00071
F12 0.00101 0.00009 0.00088
F13 0.00169 0.00908 0.00336
F14 0.00215 -0.00177 -0.00304
F15 0.00024 0.00022 -0.00034
F16 -0.00049 0.00012 -0.00105
F17 -0.00039 0.00057 0.00028
F18 -0.00366 0.00389 -0.00457
F19 -0.00432 -0.00172 -0.00175
F20 0.00009 -0.00053 -0.00150
F21 -0.00147 -0.00087 -0.00087
F22 0.00307 -0.00719 -0.00653
F23 0.02688 -0.00074 0.00893
F24 -0.00058 0.00028 -0.00090
F25 0.00028 -0.00032 -0.00088
F26 -0.00018 0.00009 0.00008
F27 -0.10598 0.00583 0.06612
F28 0.00046 -0.00082 0.00174
Fe1 0.00137 0.00021 -0.00104
Fe2 -0.00014 0.00015 0.00250
Fe3 -0.00049 -0.00016 0.00089
Fe4 -0.00046 -0.00090 -0.00079
Fe5 0.00470 0.00308 -0.00592
Fe6 -0.00034 -0.00191 0.00150
Fe7 0.03812 -0.02209 -0.03683
Fe8 -0.00058 0.00018 0.00213
Fe9 0.00027 -0.00180 0.00097
Fe10 0.03011 0.01540 -0.02240
Ni1 -0.00328 -0.00109 0.00001
Ni2 -0.00285 -0.00001 -0.00231
Ni3 0.00075 0.00089 -0.00004
Ni4 0.00009 -0.00035 -0.00183
Ni5 0.00012 0.00219 -0.00081
Ni6 0.00073 -0.00007 0.00171
Ni7 0.00073 0.00098 0.00016
Ni8 0.00249 0.00046 0.00305
O1 -0.00018 0.00013 -0.00060
O2 -0.00044 0.00063 -0.00053
O3 -0.00048 -0.00024 -0.00036
O4 0.00145 0.00057 0.00130

F27 moved by -0.01500 0.00017 -0.00003; energy -116546.971775
F1 -0.00062 0.00058 0.00139
F2 0.00033 -0.00050 0.00079
F3 -0.00067 0.00069 0.00235
F4 -0.00222 -0.00159 -0.00543
F5 -0.00405 -0.00724 0.00565
F6 -0.00032 0.00006 0.00047
F7 0.00060 -0.00103 0.00207
F8 -0.00192 -0.00086 -0.00045
F9 -0.00352 0.01296 -0.00634
F10 -0.00002 -0.00020 0.00023
F11 -0.00035 0.00005 0.00110
F12 0.00050 0.00000 0.00196
F13 -0.00158 -0.00956 -0.00414
F14 -0.00170 0.00139 0.00224
F15 -0.00039 0.00065 0.00140
F16 0.00011 -0.00024 0.00081
F17 -0.00060 0.00067 0.00141
F18 0.00455 -0.00345 0.00509
F19 0.00411 0.00202 0.00024
F20 0.00000 0.00016 0.00015
F21 -0.00072 -0.00134 0.00089
F22 -0.00281 0.00769 0.00628
F23 -0.02757 0.00141 -0.01099
F24 0.00034 0.00007 0.00064
F25 -0.00032 0.00008 0.00091
F26 -0.00010 0.00037 0.00125
F27 0.10708 -0.00240 -0.06618
F28 0.00012 0.00046 -0.00288
Fe1 0.00165 0.00003 -0.00292
Fe2 0.00023 -0.00021 -0.00118
Fe3 -0.00102 0.00018 -0.00272
Fe4 -0.00042 -0.00097 -0.00297
Fe5 -0.00466 -0.00349 0.00796
Fe6 0.00012 0.00083 0.00067
Fe7 -0.03635 0.02057 0.03679
Fe8 0.00014 -0.00012 -0.00153
Fe9 0.00021 -0.00183 -0.00247
Fe10 -0.03286 -0.01694 0.02650
Ni1 0.00306 0.00032 -0.00346
Ni2 0.00263 -0.00003 0.00676
Ni3 0.00083 0.00083 -0.00317
Ni4 0.00022 -0.00034 -0.00393
Ni5 -0.00122 -0.00198 -0.00026
Ni6 0.00046 0.00013 -0.00167
Ni7 0.00074 0.00113 -0.00214
Ni8 -0.00213 0.00001 -0.00066
O1 0.00034 0.00040 0.00254
O2 -0.00032 0.00053 0.00168
O3 -0.00143 -0.00043 0.00161
O4 0.00149 0.00054 0.00368

F27 moved by -0.00639 0.01357 0.00006; energy -116546.971774
F1 -0.00062 0.00058 0.00140
F2 0.00034 -0.00051 0.00080
F3 -0.00070 0.00071 0.00233
F4 0.00509 -0.00239 0.00521
F5 -0.00083 -0.00519 0.00044
F6 -0.00005 0.00047 0.00048
F7 0.00061 -0.00103 0.00207
F8 -0.00005 0.00228 -0.00047
F9 -0.01230 0.02500 -0.01084
F10 0.00012 -0.00028 0.00023
F11 -0.00036 0.00005 0.00110
F12 0.00070 0.00027 0.00192
F13 0.00801 0.00538 -0.00408
F14 -0.00210 0.00061 0.00221
F15 -0.00039 0.00065 0.00141
F16 0.00011 -0.00023 0.00081
F17 -0.00057 0.00067 0.00144
F18 0.00089 0.00311 -0.00556
F19 0.00496 0.00574 0.00556
F20 -0.00022 -0.00021 0.00017
F21 -0.00072 -0.00134 0.00089
F22 -0.00798 -0.00069 0.00611
F23 -0.01318 -0.00176 -0.00628
F24 0.00017 0.00016 0.00070
F25 -0.00032 0.00009 0.00092
F26 -0.00025 0.00012 0.00122
F27 0.04714 -0.09584 -0.06606
F28 -0.00031 -0.00008 -0.00295
Fe1 0.00173 -0.00002 -0.00312
Fe2 0.00029 -0.00014 -0.00119
Fe3 -0.00103 0.00018 -0.00272
Fe4 -0.00040 -0.00090 -0.00297
Fe5 0.00144 0.03652 0.02714
Fe6 -0.00130 0.00165 -0.00091
Fe7 -0.03382 0.02470 0.03659
Fe8 0.00010 -0.00021 -0.00155
Fe9 0.00022 -0.00184 -0.00249
Fe10 0.00170 0.00595 0.00740
Ni1 0.00053 -0.00351 -0.00344
Ni2 0.00106 -0.00238 0.00678
Ni3 0.00083 0.00083 -0.00317
Ni4 0.00017 -0.00031 -0.00375
Ni5 0.00099 0.00154 -0.00021
Ni6 0.00047 0.00013 -0.00167
Ni7 0.00067 0.00102 -0.00214
Ni8 -0.00095 -0.00070 0.00071
O1 0.00003 0.00070 0.00193
O2 -0.00030 0.00058 0.00169
O3 -0.00106 -0.00059 0.00227
O4 0.00146 0.00050 0.00369

F27 moved by 0.00639 -0.01357 -0.00006; energy -116546.971781
F1 0.00004 0.00020 -0.00037
F2 -0.00030 -0.00005 -0.00103
F3 -0.00052 0.00058 0.00115
F4 -0.00471 0.00221 -0.00446
F5 -0.00029 0.00479 -0.00229
F6 0.00042 -0.00031 -0.00191
F7 -0.00020 -0.00055 0.00025
F8 -0.00024 -0.00171 0.00001
F9 0.01151 -0.02450 0.00904
F10 -0.00045 0.00040 -0.00138
F11 0.00027 -0.00032 -0.00071
F12 0.00081 -0.00018 0.00092
F13 -0.00778 -0.00569 0.00329
F14 0.00256 -0.00105 -0.00303
F15 0.00024 0.00022 -0.00035
F16 -0.00049 0.00012 -0.00105
F17 -0.00041 0.00057 0.00025
F18 -0.00007 -0.00270 0.00613
F19 -0.00527 -0.00552 -0.00726
F20 0.00032 -0.00014 -0.00151
F21 -0.00147 -0.00087 -0.00087
F22 0.00806 0.00089 -0.00636
F23 0.01253 0.00239 0.00441
F24 -0.00041 0.00018 -0.00096
F25 0.00029 -0.00033 -0.00088
F26 -0.00004 0.00034 0.00011
F27 -0.04981 0.09340 0.06595
F28 0.00087 -0.00030 0.00181
Fe1 0.00130 0.00025 -0.00084
Fe2 -0.00020 0.00007 0.00252
Fe3 -0.00049 -0.00016 0.00089
Fe4 -0.00049 -0.00097 -0.00078
Fe5 -0.00108 -0.03342 -0.02282
Fe6 0.00110 -0.00275 0.00310
Fe7 0.03607 -0.02544 -0.03662
Fe8 -0.00053 0.00026 0.00215
Fe9 0.00027 -0.00180 0.00098
Fe10 -0.00141 -0.00568 -0.00552
Ni1 -0.00075 0.00275 -0.00001
Ni2 -0.00114 0.00254 -0.00233
Ni3 0.00075 0.00088 -0.00004
Ni4 0.00014 -0.00038 -0.00201
Ni5 -0.00210 -0.00135 -0.00086
Ni6 0.00073 -0.00007 0.00172
Ni7 0.00081 0.00108 0.00016
Ni8 0.00129 0.00119 0.00167
O1 0.00014 -0.00017 0.00001
O2 -0.00047 0.00059 -0.00053
O3 -0.00086 -0.00008 -0.00102
O4 0.00147 0.00061 0.00129

F27 moved by -0.00019 -0.00154 0.01492; energy -116546.971837
F1 -0.00115 0.00090 0.00286
F2 0.00090 -0.00085 0.00234
F3 -0.00081 0.00079 0.00333
F4 0.00647 0.00199 0.00740
F5 -0.00718 -0.00854 0.00625
F6 -0.00048 0.00048 0.00181
F7 0.00126 -0.00143 0.00361
F8 -0.00039 -0.00016 -0.00524
F9 -0.00383 0.00749 -0.01046
F10 0.00061 -0.00044 0.00166
F11 -0.00090 0.00049 0.00261
F12 0.00034 0.00026 0.00325
F13 0.00286 -0.00369 -0.00989
F14 -0.00221 0.00139 0.00035
F15 -0.00091 0.00099 0.00286
F16 0.00059 -0.00060 0.00216
F17 -0.00074 0.00075 0.00238
F18 0.00165 -0.00752 0.00879
F19 0.00488 0.00857 0.00559
F20 -0.00059 0.00022 0.00169
F21 -0.00010 -0.00173 0.00236
F22 -0.00565 0.00472 0.00465
F23 -0.01051 0.00124 -0.01119
F24 0.00062 -0.00027 0.00225
F25 -0.00096 0.00038 0.00242
F26 -0.00037 0.00040 0.00235
F27 0.06622 -0.03014 -0.10078
F28 0.00280 -0.00169 0.00123
Fe1 0.00190 -0.00005 -0.00483
Fe2 0.00066 -0.00045 -0.00434
Fe3 -0.00146 0.00044 -0.00574
Fe4 -0.00017 -0.00103 -0.00473
Fe5 -0.00111 0.01610 0.02719
Fe6 -0.00202 0.00013 -0.00333
Fe7 -0.02869 0.01766 0.04096
Fe8 0.00042 -0.00030 -0.00461
Fe9 0.00014 -0.00186 -0.00535
Fe10 -0.02078 -0.00995 0.03026
Ni1 -0.00021 0.00009 -0.00521
Ni2 -0.00062 0.00068 0.01304
Ni3 0.00090 0.00077 -0.00578
Ni4 0.00006 -0.00026 -0.00558
Ni5 -0.00245 0.00100 -0.00435
Ni6 0.00029 0.00029 -0.00445
Ni7 0.00072 0.00107 -0.00377
Ni8 -0.00112 0.00139 -0.00310
O1 0.00076 0.00029 0.00409
O2 -0.00018 0.00051 0.00351
O3 -0.00094 -0.00089 0.00386
O4 0.00151 0.00044 0.00561

F27 moved by 0.00019 0.00154 -0.01492; energy -116546.971847
F1 0.00058 -0.00012 -0.00183
F2 -0.00085 0.00029 -0.00255
F3 -0.00040 0.00050 0.00013
F4 -0.00594 -0.00205 -0.00647
F5 0.00633 0.00837 -0.00839
F6 0.00090 -0.00029 -0.00325
F7 -0.00086 -0.00015 -0.00127
F8 0.00009 0.00064 0.00455
F9 0.00313 -0.00691 0.00887
F10 -0.00094 0.00055 -0.00284
F11 0.00080 -0.00071 -0.00222
F12 0.00118 -0.00017 -0.00041
F13 -0.00275 0.00329 0.00900
F14 0.00263 -0.00175 -0.00110
F15 0.00076 -0.00013 -0.00180
F16 -0.00097 0.00048 -0.00247
F17 -0.00025 0.00048 -0.00070
F18 -0.00077 0.00773 -0.00802
F19 -0.00515 -0.00851 -0.00728
F20 0.00068 -0.00062 -0.00304
F21 -0.00209 -0.00049 -0.00233
F22 0.00572 -0.00426 -0.00483
F23 0.00981 -0.00072 0.00934
F24 -0.00085 0.00062 -0.00245
F25 0.00087 -0.00064 -0.00238
F26 0.00010 0.00006 -0.00103
F27 -0.06685 0.03129 0.10082
F28 -0.00230 0.00136 -0.00239
Fe1 0.00113 0.00029 0.00088
Fe2 -0.00057 0.00039 0.00567
Fe3 -0.00005 -0.00042 0.00390
Fe4 -0.00072 -0.00084 0.00097
Fe5 0.00111 -0.01559 -0.02487
Fe6 0.00185 -0.00121 0.00552
Fe7 0.03067 -0.01888 -0.03967
Fe8 -0.00085 0.00036 0.00522
Fe9 0.00032 -0.00177 0.00384
Fe10 0.01954 0.00960 -0.02780
Ni1 -0.00004 -0.00083 0.00174
Ni2 0.00038 -0.00057 -0.00877
Ni3 0.00068 0.00094 0.00257
Ni4 0.00023 -0.00042 -0.00019
Ni5 0.00129 -0.00076 0.00331
Ni6 0.00091 -0.00023 0.00451
Ni7 0.00075 0.00103 0.00178
Ni8 0.00148 -0.00095 0.00548
O1 -0.00057 0.00024 -0.00214
O2 -0.00058 0.00066 -0.00236
O3 -0.00097 0.00020 -0.00260
O4 0.00144 0.00066 -0.00062

F28 moved by 0.01500 -0.00017 0.00003; energy -116546.971748
F1 0.00000 0.00021 -0.00031
F2 -0.00056 -0.00030 -0.00129
F3 -0.00053 0.00059 0.00117
F4 -0.00003 0.00024 -0.00033
F5 0.02523 -0.00099 0.00658
F6 0.00184 0.00298 -0.00111
F7 -0.00018 -0.00057 0.00033
F8 0.00030 0.00025 -0.00128
F9 -0.00544 -0.00105 -0.00131
F10 0.00302 0.00121 0.00557
F11 0.00042 -0.00009 -0.00050
F12 0.00086 -0.00001 0.00083
F13 0.00212 -0.00224 -0.00327
F14 0.00236 0.00994 0.00346
F15 0.00022 0.00025 -0.00028
F16 0.00007 0.00030 -0.00089
F17 -0.00040 0.00057 0.00029
F18 -0.00006 0.00033 -0.00046
F19 0.00259 -0.01140 0.00390
F20 0.00508 -0.00966 -0.01077
F21 -0.00143 -0.00089 -0.00080
F22 0.00012 -0.00014 -0.00091
F23 0.00289 0.00702 -0.00788
F24 -0.00523 0.00286 -0.00406
F25 0.00011 -0.00046 -0.00067
F26 -0.00003 0.00016 0.00006
F27 0.00029 -0.00069 0.00213
F28 -0.11112 -0.00792 0.06081
Fe1 0.00137 0.00019 -0.00098
Fe2 -0.00343 -0.00022 0.00287
Fe3 -0.00033 -0.00019 0.00068
Fe4 -0.00052 -0.00092 -0.00082
Fe5 -0.00019 -0.00136 0.00128
Fe6 0.00599 0.00317 -0.00571
Fe7 -0.00202 0.00009 -0.00337
Fe8 -0.00018 0.00230 0.00000
Fe9 0.00025 -0.00180 0.00087
Fe10 0.00222 -0.00001 0.00290
Ni1 -0.00015 -0.00033 -0.00020
Ni2 0.02967 -0.01150 -0.02113
Ni3 0.00075 0.00089 -0.00014
Ni4 0.00015 -0.00036 -0.00196
Ni5 -0.00072 0.00016 0.00092
Ni6 0.00071 -0.00011 0.00165
Ni7 0.00076 0.00103 -0.00003
Ni8 0.04315 0.01727 -0.02613
O1 0.00001 0.00032 -0.00011
O2 -0.00046 0.00061 -0.00046
O3 -0.00098 -0.00029 -0.00052
O4 0.00146 0.00060 0.00140

F28 moved by -0.01500 0.00017 -0.00003; energy -116546.971747
F1 -0.00057 0.00058 0.00135
F2 0.00061 -0.00027 0.00109
F3 -0.00068 0.00070 0.00230
F4 0.00038 -0.00041 0.00109
F5 -0.02632 0.00063 -0.00844
F6 -0.00141 -0.00270 -0.00038
F7 0.00058 -0.00101 0.00201
F8 -0.00068 0.00028 0.00077
F9 0.00474 0.00156 -0.00043
F10 -0.00330 -0.00116 -0.00676
F11 -0.00052 -0.00014 0.00091
F12 0.00066 0.00010 0.00201
F13 -0.00194 0.00188 0.00243
F14 -0.00191 -0.01021 -0.00422
F15 -0.00037 0.00061 0.00135
F16 -0.00045 -0.00042 0.00061
F17 -0.00058 0.00066 0.00139
F18 0.00094 0.00014 0.00099
F19 -0.00283 0.01175 -0.00554
F20 -0.00498 0.00906 0.00919
F21 -0.00076 -0.00132 0.00083
F22 0.00012 0.00046 0.00057
F23 -0.00355 -0.00655 0.00607
F24 0.00492 -0.00258 0.00392
F25 -0.00018 0.00021 0.00072
F26 -0.00025 0.00030 0.00127
F27 -0.00006 0.00049 -0.00292
F28 0.11023 0.00387 -0.06176
Fe1 0.00165 0.00005 -0.00298
Fe2 0.00351 0.00017 -0.00156
Fe3 -0.00119 0.00022 -0.00255
Fe4 -0.00036 -0.00096 -0.00294
Fe5 0.00032 0.00131 0.00098
Fe6 -0.00612 -0.00390 0.00810
Fe7 0.00188 0.00025 0.00597
Fe8 -0.00027 -0.00224 0.00058
Fe9 0.00021 -0.00183 -0.00239
Fe10 -0.00224 0.00006 -0.00079
Ni1 -0.00008 -0.00043 -0.00327
Ni2 -0.03210 0.01301 0.02785
Ni3 0.00083 0.00083 -0.00308
Ni4 0.00013 -0.00032 -0.00382
Ni5 -0.00039 0.00005 -0.00200
Ni6 0.00049 0.00017 -0.00162
Ni7 0.00072 0.00106 -0.00196
Ni8 -0.03924 -0.01486 0.02598
O1 0.00018 0.00020 0.00206
O2 -0.00031 0.00056 0.00163
O3 -0.00093 -0.00039 0.00179
O4 0.00148 0.00052 0.00359

F28 moved by -0.00639 0.01357 0.00006; energy -116546.971774
F1 -0.00058 0.00054 0.00133
F2 0.00023 0.00006 0.00066
F3 -0.00067 0.00069 0.00227
F4 0.00049 -0.00049 0.00108
F5 -0.01227 -0.00314 -0.00491
F6 0.00173 0.00156 -0.00077
F7 0.00056 -0.00099 0.00198
F8 -0.00037 0.00072 0.00073
F9 0.00409 0.00576 0.00693
F10 0.00461 -0.00239 0.00448
F11 -0.00018 0.00018 0.00082
F12 0.00066 0.00010 0.00200
F13 -0.00256 0.00021 0.00230
F14 0.00814 0.00603 -0.00430
F15 -0.00034 0.00064 0.00133
F16 -0.00016 -0.00069 0.00108
F17 -0.00057 0.00066 0.00137
F18 0.00077 0.00019 0.00096
F19 -0.01254 0.02378 -0.00879
F20 -0.00993 0.00015 0.00869
F21 -0.00076 -0.00132 0.00081
F22 -0.00016 0.00000 0.00053
F23 0.00081 -0.00435 -0.00093
F24 0.00118 0.00438 -0.00748
F25 -0.00029 -0.00018 0.00064
F26 -0.00025 0.00030 0.00125
F27 -0.00051 0.00000 -0.00287
F28 0.04273 -0.09739 -0.05588
Fe1 0.00164 0.00005 -0.00294
Fe2 0.00128 -0.00309 -0.00149
Fe3 -0.00107 0.00013 -0.00264
Fe4 -0.00036 -0.00097 -0.00291
Fe5 -0.00102 0.00204 -0.00068
Fe6 0.00092 0.03308 0.02424
Fe7 0.00110 -0.00264 0.00517
Fe8 0.00165 0.00107 0.00068
Fe9 0.00021 -0.00183 -0.00233
Fe10 -0.00098 -0.00081 0.00091
Ni1 -0.00005 -0.00037 -0.00321
Ni2 -0.02530 0.02337 0.02719
Ni3 0.00083 0.00082 -0.00303
Ni4 0.00013 -0.00032 -0.00379
Ni5 -0.00043 -0.00001 -0.00195
Ni6 0.00035 0.00026 -0.00146
Ni7 0.00072 0.00106 -0.00193
Ni8 -0.00388 0.01228 0.00598
O1 0.00018 0.00020 0.00202
O2 -0.00031 0.00056 0.00159
O3 -0.00093 -0.00038 0.00175
O4 0.00148 0.00052 0.00355

F28 moved by 0.00639 -0.01357 -0.00006; energy -116546.971779
F1 0.00000 0.00025 -0.00029
F2 -0.00018 -0.00063 -0.00087
F3 -0.00053 0.00059 0.00119
F4 -0.00012 0.00032 -0.00032
F5 0.01113 0.00283 0.00290
F6 -0.00141 -0.00142 -0.00070
F7 -0.00016 -0.00059 0.00036
F8 0.00000 -0.00018 -0.00125
F9 -0.00474 -0.00519 -0.00846
F10 -0.00494 0.00252 -0.00564
F11 0.00009 -0.00043 -0.00041
F12 0.00086 -0.00001 0.00085
F13 0.00269 -0.00065 -0.00312
F14 -0.00772 -0.00645 0.00351
F15 0.00019 0.00023 -0.00026
F16 -0.00022 0.00057 -0.00135
F17 -0.00041 0.00057 0.00031
F18 0.00011 0.00028 -0.00043
F19 0.01230 -0.02345 0.00734
F20 0.01017 -0.00042 -0.01022
F21 -0.00143 -0.00089 -0.00077
F22 0.00039 0.00031 -0.00088
F23 -0.00147 0.00490 -0.00105
F24 -0.00132 -0.00408 0.00721
F25 0.00023 -0.00007 -0.00059
F26 -0.00003 0.00016 0.00008
F27 0.00076 -0.00017 0.00208
F28 -0.03948 0.09911 0.05444
Fe1 0.00137 0.00019 -0.00101
Fe2 -0.00121 0.00303 0.00281
Fe3 -0.00045 -0.00011 0.00077
Fe4 -0.00052 -0.00092 -0.00086
Fe5 0.00113 -0.00208 0.00294
Fe6 -0.00154 -0.03718 -0.02399
Fe7 -0.00136 0.00280 -0.00258
Fe8 -0.00210 -0.00100 -0.00009
Fe9 0.00023 -0.00180 0.00081
Fe10 0.00098 0.00084 0.00120
Ni1 -0.00019 -0.00039 -0.00025
Ni2 0.02296 -0.02217 -0.02061
Ni3 0.00075 0.00089 -0.00019
Ni4 0.00015 -0.00036 -0.00199
Ni5 -0.00067 0.00022 0.00088
Ni6 0.00084 -0.00020 0.00149
Ni7 0.00076 0.00104 -0.00006
Ni8 0.00405 -0.01201 -0.00339
O1 0.00001 0.00032 -0.00007
O2 -0.00045 0.00061 -0.00043
O3 -0.00097 -0.00030 -0.00048
O4 0.00147 0.00059 0.00144

F28 moved by -0.00019 -0.00154 0.01492; energy -116546.971777
F1 -0.00112 0.00090 0.00274
F2 0.00119 -0.00060 0.00220
F3 -0.00079 0.00078 0.00325
F4 0.00103 -0.00061 0.00250
F5 -0.00823 0.00100 -0.01155
F6 -0.00036 -0.00071 -0.00493
F7 0.00123 -0.00141 0.00348
F8 -0.00088 0.00069 0.00215
F9 0.00331 0.00951 0.00773
F10 0.00551 0.00167 0.00558
F11 -0.00115 0.00059 0.00266
F12 0.00047 0.00020 0.00302
F13 -0.00266 0.00162 -0.00038
F14 0.00330 -0.00372 -0.00894
F15 -0.00088 0.00096 0.00273
F16 0.00046 -0.00101 0.00186
F17 -0.00072 0.00074 0.00232
F18 0.00125 -0.00032 0.00239
F19 -0.00298 0.00619 -0.01043
F20 -0.00839 0.00604 0.00657
F21 -0.00014 -0.00169 0.00225
F22 -0.00058 0.00061 0.00209
F23 -0.00740 -0.00730 0.00752
F24 0.00011 -0.00807 0.00931
F25 -0.00090 0.00035 0.00230
F26 -0.00044 0.00041 0.00231
F27 0.00250 -0.00164 0.00142
F28 0.06314 -0.02080 -0.10795
Fe1 0.00189 -0.00007 -0.00468
Fe2 0.00065 0.00009 -0.00330
Fe3 -0.00137 0.00038 -0.00550
Fe4 -0.00023 -0.00100 -0.00473
Fe5 -0.00179 0.00042 -0.00347
Fe6 -0.00107 0.01545 0.02633
Fe7 -0.00161 0.00116 0.01184
Fe8 -0.00191 0.00078 -0.00358
Fe9 0.00014 -0.00185 -0.00513
Fe10 -0.00116 0.00155 -0.00352
Ni1 0.00008 -0.00048 -0.00579
Ni2 -0.01845 0.00991 0.03656
Ni3 0.00088 0.00078 -0.00559
Ni4 0.00010 -0.00028 -0.00541
Ni5 -0.00035 0.00000 -0.00466
Ni6 0.00040 0.00020 -0.00420
Ni7 0.00069 0.00108 -0.00361
Ni8 -0.02359 -0.01304 0.03770
O1 0.00037 0.00011 0.00391
O2 -0.00019 0.00052 0.00340
O3 -0.00089 -0.00049 0.00376
O4 0.00151 0.00045 0.00545

F28 moved by 0.00019 0.00154 -0.01492; energy -116546.971795
F1 0.00055 -0.00010 -0.00171
F2 -0.00115 0.00004 -0.00239
F3 -0.00037 0.00047 0.00015
F4 -0.00068 0.00044 -0.00175
F5 0.00713 -0.00134 0.00953
F6 0.00078 0.00095 0.00360
F7 -0.00083 -0.00018 -0.00114
F8 0.00050 -0.00016 -0.00268
F9 -0.00399 -0.00869 -0.00918
F10 -0.00597 -0.00162 -0.00689
F11 0.00107 -0.00083 -0.00226
F12 0.00103 -0.00011 -0.00017
F13 0.00280 -0.00200 -0.00058
F14 -0.00288 0.00333 0.00817
F15 0.00072 -0.00009 -0.00168
F16 -0.00085 0.00090 -0.00214
F17 -0.00025 0.00048 -0.00063
F18 -0.00038 0.00080 -0.00187
F19 0.00275 -0.00597 0.00878
F20 0.00873 -0.00661 -0.00811
F21 -0.00205 -0.00051 -0.00221
F22 0.00081 -0.00029 -0.00242
F23 0.00646 0.00769 -0.00920
F24 -0.00029 0.00867 -0.00977
F25 0.00084 -0.00061 -0.00224
F26 0.00016 0.00005 -0.00098
F27 -0.00218 0.00141 -0.00218
F28 -0.06268 0.01914 0.10643
Fe1 0.00109 0.00033 0.00078
Fe2 -0.00055 -0.00017 0.00461
Fe3 -0.00015 -0.00036 0.00364
Fe4 -0.00066 -0.00089 0.00095
Fe5 0.00188 -0.00047 0.00572
Fe6 0.00093 -0.01704 -0.02412
Fe7 0.00145 -0.00093 -0.00906
Fe8 0.00152 -0.00075 0.00414
Fe9 0.00024 -0.00175 0.00362
Fe10 0.00113 -0.00148 0.00561
Ni1 -0.00032 -0.00029 0.00233
Ni2 0.01654 -0.00881 -0.03092
Ni3 0.00068 0.00094 0.00237
Ni4 0.00019 -0.00040 -0.00037
Ni5 -0.00075 0.00021 0.00359
Ni6 0.00080 -0.00014 0.00423
Ni7 0.00078 0.00102 0.00162
Ni8 0.02565 0.01424 -0.03606
O1 -0.00018 0.00042 -0.00196
O2 -0.00054 0.00064 -0.00226
O3 -0.00098 -0.00020 -0.00246
O4 0.00147 0.00064 -0.00049

Fe1 moved by 0.01500 -0.00017 0.00003; energy -116546.970991
F1 0.00220 0.00041 0.00113
F2 0.00022 -0.00039 0.00031
F3 0.04487 -0.02434 -0.03233
F4 0.00279 -0.00049 0.00169
F5 -0.00039 -0.00025 -0.00059
F6 0.00008 0.00018 -0.00032
F7 0.00035 -0.00022 0.00314
F8 -0.00017 0.00119 0.00082
F9 -0.00012 0.00015 -0.00043
F10 -0.00001 -0.00004 -0.00017
F11 -0.00025 -0.00011 0.00066
F12 0.00700 0.00276 0.00086
F13 -0.00014 -0.00016 -0.00014
F14 0.00006 -0.00008 0.00002
F15 -0.00010 -0.00058 -0.00024
F16 -0.00010 -0.00014 0.00025
F17 -0.00281 0.00002 0.00049
F18 0.00020 -0.00081 -0.00033
F19 0.00003 0.00003 -0.00039
F20 -0.00009 -0.00012 -0.00027
F21 -0.00446 -0.00068 -0.00017
F22 -0.00139 0.00030 0.00072
F23 -0.00019 0.00012 -0.00056
F24 0.00001 0.00008 0.00031
F25 -0.00013 0.00006 0.00041
F26 0.01118 0.00191 0.00856
F27 -0.00002 0.00007 -0.00003
F28 0.00015 -0.00010 -0.00017
Fe1 -0.21261 0.01993 0.03484
Fe2 0.00020 -0.00010 -0.00019
Fe3 -0.00196 0.00018 -0.00223
Fe4 -0.00059 -0.03243 0.00874
Fe5 -0.00017 -0.00013 0.00070
Fe6 -0.00021 -0.00046 0.00027
Fe7 0.00000 0.00005 0.00052
Fe8 -0.00014 -0.00004 -0.00046
Fe9 0.00281 -0.01498 0.01348
Fe10 0.00055 -0.00007 0.00043
Ni1 0.00287 0.00749 -0.00982
Ni2 -0.00006 0.00005 0.00147
Ni3 0.01576 -0.00105 -0.00519
Ni4 0.00918 0.02645 -0.00631
Ni5 -0.01251 0.00033 0.00292
Ni6 0.00085 0.00043 -0.00147
Ni7 0.06646 0.00143 0.00181
Ni8 0.00011 0.00027 0.00042
O1 -0.00487 -0.00137 -0.00152
O2 0.03173 0.02914 0.02132
O3 0.03838 -0.01886 -0.04247
O4 0.00548 0.00507 -0.00050

Fe1 moved by -0.01500 0.00017 -0.00003; energy -116546.970942
F1 -0.00269 0.00037 -0.00010
F2 -0.00018 -0.00018 -0.00052
F3 -0.05038 0.02856 0.03878
F4 -0.00246 0.00032 -0.00091
F5 -0.00067 -0.00008 -0.00135
F6 0.00034 0.00000 -0.00111
F7 0.00005 -0.00142 -0.00076
F8 -0.00021 -0.00066 -0.00133
F9 -0.00059 0.00041 -0.00123
F10 -0.00032 0.00015 -0.00099
F11 0.00015 -0.00013 -0.00026
F12 -0.00536 -0.00251 0.00188
F13 0.00030 -0.00025 -0.00077
F14 0.00035 -0.00028 -0.00077
F15 -0.00006 0.00145 0.00131
F16 -0.00028 0.00002 -0.00054
F17 0.00196 0.00125 0.00120
F18 0.00068 0.00130 0.00086
F19 -0.00026 0.00022 -0.00118
F20 0.00019 -0.00027 -0.00107
F21 0.00223 -0.00154 0.00021
F22 0.00164 0.00002 -0.00104
F23 -0.00049 0.00040 -0.00136
F24 -0.00024 0.00027 -0.00051
F25 0.00005 -0.00030 -0.00036
F26 -0.01240 -0.00208 -0.00828
F27 0.00026 -0.00026 -0.00080
F28 0.00042 -0.00027 -0.00095
Fe1 0.21651 -0.02293 -0.03991
Fe2 -0.00011 0.00004 0.00150
Fe3 0.00043 -0.00014 0.00036
Fe4 -0.00028 0.03058 -0.01251
Fe5 0.00028 0.00008 0.00155
Fe6 0.00002 -0.00062 0.00190
Fe7 -0.00017 0.00018 0.00211
Fe8 -0.00029 0.00010 0.00105
Fe9 -0.00234 0.01106 -0.01470
Fe10 -0.00057 0.00013 0.00168
Ni1 -0.00322 -0.00823 0.00635
Ni2 -0.00015 0.00006 0.00295
Ni3 -0.01415 0.00286 0.00197
Ni4 -0.00889 -0.02710 0.00055
Ni5 0.01148 -0.00011 -0.00403
Ni6 0.00036 -0.00039 0.00151
Ni7 -0.06466 0.00075 -0.00398
Ni8 0.00023 0.00018 0.00195
O1 0.00504 0.00178 0.00354
O2 -0.03016 -0.02592 -0.01828
O3 -0.03906 0.01681 0.04117
O4 -0.00233 -0.00367 0.00524

Fe1 moved by -0.00639 0.01357 0.00006; energy -116546.971074
F1 -0.00177 0.00178 0.00031
F2 -0.00003 -0.00026 -0.00051
F3 -0.04967 0.02620 0.03767
F4 -0.00131 0.00196 -0.00091
F5 -0.00066 -0.00008 -0.00132
F6 0.00033 0.00002 -0.00108
F7 0.00178 -0.00448 0.00282
F8 0.00049 -0.00099 -0.00094
F9 -0.00055 0.00043 -0.00120
F10 -0.00030 0.00014 -0.00096
F11 -0.00004 -0.00035 -0.00023
F12 -0.00002 0.01047 -0.00793
F13 0.00028 -0.00023 -0.00076
F14 0.00034 -0.00027 -0.00074
F15 -0.00093 0.00009 0.00123
F16 -0.00035 0.00007 -0.00047
F17 0.00080 0.00082 0.00099
F18 -0.00038 -0.00038 0.00078
F19 -0.00025 0.00022 -0.00115
F20 0.00018 -0.00027 -0.00104
F21 -0.00125 -0.00191 -0.00260
F22 0.00100 0.00051 -0.00129
F23 -0.00049 0.00036 -0.00134
F24 -0.00023 0.00026 -0.00049
F25 0.00017 -0.00005 -0.00038
F26 -0.00056 0.00681 0.00163
F27 0.00026 -0.00026 -0.00076
F28 0.00041 -0.00026 -0.00092
Fe1 0.11214 -0.16798 -0.04485
Fe2 -0.00005 0.00009 0.00144
Fe3 -0.00075 0.00044 0.00022
Fe4 -0.02777 0.05497 -0.00305
Fe5 0.00004 -0.00033 0.00149
Fe6 0.00001 -0.00061 0.00184
Fe7 -0.00017 0.00018 0.00205
Fe8 -0.00034 0.00004 0.00103
Fe9 -0.01193 -0.00434 -0.01501
Fe10 -0.00029 0.00051 0.00162
Ni1 0.00483 -0.01080 -0.00504
Ni2 -0.00014 0.00006 0.00290
Ni3 -0.00538 0.01403 0.00167
Ni4 0.01991 0.01861 0.00072
Ni5 0.00500 0.00629 0.00724
Ni6 0.00144 -0.00087 0.00123
Ni7 -0.02886 -0.01214 -0.01212
Ni8 0.00023 0.00019 0.00189
O1 0.00246 -0.00267 0.00361
O2 0.00449 0.00737 0.00329
O3 -0.03331 0.02394 0.04042
O4 0.01123 0.03267 -0.01091

Fe1 moved by 0.00639 -0.01357 -0.00006; energy -116546.971090
F1 0.00122 -0.00102 0.00071
F2 0.00007 -0.00030 0.00031
F3 0.04435 -0.02331 -0.03169
F4 0.00168 -0.00211 0.00169
F5 -0.00041 -0.00025 -0.00062
F6 0.00007 0.00017 -0.00034
F7 -0.00138 0.00289 -0.00049
F8 -0.00086 0.00152 0.00043
F9 -0.00017 0.00013 -0.00045
F10 -0.00003 -0.00003 -0.00020
F11 -0.00006 0.00011 0.00063
F12 0.00176 -0.00936 0.00981
F13 -0.00011 -0.00018 -0.00013
F14 0.00007 -0.00009 -0.00001
F15 0.00079 0.00079 -0.00016
F16 -0.00003 -0.00019 0.00020
F17 -0.00174 0.00030 0.00070
F18 0.00125 0.00084 -0.00025
F19 0.00002 0.00004 -0.00042
F20 -0.00008 -0.00011 -0.00029
F21 -0.00092 -0.00029 0.00266
F22 -0.00076 -0.00019 0.00095
F23 -0.00020 0.00018 -0.00058
F24 0.00000 0.00009 0.00027
F25 -0.00024 -0.00020 0.00043
F26 0.00021 -0.00646 -0.00034
F27 -0.00002 0.00007 -0.00006
F28 0.00016 -0.00011 -0.00020
Fe1 -0.10630 0.16935 0.04026
Fe2 0.00015 -0.00015 -0.00013
Fe3 -0.00076 -0.00042 -0.00207
Fe4 0.02689 -0.05703 -0.00095
Fe5 0.00007 0.00027 0.00076
Fe6 -0.00020 -0.00047 0.00034
Fe7 0.00001 0.00004 0.00058
Fe8 -0.00009 0.00001 -0.00045
Fe9 0.01258 0.00077 0.01378
Fe10 0.00027 -0.00045 0.00048
Ni1 -0.00506 0.00995 0.00156
Ni2 -0.00007 0.00005 0.00152
Ni3 0.00689 -0.01237 -0.00488
Ni4 -0.01964 -0.01931 -0.00648
Ni5 -0.00618 -0.00597 -0.00830
Ni6 -0.00026 0.00093 -0.00120
Ni7 0.03035 0.01424 0.01016
Ni8 0.00012 0.00026 0.00048
O1 -0.00217 0.00327 -0.00159
O2 -0.00547 -0.00658 -0.00246
O3 0.03308 -0.02499 -0.04146
O4 -0.00886 -0.03434 0.01757

Fe1 moved by -0.00019 -0.00154 0.01492; energy -116546.971475
F1 -0.00028 0.00024 -0.00283
F2 -0.00115 0.00035 -0.00303
F3 -0.02602 0.01548 0.02760
F4 -0.00114 0.00059 -0.00356
F5 -0.00151 0.00044 -0.00369
F6 0.00123 -0.00053 -0.00356
F7 -0.00069 -0.00031 -0.00151
F8 0.00029 -0.00072 -0.00270
F9 -0.00140 0.00097 -0.00363
F10 -0.00121 0.00075 -0.00345
F11 0.00119 -0.00078 -0.00267
F12 0.00143 -0.00678 0.02227
F13 0.00111 -0.00062 -0.00330
F14 0.00122 -0.00086 -0.00319
F15 0.00095 -0.00012 -0.00160
F16 -0.00110 0.00066 -0.00303
F17 -0.00082 0.00142 0.01192
F18 0.00037 0.00047 -0.00150
F19 -0.00111 0.00082 -0.00360
F20 0.00107 -0.00083 -0.00351
F21 0.00046 0.00080 -0.00058
F22 0.00133 0.00005 -0.00250
F23 -0.00129 0.00089 -0.00375
F24 -0.00105 0.00080 -0.00291
F25 0.00096 -0.00085 -0.00269
F26 0.00678 0.00073 0.02098
F27 0.00105 -0.00089 -0.00330
F28 0.00127 -0.00076 -0.00329
Fe1 0.03836 -0.00982 -0.14546
Fe2 -0.00063 0.00038 0.00641
Fe3 0.00041 0.00066 0.00539
Fe4 0.01262 0.00088 -0.03649
Fe5 0.00159 -0.00097 0.00713
Fe6 0.00070 -0.00109 0.00684
Fe7 -0.00090 0.00065 0.00704
Fe8 -0.00081 0.00037 0.00604
Fe9 0.01552 -0.01042 0.01203
Fe10 0.00036 -0.00033 0.00655
Ni1 -0.01293 -0.00767 0.00997
Ni2 -0.00057 0.00027 0.00759
Ni3 -0.00229 0.00114 0.00280
Ni4 -0.00804 0.00017 -0.03052
Ni5 0.00185 0.01363 0.00899
Ni6 -0.00066 -0.00059 0.00542
Ni7 -0.00481 -0.00737 -0.03385
Ni8 0.00057 -0.00005 0.00653
O1 0.00192 -0.00005 0.01546
O2 0.01774 0.01485 0.02515
O3 -0.03395 0.01777 0.06704
O4 -0.00797 -0.02385 0.02663

Fe1 moved by 0.00019 0.00154 -0.01492; energy -116546.971514
F1 -0.00042 0.00057 0.00390
F2 0.00119 -0.00091 0.00283
F3 0.02417 -0.01380 -0.02441
F4 0.00152 -0.00074 0.00434
F5 0.00045 -0.00077 0.00177
F6 -0.00082 0.00071 0.00214
F7 0.00115 -0.00131 0.00386
F8 -0.00067 0.00125 0.00217
F9 0.00067 -0.00041 0.00199
F10 0.00088 -0.00063 0.00231
F11 -0.00129 0.00052 0.00308
F12 0.00003 0.00797 -0.01996
F13 -0.00097 0.00019 0.00239
F14 -0.00081 0.00051 0.00243
F15 -0.00112 0.00100 0.00264
F16 0.00071 -0.00079 0.00277
F17 -0.00014 -0.00018 -0.01024
F18 0.00048 0.00004 0.00201
F19 0.00089 -0.00058 0.00203
F20 -0.00097 0.00047 0.00219
F21 -0.00259 -0.00308 0.00057
F22 -0.00108 0.00030 0.00217
F23 0.00059 -0.00038 0.00186
F24 0.00083 -0.00045 0.00269
F25 -0.00102 0.00059 0.00275
F26 -0.00779 -0.00063 -0.02004
F27 -0.00080 0.00069 0.00250
F28 -0.00071 0.00040 0.00218
Fe1 -0.03735 0.01173 0.14578
Fe2 0.00073 -0.00044 -0.00512
Fe3 -0.00194 -0.00065 -0.00722
Fe4 -0.01354 -0.00259 0.03282
Fe5 -0.00150 0.00094 -0.00491
Fe6 -0.00088 0.00002 -0.00468
Fe7 0.00074 -0.00043 -0.00443
Fe8 0.00038 -0.00032 -0.00548
Fe9 -0.01488 0.00673 -0.01310
Fe10 -0.00037 0.00038 -0.00445
Ni1 0.01293 0.00700 -0.01358
Ni2 0.00036 -0.00015 -0.00318
Ni3 0.00388 0.00058 -0.00606
Ni4 0.00837 -0.00086 0.02475
Ni5 -0.00298 -0.01363 -0.01014
Ni6 0.00186 0.00066 -0.00536
Ni7 0.00621 0.00945 0.03198
Ni8 -0.00023 0.00050 -0.00418
O1 -0.00178 0.00059 -0.01363
O2 -0.01805 -0.01313 -0.02440
O3 0.03516 -0.02045 -0.06865
O4 0.01053 0.02352 -0.02162

Fe2 moved by 0.01500 -0.00017 0.00003; energy -116546.971192
F1 -0.00370 0.00025 0.00138
F2 0.03172 0.01518 0.01768
F3 -0.00062 0.00068 0.00212
F4 0.00042 -0.00022 0.00092
F5 0.00168 -0.00019 0.00023
F6 -0.00181 0.00080 -0.00191
F7 -0.00001 -0.00220 0.00313
F8 -0.00039 0.00039 0.00028
F9 0.00000 0.00020 -0.00031
F10 0.03389 0.01741 0.01898
F11 0.03174 -0.02143 -0.02602
F12 0.00067 0.00009 0.00183
F13 -0.00022 -0.00008 0.00015
F14 0.00060 0.00194 -0.00182
F15 0.00002 0.00261 -0.00081
F16 0.00576 0.00257 0.00137
F17 -0.00062 0.00067 0.00121
F18 0.00066 0.00010 0.00080
F19 -0.00049 -0.00126 0.00084
F20 0.02640 -0.01694 -0.02237
F21 0.00117 -0.00128 0.00124
F22 -0.00007 0.00030 0.00037
F23 -0.00017 -0.00003 -0.00041
F24 0.00599 0.00308 0.00079
F25 -0.00179 0.00034 -0.00112
F26 -0.00020 0.00027 0.00107
F27 -0.00005 0.00007 0.00023
F28 -0.00320 -0.00043 -0.00003
Fe1 0.00164 0.00008 -0.00264
Fe2 -0.18482 -0.01105 0.01298
Fe3 0.02415 -0.00118 0.00361
Fe4 -0.00037 -0.00097 -0.00263
Fe5 -0.00006 0.00002 0.00003
Fe6 0.02483 -0.00175 0.00614
Fe7 -0.00151 0.00043 0.00043
Fe8 0.00929 0.03608 -0.00617
Fe9 0.00018 -0.00132 -0.00139
Fe10 -0.00006 0.00011 -0.00006
Ni1 -0.00008 -0.00040 -0.00271
Ni2 -0.00004 0.00054 0.00147
Ni3 -0.00057 0.00119 -0.00249
Ni4 0.00011 -0.00036 -0.00343
Ni5 -0.00051 0.00009 -0.00153
Ni6 -0.00024 -0.01336 -0.00442
Ni7 0.00069 0.00107 -0.00162
Ni8 -0.00071 -0.01307 -0.00284
O1 0.00017 0.00024 0.00169
O2 -0.00031 0.00051 0.00113
O3 -0.00093 -0.00038 0.00138
O4 0.00176 0.00064 0.00327

Fe2 moved by -0.01500 0.00017 -0.00003; energy -116546.971192
F1 0.00314 0.00056 -0.00037
F2 -0.03471 -0.01749 -0.02018
F3 -0.00058 0.00059 0.00133
F4 -0.00005 0.00007 -0.00016
F5 -0.00274 -0.00015 -0.00217
F6 0.00220 -0.00055 0.00046
F7 0.00043 0.00061 -0.00079
F8 0.00002 0.00014 -0.00080
F9 -0.00074 0.00037 -0.00134
F10 -0.03126 -0.01554 -0.01791
F11 -0.03024 0.01951 0.02408
F12 0.00083 0.00000 0.00103
F13 0.00038 -0.00034 -0.00104
F14 -0.00016 -0.00227 0.00105
F15 -0.00020 -0.00177 0.00188
F16 -0.00613 -0.00286 -0.00150
F17 -0.00036 0.00056 0.00048
F18 0.00021 0.00038 -0.00028
F19 0.00024 0.00151 -0.00243
F20 -0.02769 0.01803 0.02320
F21 -0.00337 -0.00093 -0.00121
F22 0.00032 0.00003 -0.00071
F23 -0.00053 0.00056 -0.00149
F24 -0.00623 -0.00259 -0.00115
F25 0.00175 -0.00066 0.00119
F26 -0.00007 0.00019 0.00026
F27 0.00031 -0.00027 -0.00105
F28 0.00374 0.00003 -0.00108
Fe1 0.00136 0.00016 -0.00130
Fe2 0.18474 0.01122 -0.01141
Fe3 -0.02571 0.00119 -0.00565
Fe4 -0.00050 -0.00092 -0.00114
Fe5 0.00016 -0.00007 0.00222
Fe6 -0.02497 0.00068 -0.00375
Fe7 0.00134 -0.00021 0.00220
Fe8 -0.00973 -0.03603 0.00675
Fe9 0.00026 -0.00230 -0.00011
Fe10 0.00005 -0.00005 0.00217
Ni1 -0.00015 -0.00037 -0.00075
Ni2 -0.00017 -0.00043 0.00295
Ni3 0.00214 0.00053 -0.00072
Ni4 0.00018 -0.00032 -0.00234
Ni5 -0.00059 0.00012 0.00046
Ni6 0.00155 0.01340 0.00452
Ni7 0.00078 0.00104 -0.00038
Ni8 0.00095 0.01355 0.00516
O1 0.00001 0.00029 0.00026
O2 -0.00044 0.00066 0.00002
O3 -0.00096 -0.00029 -0.00011
O4 0.00119 0.00048 0.00170

Fe2 moved by -0.00639 0.01357 0.00006; energy -116546.971179
F1 0.00105 -0.00265 -0.00022
F2 0.00101 0.00471 -0.00135
F3 -0.00052 0.00061 0.00126
F4 -0.00005 0.00007 -0.00021
F5 -0.00155 -0.00095 -0.00280
F6 0.00112 -0.00342 -0.00003
F7 -0.00095 0.00142 -0.00026
F8 0.00002 0.00015 -0.00088
F9 -0.00073 0.00036 -0.00137
F10 0.00060 0.00512 -0.00159
F11 -0.02930 0.02516 0.02600
F12 0.00082 0.00000 0.00101
F13 0.00036 -0.00044 -0.00111
F14 0.00182 0.00082 0.00118
F15 0.00171 0.00128 0.00195
F16 -0.00129 0.03808 -0.02138
F17 -0.00038 0.00051 0.00043
F18 0.00020 0.00042 -0.00033
F19 -0.00112 0.00221 -0.00209
F20 -0.02717 0.02367 0.02527
F21 -0.00234 -0.00191 -0.00202
F22 0.00034 0.00003 -0.00075
F23 -0.00061 0.00058 -0.00153
F24 -0.00107 0.03448 -0.01856
F25 0.00055 -0.00351 0.00069
F26 -0.00006 0.00018 0.00023
F27 0.00038 -0.00021 -0.00106
F28 0.00156 -0.00323 -0.00100
Fe1 0.00136 0.00022 -0.00125
Fe2 0.06678 -0.17433 -0.01794
Fe3 -0.01286 -0.00718 0.00266
Fe4 -0.00048 -0.00096 -0.00116
Fe5 0.00015 -0.00006 0.00231
Fe6 -0.01218 -0.00752 0.00437
Fe7 0.00076 -0.00118 0.00228
Fe8 0.02936 0.02410 0.00749
Fe9 0.00083 -0.00149 0.00015
Fe10 0.00009 -0.00008 0.00225
Ni1 -0.00015 -0.00037 -0.00067
Ni2 0.00035 0.00031 0.00304
Ni3 0.00165 -0.00034 -0.00066
Ni4 0.00014 -0.00038 -0.00230
Ni5 -0.00059 0.00013 0.00055
Ni6 -0.00987 0.02166 -0.00129
Ni7 0.00076 0.00105 -0.00027
Ni8 -0.01046 0.02150 -0.00059
O1 0.00003 0.00031 0.00020
O2 -0.00047 0.00082 -0.00023
O3 -0.00095 -0.00031 -0.00016
O4 0.00136 0.00057 0.00177

Fe2 moved by 0.00639 -0.01357 -0.00006; energy -116546.971180
F1 -0.00162 0.00342 0.00123
F2 -0.00073 -0.00513 0.00133
F3 -0.00068 0.00067 0.00218
F4 0.00041 -0.00024 0.00096
F5 0.00047 0.00063 0.00085
F6 -0.00076 0.00356 -0.00145
F7 0.00135 -0.00300 0.00261
F8 -0.00040 0.00039 0.00034
F9 0.00001 0.00022 -0.00028
F10 -0.00114 -0.00514 0.00023
F11 0.03160 -0.02662 -0.02827
F12 0.00069 0.00008 0.00184
F13 -0.00020 0.00002 0.00019
F14 -0.00141 -0.00121 -0.00193
F15 -0.00186 -0.00039 -0.00088
F16 0.00128 -0.03482 0.01880
F17 -0.00060 0.00071 0.00126
F18 0.00067 0.00008 0.00085
F19 0.00089 -0.00197 0.00051
F20 0.02516 -0.02297 -0.02413
F21 0.00015 -0.00031 0.00206
F22 -0.00009 0.00029 0.00043
F23 -0.00009 -0.00007 -0.00038
F24 0.00040 -0.03744 0.02056
F25 -0.00058 0.00331 -0.00059
F26 -0.00022 0.00028 0.00110
F27 -0.00013 0.00001 0.00026
F28 -0.00099 0.00287 -0.00009
Fe1 0.00165 0.00002 -0.00268
Fe2 -0.06697 0.17434 0.01954
Fe3 0.01146 0.00711 -0.00447
Fe4 -0.00040 -0.00093 -0.00262
Fe5 -0.00004 0.00000 -0.00005
Fe6 0.01188 0.00653 -0.00222
Fe7 -0.00093 0.00141 0.00034
Fe8 -0.02978 -0.02404 -0.00690
Fe9 -0.00041 -0.00212 -0.00166
Fe10 -0.00010 0.00013 -0.00014
Ni1 -0.00007 -0.00040 -0.00279
Ni2 -0.00056 -0.00020 0.00138
Ni3 -0.00007 0.00205 -0.00255
Ni4 0.00015 -0.00031 -0.00347
Ni5 -0.00051 0.00009 -0.00161
Ni6 0.01113 -0.02158 0.00113
Ni7 0.00072 0.00105 -0.00171
Ni8 0.01074 -0.02107 0.00317
O1 0.00016 0.00022 0.00174
O2 -0.00028 0.00035 0.00138
O3 -0.00094 -0.00037 0.00144
O4 0.00161 0.00054 0.00320

Fe2 moved by -0.00019 -0.00154 0.01492; energy -116546.971329
F1 0.00197 -0.00063 -0.00361
F2 0.02282 0.00168 0.02664
F3 -0.00017 0.00031 -0.00156
F4 -0.00175 0.00122 -0.00436
F5 -0.00242 -0.00075 -0.00542
F6 -0.00493 0.00275 0.01065
F7 -0.00035 0.00135 -0.00357
F8 0.00155 -0.00080 -0.00513
F9 -0.00207 0.00155 -0.00574
F10 0.02302 0.00265 0.02625
F11 -0.02752 0.02015 0.03505
F12 0.00138 -0.00030 -0.00203
F13 0.00171 -0.00119 -0.00531
F14 -0.00017 -0.00030 -0.00440
F15 -0.00041 0.00031 -0.00343
F16 0.00707 -0.02757 0.03035
F17 0.00001 0.00036 -0.00235
F18 -0.00151 0.00149 -0.00449
F19 -0.00037 0.00208 -0.00516
F20 -0.02655 0.01956 0.03443
F21 -0.00339 -0.00154 -0.00474
F22 0.00183 -0.00094 -0.00503
F23 -0.00218 0.00133 -0.00588
F24 0.00657 -0.02873 0.03072
F25 -0.00506 0.00248 0.01107
F26 0.00051 -0.00016 -0.00287
F27 0.00193 -0.00125 -0.00549
F28 0.00254 -0.00113 -0.00458
Fe1 0.00067 0.00055 0.00379
Fe2 0.01610 0.00640 -0.16701
Fe3 -0.00489 -0.00525 0.00313
Fe4 -0.00090 -0.00080 0.00424
Fe5 0.00114 -0.00076 0.01098
Fe6 -0.00464 -0.00595 0.00502
Fe7 -0.00124 0.00096 0.01288
Fe8 -0.01079 -0.00037 -0.04450
Fe9 0.00070 -0.00197 0.00779
Fe10 0.00105 -0.00074 0.01094
Ni1 -0.00043 -0.00025 0.00693
Ni2 -0.00058 0.00014 0.01070
Ni3 0.00080 0.00100 0.00844
Ni4 0.00023 -0.00045 0.00253
Ni5 -0.00089 0.00026 0.00824
Ni6 0.00511 0.00494 0.00549
Ni7 0.00084 0.00097 0.00461
Ni8 0.00479 0.00528 0.00640
O1 -0.00053 0.00061 -0.00530
O2 -0.00086 0.00063 -0.00543
O3 -0.00110 0.00000 -0.00606
O4 0.00135 0.00085 -0.00385

Fe2 moved by 0.00019 0.00154 -0.01492; energy -116546.971310
F1 -0.00254 0.00141 0.00459
F2 -0.02365 -0.00268 -0.02690
F3 -0.00103 0.00097 0.00501
F4 0.00212 -0.00137 0.00512
F5 0.00136 0.00040 0.00348
F6 0.00531 -0.00257 -0.01205
F7 0.00073 -0.00293 0.00590
F8 -0.00192 0.00133 0.00462
F9 0.00134 -0.00099 0.00409
F10 -0.02250 -0.00209 -0.02738
F11 0.02935 -0.02196 -0.03580
F12 0.00014 0.00039 0.00487
F13 -0.00154 0.00078 0.00443
F14 0.00056 -0.00006 0.00365
F15 0.00029 0.00055 0.00448
F16 -0.00750 0.02922 -0.03100
F17 -0.00099 0.00087 0.00403
F18 0.00239 -0.00103 0.00501
F19 0.00017 -0.00183 0.00359
F20 0.02474 -0.01841 -0.03450
F21 0.00120 -0.00066 0.00476
F22 -0.00160 0.00125 0.00468
F23 0.00147 -0.00078 0.00396
F24 -0.00679 0.02732 -0.03059
F25 0.00502 -0.00273 -0.01105
F26 -0.00079 0.00062 0.00420
F27 -0.00169 0.00106 0.00466
F28 -0.00199 0.00077 0.00350
Fe1 0.00234 -0.00030 -0.00773
Fe2 -0.01597 -0.00647 0.16822
Fe3 0.00341 0.00519 -0.00485
Fe4 0.00001 -0.00108 -0.00801
Fe5 -0.00103 0.00071 -0.00872
Fe6 0.00441 0.00494 -0.00296
Fe7 0.00108 -0.00073 -0.01023
Fe8 0.01036 0.00042 0.04508
Fe9 -0.00026 -0.00165 -0.00928
Fe10 -0.00106 0.00080 -0.00883
Ni1 0.00020 -0.00051 -0.01038
Ni2 0.00038 -0.00005 -0.00630
Ni3 0.00078 0.00071 -0.01167
Ni4 0.00006 -0.00023 -0.00830
Ni5 -0.00022 -0.00005 -0.00931
Ni6 -0.00390 -0.00481 -0.00539
Ni7 0.00064 0.00112 -0.00660
Ni8 -0.00446 -0.00490 -0.00409
O1 0.00071 -0.00008 0.00725
O2 0.00010 0.00055 0.00658
O3 -0.00080 -0.00068 0.00733
O4 0.00159 0.00026 0.00883

Fe3 moved by 0.01500 -0.00017 0.00003; energy -116546.971195
F1 0.00577 0.00640 0.00150
F2 0.03708 -0.02173 0.03327
F3 -0.00102 -0.00008 0.00021
F4 -0.00011 0.00009 -0.00032
F5 -0.00089 0.00001 -0.00172
F6 0.00243 0.00011 -0.00218
F7 0.03825 -0.01914 0.02857
F8 0.00006 0.00011 -0.00097
F9 -0.00063 0.00046 -0.00155
F10 0.00014 0.00201 0.00072
F11 0.02276 0.01362 -0.01241
F12 0.00102 -0.00006 0.00092
F13 0.00033 -0.00036 -0.00116
F14 0.00046 -0.00048 -0.00104
F15 0.02837 0.01541 -0.01712
F16 -0.00246 -0.00017 0.00128
F17 0.00075 0.00053 0.00039
F18 0.00016 0.00043 -0.00044
F19 -0.00035 0.00037 -0.00156
F20 -0.00009 -0.00193 -0.00267
F21 -0.00278 -0.00043 0.00208
F22 0.00037 -0.00001 -0.00090
F23 -0.00061 0.00045 -0.00168
F24 -0.00342 -0.00037 0.00002
F25 0.00583 0.00377 -0.00030
F26 -0.00022 0.00016 0.00003
F27 0.00039 -0.00027 -0.00115
F28 0.00072 -0.00033 -0.00120
Fe1 0.00031 -0.00045 -0.00086
Fe2 0.02498 -0.00162 -0.00319
Fe3 -0.18343 -0.00625 -0.04197
Fe4 -0.00083 -0.00096 0.00008
Fe5 0.00021 -0.00013 0.00258
Fe6 -0.00152 -0.00033 0.00244
Fe7 -0.00021 0.00022 0.00277
Fe8 -0.00158 -0.01355 0.00398
Fe9 -0.00120 -0.01500 0.00294
Fe10 0.00015 -0.00009 0.00251
Ni1 -0.00017 -0.00034 -0.00048
Ni2 -0.00019 0.00007 0.00356
Ni3 0.02449 0.00042 -0.00266
Ni4 0.00080 0.00047 -0.00325
Ni5 -0.00063 0.00014 0.00079
Ni6 0.00957 0.03642 0.00645
Ni7 0.00159 0.00093 -0.00068
Ni8 0.00010 0.00086 0.00215
O1 -0.00027 0.00003 0.00007
O2 -0.00072 0.00106 0.00320
O3 -0.00074 -0.00003 -0.00020
O4 -0.00300 -0.00040 -0.00090

Fe3 moved by -0.01500 0.00017 -0.00003; energy -116546.971216
F1 -0.00623 -0.00539 -0.00027
F2 -0.03519 0.01934 -0.03073
F3 -0.00019 0.00136 0.00326
F4 0.00047 -0.00026 0.00107
F5 -0.00017 -0.00034 -0.00022
F6 -0.00204 0.00007 0.00074
F7 -0.04012 0.01951 -0.02906
F8 -0.00044 0.00042 0.00044
F9 -0.00011 0.00012 -0.00010
F10 -0.00049 -0.00191 -0.00189
F11 -0.02514 -0.01550 0.01458
F12 0.00048 0.00014 0.00193
F13 -0.00017 -0.00006 0.00027
F14 -0.00005 0.00012 0.00028
F15 -0.02617 -0.01287 0.01624
F16 0.00204 -0.00004 -0.00157
F17 -0.00172 0.00070 0.00131
F18 0.00072 0.00006 0.00096
F19 0.00012 -0.00012 -0.00001
F20 0.00018 0.00159 0.00133
F21 0.00064 -0.00169 -0.00199
F22 -0.00013 0.00034 0.00055
F23 -0.00009 0.00008 -0.00023
F24 0.00323 0.00075 -0.00026
F25 -0.00596 -0.00420 0.00018
F26 -0.00006 0.00030 0.00130
F27 -0.00014 0.00007 0.00034
F28 -0.00015 -0.00004 0.00008
Fe1 0.00270 0.00068 -0.00307
Fe2 -0.02491 0.00152 0.00471
Fe3 0.18222 0.00604 0.04030
Fe4 -0.00006 -0.00093 -0.00384
Fe5 -0.00011 0.00008 -0.00033
Fe6 0.00134 -0.00074 -0.00026
Fe7 0.00005 0.00000 -0.00015
Fe8 0.00128 0.01356 -0.00344
Fe9 0.00155 0.01143 -0.00441
Fe10 -0.00016 0.00014 -0.00040
Ni1 -0.00006 -0.00042 -0.00298
Ni2 -0.00002 0.00004 0.00086
Ni3 -0.02291 0.00135 -0.00077
Ni4 -0.00049 -0.00115 -0.00252
Ni5 -0.00047 0.00007 -0.00186
Ni6 -0.00839 -0.03635 -0.00643
Ni7 -0.00011 0.00117 -0.00131
Ni8 0.00025 -0.00041 0.00023
O1 0.00043 0.00050 0.00187
O2 -0.00001 0.00010 -0.00203
O3 -0.00116 -0.00064 0.00147
O4 0.00593 0.00147 0.00583

Fe3 moved by -0.00639 0.01357 0.00006; energy -116546.971168
F1 0.00272 0.03451 0.01921
F2 -0.03253 0.02344 -0.03088
F3 -0.00125 0.00190 0.00270
F4 0.00045 -0.00025 0.00104
F5 -0.00024 -0.00040 -0.00026
F6 -0.00151 -0.00082 0.00125
F7 -0.03616 0.02254 -0.02712
F8 -0.00041 0.00041 0.00041
F9 -0.00012 0.00012 -0.00015
F10 0.00155 0.00125 -0.00195
F11 0.00104 0.00761 0.00031
F12 0.00057 0.00019 0.00188
F13 -0.00015 -0.00007 0.00024
F14 -0.00010 0.00014 0.00024
F15 0.00120 0.00776 0.00059
F16 0.00084 -0.00184 -0.00155
F17 -0.00104 0.00012 0.00196
F18 0.00070 0.00005 0.00091
F19 0.00017 -0.00002 -0.00004
F20 -0.00079 0.00175 0.00079
F21 -0.00102 -0.00409 -0.00172
F22 -0.00013 0.00031 0.00049
F23 -0.00010 0.00012 -0.00028
F24 0.00064 -0.00319 -0.00043
F25 0.00319 0.03237 0.01632
F26 -0.00012 0.00022 0.00125
F27 -0.00013 0.00007 0.00028
F28 -0.00008 -0.00010 0.00003
Fe1 0.00218 0.00085 -0.00179
Fe2 -0.01166 -0.00700 -0.00318
Fe3 0.06967 -0.17537 0.03196
Fe4 -0.00032 -0.00139 -0.00378
Fe5 -0.00010 0.00008 -0.00023
Fe6 0.00073 -0.00178 -0.00017
Fe7 0.00007 0.00000 -0.00003
Fe8 -0.01195 0.02209 0.00474
Fe9 -0.01043 0.01892 0.00136
Fe10 -0.00015 0.00013 -0.00031
Ni1 -0.00003 -0.00037 -0.00291
Ni2 -0.00005 0.00005 0.00091
Ni3 -0.01074 -0.00597 -0.00635
Ni4 0.00000 -0.00129 -0.00381
Ni5 -0.00051 0.00003 -0.00179
Ni6 0.03016 0.02394 -0.00657
Ni7 0.00043 0.00170 -0.00132
Ni8 0.00085 0.00042 0.00033
O1 0.00032 0.00049 0.00170
O2 0.00134 0.00252 -0.00140
O3 -0.00117 -0.00062 0.00151
O4 0.00418 -0.00146 0.00562

Fe3 moved by 0.00639 -0.01357 -0.00006; energy -116546.971158
F1 -0.00400 -0.03671 -0.02028
F2 0.03499 -0.02492 0.03346
F3 0.00003 -0.00062 0.00078
F4 -0.00010 0.00009 -0.00028
F5 -0.00083 0.00007 -0.00169
F6 0.00188 0.00099 -0.00268
F7 0.03398 -0.02316 0.02683
F8 0.00005 0.00012 -0.00092
F9 -0.00060 0.00045 -0.00150
F10 -0.00188 -0.00110 0.00078
F11 -0.00104 -0.00775 -0.00004
F12 0.00095 -0.00010 0.00096
F13 0.00032 -0.00035 -0.00113
F14 0.00052 -0.00050 -0.00099
F15 -0.00149 -0.00704 0.00065
F16 -0.00115 0.00180 0.00126
F17 0.00005 0.00113 -0.00027
F18 0.00017 0.00041 -0.00039
F19 -0.00040 0.00027 -0.00153
F20 0.00088 -0.00212 -0.00214
F21 -0.00120 0.00182 0.00179
F22 0.00036 0.00001 -0.00084
F23 -0.00059 0.00043 -0.00163
F24 -0.00089 0.00348 0.00020
F25 -0.00272 -0.02965 -0.01434
F26 -0.00016 0.00024 0.00008
F27 0.00038 -0.00026 -0.00110
F28 0.00065 -0.00027 -0.00115
Fe1 0.00085 -0.00062 -0.00218
Fe2 0.01185 0.00684 0.00445
Fe3 -0.07078 0.17542 -0.03385
Fe4 -0.00056 -0.00049 0.00002
Fe5 0.00020 -0.00013 0.00249
Fe6 -0.00092 0.00069 0.00235
Fe7 -0.00023 0.00023 0.00266
Fe8 0.01154 -0.02199 -0.00395
Fe9 0.01088 -0.02255 -0.00306
Fe10 0.00014 -0.00007 0.00242
Ni1 -0.00020 -0.00039 -0.00056
Ni2 -0.00016 0.00005 0.00351
Ni3 0.01226 0.00778 0.00317
Ni4 0.00029 0.00061 -0.00195
Ni5 -0.00060 0.00018 0.00072
Ni6 -0.02898 -0.02387 0.00659
Ni7 0.00105 0.00040 -0.00067
Ni8 -0.00049 0.00004 0.00205
O1 -0.00014 0.00004 0.00025
O2 -0.00213 -0.00139 0.00258
O3 -0.00074 -0.00005 -0.00025
O4 -0.00124 0.00257 -0.00067

Fe3 moved by -0.00019 -0.00154 0.01492; energy -116546.971230
F1 -0.00531 0.02096 0.02741
F2 0.03925 -0.02612 0.04627
F3 -0.00084 -0.00032 -0.00189
F4 -0.00174 0.00119 -0.00432
F5 -0.00216 0.00086 -0.00568
F6 0.00217 0.00061 -0.00522
F7 0.03599 -0.02075 0.03935
F8 0.00153 -0.00079 -0.00510
F9 -0.00210 0.00142 -0.00569
F10 -0.00025 -0.00025 -0.00431
F11 -0.02225 -0.00545 0.02669
F12 0.00148 -0.00038 -0.00194
F13 0.00174 -0.00122 -0.00526
F14 0.00203 -0.00125 -0.00519
F15 -0.02333 -0.00515 0.02851
F16 0.00406 -0.00270 0.01124
F17 0.00012 0.00131 -0.00230
F18 -0.00149 0.00148 -0.00445
F19 -0.00186 0.00134 -0.00569
F20 0.00068 -0.00214 -0.00512
F21 0.00376 -0.00279 0.01097
F22 0.00181 -0.00093 -0.00498
F23 -0.00210 0.00144 -0.00582
F24 -0.00187 0.00180 -0.00402
F25 -0.00659 0.01780 0.02471
F26 0.00052 -0.00019 -0.00288
F27 0.00193 -0.00123 -0.00534
F28 0.00190 -0.00130 -0.00525
Fe1 0.00021 0.00069 0.00429
Fe2 0.00455 0.00694 0.00598
Fe3 -0.03821 0.03850 -0.17624
Fe4 -0.00070 -0.00076 0.00484
Fe5 0.00114 -0.00075 0.01090
Fe6 0.00114 -0.00129 0.01253
Fe7 -0.00148 0.00096 0.01114
Fe8 -0.00230 -0.00863 0.00404
Fe9 -0.00139 -0.00970 0.00224
Fe10 0.00104 -0.00075 0.01083
Ni1 -0.00044 -0.00026 0.00685
Ni2 -0.00082 0.00042 0.01145
Ni3 0.00600 0.00708 0.00339
Ni4 0.00005 -0.00004 0.00269
Ni5 -0.00089 0.00028 0.00820
Ni6 0.00517 -0.00930 -0.04302
Ni7 0.00109 0.00078 0.00421
Ni8 0.00045 -0.00008 0.00954
O1 -0.00065 0.00056 -0.00523
O2 0.00073 -0.00223 -0.00313
O3 -0.00108 0.00008 -0.00591
O4 -0.00065 0.00028 -0.00427

Fe3 moved by 0.00019 0.00154 -0.01492; energy -116546.971259
F1 0.00470 -0.02093 -0.02635
F2 -0.03615 0.02371 -0.04444
F3 -0.00035 0.00160 0.00535
F4 0.00206 -0.00136 0.00508
F5 0.00108 -0.00119 0.00373
F6 -0.00176 -0.00039 0.00378
F7 -0.03835 0.02069 -0.03853
F8 -0.00190 0.00132 0.00456
F9 0.00141 -0.00084 0.00405
F10 -0.00006 0.00034 0.00315
F11 0.02099 0.00468 -0.02604
F12 0.00004 0.00047 0.00478
F13 -0.00157 0.00081 0.00432
F14 -0.00161 0.00089 0.00443
F15 0.02449 0.00662 -0.02772
F16 -0.00444 0.00256 -0.01150
F17 -0.00109 -0.00010 0.00398
F18 0.00236 -0.00098 0.00497
F19 0.00163 -0.00109 0.00412
F20 -0.00061 0.00175 0.00378
F21 -0.00597 0.00060 -0.01097
F22 -0.00158 0.00124 0.00468
F23 0.00141 -0.00092 0.00389
F24 0.00166 -0.00146 0.00388
F25 0.00650 -0.01743 -0.02472
F26 -0.00080 0.00065 0.00421
F27 -0.00168 0.00104 0.00454
F28 -0.00134 0.00092 0.00413
Fe1 0.00281 -0.00046 -0.00823
Fe2 -0.00441 -0.00703 -0.00474
Fe3 0.03630 -0.03808 0.17387
Fe4 -0.00021 -0.00112 -0.00860
Fe5 -0.00103 0.00069 -0.00863
Fe6 -0.00132 0.00023 -0.01031
Fe7 0.00131 -0.00073 -0.00851
Fe8 0.00195 0.00861 -0.00356
Fe9 0.00176 0.00614 -0.00362
Fe10 -0.00106 0.00080 -0.00871
Ni1 0.00022 -0.00051 -0.01031
Ni2 0.00060 -0.00031 -0.00702
Ni3 -0.00444 -0.00534 -0.00654
Ni4 0.00023 -0.00063 -0.00846
Ni5 -0.00021 -0.00007 -0.00926
Ni6 -0.00396 0.00937 0.04307
Ni7 0.00039 0.00132 -0.00620
Ni8 -0.00012 0.00054 -0.00718
O1 0.00086 -0.00004 0.00718
O2 -0.00153 0.00341 0.00428
O3 -0.00081 -0.00076 0.00718
O4 0.00360 0.00083 0.00920

Fe4 moved by 0.01500 -0.00017 0.00003; energy -116546.971025
F1 -0.00042 0.00110 0.00132
F2 0.00018 -0.00036 0.00011
F3 0.00572 0.00296 0.00062
F4 0.00023 0.00158 0.00112
F5 -0.00046 -0.00021 -0.00075
F6 0.00012 0.00014 -0.00050
F7 0.00227 -0.00182 0.00267
F8 0.00203 0.00013 -0.00057
F9 -0.00029 0.00026 -0.00061
F10 -0.00008 0.00000 -0.00036
F11 -0.00023 -0.00014 0.00041
F12 0.04583 -0.02624 -0.03293
F13 0.00003 -0.00019 -0.00019
F14 0.00013 -0.00013 -0.00016
F15 -0.00136 0.00056 0.00107
F16 -0.00014 -0.00010 0.00010
F17 0.01215 0.00382 0.01079
F18 -0.00272 -0.00025 -0.00003
F19 -0.00004 0.00007 -0.00056
F20 -0.00003 -0.00014 -0.00045
F21 -0.00172 -0.00297 -0.00096
F22 -0.00037 -0.00056 -0.00061
F23 -0.00037 0.00025 -0.00073
F24 -0.00004 0.00012 0.00011
F25 -0.00008 0.00003 0.00023
F26 -0.00284 0.00041 0.00112
F27 0.00010 -0.00005 -0.00013
F28 0.00021 -0.00014 -0.00035
Fe1 0.00132 -0.03085 0.00785
Fe2 0.00011 -0.00004 0.00021
Fe3 -0.00114 -0.00003 -0.00118
Fe4 -0.20649 0.02471 0.02763
Fe5 -0.00070 0.00001 0.00058
Fe6 -0.00016 -0.00049 0.00065
Fe7 -0.00001 0.00006 0.00085
Fe8 -0.00020 -0.00001 -0.00014
Fe9 -0.01118 -0.00238 0.00244
Fe10 0.00013 0.00043 -0.00025
Ni1 0.01721 -0.00272 -0.00675
Ni2 -0.00005 0.00002 0.00178
Ni3 0.00392 0.00966 -0.00906
Ni4 0.06653 -0.00177 -0.00183
Ni5 0.00408 -0.01079 0.01639
Ni6 0.00124 -0.00014 -0.00016
Ni7 0.00964 0.02974 -0.00434
Ni8 0.00014 0.00025 0.00077
O1 0.02468 0.02347 0.02476
O2 -0.00534 -0.00033 -0.00212
O3 0.00190 0.00012 -0.00076
O4 0.03656 -0.01697 -0.03706

Fe4 moved by -0.01500 0.00017 -0.00003; energy -116546.971048
F1 -0.00014 -0.00031 -0.00028
F2 -0.00013 -0.00020 -0.00033
F3 -0.00719 -0.00178 0.00298
F4 0.00009 -0.00177 -0.00036
F5 -0.00061 -0.00012 -0.00118
F6 0.00029 0.00005 -0.00094
F7 -0.00186 0.00024 -0.00030
F8 -0.00243 0.00039 0.00007
F9 -0.00041 0.00031 -0.00104
F10 -0.00024 0.00010 -0.00081
F11 0.00013 -0.00008 -0.00001
F12 -0.03996 0.02338 0.03260
F13 0.00013 -0.00022 -0.00073
F14 0.00029 -0.00023 -0.00059
F15 0.00120 0.00031 -0.00001
F16 -0.00023 -0.00003 -0.00039
F17 -0.01215 -0.00196 -0.00801
F18 0.00361 0.00077 0.00056
F19 -0.00020 0.00019 -0.00100
F20 0.00012 -0.00025 -0.00089
F21 -0.00050 0.00073 0.00098
F22 0.00064 0.00087 0.00029
F23 -0.00032 0.00027 -0.00119
F24 -0.00019 0.00023 -0.00031
F25 0.00000 -0.00029 -0.00018
F26 0.00240 0.00000 0.00021
F27 0.00014 -0.00014 -0.00069
F28 0.00036 -0.00023 -0.00077
Fe1 0.00163 0.03116 -0.01190
Fe2 -0.00002 -0.00002 0.00110
Fe3 -0.00039 0.00005 -0.00068
Fe4 0.20368 -0.02427 -0.03029
Fe5 0.00081 -0.00006 0.00167
Fe6 -0.00003 -0.00058 0.00153
Fe7 -0.00016 0.00016 0.00177
Fe8 -0.00024 0.00007 0.00073
Fe9 0.01151 -0.00130 -0.00391
Fe10 -0.00015 -0.00037 0.00236
Ni1 -0.01754 0.00188 0.00332
Ni2 -0.00017 0.00009 0.00265
Ni3 -0.00218 -0.00796 0.00580
Ni4 -0.06636 0.00108 -0.00371
Ni5 -0.00506 0.01127 -0.01766
Ni6 -0.00003 0.00020 0.00020
Ni7 -0.00806 -0.02781 0.00244
Ni8 0.00020 0.00021 0.00160
O1 -0.02609 -0.02467 -0.02494
O2 0.00461 0.00168 0.00318
O3 -0.00412 -0.00081 0.00224
O4 -0.03466 0.01983 0.04484

Fe4 moved by -0.00639 0.01357 0.00006; energy -116546.971099
F1 0.00014 -0.00049 0.00001
F2 -0.00009 -0.00017 -0.00027
F3 -0.00145 0.01099 -0.00807
F4 0.00109 -0.00313 0.00102
F5 -0.00059 -0.00013 -0.00113
F6 0.00027 0.00006 -0.00088
F7 -0.00083 0.00177 -0.00031
F8 -0.00124 0.00214 0.00002
F9 -0.00035 0.00025 -0.00101
F10 -0.00022 0.00009 -0.00075
F11 0.00009 -0.00007 0.00003
F12 -0.04050 0.02256 0.03382
F13 0.00009 -0.00027 -0.00066
F14 0.00027 -0.00022 -0.00054
F15 0.00055 0.00077 -0.00025
F16 -0.00025 -0.00006 -0.00034
F17 -0.00040 0.00769 0.00193
F18 0.00189 0.00100 -0.00062
F19 -0.00017 0.00017 -0.00095
F20 0.00010 -0.00023 -0.00084
F21 -0.00107 -0.00081 0.00076
F22 -0.00033 -0.00060 0.00033
F23 -0.00038 0.00030 -0.00112
F24 -0.00017 0.00021 -0.00027
F25 0.00003 -0.00030 -0.00014
F26 0.00160 -0.00015 0.00009
F27 0.00017 -0.00006 -0.00063
F28 0.00034 -0.00022 -0.00072
Fe1 -0.02627 0.05593 -0.00061
Fe2 0.00000 -0.00004 0.00101
Fe3 -0.00061 -0.00043 -0.00067
Fe4 0.10619 -0.16669 -0.03573
Fe5 0.00026 0.00033 0.00221
Fe6 -0.00004 -0.00057 0.00143
Fe7 -0.00015 0.00014 0.00167
Fe8 -0.00023 0.00007 0.00059
Fe9 0.00522 0.00458 0.00638
Fe10 0.00033 -0.00066 0.00161
Ni1 -0.00767 0.01572 0.00262
Ni2 -0.00016 0.00009 0.00254
Ni3 0.00550 -0.01014 -0.00464
Ni4 -0.02974 -0.01321 -0.01435
Ni5 -0.01223 -0.00074 -0.01795
Ni6 0.00023 0.00059 0.00021
Ni7 0.02271 0.02084 0.00324
Ni8 0.00020 0.00021 0.00150
O1 0.00101 0.00323 0.00286
O2 0.00110 -0.00349 0.00345
O3 0.00794 0.03000 -0.01957
O4 -0.03210 0.02317 0.04370

Fe4 moved by 0.00639 -0.01357 -0.00006; energy -116546.971115
F1 -0.00070 0.00128 0.00102
F2 0.00013 -0.00039 0.00006
F3 0.00005 -0.01078 0.01257
F4 -0.00078 0.00294 -0.00025
F5 -0.00047 -0.00020 -0.00081
F6 0.00015 0.00013 -0.00055
F7 0.00122 -0.00337 0.00266
F8 0.00087 -0.00158 -0.00053
F9 -0.00035 0.00032 -0.00065
F10 -0.00010 0.00001 -0.00042
F11 -0.00018 -0.00016 0.00037
F12 0.04598 -0.02405 -0.03353
F13 0.00007 -0.00014 -0.00027
F14 0.00015 -0.00014 -0.00021
F15 -0.00069 0.00008 0.00132
F16 -0.00012 -0.00006 0.00004
F17 -0.00054 -0.00629 -0.00021
F18 -0.00102 -0.00048 0.00115
F19 -0.00006 0.00009 -0.00062
F20 -0.00001 -0.00017 -0.00051
F21 -0.00112 -0.00138 -0.00074
F22 0.00058 0.00089 -0.00065
F23 -0.00030 0.00021 -0.00080
F24 -0.00006 0.00014 0.00007
F25 -0.00012 0.00004 0.00018
F26 -0.00192 0.00074 0.00121
F27 0.00008 -0.00013 -0.00020
F28 0.00023 -0.00015 -0.00040
Fe1 0.02930 -0.05561 -0.00310
Fe2 0.00009 -0.00003 0.00031
Fe3 -0.00090 0.00046 -0.00118
Fe4 -0.10965 0.16440 0.03274
Fe5 -0.00016 -0.00037 0.00006
Fe6 -0.00014 -0.00050 0.00075
Fe7 -0.00002 0.00009 0.00097
Fe8 -0.00020 -0.00002 0.00001
Fe9 -0.00469 -0.00839 -0.00795
Fe10 -0.00034 0.00071 0.00050
Ni1 0.00750 -0.01639 -0.00607
Ni2 -0.00006 0.00002 0.00189
Ni3 -0.00395 0.01194 0.00146
Ni4 0.03003 0.01252 0.00859
Ni5 0.01101 0.00078 0.01665
Ni6 0.00098 -0.00054 -0.00016
Ni7 -0.02111 -0.01877 -0.00518
Ni8 0.00015 0.00024 0.00088
O1 -0.00089 -0.00235 -0.00065
O2 -0.00197 0.00459 -0.00237
O3 -0.00922 -0.02814 0.01892
O4 0.03332 -0.02194 -0.03640

Fe4 moved by -0.00019 -0.00154 0.01492; energy -116546.971403
F1 0.00017 -0.00027 -0.00214
F2 -0.00113 0.00048 -0.00312
F3 -0.00042 -0.00747 0.02298
F4 -0.00073 0.00020 -0.00147
F5 -0.00158 0.00047 -0.00386
F6 0.00130 -0.00056 -0.00372
F7 -0.00107 0.00049 -0.00341
F8 0.00005 -0.00004 -0.00469
F9 -0.00151 0.00087 -0.00390
F10 -0.00125 0.00078 -0.00362
F11 0.00111 -0.00059 -0.00284
F12 -0.02585 0.01655 0.02960
F13 0.00124 -0.00092 -0.00349
F14 0.00129 -0.00090 -0.00336
F15 0.00114 0.00027 -0.00210
F16 -0.00109 0.00053 -0.00314
F17 0.00770 0.00197 0.02060
F18 -0.00001 0.00091 -0.00141
F19 -0.00118 0.00089 -0.00376
F20 0.00112 -0.00089 -0.00368
F21 -0.00045 -0.00007 -0.00160
F22 0.00096 -0.00020 -0.00181
F23 -0.00134 0.00108 -0.00402
F24 -0.00112 0.00083 -0.00306
F25 0.00090 -0.00097 -0.00299
F26 -0.00190 0.00183 0.01256
F27 0.00120 -0.00078 -0.00332
F28 0.00134 -0.00080 -0.00346
Fe1 0.01543 -0.00040 -0.03687
Fe2 -0.00069 0.00040 0.00681
Fe3 0.00118 -0.00116 0.00568
Fe4 0.02996 -0.00782 -0.15643
Fe5 0.00090 0.00109 0.00731
Fe6 0.00074 -0.00113 0.00718
Fe7 -0.00088 0.00060 0.00739
Fe8 -0.00093 0.00046 0.00640
Fe9 0.00179 0.01300 0.00930
Fe10 -0.00078 -0.00121 0.00733
Ni1 -0.00294 0.00010 0.00198
Ni2 -0.00058 0.00030 0.00788
Ni3 -0.01177 -0.00746 0.01062
Ni4 -0.00471 -0.00995 -0.03691
Ni5 0.01945 -0.01144 0.01644
Ni6 0.00062 -0.00005 0.00539
Ni7 -0.00722 0.00032 -0.02934
Ni8 0.00060 -0.00006 0.00684
O1 0.02043 0.01559 0.02920
O2 0.00136 0.00040 0.01562
O3 -0.00854 -0.02403 0.02992
O4 -0.03227 0.01885 0.06643

Fe4 moved by 0.00019 0.00154 -0.01492; energy -116546.971474
F1 -0.00074 0.00107 0.00318
F2 0.00117 -0.00104 0.00292
F3 -0.00080 0.00759 -0.01903
F4 0.00103 -0.00038 0.00220
F5 0.00051 -0.00081 0.00192
F6 -0.00088 0.00075 0.00229
F7 0.00147 -0.00209 0.00574
F8 -0.00040 0.00056 0.00415
F9 0.00081 -0.00030 0.00225
F10 0.00093 -0.00067 0.00245
F11 -0.00121 0.00036 0.00323
F12 0.02805 -0.01686 -0.02637
F13 -0.00109 0.00051 0.00256
F14 -0.00087 0.00054 0.00261
F15 -0.00129 0.00060 0.00316
F16 0.00071 -0.00065 0.00284
F17 -0.00795 -0.00035 -0.01865
F18 0.00087 -0.00037 0.00192
F19 0.00095 -0.00064 0.00219
F20 -0.00103 0.00050 0.00234
F21 -0.00173 -0.00214 0.00165
F22 -0.00069 0.00051 0.00149
F23 0.00065 -0.00058 0.00211
F24 0.00090 -0.00048 0.00287
F25 -0.00098 0.00071 0.00304
F26 0.00166 -0.00139 -0.01127
F27 -0.00095 0.00058 0.00251
F28 -0.00077 0.00043 0.00234
Fe1 -0.01231 0.00047 0.03289
Fe2 0.00078 -0.00047 -0.00550
Fe3 -0.00268 0.00117 -0.00753
Fe4 -0.02828 0.00426 0.14897
Fe5 -0.00080 -0.00117 -0.00506
Fe6 -0.00093 0.00006 -0.00500
Fe7 0.00071 -0.00037 -0.00476
Fe8 0.00050 -0.00040 -0.00582
Fe9 -0.00137 -0.01646 -0.01079
Fe10 0.00079 0.00128 -0.00524
Ni1 0.00269 -0.00087 -0.00533
Ni2 0.00036 -0.00018 -0.00345
Ni3 0.01316 0.00905 -0.01368
Ni4 0.00499 0.00926 0.03109
Ni5 -0.02098 0.01189 -0.01798
Ni6 0.00059 0.00011 -0.00537
Ni7 0.00863 0.00179 0.02746
Ni8 -0.00025 0.00051 -0.00448
O1 -0.02110 -0.01581 -0.02703
O2 -0.00210 0.00078 -0.01438
O3 0.00702 0.02509 -0.02881
O4 0.03227 -0.01590 -0.05881

Fe5 moved by 0.01500 -0.00017 0.00003; energy -116546.971170
F1 -0.00009 0.00028 -0.00002
F2 -0.00019 -0.00015 -0.00067
F3 -0.00044 0.00053 0.00135
F4 0.03195 -0.01722 0.02396
F5 -0.00044 0.00190 0.00063
F6 0.00040 -0.00018 -0.00119
F7 -0.00005 -0.00065 0.00061
F8 0.00452 0.00346 -0.00128
F9 0.03297 -0.01483 0.02328
F10 -0.00050 0.00023 -0.00119
F11 0.00016 -0.00026 -0.00036
F12 0.00034 -0.00062 -0.00002
F13 0.03717 0.01555 -0.02243
F14 0.00263 -0.00033 -0.00189
F15 0.00012 0.00030 -0.00002
F16 -0.00038 0.00007 -0.00068
F17 -0.00053 0.00060 0.00035
F18 -0.00251 0.00002 0.00108
F19 -0.00331 -0.00006 -0.00122
F20 0.00041 -0.00026 -0.00117
F21 -0.00133 -0.00096 -0.00053
F22 0.03251 0.01494 -0.01978
F23 -0.00351 -0.00061 -0.00014
F24 -0.00028 0.00033 -0.00073
F25 0.00017 -0.00025 -0.00054
F26 0.00121 0.00026 -0.00030
F27 0.00482 0.00323 -0.00117
F28 0.00002 -0.00151 -0.00255
Fe1 0.00127 -0.00001 -0.00041
Fe2 -0.00007 0.00001 0.00178
Fe3 -0.00060 -0.00009 0.00019
Fe4 -0.00120 -0.00108 -0.00106
Fe5 -0.18780 -0.01493 -0.01218
Fe6 0.00009 0.00000 0.00186
Fe7 -0.00160 -0.01384 0.00479
Fe8 -0.00027 0.00008 0.00140
Fe9 0.00020 -0.00181 0.00035
Fe10 0.00993 0.03690 0.00822
Ni1 0.02366 -0.00078 -0.00356
Ni2 0.02392 -0.00041 0.00053
Ni3 0.00076 0.00091 -0.00067
Ni4 0.00083 -0.00044 -0.00245
Ni5 -0.00191 -0.01351 0.00338
Ni6 0.00067 -0.00003 0.00106
Ni7 0.00105 0.00150 -0.00150
Ni8 -0.00129 0.00053 0.00217
O1 -0.00017 0.00236 0.00251
O2 -0.00057 0.00043 -0.00013
O3 -0.00433 -0.00031 -0.00159
O4 0.00158 0.00076 0.00193

Fe5 moved by -0.01500 0.00017 -0.00003; energy -116546.971168
F1 -0.00049 0.00051 0.00105
F2 0.00023 -0.00041 0.00046
F3 -0.00075 0.00073 0.00208
F4 -0.02986 0.01543 -0.02095
F5 -0.00060 -0.00222 -0.00256
F6 0.00000 0.00036 -0.00024
F7 0.00045 -0.00093 0.00172
F8 -0.00495 -0.00318 0.00054
F9 -0.03571 0.01703 -0.02751
F10 0.00016 -0.00011 0.00003
F11 -0.00025 0.00000 0.00076
F12 0.00117 0.00070 0.00286
F13 -0.03393 -0.01411 0.01917
F14 -0.00221 -0.00003 0.00114
F15 -0.00027 0.00057 0.00107
F16 -0.00001 -0.00019 0.00041
F17 -0.00045 0.00063 0.00133
F18 0.00336 0.00040 -0.00060
F19 0.00306 0.00029 -0.00038
F20 -0.00032 -0.00010 -0.00017
F21 -0.00086 -0.00125 0.00057
F22 -0.03506 -0.01646 0.02171
F23 0.00283 0.00122 -0.00172
F24 0.00006 0.00001 0.00050
F25 -0.00023 0.00000 0.00058
F26 -0.00150 0.00020 0.00162
F27 -0.00451 -0.00320 0.00054
F28 0.00053 0.00114 0.00144
Fe1 0.00172 0.00025 -0.00352
Fe2 0.00016 -0.00008 -0.00047
Fe3 -0.00092 0.00011 -0.00204
Fe4 0.00032 -0.00081 -0.00272
Fe5 0.18791 0.01485 0.01486
Fe6 -0.00027 -0.00108 0.00032
Fe7 0.00130 0.01414 -0.00212
Fe8 -0.00016 -0.00003 -0.00081
Fe9 0.00023 -0.00181 -0.00185
Fe10 -0.00993 -0.03684 -0.00610
Ni1 -0.02389 -0.00004 0.00031
Ni2 -0.02414 0.00059 0.00369
Ni3 0.00081 0.00081 -0.00254
Ni4 -0.00055 -0.00024 -0.00331
Ni5 0.00093 0.01369 -0.00448
Ni6 0.00052 0.00009 -0.00102
Ni7 0.00042 0.00059 -0.00049
Ni8 0.00164 -0.00009 0.00021
O1 0.00033 -0.00185 -0.00057
O2 -0.00018 0.00074 0.00128
O3 0.00246 -0.00035 0.00288
O4 0.00138 0.00035 0.00304

Fe5 moved by -0.00639 0.01357 0.00006; energy -116546.971213
F1 -0.00048 0.00051 0.00103
F2 0.00022 -0.00041 0.00043
F3 -0.00074 0.00078 0.00209
F4 -0.02631 0.02067 -0.02097
F5 0.00152 0.00094 -0.00251
F6 -0.00002 0.00039 -0.00025
F7 0.00045 -0.00094 0.00170
F8 0.00064 0.03709 0.02066
F9 -0.03131 0.01977 -0.02542
F10 0.00011 -0.00019 0.00002
F11 -0.00024 0.00000 0.00074
F12 0.00012 0.00126 0.00231
F13 -0.00032 0.00580 0.00156
F14 -0.00093 -0.00082 0.00155
F15 -0.00026 0.00056 0.00105
F16 -0.00001 -0.00018 0.00039
F17 -0.00049 0.00058 0.00131
F18 0.00148 -0.00246 -0.00079
F19 0.00110 -0.00298 -0.00014
F20 -0.00026 -0.00015 -0.00019
F21 -0.00088 -0.00125 0.00053
F22 0.00117 0.00689 0.00014
F23 0.00065 -0.00119 -0.00221
F24 0.00008 0.00009 0.00048
F25 -0.00023 0.00000 0.00056
F26 -0.00055 -0.00054 0.00214
F27 0.00126 0.03329 0.01710
F28 -0.00079 0.00185 0.00081
Fe1 0.00151 -0.00017 -0.00351
Fe2 0.00013 -0.00006 -0.00044
Fe3 -0.00091 0.00011 -0.00200
Fe4 -0.00008 -0.00051 -0.00114
Fe5 0.06467 -0.17041 0.01260
Fe6 0.00028 -0.00014 0.00038
Fe7 -0.01150 0.02232 0.00581
Fe8 -0.00013 -0.00004 -0.00077
Fe9 0.00024 -0.00187 -0.00183
Fe10 0.02856 0.02409 -0.00546
Ni1 -0.01191 -0.00746 -0.00572
Ni2 -0.01204 -0.00640 -0.00224
Ni3 0.00085 0.00085 -0.00251
Ni4 -0.00017 0.00029 -0.00326
Ni5 -0.01061 0.02158 0.00165
Ni6 0.00053 0.00008 -0.00098
Ni7 0.00085 0.00034 -0.00181
Ni8 0.00107 -0.00089 0.00028
O1 0.00206 0.00110 -0.00044
O2 -0.00023 0.00076 0.00109
O3 0.00053 -0.00322 0.00302
O4 0.00138 0.00031 0.00318

Fe5 moved by 0.00639 -0.01357 -0.00006; energy -116546.971213
F1 -0.00009 0.00028 0.00000
F2 -0.00017 -0.00015 -0.00064
F3 -0.00047 0.00050 0.00138
F4 0.02881 -0.02184 0.02406
F5 -0.00261 -0.00131 0.00058
F6 0.00042 -0.00021 -0.00118
F7 -0.00005 -0.00065 0.00063
F8 -0.00056 -0.03338 -0.01896
F9 0.02844 -0.01843 0.02146
F10 -0.00044 0.00030 -0.00119
F11 0.00015 -0.00024 -0.00034
F12 0.00139 -0.00117 0.00053
F13 0.00029 -0.00628 -0.00232
F14 0.00134 0.00047 -0.00229
F15 0.00012 0.00031 0.00001
F16 -0.00038 0.00006 -0.00067
F17 -0.00049 0.00065 0.00037
F18 -0.00054 0.00298 0.00127
F19 -0.00132 0.00326 -0.00145
F20 0.00035 -0.00023 -0.00115
F21 -0.00131 -0.00096 -0.00050
F22 -0.00078 -0.00648 -0.00063
F23 -0.00141 0.00171 0.00032
F24 -0.00031 0.00025 -0.00069
F25 0.00016 -0.00025 -0.00052
F26 0.00028 0.00099 -0.00082
F27 -0.00137 -0.03677 -0.02017
F28 0.00137 -0.00223 -0.00193
Fe1 0.00152 0.00041 -0.00043
Fe2 -0.00004 -0.00001 0.00175
Fe3 -0.00060 -0.00009 0.00014
Fe4 -0.00080 -0.00136 -0.00261
Fe5 -0.06466 0.17070 -0.01035
Fe6 -0.00047 -0.00094 0.00180
Fe7 0.01135 -0.02213 -0.00338
Fe8 -0.00030 0.00010 0.00136
Fe9 0.00022 -0.00177 0.00032
Fe10 -0.02859 -0.02405 0.00756
Ni1 0.01177 0.00661 0.00221
Ni2 0.01176 0.00659 0.00672
Ni3 0.00073 0.00086 -0.00070
Ni4 0.00046 -0.00097 -0.00251
Ni5 0.00954 -0.02135 -0.00251
Ni6 0.00067 -0.00002 0.00102
Ni7 0.00063 0.00175 -0.00019
Ni8 -0.00072 0.00134 0.00209
O1 -0.00187 -0.00054 0.00238
O2 -0.00053 0.00042 0.00007
O3 -0.00245 0.00253 -0.00173
O4 0.00156 0.00080 0.00181

Fe5 moved by -0.00019 -0.00154 0.01492; energy -116546.971324
F1 0.00149 -0.00065 -0.00425
F2 -0.00175 0.00088 -0.00504
F3 -0.00013 0.00030 -0.00147
F4 0.02968 -0.02002 0.03558
F5 -0.00039 -0.00065 -0.00467
F6 0.00204 -0.00092 -0.00554
F7 -0.00197 0.00051 -0.00375
F8 -0.00709 0.02068 0.02665
F9 0.03129 -0.01727 0.03515
F10 -0.00194 0.00126 -0.00555
F11 0.00170 -0.00127 -0.00471
F12 0.00055 -0.00083 -0.00215
F13 -0.02703 -0.00448 0.02914
F14 0.00223 0.00032 -0.00520
F15 0.00163 -0.00071 -0.00418
F16 -0.00181 0.00102 -0.00494
F17 0.00010 0.00030 -0.00237
F18 0.00495 -0.00223 0.01152
F19 -0.00217 0.00185 -0.00492
F20 0.00174 -0.00139 -0.00551
F21 -0.00313 0.00015 -0.00475
F22 -0.02828 -0.00711 0.03056
F23 0.00389 -0.00301 0.01017
F24 -0.00182 0.00125 -0.00501
F25 0.00176 -0.00119 -0.00487
F26 0.00042 0.00104 -0.00303
F27 -0.00700 0.01950 0.02595
F28 0.00057 -0.00224 -0.00539
Fe1 0.00110 0.00034 0.00414
Fe2 -0.00105 0.00071 0.01063
Fe3 0.00067 -0.00086 0.00883
Fe4 -0.00099 -0.00006 0.00426
Fe5 -0.00876 0.02762 -0.16627
Fe6 0.00083 -0.00135 0.01017
Fe7 -0.00282 -0.00744 0.00549
Fe8 -0.00138 0.00064 0.01023
Fe9 0.00037 -0.00174 0.00857
Fe10 0.00313 -0.00901 -0.04329
Ni1 0.00458 0.00618 0.00294
Ni2 0.00435 0.00632 0.00767
Ni3 0.00056 0.00104 0.00687
Ni4 0.00030 -0.00057 0.00236
Ni5 -0.00258 -0.00849 0.00330
Ni6 0.00124 -0.00051 0.00913
Ni7 0.00026 0.00097 0.00481
Ni8 0.00061 0.00004 0.01193
O1 0.00136 -0.00107 -0.00445
O2 -0.00083 0.00082 -0.00542
O3 -0.00172 0.00066 -0.00555
O4 0.00127 0.00073 -0.00379

Fe5 moved by 0.00019 0.00154 -0.01492; energy -116546.971291
F1 -0.00208 0.00143 0.00527
F2 0.00180 -0.00144 0.00481
F3 -0.00108 0.00099 0.00494
F4 -0.02690 0.01841 -0.03338
F5 -0.00068 0.00034 0.00271
F6 -0.00169 0.00108 0.00412
F7 0.00238 -0.00210 0.00608
F8 0.00673 -0.01932 -0.02717
F9 -0.03472 0.01918 -0.03836
F10 0.00160 -0.00114 0.00440
F11 -0.00179 0.00099 0.00511
F12 0.00096 0.00092 0.00498
F13 0.02858 0.00458 -0.03018
F14 -0.00181 -0.00071 0.00444
F15 -0.00178 0.00159 0.00524
F16 0.00143 -0.00114 0.00471
F17 -0.00108 0.00094 0.00406
F18 -0.00406 0.00268 -0.01096
F19 0.00193 -0.00160 0.00331
F20 -0.00165 0.00104 0.00417
F21 0.00095 -0.00237 0.00477
F22 0.02706 0.00680 -0.03064
F23 -0.00460 0.00359 -0.01212
F24 0.00158 -0.00091 0.00474
F25 -0.00178 0.00095 0.00491
F26 -0.00071 -0.00056 0.00434
F27 0.00726 -0.02050 -0.02682
F28 0.00003 0.00188 0.00427
Fe1 0.00193 -0.00010 -0.00809
Fe2 0.00115 -0.00077 -0.00932
Fe3 -0.00218 0.00089 -0.01067
Fe4 0.00010 -0.00179 -0.00802
Fe5 0.00918 -0.02749 0.16855
Fe6 -0.00099 0.00026 -0.00798
Fe7 0.00257 0.00771 -0.00274
Fe8 0.00095 -0.00058 -0.00964
Fe9 0.00011 -0.00189 -0.01008
Fe10 -0.00314 0.00906 0.04539
Ni1 -0.00481 -0.00697 -0.00646
Ni2 -0.00456 -0.00618 -0.00319
Ni3 0.00101 0.00068 -0.01008
Ni4 0.00000 -0.00012 -0.00812
Ni5 0.00155 0.00866 -0.00446
Ni6 -0.00005 0.00057 -0.00910
Ni7 0.00120 0.00112 -0.00679
Ni8 -0.00025 0.00040 -0.00956
O1 -0.00118 0.00157 0.00640
O2 0.00006 0.00034 0.00658
O3 -0.00017 -0.00133 0.00687
O4 0.00165 0.00037 0.00878

Fe6 moved by 0.01500 -0.00017 0.00003; energy -116546.971208
F1 0.00015 0.00025 -0.00012
F2 0.00038 0.00173 0.00127
F3 -0.00055 0.00060 0.00128
F4 -0.00024 0.00013 -0.00034
F5 -0.00245 0.00028 0.00045
F6 0.00668 0.00463 -0.00039
F7 -0.00010 -0.00055 0.00040
F8 0.00004 -0.00002 -0.00090
F9 -0.00379 0.00012 -0.00157
F10 0.03438 -0.01952 0.02958
F11 -0.00024 -0.00199 -0.00176
F12 0.00085 -0.00001 0.00093
F13 0.00236 -0.00028 -0.00193
F14 0.02529 0.01442 -0.01441
F15 0.00018 0.00014 -0.00008
F16 -0.00350 -0.00075 0.00009
F17 -0.00042 0.00058 0.00040
F18 0.00018 0.00050 -0.00048
F19 0.03329 -0.02271 0.02755
F20 0.02892 0.01664 -0.01653
F21 -0.00149 -0.00090 -0.00071
F22 0.00055 0.00006 -0.00075
F23 -0.00014 0.00245 0.00038
F24 -0.00218 0.00038 0.00132
F25 0.00211 -0.00008 -0.00145
F26 -0.00005 0.00017 0.00016
F27 -0.00009 -0.00155 -0.00253
F28 0.00631 0.00352 -0.00132
Fe1 0.00141 0.00018 -0.00116
Fe2 0.02498 -0.00146 -0.00376
Fe3 -0.00220 0.00026 0.00035
Fe4 -0.00051 -0.00092 -0.00102
Fe5 0.00023 0.00046 0.00212
Fe6 -0.18242 -0.00654 -0.03352
Fe7 0.02529 -0.00120 -0.00249
Fe8 -0.00164 -0.01353 0.00402
Fe9 0.00027 -0.00185 0.00054
Fe10 -0.00145 0.00031 0.00214
Ni1 -0.00013 -0.00041 -0.00054
Ni2 -0.00116 -0.01366 0.00665
Ni3 0.00082 0.00086 -0.00040
Ni4 0.00016 -0.00036 -0.00212
Ni5 -0.00053 0.00011 0.00071
Ni6 0.00049 0.00067 0.00092
Ni7 0.00075 0.00104 -0.00020
Ni8 0.00918 0.03662 0.00812
O1 -0.00001 0.00032 0.00009
O2 -0.00044 0.00061 -0.00027
O3 -0.00099 -0.00029 -0.00031
O4 0.00145 0.00058 0.00159

Fe6 moved by -0.01500 0.00017 -0.00003; energy -116546.971210
F1 -0.00072 0.00054 0.00115
F2 -0.00030 -0.00227 -0.00148
F3 -0.00066 0.00069 0.00220
F4 0.00061 -0.00029 0.00110
F5 0.00136 -0.00067 -0.00242
F6 -0.00623 -0.00430 -0.00091
F7 0.00050 -0.00103 0.00194
F8 -0.00041 0.00055 0.00038
F9 0.00307 0.00048 -0.00006
F10 -0.03655 0.02142 -0.03350
F11 0.00014 0.00172 0.00216
F12 0.00067 0.00009 0.00191
F13 -0.00220 -0.00013 0.00106
F14 -0.02737 -0.01646 0.01555
F15 -0.00032 0.00073 0.00115
F16 0.00309 0.00059 -0.00035
F17 -0.00056 0.00065 0.00129
F18 0.00070 -0.00005 0.00099
F19 -0.03180 0.02109 -0.02665
F20 -0.02625 -0.01524 0.01329
F21 -0.00070 -0.00131 0.00074
F22 -0.00032 0.00025 0.00038
F23 -0.00060 -0.00192 -0.00230
F24 0.00199 0.00005 -0.00154
F25 -0.00216 -0.00017 0.00150
F26 -0.00023 0.00029 0.00117
F27 0.00035 0.00136 0.00169
F28 -0.00578 -0.00413 0.00001
Fe1 0.00163 0.00006 -0.00279
Fe2 -0.02486 0.00143 0.00487
Fe3 0.00067 -0.00023 -0.00219
Fe4 -0.00038 -0.00096 -0.00274
Fe5 -0.00013 -0.00051 0.00013
Fe6 0.18226 0.00553 0.03608
Fe7 -0.02549 0.00141 0.00531
Fe8 0.00108 0.01363 -0.00337
Fe9 0.00018 -0.00179 -0.00205
Fe10 0.00145 -0.00026 -0.00004
Ni1 -0.00011 -0.00035 -0.00291
Ni2 0.00106 0.01375 -0.00228
Ni3 0.00075 0.00085 -0.00282
Ni4 0.00013 -0.00033 -0.00365
Ni5 -0.00058 0.00010 -0.00178
Ni6 0.00070 -0.00060 -0.00089
Ni7 0.00072 0.00106 -0.00178
Ni8 -0.00882 -0.03619 -0.00573
O1 0.00018 0.00021 0.00186
O2 -0.00032 0.00056 0.00143
O3 -0.00093 -0.00039 0.00157
O4 0.00150 0.00052 0.00339

Fe6 moved by -0.00639 0.01357 0.00006; energy -116546.971169
F1 -0.00067 0.00049 0.00115
F2 0.00168 0.00082 -0.00142
F3 -0.00066 0.00068 0.00220
F4 0.00054 -0.00038 0.00111
F5 0.00020 -0.00314 -0.00228
F6 0.00296 0.02797 0.01309
F7 0.00058 -0.00094 0.00194
F8 -0.00046 0.00058 0.00039
F9 0.00089 -0.00282 -0.00022
F10 -0.03469 0.02494 -0.03349
F11 -0.00096 0.00194 0.00166
F12 0.00066 0.00010 0.00192
F13 -0.00097 -0.00101 0.00168
F14 0.00184 0.00657 -0.00029
F15 -0.00039 0.00076 0.00116
F16 0.00064 -0.00330 -0.00041
F17 -0.00056 0.00066 0.00129
F18 0.00075 0.00005 0.00101
F19 -0.03086 0.02647 -0.02840
F20 0.00124 0.00671 -0.00001
F21 -0.00074 -0.00140 0.00075
F22 -0.00028 0.00022 0.00042
F23 0.00144 0.00136 -0.00244
F24 0.00087 -0.00201 -0.00133
F25 -0.00167 -0.00099 0.00204
F26 -0.00024 0.00029 0.00118
F27 -0.00100 0.00213 0.00121
F28 0.00150 0.03642 0.01944
Fe1 0.00161 0.00006 -0.00280
Fe2 -0.01177 -0.00686 -0.00318
Fe3 0.00004 -0.00124 -0.00221
Fe4 -0.00037 -0.00096 -0.00276
Fe5 0.00047 0.00040 0.00008
Fe6 0.06998 -0.17414 0.03534
Fe7 -0.01211 -0.00764 -0.00266
Fe8 -0.01208 0.02207 0.00430
Fe9 0.00017 -0.00177 -0.00211
Fe10 0.00087 -0.00125 -0.00012
Ni1 -0.00012 -0.00034 -0.00296
Ni2 -0.01093 0.02205 0.00379
Ni3 0.00078 0.00083 -0.00281
Ni4 0.00013 -0.00032 -0.00366
Ni5 -0.00055 0.00008 -0.00178
Ni6 0.00126 0.00024 -0.00088
Ni7 0.00072 0.00106 -0.00179
Ni8 0.02984 0.02367 -0.00542
O1 0.00018 0.00020 0.00188
O2 -0.00032 0.00057 0.00144
O3 -0.00092 -0.00039 0.00159
O4 0.00148 0.00052 0.00340

Fe6 moved by 0.00639 -0.01357 -0.00006; energy -116546.971182
F1 0.00009 0.00030 -0.00012
F2 -0.00164 -0.00141 0.00122
F3 -0.00055 0.00060 0.00127
F4 -0.00019 0.00023 -0.00035
F5 -0.00121 0.00287 0.00030
F6 -0.00311 -0.03063 -0.01638
F7 -0.00017 -0.00065 0.00038
F8 0.00009 -0.00005 -0.00090
F9 -0.00162 0.00335 -0.00141
F10 0.03196 -0.02389 0.02958
F11 0.00087 -0.00219 -0.00126
F12 0.00085 0.00000 0.00092
F13 0.00115 0.00059 -0.00258
F14 -0.00130 -0.00677 -0.00063
F15 0.00025 0.00011 -0.00010
F16 -0.00100 0.00322 0.00014
F17 -0.00042 0.00058 0.00039
F18 0.00012 0.00041 -0.00048
F19 0.03319 -0.02755 0.02965
F20 -0.00130 -0.00721 -0.00115
F21 -0.00144 -0.00082 -0.00072
F22 0.00052 0.00009 -0.00076
F23 -0.00213 -0.00078 0.00051
F24 -0.00117 0.00227 0.00113
F25 0.00163 0.00075 -0.00199
F26 -0.00005 0.00017 0.00015
F27 0.00125 -0.00232 -0.00205
F28 -0.00040 -0.03360 -0.01844
Fe1 0.00140 0.00018 -0.00116
Fe2 0.01176 0.00688 0.00454
Fe3 -0.00155 0.00127 0.00037
Fe4 -0.00051 -0.00092 -0.00100
Fe5 -0.00037 -0.00045 0.00217
Fe6 -0.07036 0.17304 -0.03349
Fe7 0.01206 0.00778 0.00525
Fe8 0.01162 -0.02204 -0.00392
Fe9 0.00031 -0.00186 0.00060
Fe10 -0.00089 0.00130 0.00222
Ni1 -0.00010 -0.00043 -0.00051
Ni2 0.01077 -0.02191 0.00084
Ni3 0.00080 0.00088 -0.00041
Ni4 0.00016 -0.00036 -0.00211
Ni5 -0.00056 0.00013 0.00071
Ni6 -0.00007 -0.00019 0.00092
Ni7 0.00075 0.00104 -0.00019
Ni8 -0.02949 -0.02321 0.00780
O1 -0.00001 0.00032 0.00008
O2 -0.00045 0.00061 -0.00029
O3 -0.00099 -0.00029 -0.00033
O4 0.00145 0.00059 0.00158

Fe6 moved by -0.00019 -0.00154 0.01492; energy -116546.971277
F1 0.00145 -0.00075 -0.00431
F2 -0.00011 -0.00053 -0.00392
F3 -0.00019 0.00033 -0.00156
F4 -0.00179 0.00123 -0.00443
F5 0.00419 -0.00201 0.00967
F6 -0.00563 0.01722 0.02390
F7 -0.00204 0.00053 -0.00391
F8 0.00163 -0.00072 -0.00519
F9 -0.00236 0.00192 -0.00492
F10 0.03558 -0.02347 0.04318
F11 0.00055 -0.00216 -0.00433
F12 0.00138 -0.00031 -0.00206
F13 0.00188 0.00064 -0.00535
F14 -0.02336 -0.00579 0.02624
F15 0.00172 -0.00064 -0.00426
F16 -0.00204 0.00152 -0.00418
F17 0.00001 0.00035 -0.00235
F18 -0.00150 0.00149 -0.00461
F19 0.03434 -0.02678 0.04010
F20 -0.02328 -0.00530 0.02589
F21 -0.00311 0.00015 -0.00484
F22 0.00179 -0.00111 -0.00506
F23 -0.00029 -0.00006 -0.00471
F24 0.00411 -0.00231 0.01111
F25 0.00196 0.00026 -0.00459
F26 0.00052 -0.00017 -0.00291
F27 0.00065 -0.00226 -0.00510
F28 -0.00687 0.01915 0.02483
Fe1 0.00069 0.00054 0.00386
Fe2 0.00481 0.00680 0.00607
Fe3 0.00055 -0.00068 0.01049
Fe4 -0.00090 -0.00080 0.00427
Fe5 0.00073 -0.00057 0.01022
Fe6 -0.03081 0.04217 -0.17121
Fe7 0.00398 0.00724 0.00609
Fe8 -0.00258 -0.00835 0.00445
Fe9 0.00040 -0.00175 0.00872
Fe10 0.00077 -0.00052 0.01265
Ni1 -0.00040 -0.00024 0.00700
Ni2 -0.00199 -0.00835 0.00609
Ni3 0.00058 0.00102 0.00699
Ni4 0.00023 -0.00046 0.00256
Ni5 -0.00089 0.00023 0.00834
Ni6 0.00086 -0.00035 0.00844
Ni7 0.00085 0.00098 0.00466
Ni8 0.00498 -0.00941 -0.04112
O1 -0.00053 0.00061 -0.00537
O2 -0.00080 0.00072 -0.00552
O3 -0.00112 0.00001 -0.00612
O4 0.00140 0.00079 -0.00391

Fe6 moved by 0.00019 0.00154 -0.01492; energy -116546.971242
F1 -0.00202 0.00155 0.00533
F2 0.00014 -0.00002 0.00367
F3 -0.00100 0.00094 0.00501
F4 0.00215 -0.00139 0.00519
F5 -0.00524 0.00167 -0.01156
F6 0.00601 -0.01767 -0.02532
F7 0.00244 -0.00211 0.00625
F8 -0.00200 0.00125 0.00466
F9 0.00164 -0.00135 0.00332
F10 -0.03896 0.02542 -0.04636
F11 -0.00062 0.00191 0.00472
F12 0.00012 0.00039 0.00491
F13 -0.00172 -0.00103 0.00445
F14 0.02258 0.00490 -0.02676
F15 -0.00188 0.00151 0.00531
F16 0.00165 -0.00164 0.00387
F17 -0.00099 0.00088 0.00405
F18 0.00236 -0.00101 0.00513
F19 -0.03193 0.02518 -0.04001
F20 0.02456 0.00545 -0.02738
F21 0.00092 -0.00236 0.00487
F22 -0.00155 0.00143 0.00471
F23 -0.00040 0.00058 0.00283
F24 -0.00435 0.00267 -0.01140
F25 -0.00201 -0.00054 0.00464
F26 -0.00080 0.00063 0.00424
F27 -0.00042 0.00206 0.00429
F28 0.00742 -0.01888 -0.02604
Fe1 0.00232 -0.00030 -0.00780
Fe2 -0.00477 -0.00684 -0.00467
Fe3 -0.00207 0.00070 -0.01237
Fe4 0.00002 -0.00108 -0.00804
Fe5 -0.00064 0.00052 -0.00798
Fe6 0.03107 -0.04326 0.17379
Fe7 -0.00410 -0.00703 -0.00355
Fe8 0.00207 0.00848 -0.00376
Fe9 0.00004 -0.00187 -0.01023
Fe10 -0.00078 0.00058 -0.01052
Ni1 0.00018 -0.00052 -0.01046
Ni2 0.00186 0.00842 -0.00176
Ni3 0.00099 0.00069 -0.01021
Ni4 0.00007 -0.00022 -0.00833
Ni5 -0.00021 -0.00002 -0.00941
Ni6 0.00036 0.00040 -0.00839
Ni7 0.00063 0.00112 -0.00665
Ni8 -0.00463 0.00986 0.04350
O1 0.00070 -0.00009 0.00731
O2 0.00006 0.00045 0.00667
O3 -0.00077 -0.00068 0.00739
O4 0.00156 0.00033 0.00888

Fe7 moved by 0.01500 -0.00017 0.00003; energy -116546.971188
F1 -0.00055 0.00055 0.00119
F2 0.00025 -0.00058 0.00054
F3 -0.00067 0.00069 0.00221
F4 0.00256 -0.00006 0.00191
F5 0.00540 0.00357 -0.00031
F6 -0.00326 -0.00008 0.00004
F7 0.00052 -0.00098 0.00187
F8 -0.00004 0.00225 -0.00147
F9 0.00596 0.00484 -0.00097
F10 -0.00043 -0.00137 0.00149
F11 -0.00028 0.00012 0.00096
F12 0.00060 0.00010 0.00196
F13 -0.00179 -0.00014 -0.00178
F14 0.03422 -0.02279 -0.02884
F15 -0.00032 0.00060 0.00120
F16 0.00022 -0.00015 0.00044
F17 -0.00057 0.00066 0.00130
F18 0.00033 -0.00180 0.00234
F19 0.02564 0.01514 0.01367
F20 0.00031 0.00200 -0.00196
F21 -0.00080 -0.00129 0.00069
F22 -0.00323 -0.00042 -0.00039
F23 0.02818 0.01692 0.01537
F24 0.00224 0.00009 0.00135
F25 -0.00042 0.00006 0.00077
F26 -0.00021 0.00030 0.00122
F27 0.03636 -0.02035 -0.03067
F28 -0.00168 0.00027 -0.00205
Fe1 0.00160 0.00006 -0.00281
Fe2 -0.00137 0.00026 -0.00049
Fe3 -0.00089 0.00012 -0.00231
Fe4 -0.00037 -0.00097 -0.00267
Fe5 -0.00144 -0.01355 -0.00294
Fe6 0.02527 -0.00188 0.00517
Fe7 -0.18519 -0.00554 0.03487
Fe8 -0.00002 0.00051 -0.00073
Fe9 0.00022 -0.00183 -0.00208
Fe10 0.02505 -0.00142 0.00525
Ni1 -0.00023 0.00035 -0.00250
Ni2 0.00900 0.03649 -0.00421
Ni3 0.00082 0.00083 -0.00282
Ni4 0.00012 -0.00030 -0.00369
Ni5 -0.00204 0.00041 -0.00186
Ni6 0.00054 0.00006 -0.00125
Ni7 0.00075 0.00105 -0.00179
Ni8 -0.00098 -0.01352 -0.00342
O1 0.00036 0.00020 0.00187
O2 -0.00033 0.00056 0.00143
O3 -0.00090 -0.00050 0.00153
O4 0.00148 0.00053 0.00339

Fe7 moved by -0.01500 0.00017 -0.00003; energy -116546.971189
F1 -0.00003 0.00024 -0.00016
F2 -0.00020 0.00003 -0.00075
F3 -0.00055 0.00060 0.00127
F4 -0.00221 -0.00010 -0.00116
F5 -0.00650 -0.00414 -0.00144
F6 0.00368 0.00028 -0.00148
F7 -0.00011 -0.00061 0.00045
F8 -0.00030 -0.00171 0.00096
F9 -0.00661 -0.00414 -0.00081
F10 0.00012 0.00148 -0.00263
F11 0.00018 -0.00036 -0.00056
F12 0.00092 -0.00001 0.00088
F13 0.00200 -0.00017 0.00087
F14 -0.03203 0.02057 0.02559
F15 0.00017 0.00027 -0.00014
F16 -0.00060 0.00003 -0.00072
F17 -0.00042 0.00058 0.00039
F18 0.00053 0.00224 -0.00181
F19 -0.02839 -0.01659 -0.01716
F20 -0.00024 -0.00241 0.00063
F21 -0.00139 -0.00093 -0.00067
F22 0.00343 0.00069 0.00005
F23 -0.02631 -0.01464 -0.01534
F24 -0.00248 0.00025 -0.00157
F25 0.00036 -0.00031 -0.00073
F26 -0.00007 0.00015 0.00011
F27 -0.03811 0.02202 0.03268
F28 0.00222 -0.00071 0.00096
Fe1 0.00142 0.00018 -0.00115
Fe2 0.00147 -0.00032 0.00180
Fe3 -0.00063 -0.00010 0.00047
Fe4 -0.00051 -0.00090 -0.00109
Fe5 0.00142 0.01355 0.00514
Fe6 -0.02548 0.00079 -0.00319
Fe7 0.18518 0.00584 -0.03265
Fe8 -0.00042 -0.00046 0.00132
Fe9 0.00026 -0.00181 0.00057
Fe10 -0.02505 0.00151 -0.00294
Ni1 0.00001 -0.00111 -0.00097
Ni2 -0.00921 -0.03639 0.00863
Ni3 0.00076 0.00088 -0.00040
Ni4 0.00017 -0.00038 -0.00208
Ni5 0.00093 -0.00020 0.00078
Ni6 0.00066 0.00000 0.00129
Ni7 0.00072 0.00105 -0.00020
Ni8 0.00143 0.01396 0.00584
O1 -0.00018 0.00033 0.00008
O2 -0.00044 0.00061 -0.00027
O3 -0.00101 -0.00017 -0.00027
O4 0.00145 0.00059 0.00160

Fe7 moved by -0.00639 0.01357 0.00006; energy -116546.971168
F1 -0.00003 0.00024 -0.00017
F2 -0.00025 0.00006 -0.00075
F3 -0.00053 0.00059 0.00125
F4 -0.00144 -0.00094 -0.00173
F5 0.00095 0.03714 -0.02059
F6 0.00145 -0.00303 -0.00134
F7 -0.00012 -0.00060 0.00046
F8 0.00157 0.00120 0.00093
F9 0.00224 0.02744 -0.01410
F10 -0.00120 0.00222 -0.00223
F11 0.00025 -0.00030 -0.00058
F12 0.00088 -0.00006 0.00089
F13 0.00078 -0.00237 0.00077
F14 -0.03097 0.02584 0.02720
F15 0.00018 0.00027 -0.00015
F16 -0.00059 0.00001 -0.00071
F17 -0.00041 0.00057 0.00038
F18 -0.00058 0.00252 -0.00124
F19 0.00159 0.00676 -0.00069
F20 0.00181 0.00091 0.00084
F21 -0.00139 -0.00092 -0.00068
F22 0.00113 -0.00294 -0.00011
F23 0.00101 0.00708 -0.00153
F24 -0.00119 -0.00066 -0.00230
F25 0.00033 -0.00040 -0.00075
F26 -0.00003 0.00020 0.00011
F27 -0.03624 0.02541 0.03263
F28 0.00101 -0.00311 0.00081
Fe1 0.00140 0.00018 -0.00109
Fe2 0.00092 -0.00131 0.00185
Fe3 -0.00060 -0.00011 0.00047
Fe4 -0.00052 -0.00093 -0.00108
Fe5 -0.01174 0.02205 -0.00237
Fe6 -0.01215 -0.00834 0.00493
Fe7 0.07193 -0.17371 -0.03458
Fe8 0.00021 0.00044 0.00137
Fe9 0.00023 -0.00180 0.00060
Fe10 -0.01183 -0.00695 0.00491
Ni1 0.00055 -0.00018 -0.00093
Ni2 0.02950 0.02346 0.00904
Ni3 0.00076 0.00088 -0.00038
Ni4 0.00017 -0.00038 -0.00210
Ni5 0.00033 -0.00111 0.00077
Ni6 0.00063 0.00002 0.00132
Ni7 0.00074 0.00106 -0.00018
Ni8 -0.01059 0.02231 -0.00023
O1 -0.00012 0.00028 0.00012
O2 -0.00044 0.00060 -0.00029
O3 -0.00105 -0.00013 -0.00035
O4 0.00147 0.00060 0.00158

Fe7 moved by 0.00639 -0.01357 -0.00006; energy -116546.971164
F1 -0.00056 0.00056 0.00119
F2 0.00030 -0.00061 0.00055
F3 -0.00066 0.00068 0.00219
F4 0.00179 0.00079 0.00249
F5 -0.00145 -0.03424 0.01657
F6 -0.00105 0.00319 -0.00012
F7 0.00053 -0.00099 0.00187
F8 -0.00194 -0.00070 -0.00146
F9 -0.00346 -0.02969 0.01428
F10 0.00086 -0.00210 0.00107
F11 -0.00035 0.00006 0.00098
F12 0.00062 0.00016 0.00197
F13 -0.00069 0.00188 -0.00172
F14 0.03396 -0.02750 -0.03077
F15 -0.00033 0.00060 0.00120
F16 0.00020 -0.00013 0.00042
F17 -0.00056 0.00065 0.00130
F18 0.00144 -0.00202 0.00175
F19 -0.00168 -0.00636 -0.00071
F20 -0.00171 -0.00126 -0.00217
F21 -0.00080 -0.00129 0.00070
F22 -0.00087 0.00331 -0.00020
F23 -0.00186 -0.00669 -0.00055
F24 0.00098 0.00099 0.00210
F25 -0.00040 0.00015 0.00080
F26 -0.00024 0.00025 0.00122
F27 0.03395 -0.02461 -0.03064
F28 -0.00039 0.00280 -0.00189
Fe1 0.00159 0.00006 -0.00284
Fe2 -0.00083 0.00125 -0.00054
Fe3 -0.00091 0.00013 -0.00231
Fe4 -0.00035 -0.00095 -0.00269
Fe5 0.01181 -0.02213 0.00482
Fe6 0.01208 0.00718 -0.00271
Fe7 -0.07225 0.17379 0.03748
Fe8 -0.00064 -0.00038 -0.00079
Fe9 0.00021 -0.00182 -0.00211
Fe10 0.01171 0.00709 -0.00285
Ni1 -0.00078 -0.00060 -0.00254
Ni2 -0.02972 -0.02334 -0.00462
Ni3 0.00082 0.00084 -0.00283
Ni4 0.00012 -0.00030 -0.00366
Ni5 -0.00142 0.00133 -0.00184
Ni6 0.00057 0.00004 -0.00127
Ni7 0.00074 0.00103 -0.00181
Ni8 0.01099 -0.02183 0.00239
O1 0.00030 0.00025 0.00183
O2 -0.00031 0.00057 0.00144
O3 -0.00083 -0.00054 0.00163
O4 0.00147 0.00052 0.00340

Fe7 moved by -0.00019 -0.00154 0.01492; energy -116546.971347
F1 0.00148 -0.00063 -0.00421
F2 -0.00181 0.00076 -0.00500
F3 -0.00018 0.00032 -0.00152
F4 -0.00190 -0.00023 -0.00398
F5 0.00539 -0.02692 0.02820
F6 0.00231 -0.00079 -0.00475
F7 -0.00196 0.00050 -0.00372
F8 -0.00037 0.00008 -0.00404
F9 0.00412 -0.02459 0.02666
F10 -0.00046 0.00188 -0.00506
F11 0.00164 -0.00126 -0.00473
F12 0.00132 -0.00027 -0.00199
F13 -0.00404 0.00260 0.01049
F14 -0.02888 0.02098 0.03572
F15 0.00162 -0.00071 -0.00416
F16 -0.00172 0.00119 -0.00489
F17 0.00001 0.00035 -0.00228
F18 -0.00002 0.00218 -0.00414
F19 0.01937 0.00213 0.02417
F20 -0.00048 -0.00026 -0.00461
F21 -0.00311 0.00016 -0.00470
F22 0.00215 -0.00065 -0.00420
F23 0.02049 0.00229 0.02417
F24 -0.00193 -0.00050 -0.00476
F25 0.00176 -0.00117 -0.00485
F26 0.00052 -0.00018 -0.00284
F27 -0.03576 0.02204 0.04084
F28 -0.00432 0.00215 0.00996
Fe1 0.00069 0.00052 0.00377
Fe2 -0.00086 0.00070 0.01219
Fe3 0.00066 -0.00083 0.00877
Fe4 -0.00090 -0.00082 0.00414
Fe5 0.00497 0.00496 0.00660
Fe6 -0.00419 -0.00583 0.00459
Fe7 0.03692 -0.00288 -0.16595
Fe8 -0.00111 0.00036 0.00937
Fe9 0.00035 -0.00173 0.00850
Fe10 -0.00505 -0.00506 0.00498
Ni1 -0.00012 -0.00055 0.00605
Ni2 -0.01225 0.00096 -0.04078
Ni3 0.00057 0.00104 0.00678
Ni4 0.00025 -0.00047 0.00246
Ni5 -0.00077 0.00025 0.00962
Ni6 0.00121 -0.00051 0.00905
Ni7 0.00083 0.00099 0.00450
Ni8 0.00455 0.00535 0.00591
O1 -0.00048 0.00071 -0.00520
O2 -0.00077 0.00072 -0.00540
O3 -0.00116 -0.00007 -0.00592
O4 0.00142 0.00078 -0.00378

Fe7 moved by 0.00019 0.00154 -0.01492; energy -116546.971309
F1 -0.00205 0.00142 0.00524
F2 0.00185 -0.00132 0.00480
F3 -0.00101 0.00095 0.00496
F4 0.00227 0.00004 0.00475
F5 -0.00642 0.02822 -0.03042
F6 -0.00189 0.00096 0.00327
F7 0.00237 -0.00208 0.00605
F8 -0.00002 0.00045 0.00354
F9 -0.00492 0.02361 -0.02796
F10 0.00010 -0.00176 0.00389
F11 -0.00173 0.00101 0.00514
F12 0.00018 0.00036 0.00485
F13 0.00418 -0.00302 -0.01134
F14 0.03122 -0.02286 -0.03757
F15 -0.00177 0.00158 0.00521
F16 0.00133 -0.00132 0.00461
F17 -0.00098 0.00088 0.00396
F18 0.00092 -0.00169 0.00465
F19 -0.02026 -0.00226 -0.02576
F20 0.00059 -0.00012 0.00324
F21 0.00092 -0.00237 0.00474
F22 -0.00191 0.00099 0.00390
F23 -0.02048 -0.00138 -0.02609
F24 0.00170 0.00087 0.00454
F25 -0.00183 0.00092 0.00490
F26 -0.00080 0.00063 0.00417
F27 0.03370 -0.02065 -0.04030
F28 0.00490 -0.00253 -0.01112
Fe1 0.00231 -0.00028 -0.00770
Fe2 0.00095 -0.00077 -0.01090
Fe3 -0.00217 0.00085 -0.01062
Fe4 0.00002 -0.00108 -0.00792
Fe5 -0.00489 -0.00503 -0.00442
Fe6 0.00405 0.00470 -0.00229
Fe7 -0.03672 0.00294 0.16826
Fe8 0.00066 -0.00029 -0.00877
Fe9 0.00008 -0.00189 -0.01000
Fe10 0.00498 0.00517 -0.00298
Ni1 -0.00010 -0.00023 -0.00952
Ni2 0.01204 -0.00086 0.04521
Ni3 0.00100 0.00068 -0.01000
Ni4 0.00003 -0.00021 -0.00823
Ni5 -0.00033 -0.00004 -0.01066
Ni6 -0.00002 0.00057 -0.00901
Ni7 0.00065 0.00111 -0.00649
Ni8 -0.00418 -0.00486 -0.00345
O1 0.00067 -0.00018 0.00714
O2 0.00002 0.00045 0.00655
O3 -0.00073 -0.00060 0.00720
O4 0.00154 0.00033 0.00875

Fe8 moved by 0.01500 -0.00017 0.00003; energy -116546.971183
F1 -0.00022 0.00240 -0.00087
F2 0.00415 0.00263 0.00090
F3 -0.00074 0.00070 0.00216
F4 0.00041 -0.00024 0.00095
F5 -0.00076 -0.00153 0.00108
F6 0.03339 -0.01455 -0.02440
F7 0.00271 -0.00071 0.00251
F8 -0.00040 0.00039 0.00033
F9 -0.00016 0.00000 -0.00032
F10 0.00394 0.00286 0.00078
F11 -0.00367 -0.00088 -0.00050
F12 0.00069 0.00008 0.00184
F13 -0.00010 -0.00005 0.00020
F14 -0.00300 -0.00034 0.00008
F15 -0.00325 0.00036 0.00104
F16 0.03151 0.01316 0.01883
F17 -0.00054 0.00067 0.00127
F18 0.00068 0.00008 0.00083
F19 0.00231 -0.00006 0.00077
F20 -0.00321 -0.00110 -0.00130
F21 -0.00125 -0.00241 0.00197
F22 -0.00009 0.00029 0.00040
F23 0.00003 0.00018 -0.00042
F24 0.03552 0.01527 0.02175
F25 0.03355 -0.01520 -0.02550
F26 -0.00023 0.00028 0.00109
F27 -0.00023 0.00008 0.00023
F28 0.00034 0.00191 -0.00209
Fe1 0.00159 0.00002 -0.00258
Fe2 0.00957 0.03690 -0.00612
Fe3 -0.00211 -0.01392 -0.00439
Fe4 -0.00042 -0.00095 -0.00259
Fe5 0.00000 0.00004 -0.00003
Fe6 -0.00151 -0.01448 -0.00262
Fe7 0.00012 0.00067 0.00050
Fe8 -0.18581 -0.01298 0.01490
Fe9 -0.00134 -0.00149 -0.00202
Fe10 -0.00012 0.00008 -0.00011
Ni1 -0.00008 -0.00039 -0.00277
Ni2 -0.00157 0.00036 0.00118
Ni3 0.00082 0.00140 -0.00231
Ni4 0.00018 -0.00030 -0.00354
Ni5 -0.00051 0.00009 -0.00159
Ni6 0.02441 -0.00063 0.00168
Ni7 0.00075 0.00107 -0.00171
Ni8 0.02420 -0.00035 0.00275
O1 0.00015 0.00021 0.00172
O2 -0.00017 0.00050 0.00145
O3 -0.00093 -0.00036 0.00143
O4 0.00143 0.00030 0.00315

Fe8 moved by -0.01500 0.00017 -0.00003; energy -116546.971189
F1 -0.00038 -0.00162 0.00191
F2 -0.00415 -0.00344 -0.00093
F3 -0.00047 0.00059 0.00131
F4 -0.00007 0.00008 -0.00019
F5 -0.00032 0.00120 -0.00303
F6 -0.03500 0.01630 0.02552
F7 -0.00231 -0.00087 -0.00017
F8 0.00003 0.00014 -0.00083
F9 -0.00055 0.00056 -0.00133
F10 -0.00424 -0.00249 -0.00213
F11 0.00355 0.00058 0.00094
F12 0.00083 0.00001 0.00100
F13 0.00027 -0.00036 -0.00110
F14 0.00340 -0.00002 -0.00081
F15 0.00312 0.00052 0.00000
F16 -0.03472 -0.01504 -0.02138
F17 -0.00044 0.00057 0.00041
F18 0.00019 0.00039 -0.00031
F19 -0.00254 0.00032 -0.00235
F20 0.00333 0.00078 -0.00009
F21 -0.00093 0.00019 -0.00194
F22 0.00033 0.00002 -0.00073
F23 -0.00072 0.00036 -0.00150
F24 -0.03281 -0.01316 -0.01961
F25 -0.03170 0.01348 0.02306
F26 -0.00006 0.00018 0.00024
F27 0.00048 -0.00027 -0.00106
F28 0.00025 -0.00227 0.00096
Fe1 0.00143 0.00022 -0.00138
Fe2 -0.00947 -0.03695 0.00744
Fe3 0.00073 0.01386 0.00258
Fe4 -0.00046 -0.00093 -0.00117
Fe5 0.00010 -0.00010 0.00228
Fe6 0.00119 0.01348 0.00476
Fe7 -0.00028 -0.00045 0.00213
Fe8 0.18541 0.01292 -0.01446
Fe9 0.00182 -0.00214 0.00051
Fe10 0.00011 -0.00002 0.00222
Ni1 -0.00015 -0.00037 -0.00070
Ni2 0.00135 -0.00026 0.00324
Ni3 0.00075 0.00032 -0.00091
Ni4 0.00011 -0.00038 -0.00222
Ni5 -0.00059 0.00012 0.00051
Ni6 -0.02320 0.00062 -0.00184
Ni7 0.00073 0.00103 -0.00027
Ni8 -0.02387 0.00087 -0.00017
O1 0.00003 0.00032 0.00023
O2 -0.00060 0.00067 -0.00029
O3 -0.00098 -0.00031 -0.00017
O4 0.00150 0.00081 0.00184

Fe8 moved by -0.00639 0.01357 0.00006; energy -116546.971201
F1 0.00165 0.00152 0.00186
F2 0.00177 0.03784 -0.01911
F3 -0.00051 0.00055 0.00134
F4 -0.00004 0.00007 -0.00016
F5 -0.00160 0.00188 -0.00237
F6 -0.03049 0.01890 0.02359
F7 -0.00099 -0.00176 -0.00068
F8 0.00002 0.00014 -0.00080
F9 -0.00059 0.00059 -0.00130
F10 0.00066 0.03540 -0.01799
F11 0.00137 -0.00167 0.00141
F12 0.00083 0.00000 0.00103
F13 0.00029 -0.00029 -0.00103
F14 0.00140 -0.00324 -0.00108
F15 0.00116 -0.00265 -0.00019
F16 0.00010 0.00663 -0.00097
F17 -0.00042 0.00060 0.00046
F18 0.00021 0.00037 -0.00028
F19 -0.00122 -0.00048 -0.00272
F20 0.00104 -0.00162 0.00050
F21 -0.00208 0.00104 -0.00115
F22 0.00031 0.00003 -0.00072
F23 -0.00067 0.00033 -0.00145
F24 -0.00029 0.00668 -0.00157
F25 -0.02690 0.01702 0.02138
F26 -0.00007 0.00019 0.00026
F27 0.00042 -0.00034 -0.00102
F28 0.00232 0.00091 0.00099
Fe1 0.00140 0.00015 -0.00138
Fe2 0.02883 0.02366 0.00746
Fe3 -0.01215 0.02227 -0.00579
Fe4 -0.00048 -0.00091 -0.00116
Fe5 0.00013 -0.00011 0.00221
Fe6 -0.01153 0.02173 -0.00330
Fe7 0.00027 0.00049 0.00207
Fe8 0.06543 -0.17194 -0.01140
Fe9 0.00117 -0.00296 0.00024
Fe10 0.00007 0.00000 0.00216
Ni1 -0.00015 -0.00037 -0.00075
Ni2 0.00079 -0.00105 0.00314
Ni3 0.00122 0.00113 -0.00093
Ni4 0.00014 -0.00032 -0.00226
Ni5 -0.00059 0.00013 0.00046
Ni6 -0.01112 -0.00653 0.00407
Ni7 0.00076 0.00101 -0.00037
Ni8 -0.01174 -0.00618 0.00551
O1 0.00002 0.00030 0.00027
O2 -0.00055 0.00050 -0.00006
O3 -0.00096 -0.00029 -0.00012
O4 0.00136 0.00071 0.00174

Fe8 moved by 0.00639 -0.01357 -0.00006; energy -116546.971198
F1 -0.00222 -0.00069 -0.00082
F2 -0.00135 -0.03497 0.01671
F3 -0.00070 0.00074 0.00213
F4 0.00040 -0.00023 0.00092
F5 0.00054 -0.00221 0.00043
F6 0.02880 -0.01798 -0.02277
F7 0.00141 0.00017 0.00302
F8 -0.00038 0.00039 0.00029
F9 -0.00014 -0.00003 -0.00035
F10 -0.00132 -0.03881 0.01909
F11 -0.00139 0.00144 -0.00099
F12 0.00068 0.00009 0.00181
F13 -0.00012 -0.00012 0.00016
F14 -0.00098 0.00291 0.00034
F15 -0.00132 0.00349 0.00123
F16 -0.00034 -0.00671 0.00083
F17 -0.00056 0.00063 0.00123
F18 0.00066 0.00009 0.00080
F19 0.00098 0.00074 0.00113
F20 -0.00101 0.00123 -0.00186
F21 -0.00012 -0.00325 0.00118
F22 -0.00008 0.00028 0.00037
F23 -0.00003 0.00023 -0.00046
F24 -0.00010 -0.00639 0.00122
F25 0.02881 -0.01795 -0.02350
F26 -0.00021 0.00027 0.00107
F27 -0.00017 0.00015 0.00020
F28 -0.00177 -0.00132 -0.00212
Fe1 0.00161 0.00009 -0.00257
Fe2 -0.02874 -0.02373 -0.00615
Fe3 0.01063 -0.02222 0.00374
Fe4 -0.00040 -0.00097 -0.00261
Fe5 -0.00002 0.00005 0.00005
Fe6 0.01135 -0.02284 0.00569
Fe7 -0.00043 -0.00027 0.00056
Fe8 -0.06576 0.17203 0.01183
Fe9 -0.00071 -0.00068 -0.00175
Fe10 -0.00008 0.00006 -0.00006
Ni1 -0.00008 -0.00039 -0.00271
Ni2 -0.00101 0.00116 0.00128
Ni3 0.00036 0.00059 -0.00228
Ni4 0.00014 -0.00036 -0.00351
Ni5 -0.00052 0.00009 -0.00153
Ni6 0.01239 0.00650 -0.00397
Ni7 0.00072 0.00108 -0.00162
Ni8 0.01201 0.00672 -0.00320
O1 0.00016 0.00023 0.00168
O2 -0.00022 0.00067 0.00122
O3 -0.00094 -0.00038 0.00139
O4 0.00158 0.00040 0.00325

Fe8 moved by -0.00019 -0.00154 0.01492; energy -116546.971328
F1 -0.00053 0.00021 -0.00335
F2 0.00614 -0.02780 0.02911
F3 -0.00025 0.00037 -0.00152
F4 -0.00176 0.00121 -0.00437
F5 -0.00055 0.00170 -0.00582
F6 -0.03078 0.01606 0.03396
F7 -0.00234 -0.00112 -0.00330
F8 0.00155 -0.00080 -0.00514
F9 -0.00220 0.00134 -0.00567
F10 0.00669 -0.02958 0.02911
F11 -0.00421 0.00373 0.01147
F12 0.00139 -0.00030 -0.00204
F13 0.00180 -0.00126 -0.00534
F14 0.00240 -0.00125 -0.00446
F15 0.00210 -0.00066 -0.00350
F16 0.02226 0.00162 0.02761
F17 0.00001 0.00033 -0.00236
F18 -0.00151 0.00150 -0.00450
F19 -0.00216 -0.00018 -0.00542
F20 -0.00405 0.00350 0.01024
F21 -0.00165 0.00097 -0.00476
F22 0.00183 -0.00094 -0.00501
F23 -0.00205 0.00155 -0.00581
F24 0.02370 0.00212 0.02784
F25 -0.02790 0.01384 0.03333
F26 0.00052 -0.00017 -0.00288
F27 0.00193 -0.00123 -0.00539
F28 -0.00024 -0.00012 -0.00447
Fe1 0.00077 0.00056 0.00379
Fe2 -0.01011 0.00015 -0.04407
Fe3 0.00440 0.00487 0.00439
Fe4 -0.00088 -0.00086 0.00420
Fe5 0.00112 -0.00073 0.01096
Fe6 0.00502 0.00403 0.00659
Fe7 -0.00116 0.00069 0.01041
Fe8 0.01854 0.01534 -0.16577
Fe9 0.00045 -0.00187 0.01029
Fe10 0.00103 -0.00075 0.01093
Ni1 -0.00043 -0.00025 0.00693
Ni2 -0.00061 0.00034 0.01305
Ni3 0.00089 0.00077 0.00616
Ni4 0.00020 -0.00048 0.00247
Ni5 -0.00089 0.00025 0.00825
Ni6 -0.00402 -0.00525 0.00431
Ni7 0.00086 0.00100 0.00464
Ni8 -0.00435 -0.00470 0.00563
O1 -0.00051 0.00062 -0.00531
O2 -0.00076 0.00090 -0.00554
O3 -0.00114 0.00000 -0.00607
O4 0.00145 0.00079 -0.00378

Fe8 moved by 0.00019 0.00154 -0.01492; energy -116546.971319
F1 -0.00002 0.00057 0.00436
F2 -0.00611 0.02898 -0.02963
F3 -0.00095 0.00091 0.00497
F4 0.00212 -0.00137 0.00512
F5 -0.00049 -0.00202 0.00386
F6 0.02914 -0.01463 -0.03425
F7 0.00274 -0.00044 0.00561
F8 -0.00192 0.00133 0.00462
F9 0.00148 -0.00077 0.00403
F10 -0.00697 0.02793 -0.02995
F11 0.00413 -0.00398 -0.01112
F12 0.00013 0.00039 0.00488
F13 -0.00163 0.00085 0.00445
F14 -0.00200 0.00091 0.00375
F15 -0.00224 0.00152 0.00452
F16 -0.02352 -0.00220 -0.02796
F17 -0.00099 0.00090 0.00404
F18 0.00238 -0.00103 0.00501
F19 0.00194 0.00041 0.00386
F20 0.00413 -0.00386 -0.01154
F21 -0.00057 -0.00319 0.00480
F22 -0.00160 0.00126 0.00467
F23 0.00136 -0.00100 0.00390
F24 -0.02303 -0.00134 -0.02798
F25 0.02988 -0.01532 -0.03448
F26 -0.00080 0.00063 0.00421
F27 -0.00169 0.00104 0.00458
F28 0.00079 -0.00024 0.00336
Fe1 0.00224 -0.00031 -0.00773
Fe2 0.01020 -0.00021 0.04538
Fe3 -0.00588 -0.00484 -0.00616
Fe4 -0.00001 -0.00102 -0.00796
Fe5 -0.00102 0.00068 -0.00870
Fe6 -0.00523 -0.00513 -0.00449
Fe7 0.00101 -0.00048 -0.00779
Fe8 -0.01904 -0.01527 0.16639
Fe9 0.00000 -0.00176 -0.01181
Fe10 -0.00104 0.00080 -0.00882
Ni1 0.00019 -0.00051 -0.01038
Ni2 0.00040 -0.00023 -0.00862
Ni3 0.00068 0.00095 -0.00936
Ni4 0.00008 -0.00019 -0.00824
Ni5 -0.00022 -0.00004 -0.00931
Ni6 0.00524 0.00525 -0.00418
Ni7 0.00062 0.00109 -0.00663
Ni8 0.00468 0.00522 -0.00335
O1 0.00071 -0.00010 0.00726
O2 -0.00001 0.00027 0.00669
O3 -0.00075 -0.00067 0.00734
O4 0.00149 0.00033 0.00876

Fe9 moved by 0.01500 -0.00017 0.00003; energy -116546.971440
F1 0.03032 -0.01729 -0.02435
F2 0.00200 -0.00020 0.00062
F3 -0.00494 -0.00023 0.00473
F4 0.00005 -0.00010 0.00036
F5 -0.00056 -0.00015 -0.00105
F6 0.00023 0.00010 -0.00073
F7 0.00569 0.00428 -0.00355
F8 -0.00017 0.00025 -0.00032
F9 -0.00036 0.00030 -0.00092
F10 -0.00005 0.00011 -0.00073
F11 -0.00314 -0.00057 -0.00004
F12 0.00155 0.00168 0.00258
F13 0.00010 -0.00022 -0.00056
F14 0.00023 -0.00020 -0.00047
F15 -0.00304 0.00055 -0.00031
F16 -0.00084 -0.00098 0.00105
F17 0.01683 -0.00724 -0.00316
F18 0.00036 0.00036 0.00019
F19 -0.00014 0.00015 -0.00087
F20 -0.00005 -0.00019 -0.00070
F21 0.03526 0.01460 0.02243
F22 0.00022 0.00010 -0.00033
F23 -0.00036 0.00027 -0.00105
F24 -0.00015 0.00004 -0.00028
F25 0.00070 0.00180 -0.00209
F26 -0.00307 -0.00034 0.00080
F27 0.00016 -0.00012 -0.00051
F28 0.00031 -0.00020 -0.00065
Fe1 0.00421 -0.01217 0.01211
Fe2 0.00002 0.00066 0.00122
Fe3 -0.00224 -0.01258 -0.00382
Fe4 -0.01176 -0.00088 -0.00061
Fe5 0.00003 -0.00004 0.00129
Fe6 -0.00005 -0.00059 0.00128
Fe7 -0.00011 0.00013 0.00150
Fe8 -0.00180 0.00033 0.00056
Fe9 -0.15211 -0.02138 0.01047
Fe10 0.00000 0.00005 0.00122
Ni1 0.00024 -0.00058 -0.00186
Ni2 -0.00013 0.00006 0.00239
Ni3 0.01149 0.03574 -0.01122
Ni4 0.01349 -0.00120 -0.00572
Ni5 -0.00029 -0.00011 -0.00025
Ni6 0.02423 -0.00128 0.00353
Ni7 0.00395 0.00967 -0.01418
Ni8 0.00026 0.00019 0.00137
O1 -0.00161 -0.00202 0.00009
O2 0.00908 -0.00124 0.00138
O3 0.00215 0.00107 -0.00092
O4 0.02380 0.00962 0.01014

Fe9 moved by -0.01500 0.00017 -0.00003; energy -116546.971438
F1 -0.03267 0.01956 0.02780
F2 -0.00194 -0.00037 -0.00082
F3 0.00364 0.00153 -0.00118
F4 0.00025 -0.00005 0.00040
F5 -0.00051 -0.00018 -0.00091
F6 0.00021 0.00008 -0.00071
F7 -0.00525 -0.00609 0.00599
F8 -0.00019 0.00027 -0.00019
F9 -0.00031 0.00026 -0.00074
F10 -0.00028 0.00001 -0.00045
F11 0.00301 0.00030 0.00046
F12 -0.00005 -0.00158 0.00024
F13 0.00006 -0.00019 -0.00040
F14 0.00018 -0.00016 -0.00030
F15 0.00291 0.00043 0.00135
F16 0.00043 0.00088 -0.00139
F17 -0.01687 0.00777 0.00363
F18 0.00048 0.00015 0.00033
F19 -0.00009 0.00011 -0.00071
F20 0.00015 -0.00022 -0.00065
F21 -0.03480 -0.01515 -0.02028
F22 0.00002 0.00021 0.00005
F23 -0.00031 0.00024 -0.00088
F24 -0.00009 0.00030 0.00011
F25 -0.00076 -0.00200 0.00213
F26 0.00282 0.00082 0.00050
F27 0.00009 -0.00007 -0.00033
F28 0.00026 -0.00018 -0.00048
Fe1 -0.00093 0.01260 -0.01622
Fe2 0.00008 -0.00072 0.00010
Fe3 0.00049 0.01275 0.00182
Fe4 0.01091 -0.00104 -0.00317
Fe5 0.00007 -0.00001 0.00098
Fe6 -0.00014 -0.00048 0.00092
Fe7 -0.00006 0.00010 0.00116
Fe8 0.00136 -0.00029 0.00005
Fe9 0.15154 0.01547 -0.01340
Fe10 -0.00002 0.00001 0.00090
Ni1 -0.00045 -0.00019 -0.00160
Ni2 -0.00010 0.00005 0.00207
Ni3 -0.00982 -0.03394 0.00794
Ni4 -0.01326 0.00032 -0.00009
Ni5 -0.00081 0.00031 -0.00082
Ni6 -0.02293 0.00132 -0.00321
Ni7 -0.00258 -0.00746 0.01221
Ni8 0.00008 0.00026 0.00101
O1 0.00186 0.00258 0.00184
O2 -0.00986 0.00297 -0.00070
O3 -0.00408 -0.00181 0.00215
O4 -0.02174 -0.00943 -0.00651

Fe9 moved by -0.00639 0.01357 0.00006; energy -116546.971556
F1 -0.03191 0.01865 0.02472
F2 -0.00073 -0.00116 -0.00135
F3 0.00138 -0.00189 -0.00086
F4 0.00015 -0.00015 0.00032
F5 -0.00054 -0.00016 -0.00099
F6 0.00027 0.00013 -0.00079
F7 0.00023 0.02521 -0.01170
F8 -0.00023 0.00029 -0.00015
F9 -0.00036 0.00029 -0.00084
F10 -0.00029 -0.00001 -0.00055
F11 0.00107 -0.00286 0.00000
F12 0.00194 -0.00300 0.00102
F13 0.00009 -0.00020 -0.00047
F14 0.00022 -0.00019 -0.00039
F15 0.00158 -0.00119 0.00174
F16 -0.00094 0.00156 -0.00080
F17 -0.01530 0.01139 0.00329
F18 0.00051 0.00026 0.00024
F19 -0.00012 0.00013 -0.00081
F20 0.00013 -0.00030 -0.00074
F21 0.00350 0.00885 0.00503
F22 0.00015 0.00013 -0.00022
F23 -0.00035 0.00028 -0.00098
F24 -0.00014 0.00036 -0.00002
F25 0.00138 0.00099 0.00181
F26 0.00079 0.00173 -0.00026
F27 0.00013 -0.00010 -0.00043
F28 0.00030 -0.00019 -0.00057
Fe1 -0.01136 -0.00284 -0.01670
Fe2 0.00050 0.00018 0.00038
Fe3 -0.01183 0.02051 -0.00532
Fe4 0.00389 0.00530 0.01161
Fe5 0.00007 -0.00007 0.00117
Fe6 -0.00013 -0.00048 0.00112
Fe7 -0.00009 0.00012 0.00135
Fe8 0.00074 -0.00110 0.00009
Fe9 0.04775 -0.12565 -0.02558
Fe10 0.00003 0.00004 0.00109
Ni1 -0.00037 -0.00030 -0.00183
Ni2 -0.00011 0.00005 0.00225
Ni3 0.02656 0.02366 0.00690
Ni4 -0.00420 0.01195 -0.00025
Ni5 -0.00083 0.00036 -0.00009
Ni6 -0.01063 -0.00566 0.00276
Ni7 0.00526 -0.00943 -0.00197
Ni8 0.00012 0.00023 0.00119
O1 -0.00124 -0.00180 0.00189
O2 -0.00270 0.01368 0.00021
O3 -0.00091 0.00320 0.00215
O4 -0.00341 0.00924 0.00232

Fe9 moved by 0.00639 -0.01357 -0.00006; energy -116546.971602
F1 0.02924 -0.01733 -0.02158
F2 0.00076 0.00063 0.00113
F3 -0.00263 0.00321 0.00436
F4 0.00019 -0.00001 0.00044
F5 -0.00053 -0.00017 -0.00095
F6 0.00014 0.00005 -0.00064
F7 -0.00020 -0.02938 0.01554
F8 -0.00013 0.00024 -0.00036
F9 -0.00035 0.00027 -0.00081
F10 -0.00005 0.00013 -0.00061
F11 -0.00113 0.00268 0.00041
F12 -0.00043 0.00306 0.00182
F13 0.00008 -0.00020 -0.00045
F14 0.00020 -0.00017 -0.00037
F15 -0.00180 0.00200 -0.00071
F16 0.00057 -0.00169 0.00049
F17 0.01533 -0.01053 -0.00264
F18 0.00035 0.00022 0.00029
F19 -0.00011 0.00012 -0.00077
F20 -0.00003 -0.00009 -0.00060
F21 -0.00552 -0.01093 -0.00499
F22 0.00010 0.00017 -0.00011
F23 -0.00033 0.00026 -0.00095
F24 -0.00009 -0.00001 -0.00019
F25 -0.00147 -0.00132 -0.00176
F26 -0.00110 -0.00125 0.00158
F27 0.00011 -0.00009 -0.00039
F28 0.00027 -0.00018 -0.00055
Fe1 0.01428 0.00281 0.01275
Fe2 -0.00041 -0.00026 0.00094
Fe3 0.01039 -0.02060 0.00376
Fe4 -0.00491 -0.00707 -0.01532
Fe5 0.00004 0.00002 0.00109
Fe6 -0.00006 -0.00059 0.00106
Fe7 -0.00008 0.00011 0.00129
Fe8 -0.00116 0.00116 0.00049
Fe9 -0.04580 0.12408 0.02223
Fe10 -0.00005 0.00002 0.00101
Ni1 0.00015 -0.00048 -0.00163
Ni2 -0.00011 0.00006 0.00219
Ni3 -0.02498 -0.02210 -0.01012
Ni4 0.00463 -0.01248 -0.00553
Ni5 -0.00027 -0.00016 -0.00098
Ni6 0.01161 0.00591 -0.00283
Ni7 -0.00372 0.01148 -0.00009
Ni8 0.00022 0.00022 0.00118
O1 0.00140 0.00226 0.00006
O2 0.00236 -0.01173 0.00032
O3 -0.00093 -0.00385 -0.00088
O4 0.00596 -0.00844 0.00243

Fe9 moved by -0.00019 -0.00154 0.01492; energy -116546.971311
F1 -0.03143 0.01563 0.03429
F2 -0.00163 -0.00063 -0.00425
F3 -0.00293 0.00246 0.01188
F4 -0.00170 0.00117 -0.00419
F5 -0.00213 0.00082 -0.00541
F6 0.00182 -0.00087 -0.00539
F7 0.00241 -0.02415 0.02912
F8 0.00139 -0.00080 -0.00484
F9 -0.00202 0.00136 -0.00544
F10 -0.00172 0.00130 -0.00528
F11 0.00150 -0.00116 -0.00357
F12 0.00129 -0.00042 -0.00206
F13 0.00165 -0.00116 -0.00500
F14 0.00187 -0.00129 -0.00495
F15 -0.00506 0.00455 0.01171
F16 -0.00007 0.00157 -0.00433
F17 -0.01632 0.00737 0.01880
F18 -0.00131 0.00137 -0.00411
F19 -0.00175 0.00128 -0.00536
F20 0.00166 -0.00125 -0.00531
F21 0.01868 0.00215 0.02762
F22 0.00177 -0.00080 -0.00473
F23 -0.00200 0.00137 -0.00557
F24 -0.00181 0.00098 -0.00471
F25 -0.00061 0.00024 -0.00419
F26 0.00043 -0.00020 -0.00234
F27 0.00183 -0.00118 -0.00509
F28 0.00190 -0.00113 -0.00501
Fe1 0.01654 -0.00808 0.01041
Fe2 -0.00065 0.00054 0.00925
Fe3 0.00429 0.00257 0.00313
Fe4 0.00295 0.00765 0.00757
Fe5 0.00112 -0.00073 0.01039
Fe6 0.00117 -0.00148 0.01048
Fe7 -0.00141 0.00094 0.01062
Fe8 -0.00151 0.00059 0.01141
Fe9 0.01666 -0.00625 -0.16925
Fe10 0.00096 -0.00069 0.01034
Ni1 -0.00088 -0.00085 0.00649
Ni2 -0.00080 0.00041 0.01094
Ni3 -0.00920 0.00223 -0.04716
Ni4 -0.00350 0.00081 0.00003
Ni5 -0.00049 0.00091 0.00776
Ni6 -0.00032 -0.00528 0.00415
Ni7 -0.00756 -0.00588 0.01029
Ni8 0.00085 -0.00020 0.00990
O1 0.00076 0.00057 -0.00388
O2 -0.00240 -0.00852 0.02459
O3 -0.00113 -0.00012 -0.00614
O4 0.01887 0.01232 0.03638

Fe9 moved by 0.00019 0.00154 -0.01492; energy -116546.971320
F1 0.02908 -0.01378 -0.03252
F2 0.00168 0.00004 0.00405
F3 0.00170 -0.00118 -0.00842
F4 0.00206 -0.00134 0.00494
F5 0.00106 -0.00115 0.00346
F6 -0.00142 0.00106 0.00395
F7 -0.00208 0.02114 -0.02650
F8 -0.00176 0.00133 0.00432
F9 0.00129 -0.00079 0.00379
F10 0.00140 -0.00118 0.00410
F11 -0.00159 0.00094 0.00402
F12 0.00023 0.00047 0.00488
F13 -0.00148 0.00074 0.00411
F14 -0.00145 0.00093 0.00419
F15 0.00487 -0.00367 -0.01060
F16 -0.00028 -0.00168 0.00405
F17 0.01656 -0.00688 -0.01797
F18 0.00218 -0.00090 0.00462
F19 0.00152 -0.00103 0.00378
F20 -0.00157 0.00087 0.00397
F21 -0.01994 -0.00386 -0.02739
F22 -0.00153 0.00111 0.00438
F23 0.00130 -0.00082 0.00365
F24 0.00157 -0.00064 0.00448
F25 0.00050 -0.00049 0.00422
F26 -0.00070 0.00069 0.00364
F27 -0.00158 0.00099 0.00426
F28 -0.00133 0.00076 0.00388
Fe1 -0.01387 0.00843 -0.01476
Fe2 0.00075 -0.00062 -0.00794
Fe3 -0.00581 -0.00262 -0.00505
Fe4 -0.00391 -0.00964 -0.01133
Fe5 -0.00102 0.00068 -0.00812
Fe6 -0.00136 0.00040 -0.00829
Fe7 0.00125 -0.00071 -0.00798
Fe8 0.00107 -0.00052 -0.01078
Fe9 -0.01524 0.00290 0.16930
Fe10 -0.00097 0.00075 -0.00822
Ni1 0.00066 0.00010 -0.00994
Ni2 0.00059 -0.00030 -0.00651
Ni3 0.01079 -0.00057 0.04394
Ni4 0.00384 -0.00144 -0.00571
Ni5 -0.00063 -0.00071 -0.00882
Ni6 0.00151 0.00543 -0.00425
Ni7 0.00924 0.00806 -0.01243
Ni8 -0.00050 0.00065 -0.00752
O1 -0.00059 -0.00008 0.00578
O2 0.00187 0.01096 -0.02400
O3 -0.00079 -0.00051 0.00739
O4 -0.01713 -0.01229 -0.03207

Fe10 moved by 0.01500 -0.00017 0.00003; energy -116546.971206
F1 -0.00009 0.00028 -0.00001
F2 -0.00017 -0.00015 -0.00065
F3 -0.00062 0.00063 0.00125
F4 -0.00256 -0.00053 0.00125
F5 -0.00405 -0.00039 -0.00151
F6 0.00058 0.00002 -0.00121
F7 -0.00004 -0.00065 0.00063
F8 0.03161 0.01512 -0.01990
F9 -0.00242 0.00093 0.00044
F10 -0.00033 0.00023 -0.00119
F11 0.00015 -0.00025 -0.00035
F12 0.00227 0.00001 0.00035
F13 0.00581 0.00227 -0.00186
F14 -0.00014 -0.00157 -0.00206
F15 0.00011 0.00031 0.00002
F16 -0.00037 0.00006 -0.00066
F17 -0.00032 0.00058 0.00051
F18 0.03338 -0.01817 0.02454
F19 0.00027 0.00225 0.00071
F20 0.00022 -0.00047 -0.00119
F21 -0.00132 -0.00097 -0.00051
F22 0.00581 0.00337 -0.00119
F23 0.02697 -0.01756 0.02145
F24 -0.00041 0.00031 -0.00069
F25 0.00017 -0.00025 -0.00052
F26 -0.00055 -0.00046 -0.00100
F27 0.03301 0.01736 -0.01951
F28 0.00253 -0.00020 -0.00171
Fe1 0.00208 0.00007 -0.00160
Fe2 -0.00002 0.00004 0.00176
Fe3 -0.00060 -0.00008 0.00015
Fe4 -0.00031 -0.00049 -0.00259
Fe5 0.00997 0.03590 0.00812
Fe6 -0.00155 -0.00024 0.00191
Fe7 0.02501 -0.00097 -0.00356
Fe8 -0.00033 0.00006 0.00137
Fe9 0.00024 -0.00178 0.00024
Fe10 -0.18292 -0.01229 -0.01112
Ni1 -0.00144 -0.01401 0.00240
Ni2 -0.00110 -0.01343 0.00613
Ni3 0.00072 0.00088 -0.00066
Ni4 0.00007 -0.00072 -0.00142
Ni5 0.02324 0.00001 -0.00196
Ni6 0.00067 -0.00003 0.00102
Ni7 0.00004 0.00093 -0.00017
Ni8 0.00025 0.00073 0.00188
O1 -0.00333 0.00045 -0.00111
O2 -0.00031 0.00075 0.00006
O3 -0.00121 0.00169 0.00190
O4 0.00134 0.00045 0.00183

Fe10 moved by -0.01500 0.00017 -0.00003; energy -116546.971209
F1 -0.00048 0.00051 0.00104
F2 0.00022 -0.00041 0.00043
F3 -0.00057 0.00064 0.00221
F4 0.00292 0.00029 -0.00053
F5 0.00296 0.00003 -0.00044
F6 -0.00019 0.00017 -0.00022
F7 0.00043 -0.00093 0.00172
F8 -0.03477 -0.01633 0.02167
F9 0.00169 -0.00028 -0.00207
F10 0.00001 -0.00012 0.00003
F11 -0.00024 -0.00001 0.00074
F12 -0.00078 0.00008 0.00250
F13 -0.00569 -0.00251 0.00111
F14 0.00054 0.00121 0.00132
F15 -0.00026 0.00056 0.00104
F16 -0.00001 -0.00018 0.00041
F17 -0.00066 0.00065 0.00118
F18 -0.03061 0.01703 -0.02163
F19 -0.00047 -0.00198 -0.00228
F20 -0.00013 0.00011 -0.00015
F21 -0.00088 -0.00123 0.00054
F22 -0.00559 -0.00324 0.00070
F23 -0.02909 0.01964 -0.02559
F24 0.00019 0.00003 0.00045
F25 -0.00022 -0.00001 0.00056
F26 0.00028 0.00092 0.00232
F27 -0.02994 -0.01581 0.01653
F28 -0.00195 -0.00017 0.00059
Fe1 0.00093 0.00017 -0.00233
Fe2 0.00011 -0.00011 -0.00044
Fe3 -0.00092 0.00011 -0.00200
Fe4 -0.00058 -0.00140 -0.00118
Fe5 -0.00987 -0.03595 -0.00587
Fe6 0.00136 -0.00084 0.00027
Fe7 -0.02513 0.00121 0.00598
Fe8 -0.00010 0.00000 -0.00078
Fe9 0.00020 -0.00185 -0.00175
Fe10 0.18244 0.01248 0.01294
Ni1 0.00132 0.01320 -0.00591
Ni2 0.00077 0.01357 -0.00165
Ni3 0.00086 0.00084 -0.00256
Ni4 0.00023 0.00003 -0.00434
Ni5 -0.02435 0.00016 0.00110
Ni6 0.00053 0.00009 -0.00099
Ni7 0.00143 0.00118 -0.00183
Ni8 0.00010 -0.00029 0.00050
O1 0.00351 0.00010 0.00308
O2 -0.00043 0.00042 0.00108
O3 -0.00071 -0.00239 -0.00064
O4 0.00162 0.00066 0.00315

Fe10 moved by -0.00639 0.01357 0.00006; energy -116546.971157
F1 -0.00049 0.00051 0.00106
F2 0.00023 -0.00041 0.00046
F3 -0.00059 0.00060 0.00222
F4 0.00101 -0.00277 -0.00039
F5 0.00071 -0.00323 -0.00060
F6 -0.00015 0.00015 -0.00021
F7 0.00044 -0.00093 0.00173
F8 0.00096 0.00583 0.00110
F9 0.00050 -0.00312 -0.00176
F10 0.00006 -0.00004 0.00004
F11 -0.00024 0.00001 0.00076
F12 0.00023 -0.00055 0.00308
F13 -0.00125 0.03664 0.01921
F14 -0.00080 0.00192 0.00093
F15 -0.00026 0.00056 0.00106
F16 -0.00001 -0.00019 0.00041
F17 -0.00061 0.00071 0.00120
F18 -0.02757 0.02221 -0.02161
F19 0.00149 0.00119 -0.00240
F20 -0.00019 0.00013 -0.00013
F21 -0.00086 -0.00124 0.00057
F22 -0.00005 0.04054 0.02357
F23 -0.02865 0.02517 -0.02794
F24 0.00017 -0.00004 0.00049
F25 -0.00024 -0.00001 0.00059
F26 -0.00073 0.00156 0.00179
F27 0.00121 0.00549 0.00016
F28 -0.00071 -0.00101 0.00120
Fe1 0.00117 0.00058 -0.00236
Fe2 0.00014 -0.00013 -0.00047
Fe3 -0.00092 0.00010 -0.00204
Fe4 -0.00015 -0.00165 -0.00274
Fe5 0.02949 0.02445 -0.00570
Fe6 0.00078 -0.00182 0.00018
Fe7 -0.01221 -0.00697 -0.00204
Fe8 -0.00012 0.00001 -0.00082
Fe9 0.00021 -0.00180 -0.00178
Fe10 0.06455 -0.17897 0.01330
Ni1 -0.01023 0.02120 -0.00001
Ni2 -0.01075 0.02154 0.00441
Ni3 0.00082 0.00079 -0.00259
Ni4 -0.00014 -0.00050 -0.00438
Ni5 -0.01222 -0.00671 -0.00490
Ni6 0.00052 0.00010 -0.00102
Ni7 0.00103 0.00146 -0.00051
Ni8 0.00064 0.00047 0.00044
O1 0.00157 -0.00309 0.00291
O2 -0.00039 0.00040 0.00128
O3 0.00106 0.00019 -0.00074
O4 0.00160 0.00069 0.00303

Fe10 moved by 0.00639 -0.01357 -0.00006; energy -116546.971155
F1 -0.00009 0.00028 -0.00003
F2 -0.00019 -0.00015 -0.00066
F3 -0.00060 0.00067 0.00122
F4 -0.00061 0.00265 0.00110
F5 -0.00177 0.00291 -0.00136
F6 0.00056 0.00004 -0.00122
F7 -0.00003 -0.00065 0.00061
F8 -0.00109 -0.00513 -0.00185
F9 -0.00128 0.00364 0.00016
F10 -0.00039 0.00016 -0.00121
F11 0.00015 -0.00025 -0.00036
F12 0.00128 0.00063 -0.00023
F13 0.00097 -0.04060 -0.02247
F14 0.00121 -0.00228 -0.00167
F15 0.00011 0.00030 0.00000
F16 -0.00038 0.00007 -0.00069
F17 -0.00036 0.00052 0.00048
F18 0.03074 -0.02268 0.02445
F19 -0.00172 -0.00097 0.00083
F20 0.00029 -0.00051 -0.00121
F21 -0.00133 -0.00097 -0.00054
F22 0.00076 -0.03681 -0.02147
F23 0.02580 -0.02351 0.02348
F24 -0.00039 0.00039 -0.00071
F25 0.00017 -0.00024 -0.00054
F26 0.00045 -0.00110 -0.00046
F27 -0.00113 -0.00583 -0.00077
F28 0.00127 0.00065 -0.00231
Fe1 0.00183 -0.00034 -0.00156
Fe2 -0.00005 0.00006 0.00178
Fe3 -0.00060 -0.00009 0.00019
Fe4 -0.00073 -0.00024 -0.00104
Fe5 -0.02937 -0.02450 0.00796
Fe6 -0.00096 0.00075 0.00201
Fe7 0.01192 0.00728 0.00471
Fe8 -0.00031 0.00004 0.00140
Fe9 0.00022 -0.00182 0.00028
Fe10 -0.06473 0.17898 -0.01103
Ni1 0.01006 -0.02195 -0.00325
Ni2 0.01047 -0.02145 -0.00019
Ni3 0.00075 0.00092 -0.00063
Ni4 0.00043 -0.00018 -0.00138
Ni5 0.01121 0.00684 0.00381
Ni6 0.00067 -0.00004 0.00106
Ni7 0.00045 0.00064 -0.00148
Ni8 -0.00028 -0.00003 0.00193
O1 -0.00141 0.00359 -0.00094
O2 -0.00036 0.00077 -0.00013
O3 -0.00294 -0.00084 0.00200
O4 0.00136 0.00042 0.00195

Fe10 moved by -0.00019 -0.00154 0.01492; energy -116546.971300
F1 0.00150 -0.00065 -0.00425
F2 -0.00175 0.00089 -0.00503
F3 -0.00013 0.00030 -0.00156
F4 0.00444 -0.00270 0.01128
F5 -0.00257 0.00152 -0.00495
F6 0.00193 -0.00109 -0.00562
F7 -0.00199 0.00051 -0.00375
F8 -0.02870 -0.00585 0.03037
F9 0.00470 -0.00191 0.01068
F10 -0.00194 0.00124 -0.00566
F11 0.00171 -0.00125 -0.00473
F12 0.00141 0.00083 -0.00258
F13 -0.00792 0.01974 0.02623
F14 0.00075 -0.00238 -0.00485
F15 0.00163 -0.00072 -0.00419
F16 -0.00181 0.00102 -0.00499
F17 0.00005 0.00030 -0.00227
F18 0.03147 -0.02024 0.03550
F19 -0.00008 -0.00023 -0.00456
F20 0.00187 -0.00122 -0.00558
F21 -0.00314 0.00016 -0.00475
F22 -0.00668 0.02241 0.02757
F23 0.02749 -0.02238 0.03601
F24 -0.00172 0.00121 -0.00498
F25 0.00174 -0.00120 -0.00488
F26 -0.00048 -0.00071 -0.00322
F27 -0.02566 -0.00598 0.02878
F28 0.00211 0.00062 -0.00516
Fe1 0.00088 0.00038 0.00357
Fe2 -0.00108 0.00071 0.01068
Fe3 0.00067 -0.00086 0.00883
Fe4 -0.00181 -0.00091 0.00453
Fe5 0.00327 -0.00861 -0.04316
Fe6 0.00095 -0.00125 0.01265
Fe7 0.00387 0.00720 0.00670
Fe8 -0.00139 0.00066 0.01028
Fe9 0.00037 -0.00175 0.00859
Fe10 -0.00766 0.02963 -0.16909
Ni1 -0.00212 -0.00874 0.00220
Ni2 -0.00227 -0.00815 0.00626
Ni3 0.00057 0.00105 0.00687
Ni4 0.00071 -0.00070 0.00302
Ni5 0.00441 0.00654 0.00471
Ni6 0.00125 -0.00051 0.00915
Ni7 0.00062 0.00153 0.00460
Ni8 0.00050 -0.00004 0.00960
O1 -0.00102 0.00136 -0.00472
O2 -0.00091 0.00073 -0.00542
O3 0.00059 -0.00132 -0.00497
O4 0.00138 0.00088 -0.00374

Fe10 moved by 0.00019 0.00154 -0.01492; energy -116546.971268
F1 -0.00207 0.00143 0.00528
F2 0.00181 -0.00145 0.00482
F3 -0.00107 0.00098 0.00502
F4 -0.00406 0.00252 -0.01048
F5 0.00149 -0.00185 0.00297
F6 -0.00154 0.00128 0.00419
F7 0.00238 -0.00209 0.00610
F8 0.02678 0.00579 -0.03061
F9 -0.00545 0.00249 -0.01239
F10 0.00161 -0.00113 0.00449
F11 -0.00179 0.00100 0.00512
F12 0.00010 -0.00073 0.00541
F13 0.00807 -0.02090 -0.02706
F14 -0.00030 0.00203 0.00409
F15 -0.00178 0.00159 0.00526
F16 0.00143 -0.00114 0.00472
F17 -0.00103 0.00093 0.00396
F18 -0.02819 0.01937 -0.03362
F19 -0.00017 0.00050 0.00297
F20 -0.00178 0.00086 0.00424
F21 0.00094 -0.00238 0.00479
F22 0.00694 -0.02120 -0.02786
F23 -0.03071 0.02465 -0.03963
F24 0.00150 -0.00087 0.00475
F25 -0.00180 0.00095 0.00492
F26 0.00018 0.00116 0.00454
F27 0.02732 0.00637 -0.02986
F28 -0.00154 -0.00102 0.00405
Fe1 0.00213 -0.00014 -0.00752
Fe2 0.00117 -0.00078 -0.00936
Fe3 -0.00219 0.00089 -0.01069
Fe4 0.00090 -0.00098 -0.00829
Fe5 -0.00315 0.00856 0.04541
Fe6 -0.00113 0.00017 -0.01049
Fe7 -0.00408 -0.00695 -0.00400
Fe8 0.00096 -0.00060 -0.00969
Fe9 0.00008 -0.00188 -0.01010
Fe10 0.00790 -0.03005 0.17143
Ni1 0.00196 0.00793 -0.00575
Ni2 0.00197 0.00830 -0.00174
Ni3 0.00101 0.00067 -0.01009
Ni4 -0.00041 0.00001 -0.00879
Ni5 -0.00549 -0.00635 -0.00585
Ni6 -0.00006 0.00057 -0.00912
Ni7 0.00086 0.00058 -0.00659
Ni8 -0.00013 0.00049 -0.00721
O1 0.00122 -0.00084 0.00671
O2 0.00014 0.00045 0.00657
O3 -0.00247 0.00062 0.00625
O4 0.00157 0.00024 0.00873

Ni1 moved by 0.01500 -0.00017 0.00003; energy -116546.971252
F1 -0.00028 0.00039 0.00060
F2 0.00008 -0.00032 0.00005
F3 -0.00341 0.00042 0.00175
F4 0.02561 0.00799 0.01349
F5 -0.00049 -0.00034 -0.00091
F6 0.00017 0.00014 -0.00057
F7 0.00021 -0.00077 0.00133
F8 -0.00215 0.00047 -0.00185
F9 -0.00021 -0.00071 0.00062
F10 -0.00010 0.00001 -0.00044
F11 -0.00009 -0.00006 0.00035
F12 0.01507 -0.00438 0.00190
F13 0.00065 0.00233 -0.00292
F14 0.00003 -0.00011 -0.00017
F15 -0.00013 0.00047 0.00069
F16 -0.00014 -0.00010 -0.00003
F17 0.00059 0.00208 0.00195
F18 0.01127 0.00339 -0.00027
F19 0.00010 0.00014 -0.00073
F20 -0.00001 -0.00017 -0.00053
F21 -0.00107 -0.00113 0.00026
F22 0.04282 -0.02234 -0.02956
F23 0.00182 0.00002 0.00024
F24 -0.00006 0.00014 0.00008
F25 -0.00012 -0.00010 0.00018
F26 -0.00209 -0.00030 0.00123
F27 -0.00305 -0.00084 -0.00065
F28 0.00025 -0.00013 -0.00036
Fe1 0.00460 0.00718 -0.01408
Fe2 0.00008 -0.00006 0.00035
Fe3 -0.00081 0.00008 -0.00124
Fe4 0.01692 -0.00127 -0.00452
Fe5 0.02378 -0.00190 0.00580
Fe6 -0.00011 -0.00055 0.00081
Fe7 -0.00021 0.00079 0.00140
Fe8 -0.00018 0.00001 -0.00001
Fe9 0.00057 -0.00195 -0.00152
Fe10 -0.00129 -0.01207 -0.00215
Ni1 -0.17655 -0.00925 0.00436
Ni2 -0.00162 0.00049 0.00207
Ni3 0.00095 0.00058 -0.00151
Ni4 -0.01253 -0.00124 -0.00319
Ni5 0.00993 0.03266 -0.00749
Ni6 0.00054 0.00004 -0.00027
Ni7 0.00334 -0.00857 0.01772
Ni8 0.00022 0.00022 0.00089
O1 0.03282 0.00967 0.01499
O2 0.00280 0.00149 0.00019
O3 0.01129 -0.00122 0.00083
O4 0.00017 -0.00125 0.00088

Ni1 moved by -0.01500 0.00017 -0.00003; energy -116546.971258
F1 -0.00029 0.00039 0.00044
F2 -0.00003 -0.00024 -0.00026
F3 0.00218 0.00084 0.00175
F4 -0.02835 -0.00986 -0.01476
F5 -0.00058 0.00001 -0.00103
F6 0.00025 0.00005 -0.00086
F7 0.00019 -0.00081 0.00102
F8 0.00178 0.00000 0.00136
F9 -0.00054 0.00127 -0.00226
F10 -0.00022 0.00010 -0.00073
F11 0.00000 -0.00017 0.00005
F12 -0.01460 0.00528 0.00213
F13 -0.00054 -0.00278 0.00205
F14 0.00039 -0.00024 -0.00057
F15 -0.00002 0.00040 0.00038
F16 -0.00024 -0.00003 -0.00027
F17 -0.00155 -0.00084 -0.00026
F18 -0.01050 -0.00297 0.00088
F19 -0.00033 0.00011 -0.00084
F20 0.00010 -0.00021 -0.00081
F21 -0.00113 -0.00109 -0.00023
F22 -0.04011 0.02063 0.02633
F23 -0.00251 0.00050 -0.00214
F24 -0.00017 0.00020 -0.00028
F25 0.00004 -0.00015 -0.00013
F26 0.00182 0.00080 0.00006
F27 0.00331 0.00065 -0.00020
F28 0.00031 -0.00025 -0.00076
Fe1 -0.00149 -0.00697 0.01017
Fe2 0.00001 -0.00001 0.00096
Fe3 -0.00070 -0.00005 -0.00062
Fe4 -0.01786 -0.00054 0.00077
Fe5 -0.02370 0.00179 -0.00373
Fe6 -0.00008 -0.00052 0.00137
Fe7 0.00003 -0.00057 0.00123
Fe8 -0.00025 0.00005 0.00059
Fe9 -0.00011 -0.00170 0.00000
Fe10 0.00141 0.01211 0.00428
Ni1 0.17608 0.01005 -0.00627
Ni2 0.00141 -0.00038 0.00235
Ni3 0.00064 0.00114 -0.00172
Ni4 0.01277 0.00051 -0.00261
Ni5 -0.01111 -0.03250 0.00645
Ni6 0.00066 0.00002 0.00030
Ni7 -0.00195 0.01068 -0.01957
Ni8 0.00012 0.00023 0.00148
O1 -0.03051 -0.00756 -0.01096
O2 -0.00357 -0.00031 0.00095
O3 -0.01321 0.00061 0.00040
O4 0.00274 0.00237 0.00414

Ni1 moved by -0.00639 0.01357 0.00006; energy -116546.971252
F1 -0.00021 0.00037 0.00036
F2 -0.00003 -0.00025 -0.00026
F3 0.00011 0.00191 0.00077
F4 -0.00215 0.01107 0.00088
F5 -0.00062 0.00006 -0.00101
F6 0.00023 0.00005 -0.00085
F7 0.00025 -0.00076 0.00104
F8 0.00075 -0.00159 0.00146
F9 -0.00148 0.00225 -0.00188
F10 -0.00022 0.00009 -0.00071
F11 0.00000 -0.00018 0.00005
F12 -0.00955 0.01272 0.00212
F13 0.00221 0.00152 0.00217
F14 0.00032 -0.00033 -0.00056
F15 -0.00009 0.00045 0.00049
F16 -0.00023 -0.00002 -0.00024
F17 0.00021 -0.00230 0.00071
F18 -0.00171 0.03172 -0.01616
F19 -0.00028 0.00007 -0.00084
F20 0.00010 -0.00021 -0.00080
F21 -0.00122 -0.00117 -0.00022
F22 -0.03540 0.02863 0.02657
F23 -0.00137 0.00021 -0.00250
F24 -0.00017 0.00020 -0.00029
F25 0.00004 -0.00014 -0.00012
F26 -0.00041 -0.00301 -0.00014
F27 0.00082 -0.00322 -0.00030
F28 0.00035 -0.00017 -0.00075
Fe1 0.00722 -0.00992 -0.00405
Fe2 0.00001 -0.00001 0.00094
Fe3 -0.00070 0.00000 -0.00063
Fe4 -0.00984 0.01429 0.00123
Fe5 -0.01046 -0.00654 0.00432
Fe6 -0.00011 -0.00050 0.00138
Fe7 0.00064 0.00035 0.00123
Fe8 -0.00025 0.00004 0.00058
Fe9 -0.00007 -0.00176 -0.00083
Fe10 -0.01144 0.02102 -0.00371
Ni1 0.06384 -0.16486 -0.00762
Ni2 0.00091 -0.00122 0.00231
Ni3 0.00059 0.00132 -0.00121
Ni4 0.00771 0.00653 0.01054
Ni5 0.02440 0.02314 0.00674
Ni6 0.00062 -0.00003 0.00028
Ni7 -0.00917 0.00019 -0.01942
Ni8 0.00015 0.00022 0.00144
O1 -0.00695 0.01093 0.00076
O2 -0.00111 0.00369 0.00067
O3 -0.00630 0.02730 -0.00822
O4 0.00008 -0.00213 0.00428

Ni1 moved by 0.00639 -0.01357 -0.00006; energy -116546.971262
F1 -0.00037 0.00042 0.00067
F2 0.00007 -0.00031 0.00005
F3 -0.00131 -0.00065 0.00269
F4 0.00252 -0.01114 -0.00005
F5 -0.00044 -0.00038 -0.00093
F6 0.00016 0.00013 -0.00058
F7 0.00016 -0.00083 0.00128
F8 -0.00106 0.00213 -0.00193
F9 0.00076 -0.00169 0.00025
F10 -0.00011 0.00002 -0.00044
F11 -0.00010 -0.00007 0.00035
F12 0.00982 -0.01182 0.00207
F13 -0.00201 -0.00187 -0.00299
F14 0.00008 -0.00003 -0.00020
F15 -0.00006 0.00043 0.00057
F16 -0.00015 -0.00010 -0.00002
F17 -0.00116 0.00356 0.00100
F18 0.00291 -0.02774 0.01460
F19 0.00005 0.00017 -0.00073
F20 0.00000 -0.00016 -0.00053
F21 -0.00097 -0.00105 0.00024
F22 0.03855 -0.02980 -0.02993
F23 0.00065 0.00040 0.00058
F24 -0.00006 0.00014 0.00006
F25 -0.00009 -0.00011 0.00016
F26 0.00009 0.00344 0.00143
F27 -0.00057 0.00302 -0.00056
F28 0.00021 -0.00019 -0.00037
Fe1 -0.00415 0.01016 0.00006
Fe2 0.00008 -0.00006 0.00037
Fe3 -0.00082 0.00001 -0.00121
Fe4 0.00885 -0.01616 -0.00499
Fe5 0.01064 0.00637 -0.00204
Fe6 -0.00007 -0.00058 0.00080
Fe7 -0.00079 -0.00011 0.00140
Fe8 -0.00018 0.00001 0.00000
Fe9 0.00054 -0.00188 -0.00068
Fe10 0.01149 -0.02092 0.00564
Ni1 -0.06551 0.16315 0.00595
Ni2 -0.00112 0.00130 0.00210
Ni3 0.00098 0.00040 -0.00201
Ni4 -0.00736 -0.00725 -0.01620
Ni5 -0.02550 -0.02285 -0.00780
Ni6 0.00058 0.00009 -0.00025
Ni7 0.01059 0.00199 0.01756
Ni8 0.00020 0.00023 0.00094
O1 0.00704 -0.01043 0.00110
O2 0.00034 -0.00252 0.00048
O3 0.00376 -0.03014 0.01136
O4 0.00285 0.00328 0.00073

Ni1 moved by -0.00019 -0.00154 0.01492; energy -116546.970908
F1 0.00125 -0.00048 -0.00363
F2 -0.00153 0.00074 -0.00441
F3 0.00022 0.00125 -0.00098
F4 0.01818 0.00048 0.03129
F5 -0.00206 0.00065 -0.00500
F6 0.00173 -0.00085 -0.00497
F7 -0.00164 0.00026 -0.00303
F8 -0.00489 0.00324 0.01050
F9 -0.00078 0.00185 -0.00488
F10 -0.00172 0.00110 -0.00488
F11 0.00146 -0.00114 -0.00408
F12 -0.01044 0.00741 0.01862
F13 -0.00085 -0.00007 -0.00378
F14 0.00170 -0.00117 -0.00461
F15 0.00140 -0.00060 -0.00362
F16 -0.00161 0.00088 -0.00432
F17 -0.00126 -0.00022 -0.00197
F18 0.00579 -0.02313 0.03445
F19 -0.00156 0.00128 -0.00495
F20 0.00158 -0.00115 -0.00493
F21 -0.00295 -0.00001 -0.00424
F22 -0.03032 0.01896 0.03962
F23 -0.00219 0.00020 -0.00497
F24 -0.00154 0.00109 -0.00435
F25 0.00154 -0.00104 -0.00425
F26 -0.00218 0.00142 0.00999
F27 0.00198 -0.00076 -0.00400
F28 0.00180 -0.00108 -0.00468
Fe1 -0.00755 -0.00676 0.00997
Fe2 -0.00094 0.00063 0.00936
Fe3 0.00045 -0.00075 0.00759
Fe4 -0.00544 -0.00024 0.00174
Fe5 -0.00218 -0.00453 0.00465
Fe6 0.00107 -0.00137 0.00974
Fe7 -0.00094 0.00053 0.00915
Fe8 -0.00126 0.00057 0.00898
Fe9 0.00011 -0.00204 0.00749
Fe10 0.00557 0.00213 0.00623
Ni1 0.00829 0.01553 -0.22070
Ni2 -0.00061 0.00037 0.01158
Ni3 0.00092 0.00138 0.00571
Ni4 0.00489 0.01056 0.00707
Ni5 -0.01106 0.00083 -0.04209
Ni6 0.00119 -0.00044 0.00797
Ni7 0.01852 -0.00902 0.01793
Ni8 0.00076 -0.00017 0.00924
O1 0.01912 0.00909 0.04072
O2 -0.00146 0.00055 -0.00525
O3 -0.00303 -0.02633 0.04113
O4 0.00246 0.00045 -0.00213

Ni1 moved by 0.00019 0.00154 -0.01492; energy -116546.970968
F1 -0.00184 0.00127 0.00466
F2 0.00157 -0.00130 0.00420
F3 -0.00144 0.00000 0.00445
F4 -0.01878 -0.00107 -0.03080
F5 0.00100 -0.00098 0.00306
F6 -0.00131 0.00103 0.00355
F7 0.00205 -0.00185 0.00537
F8 0.00456 -0.00273 -0.01105
F9 0.00004 -0.00130 0.00322
F10 0.00139 -0.00098 0.00373
F11 -0.00157 0.00090 0.00448
F12 0.01084 -0.00650 -0.01481
F13 0.00104 -0.00037 0.00287
F14 -0.00129 0.00082 0.00385
F15 -0.00155 0.00147 0.00468
F16 0.00122 -0.00101 0.00403
F17 0.00030 0.00149 0.00367
F18 -0.00490 0.02563 -0.03466
F19 0.00133 -0.00104 0.00337
F20 -0.00147 0.00077 0.00360
F21 0.00075 -0.00221 0.00426
F22 0.03272 -0.02010 -0.04119
F23 0.00151 0.00035 0.00305
F24 0.00132 -0.00074 0.00415
F25 -0.00162 0.00080 0.00429
F26 0.00186 -0.00094 -0.00862
F27 -0.00173 0.00056 0.00311
F28 -0.00124 0.00071 0.00357
Fe1 0.01041 0.00686 -0.01378
Fe2 0.00103 -0.00069 -0.00805
Fe3 -0.00197 0.00077 -0.00944
Fe4 0.00454 -0.00163 -0.00555
Fe5 0.00230 0.00440 -0.00230
Fe6 -0.00125 0.00030 -0.00757
Fe7 0.00075 -0.00029 -0.00650
Fe8 0.00083 -0.00052 -0.00840
Fe9 0.00035 -0.00161 -0.00901
Fe10 -0.00555 -0.00202 -0.00405
Ni1 -0.00991 -0.01530 0.21519
Ni2 0.00040 -0.00026 -0.00718
Ni3 0.00068 0.00036 -0.00893
Ni4 -0.00453 -0.01101 -0.01271
Ni5 0.00996 -0.00062 0.04098
Ni6 0.00001 0.00050 -0.00793
Ni7 -0.01658 0.01082 -0.01948
Ni8 -0.00042 0.00062 -0.00688
O1 -0.01746 -0.00747 -0.03786
O2 0.00069 0.00061 0.00636
O3 0.00052 0.02288 -0.03821
O4 0.00045 0.00067 0.00718

Ni2 moved by 0.01500 -0.00017 0.00003; energy -116546.970996
F1 -0.00042 0.00048 0.00086
F2 0.00030 -0.00031 0.00018
F3 -0.00064 0.00067 0.00198
F4 0.00037 -0.00122 0.00193
F5 0.03934 0.01361 0.02085
F6 0.00055 0.00211 -0.00247
F7 0.00037 -0.00089 0.00152
F8 -0.00336 -0.00026 -0.00013
F9 0.04011 0.01582 0.02244
F10 0.00205 -0.00007 0.00080
F11 -0.00031 -0.00001 0.00061
F12 0.00073 0.00008 0.00172
F13 0.03239 -0.01399 -0.02040
F14 -0.00297 -0.00064 -0.00061
F15 -0.00021 0.00052 0.00087
F16 -0.00008 -0.00031 0.00014
F17 -0.00053 0.00064 0.00109
F18 0.00288 -0.00009 0.00147
F19 0.01070 0.00177 -0.00162
F20 -0.00363 -0.00068 -0.00037
F21 -0.00094 -0.00120 0.00036
F22 0.00051 0.00268 -0.00240
F23 0.01084 0.00216 -0.00165
F24 -0.00059 -0.00081 0.00153
F25 -0.00017 -0.00001 0.00045
F26 -0.00026 0.00028 0.00097
F27 -0.00261 -0.00011 -0.00096
F28 0.03230 -0.01321 -0.02027
Fe1 0.00156 0.00010 -0.00244
Fe2 0.00011 0.00051 0.00025
Fe3 -0.00084 0.00003 -0.00162
Fe4 -0.00038 -0.00096 -0.00234
Fe5 0.02407 -0.00177 0.00576
Fe6 -0.00111 -0.01330 -0.00206
Fe7 0.00903 0.03689 -0.00708
Fe8 -0.00168 0.00035 -0.00018
Fe9 0.00023 -0.00182 -0.00145
Fe10 -0.00098 -0.01237 -0.00228
Ni1 -0.00163 0.00004 -0.00219
Ni2 -0.21085 -0.01683 0.00491
Ni3 0.00080 0.00084 -0.00223
Ni4 0.00012 -0.00033 -0.00329
Ni5 -0.00068 0.00069 -0.00087
Ni6 0.00062 0.00005 -0.00063
Ni7 0.00073 0.00104 -0.00134
Ni8 0.02367 -0.00097 0.00372
O1 0.00012 0.00008 0.00137
O2 -0.00034 0.00058 0.00102
O3 -0.00075 -0.00033 0.00111
O4 0.00147 0.00053 0.00294

Ni2 moved by -0.01500 0.00017 -0.00003; energy -116546.970999
F1 -0.00015 0.00031 0.00017
F2 -0.00025 -0.00025 -0.00040
F3 -0.00057 0.00062 0.00149
F4 0.00003 0.00106 -0.00116
F5 -0.04416 -0.01603 -0.02556
F6 -0.00018 -0.00194 0.00105
F7 0.00003 -0.00070 0.00081
F8 0.00299 0.00079 -0.00036
F9 -0.03729 -0.01323 -0.02137
F10 -0.00238 0.00018 -0.00195
F11 0.00022 -0.00024 -0.00021
F12 0.00079 0.00001 0.00112
F13 -0.03431 0.01517 0.02208
F14 0.00337 0.00022 -0.00010
F15 0.00006 0.00035 0.00019
F16 -0.00030 0.00019 -0.00041
F17 -0.00045 0.00060 0.00060
F18 -0.00200 0.00055 -0.00097
F19 -0.01098 -0.00174 0.00020
F20 0.00373 0.00032 -0.00100
F21 -0.00125 -0.00101 -0.00034
F22 -0.00025 -0.00233 0.00200
F23 -0.01149 -0.00140 -0.00041
F24 0.00037 0.00116 -0.00175
F25 0.00011 -0.00024 -0.00040
F26 -0.00002 0.00018 0.00035
F27 0.00286 -0.00003 0.00008
F28 -0.02945 0.01134 0.01675
Fe1 0.00147 0.00014 -0.00152
Fe2 -0.00002 -0.00057 0.00106
Fe3 -0.00068 -0.00001 -0.00023
Fe4 -0.00051 -0.00092 -0.00142
Fe5 -0.02394 0.00180 -0.00333
Fe6 0.00105 0.01220 0.00426
Fe7 -0.00919 -0.03668 0.00972
Fe8 0.00125 -0.00029 0.00077
Fe9 0.00024 -0.00181 -0.00007
Fe10 0.00084 0.01243 0.00436
Ni1 0.00139 -0.00080 -0.00126
Ni2 0.21062 0.01699 -0.00062
Ni3 0.00077 0.00087 -0.00099
Ni4 0.00018 -0.00035 -0.00248
Ni5 -0.00042 -0.00048 -0.00020
Ni6 0.00057 0.00001 0.00067
Ni7 0.00074 0.00106 -0.00065
Ni8 -0.02335 0.00130 -0.00150
O1 0.00004 0.00045 0.00057
O2 -0.00042 0.00059 0.00013
O3 -0.00116 -0.00034 0.00015
O4 0.00147 0.00057 0.00204

Ni2 moved by -0.00639 0.01357 0.00006; energy -116546.970961
F1 -0.00016 0.00032 0.00018
F2 -0.00022 -0.00027 -0.00040
F3 -0.00057 0.00062 0.00150
F4 -0.00098 0.00195 -0.00084
F5 -0.00363 0.01242 -0.00042
F6 0.00229 0.00173 0.00096
F7 0.00005 -0.00070 0.00082
F8 0.00064 -0.00281 -0.00037
F9 -0.00297 0.01149 0.00008
F10 -0.00090 -0.00072 -0.00208
F11 0.00016 -0.00029 -0.00019
F12 0.00080 0.00005 0.00113
F13 -0.02842 0.02377 0.02170
F14 0.00162 -0.00189 0.00025
F15 0.00005 0.00035 0.00020
F16 -0.00032 0.00019 -0.00040
F17 -0.00045 0.00060 0.00061
F18 -0.00072 0.00008 -0.00129
F19 -0.00301 0.04799 -0.02494
F20 0.00112 -0.00350 -0.00114
F21 -0.00124 -0.00102 -0.00033
F22 0.00229 0.00167 0.00217
F23 -0.00400 0.04062 -0.02058
F24 -0.00123 0.00218 -0.00126
F25 0.00013 -0.00017 -0.00038
F26 -0.00005 0.00014 0.00036
F27 0.00122 -0.00252 0.00014
F28 -0.02271 0.02206 0.01651
Fe1 0.00147 0.00013 -0.00156
Fe2 0.00045 0.00021 0.00101
Fe3 -0.00070 0.00000 -0.00025
Fe4 -0.00050 -0.00090 -0.00144
Fe5 -0.01075 -0.00597 0.00416
Fe6 -0.01173 0.02111 -0.00371
Fe7 0.02922 0.02336 0.00996
Fe8 0.00067 -0.00108 0.00070
Fe9 0.00024 -0.00181 -0.00010
Fe10 -0.01159 0.02108 -0.00340
Ni1 0.00091 -0.00163 -0.00131
Ni2 0.07222 -0.20424 -0.00084
Ni3 0.00077 0.00087 -0.00101
Ni4 0.00017 -0.00035 -0.00247
Ni5 0.00005 0.00023 -0.00019
Ni6 0.00060 0.00000 0.00064
Ni7 0.00073 0.00105 -0.00067
Ni8 -0.01091 -0.00765 0.00548
O1 0.00000 0.00049 0.00056
O2 -0.00042 0.00060 0.00016
O3 -0.00111 -0.00037 0.00022
O4 0.00146 0.00057 0.00207

Ni2 moved by 0.00639 -0.01357 -0.00006; energy -116546.970959
F1 -0.00043 0.00047 0.00085
F2 0.00026 -0.00029 0.00018
F3 -0.00063 0.00067 0.00198
F4 0.00133 -0.00210 0.00159
F5 0.00273 -0.01258 -0.00134
F6 -0.00189 -0.00153 -0.00238
F7 0.00037 -0.00088 0.00150
F8 -0.00100 0.00333 -0.00010
F9 0.00209 -0.01108 -0.00189
F10 0.00056 0.00082 0.00094
F11 -0.00026 0.00004 0.00059
F12 0.00071 0.00004 0.00172
F13 0.02628 -0.02298 -0.02006
F14 -0.00117 0.00156 -0.00097
F15 -0.00020 0.00052 0.00085
F16 -0.00005 -0.00031 0.00012
F17 -0.00053 0.00065 0.00108
F18 0.00160 0.00032 0.00183
F19 0.00313 -0.04328 0.02055
F20 -0.00101 0.00310 -0.00022
F21 -0.00094 -0.00120 0.00034
F22 -0.00208 -0.00142 -0.00256
F23 0.00301 -0.04439 0.02135
F24 0.00099 -0.00183 0.00106
F25 -0.00020 -0.00007 0.00042
F26 -0.00023 0.00032 0.00097
F27 -0.00102 0.00233 -0.00103
F28 0.02554 -0.02352 -0.01987
Fe1 0.00155 0.00011 -0.00239
Fe2 -0.00037 -0.00026 0.00030
Fe3 -0.00081 0.00001 -0.00159
Fe4 -0.00038 -0.00096 -0.00232
Fe5 0.01080 0.00603 -0.00193
Fe6 0.01160 -0.02212 0.00571
Fe7 -0.02938 -0.02313 -0.00732
Fe8 -0.00110 0.00113 -0.00012
Fe9 0.00024 -0.00182 -0.00142
Fe10 0.01152 -0.02108 0.00567
Ni1 -0.00114 0.00089 -0.00215
Ni2 -0.07241 0.20416 0.00512
Ni3 0.00080 0.00084 -0.00220
Ni4 0.00013 -0.00034 -0.00330
Ni5 -0.00116 -0.00003 -0.00089
Ni6 0.00060 0.00006 -0.00060
Ni7 0.00074 0.00105 -0.00131
Ni8 0.01133 0.00799 -0.00311
O1 0.00016 0.00004 0.00139
O2 -0.00034 0.00057 0.00100
O3 -0.00079 -0.00030 0.00104
O4 0.00146 0.00054 0.00292

Ni2 moved by -0.00019 -0.00154 0.01492; energy -116546.971088
F1 0.00139 -0.00058 -0.00393
F2 -0.00156 0.00091 -0.00472
F3 -0.00020 0.00034 -0.00133
F4 -0.00061 0.00183 -0.00373
F5 0.02322 0.00440 0.03380
F6 -0.00018 0.00016 -0.00483
F7 -0.00184 0.00043 -0.00342
F8 0.00184 -0.00065 -0.00413
F9 0.02430 0.00593 0.03418
F10 -0.00204 -0.00009 -0.00475
F11 0.00157 -0.00117 -0.00441
F12 0.00135 -0.00029 -0.00179
F13 -0.02669 0.01532 0.03831
F14 -0.00390 0.00330 0.01028
F15 0.00152 -0.00064 -0.00389
F16 -0.00183 0.00078 -0.00469
F17 -0.00002 0.00036 -0.00211
F18 -0.00184 0.00028 -0.00382
F19 0.00349 -0.03163 0.03672
F20 0.00213 -0.00104 -0.00463
F21 -0.00300 0.00008 -0.00443
F22 -0.00030 0.00011 -0.00379
F23 0.00393 -0.03233 0.03684
F24 0.00000 0.00177 -0.00444
F25 0.00155 -0.00111 -0.00459
F26 0.00043 -0.00011 -0.00266
F27 -0.00436 0.00303 0.01072
F28 -0.02219 0.01211 0.03285
Fe1 0.00075 0.00051 0.00345
Fe2 -0.00076 0.00044 0.00920
Fe3 0.00056 -0.00084 0.00821
Fe4 -0.00088 -0.00082 0.00376
Fe5 -0.00184 -0.00493 0.00528
Fe6 0.00580 0.00152 0.00622
Fe7 -0.01024 -0.00004 -0.04176
Fe8 -0.00126 0.00062 0.01114
Fe9 0.00034 -0.00174 0.00795
Fe10 0.00526 0.00272 0.00623
Ni1 -0.00030 -0.00026 0.00765
Ni2 0.00780 0.02318 -0.19920
Ni3 0.00058 0.00103 0.00632
Ni4 0.00023 -0.00047 0.00215
Ni5 -0.00055 0.00000 0.00688
Ni6 0.00122 -0.00045 0.00855
Ni7 0.00082 0.00101 0.00424
Ni8 -0.00273 -0.00498 0.00500
O1 -0.00053 0.00050 -0.00484
O2 -0.00075 0.00071 -0.00505
O3 -0.00104 0.00006 -0.00556
O4 0.00143 0.00076 -0.00342

Ni2 moved by 0.00019 0.00154 -0.01492; energy -116546.971024
F1 -0.00196 0.00137 0.00496
F2 0.00160 -0.00148 0.00451
F3 -0.00099 0.00093 0.00478
F4 0.00099 -0.00200 0.00449
F5 -0.02553 -0.00532 -0.03611
F6 0.00063 0.00002 0.00340
F7 0.00224 -0.00202 0.00577
F8 -0.00223 0.00120 0.00365
F9 -0.02373 -0.00471 -0.03540
F10 0.00170 0.00023 0.00357
F11 -0.00166 0.00093 0.00481
F12 0.00016 0.00038 0.00464
F13 0.02474 -0.01435 -0.03770
F14 0.00434 -0.00367 -0.01107
F15 -0.00166 0.00151 0.00495
F16 0.00145 -0.00090 0.00441
F17 -0.00096 0.00087 0.00379
F18 0.00271 0.00020 0.00434
F19 -0.00369 0.03437 -0.03917
F20 -0.00202 0.00065 0.00323
F21 0.00081 -0.00229 0.00447
F22 0.00052 0.00023 0.00345
F23 -0.00463 0.03048 -0.03793
F24 -0.00025 -0.00142 0.00423
F25 -0.00162 0.00085 0.00464
F26 -0.00071 0.00057 0.00398
F27 0.00459 -0.00321 -0.01149
F28 0.02464 -0.01360 -0.03519
Fe1 0.00227 -0.00026 -0.00738
Fe2 0.00083 -0.00050 -0.00786
Fe3 -0.00208 0.00086 -0.01006
Fe4 0.00000 -0.00107 -0.00753
Fe5 0.00194 0.00495 -0.00312
Fe6 -0.00594 -0.00254 -0.00396
Fe7 0.01007 0.00027 0.04439
Fe8 0.00083 -0.00057 -0.01058
Fe9 0.00009 -0.00189 -0.00946
Fe10 -0.00531 -0.00272 -0.00420
Ni1 0.00006 -0.00050 -0.01109
Ni2 -0.00785 -0.02349 0.20332
Ni3 0.00099 0.00069 -0.00953
Ni4 0.00006 -0.00022 -0.00791
Ni5 -0.00053 0.00020 -0.00796
Ni6 -0.00002 0.00051 -0.00851
Ni7 0.00066 0.00109 -0.00623
Ni8 0.00308 0.00531 -0.00254
O1 0.00071 0.00002 0.00679
O2 0.00000 0.00046 0.00620
O3 -0.00085 -0.00074 0.00683
O4 0.00153 0.00034 0.00839

Ni3 moved by 0.01500 -0.00017 0.00003; energy -116546.971243
F1 -0.00192 0.00191 -0.00132
F2 -0.00055 -0.00117 0.00105
F3 0.01191 -0.00215 0.00503
F4 0.00019 -0.00001 0.00047
F5 -0.00050 -0.00019 -0.00087
F6 0.00003 0.00015 -0.00058
F7 0.03847 0.01361 0.02383
F8 -0.00018 0.00024 -0.00028
F9 -0.00033 0.00026 -0.00073
F10 -0.00014 -0.00009 -0.00052
F11 0.00075 0.00234 -0.00153
F12 -0.00198 0.00006 0.00157
F13 0.00006 -0.00018 -0.00035
F14 0.00017 -0.00015 -0.00028
F15 0.03278 -0.01348 -0.01783
F16 0.00199 -0.00018 0.00072
F17 -0.00260 0.00039 0.00086
F18 0.00044 0.00018 0.00045
F19 -0.00008 0.00010 -0.00069
F20 0.00002 -0.00010 -0.00052
F21 0.01077 0.00279 -0.00059
F22 0.00007 0.00019 -0.00004
F23 -0.00031 0.00025 -0.00086
F24 0.00007 0.00020 -0.00012
F25 -0.00336 -0.00070 0.00027
F26 0.00101 0.00170 0.00181
F27 0.00009 -0.00007 -0.00031
F28 0.00025 -0.00016 -0.00047
Fe1 0.01652 0.00024 -0.00488
Fe2 -0.00131 0.00030 0.00071
Fe3 0.02292 -0.00146 0.00449
Fe4 0.00256 0.00592 -0.01358
Fe5 0.00003 0.00003 0.00093
Fe6 -0.00006 -0.00053 0.00090
Fe7 -0.00005 0.00010 0.00112
Fe8 -0.00018 0.00051 0.00047
Fe9 0.01090 0.03146 -0.00736
Fe10 -0.00008 0.00004 0.00085
Ni1 0.00004 -0.00053 -0.00161
Ni2 -0.00009 0.00005 0.00202
Ni3 -0.17890 -0.02993 -0.02155
Ni4 0.00221 -0.00981 0.01441
Ni5 -0.00011 -0.00006 -0.00104
Ni6 -0.00264 -0.01284 -0.00437
Ni7 -0.01215 0.00066 -0.00079
Ni8 0.00019 0.00020 0.00102
O1 0.00341 0.00117 0.00051
O2 0.03632 0.01050 0.01777
O3 -0.00266 -0.00276 -0.00060
O4 0.01605 0.00110 0.00240

Ni3 moved by -0.01500 0.00017 -0.00003; energy -116546.971223
F1 0.00135 -0.00107 0.00231
F2 0.00058 0.00061 -0.00127
F3 -0.01216 0.00277 -0.00256
F4 0.00014 -0.00015 0.00029
F5 -0.00057 -0.00014 -0.00108
F6 0.00038 0.00004 -0.00086
F7 -0.03449 -0.01328 -0.01888
F8 -0.00019 0.00028 -0.00024
F9 -0.00037 0.00031 -0.00092
F10 -0.00019 0.00020 -0.00066
F11 -0.00083 -0.00256 0.00191
F12 0.00350 0.00007 0.00125
F13 0.00011 -0.00022 -0.00057
F14 0.00025 -0.00020 -0.00048
F15 -0.03500 0.01608 0.02122
F16 -0.00237 0.00006 -0.00103
F17 0.00162 0.00081 0.00086
F18 0.00042 0.00031 0.00007
F19 -0.00015 0.00015 -0.00089
F20 0.00008 -0.00029 -0.00082
F21 -0.01287 -0.00493 0.00048
F22 0.00017 0.00012 -0.00027
F23 -0.00038 0.00028 -0.00106
F24 -0.00030 0.00014 -0.00008
F25 0.00327 0.00044 -0.00020
F26 -0.00131 -0.00124 -0.00048
F27 0.00016 -0.00012 -0.00052
F28 0.00032 -0.00021 -0.00065
Fe1 -0.01345 -0.00003 0.00092
Fe2 0.00140 -0.00037 0.00062
Fe3 -0.02442 0.00155 -0.00617
Fe4 -0.00351 -0.00775 0.00977
Fe5 0.00008 -0.00008 0.00134
Fe6 -0.00013 -0.00054 0.00129
Fe7 -0.00011 0.00013 0.00152
Fe8 -0.00024 -0.00046 0.00012
Fe9 -0.01038 -0.03506 0.00582
Fe10 0.00006 0.00002 0.00127
Ni1 -0.00027 -0.00024 -0.00185
Ni2 -0.00013 0.00006 0.00241
Ni3 0.17993 0.02997 0.01686
Ni4 -0.00184 0.00909 -0.02027
Ni5 -0.00099 0.00028 -0.00003
Ni6 0.00372 0.01293 0.00442
Ni7 0.01366 0.00148 -0.00118
Ni8 0.00016 0.00026 0.00135
O1 -0.00322 -0.00065 0.00145
O2 -0.03921 -0.01088 -0.01899
O3 0.00079 0.00207 0.00183
O4 -0.01304 0.00000 0.00264

Ni3 moved by -0.00639 0.01357 0.00006; energy -116546.971356
F1 0.00076 -0.00208 0.00183
F2 -0.00085 0.00159 -0.00110
F3 -0.00689 0.01121 -0.00239
F4 0.00022 -0.00004 0.00025
F5 -0.00058 -0.00013 -0.00111
F6 0.00036 -0.00004 -0.00091
F7 -0.00125 0.00943 0.00238
F8 -0.00011 0.00025 -0.00040
F9 -0.00040 0.00031 -0.00097
F10 -0.00023 0.00024 -0.00067
F11 0.00141 0.00102 0.00202
F12 0.00166 0.00146 0.00025
F13 0.00013 -0.00024 -0.00060
F14 0.00026 -0.00021 -0.00051
F15 -0.02911 0.02576 0.02203
F16 -0.00080 -0.00093 -0.00157
F17 -0.00057 -0.00288 0.00025
F18 0.00035 0.00024 0.00001
F19 -0.00017 0.00017 -0.00093
F20 0.00013 -0.00023 -0.00087
F21 -0.00520 0.02971 -0.01763
F22 0.00011 0.00014 -0.00019
F23 -0.00039 0.00030 -0.00110
F24 -0.00030 0.00013 -0.00015
F25 0.00099 -0.00348 -0.00014
F26 0.00058 -0.00216 0.00040
F27 0.00017 -0.00012 -0.00056
F28 0.00033 -0.00022 -0.00069
Fe1 -0.00648 0.01241 0.00078
Fe2 0.00090 -0.00123 0.00072
Fe3 -0.01141 -0.00642 0.00170
Fe4 0.00608 -0.01112 -0.00495
Fe5 0.00011 -0.00004 0.00142
Fe6 -0.00010 -0.00056 0.00137
Fe7 -0.00012 0.00014 0.00161
Fe8 0.00026 0.00032 0.00024
Fe9 0.02740 0.02170 0.00737
Fe10 0.00005 -0.00004 0.00135
Ni1 -0.00043 0.00001 -0.00125
Ni2 -0.00013 0.00007 0.00249
Ni3 0.04903 -0.15732 0.00480
Ni4 -0.00955 -0.00097 -0.02085
Ni5 -0.00091 0.00016 -0.00050
Ni6 -0.00947 0.01998 -0.00251
Ni7 0.00802 0.00746 0.01167
Ni8 0.00014 0.00027 0.00143
O1 -0.00054 0.00316 0.00107
O2 -0.00679 0.01391 0.00119
O3 -0.00240 -0.00314 0.00210
O4 -0.00427 0.03212 -0.00815

Ni3 moved by 0.00639 -0.01357 -0.00006; energy -116546.971341
F1 -0.00140 0.00283 -0.00085
F2 0.00089 -0.00215 0.00087
F3 0.00670 -0.01060 0.00479
F4 0.00013 -0.00011 0.00051
F5 -0.00048 -0.00019 -0.00084
F6 0.00005 0.00022 -0.00053
F7 0.00156 -0.01117 -0.00020
F8 -0.00025 0.00028 -0.00011
F9 -0.00031 0.00025 -0.00069
F10 -0.00010 -0.00012 -0.00049
F11 -0.00151 -0.00128 -0.00163
F12 -0.00016 -0.00134 0.00260
F13 0.00004 -0.00017 -0.00030
F14 0.00015 -0.00014 -0.00025
F15 0.02645 -0.02344 -0.01851
F16 0.00041 0.00082 0.00127
F17 -0.00037 0.00414 0.00150
F18 0.00051 0.00024 0.00052
F19 -0.00006 0.00009 -0.00065
F20 -0.00003 -0.00015 -0.00047
F21 0.00269 -0.03552 0.01987
F22 0.00013 0.00017 -0.00014
F23 -0.00030 0.00024 -0.00082
F24 0.00007 0.00021 -0.00007
F25 -0.00105 0.00325 0.00021
F26 -0.00090 0.00260 0.00092
F27 0.00007 -0.00007 -0.00027
F28 0.00023 -0.00015 -0.00043
Fe1 0.00957 -0.01220 -0.00473
Fe2 -0.00081 0.00116 0.00060
Fe3 0.00980 0.00654 -0.00356
Fe4 -0.00699 0.00925 0.00121
Fe5 -0.00001 -0.00001 0.00084
Fe6 -0.00009 -0.00051 0.00082
Fe7 -0.00004 0.00009 0.00103
Fe8 -0.00069 -0.00027 0.00035
Fe9 -0.02696 -0.02538 -0.00894
Fe10 -0.00006 0.00009 0.00076
Ni1 0.00020 -0.00079 -0.00221
Ni2 -0.00009 0.00004 0.00195
Ni3 -0.04611 0.15994 -0.00968
Ni4 0.00991 0.00023 0.01496
Ni5 -0.00019 0.00006 -0.00057
Ni6 0.01056 -0.01998 0.00271
Ni7 -0.00661 -0.00532 -0.01377
Ni8 0.00020 0.00018 0.00095
O1 0.00072 -0.00262 0.00090
O2 0.00618 -0.01273 0.00015
O3 0.00052 0.00243 -0.00087
O4 0.00785 -0.02890 0.01130

Ni3 moved by -0.00019 -0.00154 0.01492; energy -116546.970949
F1 -0.00572 0.00345 0.01068
F2 -0.00012 0.00123 -0.00385
F3 -0.00645 0.00386 0.01339
F4 -0.00144 0.00098 -0.00358
F5 -0.00198 0.00074 -0.00500
F6 0.00171 -0.00080 -0.00493
F7 0.02500 0.00288 0.03664
F8 0.00132 -0.00059 -0.00442
F9 -0.00186 0.00126 -0.00501
F10 -0.00175 0.00095 -0.00485
F11 -0.00077 -0.00012 -0.00359
F12 0.00175 0.00028 -0.00149
F13 0.00150 -0.00109 -0.00458
F14 0.00172 -0.00119 -0.00453
F15 -0.02478 0.01578 0.03408
F16 -0.00162 -0.00072 -0.00409
F17 -0.00211 0.00183 0.00852
F18 -0.00129 0.00137 -0.00387
F19 -0.00161 0.00117 -0.00493
F20 0.00149 -0.00112 -0.00492
F21 0.00587 -0.02777 0.03758
F22 0.00157 -0.00083 -0.00435
F23 -0.00186 0.00128 -0.00514
F24 -0.00142 0.00126 -0.00427
F25 0.00171 -0.00087 -0.00355
F26 -0.00033 -0.00053 -0.00245
F27 0.00168 -0.00107 -0.00465
F28 0.00174 -0.00104 -0.00460
Fe1 -0.00203 0.00061 0.00253
Fe2 -0.00086 0.00066 0.01077
Fe3 -0.00201 -0.00485 0.00277
Fe4 -0.00880 -0.00707 0.01046
Fe5 0.00096 -0.00063 0.00954
Fe6 0.00109 -0.00133 0.00962
Fe7 -0.00129 0.00086 0.00975
Fe8 -0.00097 0.00033 0.00808
Fe9 -0.01293 -0.00141 -0.04646
Fe10 0.00092 -0.00065 0.00946
Ni1 0.00000 0.00003 0.00559
Ni2 -0.00074 0.00038 0.01014
Ni3 -0.01177 0.02047 -0.21411
Ni4 0.01651 -0.01026 0.01671
Ni5 -0.00100 -0.00021 0.00695
Ni6 0.00580 0.00327 0.00460
Ni7 0.00507 0.01106 0.00959
Ni8 0.00076 -0.00020 0.00910
O1 -0.00130 0.00053 -0.00511
O2 0.02043 0.01003 0.04431
O3 -0.00016 -0.00029 -0.00493
O4 0.00042 -0.02185 0.04241

Ni3 moved by 0.00019 0.00154 -0.01492; energy -116546.970988
F1 0.00514 -0.00264 -0.00962
F2 0.00020 -0.00179 0.00366
F3 0.00616 -0.00321 -0.01082
F4 0.00181 -0.00115 0.00432
F5 0.00090 -0.00107 0.00306
F6 -0.00132 0.00100 0.00349
F7 -0.02336 -0.00383 -0.03392
F8 -0.00171 0.00113 0.00387
F9 0.00113 -0.00067 0.00337
F10 0.00142 -0.00084 0.00366
F11 0.00066 -0.00011 0.00398
F12 -0.00021 -0.00019 0.00431
F13 -0.00133 0.00067 0.00369
F14 -0.00130 0.00083 0.00377
F15 0.02297 -0.01370 -0.03203
F16 0.00124 0.00058 0.00382
F17 0.00117 -0.00064 -0.00687
F18 0.00219 -0.00091 0.00438
F19 0.00137 -0.00092 0.00337
F20 -0.00141 0.00075 0.00357
F21 -0.00811 0.02346 -0.03673
F22 -0.00134 0.00115 0.00399
F23 0.00114 -0.00072 0.00323
F24 0.00120 -0.00091 0.00403
F25 -0.00177 0.00062 0.00365
F26 0.00004 0.00097 0.00377
F27 -0.00143 0.00087 0.00385
F28 -0.00117 0.00067 0.00348
Fe1 0.00507 -0.00038 -0.00633
Fe2 0.00096 -0.00072 -0.00942
Fe3 0.00048 0.00495 -0.00472
Fe4 0.00804 0.00532 -0.01437
Fe5 -0.00085 0.00058 -0.00727
Fe6 -0.00127 0.00026 -0.00742
Fe7 0.00113 -0.00063 -0.00712
Fe8 0.00056 -0.00029 -0.00750
Fe9 0.01332 -0.00219 0.04493
Fe10 -0.00093 0.00070 -0.00734
Ni1 -0.00025 -0.00081 -0.00902
Ni2 0.00053 -0.00027 -0.00573
Ni3 0.01446 -0.01949 0.21317
Ni4 -0.01666 0.00987 -0.02293
Ni5 -0.00010 0.00045 -0.00800
Ni6 -0.00467 -0.00328 -0.00463
Ni7 -0.00365 -0.00918 -0.01172
Ni8 -0.00040 0.00065 -0.00671
O1 0.00151 0.00000 0.00710
O2 -0.02297 -0.01015 -0.04435
O3 -0.00171 -0.00040 0.00616
O4 0.00319 0.02567 -0.03907

Ni4 moved by 0.01500 -0.00017 0.00003; energy -116546.970887
F1 0.00008 -0.00045 -0.00062
F2 -0.00011 -0.00024 -0.00015
F3 -0.00236 0.00204 0.00272
F4 -0.00004 -0.00120 -0.00050
F5 -0.00055 -0.00016 -0.00102
F6 0.00022 0.00008 -0.00076
F7 -0.00215 0.00050 -0.00073
F8 -0.00144 0.00030 -0.00003
F9 -0.00037 0.00027 -0.00086
F10 -0.00019 0.00006 -0.00063
F11 0.00013 -0.00001 0.00014
F12 0.02128 0.00267 0.01535
F13 0.00010 -0.00017 -0.00055
F14 0.00022 -0.00019 -0.00043
F15 0.00149 0.00016 0.00035
F16 -0.00015 -0.00005 -0.00021
F17 0.03292 -0.01919 -0.02448
F18 0.00245 0.00019 0.00060
F19 -0.00013 0.00014 -0.00084
F20 0.00007 -0.00020 -0.00072
F21 0.00002 0.00105 0.00168
F22 0.00047 0.00093 0.00068
F23 -0.00028 0.00026 -0.00099
F24 -0.00013 0.00019 -0.00015
F25 -0.00008 -0.00029 0.00000
F26 0.01008 0.00126 -0.00149
F27 0.00007 -0.00011 -0.00049
F28 0.00030 -0.00020 -0.00061
Fe1 0.01053 0.02603 -0.00751
Fe2 0.00001 -0.00005 0.00075
Fe3 -0.00012 0.00015 -0.00098
Fe4 0.06615 -0.00249 -0.00613
Fe5 0.00074 -0.00006 0.00131
Fe6 -0.00008 -0.00055 0.00119
Fe7 -0.00011 0.00013 0.00143
Fe8 -0.00018 0.00005 0.00037
Fe9 0.01362 -0.00050 -0.00416
Fe10 -0.00008 -0.00033 0.00160
Ni1 -0.01273 0.00195 0.00297
Ni2 -0.00015 0.00007 0.00232
Ni3 0.00278 -0.00904 0.01429
Ni4 -0.22504 0.03015 0.02245
Ni5 0.00287 0.00651 -0.00894
Ni6 -0.00035 0.00016 -0.00027
Ni7 0.00307 -0.03065 0.00462
Ni8 0.00018 0.00022 0.00128
O1 0.04089 -0.01858 -0.03458
O2 0.01095 0.00076 0.00053
O3 -0.00451 -0.00112 0.00046
O4 0.02963 0.00958 0.02176

Ni4 moved by -0.01500 0.00017 -0.00003; energy -116546.970880
F1 -0.00067 0.00124 0.00165
F2 0.00015 -0.00032 -0.00006
F3 0.00119 -0.00071 0.00075
F4 0.00041 0.00105 0.00126
F5 -0.00052 -0.00017 -0.00093
F6 0.00019 0.00010 -0.00067
F7 0.00256 -0.00211 0.00306
F8 0.00108 0.00024 -0.00047
F9 -0.00034 0.00029 -0.00079
F10 -0.00015 0.00005 -0.00053
F11 -0.00023 -0.00023 0.00025
F12 -0.02163 -0.00367 -0.01422
F13 0.00007 -0.00024 -0.00036
F14 0.00019 -0.00017 -0.00033
F15 -0.00164 0.00071 0.00069
F16 -0.00023 -0.00007 -0.00008
F17 -0.03703 0.02307 0.02840
F18 -0.00160 0.00028 -0.00008
F19 -0.00010 0.00011 -0.00074
F20 0.00003 -0.00018 -0.00062
F21 -0.00218 -0.00325 -0.00165
F22 -0.00023 -0.00062 -0.00101
F23 -0.00040 0.00028 -0.00093
F24 -0.00010 0.00016 -0.00006
F25 0.00002 0.00004 0.00004
F26 -0.01037 -0.00082 0.00290
F27 0.00018 -0.00008 -0.00034
F28 0.00027 -0.00017 -0.00051
Fe1 -0.00754 -0.02579 0.00353
Fe2 0.00008 -0.00001 0.00057
Fe3 -0.00139 -0.00014 -0.00085
Fe4 -0.06677 0.00064 0.00219
Fe5 -0.00063 0.00001 0.00096
Fe6 -0.00011 -0.00053 0.00100
Fe7 -0.00006 0.00009 0.00121
Fe8 -0.00025 0.00001 0.00022
Fe9 -0.01316 -0.00310 0.00262
Fe10 0.00007 0.00038 0.00050
Ni1 0.01251 -0.00265 -0.00642
Ni2 -0.00007 0.00003 0.00212
Ni3 -0.00126 0.01077 -0.01736
Ni4 0.22585 -0.03293 -0.02835
Ni5 -0.00407 -0.00631 0.00782
Ni6 0.00155 -0.00009 0.00032
Ni7 -0.00159 0.03279 -0.00673
Ni8 0.00017 0.00023 0.00110
O1 -0.03927 0.01764 0.03397
O2 -0.01177 0.00069 0.00049
O3 0.00261 0.00035 0.00089
O4 -0.02378 -0.00684 -0.01440

Ni4 moved by -0.00639 0.01357 0.00006; energy -116546.970732
F1 -0.00120 0.00018 0.00137
F2 0.00004 -0.00025 -0.00002
F3 0.00089 -0.00268 0.00055
F4 -0.00081 -0.00085 0.00135
F5 -0.00052 -0.00018 -0.00091
F6 0.00018 0.00010 -0.00065
F7 0.00137 0.00085 -0.00005
F8 0.00030 0.00092 -0.00103
F9 -0.00037 0.00025 -0.00077
F10 -0.00014 0.00004 -0.00052
F11 -0.00005 0.00002 0.00026
F12 -0.00307 0.01021 0.00391
F13 0.00009 -0.00026 -0.00034
F14 0.00018 -0.00016 -0.00032
F15 -0.00095 0.00195 0.00080
F16 -0.00014 -0.00013 -0.00010
F17 -0.03438 0.02950 0.02941
F18 -0.00039 0.00216 0.00001
F19 -0.00009 0.00011 -0.00072
F20 0.00003 -0.00017 -0.00061
F21 0.00076 -0.00308 0.00110
F22 0.00070 -0.00102 -0.00049
F23 -0.00037 0.00032 -0.00091
F24 -0.00009 0.00015 -0.00004
F25 -0.00013 -0.00021 0.00009
F26 -0.00756 0.02494 -0.01500
F27 0.00015 -0.00006 -0.00032
F28 0.00026 -0.00017 -0.00050
Fe1 0.02206 0.01945 0.00416
Fe2 0.00004 -0.00007 0.00054
Fe3 -0.00031 -0.00066 -0.00066
Fe4 -0.03018 -0.01376 -0.01040
Fe5 -0.00031 0.00058 0.00094
Fe6 -0.00011 -0.00053 0.00097
Fe7 -0.00004 0.00008 0.00118
Fe8 -0.00020 0.00005 0.00016
Fe9 -0.00608 0.00953 0.00292
Fe10 -0.00031 -0.00015 0.00049
Ni1 0.00452 0.00522 0.00671
Ni2 -0.00008 0.00004 0.00208
Ni3 -0.00855 0.00047 -0.01787
Ni4 0.12376 -0.21310 -0.02345
Ni5 0.00703 -0.01038 -0.00545
Ni6 0.00055 0.00044 0.00035
Ni7 -0.02762 0.06208 0.00198
Ni8 0.00016 0.00023 0.00107
O1 -0.02992 0.03350 0.03625
O2 -0.00358 0.03934 -0.02165
O3 -0.00099 -0.00499 0.00070
O4 -0.00449 0.01015 0.00346

Ni4 moved by 0.00639 -0.01357 -0.00006; energy -116546.970747
F1 0.00062 0.00062 -0.00034
F2 0.00001 -0.00030 -0.00018
F3 -0.00212 0.00387 0.00289
F4 0.00116 0.00068 -0.00059
F5 -0.00055 -0.00015 -0.00104
F6 0.00023 0.00008 -0.00078
F7 -0.00097 -0.00245 0.00237
F8 -0.00067 -0.00039 0.00052
F9 -0.00035 0.00031 -0.00088
F10 -0.00019 0.00007 -0.00065
F11 -0.00004 -0.00026 0.00014
F12 0.00456 -0.01011 -0.00099
F13 0.00008 -0.00016 -0.00057
F14 0.00023 -0.00019 -0.00044
F15 0.00080 -0.00109 0.00024
F16 -0.00025 0.00001 -0.00019
F17 0.02947 -0.02582 -0.02524
F18 0.00126 -0.00167 0.00051
F19 -0.00014 0.00014 -0.00085
F20 0.00007 -0.00021 -0.00073
F21 -0.00290 0.00089 -0.00104
F22 -0.00047 0.00132 0.00016
F23 -0.00032 0.00022 -0.00101
F24 -0.00014 0.00019 -0.00017
F25 0.00007 -0.00004 -0.00005
F26 0.00747 -0.02217 0.01461
F27 0.00010 -0.00013 -0.00050
F28 0.00031 -0.00020 -0.00062
Fe1 -0.01905 -0.01920 -0.00810
Fe2 0.00005 0.00000 0.00078
Fe3 -0.00120 0.00068 -0.00118
Fe4 0.02930 0.01185 0.00656
Fe5 0.00042 -0.00063 0.00133
Fe6 -0.00007 -0.00055 0.00122
Fe7 -0.00013 0.00015 0.00146
Fe8 -0.00023 0.00000 0.00043
Fe9 0.00650 -0.01314 -0.00447
Fe10 0.00029 0.00020 0.00162
Ni1 -0.00477 -0.00589 -0.01023
Ni2 -0.00014 0.00007 0.00235
Ni3 0.01008 0.00129 0.01481
Ni4 -0.12112 0.21286 0.01718
Ni5 -0.00818 0.01054 0.00440
Ni6 0.00065 -0.00037 -0.00030
Ni7 0.02920 -0.06037 -0.00417
Ni8 0.00018 0.00022 0.00131
O1 0.03218 -0.03394 -0.03719
O2 0.00226 -0.04205 0.02560
O3 -0.00079 0.00437 0.00066
O4 0.00725 -0.00908 0.00137

Ni4 moved by -0.00019 -0.00154 0.01492; energy -116546.971029
F1 0.00010 0.00019 -0.00093
F2 -0.00090 0.00048 -0.00286
F3 -0.00244 0.00132 0.01214
F4 0.00053 0.00006 -0.00134
F5 -0.00145 0.00041 -0.00354
F6 0.00117 -0.00050 -0.00339
F7 -0.00036 -0.00080 -0.00035
F8 0.00072 0.00023 -0.00241
F9 -0.00124 0.00084 -0.00348
F10 -0.00113 0.00071 -0.00328
F11 0.00084 -0.00076 -0.00234
F12 0.00761 0.00372 0.02986
F13 0.00084 -0.00091 -0.00314
F14 0.00117 -0.00082 -0.00302
F15 0.00066 -0.00018 -0.00380
F16 -0.00120 0.00044 -0.00283
F17 -0.02511 0.01630 0.03416
F18 -0.00028 0.00039 -0.00350
F19 -0.00106 0.00079 -0.00343
F20 0.00100 -0.00080 -0.00335
F21 -0.00184 -0.00065 -0.00198
F22 0.00037 -0.00048 -0.00231
F23 -0.00132 0.00089 -0.00360
F24 -0.00102 0.00074 -0.00275
F25 0.00110 -0.00080 -0.00271
F26 0.00041 -0.01354 0.03177
F27 0.00116 -0.00056 -0.00315
F28 0.00121 -0.00073 -0.00313
Fe1 -0.00470 -0.00117 -0.02978
Fe2 -0.00050 0.00034 0.00612
Fe3 -0.00125 -0.00116 0.00451
Fe4 -0.00024 -0.01144 -0.03590
Fe5 0.00047 -0.00033 0.00638
Fe6 0.00065 -0.00107 0.00650
Fe7 -0.00089 0.00057 0.00671
Fe8 -0.00088 0.00038 0.00570
Fe9 -0.00267 -0.00160 0.00196
Fe10 0.00145 -0.00093 0.00691
Ni1 -0.00001 0.01332 0.00835
Ni2 -0.00052 0.00030 0.00728
Ni3 0.01902 -0.01036 0.01833
Ni4 0.02441 0.01361 -0.20248
Ni5 -0.01509 -0.00525 0.01189
Ni6 0.00127 0.00110 0.00525
Ni7 0.00944 0.00264 -0.03125
Ni8 0.00055 -0.00003 0.00622
O1 -0.02186 0.01663 0.05698
O2 -0.00285 -0.03095 0.04405
O3 -0.00034 -0.00064 0.01563
O4 0.01500 0.01006 0.03934

Ni4 moved by 0.00019 0.00154 -0.01492; energy -116546.971101
F1 -0.00070 0.00062 0.00199
F2 0.00094 -0.00104 0.00265
F3 0.00122 -0.00004 -0.00863
F4 -0.00019 -0.00022 0.00208
F5 0.00038 -0.00074 0.00160
F6 -0.00076 0.00068 0.00195
F7 0.00075 -0.00081 0.00271
F8 -0.00109 0.00032 0.00186
F9 0.00051 -0.00027 0.00183
F10 0.00080 -0.00060 0.00211
F11 -0.00093 0.00052 0.00273
F12 -0.00719 -0.00424 -0.02775
F13 -0.00067 0.00049 0.00223
F14 -0.00075 0.00046 0.00226
F15 -0.00081 0.00104 0.00483
F16 0.00081 -0.00057 0.00254
F17 0.02329 -0.01441 -0.03250
F18 0.00115 0.00012 0.00406
F19 0.00083 -0.00054 0.00185
F20 -0.00090 0.00042 0.00200
F21 -0.00031 -0.00154 0.00205
F22 -0.00012 0.00079 0.00195
F23 0.00062 -0.00037 0.00169
F24 0.00079 -0.00040 0.00253
F25 -0.00116 0.00054 0.00275
F26 -0.00056 0.01601 -0.03168
F27 -0.00091 0.00035 0.00233
F28 -0.00064 0.00036 0.00201
Fe1 0.00774 0.00139 0.02582
Fe2 0.00059 -0.00040 -0.00479
Fe3 -0.00029 0.00116 -0.00634
Fe4 -0.00062 0.00955 0.03215
Fe5 -0.00036 0.00028 -0.00409
Fe6 -0.00083 -0.00001 -0.00431
Fe7 0.00072 -0.00035 -0.00407
Fe8 0.00045 -0.00032 -0.00510
Fe9 0.00310 -0.00201 -0.00361
Fe10 -0.00149 0.00099 -0.00481
Ni1 -0.00020 -0.01432 -0.01193
Ni2 0.00030 -0.00019 -0.00285
Ni3 -0.01705 0.01178 -0.02113
Ni4 -0.02644 -0.01219 0.19950
Ni5 0.01427 0.00556 -0.01317
Ni6 -0.00007 -0.00100 -0.00520
Ni7 -0.00799 -0.00039 0.02927
Ni8 -0.00021 0.00048 -0.00384
O1 0.02449 -0.01788 -0.05738
O2 0.00188 0.02932 -0.04178
O3 -0.00156 -0.00005 -0.01441
O4 -0.01082 -0.00831 -0.03396

Ni5 moved by 0.01500 -0.00017 0.00003; energy -116546.971308
F1 -0.00037 0.00043 0.00069
F2 0.00008 -0.00031 0.00005
F3 -0.00055 0.00186 0.00298
F4 0.01089 0.00186 -0.00047
F5 -0.00030 -0.00019 -0.00088
F6 0.00013 0.00013 -0.00056
F7 0.00019 -0.00086 0.00135
F8 0.04229 -0.02070 -0.03089
F9 0.00173 0.00029 0.00008
F10 -0.00011 0.00001 -0.00041
F11 -0.00010 -0.00009 0.00036
F12 -0.00283 -0.00095 0.00279
F13 -0.00349 -0.00117 -0.00099
F14 0.00016 -0.00008 -0.00016
F15 -0.00006 0.00042 0.00059
F16 -0.00014 -0.00010 0.00002
F17 -0.00381 -0.00024 0.00145
F18 0.02983 0.01086 0.01652
F19 -0.00006 -0.00004 -0.00067
F20 -0.00001 -0.00015 -0.00051
F21 -0.00100 -0.00102 0.00019
F22 -0.00166 0.00079 -0.00152
F23 -0.00076 -0.00119 0.00029
F24 -0.00006 0.00014 0.00005
F25 -0.00008 -0.00010 0.00018
F26 0.01963 -0.00619 -0.00250
F27 0.00078 0.00192 -0.00210
F28 0.00012 -0.00013 -0.00036
Fe1 -0.01048 0.00056 0.00019
Fe2 0.00008 -0.00006 0.00033
Fe3 -0.00083 0.00002 -0.00125
Fe4 0.00407 -0.01176 0.01761
Fe5 -0.00127 -0.01207 -0.00209
Fe6 -0.00007 -0.00053 0.00077
Fe7 -0.00157 0.00040 0.00113
Fe8 -0.00018 0.00001 -0.00003
Fe9 0.00050 -0.00200 -0.00069
Fe10 0.02374 -0.00171 0.00600
Ni1 0.01037 0.03191 -0.00893
Ni2 -0.00024 0.00065 0.00227
Ni3 0.00122 0.00067 -0.00206
Ni4 0.00370 0.00988 -0.01639
Ni5 -0.16840 0.00347 0.01614
Ni6 0.00057 0.00009 -0.00029
Ni7 0.01866 -0.00011 -0.00470
Ni8 0.00017 0.00020 0.00091
O1 0.01097 -0.00618 0.00357
O2 -0.00246 -0.00173 -0.00064
O3 0.01640 0.00182 0.00110
O4 0.00463 0.00129 0.00148

Ni5 moved by -0.01500 0.00017 -0.00003; energy -116546.971321
F1 -0.00021 0.00036 0.00034
F2 -0.00003 -0.00025 -0.00027
F3 -0.00064 -0.00056 0.00051
F4 -0.01060 -0.00213 0.00132
F5 -0.00076 -0.00014 -0.00107
F6 0.00026 0.00005 -0.00087
F7 0.00021 -0.00072 0.00097
F8 -0.04015 0.01921 0.02744
F9 -0.00247 0.00027 -0.00172
F10 -0.00022 0.00010 -0.00075
F11 0.00001 -0.00017 0.00003
F12 0.00435 0.00110 0.00004
F13 0.00368 0.00079 0.00011
F14 0.00025 -0.00028 -0.00060
F15 -0.00008 0.00045 0.00048
F16 -0.00024 -0.00002 -0.00028
F17 0.00282 0.00141 0.00025
F18 -0.03213 -0.01227 -0.01825
F19 -0.00017 0.00029 -0.00090
F20 0.00010 -0.00022 -0.00083
F21 -0.00119 -0.00119 -0.00017
F22 0.00188 -0.00056 0.00119
F23 0.00006 0.00177 -0.00220
F24 -0.00017 0.00021 -0.00029
F25 0.00003 -0.00016 -0.00014
F26 -0.02131 0.00759 0.00540
F27 -0.00055 -0.00211 0.00127
F28 0.00045 -0.00024 -0.00076
Fe1 0.01352 -0.00036 -0.00419
Fe2 0.00001 -0.00001 0.00098
Fe3 -0.00069 0.00000 -0.00060
Fe4 -0.00507 0.00983 -0.02124
Fe5 0.00151 0.01200 0.00437
Fe6 -0.00012 -0.00055 0.00142
Fe7 0.00141 -0.00017 0.00151
Fe8 -0.00025 0.00005 0.00062
Fe9 -0.00002 -0.00163 -0.00082
Fe10 -0.02378 0.00168 -0.00408
Ni1 -0.01066 -0.03270 0.00546
Ni2 0.00002 -0.00056 0.00214
Ni3 0.00035 0.00104 -0.00116
Ni4 -0.00334 -0.01059 0.01074
Ni5 0.16814 -0.00103 -0.01509
Ni6 0.00062 -0.00003 0.00032
Ni7 -0.01724 0.00225 0.00268
Ni8 0.00018 0.00025 0.00147
O1 -0.01078 0.00666 -0.00157
O2 0.00164 0.00291 0.00182
O3 -0.01691 -0.00140 0.00147
O4 -0.00168 -0.00018 0.00348

Ni5 moved by -0.00639 0.01357 0.00006; energy -116546.971336
F1 -0.00031 0.00038 0.00042
F2 -0.00003 -0.00024 -0.00026
F3 0.00024 -0.00238 0.00132
F4 -0.00275 0.03304 -0.01610
F5 -0.00072 -0.00019 -0.00108
F6 0.00027 0.00005 -0.00087
F7 0.00017 -0.00078 0.00094
F8 -0.03437 0.02770 0.02723
F9 -0.00147 -0.00070 -0.00205
F10 -0.00023 0.00010 -0.00074
F11 0.00000 -0.00015 0.00004
F12 0.00204 -0.00220 0.00006
F13 0.00066 -0.00386 0.00003
F14 0.00030 -0.00019 -0.00061
F15 -0.00002 0.00040 0.00037
F16 -0.00024 -0.00003 -0.00030
F17 0.00077 0.00139 -0.00043
F18 -0.00151 0.01105 0.00159
F19 -0.00022 0.00032 -0.00089
F20 0.00012 -0.00023 -0.00082
F21 -0.00108 -0.00112 -0.00017
F22 0.00154 -0.00108 0.00120
F23 -0.00111 0.00209 -0.00190
F24 -0.00017 0.00021 -0.00026
F25 0.00003 -0.00016 -0.00014
F26 -0.01616 0.01549 0.00520
F27 0.00173 0.00139 0.00135
F28 0.00041 -0.00030 -0.00077
Fe1 0.00691 0.00610 0.01013
Fe2 0.00001 -0.00001 0.00098
Fe3 -0.00069 -0.00007 -0.00059
Fe4 -0.01226 -0.00173 -0.02127
Fe5 -0.01136 0.02086 -0.00386
Fe6 -0.00009 -0.00057 0.00138
Fe7 0.00081 -0.00110 0.00147
Fe8 -0.00025 0.00005 0.00061
Fe9 -0.00006 -0.00156 0.00000
Fe10 -0.01027 -0.00616 0.00406
Ni1 0.02509 0.02277 0.00597
Ni2 0.00048 0.00018 0.00218
Ni3 0.00045 0.00091 -0.00168
Ni4 0.00432 -0.01241 -0.00267
Ni5 0.07080 -0.14983 -0.01657
Ni6 0.00066 0.00002 0.00033
Ni7 -0.00597 0.01722 0.00202
Ni8 0.00015 0.00026 0.00149
O1 -0.00532 0.01573 0.00043
O2 -0.00132 -0.00144 0.00197
O3 -0.01081 0.00709 -0.00226
O4 0.00086 0.00375 0.00350

Ni5 moved by 0.00639 -0.01357 -0.00006; energy -116546.971328
F1 -0.00027 0.00041 0.00060
F2 0.00008 -0.00032 0.00006
F3 -0.00138 0.00367 0.00214
F4 0.00343 -0.02952 0.01474
F5 -0.00035 -0.00015 -0.00086
F6 0.00014 0.00014 -0.00056
F7 0.00024 -0.00080 0.00138
F8 0.03686 -0.02849 -0.03064
F9 0.00073 0.00125 0.00040
F10 -0.00010 0.00002 -0.00043
F11 -0.00009 -0.00009 0.00036
F12 -0.00059 0.00228 0.00280
F13 -0.00051 0.00340 -0.00096
F14 0.00011 -0.00016 -0.00015
F15 -0.00013 0.00047 0.00069
F16 -0.00014 -0.00009 0.00001
F17 -0.00175 -0.00020 0.00212
F18 0.00246 -0.01041 -0.00096
F19 -0.00001 -0.00007 -0.00069
F20 -0.00002 -0.00015 -0.00052
F21 -0.00111 -0.00109 0.00020
F22 -0.00123 0.00146 -0.00150
F23 0.00042 -0.00156 0.00000
F24 -0.00005 0.00014 0.00005
F25 -0.00009 -0.00009 0.00019
F26 0.01447 -0.01435 -0.00244
F27 -0.00148 -0.00156 -0.00216
F28 0.00016 -0.00007 -0.00035
Fe1 -0.00384 -0.00593 -0.01401
Fe2 0.00008 -0.00006 0.00033
Fe3 -0.00083 0.00008 -0.00125
Fe4 0.01138 -0.00003 0.01760
Fe5 0.01152 -0.02085 0.00593
Fe6 -0.00009 -0.00051 0.00080
Fe7 -0.00098 0.00132 0.00117
Fe8 -0.00018 0.00001 -0.00002
Fe9 0.00050 -0.00204 -0.00151
Fe10 0.01032 0.00610 -0.00192
Ni1 -0.02531 -0.02346 -0.00944
Ni2 -0.00069 -0.00006 0.00224
Ni3 0.00112 0.00080 -0.00153
Ni4 -0.00399 0.01181 -0.00313
Ni5 -0.07364 0.14870 0.01747
Ni6 0.00054 0.00004 -0.00029
Ni7 0.00739 -0.01508 -0.00405
Ni8 0.00019 0.00019 0.00089
O1 0.00514 -0.01728 0.00293
O2 0.00055 0.00265 -0.00079
O3 0.00897 -0.00775 0.00362
O4 0.00208 -0.00265 0.00144

Ni5 moved by -0.00019 -0.00154 0.01492; energy -116546.971010
F1 0.00125 -0.00056 -0.00372
F2 -0.00155 0.00075 -0.00445
F3 -0.00095 -0.00027 -0.00145
F4 0.00495 -0.02297 0.03416
F5 -0.00193 0.00088 -0.00514
F6 0.00179 -0.00084 -0.00505
F7 -0.00174 0.00045 -0.00328
F8 -0.03137 0.01855 0.04130
F9 -0.00191 0.00006 -0.00460
F10 -0.00173 0.00110 -0.00498
F11 0.00150 -0.00109 -0.00415
F12 -0.00104 0.00201 0.01066
F13 0.00180 -0.00083 -0.00422
F14 0.00177 -0.00122 -0.00472
F15 0.00144 -0.00055 -0.00365
F16 -0.00162 0.00088 -0.00445
F17 0.00046 0.00145 -0.00217
F18 0.02042 0.00278 0.03283
F19 -0.00171 0.00108 -0.00507
F20 0.00160 -0.00120 -0.00500
F21 -0.00281 -0.00004 -0.00412
F22 -0.00447 0.00333 0.01034
F23 -0.00064 0.00165 -0.00471
F24 -0.00156 0.00112 -0.00435
F25 0.00150 -0.00109 -0.00430
F26 -0.01609 0.00831 0.02219
F27 -0.00036 -0.00014 -0.00432
F28 0.00173 -0.00103 -0.00474
Fe1 0.00522 0.00967 0.00720
Fe2 -0.00096 0.00063 0.00948
Fe3 0.00054 -0.00079 0.00772
Fe4 0.01768 -0.01152 0.01571
Fe5 0.00541 0.00249 0.00628
Fe6 0.00112 -0.00137 0.00988
Fe7 -0.00142 0.00099 0.01150
Fe8 -0.00127 0.00058 0.00910
Fe9 0.00053 -0.00124 0.00751
Fe10 -0.00187 -0.00477 0.00514
Ni1 -0.01043 -0.00002 -0.04332
Ni2 -0.00053 0.00020 0.00967
Ni3 0.00028 0.00061 0.00588
Ni4 -0.00913 -0.00913 0.00949
Ni5 0.01693 0.00690 -0.20875
Ni6 0.00115 -0.00043 0.00810
Ni7 -0.00367 0.00274 0.00463
Ni8 0.00077 -0.00020 0.00935
O1 -0.00039 -0.01337 0.03200
O2 0.00082 0.00050 -0.00388
O3 0.00961 0.00432 0.03160
O4 0.00092 0.00069 -0.00312

Ni5 moved by 0.00019 0.00154 -0.01492; energy -116546.971034
F1 -0.00183 0.00135 0.00475
F2 0.00160 -0.00131 0.00426
F3 -0.00023 0.00158 0.00494
F4 -0.00456 0.02481 -0.03411
F5 0.00086 -0.00122 0.00319
F6 -0.00137 0.00103 0.00362
F7 0.00215 -0.00203 0.00561
F8 0.03325 -0.01950 -0.04312
F9 0.00120 0.00052 0.00294
F10 0.00140 -0.00099 0.00381
F11 -0.00160 0.00087 0.00455
F12 0.00255 -0.00191 -0.00779
F13 -0.00163 0.00040 0.00324
F14 -0.00136 0.00087 0.00397
F15 -0.00159 0.00142 0.00471
F16 0.00124 -0.00101 0.00415
F17 -0.00144 -0.00025 0.00386
F18 -0.02065 -0.00283 -0.03266
F19 0.00148 -0.00082 0.00350
F20 -0.00150 0.00081 0.00366
F21 0.00063 -0.00218 0.00415
F22 0.00474 -0.00302 -0.01069
F23 -0.00006 -0.00112 0.00279
F24 0.00133 -0.00077 0.00417
F25 -0.00159 0.00083 0.00435
F26 0.01438 -0.00700 -0.01974
F27 0.00063 -0.00006 0.00350
F28 -0.00116 0.00066 0.00363
Fe1 -0.00214 -0.00927 -0.01109
Fe2 0.00105 -0.00070 -0.00817
Fe3 -0.00205 0.00081 -0.00957
Fe4 -0.01804 0.00934 -0.01891
Fe5 -0.00527 -0.00250 -0.00395
Fe6 -0.00131 0.00029 -0.00771
Fe7 0.00126 -0.00077 -0.00890
Fe8 0.00084 -0.00053 -0.00853
Fe9 -0.00005 -0.00237 -0.00902
Fe10 0.00187 0.00475 -0.00294
Ni1 0.01021 -0.00073 0.03982
Ni2 0.00029 -0.00008 -0.00522
Ni3 0.00129 0.00108 -0.00910
Ni4 0.00919 0.00828 -0.01504
Ni5 -0.01889 -0.00608 0.20618
Ni6 0.00005 0.00049 -0.00805
Ni7 0.00507 -0.00061 -0.00659
Ni8 -0.00043 0.00065 -0.00699
O1 0.00023 0.01193 -0.02898
O2 -0.00159 0.00069 0.00509
O3 -0.01045 -0.00417 -0.02963
O4 0.00201 0.00041 0.00809

Ni6 moved by 0.01500 -0.00017 0.00003; energy -116546.970943
F1 0.04950 0.02105 -0.02911
F2 -0.00237 -0.00048 0.00052
F3 0.00088 0.00059 0.00098
F4 0.00003 0.00001 0.00006
F5 -0.00063 -0.00006 -0.00136
F6 0.00069 -0.00094 -0.00242
F7 -0.00207 -0.00226 0.00238
F8 -0.00007 0.00019 -0.00060
F9 -0.00046 0.00037 -0.00116
F10 -0.00334 -0.00065 -0.00055
F11 0.01118 0.00212 0.00086
F12 0.00068 0.00007 0.00106
F13 0.00019 -0.00028 -0.00082
F14 0.00051 -0.00021 -0.00061
F15 0.01282 0.00322 0.00127
F16 0.03440 -0.01635 0.02156
F17 -0.00079 0.00002 -0.00053
F18 0.00030 0.00034 -0.00006
F19 -0.00037 0.00024 -0.00117
F20 0.00222 -0.00048 -0.00212
F21 0.02517 -0.01218 0.01292
F22 0.00024 0.00009 -0.00045
F23 -0.00046 0.00033 -0.00129
F24 0.00049 0.00285 0.00235
F25 0.03923 0.01419 -0.02087
F26 0.00006 0.00020 0.00044
F27 0.00025 -0.00018 -0.00075
F28 0.00039 -0.00041 -0.00079
Fe1 0.00176 0.00120 -0.00311
Fe2 -0.00078 -0.01234 0.00385
Fe3 0.00822 0.03659 0.00756
Fe4 0.00020 -0.00105 -0.00186
Fe5 0.00013 -0.00007 0.00180
Fe6 -0.00020 0.00013 0.00143
Fe7 -0.00015 0.00012 0.00197
Fe8 0.02358 -0.00167 -0.00408
Fe9 0.02382 -0.00287 -0.00150
Fe10 0.00006 -0.00002 0.00173
Ni1 -0.00018 -0.00039 -0.00112
Ni2 -0.00009 0.00006 0.00286
Ni3 -0.00247 -0.01197 0.00226
Ni4 -0.00082 -0.00085 -0.00227
Ni5 -0.00058 0.00016 0.00004
Ni6 -0.21876 -0.02618 0.00567
Ni7 0.00035 0.00082 0.00038
Ni8 -0.00136 0.00067 0.00161
O1 0.00033 0.00054 0.00065
O2 -0.00316 0.00231 -0.00280
O3 -0.00108 -0.00060 0.00018
O4 0.00249 0.00406 0.00501

Ni6 moved by -0.01500 0.00017 -0.00003; energy -116546.970926
F1 -0.04625 -0.01779 0.02712
F2 0.00242 -0.00012 -0.00078
F3 -0.00208 0.00069 0.00249
F4 0.00033 -0.00018 0.00070
F5 -0.00044 -0.00027 -0.00058
F6 -0.00036 0.00112 0.00100
F7 0.00248 0.00075 0.00000
F8 -0.00031 0.00034 0.00008
F9 -0.00027 0.00020 -0.00049
F10 0.00302 0.00076 -0.00059
F11 -0.01133 -0.00258 -0.00061
F12 0.00083 0.00002 0.00178
F13 -0.00003 -0.00014 -0.00006
F14 -0.00009 -0.00016 -0.00015
F15 -0.01287 -0.00217 -0.00005
F16 -0.03264 0.01457 -0.01928
F17 -0.00020 0.00121 0.00222
F18 0.00058 0.00013 0.00057
F19 0.00014 0.00001 -0.00041
F20 -0.00214 0.00011 0.00076
F21 -0.02934 0.01149 -0.01497
F22 0.00000 0.00023 0.00010
F23 -0.00024 0.00022 -0.00062
F24 -0.00077 -0.00256 -0.00264
F25 -0.04312 -0.01657 0.02369
F26 -0.00034 0.00026 0.00089
F27 0.00000 -0.00002 -0.00007
F28 0.00017 0.00004 -0.00033
Fe1 0.00127 -0.00096 -0.00084
Fe2 0.00100 0.01226 -0.00256
Fe3 -0.00974 -0.03657 -0.00942
Fe4 -0.00109 -0.00083 -0.00190
Fe5 -0.00002 0.00002 0.00045
Fe6 0.00001 -0.00122 0.00076
Fe7 -0.00001 0.00011 0.00066
Fe8 -0.02404 0.00166 0.00484
Fe9 -0.02336 -0.00067 -0.00017
Fe10 -0.00007 0.00008 0.00038
Ni1 -0.00006 -0.00037 -0.00234
Ni2 -0.00013 0.00005 0.00156
Ni3 0.00391 0.01370 -0.00548
Ni4 0.00111 0.00016 -0.00349
Ni5 -0.00053 0.00006 -0.00111
Ni6 0.21984 0.02612 -0.00580
Ni7 0.00112 0.00129 -0.00237
Ni8 0.00174 -0.00022 0.00078
O1 -0.00015 -0.00001 0.00130
O2 0.00240 -0.00117 0.00393
O3 -0.00083 -0.00007 0.00109
O4 0.00047 -0.00297 -0.00003

Ni6 moved by -0.00639 0.01357 0.00006; energy -116546.971030
F1 -0.00218 0.01196 -0.00130
F2 0.00091 -0.00261 -0.00078
F3 -0.00090 0.00004 0.00286
F4 0.00031 -0.00017 0.00073
F5 -0.00039 -0.00021 -0.00057
F6 -0.00111 0.00206 0.00070
F7 0.00098 -0.00273 0.00011
F8 -0.00031 0.00034 0.00011
F9 -0.00023 0.00019 -0.00047
F10 0.00054 -0.00312 -0.00058
F11 -0.00263 0.04372 0.02400
F12 0.00078 -0.00001 0.00180
F13 -0.00004 -0.00013 -0.00008
F14 -0.00005 -0.00017 -0.00010
F15 -0.00353 0.03925 0.02145
F16 -0.02666 0.02364 -0.01942
F17 -0.00104 0.00181 0.00167
F18 0.00058 0.00014 0.00062
F19 0.00009 -0.00007 -0.00039
F20 -0.00103 -0.00030 0.00105
F21 -0.02253 0.02217 -0.01552
F22 0.00000 0.00024 0.00017
F23 -0.00021 0.00018 -0.00060
F24 0.00203 0.00176 -0.00245
F25 -0.00261 0.01091 -0.00089
F26 -0.00029 0.00030 0.00092
F27 -0.00001 -0.00001 -0.00004
F28 0.00012 0.00008 -0.00031
Fe1 0.00176 -0.00106 -0.00211
Fe2 -0.01144 0.02110 0.00529
Fe3 0.02863 0.02383 -0.00870
Fe4 -0.00087 -0.00040 -0.00188
Fe5 -0.00003 0.00002 0.00040
Fe6 0.00053 -0.00034 0.00070
Fe7 -0.00003 0.00012 0.00059
Fe8 -0.01095 -0.00605 -0.00324
Fe9 -0.01106 -0.00759 -0.00595
Fe10 -0.00008 0.00009 0.00032
Ni1 -0.00008 -0.00043 -0.00240
Ni2 -0.00011 0.00004 0.00154
Ni3 -0.00936 0.02073 0.00098
Ni4 0.00067 0.00033 -0.00212
Ni5 -0.00049 0.00010 -0.00116
Ni6 0.06828 -0.19556 0.00063
Ni7 0.00063 0.00082 -0.00232
Ni8 0.00120 -0.00095 0.00069
O1 -0.00005 0.00001 0.00147
O2 0.00075 -0.00422 0.00334
O3 -0.00083 -0.00011 0.00098
O4 0.00237 0.00030 0.00026

Ni6 moved by 0.00639 -0.01357 -0.00006; energy -116546.971038
F1 0.00138 -0.01135 0.00253
F2 -0.00082 0.00208 0.00052
F3 -0.00031 0.00125 0.00062
F4 0.00004 0.00002 0.00004
F5 -0.00067 -0.00011 -0.00137
F6 0.00152 -0.00187 -0.00215
F7 -0.00062 0.00113 0.00227
F8 -0.00005 0.00019 -0.00062
F9 -0.00049 0.00037 -0.00119
F10 -0.00086 0.00322 -0.00055
F11 0.00288 -0.03981 -0.02082
F12 0.00073 0.00010 0.00104
F13 0.00020 -0.00028 -0.00082
F14 0.00046 -0.00019 -0.00065
F15 0.00302 -0.04230 -0.02305
F16 0.02869 -0.02505 0.02169
F17 0.00006 -0.00057 0.00003
F18 0.00028 0.00034 -0.00009
F19 -0.00032 0.00033 -0.00119
F20 0.00111 -0.00006 -0.00239
F21 0.01813 -0.02303 0.01338
F22 0.00024 0.00008 -0.00050
F23 -0.00047 0.00035 -0.00132
F24 -0.00225 -0.00137 0.00220
F25 0.00270 -0.01100 0.00078
F26 0.00000 0.00016 0.00041
F27 0.00026 -0.00018 -0.00079
F28 0.00045 -0.00044 -0.00081
Fe1 0.00126 0.00130 -0.00185
Fe2 0.01159 -0.02112 -0.00381
Fe3 -0.03015 -0.02382 0.00687
Fe4 -0.00002 -0.00147 -0.00187
Fe5 0.00013 -0.00008 0.00185
Fe6 -0.00072 -0.00073 0.00147
Fe7 -0.00013 0.00011 0.00204
Fe8 0.01059 0.00600 0.00381
Fe9 0.01148 0.00406 0.00446
Fe10 0.00007 -0.00003 0.00178
Ni1 -0.00015 -0.00033 -0.00108
Ni2 -0.00011 0.00007 0.00288
Ni3 0.01084 -0.01910 -0.00437
Ni4 -0.00037 -0.00102 -0.00365
Ni5 -0.00062 0.00011 0.00008
Ni6 -0.06715 0.19533 -0.00114
Ni7 0.00085 0.00128 0.00033
Ni8 -0.00085 0.00139 0.00169
O1 0.00022 0.00052 0.00048
O2 -0.00151 0.00538 -0.00219
O3 -0.00108 -0.00057 0.00028
O4 0.00056 0.00078 0.00473

Ni6 moved by -0.00019 -0.00154 0.01492; energy -116546.971039
F1 -0.03249 -0.01295 0.04182
F2 0.00454 -0.00286 0.01080
F3 -0.00008 0.00127 -0.00169
F4 -0.00162 0.00112 -0.00399
F5 -0.00213 0.00083 -0.00536
F6 0.00109 -0.00187 -0.00519
F7 0.00460 -0.00325 0.01257
F8 0.00143 -0.00071 -0.00476
F9 -0.00197 0.00133 -0.00537
F10 -0.00201 0.00166 -0.00443
F11 -0.00471 0.02300 0.03455
F12 0.00134 -0.00032 -0.00179
F13 0.00161 -0.00116 -0.00496
F14 0.00179 -0.00134 -0.00481
F15 -0.00428 0.02106 0.03434
F16 0.02833 -0.01996 0.03996
F17 -0.00077 -0.00005 -0.00259
F18 -0.00138 0.00143 -0.00413
F19 -0.00170 0.00125 -0.00528
F20 0.00201 -0.00010 -0.00515
F21 0.01805 -0.01699 0.03081
F22 0.00172 -0.00084 -0.00462
F23 -0.00196 0.00132 -0.00549
F24 0.00011 -0.00034 -0.00351
F25 -0.03032 -0.01026 0.03804
F26 0.00054 -0.00014 -0.00256
F27 0.00180 -0.00116 -0.00502
F28 0.00193 -0.00104 -0.00486
Fe1 -0.00003 0.00080 0.00355
Fe2 -0.00304 -0.00516 0.00492
Fe3 0.00179 -0.00897 -0.04395
Fe4 -0.00062 -0.00089 0.00351
Fe5 0.00106 -0.00070 0.01023
Fe6 0.00071 -0.00121 0.00947
Fe7 -0.00136 0.00090 0.01047
Fe8 0.00136 0.00604 0.00574
Fe9 0.00346 0.00361 0.00464
Fe10 0.00097 -0.00070 0.01017
Ni1 -0.00041 -0.00026 0.00627
Ni2 -0.00077 0.00039 0.01082
Ni3 -0.00235 -0.00561 0.00193
Ni4 -0.00015 -0.00020 0.00224
Ni5 -0.00087 0.00025 0.00759
Ni6 0.01200 0.02865 -0.20293
Ni7 0.00103 0.00076 0.00473
Ni8 0.00060 -0.00001 0.01097
O1 -0.00048 0.00066 -0.00485
O2 -0.00100 0.00239 -0.00549
O3 -0.00111 -0.00001 -0.00546
O4 0.00374 0.00037 -0.00188

Ni6 moved by 0.00019 0.00154 -0.01492; energy -116546.971041
F1 0.03416 0.01488 -0.04165
F2 -0.00448 0.00230 -0.01098
F3 -0.00112 -0.00001 0.00517
F4 0.00196 -0.00127 0.00475
F5 0.00106 -0.00115 0.00341
F6 -0.00071 0.00204 0.00375
F7 -0.00421 0.00169 -0.01029
F8 -0.00179 0.00124 0.00425
F9 0.00126 -0.00077 0.00371
F10 0.00170 -0.00156 0.00333
F11 0.00462 -0.02204 -0.03386
F12 0.00017 0.00042 0.00463
F13 -0.00145 0.00074 0.00404
F14 -0.00138 0.00099 0.00405
F15 0.00413 -0.02137 -0.03362
F16 -0.02613 0.01822 -0.03839
F17 -0.00019 0.00129 0.00430
F18 0.00223 -0.00093 0.00465
F19 0.00147 -0.00099 0.00370
F20 -0.00192 -0.00026 0.00381
F21 -0.02228 0.01615 -0.03218
F22 -0.00146 0.00116 0.00431
F23 0.00128 -0.00081 0.00357
F24 -0.00032 0.00067 0.00330
F25 0.02829 0.00916 -0.03729
F26 -0.00083 0.00060 0.00388
F27 -0.00155 0.00096 0.00418
F28 -0.00136 0.00067 0.00374
Fe1 0.00306 -0.00056 -0.00750
Fe2 0.00322 0.00508 -0.00370
Fe3 -0.00331 0.00898 0.04211
Fe4 -0.00027 -0.00098 -0.00726
Fe5 -0.00096 0.00064 -0.00797
Fe6 -0.00092 0.00014 -0.00731
Fe7 0.00119 -0.00068 -0.00783
Fe8 -0.00179 -0.00604 -0.00523
Fe9 -0.00300 -0.00718 -0.00608
Fe10 -0.00098 0.00075 -0.00806
Ni1 0.00019 -0.00051 -0.00974
Ni2 0.00055 -0.00028 -0.00638
Ni3 0.00382 0.00731 -0.00508
Ni4 0.00046 -0.00050 -0.00800
Ni5 -0.00023 -0.00004 -0.00866
Ni6 -0.01162 -0.02861 0.20271
Ni7 0.00043 0.00134 -0.00672
Ni8 -0.00025 0.00046 -0.00856
O1 0.00065 -0.00013 0.00679
O2 0.00023 -0.00125 0.00661
O3 -0.00079 -0.00068 0.00672
O4 -0.00084 0.00073 0.00685

Ni7 moved by 0.01500 -0.00017 0.00003; energy -116546.970968
F1 -0.00104 0.00042 0.00051
F2 -0.00004 -0.00030 -0.00014
F3 0.02103 0.00485 0.01865
F4 -0.00274 0.00004 -0.00064
F5 -0.00056 -0.00015 -0.00102
F6 0.00022 0.00008 -0.00078
F7 0.00009 -0.00109 -0.00006
F8 -0.00040 -0.00049 -0.00111
F9 -0.00047 0.00032 -0.00087
F10 -0.00019 0.00007 -0.00065
F11 0.00004 -0.00004 0.00013
F12 -0.00067 0.00126 0.00174
F13 0.00019 -0.00018 -0.00045
F14 0.00023 -0.00019 -0.00043
F15 0.00015 0.00120 0.00138
F16 -0.00013 -0.00004 -0.00020
F17 0.00931 0.00261 -0.00107
F18 0.00047 0.00125 0.00134
F19 -0.00014 0.00014 -0.00084
F20 0.00007 -0.00020 -0.00073
F21 0.00135 -0.00064 0.00096
F22 0.00186 -0.00001 -0.00048
F23 -0.00035 0.00033 -0.00101
F24 -0.00013 0.00018 -0.00017
F25 -0.00013 -0.00019 -0.00001
F26 0.02839 -0.01712 -0.02102
F27 0.00012 -0.00018 -0.00044
F28 0.00030 -0.00020 -0.00062
Fe1 0.06689 -0.00157 -0.00672
Fe2 0.00000 -0.00003 0.00077
Fe3 0.00010 0.00006 -0.00055
Fe4 0.00843 0.02724 -0.00686
Fe5 0.00037 0.00026 0.00070
Fe6 -0.00008 -0.00055 0.00121
Fe7 -0.00007 0.00012 0.00142
Fe8 -0.00021 0.00005 0.00043
Fe9 0.00351 0.00484 -0.00836
Fe10 -0.00070 0.00001 0.00092
Ni1 0.00256 -0.01015 0.01500
Ni2 -0.00011 0.00004 0.00230
Ni3 -0.01210 0.00277 0.00271
Ni4 0.00248 -0.03143 0.00269
Ni5 0.01738 0.00100 -0.00456
Ni6 0.00021 -0.00028 0.00029
Ni7 -0.21490 0.02604 0.01276
Ni8 0.00018 0.00022 0.00130
O1 0.00914 -0.00055 0.00124
O2 0.03700 -0.01624 -0.02702
O3 0.02507 0.00762 0.01648
O4 -0.00197 -0.00116 0.00188

Ni7 moved by -0.01500 0.00017 -0.00003; energy -116546.970947
F1 0.00047 0.00037 0.00052
F2 0.00009 -0.00027 -0.00005
F3 -0.02033 -0.00249 -0.01343
F4 0.00308 -0.00015 0.00138
F5 -0.00052 -0.00018 -0.00092
F6 0.00020 0.00011 -0.00066
F7 0.00029 -0.00048 0.00238
F8 0.00005 0.00101 0.00058
F9 -0.00023 0.00025 -0.00078
F10 -0.00014 0.00004 -0.00054
F11 -0.00013 -0.00018 0.00027
F12 0.00214 -0.00122 0.00111
F13 -0.00002 -0.00024 -0.00048
F14 0.00019 -0.00016 -0.00032
F15 -0.00030 -0.00033 -0.00032
F16 -0.00025 -0.00008 -0.00011
F17 -0.01026 -0.00135 0.00267
F18 0.00037 -0.00077 -0.00082
F19 -0.00009 0.00011 -0.00073
F20 0.00003 -0.00019 -0.00061
F21 -0.00353 -0.00154 -0.00091
F22 -0.00163 0.00033 0.00018
F23 -0.00034 0.00020 -0.00091
F24 -0.00009 0.00016 -0.00002
F25 0.00005 -0.00007 0.00006
F26 -0.02588 0.01523 0.02035
F27 0.00013 -0.00002 -0.00037
F28 0.00026 -0.00017 -0.00050
Fe1 -0.06424 0.00178 0.00299
Fe2 0.00009 -0.00003 0.00054
Fe3 -0.00160 -0.00004 -0.00130
Fe4 -0.00927 -0.02910 0.00313
Fe5 -0.00026 -0.00030 0.00156
Fe6 -0.00011 -0.00053 0.00098
Fe7 -0.00010 0.00011 0.00121
Fe8 -0.00022 0.00001 0.00016
Fe9 -0.00297 -0.00846 0.00688
Fe10 0.00069 0.00004 0.00118
Ni1 -0.00272 0.00938 -0.01865
Ni2 -0.00011 0.00007 0.00213
Ni3 0.01367 -0.00111 -0.00595
Ni4 -0.00219 0.03070 -0.00835
Ni5 -0.01856 -0.00083 0.00361
Ni6 0.00099 0.00034 -0.00025
Ni7 0.21627 -0.02204 -0.01467
Ni8 0.00016 0.00023 0.00107
O1 -0.00887 0.00087 0.00075
O2 -0.03912 0.01875 0.03046
O3 -0.03000 -0.01003 -0.01749
O4 0.00491 0.00233 0.00302

Ni7 moved by -0.00639 0.01357 0.00006; energy -116546.970884
F1 0.00021 0.00077 0.00012
F2 0.00003 -0.00031 -0.00008
F3 -0.00375 0.01018 0.00353
F4 0.00122 0.00035 -0.00053
F5 -0.00052 -0.00017 -0.00094
F6 0.00019 0.00010 -0.00067
F7 -0.00070 -0.00209 0.00220
F8 -0.00077 -0.00024 0.00059
F9 -0.00031 0.00030 -0.00079
F10 -0.00016 0.00005 -0.00054
F11 -0.00007 -0.00020 0.00025
F12 0.00171 -0.00263 0.00110
F13 0.00005 -0.00013 -0.00048
F14 0.00019 -0.00017 -0.00034
F15 0.00047 -0.00075 0.00026
F16 -0.00021 -0.00003 -0.00010
F17 -0.00762 0.02247 -0.01392
F18 0.00159 -0.00239 0.00094
F19 -0.00010 0.00012 -0.00075
F20 0.00004 -0.00019 -0.00063
F21 -0.00256 0.00042 -0.00057
F22 -0.00078 0.00176 0.00021
F23 -0.00027 0.00018 -0.00093
F24 -0.00010 0.00016 -0.00006
F25 0.00001 -0.00005 0.00006
F26 -0.02299 0.01978 0.02030
F27 0.00006 -0.00012 -0.00040
F28 0.00027 -0.00018 -0.00052
Fe1 -0.02623 -0.01221 -0.00897
Fe2 0.00007 -0.00002 0.00056
Fe3 -0.00122 0.00058 -0.00124
Fe4 0.02200 0.01910 0.00311
Fe5 0.00032 -0.00066 0.00122
Fe6 -0.00010 -0.00053 0.00101
Fe7 -0.00010 0.00013 0.00125
Fe8 -0.00020 -0.00001 0.00021
Fe9 0.00646 -0.01140 -0.00436
Fe10 0.00018 0.00039 0.00160
Ni1 -0.00984 -0.00126 -0.01852
Ni2 -0.00012 0.00006 0.00216
Ni3 0.00597 0.00621 0.00641
Ni4 -0.02892 0.06080 0.00066
Ni5 -0.00913 0.01538 0.00440
Ni6 0.00056 -0.00017 -0.00037
Ni7 0.11137 -0.19752 -0.01370
Ni8 0.00017 0.00023 0.00111
O1 -0.00193 0.03658 -0.02056
O2 -0.02994 0.03207 0.03272
O3 -0.00611 0.00869 0.00126
O4 0.00162 -0.00336 0.00275

Ni7 moved by 0.00639 -0.01357 -0.00006; energy -116546.970863
F1 -0.00079 0.00001 0.00089
F2 0.00000 -0.00024 -0.00013
F3 0.00256 -0.00891 -0.00013
F4 -0.00087 -0.00046 0.00129
F5 -0.00055 -0.00016 -0.00101
F6 0.00022 0.00008 -0.00075
F7 0.00112 0.00053 0.00009
F8 0.00044 0.00075 -0.00109
F9 -0.00040 0.00025 -0.00087
F10 -0.00018 0.00007 -0.00062
F11 -0.00003 -0.00004 0.00015
F12 -0.00016 0.00280 0.00176
F13 0.00011 -0.00028 -0.00044
F14 0.00022 -0.00019 -0.00042
F15 -0.00062 0.00163 0.00080
F16 -0.00017 -0.00009 -0.00019
F17 0.00647 -0.02367 0.01740
F18 -0.00078 0.00285 -0.00043
F19 -0.00013 0.00014 -0.00083
F20 0.00007 -0.00020 -0.00071
F21 0.00038 -0.00264 0.00060
F22 0.00102 -0.00144 -0.00051
F23 -0.00041 0.00035 -0.00099
F24 -0.00013 0.00018 -0.00014
F25 -0.00008 -0.00020 -0.00001
F26 0.02611 -0.02138 -0.02110
F27 0.00018 -0.00007 -0.00043
F28 0.00030 -0.00019 -0.00060
Fe1 0.02928 0.01247 0.00509
Fe2 0.00002 -0.00004 0.00075
Fe3 -0.00029 -0.00057 -0.00060
Fe4 -0.02289 -0.02102 -0.00683
Fe5 -0.00021 0.00061 0.00103
Fe6 -0.00008 -0.00055 0.00117
Fe7 -0.00007 0.00010 0.00139
Fe8 -0.00023 0.00006 0.00037
Fe9 -0.00595 0.00786 0.00285
Fe10 -0.00020 -0.00034 0.00050
Ni1 0.00965 0.00043 0.01486
Ni2 -0.00010 0.00005 0.00227
Ni3 -0.00438 -0.00459 -0.00958
Ni4 0.02908 -0.06109 -0.00621
Ni5 0.00802 -0.01511 -0.00537
Ni6 0.00064 0.00023 0.00042
Ni7 -0.11177 0.19915 0.01170
Ni8 0.00018 0.00022 0.00126
O1 0.00266 -0.03243 0.01993
O2 0.02718 -0.02993 -0.02881
O3 0.00438 -0.00935 0.00009
O4 0.00119 0.00441 0.00214

Ni7 moved by -0.00019 -0.00154 0.01492; energy -116546.971157
F1 0.00025 0.00048 -0.00169
F2 -0.00087 0.00031 -0.00289
F3 0.00746 0.00424 0.03031
F4 -0.00002 0.00066 -0.00136
F5 -0.00149 0.00044 -0.00362
F6 0.00120 -0.00051 -0.00348
F7 0.00023 -0.00169 -0.00008
F8 0.00068 -0.00011 -0.00167
F9 -0.00133 0.00104 -0.00366
F10 -0.00116 0.00073 -0.00339
F11 0.00076 -0.00093 -0.00259
F12 -0.00134 0.00107 0.01229
F13 0.00099 -0.00078 -0.00302
F14 0.00121 -0.00085 -0.00312
F15 0.00021 -0.00025 -0.00187
F16 -0.00116 0.00058 -0.00283
F17 0.00078 -0.01623 0.03318
F18 -0.00058 0.00051 -0.00186
F19 -0.00110 0.00081 -0.00352
F20 0.00103 -0.00082 -0.00344
F21 -0.00231 -0.00160 -0.00422
F22 0.00064 -0.00035 -0.00442
F23 -0.00145 0.00087 -0.00380
F24 -0.00104 0.00077 -0.00285
F25 0.00105 -0.00051 -0.00277
F26 -0.01993 0.01235 0.03059
F27 0.00127 -0.00080 -0.00325
F28 0.00125 -0.00075 -0.00323
Fe1 0.00355 -0.00913 -0.03491
Fe2 -0.00057 0.00044 0.00631
Fe3 -0.00046 -0.00030 0.00426
Fe4 -0.00682 -0.00176 -0.03023
Fe5 -0.00051 -0.00113 0.00682
Fe6 0.00068 -0.00108 0.00670
Fe7 -0.00088 0.00060 0.00686
Fe8 -0.00094 0.00035 0.00595
Fe9 -0.01402 -0.00848 0.01064
Fe10 0.00083 0.00086 0.00670
Ni1 0.01900 -0.01130 0.01667
Ni2 -0.00045 0.00022 0.00746
Ni3 0.00129 0.01433 0.00939
Ni4 0.00910 0.00076 -0.03319
Ni5 -0.00435 -0.00010 0.00497
Ni6 0.00198 -0.00079 0.00571
Ni7 0.01614 0.01463 -0.18786
Ni8 0.00057 -0.00004 0.00640
O1 -0.00164 -0.02486 0.03825
O2 -0.02250 0.01909 0.05271
O3 0.01254 0.00802 0.03565
O4 0.00227 0.00101 0.01701

Ni7 moved by 0.00019 0.00154 -0.01492; energy -116546.971203
F1 -0.00083 0.00031 0.00272
F2 0.00091 -0.00088 0.00269
F3 -0.00752 -0.00236 -0.02608
F4 0.00038 -0.00077 0.00209
F5 0.00042 -0.00078 0.00169
F6 -0.00079 0.00069 0.00205
F7 0.00019 0.00011 0.00243
F8 -0.00102 0.00063 0.00110
F9 0.00062 -0.00047 0.00201
F10 0.00084 -0.00061 0.00222
F11 -0.00086 0.00069 0.00299
F12 0.00286 -0.00099 -0.00949
F13 -0.00083 0.00036 0.00209
F14 -0.00080 0.00049 0.00236
F15 -0.00036 0.00113 0.00294
F16 0.00077 -0.00070 0.00254
F17 -0.00186 0.01539 -0.03029
F18 0.00139 -0.00004 0.00235
F19 0.00088 -0.00056 0.00195
F20 -0.00093 0.00044 0.00210
F21 0.00012 -0.00062 0.00421
F22 -0.00040 0.00069 0.00414
F23 0.00076 -0.00035 0.00189
F24 0.00082 -0.00042 0.00264
F25 -0.00112 0.00026 0.00282
F26 0.02038 -0.01241 -0.02929
F27 -0.00102 0.00061 0.00244
F28 -0.00068 0.00038 0.00211
Fe1 -0.00043 0.00941 0.03093
Fe2 0.00067 -0.00051 -0.00500
Fe3 -0.00106 0.00031 -0.00613
Fe4 0.00595 -0.00015 0.02653
Fe5 0.00065 0.00109 -0.00458
Fe6 -0.00086 0.00001 -0.00452
Fe7 0.00071 -0.00038 -0.00423
Fe8 0.00051 -0.00030 -0.00537
Fe9 0.01423 0.00478 -0.01200
Fe10 -0.00085 -0.00085 -0.00460
Ni1 -0.01968 0.01082 -0.02056
Ni2 0.00023 -0.00011 -0.00304
Ni3 0.00024 -0.01240 -0.01248
Ni4 -0.00877 -0.00161 0.02739
Ni5 0.00324 0.00031 -0.00588
Ni6 -0.00076 0.00083 -0.00566
Ni7 -0.01272 -0.01439 0.18318
Ni8 -0.00022 0.00049 -0.00403
O1 0.00205 0.02794 -0.03735
O2 0.01946 -0.01620 -0.04930
O3 -0.01559 -0.00937 -0.03473
O4 0.00069 0.00010 -0.01199

Ni8 moved by 0.01500 -0.00017 0.00003; energy -116546.970992
F1 -0.00017 0.00016 0.00024
F2 -0.00312 -0.00089 -0.00013
F3 -0.00058 0.00062 0.00150
F4 0.00004 0.00004 -0.00003
F5 0.03052 -0.01284 0.01785
F6 0.04211 0.01642 -0.02461
F7 -0.00010 -0.00068 0.00077
F8 0.00009 0.00024 -0.00055
F9 -0.00001 0.00227 0.00094
F10 -0.00275 -0.00022 -0.00005
F11 0.00230 -0.00045 -0.00120
F12 0.00080 0.00002 0.00116
F13 -0.00039 -0.00114 -0.00206
F14 0.01108 0.00160 0.00059
F15 0.00024 0.00039 0.00027
F16 0.00039 0.00262 0.00234
F17 -0.00045 0.00059 0.00061
F18 0.00017 0.00035 -0.00013
F19 -0.00336 -0.00031 -0.00059
F20 0.01129 0.00142 -0.00010
F21 -0.00123 -0.00098 -0.00039
F22 0.00024 -0.00009 -0.00046
F23 -0.00399 -0.00021 -0.00131
F24 0.03276 -0.01449 0.01985
F25 0.00052 -0.00117 -0.00178
F26 -0.00009 0.00020 0.00040
F27 0.00244 -0.00023 -0.00172
F28 0.03961 0.01375 -0.02171
Fe1 0.00146 0.00015 -0.00156
Fe2 -0.00085 -0.01242 0.00398
Fe3 -0.00083 0.00072 -0.00055
Fe4 -0.00048 -0.00094 -0.00143
Fe5 -0.00141 0.00029 0.00159
Fe6 0.00891 0.03616 0.00984
Fe7 -0.00122 -0.01268 0.00430
Fe8 0.02383 -0.00162 -0.00413
Fe9 0.00032 -0.00184 -0.00005
Fe10 0.00007 0.00056 0.00145
Ni1 -0.00007 -0.00039 -0.00111
Ni2 0.02339 -0.00110 -0.00039
Ni3 0.00080 0.00082 -0.00101
Ni4 0.00015 -0.00035 -0.00249
Ni5 -0.00056 0.00008 0.00010
Ni6 -0.00096 0.00044 0.00049
Ni7 0.00075 0.00104 -0.00058
Ni8 -0.21175 -0.01707 -0.00097
O1 0.00004 0.00030 0.00052
O2 -0.00042 0.00061 0.00013
O3 -0.00098 -0.00031 0.00014
O4 0.00147 0.00058 0.00204

Ni8 moved by -0.01500 0.00017 -0.00003; energy -116546.970986
F1 -0.00041 0.00062 0.00078
F2 0.00315 0.00033 -0.00010
F3 -0.00064 0.00067 0.00197
F4 0.00031 -0.00020 0.00078
F5 -0.02933 0.01101 -0.01744
F6 -0.03804 -0.01413 0.02042
F7 0.00050 -0.00090 0.00156
F8 -0.00046 0.00029 0.00004
F9 -0.00073 -0.00171 -0.00260
F10 0.00242 0.00037 -0.00107
F11 -0.00238 0.00021 0.00161
F12 0.00072 0.00007 0.00167
F13 0.00057 0.00073 0.00116
F14 -0.01072 -0.00217 -0.00149
F15 -0.00038 0.00048 0.00079
F16 -0.00073 -0.00269 -0.00256
F17 -0.00053 0.00064 0.00107
F18 0.00071 0.00012 0.00065
F19 0.00312 0.00050 -0.00102
F20 -0.01115 -0.00159 -0.00109
F21 -0.00096 -0.00123 0.00042
F22 0.00000 0.00040 0.00012
F23 0.00331 0.00077 -0.00058
F24 -0.03518 0.01651 -0.02268
F25 -0.00052 0.00091 0.00182
F26 -0.00019 0.00026 0.00092
F27 -0.00220 0.00004 0.00088
F28 -0.04274 -0.01623 0.02327
Fe1 0.00156 0.00009 -0.00239
Fe2 0.00082 0.01236 -0.00264
Fe3 -0.00068 -0.00068 -0.00130
Fe4 -0.00041 -0.00094 -0.00232
Fe5 0.00152 -0.00033 0.00067
Fe6 -0.00910 -0.03724 -0.00767
Fe7 0.00119 0.01288 -0.00169
Fe8 -0.02424 0.00176 0.00455
Fe9 0.00014 -0.00180 -0.00145
Fe10 -0.00009 -0.00051 0.00066
Ni1 -0.00016 -0.00037 -0.00234
Ni2 -0.02364 0.00109 0.00496
Ni3 0.00078 0.00089 -0.00221
Ni4 0.00013 -0.00033 -0.00328
Ni5 -0.00054 0.00013 -0.00116
Ni6 0.00214 -0.00039 -0.00046
Ni7 0.00074 0.00105 -0.00140
Ni8 0.21201 0.01739 0.00368
O1 0.00015 0.00023 0.00143
O2 -0.00035 0.00057 0.00102
O3 -0.00093 -0.00037 0.00112
O4 0.00147 0.00053 0.00295

Ni8 moved by -0.00639 0.01357 0.00006; energy -116546.970961
F1 -0.00045 0.00066 0.00077
F2 0.00069 -0.00345 -0.00015
F3 -0.00064 0.00067 0.00197
F4 0.00038 -0.00014 0.00077
F5 -0.02265 0.02169 -0.01706
F6 -0.00243 0.01126 -0.00145
F7 0.00043 -0.00098 0.00156
F8 -0.00043 0.00028 0.00004
F9 0.00171 0.00194 -0.00249
F10 0.00070 -0.00221 -0.00114
F11 -0.00112 -0.00025 0.00187
F12 0.00071 0.00007 0.00166
F13 -0.00099 0.00174 0.00080
F14 -0.00256 0.04636 0.02368
F15 -0.00033 0.00045 0.00078
F16 0.00194 0.00152 -0.00249
F17 -0.00053 0.00064 0.00107
F18 0.00067 0.00002 0.00064
F19 0.00133 -0.00152 -0.00145
F20 -0.00405 0.04076 0.01963
F21 -0.00093 -0.00116 0.00041
F22 -0.00003 0.00041 0.00004
F23 0.00068 -0.00302 -0.00054
F24 -0.02931 0.02509 -0.02235
F25 -0.00127 0.00176 0.00150
F26 -0.00019 0.00026 0.00091
F27 -0.00067 -0.00089 0.00108
F28 -0.00264 0.01252 -0.00110
Fe1 0.00157 0.00009 -0.00238
Fe2 -0.01146 0.02079 0.00524
Fe3 -0.00015 0.00017 -0.00127
Fe4 -0.00041 -0.00095 -0.00230
Fe5 0.00095 -0.00114 0.00072
Fe6 0.02930 0.02277 -0.00711
Fe7 -0.01176 0.02176 0.00628
Fe8 -0.01110 -0.00585 -0.00300
Fe9 0.00016 -0.00182 -0.00140
Fe10 0.00043 0.00027 0.00074
Ni1 -0.00015 -0.00038 -0.00230
Ni2 -0.01118 -0.00779 -0.00216
Ni3 0.00076 0.00090 -0.00221
Ni4 0.00014 -0.00033 -0.00326
Ni5 -0.00057 0.00015 -0.00115
Ni6 0.00164 -0.00112 -0.00045
Ni7 0.00073 0.00105 -0.00139
Ni8 0.07274 -0.20396 0.00201
O1 0.00013 0.00024 0.00141
O2 -0.00034 0.00057 0.00100
O3 -0.00094 -0.00037 0.00110
O4 0.00149 0.00053 0.00293

Ni8 moved by 0.00639 -0.01357 -0.00006; energy -116546.970958
F1 -0.00013 0.00013 0.00026
F2 -0.00065 0.00291 -0.00009
F3 -0.00058 0.00062 0.00151
F4 -0.00001 -0.00003 -0.00002
F5 0.02379 -0.02311 0.01730
F6 0.00264 -0.01122 0.00018
F7 -0.00003 -0.00060 0.00078
F8 0.00005 0.00025 -0.00056
F9 -0.00245 -0.00135 0.00083
F10 -0.00107 0.00231 0.00002
F11 0.00105 -0.00004 -0.00148
F12 0.00080 0.00002 0.00117
F13 0.00115 -0.00214 -0.00167
F14 0.00333 -0.04239 -0.02163
F15 0.00018 0.00042 0.00028
F16 -0.00233 -0.00169 0.00227
F17 -0.00046 0.00060 0.00062
F18 0.00021 0.00043 -0.00012
F19 -0.00151 0.00180 -0.00016
F20 0.00387 -0.04555 -0.02376
F21 -0.00126 -0.00105 -0.00038
F22 0.00026 -0.00009 -0.00042
F23 -0.00139 0.00357 -0.00135
F24 0.02667 -0.02349 0.01955
F25 0.00122 -0.00202 -0.00145
F26 -0.00009 0.00020 0.00041
F27 0.00092 0.00070 -0.00192
F28 0.00336 -0.01272 -0.00019
Fe1 0.00146 0.00015 -0.00158
Fe2 0.01150 -0.02091 -0.00410
Fe3 -0.00137 -0.00016 -0.00058
Fe4 -0.00048 -0.00093 -0.00145
Fe5 -0.00084 0.00109 0.00154
Fe6 -0.02948 -0.02385 0.00930
Fe7 0.01165 -0.02147 -0.00347
Fe8 0.01061 0.00602 0.00362
Fe9 0.00030 -0.00182 -0.00011
Fe10 -0.00044 -0.00021 0.00137
Ni1 -0.00009 -0.00038 -0.00115
Ni2 0.01104 0.00777 0.00656
Ni3 0.00082 0.00081 -0.00101
Ni4 0.00015 -0.00035 -0.00251
Ni5 -0.00054 0.00007 0.00008
Ni6 -0.00045 0.00120 0.00048
Ni7 0.00075 0.00104 -0.00060
Ni8 -0.07224 0.20433 0.00070
O1 0.00004 0.00029 0.00054
O2 -0.00042 0.00061 0.00015
O3 -0.00098 -0.00031 0.00016
O4 0.00146 0.00058 0.00206

Ni8 moved by -0.00019 -0.00154 0.01492; energy -116546.971083
F1 0.00145 -0.00052 -0.00389
F2 -0.00178 0.00147 -0.00404
F3 -0.00023 0.00036 -0.00131
F4 -0.00159 0.00109 -0.00411
F5 0.02463 -0.01691 0.03460
F6 -0.02791 -0.00957 0.03681
F7 -0.00181 0.00042 -0.00345
F8 0.00136 -0.00083 -0.00483
F9 -0.00041 -0.00032 -0.00477
F10 0.00415 -0.00256 0.01019
F11 0.00192 0.00002 -0.00433
F12 0.00134 -0.00028 -0.00180
F13 0.00031 -0.00203 -0.00482
F14 -0.00395 0.02246 0.03267
F15 0.00149 -0.00072 -0.00384
F16 -0.00007 -0.00063 -0.00355
F17 -0.00003 0.00037 -0.00211
F18 -0.00136 0.00142 -0.00420
F19 0.00398 -0.00308 0.00999
F20 -0.00497 0.02114 0.03232
F21 -0.00304 0.00010 -0.00447
F22 0.00183 -0.00073 -0.00471
F23 -0.00222 0.00191 -0.00490
F24 0.02668 -0.01811 0.03894
F25 0.00095 -0.00208 -0.00453
F26 0.00047 -0.00014 -0.00264
F27 0.00194 0.00038 -0.00472
F28 -0.02891 -0.01025 0.03704
Fe1 0.00075 0.00051 0.00343
Fe2 -0.00267 -0.00563 0.00476
Fe3 0.00012 -0.00060 0.00742
Fe4 -0.00087 -0.00082 0.00382
Fe5 0.00099 -0.00051 0.01186
Fe6 0.00294 -0.00927 -0.04114
Fe7 -0.00329 -0.00524 0.00476
Fe8 0.00105 0.00631 0.00605
Fe9 0.00040 -0.00177 0.00800
Fe10 0.00060 -0.00057 0.00942
Ni1 -0.00042 -0.00028 0.00636
Ni2 0.00237 0.00693 0.00726
Ni3 0.00061 0.00100 0.00635
Ni4 0.00023 -0.00046 0.00216
Ni5 -0.00085 0.00026 0.00769
Ni6 0.00097 -0.00027 0.00977
Ni7 0.00084 0.00099 0.00424
Ni8 0.00302 0.02504 -0.19871
O1 -0.00049 0.00060 -0.00490
O2 -0.00077 0.00071 -0.00507
O3 -0.00110 -0.00002 -0.00563
O4 0.00141 0.00077 -0.00342

Ni8 moved by 0.00019 0.00154 -0.01492; energy -116546.971046
F1 -0.00202 0.00131 0.00491
F2 0.00182 -0.00202 0.00377
F3 -0.00097 0.00092 0.00477
F4 0.00195 -0.00126 0.00487
F5 -0.02337 0.01528 -0.03497
F6 0.03032 0.01067 -0.03903
F7 0.00221 -0.00200 0.00579
F8 -0.00174 0.00135 0.00431
F9 -0.00028 0.00088 0.00312
F10 -0.00449 0.00269 -0.01141
F11 -0.00199 -0.00030 0.00474
F12 0.00018 0.00037 0.00464
F13 -0.00016 0.00161 0.00392
F14 0.00437 -0.02172 -0.03319
F15 -0.00163 0.00159 0.00490
F16 -0.00034 0.00054 0.00328
F17 -0.00095 0.00086 0.00380
F18 0.00224 -0.00094 0.00472
F19 -0.00419 0.00331 -0.01153
F20 0.00508 -0.02257 -0.03387
F21 0.00085 -0.00231 0.00451
F22 -0.00159 0.00105 0.00437
F23 0.00153 -0.00137 0.00304
F24 -0.02955 0.02008 -0.04107
F25 -0.00099 0.00183 0.00457
F26 -0.00075 0.00060 0.00397
F27 -0.00170 -0.00054 0.00390
F28 0.02756 0.00902 -0.03746
Fe1 0.00227 -0.00027 -0.00737
Fe2 0.00268 0.00558 -0.00335
Fe3 -0.00162 0.00061 -0.00926
Fe4 -0.00002 -0.00106 -0.00758
Fe5 -0.00088 0.00046 -0.00957
Fe6 -0.00312 0.00819 0.04333
Fe7 0.00322 0.00544 -0.00223
Fe8 -0.00148 -0.00620 -0.00538
Fe9 0.00004 -0.00186 -0.00950
Fe10 -0.00063 0.00063 -0.00733
Ni1 0.00018 -0.00048 -0.00982
Ni2 -0.00259 -0.00691 -0.00290
Ni3 0.00096 0.00071 -0.00957
Ni4 0.00006 -0.00022 -0.00793
Ni5 -0.00026 -0.00005 -0.00876
Ni6 0.00022 0.00033 -0.00976
Ni7 0.00064 0.00111 -0.00623
Ni8 -0.00246 -0.02500 0.20147
O1 0.00068 -0.00007 0.00684
O2 0.00001 0.00046 0.00622
O3 -0.00080 -0.00066 0.00690
O4 0.00155 0.00034 0.00841

O1 moved by 0.01500 -0.00017 0.00003; energy -116546.971338
F1 -0.00009 0.00061 0.00090
F2 0.00016 -0.00036 0.00021
F3 0.00034 -0.00607 0.00885
F4 0.00211 0.00399 0.00242
F5 -0.00046 -0.00023 -0.00067
F6 0.00010 0.00016 -0.00040
F7 0.00056 -0.00100 0.00200
F8 0.00322 0.00198 -0.00632
F9 -0.00044 0.00013 -0.00069
F10 -0.00005 -0.00002 -0.00026
F11 -0.00021 -0.00009 0.00050
F12 0.04364 -0.00463 -0.00809
F13 0.00054 -0.00002 -0.00022
F14 0.00010 -0.00011 -0.00008
F15 -0.00035 0.00035 0.00078
F16 -0.00011 -0.00012 0.00016
F17 0.00301 -0.00083 -0.00178
F18 0.00324 -0.00862 0.01131
F19 -0.00001 0.00007 -0.00048
F20 -0.00006 -0.00013 -0.00036
F21 -0.00202 -0.00160 -0.00035
F22 -0.00439 0.00134 0.00131
F23 -0.00013 0.00038 -0.00083
F24 -0.00001 0.00011 0.00021
F25 -0.00012 -0.00001 0.00032
F26 0.00183 -0.01392 0.00154
F27 -0.00016 -0.00029 0.00022
F28 0.00019 -0.00013 -0.00026
Fe1 -0.00346 0.00050 -0.00020
Fe2 0.00013 -0.00007 0.00002
Fe3 -0.00111 0.00010 -0.00169
Fe4 0.02568 0.01259 0.02155
Fe5 -0.00017 0.00202 0.00261
Fe6 -0.00019 -0.00048 0.00046
Fe7 0.00019 0.00001 0.00072
Fe8 -0.00015 -0.00002 -0.00034
Fe9 -0.00151 -0.00406 -0.00032
Fe10 -0.00344 0.00010 -0.00014
Ni1 0.03043 0.00590 0.01686
Ni2 -0.00006 -0.00003 0.00157
Ni3 0.00413 0.00170 -0.00292
Ni4 0.03946 -0.01540 -0.02622
Ni5 0.01035 -0.00082 -0.00052
Ni6 0.00083 0.00000 -0.00056
Ni7 0.00975 0.00256 -0.00237
Ni8 0.00012 0.00026 0.00059
O1 -0.16492 -0.01378 -0.01700
O2 0.00174 0.00876 -0.00844
O3 0.00655 0.02140 -0.00428
O4 -0.00480 0.00786 0.01067

O1 moved by -0.01500 0.00017 -0.00003; energy -116546.971323
F1 -0.00049 0.00018 0.00013
F2 -0.00012 -0.00020 -0.00043
F3 -0.00168 0.00724 -0.00518
F4 -0.00179 -0.00420 -0.00173
F5 -0.00061 -0.00010 -0.00127
F6 0.00032 0.00002 -0.00103
F7 -0.00015 -0.00058 0.00034
F8 -0.00361 -0.00141 0.00576
F9 -0.00026 0.00043 -0.00097
F10 -0.00027 0.00013 -0.00089
F11 0.00011 -0.00013 -0.00011
F12 -0.04235 0.00448 0.01077
F13 -0.00039 -0.00039 -0.00071
F14 0.00032 -0.00024 -0.00067
F15 0.00020 0.00052 0.00028
F16 -0.00027 0.00000 -0.00046
F17 -0.00405 0.00210 0.00356
F18 -0.00230 0.00920 -0.01090
F19 -0.00022 0.00019 -0.00109
F20 0.00016 -0.00027 -0.00098
F21 -0.00018 -0.00063 0.00038
F22 0.00466 -0.00097 -0.00154
F23 -0.00054 0.00013 -0.00109
F24 -0.00022 0.00024 -0.00041
F25 0.00003 -0.00025 -0.00028
F26 -0.00209 0.01438 -0.00021
F27 0.00040 0.00010 -0.00106
F28 0.00038 -0.00024 -0.00085
Fe1 0.00642 -0.00004 -0.00388
Fe2 -0.00004 0.00000 0.00130
Fe3 -0.00041 -0.00008 -0.00016
Fe4 -0.02488 -0.01312 -0.02330
Fe5 0.00031 -0.00207 -0.00034
Fe6 0.00000 -0.00060 0.00172
Fe7 -0.00036 0.00022 0.00191
Fe8 -0.00028 0.00008 0.00093
Fe9 0.00196 0.00045 -0.00114
Fe10 0.00341 -0.00006 0.00225
Ni1 -0.03284 -0.00806 -0.02216
Ni2 -0.00017 0.00014 0.00287
Ni3 -0.00251 0.00001 -0.00033
Ni4 -0.04072 0.01593 0.02272
Ni5 -0.01154 0.00084 -0.00039
Ni6 0.00037 0.00006 0.00061
Ni7 -0.00831 0.00006 0.00011
Ni8 0.00022 0.00019 0.00178
O1 0.16757 0.01251 0.01655
O2 -0.00240 -0.00760 0.00962
O3 -0.00848 -0.02196 0.00558
O4 0.00773 -0.00660 -0.00556

O1 moved by -0.00639 0.01357 0.00006; energy -116546.971419
F1 -0.00033 0.00068 0.00035
F2 -0.00006 -0.00023 -0.00039
F3 -0.00708 0.00027 -0.00559
F4 0.00350 0.00305 -0.00098
F5 -0.00061 -0.00013 -0.00125
F6 0.00030 0.00003 -0.00099
F7 0.00024 -0.00165 0.00145
F8 0.00299 -0.00288 -0.00212
F9 -0.00039 0.00008 -0.00088
F10 -0.00027 0.00012 -0.00086
F11 0.00003 -0.00022 -0.00007
F12 -0.01509 -0.00346 0.00142
F13 -0.00013 -0.00063 -0.00117
F14 0.00029 -0.00022 -0.00064
F15 -0.00008 0.00014 0.00024
F16 -0.00029 0.00001 -0.00041
F17 -0.00306 0.00585 0.00301
F18 -0.00921 0.00016 -0.01230
F19 -0.00019 0.00020 -0.00107
F20 0.00015 -0.00025 -0.00094
F21 -0.00112 -0.00092 -0.00039
F22 0.00014 0.00450 0.00674
F23 -0.00029 0.00041 -0.00100
F24 -0.00021 0.00023 -0.00038
F25 0.00008 -0.00015 -0.00026
F26 -0.01718 0.03335 0.00703
F27 0.00011 0.00037 -0.00062
F28 0.00037 -0.00024 -0.00082
Fe1 0.00209 -0.00366 -0.00340
Fe2 -0.00001 0.00002 0.00122
Fe3 -0.00082 0.00009 -0.00034
Fe4 0.01043 0.00641 0.00428
Fe5 0.00208 0.00080 -0.00051
Fe6 -0.00001 -0.00060 0.00165
Fe7 -0.00026 0.00014 0.00195
Fe8 -0.00029 0.00005 0.00086
Fe9 -0.00113 -0.00387 -0.00100
Fe10 0.00157 -0.00326 0.00220
Ni1 -0.00547 0.01104 -0.00067
Ni2 -0.00030 0.00024 0.00270
Ni3 0.00023 0.00377 -0.00050
Ni4 -0.03410 0.03294 0.02713
Ni5 -0.01073 0.01530 -0.01100
Ni6 0.00075 -0.00009 0.00059
Ni7 -0.00350 0.03303 -0.01953
Ni8 0.00022 0.00020 0.00172
O1 0.05875 -0.14324 -0.00479
O2 0.00607 -0.00612 -0.00459
O3 0.01514 0.01443 0.00530
O4 0.00670 0.00393 0.00962

O1 moved by 0.00639 -0.01357 -0.00006; energy -116546.971418
F1 -0.00025 0.00011 0.00067
F2 0.00010 -0.00033 0.00019
F3 0.00605 0.00109 0.00915
F4 -0.00311 -0.00316 0.00165
F5 -0.00045 -0.00020 -0.00070
F6 0.00011 0.00014 -0.00044
F7 0.00017 0.00006 0.00087
F8 -0.00337 0.00333 0.00168
F9 -0.00032 0.00048 -0.00078
F10 -0.00008 -0.00001 -0.00031
F11 -0.00013 -0.00002 0.00046
F12 0.01651 0.00356 0.00153
F13 0.00029 0.00023 0.00025
F14 0.00012 -0.00013 -0.00013
F15 -0.00007 0.00073 0.00080
F16 -0.00009 -0.00013 0.00011
F17 0.00196 -0.00468 -0.00120
F18 0.01001 0.00021 0.01268
F19 -0.00003 0.00005 -0.00052
F20 -0.00004 -0.00014 -0.00039
F21 -0.00108 -0.00129 0.00041
F22 0.00005 -0.00420 -0.00713
F23 -0.00039 0.00013 -0.00093
F24 -0.00002 0.00011 0.00018
F25 -0.00015 -0.00010 0.00030
F26 0.01672 -0.03239 -0.00558
F27 0.00013 -0.00056 -0.00021
F28 0.00020 -0.00013 -0.00031
Fe1 0.00077 0.00385 -0.00056
Fe2 0.00010 -0.00008 0.00010
Fe3 -0.00069 -0.00008 -0.00149
Fe4 -0.01178 -0.00870 -0.00854
Fe5 -0.00197 -0.00088 0.00278
Fe6 -0.00017 -0.00048 0.00054
Fe7 0.00009 0.00009 0.00070
Fe8 -0.00014 0.00000 -0.00027
Fe9 0.00156 0.00025 -0.00051
Fe10 -0.00158 0.00333 -0.00010
Ni1 0.00561 -0.01168 -0.00253
Ni2 0.00008 -0.00013 0.00175
Ni3 0.00135 -0.00205 -0.00270
Ni4 0.03249 -0.03246 -0.03043
Ni5 0.00978 -0.01305 0.00884
Ni6 0.00045 0.00015 -0.00053
Ni7 0.00461 -0.03432 0.01981
Ni8 0.00012 0.00026 0.00066
O1 -0.05597 0.14390 0.00322
O2 -0.00676 0.00743 0.00563
O3 -0.01704 -0.01519 -0.00403
O4 -0.00373 -0.00293 -0.00466

O1 moved by -0.00019 -0.00154 0.01492; energy -116546.971168
F1 -0.00159 0.00108 0.00382
F2 0.00115 -0.00101 0.00303
F3 0.00627 -0.00325 0.00731
F4 -0.00062 -0.00043 -0.00299
F5 0.00054 -0.00083 0.00201
F6 -0.00093 0.00076 0.00239
F7 0.00149 -0.00163 0.00407
F8 -0.00656 -0.00181 0.00611
F9 0.00066 -0.00031 0.00221
F10 0.00096 -0.00069 0.00257
F11 -0.00116 0.00061 0.00333
F12 0.00381 -0.00444 -0.01411
F13 -0.00069 0.00104 0.00259
F14 -0.00091 0.00057 0.00269
F15 -0.00103 0.00115 0.00336
F16 0.00083 -0.00076 0.00294
F17 -0.00168 -0.00019 -0.00229
F18 0.01427 -0.00866 0.01632
F19 0.00098 -0.00065 0.00227
F20 -0.00106 0.00053 0.00244
F21 0.00055 -0.00175 0.00309
F22 -0.00041 0.00648 0.00591
F23 0.00104 -0.00065 0.00219
F24 0.00093 -0.00050 0.00295
F25 -0.00115 0.00054 0.00311
F26 0.00905 -0.00396 -0.01702
F27 -0.00142 0.00016 0.00270
F28 -0.00080 0.00045 0.00243
Fe1 -0.00083 0.00214 0.01284
Fe2 0.00076 -0.00052 -0.00568
Fe3 -0.00161 0.00040 -0.00711
Fe4 0.02193 0.01113 0.02583
Fe5 0.00136 -0.00105 -0.00427
Fe6 -0.00096 0.00007 -0.00522
Fe7 0.00082 -0.00037 -0.00492
Fe8 0.00054 -0.00036 -0.00605
Fe9 -0.00039 -0.00080 -0.00552
Fe10 -0.00204 0.00156 -0.00462
Ni1 0.01083 0.00324 0.03654
Ni2 0.00032 -0.00020 -0.00363
Ni3 0.00019 0.00038 -0.00778
Ni4 -0.03362 0.02182 0.05567
Ni5 0.00255 -0.00097 0.03054
Ni6 0.00026 0.00048 -0.00579
Ni7 0.00049 -0.02625 0.03740
Ni8 -0.00026 0.00052 -0.00467
O1 -0.01127 0.00560 -0.18944
O2 -0.01033 -0.00937 0.01313
O3 -0.00711 0.00002 -0.02372
O4 0.00588 0.01073 0.01100

O1 moved by 0.00019 0.00154 -0.01492; energy -116546.971146
F1 0.00102 -0.00029 -0.00280
F2 -0.00111 0.00045 -0.00325
F3 -0.00722 0.00439 -0.00364
F4 0.00101 0.00028 0.00386
F5 -0.00161 0.00050 -0.00396
F6 0.00133 -0.00059 -0.00383
F7 -0.00109 0.00005 -0.00175
F8 0.00633 0.00241 -0.00679
F9 -0.00139 0.00088 -0.00386
F10 -0.00130 0.00081 -0.00374
F11 0.00107 -0.00087 -0.00294
F12 -0.00226 0.00457 0.01699
F13 0.00085 -0.00147 -0.00350
F14 0.00132 -0.00092 -0.00346
F15 0.00088 -0.00028 -0.00232
F16 -0.00122 0.00064 -0.00322
F17 0.00072 0.00138 0.00381
F18 -0.01381 0.00937 -0.01624
F19 -0.00121 0.00090 -0.00386
F20 0.00116 -0.00090 -0.00379
F21 -0.00274 -0.00046 -0.00307
F22 0.00062 -0.00628 -0.00634
F23 -0.00175 0.00118 -0.00410
F24 -0.00116 0.00085 -0.00319
F25 0.00110 -0.00079 -0.00308
F26 -0.00930 0.00435 0.01832
F27 0.00168 -0.00035 -0.00352
F28 0.00137 -0.00082 -0.00356
Fe1 0.00380 -0.00190 -0.01664
Fe2 -0.00067 0.00045 0.00701
Fe3 0.00009 -0.00038 0.00529
Fe4 -0.02206 -0.01258 -0.02963
Fe5 -0.00127 0.00102 0.00653
Fe6 0.00078 -0.00115 0.00742
Fe7 -0.00098 0.00060 0.00757
Fe8 -0.00097 0.00042 0.00665
Fe9 0.00082 -0.00280 0.00404
Fe10 0.00203 -0.00152 0.00674
Ni1 -0.01233 -0.00476 -0.04100
Ni2 -0.00054 0.00031 0.00807
Ni3 0.00138 0.00133 0.00457
Ni4 0.03161 -0.02093 -0.05930
Ni5 -0.00345 0.00281 -0.03274
Ni6 0.00094 -0.00041 0.00584
Ni7 0.00082 0.02645 -0.03825
Ni8 0.00061 -0.00007 0.00706
O1 0.01431 -0.00603 0.19013
O2 0.00934 0.01034 -0.01169
O3 0.00533 -0.00069 0.02505
O4 -0.00286 -0.00946 -0.00590

O2 moved by 0.01500 -0.00017 0.00003; energy -116546.971261
F1 0.00262 0.00084 -0.00292
F2 -0.00010 -0.00038 -0.00007
F3 0.04164 -0.00306 -0.00594
F4 0.00049 0.00015 0.00081
F5 -0.00046 -0.00021 -0.00077
F6 0.00013 0.00014 -0.00052
F7 0.00196 0.00267 0.00458
F8 0.00031 0.00045 -0.00015
F9 -0.00027 0.00023 -0.00061
F10 -0.00011 0.00001 -0.00037
F11 0.00033 -0.00005 0.00036
F12 0.00205 -0.00624 0.00843
F13 0.00000 -0.00019 -0.00025
F14 0.00013 -0.00013 -0.00017
F15 -0.00426 0.00132 0.00163
F16 -0.00004 0.00005 -0.00010
F17 0.00097 -0.01292 0.00213
F18 -0.00013 0.00009 0.00006
F19 -0.00004 0.00007 -0.00057
F20 -0.00001 -0.00015 -0.00047
F21 -0.00022 -0.01009 0.00976
F22 -0.00016 0.00001 0.00003
F23 -0.00029 0.00023 -0.00075
F24 -0.00005 0.00014 0.00011
F25 -0.00027 -0.00030 0.00059
F26 0.00268 -0.00157 -0.00202
F27 0.00007 -0.00002 -0.00018
F28 0.00021 -0.00014 -0.00036
Fe1 0.03124 0.01913 0.01738
Fe2 0.00011 -0.00013 0.00015
Fe3 -0.00110 0.00175 0.00038
Fe4 -0.00539 -0.00163 -0.00019
Fe5 -0.00015 0.00005 0.00068
Fe6 -0.00016 -0.00049 0.00066
Fe7 -0.00002 0.00007 0.00089
Fe8 0.00000 -0.00005 -0.00010
Fe9 0.00976 -0.00027 -0.00249
Fe10 0.00006 0.00004 0.00053
Ni1 0.00305 0.00029 -0.00272
Ni2 -0.00007 0.00004 0.00181
Ni3 0.03963 0.01197 0.02277
Ni4 0.01153 0.00096 -0.00437
Ni5 -0.00262 -0.00186 0.00043
Ni6 -0.00219 0.00003 -0.00067
Ni7 0.03957 -0.01336 -0.02415
Ni8 0.00014 0.00025 0.00079
O1 0.00213 0.00848 -0.00793
O2 -0.17553 -0.02309 -0.02248
O3 -0.00795 0.00484 0.00816
O4 0.01075 0.02205 -0.00183

O2 moved by -0.01500 0.00017 -0.00003; energy -116546.971282
F1 -0.00319 -0.00010 0.00399
F2 0.00015 -0.00018 -0.00013
F3 -0.04234 0.00438 0.00939
F4 -0.00014 -0.00031 -0.00005
F5 -0.00060 -0.00012 -0.00117
F6 0.00028 0.00004 -0.00091
F7 -0.00154 -0.00421 -0.00215
F8 -0.00068 0.00008 -0.00036
F9 -0.00044 0.00033 -0.00105
F10 -0.00022 0.00011 -0.00080
F11 -0.00043 -0.00020 0.00004
F12 -0.00045 0.00646 -0.00578
F13 0.00016 -0.00022 -0.00066
F14 0.00028 -0.00023 -0.00059
F15 0.00408 -0.00049 -0.00063
F16 -0.00035 -0.00017 -0.00019
F17 -0.00195 0.01415 -0.00046
F18 0.00100 0.00039 0.00046
F19 -0.00019 0.00018 -0.00099
F20 0.00011 -0.00023 -0.00087
F21 -0.00209 0.00779 -0.00966
F22 0.00040 0.00030 -0.00035
F23 -0.00039 0.00031 -0.00117
F24 -0.00018 0.00020 -0.00032
F25 0.00020 0.00006 -0.00055
F26 -0.00296 0.00192 0.00327
F27 0.00018 -0.00016 -0.00064
F28 0.00036 -0.00023 -0.00076
Fe1 -0.03048 -0.02068 -0.02333
Fe2 -0.00001 0.00006 0.00116
Fe3 -0.00045 -0.00173 -0.00227
Fe4 0.00457 -0.00041 -0.00350
Fe5 0.00025 -0.00010 0.00158
Fe6 -0.00003 -0.00058 0.00152
Fe7 -0.00014 0.00015 0.00174
Fe8 -0.00043 0.00011 0.00068
Fe9 -0.00923 -0.00334 0.00094
Fe10 -0.00008 0.00001 0.00157
Ni1 -0.00331 -0.00104 -0.00075
Ni2 -0.00015 0.00007 0.00261
Ni3 -0.03587 -0.00878 -0.02393
Ni4 -0.01123 -0.00220 -0.00107
Ni5 0.00149 0.00207 -0.00154
Ni6 0.00341 0.00004 0.00071
Ni7 -0.03663 0.01431 0.02009
Ni8 0.00021 0.00020 0.00158
O1 -0.00203 -0.00793 0.00985
O2 0.17279 0.02631 0.02549
O3 0.00609 -0.00549 -0.00688
O4 -0.00783 -0.02088 0.00682

O2 moved by -0.00639 0.01357 0.00006; energy -116546.971458
F1 0.00196 -0.00118 -0.00157
F2 0.00022 -0.00060 -0.00003
F3 -0.01603 -0.00317 0.00124
F4 0.00037 -0.00071 0.00064
F5 -0.00058 -0.00013 -0.00110
F6 0.00023 0.00008 -0.00084
F7 0.00292 -0.00368 0.00272
F8 -0.00028 0.00074 -0.00028
F9 -0.00039 0.00029 -0.00097
F10 -0.00020 0.00007 -0.00072
F11 -0.00049 -0.00072 -0.00027
F12 -0.00615 -0.00087 -0.00616
F13 0.00011 -0.00026 -0.00058
F14 0.00025 -0.00021 -0.00052
F15 0.00007 0.00494 0.00684
F16 -0.00023 0.00025 0.00000
F17 -0.01550 0.03017 0.00584
F18 0.00061 0.00058 0.00001
F19 -0.00016 0.00016 -0.00092
F20 0.00009 -0.00023 -0.00079
F21 -0.01385 -0.00506 -0.01407
F22 0.00005 -0.00013 -0.00032
F23 -0.00039 0.00031 -0.00110
F24 -0.00015 0.00020 -0.00025
F25 0.00002 0.00080 -0.00004
F26 -0.00239 0.00473 0.00254
F27 0.00018 -0.00010 -0.00057
F28 0.00033 -0.00021 -0.00069
Fe1 0.01356 0.01048 0.00454
Fe2 -0.00004 0.00021 0.00090
Fe3 -0.00011 0.00143 -0.00381
Fe4 0.00077 -0.00510 -0.00310
Fe5 -0.00001 0.00004 0.00152
Fe6 -0.00005 -0.00057 0.00137
Fe7 -0.00012 0.00013 0.00159
Fe8 -0.00038 -0.00006 0.00071
Fe9 -0.00568 0.00886 -0.00716
Fe10 0.00010 -0.00009 0.00136
Ni1 -0.00063 0.00283 -0.00100
Ni2 -0.00013 0.00007 0.00247
Ni3 -0.00562 0.01422 -0.00042
Ni4 -0.00393 0.04158 -0.02629
Ni5 -0.00181 -0.00207 -0.00140
Ni6 0.00326 -0.00402 0.00150
Ni7 -0.03022 0.02993 0.02563
Ni8 0.00020 0.00021 0.00144
O1 0.00647 -0.00660 -0.00429
O2 0.04866 -0.14279 -0.00170
O3 0.00423 0.00463 0.00897
O4 0.02086 0.02069 0.00914

O2 moved by 0.00639 -0.01357 -0.00006; energy -116546.971439
F1 -0.00243 0.00198 0.00258
F2 -0.00018 0.00004 -0.00017
F3 0.01484 0.00448 0.00222
F4 -0.00002 0.00056 0.00012
F5 -0.00049 -0.00019 -0.00084
F6 0.00016 0.00010 -0.00059
F7 -0.00250 0.00223 -0.00050
F8 -0.00008 -0.00022 -0.00022
F9 -0.00033 0.00026 -0.00069
F10 -0.00014 0.00005 -0.00043
F11 0.00041 0.00049 0.00067
F12 0.00756 0.00086 0.00885
F13 0.00006 -0.00015 -0.00031
F14 0.00016 -0.00015 -0.00025
F15 -0.00017 -0.00407 -0.00570
F16 -0.00014 -0.00037 -0.00028
F17 0.01463 -0.02939 -0.00430
F18 0.00026 -0.00012 0.00052
F19 -0.00007 0.00009 -0.00065
F20 0.00001 -0.00015 -0.00054
F21 0.01192 0.00313 0.01443
F22 0.00019 0.00045 -0.00003
F23 -0.00030 0.00025 -0.00082
F24 -0.00008 0.00014 0.00003
F25 -0.00009 -0.00105 0.00008
F26 0.00221 -0.00423 -0.00135
F27 0.00006 -0.00008 -0.00026
F28 0.00024 -0.00016 -0.00043
Fe1 -0.01018 -0.00993 -0.00815
Fe2 0.00013 -0.00028 0.00041
Fe3 -0.00135 -0.00142 0.00200
Fe4 -0.00155 0.00328 -0.00055
Fe5 0.00011 -0.00010 0.00074
Fe6 -0.00013 -0.00051 0.00081
Fe7 -0.00004 0.00009 0.00104
Fe8 -0.00004 0.00012 -0.00011
Fe9 0.00589 -0.01354 0.00640
Fe10 -0.00012 0.00015 0.00074
Ni1 0.00038 -0.00358 -0.00247
Ni2 -0.00009 0.00004 0.00195
Ni3 0.00683 -0.01266 -0.00310
Ni4 0.00470 -0.03849 0.01806
Ni5 0.00068 0.00231 0.00034
Ni6 -0.00213 0.00410 -0.00152
Ni7 0.03358 -0.02896 -0.03008
Ni8 0.00015 0.00024 0.00093
O1 -0.00635 0.00696 0.00634
O2 -0.05187 0.14244 0.00720
O3 -0.00617 -0.00522 -0.00775
O4 -0.01812 -0.01975 -0.00435

O2 moved by -0.00019 -0.00154 0.01492; energy -116546.971218
F1 -0.00465 -0.00049 0.00385
F2 0.00075 -0.00079 0.00285
F3 0.00219 -0.00387 -0.01297
F4 0.00125 -0.00116 0.00313
F5 0.00050 -0.00081 0.00190
F6 -0.00088 0.00073 0.00228
F7 0.00108 0.00522 -0.00510
F8 -0.00155 0.00097 0.00324
F9 0.00073 -0.00040 0.00216
F10 0.00091 -0.00068 0.00247
F11 -0.00055 0.00146 0.00326
F12 0.00774 -0.00359 0.00726
F13 -0.00096 0.00043 0.00249
F14 -0.00087 0.00054 0.00258
F15 -0.00093 0.00599 0.00630
F16 0.00116 -0.00093 0.00272
F17 0.00819 -0.00361 -0.01508
F18 0.00191 -0.00042 0.00312
F19 0.00095 -0.00062 0.00217
F20 -0.00100 0.00051 0.00233
F21 0.01719 -0.00575 0.01889
F22 -0.00075 0.00085 0.00258
F23 0.00073 -0.00049 0.00204
F24 0.00090 -0.00046 0.00285
F25 -0.00174 -0.00036 0.00318
F26 -0.00204 -0.00004 -0.00284
F27 -0.00098 0.00058 0.00260
F28 -0.00076 0.00043 0.00232
Fe1 0.01772 0.00987 0.02245
Fe2 0.00062 -0.00065 -0.00542
Fe3 0.00182 -0.00126 -0.00442
Fe4 -0.00291 0.00148 0.01329
Fe5 -0.00061 0.00022 -0.00489
Fe6 -0.00092 0.00005 -0.00498
Fe7 0.00077 -0.00041 -0.00472
Fe8 0.00067 -0.00022 -0.00588
Fe9 0.00118 -0.00329 0.02482
Fe10 -0.00052 0.00061 -0.00492
Ni1 -0.00061 -0.00083 -0.00759
Ni2 0.00034 -0.00017 -0.00344
Ni3 0.01828 0.00820 0.04297
Ni4 -0.00026 -0.03013 0.03935
Ni5 -0.00147 0.00143 -0.00492
Ni6 -0.00288 0.00203 -0.00609
Ni7 -0.02535 0.01798 0.04887
Ni8 -0.00026 0.00052 -0.00446
O1 -0.00979 -0.00937 0.01326
O2 -0.02072 0.00276 -0.18231
O3 0.00484 0.01200 0.00998
O4 -0.00842 -0.00400 -0.02352

O2 moved by 0.00019 0.00154 -0.01492; energy -116546.971194
F1 0.00396 0.00125 -0.00274
F2 -0.00071 0.00024 -0.00303
F3 -0.00346 0.00509 0.01639
F4 -0.00091 0.00100 -0.00235
F5 -0.00156 0.00047 -0.00384
F6 0.00129 -0.00054 -0.00369
F7 -0.00062 -0.00659 0.00722
F8 0.00117 -0.00043 -0.00375
F9 -0.00143 0.00096 -0.00380
F10 -0.00124 0.00079 -0.00361
F11 0.00046 -0.00167 -0.00284
F12 -0.00651 0.00381 -0.00467
F13 0.00111 -0.00085 -0.00341
F14 0.00127 -0.00089 -0.00333
F15 0.00079 -0.00502 -0.00518
F16 -0.00153 0.00080 -0.00301
F17 -0.00918 0.00483 0.01680
F18 -0.00105 0.00094 -0.00257
F19 -0.00117 0.00087 -0.00373
F20 0.00110 -0.00089 -0.00365
F21 -0.01873 0.00345 -0.01825
F22 0.00100 -0.00052 -0.00286
F23 -0.00140 0.00099 -0.00394
F24 -0.00112 0.00080 -0.00303
F25 0.00164 0.00009 -0.00312
F26 0.00172 0.00059 0.00435
F27 0.00122 -0.00078 -0.00340
F28 0.00132 -0.00079 -0.00343
Fe1 -0.01533 -0.01012 -0.02625
Fe2 -0.00052 0.00058 0.00670
Fe3 -0.00326 0.00119 0.00262
Fe4 0.00203 -0.00333 -0.01712
Fe5 0.00071 -0.00027 0.00711
Fe6 0.00073 -0.00112 0.00713
Fe7 -0.00093 0.00064 0.00732
Fe8 -0.00109 0.00028 0.00643
Fe9 -0.00096 -0.00115 -0.02566
Fe10 0.00050 -0.00055 0.00700
Ni1 0.00039 0.00007 0.00410
Ni2 -0.00056 0.00029 0.00785
Ni3 -0.01511 -0.00549 -0.04489
Ni4 0.00083 0.03181 -0.04635
Ni5 0.00040 -0.00124 0.00381
Ni6 0.00403 -0.00190 0.00606
Ni7 0.02902 -0.01741 -0.05298
Ni8 0.00060 -0.00006 0.00680
O1 0.01018 0.01004 -0.01160
O2 0.01670 -0.00222 0.18507
O3 -0.00677 -0.01287 -0.00883
O4 0.01099 0.00490 0.02815

O3 moved by 0.01500 -0.00017 0.00003; energy -116546.971459
F1 -0.00065 0.00021 0.00051
F2 0.00004 -0.00028 -0.00001
F3 0.00560 0.00113 0.00091
F4 0.00333 -0.00845 0.01253
F5 -0.00051 -0.00016 -0.00088
F6 0.00017 0.00012 -0.00063
F7 -0.00030 -0.00054 0.00065
F8 -0.00373 0.00132 0.00092
F9 -0.00033 0.00045 -0.00095
F10 -0.00013 0.00003 -0.00051
F11 -0.00005 -0.00006 0.00027
F12 0.00327 -0.01482 0.00255
F13 -0.00011 -0.00057 0.00008
F14 0.00020 -0.00017 -0.00030
F15 0.00035 0.00052 0.00061
F16 -0.00016 -0.00009 -0.00006
F17 0.00183 -0.00591 0.00928
F18 0.00167 0.00452 0.00145
F19 -0.00011 0.00010 -0.00068
F20 0.00001 -0.00017 -0.00059
F21 -0.00054 -0.00067 0.00022
F22 0.00420 0.00166 -0.00686
F23 -0.00057 0.00023 -0.00109
F24 -0.00008 0.00015 -0.00003
F25 -0.00007 -0.00016 0.00010
F26 0.03566 -0.00041 -0.00415
F27 0.00060 0.00003 -0.00036
F28 0.00026 -0.00017 -0.00049
Fe1 0.03961 -0.01777 -0.03698
Fe2 0.00005 -0.00005 0.00049
Fe3 -0.00055 -0.00011 -0.00109
Fe4 0.00271 0.00992 -0.00840
Fe5 -0.00335 0.00006 0.00029
Fe6 -0.00012 -0.00052 0.00091
Fe7 -0.00002 0.00001 0.00106
Fe8 -0.00019 0.00003 0.00010
Fe9 0.00335 -0.00038 -0.00074
Fe10 -0.00023 0.00210 0.00282
Ni1 0.01213 -0.00067 -0.00289
Ni2 0.00010 -0.00003 0.00208
Ni3 -0.00091 -0.00154 -0.00110
Ni4 -0.00343 -0.00201 -0.00249
Ni5 0.01529 -0.00361 0.00892
Ni6 0.00048 0.00012 -0.00016
Ni7 0.02975 0.00884 0.01531
Ni8 0.00016 0.00024 0.00103
O1 0.00763 0.02151 -0.00308
O2 -0.00752 0.00291 0.00641
O3 -0.14812 -0.00538 0.01095
O4 0.00333 0.00853 -0.00593

O3 moved by -0.01500 0.00017 -0.00003; energy -116546.971487
F1 0.00007 0.00057 0.00052
F2 0.00001 -0.00028 -0.00019
F3 -0.00682 0.00022 0.00262
F4 -0.00289 0.00837 -0.01188
F5 -0.00056 -0.00017 -0.00106
F6 0.00025 0.00007 -0.00080
F7 0.00070 -0.00104 0.00169
F8 0.00338 -0.00074 -0.00138
F9 -0.00037 0.00012 -0.00070
F10 -0.00019 0.00008 -0.00066
F11 -0.00004 -0.00017 0.00012
F12 -0.00177 0.01490 0.00032
F13 0.00027 0.00016 -0.00099
F14 0.00022 -0.00019 -0.00045
F15 -0.00050 0.00034 0.00044
F16 -0.00022 -0.00003 -0.00024
F17 -0.00284 0.00697 -0.00742
F18 -0.00085 -0.00409 -0.00101
F19 -0.00012 0.00015 -0.00089
F20 0.00008 -0.00022 -0.00075
F21 -0.00165 -0.00154 -0.00019
F22 -0.00397 -0.00130 0.00647
F23 -0.00012 0.00030 -0.00083
F24 -0.00015 0.00019 -0.00018
F25 -0.00001 -0.00009 -0.00006
F26 -0.03641 0.00073 0.00556
F27 -0.00035 -0.00021 -0.00046
F28 0.00031 -0.00020 -0.00063
Fe1 -0.03779 0.01926 0.03549
Fe2 0.00004 -0.00002 0.00082
Fe3 -0.00097 0.00013 -0.00076
Fe4 -0.00354 -0.01122 0.00430
Fe5 0.00344 -0.00012 0.00197
Fe6 -0.00007 -0.00056 0.00127
Fe7 -0.00014 0.00022 0.00157
Fe8 -0.00024 0.00003 0.00049
Fe9 -0.00287 -0.00326 -0.00074
Fe10 0.00024 -0.00204 -0.00069
Ni1 -0.01239 -0.00038 -0.00034
Ni2 -0.00032 0.00014 0.00235
Ni3 0.00253 0.00324 -0.00211
Ni4 0.00372 0.00147 -0.00334
Ni5 -0.01787 0.00286 -0.01105
Ni6 0.00072 -0.00005 0.00020
Ni7 -0.02531 -0.00518 -0.01512
Ni8 0.00019 0.00022 0.00134
O1 -0.00739 -0.02087 0.00499
O2 0.00658 -0.00181 -0.00533
O3 0.14628 0.00255 -0.01315
O4 -0.00031 -0.00747 0.01093

O3 moved by -0.00639 0.01357 0.00006; energy -116546.971398
F1 -0.00017 0.00009 0.00028
F2 -0.00006 -0.00023 -0.00028
F3 -0.00219 0.00389 0.00263
F4 -0.00832 -0.00159 -0.01074
F5 -0.00057 -0.00012 -0.00114
F6 0.00027 0.00005 -0.00088
F7 0.00030 -0.00007 0.00063
F8 -0.00047 0.00403 0.00565
F9 -0.00025 0.00046 -0.00082
F10 -0.00023 0.00010 -0.00075
F11 0.00004 -0.00012 0.00004
F12 -0.01885 0.03600 0.00839
F13 -0.00001 0.00029 -0.00058
F14 0.00026 -0.00022 -0.00054
F15 -0.00006 0.00091 0.00038
F16 -0.00023 -0.00003 -0.00032
F17 -0.00688 -0.00077 -0.00682
F18 0.00348 0.00362 -0.00161
F19 -0.00016 0.00014 -0.00096
F20 0.00011 -0.00023 -0.00084
F21 -0.00080 -0.00138 0.00035
F22 0.00236 -0.00306 -0.00100
F23 -0.00040 0.00011 -0.00097
F24 -0.00017 0.00021 -0.00027
F25 -0.00001 -0.00019 -0.00013
F26 -0.01328 -0.00426 -0.00110
F27 0.00001 -0.00036 -0.00092
F28 0.00033 -0.00021 -0.00071
Fe1 -0.03186 0.02505 0.03375
Fe2 0.00001 -0.00002 0.00100
Fe3 -0.00058 -0.00009 -0.00052
Fe4 -0.00116 0.02265 -0.01734
Fe5 0.00148 -0.00292 0.00206
Fe6 -0.00004 -0.00057 0.00144
Fe7 -0.00025 0.00029 0.00164
Fe8 -0.00025 0.00005 0.00065
Fe9 0.00024 0.00170 -0.00017
Fe10 0.00196 0.00051 -0.00042
Ni1 -0.00556 0.02912 -0.02118
Ni2 -0.00020 0.00005 0.00260
Ni3 -0.00071 -0.00193 -0.00220
Ni4 0.00087 -0.00461 -0.00383
Ni5 -0.00607 0.00963 0.00011
Ni6 0.00042 0.00011 0.00038
Ni7 -0.00308 0.01078 0.00189
Ni8 0.00020 0.00021 0.00151
O1 0.01656 0.01524 0.00563
O2 0.00741 0.00668 0.01017
O3 0.05763 -0.14685 0.00247
O4 0.00895 -0.00212 -0.00657

O3 moved by 0.00639 -0.01357 -0.00006; energy -116546.971402
F1 -0.00041 0.00070 0.00075
F2 0.00011 -0.00033 0.00007
F3 0.00097 -0.00257 0.00085
F4 0.00865 0.00132 0.01142
F5 -0.00049 -0.00021 -0.00080
F6 0.00014 0.00013 -0.00054
F7 0.00011 -0.00153 0.00171
F8 0.00007 -0.00350 -0.00621
F9 -0.00046 0.00010 -0.00083
F10 -0.00010 0.00001 -0.00041
F11 -0.00014 -0.00011 0.00037
F12 0.02045 -0.03551 -0.00557
F13 0.00016 -0.00071 -0.00032
F14 0.00016 -0.00014 -0.00022
F15 -0.00009 -0.00004 0.00068
F16 -0.00015 -0.00009 0.00004
F17 0.00598 0.00213 0.00866
F18 -0.00258 -0.00310 0.00208
F19 -0.00007 0.00011 -0.00061
F20 -0.00002 -0.00015 -0.00050
F21 -0.00139 -0.00084 -0.00032
F22 -0.00216 0.00334 0.00074
F23 -0.00029 0.00042 -0.00094
F24 -0.00006 0.00014 0.00006
F25 -0.00007 -0.00006 0.00018
F26 0.01304 0.00473 0.00242
F27 0.00023 0.00017 0.00010
F28 0.00024 -0.00016 -0.00040
Fe1 0.03334 -0.02451 -0.03540
Fe2 0.00009 -0.00005 0.00031
Fe3 -0.00094 0.00011 -0.00133
Fe4 -0.00004 -0.02688 0.01538
Fe5 -0.00137 0.00289 0.00019
Fe6 -0.00015 -0.00050 0.00073
Fe7 0.00009 -0.00006 0.00099
Fe8 -0.00018 0.00000 -0.00007
Fe9 0.00023 -0.00536 -0.00135
Fe10 -0.00197 -0.00048 0.00254
Ni1 0.00582 -0.02775 0.01606
Ni2 -0.00002 0.00006 0.00182
Ni3 0.00226 0.00364 -0.00097
Ni4 -0.00074 0.00387 -0.00203
Ni5 0.00503 -0.00926 -0.00105
Ni6 0.00079 -0.00005 -0.00035
Ni7 0.00413 -0.00878 -0.00406
Ni8 0.00015 0.00025 0.00086
O1 -0.01654 -0.01477 -0.00368
O2 -0.00807 -0.00556 -0.00900
O3 -0.05757 0.14575 -0.00366
O4 -0.00614 0.00325 0.01165

O3 moved by -0.00019 -0.00154 0.01492; energy -116546.971072
F1 -0.00152 0.00111 0.00352
F2 0.00123 -0.00108 0.00323
F3 -0.00087 0.00109 -0.00115
F4 0.01589 -0.00807 0.01817
F5 0.00060 -0.00088 0.00220
F6 -0.00100 0.00081 0.00260
F7 0.00217 -0.00147 0.00443
F8 -0.00061 0.00580 0.00476
F9 0.00108 -0.00074 0.00250
F10 0.00103 -0.00075 0.00278
F11 -0.00122 0.00064 0.00349
F12 0.00845 -0.00351 -0.01564
F13 -0.00144 -0.00011 0.00271
F14 -0.00098 0.00062 0.00290
F15 -0.00158 0.00141 0.00414
F16 0.00091 -0.00078 0.00314
F17 0.00617 -0.00246 0.00490
F18 -0.00025 -0.00023 -0.00266
F19 0.00106 -0.00069 0.00249
F20 -0.00113 0.00057 0.00265
F21 0.00021 -0.00253 0.00295
F22 -0.00678 -0.00135 0.00690
F23 0.00074 -0.00046 0.00227
F24 0.00100 -0.00055 0.00316
F25 -0.00123 0.00062 0.00334
F26 0.00277 -0.00497 -0.01601
F27 -0.00087 0.00127 0.00300
F28 -0.00086 0.00049 0.00263
Fe1 -0.04012 0.02461 0.06757
Fe2 0.00080 -0.00054 -0.00610
Fe3 -0.00160 0.00065 -0.00745
Fe4 -0.00240 -0.02727 0.02761
Fe5 -0.00209 0.00190 -0.00500
Fe6 -0.00101 0.00011 -0.00563
Fe7 0.00084 -0.00053 -0.00533
Fe8 0.00059 -0.00040 -0.00647
Fe9 -0.00147 -0.00132 -0.00750
Fe10 0.00104 -0.00104 -0.00457
Ni1 -0.00002 -0.01330 0.03816
Ni2 0.00038 -0.00014 -0.00404
Ni3 -0.00013 0.00244 -0.00700
Ni4 0.00004 0.00009 0.01228
Ni5 -0.00164 -0.00453 0.02869
Ni6 0.00019 0.00022 -0.00609
Ni7 0.01674 0.00816 0.03427
Ni8 -0.00030 0.00055 -0.00507
O1 -0.00706 0.00018 -0.02344
O2 0.00684 0.01260 0.01001
O3 0.01542 0.02527 -0.19968
O4 -0.00800 -0.01143 0.01539

O3 moved by 0.00019 0.00154 -0.01492; energy -116546.971056
F1 0.00094 -0.00032 -0.00250
F2 -0.00118 0.00052 -0.00344
F3 -0.00030 0.00021 0.00453
F4 -0.01596 0.00814 -0.01787
F5 -0.00167 0.00055 -0.00415
F6 0.00141 -0.00063 -0.00403
F7 -0.00175 -0.00011 -0.00211
F8 0.00023 -0.00537 -0.00534
F9 -0.00180 0.00130 -0.00416
F10 -0.00137 0.00086 -0.00394
F11 0.00113 -0.00088 -0.00310
F12 -0.00697 0.00355 0.01850
F13 0.00161 -0.00030 -0.00362
F14 0.00139 -0.00098 -0.00366
F15 0.00142 -0.00054 -0.00308
F16 -0.00129 0.00066 -0.00343
F17 -0.00693 0.00360 -0.00305
F18 0.00113 0.00070 0.00331
F19 -0.00129 0.00095 -0.00407
F20 0.00124 -0.00096 -0.00399
F21 -0.00240 0.00031 -0.00293
F22 0.00715 0.00172 -0.00736
F23 -0.00142 0.00100 -0.00419
F24 -0.00123 0.00089 -0.00338
F25 0.00117 -0.00086 -0.00330
F26 -0.00302 0.00544 0.01730
F27 0.00111 -0.00147 -0.00383
F28 0.00143 -0.00086 -0.00375
Fe1 0.04015 -0.02243 -0.06887
Fe2 -0.00071 0.00047 0.00742
Fe3 0.00009 -0.00063 0.00561
Fe4 0.00145 0.02393 -0.03107
Fe5 0.00220 -0.00196 0.00726
Fe6 0.00083 -0.00119 0.00782
Fe7 -0.00100 0.00076 0.00797
Fe8 -0.00103 0.00045 0.00706
Fe9 0.00193 -0.00231 0.00601
Fe10 -0.00108 0.00111 0.00668
Ni1 0.00015 0.01501 -0.04338
Ni2 -0.00060 0.00025 0.00847
Ni3 0.00169 -0.00069 0.00380
Ni4 0.00026 -0.00076 -0.01789
Ni5 -0.00029 0.00421 -0.03049
Ni6 0.00101 -0.00016 0.00614
Ni7 -0.01452 -0.00567 -0.03579
Ni8 0.00064 -0.00009 0.00745
O1 0.00729 0.00025 0.02546
O2 -0.00748 -0.01120 -0.00871
O3 -0.01452 -0.02873 0.19987
O4 0.01074 0.01232 -0.01016

O4 moved by 0.01500 -0.00017 0.00003; energy -116546.971499
F1 -0.00302 0.00066 0.00214
F2 0.00024 -0.00024 -0.00023
F3 0.00128 -0.01379 0.00309
F4 -0.00054 -0.00019 0.00009
F5 -0.00052 -0.00017 -0.00094
F6 0.00022 0.00010 -0.00069
F7 0.00184 -0.01372 0.01594
F8 -0.00042 0.00005 -0.00020
F9 -0.00034 0.00029 -0.00079
F10 -0.00014 0.00007 -0.00055
F11 -0.00045 -0.00070 0.00070
F12 0.00620 -0.00045 0.00011
F13 0.00008 -0.00017 -0.00042
F14 0.00019 -0.00017 -0.00034
F15 0.00422 0.00206 -0.00580
F16 -0.00055 -0.00001 -0.00018
F17 0.03379 0.00053 -0.00460
F18 0.00066 0.00059 0.00046
F19 -0.00010 0.00012 -0.00075
F20 0.00003 -0.00020 -0.00064
F21 -0.00381 -0.00061 -0.00086
F22 0.00062 0.00025 -0.00022
F23 -0.00032 0.00025 -0.00092
F24 -0.00014 0.00015 -0.00003
F25 0.00051 0.00026 0.00001
F26 0.00145 -0.00553 0.00774
F27 0.00010 -0.00011 -0.00038
F28 0.00027 -0.00018 -0.00052
Fe1 0.00546 0.01242 -0.00950
Fe2 0.00033 -0.00005 0.00053
Fe3 -0.00516 0.00095 -0.00301
Fe4 0.03574 -0.02096 -0.03710
Fe5 0.00015 -0.00006 0.00093
Fe6 -0.00012 -0.00053 0.00101
Fe7 -0.00007 0.00011 0.00124
Fe8 -0.00025 -0.00011 0.00025
Fe9 0.02353 0.00411 0.01879
Fe10 -0.00014 0.00008 0.00096
Ni1 -0.00142 -0.00249 -0.00096
Ni2 -0.00011 0.00005 0.00215
Ni3 0.01531 0.00068 -0.00257
Ni4 0.02543 0.00486 0.00997
Ni5 0.00260 0.00091 -0.00097
Ni6 0.00156 0.00149 0.00245
Ni7 -0.00267 -0.00036 -0.00033
Ni8 0.00016 0.00024 0.00111
O1 -0.00615 0.00304 0.00551
O2 0.00891 0.02621 -0.00633
O3 0.00085 0.00894 -0.00770
O4 -0.14524 -0.00861 0.01237

O4 moved by -0.01500 0.00017 -0.00003; energy -116546.971455
F1 0.00256 0.00009 -0.00117
F2 -0.00020 -0.00032 0.00003
F3 -0.00253 0.01511 0.00039
F4 0.00086 0.00004 0.00067
F5 -0.00055 -0.00016 -0.00102
F6 0.00021 0.00008 -0.00075
F7 -0.00151 0.01223 -0.01361
F8 0.00005 0.00047 -0.00032
F9 -0.00034 0.00028 -0.00087
F10 -0.00019 0.00004 -0.00063
F11 0.00037 0.00049 -0.00031
F12 -0.00464 0.00048 0.00265
F13 0.00008 -0.00024 -0.00053
F14 0.00022 -0.00019 -0.00042
F15 -0.00437 -0.00126 0.00694
F16 0.00018 -0.00010 -0.00015
F17 -0.03441 0.00080 0.00619
F18 0.00020 -0.00010 0.00007
F19 -0.00013 0.00014 -0.00083
F20 0.00007 -0.00020 -0.00070
F21 0.00185 -0.00141 0.00101
F22 -0.00037 0.00006 -0.00007
F23 -0.00036 0.00027 -0.00101
F24 -0.00009 0.00020 -0.00015
F25 -0.00061 -0.00052 0.00003
F26 -0.00170 0.00612 -0.00655
F27 0.00015 -0.00008 -0.00045
F28 0.00030 -0.00019 -0.00060
Fe1 -0.00255 -0.01270 0.00579
Fe2 -0.00024 -0.00002 0.00079
Fe3 0.00371 -0.00094 0.00120
Fe4 -0.03545 0.01794 0.03099
Fe5 -0.00004 0.00001 0.00134
Fe6 -0.00007 -0.00055 0.00118
Fe7 -0.00010 0.00012 0.00141
Fe8 -0.00018 0.00017 0.00035
Fe9 -0.02189 -0.00660 -0.01893
Fe10 0.00012 -0.00002 0.00116
Ni1 0.00117 0.00172 -0.00251
Ni2 -0.00012 0.00006 0.00230
Ni3 -0.01377 0.00119 -0.00083
Ni4 -0.02795 -0.00697 -0.01788
Ni5 -0.00371 -0.00068 -0.00010
Ni6 -0.00043 -0.00142 -0.00247
Ni7 0.00420 0.00231 -0.00161
Ni8 0.00018 0.00022 0.00127
O1 0.00647 -0.00246 -0.00348
O2 -0.00975 -0.02529 0.00766
O3 -0.00281 -0.00956 0.00889
O4 0.14814 0.01140 -0.00435

O4 moved by -0.00639 0.01357 0.00006; energy -116546.971400
F1 -0.00181 0.00412 0.00606
F2 0.00015 -0.00012 -0.00007
F3 -0.01829 0.03463 0.00783
F4 0.00030 0.00029 0.00001
F5 -0.00057 -0.00015 -0.00106
F6 0.00023 0.00008 -0.00081
F7 -0.00841 -0.00383 -0.00900
F8 -0.00024 -0.00004 -0.00038
F9 -0.00041 0.00033 -0.00093
F10 -0.00017 0.00009 -0.00070
F11 -0.00030 0.00022 0.00018
F12 -0.00172 0.00234 0.00199
F13 0.00012 -0.00021 -0.00057
F14 0.00025 -0.00021 -0.00048
F15 0.00195 -0.00274 -0.00047
F16 -0.00018 -0.00031 -0.00005
F17 -0.01345 -0.00370 -0.00125
F18 0.00054 -0.00034 0.00049
F19 -0.00015 0.00015 -0.00089
F20 0.00006 -0.00019 -0.00077
F21 -0.00035 -0.00045 -0.00313
F22 0.00007 0.00072 -0.00014
F23 -0.00038 0.00026 -0.00105
F24 -0.00014 0.00017 -0.00024
F25 -0.00013 -0.00032 -0.00044
F26 -0.00523 -0.00134 -0.00579
F27 0.00015 -0.00015 -0.00049
F28 0.00032 -0.00021 -0.00066
Fe1 0.00438 0.03148 -0.01720
Fe2 0.00000 0.00002 0.00096
Fe3 0.00025 -0.00280 -0.00057
Fe4 -0.03151 0.02193 0.02887
Fe5 0.00019 -0.00017 0.00134
Fe6 -0.00006 -0.00057 0.00131
Fe7 -0.00011 0.00013 0.00152
Fe8 -0.00042 0.00013 0.00050
Fe9 -0.00081 0.00868 0.00385
Fe10 -0.00004 0.00009 0.00137
Ni1 -0.00124 -0.00296 -0.00256
Ni2 -0.00013 0.00006 0.00241
Ni3 -0.00481 0.03071 -0.01856
Ni4 -0.00346 0.01031 0.00121
Ni5 -0.00121 0.00329 0.00013
Ni6 0.00335 0.00067 -0.00105
Ni7 0.00065 -0.00299 -0.00125
Ni8 0.00020 0.00021 0.00139
O1 0.00935 0.00561 0.00896
O2 0.01527 0.01905 0.00267
O3 0.00548 -0.00361 -0.00636
O4 0.05249 -0.14836 0.00390

O4 moved by 0.00639 -0.01357 -0.00006; energy -116546.971399
F1 0.00129 -0.00333 -0.00496
F2 -0.00010 -0.00045 -0.00014
F3 0.01715 -0.03381 -0.00441
F4 0.00005 -0.00047 0.00074
F5 -0.00050 -0.00019 -0.00087
F6 0.00018 0.00012 -0.00063
F7 0.00884 0.00237 0.01150
F8 -0.00015 0.00058 -0.00016
F9 -0.00031 0.00025 -0.00073
F10 -0.00015 0.00002 -0.00048
F11 0.00022 -0.00045 0.00022
F12 0.00329 -0.00226 0.00081
F13 0.00003 -0.00021 -0.00035
F14 0.00018 -0.00016 -0.00027
F15 -0.00207 0.00364 0.00149
F16 -0.00021 0.00019 -0.00024
F17 0.01241 0.00493 0.00296
F18 0.00033 0.00086 0.00002
F19 -0.00008 0.00010 -0.00068
F20 0.00003 -0.00019 -0.00058
F21 -0.00189 -0.00180 0.00325
F22 0.00018 -0.00039 -0.00018
F23 -0.00032 0.00024 -0.00086
F24 -0.00008 0.00017 0.00002
F25 0.00005 0.00005 0.00049
F26 0.00486 0.00169 0.00698
F27 0.00010 -0.00005 -0.00031
F28 0.00025 -0.00017 -0.00046
Fe1 -0.00089 -0.02858 0.01152
Fe2 0.00009 -0.00009 0.00036
Fe3 -0.00177 0.00280 -0.00129
Fe4 0.03207 -0.02412 -0.03476
Fe5 -0.00008 0.00011 0.00092
Fe6 -0.00013 -0.00051 0.00088
Fe7 -0.00005 0.00009 0.00111
Fe8 -0.00001 -0.00007 0.00010
Fe9 0.00117 -0.01248 -0.00552
Fe10 0.00003 -0.00004 0.00075
Ni1 0.00100 0.00219 -0.00092
Ni2 -0.00009 0.00005 0.00202
Ni3 0.00583 -0.03108 0.01693
Ni4 0.00414 -0.01087 -0.00679
Ni5 0.00009 -0.00306 -0.00119
Ni6 -0.00216 -0.00058 0.00108
Ni7 0.00097 0.00512 -0.00066
Ni8 0.00015 0.00024 0.00099
O1 -0.00924 -0.00504 -0.00706
O2 -0.01603 -0.01783 -0.00152
O3 -0.00736 0.00285 0.00759
O4 -0.05131 0.14959 0.00333

O4 moved by -0.00019 -0.00154 0.01492; energy -116546.971126
F1 -0.00187 0.00599 0.00582
F2 0.00153 -0.00128 0.00307
F3 0.00663 -0.00120 -0.01400
F4 0.00181 -0.00076 0.00336
F5 0.00055 -0.00084 0.00204
F6 -0.00092 0.00078 0.00242
F7 0.01506 -0.01276 0.02140
F8 -0.00119 0.00093 0.00270
F9 0.00078 -0.00047 0.00232
F10 0.00097 -0.00070 0.00259
F11 -0.00169 -0.00011 0.00334
F12 0.00039 0.00030 -0.00259
F13 -0.00099 0.00044 0.00260
F14 -0.00092 0.00058 0.00273
F15 -0.00660 -0.00090 0.00692
F16 0.00061 -0.00055 0.00292
F17 0.00282 -0.00470 -0.01468
F18 0.00168 -0.00087 0.00310
F19 0.00100 -0.00065 0.00232
F20 -0.00107 0.00051 0.00247
F21 -0.00381 -0.00505 -0.00381
F22 -0.00130 0.00100 0.00351
F23 0.00080 -0.00049 0.00218
F24 0.00093 -0.00051 0.00301
F25 -0.00082 0.00134 0.00316
F26 0.00525 -0.00260 0.00435
F27 -0.00106 0.00066 0.00277
F28 -0.00081 0.00046 0.00247
Fe1 -0.00207 -0.02063 0.02235
Fe2 0.00083 -0.00042 -0.00575
Fe3 -0.00391 0.00218 -0.00740
Fe4 -0.03818 0.02143 0.06003
Fe5 -0.00051 0.00051 -0.00513
Fe6 -0.00097 0.00008 -0.00529
Fe7 0.00082 -0.00044 -0.00501
Fe8 0.00047 -0.00047 -0.00606
Fe9 0.00764 0.00072 0.03253
Fe10 -0.00065 0.00034 -0.00521
Ni1 -0.00150 0.00124 -0.00626
Ni2 0.00035 -0.00018 -0.00373
Ni3 -0.00004 -0.01492 0.04092
Ni4 0.01648 0.00731 0.03341
Ni5 -0.00165 0.00039 -0.00614
Ni6 0.00272 -0.00139 -0.00449
Ni7 0.00038 0.00157 0.01341
Ni8 -0.00027 0.00053 -0.00474
O1 0.00753 0.01103 0.00949
O2 -0.00695 0.00243 -0.02452
O3 -0.01025 -0.01453 0.01304
O4 0.01196 0.02471 -0.19396

O4 moved by 0.00019 0.00154 -0.01492; energy -116546.971050
F1 0.00129 -0.00507 -0.00469
F2 -0.00148 0.00072 -0.00327
F3 -0.00783 0.00254 0.01746
F4 -0.00146 0.00059 -0.00260
F5 -0.00161 0.00051 -0.00398
F6 0.00132 -0.00059 -0.00385
F7 -0.01426 0.01107 -0.01870
F8 0.00082 -0.00040 -0.00320
F9 -0.00150 0.00103 -0.00396
F10 -0.00130 0.00081 -0.00375
F11 0.00160 -0.00013 -0.00293
F12 0.00110 -0.00023 0.00551
F13 0.00115 -0.00085 -0.00349
F14 0.00134 -0.00093 -0.00348
F15 0.00633 0.00170 -0.00575
F16 -0.00098 0.00043 -0.00320
F17 -0.00380 0.00592 0.01642
F18 -0.00081 0.00135 -0.00257
F19 -0.00123 0.00090 -0.00388
F20 0.00116 -0.00089 -0.00380
F21 0.00174 0.00296 0.00382
F22 0.00154 -0.00068 -0.00385
F23 -0.00149 0.00102 -0.00409
F24 -0.00116 0.00085 -0.00322
F25 0.00075 -0.00160 -0.00311
F26 -0.00573 0.00319 -0.00321
F27 0.00130 -0.00085 -0.00359
F28 0.00137 -0.00083 -0.00358
Fe1 0.00522 0.02216 -0.02653
Fe2 -0.00074 0.00035 0.00705
Fe3 0.00241 -0.00219 0.00558
Fe4 0.04011 -0.02505 -0.06623
Fe5 0.00061 -0.00057 0.00737
Fe6 0.00079 -0.00116 0.00746
Fe7 -0.00098 0.00067 0.00762
Fe8 -0.00090 0.00052 0.00663
Fe9 -0.00629 -0.00359 -0.03355
Fe10 0.00063 -0.00028 0.00731
Ni1 0.00129 -0.00203 0.00276
Ni2 -0.00057 0.00028 0.00814
Ni3 0.00117 0.01413 -0.04247
Ni4 -0.01711 -0.00850 -0.03971
Ni5 0.00055 -0.00017 0.00507
Ni6 -0.00153 0.00147 0.00450
Ni7 0.00111 0.00049 -0.01557
Ni8 0.00062 -0.00008 0.00710
O1 -0.00748 -0.01073 -0.00767
O2 0.00614 -0.00133 0.02577
O3 0.00857 0.01409 -0.01201
O4 -0.01176 -0.02099 0.19997
```

The force constants are Φ(iα, jβ) = −ΔF(jβ)/Δu(iα), with the forces at rest taken off. In the first cell the force on F1 changes by -0.11720 eV/Å along its shift, so its spring that way is 0.11720/0.015 = 7.813 eV/Å² from this one sense. The two senses are averaged, and symmetry supplies the other atoms.

An exact Φ is symmetric, and each row sums to zero over the atoms, since moving the whole crystal costs nothing. The raw one is asymmetric by 0.00093 eV/Å² in root mean square and 0.012 at most, and its sums miss zero by up to 0.002. Both faults were taken out. That repair, weighted by the masses and applied to a mode's eigenvector, measures the mode's noise, which is taken as no less than the root-mean-square asymmetry divided by the mode's mean mass, weighted by the squared displacements. For the lowest mode its size is 0.000255 eV/Å²/amu, which is worth 521.47 × √0.000255 = 8.3 cm⁻¹. A mode whose frequency is under its own noise can't be told from zero.

Each site's own block of Φ gives the springs that hold it when all other atoms stand still, and the frequencies at which it would rattle alone:

| Site | Atoms | Principal springs (eV/Å²) | Lone frequencies (cm⁻¹) |
| --- | --- | --- | --- |
| F1 | 1 | 2.13 7.66 12.38 | 174 331 421 |
| F2 | 1 | 1.74 6.74 12.34 | 158 311 420 |
| F3 | 1 | 4.11 5.28 10.81 | 243 275 393 |
| F4 | 1 | 2.46 6.20 12.01 | 188 298 415 |
| F5 | 1 | 2.57 7.89 11.70 | 192 336 409 |
| F6 | 1 | 2.50 7.03 11.92 | 189 317 413 |
| F7 | 1 | 2.11 6.09 12.75 | 174 295 427 |
| F8 | 1 | 1.89 6.94 12.35 | 165 315 421 |
| F9 | 1 | 2.51 6.86 11.88 | 190 313 412 |
| F10 | 1 | 1.77 6.80 12.27 | 159 312 419 |
| F11 | 1 | 2.45 6.83 12.30 | 187 313 420 |
| F12 | 1 | 3.84 5.28 11.29 | 235 275 402 |
| F13 | 1 | 2.19 7.15 11.63 | 177 320 408 |
| F14 | 1 | 2.35 7.13 12.57 | 183 319 424 |
| F15 | 1 | 2.47 7.30 11.51 | 188 323 406 |
| F16 | 1 | 2.31 6.86 11.42 | 182 313 404 |
| F17 | 1 | 4.27 5.68 10.67 | 247 285 391 |
| F18 | 1 | 2.60 6.43 12.25 | 193 303 419 |
| F19 | 1 | 2.35 7.23 12.63 | 184 322 425 |
| F20 | 1 | 2.27 7.12 11.84 | 180 319 412 |
| F21 | 1 | 2.46 6.91 11.43 | 187 314 404 |
| F22 | 1 | 2.07 6.98 12.51 | 172 316 423 |
| F23 | 1 | 2.27 7.02 11.92 | 180 317 413 |
| F24 | 1 | 2.33 6.95 11.55 | 183 315 407 |
| F25 | 1 | 2.31 7.19 11.79 | 182 321 411 |
| F26 | 1 | 4.29 5.88 10.29 | 248 290 384 |
| F27 | 1 | 1.91 6.75 12.29 | 166 311 419 |
| F28 | 1 | 2.59 7.82 11.79 | 192 335 411 |
| Fe1 | 1 | 8.30 11.40 16.33 | 201 236 282 |
| Fe2 | 1 | 10.31 12.72 13.88 | 224 249 260 |
| Fe3 | 1 | 8.83 13.44 14.76 | 207 256 268 |
| Fe4 | 1 | 9.10 10.84 15.58 | 210 230 275 |
| Fe5 | 1 | 10.40 12.42 14.01 | 225 246 261 |
| Fe6 | 1 | 8.93 13.28 14.45 | 209 254 265 |
| Fe7 | 1 | 8.95 13.30 14.48 | 209 255 266 |
| Fe8 | 1 | 10.36 12.45 13.88 | 225 246 260 |
| Fe9 | 1 | 7.97 11.25 12.22 | 197 234 244 |
| Fe10 | 1 | 10.56 12.49 14.15 | 227 247 263 |
| Ni1 | 1 | 11.19 12.96 14.69 | 228 245 261 |
| Ni2 | 1 | 13.19 13.64 16.39 | 247 251 276 |
| Ni3 | 1 | 9.96 13.74 15.32 | 215 252 266 |
| Ni4 | 1 | 12.21 13.53 17.56 | 238 250 285 |
| Ni5 | 1 | 10.66 11.05 14.45 | 222 226 259 |
| Ni6 | 1 | 13.01 13.51 16.99 | 246 250 281 |
| Ni7 | 1 | 12.07 12.79 15.90 | 236 243 271 |
| Ni8 | 1 | 13.26 13.53 16.43 | 248 250 276 |
| O1 | 1 | 10.05 11.09 13.82 | 413 434 485 |
| O2 | 1 | 9.65 10.99 14.76 | 405 432 501 |
| O3 | 1 | 9.59 10.81 13.70 | 404 429 483 |
| O4 | 1 | 9.41 11.51 13.38 | 400 442 477 |

#### The modes

Dividing Φ by the square roots of the two masses gives the dynamical matrix, whose eigenvalues are the squared frequencies. Three are the crystal's rigid translations, which leaves 147 optical modes. The matrix was first split by the point group's representations, so that each mode has a label however close two frequencies lie. By symmetry the optical modes are 147A, allowed in both Raman and infrared spectra.

For the highest mode the eigenvalue is 1.2013 eV/Å²/amu, and 521.47 × √1.2013 = 571.6 cm⁻¹. These are transverse frequencies, without the field of a long polar wave. The number of atoms that take part is the inverse of the sum of the squares of their shares of the kinetic energy.

| Mode | cm⁻¹ | THz | Symmetry | Allowed in | Atoms taking part | Kinetic energy and motion |
| --- | --- | --- | --- | --- | --- | --- |
| 1 | 42.3 | 1.27 | A | Raman and infrared | 26.0 | Ni 32%, Fe 32%, F 30% |
| 2 | 51.0 | 1.53 | A | Raman and infrared | 20.8 | Fe 40%, F 38%, Ni 22% |
| 3 | 66.7 | 2.00 | A | Raman and infrared | 26.2 | F 42%, Fe 31%, Ni 26% |
| 4 | 72.2 | 2.16 | A | Raman and infrared | 26.0 | F 33%, Fe 32%, Ni 29% |
| 5 | 77.0 | 2.31 | A | Raman and infrared | 34.8 | F 48%, Ni 25%, Fe 24% |
| 6 | 85.7 | 2.57 | A | Raman and infrared | 31.2 | F 56%, Fe 28% |
| 7 | 87.5 | 2.62 | A | Raman and infrared | 29.5 | F 56%, Fe 29% |
| 8 | 96.0 | 2.88 | A | Raman and infrared | 19.6 | Fe 42%, F 35%, Ni 22% |
| 9 | 98.9 | 2.97 | A | Raman and infrared | 18.4 | F 66%, Fe 26% |
| 10 | 104.2 | 3.12 | A | Raman and infrared | 18.2 | F 63%, Fe 27% |
| 11 | 104.4 | 3.13 | A | Raman and infrared | 21.4 | F 55%, Fe 35% |
| 12 | 110.9 | 3.32 | A | Raman and infrared | 23.5 | F 66%, Fe 16% |
| 13 | 112.7 | 3.38 | A | Raman and infrared | 15.4 | F 68%, Fe 18% |
| 14 | 114.3 | 3.43 | A | Raman and infrared | 17.6 | F 53%, Fe 34% |
| 15 | 115.6 | 3.47 | A | Raman and infrared | 17.5 | F 70%, Fe 19% |
| 16 | 116.6 | 3.49 | A | Raman and infrared | 23.7 | F 69%, Ni 18% |
| 17 | 123.5 | 3.70 | A | Raman and infrared | 19.0 | Fe 43%, F 31%, Ni 25% |
| 18 | 124.5 | 3.73 | A | Raman and infrared | 19.6 | Fe 39%, F 38%, Ni 23% |
| 19 | 128.6 | 3.86 | A | Raman and infrared | 15.6 | F 38%, Fe 38%, Ni 23% |
| 20 | 128.9 | 3.86 | A | Raman and infrared | 21.4 | Fe 41%, Ni 29%, F 29% |
| 21 | 131.5 | 3.94 | A | Raman and infrared | 16.1 | F 34%, Ni 33%, Fe 32% |
| 22 | 140.0 | 4.20 | A | Raman and infrared | 18.9 | Fe 35%, Ni 33%, F 31% |
| 23 | 142.1 | 4.26 | A | Raman and infrared | 10.0 | Fe 52%, F 32% |
| 24 | 145.5 | 4.36 | A | Raman and infrared | 10.8 | F 66%, Fe 22% |
| 25 | 148.7 | 4.46 | A | Raman and infrared | 14.7 | F 66%, Fe 18%, Ni 15% |
| 26 | 150.3 | 4.51 | A | Raman and infrared | 16.9 | F 66%, Fe 25% |
| 27 | 151.7 | 4.55 | A | Raman and infrared | 14.9 | F 48%, Fe 41% |
| 28 | 154.6 | 4.64 | A | Raman and infrared | 13.1 | Fe 53%, F 29%, Ni 17% |
| 29 | 157.1 | 4.71 | A | Raman and infrared | 19.3 | F 42%, Fe 40%, Ni 16% |
| 30 | 159.0 | 4.77 | A | Raman and infrared | 15.3 | Fe 33%, F 32%, Ni 31% |
| 31 | 159.6 | 4.78 | A | Raman and infrared | 18.0 | F 40%, Ni 33%, Fe 24% |
| 32 | 159.9 | 4.79 | A | Raman and infrared | 8.3 | Fe 37%, Ni 34%, F 23% |
| 33 | 162.9 | 4.88 | A | Raman and infrared | 19.5 | Fe 43%, F 36%, Ni 18% |
| 34 | 164.0 | 4.92 | A | Raman and infrared | 22.8 | F 60%, Ni 20%, Fe 19% |
| 35 | 167.5 | 5.02 | A | Raman and infrared | 14.6 | F 66%, Fe 18% |
| 36 | 167.6 | 5.03 | A | Raman and infrared | 18.4 | Fe 40%, Ni 29%, F 28% |
| 37 | 168.3 | 5.04 | A | Raman and infrared | 8.1 | Fe 52%, F 24%, Ni 21% |
| 38 | 170.2 | 5.10 | A | Raman and infrared | 14.5 | F 57%, Fe 28% |
| 39 | 176.2 | 5.28 | A | Raman and infrared | 14.2 | Fe 41%, F 31%, Ni 27% |
| 40 | 178.0 | 5.34 | A | Raman and infrared | 20.1 | F 55%, Fe 34% |
| 41 | 178.7 | 5.36 | A | Raman and infrared | 15.0 | F 52%, Fe 36% |
| 42 | 180.4 | 5.41 | A | Raman and infrared | 18.7 | F 50%, Fe 31%, Ni 18% |
| 43 | 184.5 | 5.53 | A | Raman and infrared | 18.1 | F 55%, Fe 23%, Ni 21% |
| 44 | 188.3 | 5.65 | A | Raman and infrared | 12.5 | Ni 35%, Fe 33%, F 31% |
| 45 | 190.4 | 5.71 | A | Raman and infrared | 15.6 | F 51%, Ni 28%, Fe 19% |
| 46 | 193.3 | 5.80 | A | Raman and infrared | 21.6 | F 62%, Ni 21%, Fe 16% |
| 47 | 195.6 | 5.86 | A | Raman and infrared | 10.4 | Ni 54%, F 24%, Fe 21% |
| 48 | 195.9 | 5.87 | A | Raman and infrared | 18.1 | F 46%, Ni 28%, Fe 25% |
| 49 | 198.9 | 5.96 | A | Raman and infrared | 26.2 | F 65%, Fe 19%, Ni 16% |
| 50 | 201.2 | 6.03 | A | Raman and infrared | 13.4 | F 63%, Fe 23% |
| 51 | 204.4 | 6.13 | A | Raman and infrared | 16.9 | F 64%, Ni 18%, Fe 17% |
| 52 | 206.5 | 6.19 | A | Raman and infrared | 13.8 | F 50%, Fe 28%, Ni 21% |
| 53 | 209.2 | 6.27 | A | Raman and infrared | 23.1 | F 55%, Fe 26%, Ni 18% |
| 54 | 216.1 | 6.48 | A | Raman and infrared | 12.6 | F 64%, Ni 24% |
| 55 | 219.5 | 6.58 | A | Raman and infrared | 24.4 | F 72%, Ni 17% |
| 56 | 224.8 | 6.74 | A | Raman and infrared | 12.0 | F 67%, Ni 17% |
| 57 | 228.8 | 6.86 | A | Raman and infrared | 20.1 | F 77% |
| 58 | 231.9 | 6.95 | A | Raman and infrared | 18.5 | F 56%, Ni 30% |
| 59 | 232.6 | 6.97 | A | Raman and infrared | 15.8 | F 77% |
| 60 | 235.0 | 7.05 | A | Raman and infrared | 17.7 | F 50%, Ni 29%, Fe 19% |
| 61 | 238.4 | 7.15 | A | Raman and infrared | 17.0 | F 64%, Ni 17% |
| 62 | 240.2 | 7.20 | A | Raman and infrared | 19.3 | F 67%, Ni 20% |
| 63 | 244.5 | 7.33 | A | Raman and infrared | 10.4 | F 55%, Fe 24%, Ni 16% |
| 64 | 248.1 | 7.44 | A | Raman and infrared | 17.9 | F 47%, Fe 28%, Ni 22% |
| 65 | 250.8 | 7.52 | A | Raman and infrared | 11.2 | F 69%, Ni 16% |
| 66 | 252.2 | 7.56 | A | Raman and infrared | 21.8 | F 51%, Ni 26%, Fe 20% |
| 67 | 260.5 | 7.81 | A | Raman and infrared | 22.9 | Fe 41%, Ni 32%, F 24% |
| 68 | 262.8 | 7.88 | A | Raman and infrared | 24.2 | F 41%, Fe 35%, Ni 21% |
| 69 | 265.5 | 7.96 | A | Raman and infrared | 25.7 | F 44%, Ni 32%, Fe 21% |
| 70 | 268.9 | 8.06 | A | Raman and infrared | 25.4 | F 44%, Fe 28%, Ni 26% |
| 71 | 269.5 | 8.08 | A | Raman and infrared | 22.0 | F 47%, Ni 27%, Fe 25% |
| 72 | 270.3 | 8.10 | A | Raman and infrared | 28.3 | F 45%, Ni 30%, Fe 24% |
| 73 | 273.8 | 8.21 | A | Raman and infrared | 19.8 | F 57%, Fe 21%, Ni 18% |
| 74 | 274.8 | 8.24 | A | Raman and infrared | 21.2 | Ni 39%, Fe 37%, F 23% |
| 75 | 276.1 | 8.28 | A | Raman and infrared | 12.8 | F 71%, Fe 16% |
| 76 | 278.0 | 8.34 | A | Raman and infrared | 6.7 | F 88% |
| 77 | 280.1 | 8.40 | A | Raman and infrared | 24.5 | F 67%, Fe 20% |
| 78 | 281.7 | 8.45 | A | Raman and infrared | 25.2 | F 65%, Fe 20% |
| 79 | 284.1 | 8.52 | A | Raman and infrared | 12.7 | F 74% |
| 80 | 286.0 | 8.57 | A | Raman and infrared | 20.3 | Fe 44%, F 30%, Ni 25% |
| 81 | 288.0 | 8.63 | A | Raman and infrared | 16.6 | F 57%, Fe 22%, Ni 20% |
| 82 | 289.8 | 8.69 | A | Raman and infrared | 26.2 | F 44%, Ni 28%, Fe 22% |
| 83 | 292.5 | 8.77 | A | Raman and infrared | 15.0 | F 73%, Fe 17% |
| 84 | 297.8 | 8.93 | A | Raman and infrared | 22.9 | F 61%, Ni 22%; stretches Ni–F |
| 85 | 300.0 | 9.00 | A | Raman and infrared | 6.2 | F 63%, Ni 23%; stretches Ni–F |
| 86 | 305.0 | 9.14 | A | Raman and infrared | 20.7 | F 48%, Ni 25%, Fe 22% |
| 87 | 306.7 | 9.20 | A | Raman and infrared | 19.7 | Fe 47%, F 28%, Ni 24% |
| 88 | 310.6 | 9.31 | A | Raman and infrared | 14.7 | F 49%, Ni 30% |
| 89 | 311.3 | 9.33 | A | Raman and infrared | 26.0 | Fe 43%, Ni 33%, F 22% |
| 90 | 316.8 | 9.50 | A | Raman and infrared | 27.9 | F 75% |
| 91 | 321.3 | 9.63 | A | Raman and infrared | 27.6 | F 60%, Fe 21%, Ni 18% |
| 92 | 323.7 | 9.70 | A | Raman and infrared | 24.1 | F 58%, Ni 23%, Fe 17% |
| 93 | 326.8 | 9.80 | A | Raman and infrared | 22.6 | F 56%, Ni 21%, Fe 21% |
| 94 | 330.0 | 9.89 | A | Raman and infrared | 24.5 | F 71% |
| 95 | 333.8 | 10.01 | A | Raman and infrared | 19.2 | F 72%, Fe 20% |
| 96 | 337.9 | 10.13 | A | Raman and infrared | 10.9 | F 71%, Fe 24%; stretches Ni–F |
| 97 | 342.7 | 10.28 | A | Raman and infrared | 14.9 | F 68%, Fe 26% |
| 98 | 346.4 | 10.39 | A | Raman and infrared | 15.3 | F 76%, Fe 16% |
| 99 | 348.1 | 10.44 | A | Raman and infrared | 11.5 | F 78%, Fe 16% |
| 100 | 350.4 | 10.50 | A | Raman and infrared | 16.9 | F 83% |
| 101 | 351.7 | 10.54 | A | Raman and infrared | 13.2 | F 84% |
| 102 | 354.2 | 10.62 | A | Raman and infrared | 19.7 | F 78%, Fe 15% |
| 103 | 357.2 | 10.71 | A | Raman and infrared | 13.7 | F 76% |
| 104 | 358.8 | 10.76 | A | Raman and infrared | 12.3 | F 55%, O 26%; stretches Ni–F |
| 105 | 359.4 | 10.78 | A | Raman and infrared | 16.7 | F 66% |
| 106 | 365.4 | 10.95 | A | Raman and infrared | 18.4 | F 76%, Ni 18%; stretches Ni–F |
| 107 | 366.2 | 10.98 | A | Raman and infrared | 26.2 | F 77%; stretches Ni–F |
| 108 | 368.1 | 11.03 | A | Raman and infrared | 16.0 | F 60%, O 23%; stretches Ni–F |
| 109 | 370.6 | 11.11 | A | Raman and infrared | 15.8 | F 70%, Ni 15% |
| 110 | 374.9 | 11.24 | A | Raman and infrared | 26.1 | F 69% |
| 111 | 377.0 | 11.30 | A | Raman and infrared | 18.6 | F 65%, O 18%; stretches Ni–F |
| 112 | 380.6 | 11.41 | A | Raman and infrared | 9.4 | O 45%, F 40% |
| 113 | 381.2 | 11.43 | A | Raman and infrared | 27.5 | F 77%; stretches Ni–F |
| 114 | 387.4 | 11.61 | A | Raman and infrared | 15.1 | F 58%, O 28%; stretches Ni–F |
| 115 | 394.0 | 11.81 | A | Raman and infrared | 19.1 | F 70%, O 16%; stretches Ni–F |
| 116 | 397.6 | 11.92 | A | Raman and infrared | 19.1 | F 79%; stretches Ni–F |
| 117 | 398.4 | 11.94 | A | Raman and infrared | 18.0 | F 75%; stretches Ni–F |
| 118 | 404.9 | 12.14 | A | Raman and infrared | 22.6 | F 74%; stretches Ni–F |
| 119 | 408.8 | 12.26 | A | Raman and infrared | 25.0 | F 68%, O 18%; stretches Ni–F |
| 120 | 411.1 | 12.32 | A | Raman and infrared | 20.5 | F 65%, O 23%; stretches Ni–F |
| 121 | 414.2 | 12.42 | A | Raman and infrared | 20.9 | F 79%; stretches Ni–F |
| 122 | 421.1 | 12.62 | A | Raman and infrared | 21.1 | F 82%; stretches Ni–F |
| 123 | 421.3 | 12.63 | A | Raman and infrared | 23.2 | F 75%; stretches Ni–F |
| 124 | 425.1 | 12.74 | A | Raman and infrared | 15.1 | F 81%; stretches Ni–F |
| 125 | 429.0 | 12.86 | A | Raman and infrared | 21.7 | F 80% |
| 126 | 430.9 | 12.92 | A | Raman and infrared | 18.7 | F 81%; stretches Ni–F |
| 127 | 440.4 | 13.20 | A | Raman and infrared | 6.8 | O 58%, F 27% |
| 128 | 441.8 | 13.25 | A | Raman and infrared | 14.5 | F 49%, O 38% |
| 129 | 449.2 | 13.47 | A | Raman and infrared | 8.0 | O 55%, F 31% |
| 130 | 455.3 | 13.65 | A | Raman and infrared | 20.7 | F 78%; stretches Ni–F |
| 131 | 458.6 | 13.75 | A | Raman and infrared | 16.4 | F 79% |
| 132 | 460.4 | 13.80 | A | Raman and infrared | 17.5 | F 82%; stretches Ni–F |
| 133 | 468.2 | 14.04 | A | Raman and infrared | 20.2 | F 84%; stretches Ni–F |
| 134 | 468.5 | 14.05 | A | Raman and infrared | 13.9 | F 55%, O 34% |
| 135 | 471.4 | 14.13 | A | Raman and infrared | 15.4 | F 88%; stretches Ni–F |
| 136 | 477.6 | 14.32 | A | Raman and infrared | 14.4 | F 51%, O 40% |
| 137 | 486.1 | 14.57 | A | Raman and infrared | 8.4 | O 64%, F 30% |
| 138 | 491.5 | 14.73 | A | Raman and infrared | 9.1 | O 62%, F 27%; stretches Fe–O |
| 139 | 512.9 | 15.38 | A | Raman and infrared | 18.7 | F 98%; stretches Ni–F |
| 140 | 516.2 | 15.48 | A | Raman and infrared | 17.6 | F 93%; stretches Ni–F |
| 141 | 520.4 | 15.60 | A | Raman and infrared | 23.3 | F 86%; stretches Ni–F |
| 142 | 525.7 | 15.76 | A | Raman and infrared | 23.7 | F 74%; stretches Ni–F |
| 143 | 526.7 | 15.79 | A | Raman and infrared | 6.6 | O 71%, F 24% |
| 144 | 531.5 | 15.93 | A | Raman and infrared | 25.2 | F 77%, Fe 16%; stretches Ni–F |
| 145 | 544.3 | 16.32 | A | Raman and infrared | 5.0 | O 78%, F 15%; stretches Fe–O |
| 146 | 566.0 | 16.97 | A | Raman and infrared | 4.7 | O 88%; stretches Fe–O |
| 147 | 571.6 | 17.14 | A | Raman and infrared | 7.5 | O 67%, F 20%; stretches Fe–O |

The eigenvectors of the lowest and highest modes follow, weighted by mass and of unit length, with one partner of any degenerate set:

| Atom | 42 cm⁻¹ (A) | 51 cm⁻¹ (A) | 67 cm⁻¹ (A) | 566 cm⁻¹ (A) | 572 cm⁻¹ (A) |
| --- | --- | --- | --- | --- | --- |
| F1 | -0.001 -0.025 0.015 | 0.087 0.153 -0.010 | 0.141 -0.097 0.040 | -0.032 0.007 0.036 | 0.005 -0.005 -0.010 |
| F2 | -0.054 -0.092 0.000 | 0.056 0.100 -0.001 | 0.121 -0.073 -0.009 | 0.004 -0.003 0.004 | -0.034 0.022 -0.047 |
| F3 | 0.069 0.112 0.000 | 0.012 0.011 -0.001 | -0.004 -0.003 -0.029 | -0.137 0.050 0.091 | -0.138 0.096 0.111 |
| F4 | 0.058 0.082 -0.002 | -0.044 -0.073 0.008 | -0.156 0.101 0.045 | 0.044 0.002 0.026 | -0.055 0.007 -0.051 |
| F5 | -0.064 -0.098 0.004 | -0.067 -0.104 -0.004 | -0.037 0.021 0.005 | 0.002 -0.001 0.003 | -0.025 0.014 -0.037 |
| F6 | -0.084 -0.127 0.000 | -0.009 -0.021 0.007 | 0.056 -0.029 0.006 | -0.003 0.001 0.004 | 0.030 -0.015 -0.042 |
| F7 | 0.022 0.033 0.020 | 0.082 0.129 -0.030 | 0.156 -0.107 -0.050 | -0.039 -0.020 -0.013 | -0.055 0.002 -0.049 |
| F8 | 0.012 0.022 -0.005 | -0.071 -0.111 0.002 | -0.154 0.098 -0.049 | 0.014 -0.002 -0.017 | 0.014 -0.007 -0.016 |
| F9 | -0.055 -0.085 -0.005 | -0.078 -0.115 0.004 | -0.100 0.062 -0.004 | 0.002 0.000 0.002 | -0.030 0.014 -0.041 |
| F10 | -0.065 -0.105 0.001 | 0.040 0.073 -0.001 | 0.049 -0.025 -0.012 | 0.003 -0.001 0.004 | -0.033 0.022 -0.047 |
| F11 | -0.018 -0.039 0.009 | 0.093 0.158 -0.004 | 0.108 -0.065 0.006 | -0.001 -0.001 -0.002 | 0.029 -0.024 -0.046 |
| F12 | 0.071 0.118 -0.006 | -0.004 -0.019 0.015 | -0.023 0.018 0.045 | 0.111 -0.028 -0.100 | -0.151 0.110 0.139 |
| F13 | -0.012 -0.014 -0.004 | -0.078 -0.128 0.005 | -0.096 0.055 -0.010 | -0.001 0.003 0.004 | 0.028 -0.016 -0.040 |
| F14 | -0.079 -0.124 -0.001 | -0.022 -0.046 0.009 | -0.041 0.027 -0.016 | -0.002 0.002 0.003 | 0.028 -0.023 -0.043 |
| F15 | -0.012 -0.009 -0.005 | 0.093 0.143 -0.001 | 0.148 -0.091 0.041 | 0.036 -0.023 -0.037 | 0.043 -0.033 -0.055 |
| F16 | -0.059 -0.089 0.007 | 0.073 0.112 -0.009 | 0.112 -0.069 0.007 | 0.003 -0.001 0.003 | -0.026 0.017 -0.040 |
| F17 | 0.070 0.117 -0.003 | 0.009 0.001 0.009 | 0.003 0.007 -0.022 | 0.054 -0.011 0.020 | -0.035 0.007 0.072 |
| F18 | 0.049 0.087 -0.003 | -0.050 -0.068 0.004 | -0.154 0.093 0.039 | 0.000 -0.030 0.007 | -0.037 0.055 -0.062 |
| F19 | -0.056 -0.101 -0.007 | -0.073 -0.096 0.005 | -0.030 0.018 0.003 | 0.003 -0.002 0.004 | -0.028 0.024 -0.044 |
| F20 | -0.077 -0.129 0.003 | -0.022 -0.015 -0.016 | 0.054 -0.032 0.006 | -0.002 0.002 0.004 | 0.026 -0.021 -0.042 |
| F21 | 0.027 0.037 -0.013 | 0.077 0.126 0.022 | 0.150 -0.098 -0.036 | 0.012 0.044 -0.007 | -0.022 0.048 -0.051 |
| F22 | 0.018 0.028 0.002 | -0.073 -0.111 0.001 | -0.153 0.091 -0.044 | -0.034 0.016 0.033 | 0.054 -0.039 -0.066 |
| F23 | -0.056 -0.084 0.005 | -0.066 -0.116 -0.009 | -0.096 0.057 -0.008 | 0.002 -0.003 0.004 | -0.026 0.022 -0.041 |
| F24 | -0.071 -0.115 0.000 | 0.041 0.070 -0.004 | 0.057 -0.034 -0.021 | 0.002 -0.002 0.003 | -0.027 0.016 -0.040 |
| F25 | -0.024 -0.027 -0.007 | 0.098 0.142 0.001 | 0.104 -0.071 0.005 | -0.008 0.004 0.012 | 0.027 -0.013 -0.036 |
| F26 | 0.074 0.118 0.000 | -0.006 -0.016 0.000 | -0.028 0.015 0.032 | -0.020 -0.020 -0.052 | -0.035 0.009 0.095 |
| F27 | -0.007 -0.010 -0.001 | -0.077 -0.122 0.002 | -0.084 0.051 -0.003 | 0.000 -0.002 -0.003 | 0.029 -0.019 -0.039 |
| F28 | -0.078 -0.128 0.002 | -0.037 -0.036 -0.015 | -0.033 0.028 -0.011 | -0.002 0.001 0.003 | 0.025 -0.013 -0.037 |
| Fe1 | 0.121 0.198 -0.006 | 0.012 -0.005 0.014 | 0.021 -0.009 0.112 | -0.086 0.021 0.007 | 0.031 -0.037 -0.166 |
| Fe2 | -0.108 -0.180 0.009 | 0.091 0.163 -0.014 | 0.140 -0.085 0.001 | 0.000 0.000 -0.003 | -0.004 0.004 0.050 |
| Fe3 | -0.023 -0.044 0.009 | 0.166 0.271 -0.014 | 0.207 -0.132 0.004 | -0.003 -0.010 -0.001 | 0.012 -0.014 0.048 |
| Fe4 | 0.122 0.194 -0.001 | -0.007 -0.014 0.003 | -0.067 0.044 -0.094 | 0.057 -0.028 0.017 | 0.017 -0.019 -0.168 |
| Fe5 | 0.007 0.010 -0.006 | -0.135 -0.213 0.006 | -0.197 0.117 -0.014 | 0.001 0.009 -0.007 | 0.003 -0.011 0.047 |
| Fe6 | -0.141 -0.226 -0.001 | -0.043 -0.054 -0.005 | 0.016 0.001 -0.001 | -0.001 0.001 -0.004 | 0.011 -0.007 0.049 |
| Fe7 | -0.103 -0.163 0.000 | -0.126 -0.196 0.003 | -0.108 0.063 -0.010 | 0.000 0.000 -0.003 | -0.010 0.006 0.047 |
| Fe8 | -0.114 -0.177 -0.001 | 0.101 0.157 -0.002 | 0.136 -0.078 -0.001 | 0.001 0.000 -0.005 | -0.004 0.001 0.048 |
| Fe9 | 0.075 0.104 0.013 | 0.097 0.168 -0.015 | 0.183 -0.123 0.014 | -0.004 -0.008 -0.044 | 0.002 0.005 -0.023 |
| Fe10 | 0.006 0.012 0.003 | -0.137 -0.211 -0.003 | -0.191 0.115 -0.018 | -0.006 -0.006 -0.006 | 0.012 0.001 0.049 |
| Ni1 | 0.106 0.168 -0.002 | -0.059 -0.097 0.007 | -0.201 0.124 0.014 | 0.012 -0.019 0.095 | -0.031 0.001 -0.075 |
| Ni2 | -0.104 -0.164 -0.001 | -0.131 -0.193 -0.007 | -0.116 0.068 -0.006 | 0.000 0.000 -0.004 | 0.000 -0.002 0.048 |
| Ni3 | 0.072 0.124 -0.004 | 0.099 0.138 0.006 | 0.184 -0.122 -0.014 | -0.037 0.005 -0.113 | -0.040 -0.010 -0.064 |
| Ni4 | 0.123 0.205 -0.005 | 0.006 -0.007 0.011 | 0.005 0.001 0.079 | -0.025 0.013 0.027 | 0.019 -0.030 -0.142 |
| Ni5 | 0.105 0.167 -0.005 | -0.065 -0.107 0.007 | -0.205 0.131 0.001 | 0.002 0.008 0.059 | 0.005 0.006 -0.040 |
| Ni6 | -0.024 -0.047 0.003 | 0.166 0.272 -0.003 | 0.209 -0.136 0.026 | 0.011 0.011 -0.003 | 0.006 0.005 0.046 |
| Ni7 | 0.121 0.202 -0.004 | 0.008 -0.016 0.009 | -0.053 0.036 -0.065 | 0.018 -0.024 0.003 | 0.003 -0.014 -0.133 |
| Ni8 | -0.144 -0.227 0.004 | -0.038 -0.053 -0.007 | 0.024 -0.006 -0.008 | 0.000 0.000 -0.004 | -0.001 0.001 0.048 |
| O1 | 0.061 0.102 -0.003 | -0.014 -0.023 0.001 | -0.048 0.027 -0.018 | -0.197 -0.121 -0.246 | 0.216 0.133 0.413 |
| O2 | 0.055 0.102 -0.014 | 0.023 0.005 0.023 | 0.024 -0.009 0.024 | 0.336 0.293 0.294 | 0.249 0.175 0.345 |
| O3 | 0.061 0.096 -0.001 | -0.004 -0.019 0.009 | -0.048 0.035 -0.011 | 0.129 0.156 -0.470 | -0.035 -0.198 0.313 |
| O4 | 0.065 0.095 0.008 | 0.003 0.017 -0.011 | 0.029 -0.018 0.018 | -0.164 -0.256 0.355 | -0.030 -0.176 0.222 |

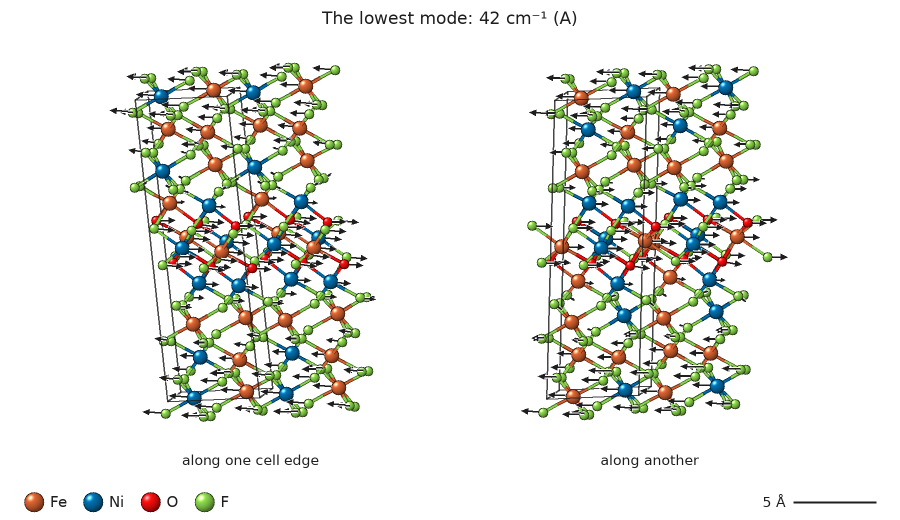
The lowest mode of ordering F1-718 (P1), at 42 cm⁻¹ (A). Its kinetic energy and motion: Ni 32%, Fe 32%, F 30%. The arrows give the atoms' displacements, much enlarged and seen along two edges of the cell. Those under 15% of the largest are left out.

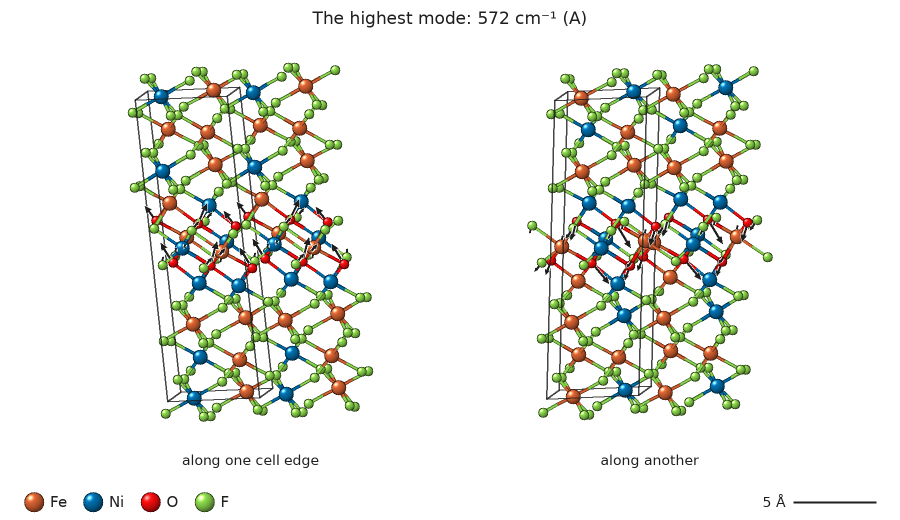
The highest mode of ordering F1-718 (P1), at 572 cm⁻¹ (A). Its kinetic energy and motion: O 67%, F 20%; stretches Fe–O. The arrows give the atoms' displacements, much enlarged and seen along two edges of the cell. Those under 15% of the largest are left out.

#### Convergence and error bars

To test the settings, a mode was frozen in, by 0.03 Å for the atom that moves most, in both senses. The table has its normal coordinate Q in Å √amu, and the returned forces projected on it, in eV/(Å √amu). The frequency is 521.47 times the root of (F₋ − F₊)/2Q.

| Mode | k-mesh | Cutoff (eV) | Q | F₊ | F₋ | cm⁻¹ |
| --- | --- | --- | --- | --- | --- | --- |
| 431 cm⁻¹ (A) | 6×6×2 | 500 | 0.36876 | -0.254224 | 0.250194 | 431.26 |
| 431 cm⁻¹ (A) | 7×7×2 | 500 | 0.36876 | -0.254223 | 0.250200 | 431.26 |
| 431 cm⁻¹ (A) | 6×6×2 | 650 | 0.36876 | -0.254541 | 0.250556 | 431.55 |
| 572 cm⁻¹ (A) | 6×6×2 | 500 | 0.24765 | -0.298128 | 0.297314 | 571.76 |
| 572 cm⁻¹ (A) | 7×7×2 | 500 | 0.24765 | -0.298128 | 0.297317 | 571.76 |
| 572 cm⁻¹ (A) | 6×6×2 | 650 | 0.24765 | -0.298287 | 0.297344 | 571.85 |

So the mode at 431 cm⁻¹ (A) moves by 0.00 for the finer mesh, 0.29 for the higher cutoff, 0.40 for freezing the mode in place of single atoms and 0.07 for the noise in the force constants, which add in quadrature to ±0.6 cm⁻¹.

So the mode at 572 cm⁻¹ (A) moves by 0.00 for the finer mesh, 0.09 for the higher cutoff, 0.19 for freezing the mode in place of single atoms and 0.03 for the noise in the force constants, which add in quadrature to ±0.3 cm⁻¹.

The error bars are numerical, and rounded up. They leave out the functional's own error, which is usually the larger, and all effects of temperature.

#### Against the learned potential

The search kept no frequencies for this cell, so they can't be compared.

```
Our DFT code, r²SCAN+rVV10+U with spin, the search for a lower electronic state: 50 atoms (P1 at rest), 3×3×1 k-points, 500 eV, 175 s on one NVIDIA GB200 GPU
Our DFT code, r²SCAN+rVV10+U with spin, a relaxation of the cell and the atoms: 50 atoms (P1 at rest), 5×5×2 k-points, 500 eV, 21.8 min on one NVIDIA GB200 GPU
Our DFT code, r²SCAN+rVV10+U with spin, the forces and stress at rest: 50 atoms (P1 at rest), 5×5×2 k-points, 500 eV, 4.2 min on one NVIDIA GB200 GPU
Our DFT code, r²SCAN+rVV10+U with spin, the forces of a displaced cell: 50 atoms (P1 at rest), 5×5×2 k-points, 500 eV, 43 s (median of 305 runs) on one NVIDIA GB200 GPU
Our DFT code, r²SCAN+rVV10+U with spin, the forces of a frozen mode: 50 atoms (P1 at rest), 5×5×2 k-points, 500 eV, 42 s (median of 4 runs) on one NVIDIA GB200 GPU
Our DFT code, r²SCAN+rVV10+U with spin, the forces of a frozen mode: 50 atoms (P1 at rest), 7×7×2 k-points, 500 eV, 79 s (median of 4 runs) on one NVIDIA GB200 GPU
Our DFT code, r²SCAN+rVV10+U with spin, the forces of a frozen mode: 50 atoms (P1 at rest), 5×5×2 k-points, 650 eV, 61 s (median of 4 runs) on one NVIDIA GB200 GPU
Our DFT code, r²SCAN+rVV10+U with spin, the search for a lower electronic state: 50 atoms (P1 at rest), 3×3×1 k-points, 500 eV, 4.7 min on one NVIDIA GB200 GPU
Our DFT code, r²SCAN+rVV10+U with spin, a relaxation of the cell and the atoms: 50 atoms (P1 at rest), 6×6×2 k-points, 500 eV, 35.7 min on one NVIDIA GB200 GPU
Our DFT code, r²SCAN+rVV10+U with spin, the forces and stress at rest: 50 atoms (P1 at rest), 6×6×2 k-points, 500 eV, 7.1 min on one NVIDIA GB200 GPU
Our DFT code, r²SCAN+rVV10+U with spin, the forces of a displaced cell: 50 atoms (P1 at rest), 6×6×2 k-points, 500 eV, 64 s (median of 304 runs) on one NVIDIA GB200 GPU
Our DFT code, r²SCAN+rVV10+U with spin, the forces of a frozen mode: 50 atoms (P1 at rest), 6×6×2 k-points, 500 eV, 70 s (median of 4 runs) on one NVIDIA GB200 GPU
Our DFT code, r²SCAN+rVV10+U with spin, the forces of a frozen mode: 50 atoms (P1 at rest), 7×7×2 k-points, 500 eV, 90 s (median of 4 runs) on one NVIDIA GB200 GPU
Our DFT code, r²SCAN+rVV10+U with spin, the forces of a frozen mode: 50 atoms (P1 at rest), 6×6×2 k-points, 650 eV, 97 s (median of 4 runs) on one NVIDIA GB200 GPU
```

### Limits

Only Γ was calculated, so these modes say nothing of distortions that enlarge the cell. They are harmonic, at 0 K.

## Permittivity and Born charges: polymorph F1 of Fe5Ni4O2F14

Polymorph F1 of Fe5Ni4O2F14 has several orderings, and each that is calculated stands for those nearest to it. At 300 K, ordering F1-420 (P1) stands for 56% and ordering F1-718 (P1) stands for 44% of the polymorph.

### Ordering F1-420 (P1)

#### The electrons' response

A steady field polarises the electrons while the nuclei stay where they are. Density-functional perturbation theory gives that response, local fields included, here in HSE06 in our DFT code, starting from a mesh of 3×3×1 k-points. The cell is the one that was relaxed for the vibrations, in r²SCAN+rVV10 with a Hubbard U of 2.67 eV on Fe and 3.56 eV on Ni, and the axes are its Cartesian ones. The gap in this run is 2.80 eV.

It printed the following, with the sites numbered from 0 in the order F1, F2, F3, F4, F5, F6, F7, F8, F9, F10, F11, F12, F13, F14, F15, F16, F17, F18, F19, F20, F21, F22, F23, F24, F25, F26, F27, F28, Ni1, Ni2, Ni3, Ni4, Ni5, Ni6, Ni7, Ni8, Fe1, Fe2, Fe3, Fe4, Fe5, Fe6, Fe7, Fe8, Fe9, Fe10, O1, O2, O3, O4.

```
  ε∞ (high-frequency dielectric tensor):
        2.689723     0.073835    -0.017352
        0.073837     2.753560     0.013557
       -0.017353     0.013564     2.597731
  Born effective charges Z* (e; rows j = field, columns β = displacement):
    site 0:
        -1.12818   -0.00632   -0.36773
        -0.01344   -1.21143    0.24011
        -0.39439    0.25172   -1.13879
    site 1:
        -1.18105   -0.00417    0.39773
        -0.01075   -1.14219   -0.23100
         0.43501   -0.25786   -1.16419
    site 2:
        -1.46913    0.22513   -0.18872
         0.23427   -1.31435    0.13962
        -0.08356    0.04479   -0.74718
    site 3:
        -1.19222   -0.00205    0.50011
        -0.03481   -1.11964   -0.23833
         0.53215   -0.28434   -1.19286
    site 4:
        -1.19627    0.03341    0.39031
         0.03348   -1.17138   -0.25251
         0.43571   -0.27892   -1.20286
    site 5:
        -1.15595   -0.01505   -0.35847
        -0.02289   -1.12415    0.20137
        -0.41441    0.24357   -1.13628
    site 6:
        -1.14222    0.02343    0.46268
         0.02309   -1.22515   -0.33380
         0.49644   -0.41448   -1.24715
    site 7:
        -1.13788    0.00180   -0.37669
         0.00697   -1.15575    0.24786
        -0.42007    0.28132   -1.15186
    site 8:
        -1.20068    0.03302    0.39343
         0.02723   -1.16597   -0.24568
         0.43861   -0.27539   -1.19681
    site 9:
        -1.17150   -0.01218    0.37656
        -0.01857   -1.12695   -0.21474
         0.41683   -0.24837   -1.14327
    site 10:
        -1.19131   -0.00337   -0.38646
        -0.01315   -1.14224    0.21811
        -0.44338    0.26081   -1.16964
    site 11:
        -1.53693    0.25387   -0.20527
         0.21549   -1.19355    0.16943
        -0.12123    0.08786   -0.79059
    site 12:
        -1.18356   -0.02011   -0.38070
        -0.02608   -1.15152    0.21590
        -0.42776    0.26334   -1.18039
    site 13:
        -1.14170   -0.00193   -0.36540
         0.00428   -1.18639    0.24791
        -0.42513    0.27598   -1.18346
    site 14:
        -1.14799   -0.03209   -0.39301
        -0.04352   -1.17321    0.21311
        -0.43315    0.27147   -1.18713
    site 15:
        -1.12036    0.00367    0.35648
         0.01019   -1.17434   -0.24828
         0.40059   -0.26724   -1.14007
    site 16:
        -1.52960    0.23463   -0.16884
         0.24555   -1.37151    0.11297
        -0.04590    0.01876   -0.71571
    site 17:
        -1.13072   -0.03722    0.41255
        -0.01011   -1.17362   -0.29406
         0.48579   -0.28778   -1.15983
    site 18:
        -1.15025    0.00992    0.35700
         0.00987   -1.13449   -0.22433
         0.40524   -0.25003   -1.17694
    site 19:
        -1.14994    0.00295   -0.36468
         0.00976   -1.18114    0.25174
        -0.42649    0.28856   -1.16746
    site 20:
        -1.09501   -0.01438    0.42736
         0.00734   -1.18903   -0.31083
         0.48820   -0.34439   -1.20128
    site 21:
        -1.17347   -0.04748   -0.35609
        -0.05393   -1.16360    0.22931
        -0.41661    0.25725   -1.13813
    site 22:
        -1.14325    0.01195    0.35617
         0.01627   -1.14251   -0.23076
         0.40121   -0.25383   -1.17815
    site 23:
        -1.14183    0.00832    0.37871
         0.01707   -1.18288   -0.26668
         0.42124   -0.28364   -1.17003
    site 24:
        -1.12115   -0.00079   -0.33391
         0.00700   -1.16111    0.23399
        -0.39922    0.26961   -1.13784
    site 25:
        -1.49397    0.27068   -0.26800
         0.29031   -1.24307    0.11302
        -0.15460    0.09931   -0.83876
    site 26:
        -1.13239    0.00289   -0.35723
         0.01013   -1.17655    0.25580
        -0.42216    0.27850   -1.18833
    site 27:
        -1.17063   -0.01544   -0.38132
        -0.02355   -1.13849    0.21905
        -0.43002    0.26100   -1.18547
    site 28:
         2.17597    0.00287    0.00651
        -0.01971    2.14955   -0.00828
        -0.00320    0.00172    1.26970
    site 29:
         2.22532    0.04660    0.05415
         0.07473    2.18989   -0.04220
         0.02513   -0.00852    1.24905
    site 30:
         2.23305    0.02023   -0.09300
         0.02441    2.21628    0.05875
        -0.17482    0.10238    2.24040
    site 31:
         2.08071    0.24289    0.05523
         0.22965    2.26084   -0.01377
         0.06376   -0.05884    2.13075
    site 32:
         2.22748    0.01147    0.05500
         0.01364    2.23531   -0.03104
         0.17205   -0.10702    2.23375
    site 33:
         2.19608    0.01526   -0.08167
         0.00701    2.27105    0.06859
        -0.16362    0.12879    2.21561
    site 34:
         2.21147    0.04021    0.05334
         0.04236    2.29084   -0.04217
         0.01483   -0.02821    1.27072
    site 35:
         2.20687    0.00965   -0.07908
         0.00369    2.25037    0.06735
        -0.16549    0.10958    2.22051
    site 36:
         2.21916    0.30730   -0.05245
         0.33800    2.34392   -0.08985
        -0.04879   -0.09150    2.24513
    site 37:
         2.40791   -0.03138    0.17388
        -0.01245    2.31663   -0.11021
         0.27932   -0.16214    2.42285
    site 38:
         2.38124    0.00263    0.21204
         0.00324    2.37774   -0.13192
         0.33543   -0.21082    2.37757
    site 39:
         2.40796    0.00441   -0.24366
         0.01191    2.37851    0.15989
        -0.34056    0.20537    2.34508
    site 40:
         2.03828    0.24725    0.03831
         0.20570    2.43630    0.11371
         0.02838    0.11711    2.34766
    site 41:
         2.39702   -0.00102   -0.26517
         0.00961    2.37762    0.14467
        -0.35391    0.20161    2.35388
    site 42:
         2.36743   -0.05202    0.24565
        -0.05639    2.34216   -0.14578
         0.20774   -0.12067    1.27270
    site 43:
         2.35126   -0.04213    0.18260
        -0.05694    2.36365   -0.10592
         0.27148   -0.18772    2.42303
    site 44:
         1.95909    0.23485    0.07531
         0.21833    2.47807    0.11081
         0.04361    0.13626    2.27579
    site 45:
         2.35802    0.00174   -0.25965
        -0.00850    2.38709    0.16312
        -0.33850    0.21647    2.39343
    site 46:
        -1.72699   -0.51025    0.16724
        -0.49156   -2.15103   -0.06583
         0.09300    0.01433   -1.54332
    site 47:
        -1.64251   -0.50236    0.02586
        -0.44891   -2.14019   -0.11340
         0.04307   -0.04551   -1.48726
    site 48:
        -1.69992   -0.49506    0.14587
        -0.51570   -2.18741   -0.07522
         0.10262   -0.07723   -1.51431
    site 49:
        -1.64578   -0.45624    0.02712
        -0.46960   -2.15099   -0.12962
         0.00952   -0.14305   -1.51223
  Z* charge neutrality: 2.070e-4 e pre-enforcement
```

The principal values of the electronic permittivity ε∞ are 2.589, 2.650 and 2.802, with a mean of 2.680. Their square roots, 1.609, 1.628 and 1.674, are the refractive indices well below the gap and above the vibrations.

The log of the vibrations tells of the spins and the U.

With spin, this code has no perturbation theory for an electric field in r²SCAN, so that is in the hybrid HSE06, without a U, on the same structure and in the same spin order.

#### Born charges

A Born charge Z*(αβ) is the dipole along α that appears for each Å that the atom moves along β, which is also the force along β in a field along α. The charges have to sum to zero over the cell. Our DFT code's raw ones missed that by 0.00021 e, which it took off itself. The printed tensors come to the following in e, for one atom of each site:

| Site | Atoms | Mean | Principal values of the symmetric part |
| --- | --- | --- | --- |
| F1 | 1 | -1.159 | -1.60 -1.20 -0.69 |
| F2 | 1 | -1.162 | -1.65 -1.16 -0.68 |
| F3 | 1 | -1.177 | -1.66 -1.15 -0.72 |
| F4 | 1 | -1.168 | -1.76 -1.15 -0.60 |
| F5 | 1 | -1.190 | -1.70 -1.15 -0.72 |
| F6 | 1 | -1.139 | -1.58 -1.15 -0.69 |
| F7 | 1 | -1.205 | -1.83 -1.17 -0.61 |
| F8 | 1 | -1.148 | -1.63 -1.15 -0.67 |
| F9 | 1 | -1.188 | -1.70 -1.15 -0.72 |
| F10 | 1 | -1.147 | -1.61 -1.15 -0.68 |
| F11 | 1 | -1.168 | -1.65 -1.16 -0.69 |
| F12 | 1 | -1.174 | -1.70 -1.08 -0.74 |
| F13 | 1 | -1.172 | -1.64 -1.18 -0.70 |
| F14 | 1 | -1.171 | -1.64 -1.17 -0.70 |
| F15 | 1 | -1.169 | -1.63 -1.20 -0.67 |
| F16 | 1 | -1.145 | -1.60 -1.15 -0.68 |
| F17 | 1 | -1.206 | -1.72 -1.20 -0.70 |
| F18 | 1 | -1.155 | -1.68 -1.18 -0.61 |
| F19 | 1 | -1.154 | -1.61 -1.13 -0.72 |
| F20 | 1 | -1.166 | -1.65 -1.17 -0.69 |
| F21 | 1 | -1.162 | -1.73 -1.16 -0.60 |
| F22 | 1 | -1.158 | -1.59 -1.21 -0.67 |
| F23 | 1 | -1.155 | -1.62 -1.13 -0.72 |
| F24 | 1 | -1.165 | -1.65 -1.16 -0.68 |
| F25 | 1 | -1.140 | -1.58 -1.15 -0.69 |
| F26 | 1 | -1.192 | -1.74 -1.06 -0.78 |
| F27 | 1 | -1.166 | -1.64 -1.16 -0.70 |
| F28 | 1 | -1.165 | -1.64 -1.16 -0.69 |
| Ni1 | 1 | 1.865 | 1.27 2.15 2.18 |
| Ni2 | 1 | 1.888 | 1.25 2.15 2.27 |
| Ni3 | 1 | 2.230 | 2.07 2.24 2.38 |
| Ni4 | 1 | 2.157 | 1.90 2.15 2.42 |
| Ni5 | 1 | 2.232 | 2.09 2.24 2.36 |
| Ni6 | 1 | 2.228 | 2.05 2.25 2.38 |
| Ni7 | 1 | 1.924 | 1.27 2.20 2.31 |
| Ni8 | 1 | 2.226 | 2.07 2.24 2.37 |
| Fe1 | 1 | 2.269 | 1.95 2.22 2.64 |
| Fe2 | 1 | 2.382 | 2.15 2.32 2.68 |
| Fe3 | 1 | 2.379 | 2.05 2.38 2.70 |
| Fe4 | 1 | 2.377 | 2.02 2.39 2.71 |
| Fe5 | 1 | 2.274 | 1.94 2.29 2.60 |
| Fe6 | 1 | 2.376 | 2.02 2.39 2.73 |
| Fe7 | 1 | 1.994 | 1.21 2.30 2.47 |
| Fe8 | 1 | 2.379 | 2.14 2.32 2.68 |
| Fe9 | 1 | 2.238 | 1.87 2.22 2.62 |
| Fe10 | 1 | 2.380 | 2.03 2.38 2.74 |
| O1 | 1 | -1.807 | -2.49 -1.61 -1.33 |
| O2 | 1 | -1.757 | -2.43 -1.52 -1.32 |
| O3 | 1 | -1.801 | -2.50 -1.61 -1.29 |
| O4 | 1 | -1.770 | -2.44 -1.54 -1.33 |

The mean Born charges are -1.17 on F (nominally -1), +2.09 on Ni (nominally +2), +2.30 on Fe (nominally +2) and -1.78 on O (nominally -2). A Born charge differs from the ion's own charge because electrons shift along the bonds as their lengths change. The nominal charges are only those assumed for the formula, and needn't be the ions' own.

#### The lattice's part

In a slow field the ions move too, along the modes that were calculated for the vibrations at Γ. A mode with the mass-weighted eigenvector e has the dipole p(α) = Σ Z*(αβ) e(β)/√m, summed over the atoms, and adds 4π(e²/4πε₀) p(α) p(β)/(V ω²) to the permittivity, where e²/4πε₀ = 14.400 eV Å.

For the mode that adds most, at 434 cm⁻¹ (A), |p|² is 1.04485 e²/amu, ω² is 0.69380 eV/Å²/amu and V is 574.69 Å³. So it adds 4π × 14.400 × 1.04485/(574.69 × 0.69380) = 0.474 to the trace, or 0.158 to the mean. All the real modes that carry a dipole follow.

| cm⁻¹ | Symmetry | Dipole p (e/√amu) | Δε xx | yy | zz | yz | xz | xy | Mean |
| --- | --- | --- | --- | --- | --- | --- | --- | --- | --- |
| 42.4 | A | -0.0058 -0.0068 0.0067 | 0.002 | 0.002 | 0.002 | -0.002 | -0.002 | 0.002 | 0.002 |
| 51.1 | A | 0.0031 0.0079 0.0132 | 0.000 | 0.002 | 0.006 | 0.003 | 0.001 | 0.001 | 0.003 |
| 64.2 | A | -0.0023 0.0000 0.0031 | 0.000 | 0.000 | 0.000 | 0.000 | 0.000 | 0.000 | 0.000 |
| 69.9 | A | -0.0067 0.0001 -0.0018 | 0.001 | 0.000 | 0.000 | 0.000 | 0.000 | 0.000 | 0.000 |
| 75.2 | A | 0.0263 -0.0257 -0.0085 | 0.010 | 0.010 | 0.001 | 0.003 | -0.003 | -0.010 | 0.007 |
| 83.3 | A | -0.0183 -0.0263 0.0082 | 0.004 | 0.009 | 0.001 | -0.003 | -0.002 | 0.006 | 0.004 |
| 87.3 | A | -0.0144 -0.0174 -0.0041 | 0.002 | 0.003 | 0.000 | 0.001 | 0.001 | 0.003 | 0.002 |
| 95.6 | A | 0.0102 0.0369 -0.0187 | 0.001 | 0.013 | 0.003 | -0.006 | -0.002 | 0.004 | 0.006 |
| 98.2 | A | 0.0181 -0.0061 -0.0187 | 0.003 | 0.000 | 0.003 | 0.001 | -0.003 | -0.001 | 0.002 |
| 103.4 | A | -0.0117 0.0170 -0.0353 | 0.001 | 0.002 | 0.010 | -0.005 | 0.003 | -0.002 | 0.004 |
| 103.8 | A | 0.0046 -0.0149 0.0081 | 0.000 | 0.002 | 0.001 | -0.001 | 0.000 | -0.001 | 0.001 |
| 107.9 | A | -0.0175 0.0279 -0.0061 | 0.002 | 0.006 | 0.000 | -0.001 | 0.001 | -0.004 | 0.003 |
| 111.4 | A | -0.0149 0.0162 0.0066 | 0.002 | 0.002 | 0.000 | 0.001 | -0.001 | -0.002 | 0.001 |
| 113.6 | A | -0.0155 0.0100 0.0267 | 0.002 | 0.001 | 0.005 | 0.002 | -0.003 | -0.001 | 0.002 |
| 115.6 | A | -0.0122 0.0069 -0.0457 | 0.001 | 0.000 | 0.013 | -0.002 | 0.004 | -0.001 | 0.005 |
| 117.3 | A | -0.0534 0.0067 0.0205 | 0.018 | 0.000 | 0.003 | 0.001 | -0.007 | -0.002 | 0.007 |
| 123.4 | A | 0.0557 0.0129 -0.0485 | 0.017 | 0.001 | 0.013 | -0.004 | -0.015 | 0.004 | 0.011 |
| 124.8 | A | 0.0136 -0.0345 0.0017 | 0.001 | 0.007 | 0.000 | 0.000 | 0.000 | -0.003 | 0.003 |
| 125.4 | A | -0.0514 -0.0605 0.0170 | 0.014 | 0.020 | 0.002 | -0.006 | -0.005 | 0.017 | 0.012 |
| 127.6 | A | -0.0061 -0.0519 -0.0336 | 0.000 | 0.014 | 0.006 | 0.009 | 0.001 | 0.002 | 0.007 |
| 130.2 | A | -0.0116 -0.0202 -0.0192 | 0.001 | 0.002 | 0.002 | 0.002 | 0.001 | 0.001 | 0.002 |
| 138.8 | A | -0.0879 -0.1194 0.0112 | 0.034 | 0.063 | 0.001 | -0.006 | -0.004 | 0.047 | 0.033 |
| 141.2 | A | -0.0259 0.0044 0.0852 | 0.003 | 0.000 | 0.031 | 0.002 | -0.009 | 0.000 | 0.011 |
| 145.2 | A | 0.0305 -0.0452 0.1879 | 0.004 | 0.008 | 0.143 | -0.034 | 0.023 | -0.006 | 0.052 |
| 147.5 | A | -0.0385 0.0405 -0.0115 | 0.006 | 0.006 | 0.001 | -0.002 | 0.002 | -0.006 | 0.004 |
| 152.6 | A | -0.0990 0.0317 -0.0298 | 0.036 | 0.004 | 0.003 | -0.003 | 0.011 | -0.012 | 0.014 |
| 153.8 | A | -0.1021 0.0502 0.0189 | 0.038 | 0.009 | 0.001 | 0.003 | -0.007 | -0.019 | 0.016 |
| 155.3 | A | -0.0872 0.0577 -0.0076 | 0.027 | 0.012 | 0.000 | -0.002 | 0.002 | -0.018 | 0.013 |
| 155.6 | A | 0.0581 -0.0390 -0.1391 | 0.012 | 0.005 | 0.068 | 0.019 | -0.029 | -0.008 | 0.029 |
| 158.2 | A | 0.0172 -0.0246 -0.1894 | 0.001 | 0.002 | 0.123 | 0.016 | -0.011 | -0.001 | 0.042 |
| 161.8 | A | 0.0399 -0.0339 0.0237 | 0.005 | 0.004 | 0.002 | -0.003 | 0.003 | -0.004 | 0.004 |
| 162.9 | A | 0.0298 -0.0116 -0.2187 | 0.003 | 0.000 | 0.154 | 0.008 | -0.021 | -0.001 | 0.053 |
| 163.0 | A | 0.0474 -0.0185 0.0682 | 0.007 | 0.001 | 0.015 | -0.004 | 0.010 | -0.003 | 0.008 |
| 165.6 | A | -0.0693 0.0350 -0.0220 | 0.015 | 0.004 | 0.002 | -0.002 | 0.005 | -0.008 | 0.007 |
| 167.1 | A | 0.0500 -0.0248 0.1307 | 0.008 | 0.002 | 0.052 | -0.010 | 0.020 | -0.004 | 0.021 |
| 169.6 | A | 0.0133 0.0060 -0.1239 | 0.001 | 0.000 | 0.046 | -0.002 | -0.005 | 0.000 | 0.015 |
| 172.9 | A | 0.1295 -0.1069 0.3165 | 0.048 | 0.033 | 0.287 | -0.097 | 0.117 | -0.040 | 0.123 |
| 173.6 | A | -0.1101 0.0548 -0.0117 | 0.034 | 0.009 | 0.000 | -0.002 | 0.004 | -0.017 | 0.014 |
| 175.5 | A | -0.0826 0.0231 -0.1779 | 0.019 | 0.001 | 0.088 | -0.011 | 0.041 | -0.005 | 0.036 |
| 177.3 | A | -0.0387 0.0172 -0.1429 | 0.004 | 0.001 | 0.056 | -0.007 | 0.015 | -0.002 | 0.020 |
| 178.2 | A | -0.2069 0.1188 -0.0598 | 0.115 | 0.038 | 0.010 | -0.019 | 0.033 | -0.066 | 0.054 |
| 180.8 | A | -0.1168 0.1081 -0.1832 | 0.036 | 0.031 | 0.088 | -0.052 | 0.056 | -0.033 | 0.051 |
| 182.2 | A | -0.1416 0.0781 -0.1899 | 0.052 | 0.016 | 0.093 | -0.038 | 0.069 | -0.029 | 0.053 |
| 184.7 | A | 0.1749 -0.0781 -0.0522 | 0.077 | 0.015 | 0.007 | 0.010 | -0.023 | -0.034 | 0.033 |
| 187.8 | A | 0.1737 -0.1132 -0.0697 | 0.073 | 0.031 | 0.012 | 0.019 | -0.029 | -0.048 | 0.039 |
| 189.8 | A | -0.0204 0.0369 0.0777 | 0.001 | 0.003 | 0.014 | 0.007 | -0.004 | -0.002 | 0.006 |
| 195.3 | A | 0.1863 -0.0796 -0.1018 | 0.078 | 0.014 | 0.023 | 0.018 | -0.043 | -0.033 | 0.038 |
| 197.7 | A | -0.1045 0.0769 0.3936 | 0.024 | 0.013 | 0.340 | 0.066 | -0.090 | -0.018 | 0.125 |
| 201.3 | A | 0.0401 -0.0470 0.2394 | 0.003 | 0.005 | 0.121 | -0.024 | 0.020 | -0.004 | 0.043 |
| 201.6 | A | -0.0375 0.0298 0.4642 | 0.003 | 0.002 | 0.454 | 0.029 | -0.037 | -0.002 | 0.153 |
| 205.0 | A | -0.3058 0.2077 0.1995 | 0.191 | 0.088 | 0.081 | 0.084 | -0.124 | -0.129 | 0.120 |
| 206.9 | A | -0.0244 -0.0482 -0.1376 | 0.001 | 0.005 | 0.038 | 0.013 | 0.007 | 0.002 | 0.015 |
| 210.2 | A | 0.0743 -0.0421 0.0256 | 0.011 | 0.003 | 0.001 | -0.002 | 0.004 | -0.006 | 0.005 |
| 218.9 | A | 0.0007 0.0101 -0.1016 | 0.000 | 0.000 | 0.018 | -0.002 | 0.000 | 0.000 | 0.006 |
| 219.3 | A | 0.2026 -0.1442 -0.0764 | 0.073 | 0.037 | 0.010 | 0.020 | -0.028 | -0.052 | 0.040 |
| 227.3 | A | -0.0360 0.0080 0.0610 | 0.002 | 0.000 | 0.006 | 0.001 | -0.004 | 0.000 | 0.003 |
| 229.5 | A | -0.0387 0.0560 0.0914 | 0.002 | 0.005 | 0.014 | 0.008 | -0.006 | -0.004 | 0.007 |
| 235.5 | A | 0.0198 0.0920 -0.0086 | 0.001 | 0.013 | 0.000 | -0.001 | 0.000 | 0.003 | 0.005 |
| 238.6 | A | 0.0148 -0.1549 -0.0382 | 0.000 | 0.036 | 0.002 | 0.009 | -0.001 | -0.003 | 0.013 |
| 241.9 | A | 0.1588 0.1982 -0.0646 | 0.037 | 0.057 | 0.006 | -0.019 | -0.015 | 0.046 | 0.033 |
| 244.1 | A | -0.1388 -0.1706 -0.0117 | 0.028 | 0.042 | 0.000 | 0.003 | 0.002 | 0.034 | 0.023 |
| 245.7 | A | -0.2365 -0.2826 0.0249 | 0.079 | 0.113 | 0.001 | -0.010 | -0.008 | 0.095 | 0.064 |
| 247.9 | A | 0.0202 -0.0079 -0.0594 | 0.001 | 0.000 | 0.005 | 0.001 | -0.002 | 0.000 | 0.002 |
| 254.0 | A | -0.0372 -0.1650 -0.0116 | 0.002 | 0.036 | 0.000 | 0.003 | 0.001 | 0.008 | 0.013 |
| 254.8 | A | -0.0070 -0.0686 -0.0408 | 0.000 | 0.006 | 0.002 | 0.004 | 0.000 | 0.001 | 0.003 |
| 257.0 | A | 0.0926 0.0892 0.0330 | 0.011 | 0.010 | 0.001 | 0.004 | 0.004 | 0.011 | 0.008 |
| 260.8 | A | 0.0205 -0.0121 -0.0612 | 0.001 | 0.000 | 0.005 | 0.001 | -0.002 | 0.000 | 0.002 |
| 265.8 | A | -0.0489 -0.0112 0.0309 | 0.003 | 0.000 | 0.001 | 0.000 | -0.002 | 0.001 | 0.001 |
| 267.2 | A | 0.0147 -0.0129 0.0301 | 0.000 | 0.000 | 0.001 | 0.000 | 0.001 | 0.000 | 0.001 |
| 268.9 | A | 0.0566 -0.0188 -0.0409 | 0.004 | 0.000 | 0.002 | 0.001 | -0.003 | -0.001 | 0.002 |
| 270.4 | A | 0.0472 0.0525 0.0072 | 0.003 | 0.003 | 0.000 | 0.000 | 0.000 | 0.003 | 0.002 |
| 271.3 | A | -0.0793 -0.1957 0.0108 | 0.007 | 0.045 | 0.000 | -0.002 | -0.001 | 0.018 | 0.017 |
| 274.2 | A | -0.2513 0.2205 -0.0560 | 0.072 | 0.055 | 0.004 | -0.014 | 0.016 | -0.063 | 0.044 |
| 275.9 | A | -0.1335 0.1073 -0.0303 | 0.020 | 0.013 | 0.001 | -0.004 | 0.005 | -0.016 | 0.011 |
| 277.8 | A | 0.0053 -0.0401 0.0079 | 0.000 | 0.002 | 0.000 | 0.000 | 0.000 | 0.000 | 0.001 |
| 280.8 | A | 0.0142 0.0429 0.0255 | 0.000 | 0.002 | 0.001 | 0.001 | 0.000 | 0.001 | 0.001 |
| 283.9 | A | 0.0568 0.0569 0.0597 | 0.003 | 0.003 | 0.004 | 0.004 | 0.004 | 0.003 | 0.004 |
| 284.0 | A | 0.0203 -0.0208 0.0459 | 0.000 | 0.000 | 0.002 | -0.001 | 0.001 | 0.000 | 0.001 |
| 285.6 | A | -0.0424 -0.0316 0.0168 | 0.002 | 0.001 | 0.000 | -0.001 | -0.001 | 0.001 | 0.001 |
| 288.7 | A | -0.0072 0.0653 0.0728 | 0.000 | 0.004 | 0.005 | 0.005 | -0.001 | 0.000 | 0.003 |
| 289.4 | A | 0.1142 0.1073 0.0156 | 0.013 | 0.012 | 0.000 | 0.002 | 0.002 | 0.013 | 0.008 |
| 294.1 | A | 0.1146 0.0305 -0.0516 | 0.013 | 0.001 | 0.003 | -0.002 | -0.006 | 0.003 | 0.006 |
| 295.4 | A | -0.2543 -0.2294 0.1212 | 0.063 | 0.052 | 0.014 | -0.027 | -0.030 | 0.057 | 0.043 |
| 298.7 | A | 0.0289 0.0330 0.0468 | 0.001 | 0.001 | 0.002 | 0.001 | 0.001 | 0.001 | 0.001 |
| 304.1 | A | -0.0689 0.0910 0.0293 | 0.004 | 0.008 | 0.001 | 0.002 | -0.002 | -0.006 | 0.004 |
| 307.8 | A | -0.0119 0.1858 0.0920 | 0.000 | 0.031 | 0.008 | 0.015 | -0.001 | -0.002 | 0.013 |
| 308.1 | A | -0.0446 0.0364 0.0182 | 0.002 | 0.001 | 0.000 | 0.001 | -0.001 | -0.001 | 0.001 |
| 314.0 | A | -0.0136 -0.0298 0.0492 | 0.000 | 0.001 | 0.002 | -0.001 | -0.001 | 0.000 | 0.001 |
| 317.7 | A | -0.3261 0.1588 -0.0139 | 0.090 | 0.021 | 0.000 | -0.002 | 0.004 | -0.044 | 0.037 |
| 319.4 | A | 0.0614 -0.0716 -0.0103 | 0.003 | 0.004 | 0.000 | 0.001 | -0.001 | -0.004 | 0.003 |
| 324.7 | A | 0.0836 0.1174 0.0167 | 0.006 | 0.011 | 0.000 | 0.002 | 0.001 | 0.008 | 0.006 |
| 325.9 | A | 0.1783 0.1755 0.0143 | 0.026 | 0.025 | 0.000 | 0.002 | 0.002 | 0.025 | 0.017 |
| 328.0 | A | -0.3085 -0.5359 -0.0100 | 0.076 | 0.229 | 0.000 | 0.004 | 0.002 | 0.132 | 0.101 |
| 332.2 | A | 0.0221 0.1576 -0.0089 | 0.000 | 0.019 | 0.000 | -0.001 | 0.000 | 0.003 | 0.007 |
| 337.3 | A | 0.0500 -0.0126 0.0356 | 0.002 | 0.000 | 0.001 | 0.000 | 0.001 | 0.000 | 0.001 |
| 343.3 | A | -0.3655 -0.7084 -0.0790 | 0.097 | 0.365 | 0.005 | 0.041 | 0.021 | 0.188 | 0.155 |
| 345.3 | A | 0.3623 0.3775 -0.1136 | 0.094 | 0.102 | 0.009 | -0.031 | -0.030 | 0.098 | 0.069 |
| 348.6 | A | 0.3455 -0.1991 -0.0287 | 0.084 | 0.028 | 0.001 | 0.004 | -0.007 | -0.048 | 0.038 |
| 351.4 | A | -0.0918 0.1345 0.0441 | 0.006 | 0.013 | 0.001 | 0.004 | -0.003 | -0.009 | 0.007 |
| 353.7 | A | 0.2878 0.1198 -0.1111 | 0.057 | 0.010 | 0.008 | -0.009 | -0.022 | 0.024 | 0.025 |
| 355.1 | A | 0.0543 -0.1491 -0.1220 | 0.002 | 0.015 | 0.010 | 0.012 | -0.004 | -0.005 | 0.009 |
| 356.1 | A | 0.1200 0.4115 -0.1418 | 0.010 | 0.114 | 0.014 | -0.039 | -0.011 | 0.033 | 0.046 |
| 356.9 | A | 0.1240 0.0629 0.1725 | 0.010 | 0.003 | 0.020 | 0.007 | 0.014 | 0.005 | 0.011 |
| 360.0 | A | -0.7905 0.1936 0.1645 | 0.413 | 0.025 | 0.018 | 0.021 | -0.086 | -0.101 | 0.152 |
| 360.8 | A | -0.0473 0.3128 0.1103 | 0.001 | 0.064 | 0.008 | 0.023 | -0.003 | -0.010 | 0.025 |
| 365.9 | A | -0.1550 -0.3599 -0.0527 | 0.015 | 0.083 | 0.002 | 0.012 | 0.005 | 0.036 | 0.033 |
| 369.1 | A | -0.0469 0.2975 0.0424 | 0.001 | 0.056 | 0.001 | 0.008 | -0.001 | -0.009 | 0.019 |
| 370.4 | A | 0.2518 0.4628 -0.0677 | 0.040 | 0.134 | 0.003 | -0.020 | -0.011 | 0.073 | 0.059 |
| 373.0 | A | 0.4160 0.5456 -0.1195 | 0.106 | 0.183 | 0.009 | -0.040 | -0.031 | 0.140 | 0.099 |
| 375.9 | A | 0.3240 -0.3690 -0.0574 | 0.064 | 0.083 | 0.002 | 0.013 | -0.011 | -0.072 | 0.049 |
| 378.5 | A | 0.1407 0.2454 0.0260 | 0.012 | 0.036 | 0.000 | 0.004 | 0.002 | 0.021 | 0.016 |
| 383.5 | A | -0.1795 0.3626 0.1821 | 0.019 | 0.077 | 0.019 | 0.038 | -0.019 | -0.038 | 0.038 |
| 386.6 | A | 0.0785 -0.0086 -0.0230 | 0.004 | 0.000 | 0.000 | 0.000 | -0.001 | 0.000 | 0.001 |
| 386.9 | A | 0.5312 0.5246 0.2138 | 0.161 | 0.157 | 0.026 | 0.064 | 0.065 | 0.159 | 0.115 |
| 392.9 | A | -0.0740 0.0285 -0.3157 | 0.003 | 0.000 | 0.055 | -0.005 | 0.013 | -0.001 | 0.020 |
| 396.6 | A | -0.0129 -0.0653 0.0627 | 0.000 | 0.002 | 0.002 | -0.002 | 0.000 | 0.000 | 0.002 |
| 397.6 | A | -0.2067 -0.5112 0.4693 | 0.023 | 0.142 | 0.119 | -0.130 | -0.053 | 0.057 | 0.095 |
| 399.4 | A | 0.4476 0.5453 0.0369 | 0.108 | 0.160 | 0.001 | 0.011 | 0.009 | 0.131 | 0.089 |
| 406.2 | A | 0.0597 -0.1942 0.2194 | 0.002 | 0.020 | 0.025 | -0.022 | 0.007 | -0.006 | 0.015 |
| 410.6 | A | 0.0943 -0.0374 -0.6408 | 0.005 | 0.001 | 0.209 | 0.012 | -0.031 | -0.002 | 0.071 |
| 414.6 | A | 0.2750 -0.1866 0.2566 | 0.038 | 0.017 | 0.033 | -0.024 | 0.035 | -0.026 | 0.029 |
| 418.2 | A | 0.1575 -0.2209 -0.1920 | 0.012 | 0.024 | 0.018 | 0.021 | -0.015 | -0.017 | 0.018 |
| 423.5 | A | 0.1650 -0.2533 0.9034 | 0.013 | 0.031 | 0.390 | -0.109 | 0.071 | -0.020 | 0.144 |
| 424.0 | A | 0.2537 -0.0974 0.6575 | 0.031 | 0.005 | 0.206 | -0.031 | 0.079 | -0.012 | 0.080 |
| 429.4 | A | 0.8222 -0.4654 0.3325 | 0.314 | 0.101 | 0.051 | -0.072 | 0.127 | -0.178 | 0.155 |
| 432.3 | A | 0.0107 0.0937 0.1431 | 0.000 | 0.004 | 0.009 | 0.006 | 0.001 | 0.000 | 0.004 |
| 434.4 | A | 0.7891 -0.4523 -0.4664 | 0.283 | 0.093 | 0.099 | 0.096 | -0.167 | -0.162 | 0.158 |
| 441.5 | A | 0.0952 0.3828 0.4770 | 0.004 | 0.064 | 0.100 | 0.080 | 0.020 | 0.016 | 0.056 |
| 452.7 | A | 0.0027 -0.2476 -0.2192 | 0.000 | 0.026 | 0.020 | 0.023 | 0.000 | 0.000 | 0.015 |
| 455.0 | A | -0.1218 0.1087 0.0390 | 0.006 | 0.005 | 0.001 | 0.002 | -0.002 | -0.005 | 0.004 |
| 458.9 | A | 0.1085 -0.1003 -0.1495 | 0.005 | 0.004 | 0.009 | 0.006 | -0.007 | -0.004 | 0.006 |
| 462.2 | A | 0.0860 0.0443 0.0185 | 0.003 | 0.001 | 0.000 | 0.000 | 0.001 | 0.002 | 0.001 |
| 466.1 | A | 0.1431 0.1851 0.1626 | 0.008 | 0.014 | 0.010 | 0.012 | 0.009 | 0.010 | 0.011 |
| 469.7 | A | -0.0309 0.0833 0.0927 | 0.000 | 0.003 | 0.003 | 0.003 | -0.001 | -0.001 | 0.002 |
| 473.3 | A | 0.0888 0.0763 -0.1020 | 0.003 | 0.002 | 0.004 | -0.003 | -0.003 | 0.003 | 0.003 |
| 477.5 | A | 0.1049 -0.2031 -0.1538 | 0.004 | 0.015 | 0.009 | 0.012 | -0.006 | -0.008 | 0.010 |
| 482.0 | A | 0.0781 -0.1477 -0.1365 | 0.002 | 0.008 | 0.007 | 0.007 | -0.004 | -0.004 | 0.006 |
| 487.9 | A | -0.1873 0.1192 -0.0538 | 0.013 | 0.005 | 0.001 | -0.002 | 0.004 | -0.008 | 0.006 |
| 514.2 | A | -0.0041 0.0384 0.0046 | 0.000 | 0.000 | 0.000 | 0.000 | 0.000 | 0.000 | 0.000 |
| 517.2 | A | -0.0600 0.0676 -0.0657 | 0.001 | 0.001 | 0.001 | -0.001 | 0.001 | -0.001 | 0.001 |
| 520.8 | A | 0.0079 -0.0610 -0.0061 | 0.000 | 0.001 | 0.000 | 0.000 | 0.000 | 0.000 | 0.000 |
| 526.5 | A | -0.0380 0.0034 -0.0516 | 0.000 | 0.000 | 0.001 | 0.000 | 0.001 | 0.000 | 0.000 |
| 531.4 | A | -0.0341 -0.0330 0.0208 | 0.000 | 0.000 | 0.000 | 0.000 | 0.000 | 0.000 | 0.000 |
| 531.8 | A | 0.0155 0.0176 0.0204 | 0.000 | 0.000 | 0.000 | 0.000 | 0.000 | 0.000 | 0.000 |
| 549.1 | A | -0.1090 -0.2673 -0.0179 | 0.003 | 0.020 | 0.000 | 0.001 | 0.001 | 0.008 | 0.008 |
| 560.9 | A | 0.1061 -0.0467 0.1763 | 0.003 | 0.001 | 0.008 | -0.002 | 0.005 | -0.001 | 0.004 |
| 584.0 | A | -0.1084 -0.1873 -0.1789 | 0.003 | 0.009 | 0.008 | 0.008 | 0.005 | 0.005 | 0.007 |

With ε∞, the static permittivity is:

```
 6.479   0.106  -0.139
 0.106   6.505  -0.003
-0.139  -0.003   6.705
```

Its principal values are 6.35, 6.56 and 6.78, with a mean of 6.56, of which the lattice gives 59%. It is the value at fixed cell shape, harmonic and at 0 K.

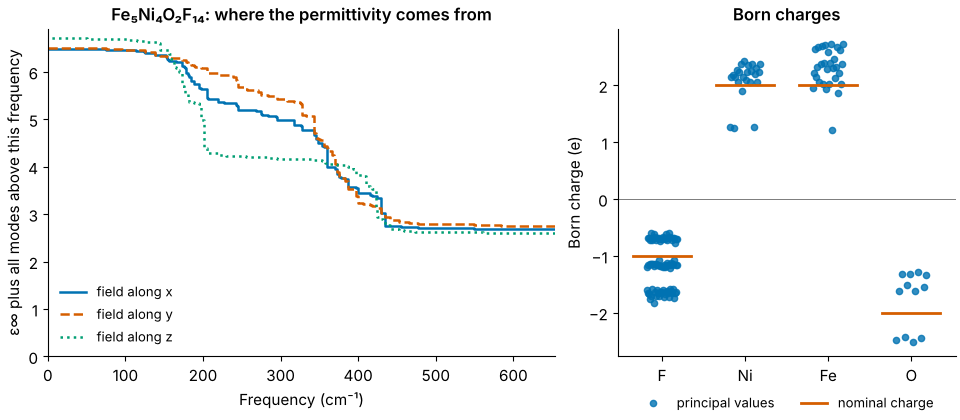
Left: the diagonal entries of the permittivity of ordering F1-420 (P1), as ε∞ plus what each real polar mode adds, summed from the highest mode down, so that they reach the static values at zero frequency. Right: the three principal values of the Born charge of each site, by element.

#### Longitudinal modes

A long longitudinal wave of polarisation carries its own field, which stiffens it. For a wave along the unit vector q, the dynamical matrix gains 4π(e²/4πε₀) (q·p)(q·p)′/(V q·ε∞·q) between any two polar modes. The table has the polar modes' frequencies in cm⁻¹, in order, without that field and for waves along each axis. A row needn't be one mode throughout, since the field mixes them.

| No field | q along x | q along y | q along z |
| --- | --- | --- | --- |
| 42.4 | 42.4 | 42.4 | 42.4 |
| 51.1 | 51.1 | 51.1 | 51.1 |
| 64.2 | 64.2 | 64.2 | 64.2 |
| 69.9 | 69.9 | 69.9 | 69.9 |
| 75.2 | 75.2 | 75.2 | 75.2 |
| 83.3 | 83.3 | 83.4 | 83.3 |
| 87.3 | 87.4 | 87.4 | 87.3 |
| 95.6 | 95.6 | 95.7 | 95.6 |
| 98.2 | 98.2 | 98.2 | 98.2 |
| 103.4 | 103.4 | 103.4 | 103.5 |
| 103.8 | 103.8 | 103.8 | 103.8 |
| 107.9 | 107.9 | 107.9 | 107.9 |
| 111.4 | 111.4 | 111.4 | 111.4 |
| 113.6 | 113.6 | 113.6 | 113.6 |
| 115.6 | 115.6 | 115.6 | 115.7 |
| 117.3 | 117.5 | 117.3 | 117.4 |
| 123.4 | 123.6 | 123.4 | 123.5 |
| 124.8 | 124.8 | 124.9 | 124.8 |
| 125.4 | 125.5 | 125.5 | 125.4 |
| 127.6 | 127.6 | 127.8 | 127.7 |
| 130.2 | 130.2 | 130.2 | 130.2 |
| 138.8 | 139.1 | 139.4 | 138.8 |
| 141.2 | 141.3 | 141.2 | 141.4 |
| 145.2 | 145.3 | 145.3 | 146.2 |
| 147.5 | 147.5 | 147.5 | 147.5 |
| 152.6 | 152.8 | 152.6 | 152.6 |
| 153.8 | 154.1 | 153.9 | 153.8 |
| 155.3 | 155.5 | 155.4 | 155.3 |
| 155.6 | 155.9 | 155.7 | 155.9 |
| 158.2 | 158.2 | 158.2 | 158.9 |
| 161.8 | 161.9 | 161.9 | 161.8 |
| 162.9 | 162.9 | 162.9 | 163.0 |
| 163.0 | 163.1 | 163.1 | 164.0 |
| 165.6 | 165.7 | 165.6 | 165.6 |
| 167.1 | 167.2 | 167.2 | 167.5 |
| 169.6 | 169.6 | 169.6 | 169.8 |
| 172.9 | 173.1 | 173.2 | 173.6 |
| 173.6 | 173.9 | 173.7 | 174.4 |
| 175.5 | 175.6 | 175.5 | 176.4 |
| 177.3 | 177.3 | 177.3 | 177.9 |
| 178.2 | 179.1 | 178.6 | 178.5 |
| 180.8 | 181.1 | 181.1 | 181.4 |
| 182.2 | 182.8 | 182.5 | 184.0 |
| 184.7 | 185.6 | 184.9 | 184.9 |
| 187.8 | 189.1 | 188.2 | 188.0 |
| 189.8 | 189.8 | 189.9 | 190.0 |
| 195.3 | 196.2 | 195.4 | 195.4 |
| 197.7 | 198.1 | 197.8 | 199.0 |
| 201.3 | 201.3 | 201.4 | 201.4 |
| 201.6 | 201.6 | 201.6 | 204.6 |
| 205.0 | 206.9 | 206.1 | 206.7 |
| 206.9 | 208.4 | 207.1 | 210.2 |
| 210.2 | 210.7 | 210.3 | 217.9 |
| 218.9 | 218.9 | 218.9 | 219.2 |
| 219.3 | 220.9 | 219.8 | 226.0 |
| 227.3 | 227.3 | 227.3 | 228.2 |
| 229.5 | 229.5 | 229.5 | 233.1 |
| 235.5 | 235.5 | 235.7 | 235.5 |
| 238.6 | 238.6 | 238.9 | 238.8 |
| 241.9 | 242.4 | 242.4 | 242.4 |
| 244.1 | 244.4 | 244.4 | 244.1 |
| 245.7 | 247.7 | 247.9 | 245.8 |
| 247.9 | 248.0 | 248.0 | 248.2 |
| 254.0 | 254.0 | 254.5 | 254.0 |
| 254.8 | 254.8 | 255.1 | 255.0 |
| 257.0 | 257.3 | 257.3 | 257.1 |
| 260.8 | 260.8 | 260.8 | 261.0 |
| 265.8 | 265.8 | 265.8 | 265.8 |
| 267.2 | 267.2 | 267.2 | 267.2 |
| 268.9 | 268.9 | 268.9 | 269.0 |
| 270.4 | 270.5 | 270.5 | 270.4 |
| 271.3 | 271.4 | 271.9 | 271.3 |
| 274.2 | 275.2 | 275.1 | 274.3 |
| 275.9 | 276.8 | 276.4 | 275.9 |
| 277.8 | 277.8 | 277.8 | 277.8 |
| 280.8 | 280.8 | 280.9 | 280.9 |
| 283.9 | 284.0 | 283.9 | 284.0 |
| 284.0 | 284.1 | 284.1 | 284.2 |
| 285.6 | 285.7 | 285.6 | 285.6 |
| 288.7 | 288.7 | 288.8 | 288.9 |
| 289.4 | 289.6 | 289.5 | 289.4 |
| 294.1 | 294.2 | 294.1 | 294.2 |
| 295.4 | 296.7 | 296.2 | 295.9 |
| 298.7 | 298.7 | 298.7 | 298.8 |
| 304.1 | 304.2 | 304.2 | 304.1 |
| 307.8 | 307.8 | 308.1 | 308.1 |
| 308.1 | 308.2 | 308.3 | 308.2 |
| 314.0 | 314.0 | 314.0 | 314.1 |
| 317.7 | 318.9 | 317.9 | 317.7 |
| 319.4 | 319.6 | 319.5 | 319.4 |
| 324.7 | 324.7 | 324.8 | 324.7 |
| 325.9 | 326.2 | 326.1 | 325.9 |
| 328.0 | 329.4 | 330.4 | 328.0 |
| 332.2 | 332.2 | 332.6 | 332.2 |
| 337.3 | 337.3 | 337.3 | 337.3 |
| 343.3 | 343.9 | 344.8 | 343.4 |
| 345.3 | 346.4 | 347.9 | 345.6 |
| 348.6 | 349.8 | 350.0 | 348.6 |
| 351.4 | 351.5 | 351.7 | 351.4 |
| 353.7 | 354.3 | 353.8 | 353.8 |
| 355.1 | 355.1 | 355.2 | 355.2 |
| 356.1 | 356.1 | 356.9 | 356.3 |
| 356.9 | 357.0 | 357.9 | 357.5 |
| 360.0 | 360.8 | 360.2 | 360.4 |
| 360.8 | 365.4 | 362.2 | 361.2 |
| 365.9 | 367.5 | 366.7 | 365.9 |
| 369.1 | 369.1 | 369.4 | 369.1 |
| 370.4 | 371.1 | 371.5 | 370.5 |
| 373.0 | 374.8 | 375.1 | 373.2 |
| 375.9 | 378.1 | 377.9 | 375.9 |
| 378.5 | 380.5 | 381.0 | 378.5 |
| 383.5 | 383.9 | 384.9 | 383.8 |
| 386.6 | 386.7 | 386.6 | 386.6 |
| 386.9 | 392.5 | 392.6 | 387.3 |
| 392.9 | 393.7 | 392.9 | 393.5 |
| 396.6 | 396.7 | 396.7 | 396.7 |
| 397.6 | 397.9 | 398.5 | 399.3 |
| 399.4 | 405.7 | 405.8 | 399.7 |
| 406.2 | 406.9 | 410.5 | 406.5 |
| 410.6 | 410.8 | 413.6 | 412.9 |
| 414.6 | 415.8 | 416.9 | 415.3 |
| 418.2 | 418.6 | 421.0 | 418.4 |
| 423.5 | 423.6 | 423.9 | 423.8 |
| 424.0 | 424.5 | 425.6 | 428.8 |
| 429.4 | 432.1 | 432.0 | 432.1 |
| 432.3 | 432.3 | 432.7 | 433.1 |
| 434.4 | 441.4 | 439.8 | 439.8 |
| 441.5 | 452.7 | 451.6 | 452.1 |
| 452.7 | 454.8 | 454.9 | 455.0 |
| 455.0 | 458.7 | 458.7 | 458.6 |
| 458.9 | 462.1 | 462.2 | 462.2 |
| 462.2 | 465.7 | 465.2 | 465.6 |
| 466.1 | 469.7 | 469.5 | 469.5 |
| 469.7 | 473.1 | 473.1 | 473.0 |
| 473.3 | 477.2 | 476.2 | 476.9 |
| 477.5 | 481.8 | 481.4 | 481.5 |
| 482.0 | 486.7 | 487.5 | 487.8 |
| 487.9 | 514.2 | 514.0 | 514.2 |
| 514.2 | 516.9 | 516.6 | 516.7 |
| 517.2 | 520.8 | 520.4 | 520.8 |
| 520.8 | 526.3 | 526.5 | 526.0 |
| 526.5 | 531.1 | 530.7 | 531.2 |
| 531.4 | 531.8 | 531.7 | 531.7 |
| 531.8 | 542.0 | 534.1 | 539.5 |
| 549.1 | 553.5 | 560.0 | 549.2 |
| 560.9 | 564.2 | 564.3 | 565.5 |
| 584.0 | 585.5 | 589.0 | 587.7 |

The Lyddane–Sachs–Teller relation checks the bookkeeping: the product of the squared frequencies with the field, over that without it, has to equal ε(0)/ε∞ along q. Along x the product is 2.409, and 6.479/2.690 = 2.409. Along y the product is 2.363, and 6.505/2.754 = 2.363. Along z the product is 2.581, and 6.705/2.598 = 2.581.

Over all directions the highest polar vibration reaches 593 cm⁻¹, against 584 without the field.

#### Error bars

The response was calculated again on the same structure on a mesh of 4×4×1, to see how much rests on the k-points. That run printed:

```
  ε∞ (high-frequency dielectric tensor):
        2.691788     0.074194    -0.017746
        0.074196     2.755424     0.013253
       -0.017747     0.013260     2.598173
  Born effective charges Z* (e; rows j = field, columns β = displacement):
    site 0:
        -1.12818   -0.00633   -0.36771
        -0.01346   -1.21143    0.24010
        -0.39437    0.25172   -1.13879
    site 1:
        -1.18105   -0.00418    0.39776
        -0.01075   -1.14218   -0.23099
         0.43502   -0.25785   -1.16422
    site 2:
        -1.46925    0.22513   -0.18876
         0.23421   -1.31434    0.13954
        -0.08345    0.04477   -0.74707
    site 3:
        -1.19220   -0.00206    0.50014
        -0.03482   -1.11965   -0.23833
         0.53213   -0.28433   -1.19287
    site 4:
        -1.19627    0.03342    0.39033
         0.03348   -1.17135   -0.25248
         0.43572   -0.27894   -1.20290
    site 5:
        -1.15594   -0.01507   -0.35841
        -0.02287   -1.12414    0.20139
        -0.41443    0.24358   -1.13633
    site 6:
        -1.14220    0.02348    0.46271
         0.02311   -1.22510   -0.33379
         0.49643   -0.41452   -1.24716
    site 7:
        -1.13789    0.00181   -0.37668
         0.00698   -1.15577    0.24786
        -0.42005    0.28133   -1.15185
    site 8:
        -1.20069    0.03305    0.39347
         0.02721   -1.16594   -0.24564
         0.43863   -0.27541   -1.19685
    site 9:
        -1.17153   -0.01216    0.37660
        -0.01858   -1.12693   -0.21471
         0.41685   -0.24838   -1.14331
    site 10:
        -1.19129   -0.00339   -0.38639
        -0.01313   -1.14224    0.21814
        -0.44339    0.26081   -1.16969
    site 11:
        -1.53711    0.25392   -0.20530
         0.21543   -1.19351    0.16938
        -0.12108    0.08781   -0.79045
    site 12:
        -1.18353   -0.02014   -0.38064
        -0.02607   -1.15154    0.21593
        -0.42777    0.26336   -1.18043
    site 13:
        -1.14168   -0.00194   -0.36536
         0.00427   -1.18639    0.24794
        -0.42513    0.27599   -1.18350
    site 14:
        -1.14798   -0.03211   -0.39299
        -0.04352   -1.17320    0.21311
        -0.43316    0.27147   -1.18714
    site 15:
        -1.12037    0.00369    0.35652
         0.01017   -1.17432   -0.24826
         0.40060   -0.26726   -1.14011
    site 16:
        -1.52969    0.23459   -0.16885
         0.24552   -1.37161    0.11291
        -0.04583    0.01876   -0.71564
    site 17:
        -1.13074   -0.03721    0.41256
        -0.01012   -1.17359   -0.29407
         0.48580   -0.28777   -1.15981
    site 18:
        -1.15025    0.00995    0.35703
         0.00986   -1.13447   -0.22430
         0.40524   -0.25004   -1.17698
    site 19:
        -1.14992    0.00294   -0.36462
         0.00976   -1.18114    0.25176
        -0.42650    0.28858   -1.16750
    site 20:
        -1.09505   -0.01436    0.42741
         0.00732   -1.18900   -0.31082
         0.48823   -0.34439   -1.20130
    site 21:
        -1.17343   -0.04748   -0.35603
        -0.05392   -1.16358    0.22930
        -0.41664    0.25724   -1.13814
    site 22:
        -1.14325    0.01197    0.35619
         0.01627   -1.14249   -0.23073
         0.40121   -0.25384   -1.17818
    site 23:
        -1.14184    0.00835    0.37876
         0.01706   -1.18286   -0.26665
         0.42125   -0.28366   -1.17007
    site 24:
        -1.12113   -0.00080   -0.33385
         0.00702   -1.16113    0.23401
        -0.39922    0.26962   -1.13788
    site 25:
        -1.49402    0.27075   -0.26808
         0.29032   -1.24309    0.11294
        -0.15454    0.09925   -0.83866
    site 26:
        -1.13236    0.00289   -0.35718
         0.01014   -1.17655    0.25583
        -0.42217    0.27850   -1.18837
    site 27:
        -1.17062   -0.01545   -0.38127
        -0.02354   -1.13849    0.21908
        -0.43002    0.26101   -1.18551
    site 28:
         2.17584    0.00280    0.00672
        -0.01978    2.14941   -0.00813
        -0.00316    0.00177    1.26942
    site 29:
         2.22524    0.04655    0.05438
         0.07472    2.18975   -0.04205
         0.02517   -0.00849    1.24876
    site 30:
         2.23304    0.02022   -0.09310
         0.02442    2.21624    0.05871
        -0.17484    0.10241    2.24046
    site 31:
         2.08066    0.24292    0.05541
         0.22968    2.26080   -0.01369
         0.06380   -0.05885    2.13054
    site 32:
         2.22743    0.01149    0.05493
         0.01362    2.23529   -0.03109
         0.17208   -0.10703    2.23381
    site 33:
         2.19608    0.01523   -0.08173
         0.00703    2.27103    0.06858
        -0.16364    0.12882    2.21564
    site 34:
         2.21145    0.04024    0.05348
         0.04235    2.29087   -0.04210
         0.01483   -0.02825    1.27050
    site 35:
         2.20684    0.00963   -0.07914
         0.00368    2.25036    0.06734
        -0.16549    0.10960    2.22053
    site 36:
         2.21908    0.30732   -0.05227
         0.33799    2.34388   -0.08976
        -0.04876   -0.09150    2.24490
    site 37:
         2.40788   -0.03139    0.17380
        -0.01247    2.31663   -0.11028
         0.27934   -0.16214    2.42293
    site 38:
         2.38120    0.00265    0.21195
         0.00322    2.37774   -0.13198
         0.33545   -0.21083    2.37766
    site 39:
         2.40799    0.00438   -0.24374
         0.01190    2.37848    0.15987
        -0.34059    0.20539    2.34513
    site 40:
         2.03819    0.24726    0.03853
         0.20568    2.43623    0.11380
         0.02842    0.11710    2.34743
    site 41:
         2.39706   -0.00103   -0.26527
         0.00962    2.37760    0.14465
        -0.35395    0.20162    2.35393
    site 42:
         2.36746   -0.05205    0.24576
        -0.05638    2.34211   -0.14569
         0.20769   -0.12066    1.27251
    site 43:
         2.35124   -0.04213    0.18254
        -0.05695    2.36365   -0.10598
         0.27148   -0.18774    2.42310
    site 44:
         1.95903    0.23487    0.07549
         0.21834    2.47805    0.11090
         0.04364    0.13624    2.27562
    site 45:
         2.35804    0.00171   -0.25977
        -0.00849    2.38706    0.16306
        -0.33853    0.21649    2.39352
    site 46:
        -1.72683   -0.51039    0.16694
        -0.49159   -2.15092   -0.06598
         0.09292    0.01443   -1.54297
    site 47:
        -1.64223   -0.50240    0.02538
        -0.44876   -2.14014   -0.11363
         0.04294   -0.04545   -1.48690
    site 48:
        -1.69964   -0.49500    0.14553
        -0.51566   -2.18730   -0.07535
         0.10243   -0.07726   -1.51395
    site 49:
        -1.64560   -0.45614    0.02683
        -0.46955   -2.15079   -0.12964
         0.00940   -0.14304   -1.51190
  Z* charge neutrality: 2.512e-4 e pre-enforcement
```

Its mean ε∞ is 2.6818, and its Born charges differ from the first run's by at most 0.001 e.

The mean of ε∞ is 2.68 ± 0.01. Worked out again, it changes by 0.001 with the field's response from the other k-mesh.

The mean static permittivity is 6.56 ± 0.02. Worked out again, it changes by 0.012 with every frequency raised by 0.12%, as the tests moved the first frozen mode, with its noise added in quadrature; by 0.001 with the field's response from the other k-mesh. In quadrature those give 0.012.

The error bars are numerical, and rounded up. They leave out the functional's own error, which is usually the larger, and all effects of temperature.

### Ordering F1-718 (P1)

#### The electrons' response

A steady field polarises the electrons while the nuclei stay where they are. Density-functional perturbation theory gives that response, local fields included, here in HSE06 in our DFT code, starting from a mesh of 3×3×1 k-points. The cell is the one that was relaxed for the vibrations, in r²SCAN+rVV10 with a Hubbard U of 2.67 eV on Fe and 3.56 eV on Ni, and the axes are its Cartesian ones. The gap in this run is 2.83 eV.

It printed the following, with the sites numbered from 0 in the order F1, F2, F3, F4, F5, F6, F7, F8, F9, F10, F11, F12, F13, F14, F15, F16, F17, F18, F19, F20, F21, F22, F23, F24, F25, F26, F27, F28, Fe1, Fe2, Fe3, Fe4, Fe5, Fe6, Fe7, Fe8, Fe9, Fe10, Ni1, Ni2, Ni3, Ni4, Ni5, Ni6, Ni7, Ni8, O1, O2, O3, O4.

```
  ε∞ (high-frequency dielectric tensor):
        2.707674     0.073204     0.019836
        0.073217     2.771096    -0.010456
        0.019819    -0.010455     2.601173
  Born effective charges Z* (e; rows j = field, columns β = displacement):
    site 0:
        -1.15716   -0.05314    0.37411
        -0.07256   -1.15610   -0.22727
         0.44134   -0.25823   -1.14959
    site 1:
        -1.20057    0.03349   -0.38915
         0.02921   -1.16949    0.24767
        -0.43526    0.27806   -1.19486
    site 2:
        -1.59009    0.29853    0.23690
         0.27787   -1.23402   -0.18507
         0.08473   -0.07857   -0.77349
    site 3:
        -1.17130   -0.03762   -0.43793
        -0.04589   -1.21607    0.27729
        -0.46896    0.30731   -1.14227
    site 4:
        -1.16787   -0.01149   -0.37333
        -0.01660   -1.12882    0.21433
        -0.41841    0.24816   -1.13658
    site 5:
        -1.17144   -0.01579    0.37717
        -0.02471   -1.14143   -0.22001
         0.42803   -0.26369   -1.18556
    site 6:
        -1.21207    0.02540   -0.51892
        -0.03701   -1.13627    0.22627
        -0.53537    0.31191   -1.19348
    site 7:
        -1.16963    0.01485    0.37378
         0.01158   -1.13593   -0.23067
         0.41918   -0.26465   -1.17421
    site 8:
        -1.17342   -0.00531   -0.39407
        -0.01361   -1.14780    0.23276
        -0.42991    0.26870   -1.18414
    site 9:
        -1.19718    0.03523   -0.38887
         0.03569   -1.17388    0.25165
        -0.43456    0.28237   -1.20068
    site 10:
        -1.13510    0.00091    0.35361
         0.01022   -1.17483   -0.25616
         0.42081   -0.28294   -1.19023
    site 11:
        -1.59132    0.32658    0.24938
         0.29124   -1.23602   -0.18703
         0.14798   -0.08755   -0.82412
    site 12:
        -1.15488    0.00897    0.33483
         0.00895   -1.13758   -0.21291
         0.40438   -0.25703   -1.17230
    site 13:
        -1.14830    0.00263    0.36181
         0.01106   -1.18138   -0.25603
         0.42208   -0.29311   -1.16844
    site 14:
        -1.12713    0.00285    0.37705
         0.00979   -1.16959   -0.26288
         0.41178   -0.29064   -1.13996
    site 15:
        -1.14649    0.01464   -0.35426
         0.01785   -1.14869    0.22801
        -0.39930    0.25743   -1.17247
    site 16:
        -1.48893    0.25700    0.26968
         0.27099   -1.28142   -0.12559
         0.12046   -0.06784   -0.75513
    site 17:
        -1.15975   -0.04021   -0.42983
        -0.03118   -1.20160    0.27854
        -0.47302    0.29678   -1.14445
    site 18:
        -1.14636    0.00922   -0.37861
         0.01604   -1.19248    0.26705
        -0.42078    0.29137   -1.16585
    site 19:
        -1.14289   -0.00538    0.36076
         0.00224   -1.18611   -0.24992
         0.42207   -0.27878   -1.18629
    site 20:
        -1.13442   -0.01719   -0.38476
         0.03693   -1.16651    0.32012
        -0.49969    0.31109   -1.15217
    site 21:
        -1.14330    0.00936    0.35689
         0.01294   -1.14693   -0.23713
         0.41291   -0.27013   -1.16715
    site 22:
        -1.14772    0.00299   -0.37835
         0.01075   -1.19065    0.25894
        -0.42818    0.27951   -1.18240
    site 23:
        -1.15316    0.01363   -0.35449
         0.01449   -1.13871    0.22545
        -0.40365    0.25449   -1.17457
    site 24:
        -1.18318   -0.01703    0.37829
        -0.02556   -1.15449   -0.21969
         0.42789   -0.26570   -1.18473
    site 25:
        -1.47383    0.27804    0.27054
         0.30040   -1.26214   -0.12973
         0.16312   -0.10563   -0.85230
    site 26:
        -1.19374    0.02954    0.37027
         0.03079   -1.16291   -0.23809
         0.43837   -0.28256   -1.20129
    site 27:
        -1.16063   -0.01542    0.35693
        -0.02277   -1.12261   -0.20456
         0.41823   -0.24740   -1.14076
    site 28:
         2.41878   -0.02370   -0.24710
         0.00350    2.23590    0.15499
        -0.20857    0.11839    1.35957
    site 29:
         2.35295   -0.04108   -0.17692
        -0.05762    2.36743    0.10946
        -0.27105    0.19113    2.42310
    site 30:
         2.40290   -0.00271    0.26477
         0.01778    2.36665   -0.13939
         0.35500   -0.20256    2.36082
    site 31:
         2.56523   -0.02556   -0.17765
        -0.01563    2.33111    0.07084
        -0.10141    0.03470    1.45356
    site 32:
         2.42168   -0.05438    0.19552
        -0.04384    2.34442   -0.13132
         0.26884   -0.16553    2.38250
    site 33:
         2.35713    0.00091    0.25805
        -0.00867    2.39278   -0.16429
         0.33834   -0.22074    2.39742
    site 34:
         2.35924    0.00257   -0.22154
        -0.00608    2.38615    0.14089
        -0.34021    0.22227    2.38314
    site 35:
         2.40895   -0.03453   -0.16897
        -0.01622    2.32251    0.11282
        -0.28138    0.16676    2.42113
    site 36:
         2.25527    0.30021    0.03961
         0.32099    2.38111    0.01094
         0.03679    0.02755    2.26256
    site 37:
         2.38720   -0.05256    0.19947
        -0.06472    2.37714   -0.12426
         0.26168   -0.17585    2.38533
    site 38:
         2.02519    0.23281   -0.04880
         0.23488    2.27139    0.05513
        -0.06941    0.04370    2.07697
    site 39:
         2.23402    0.02137   -0.05950
         0.02796    2.21685    0.03618
        -0.17523    0.10721    2.24146
    site 40:
         1.98408    0.20525   -0.07733
         0.19569    2.20492    0.06945
        -0.04421    0.05120    2.04150
    site 41:
         2.08594   -0.01910   -0.03091
        -0.02207    2.17909   -0.00336
         0.02747   -0.02082    1.28055
    site 42:
         2.10705    0.30352   -0.07071
         0.31016    2.37607    0.02771
        -0.08017    0.04884    2.11032
    site 43:
         2.20418    0.00666    0.06742
        -0.00671    2.26724   -0.06723
         0.16396   -0.12063    2.20811
    site 44:
         2.16172    0.01620   -0.01408
         0.00788    2.29443   -0.00866
         0.03638   -0.00366    1.33790
    site 45:
         2.24031    0.01620    0.09179
         0.02169    2.22036   -0.05699
         0.17465   -0.10783    2.23308
    site 46:
        -1.76923   -0.51447   -0.09542
        -0.47634   -2.16142    0.16495
        -0.16640    0.08199   -1.50033
    site 47:
        -1.67771   -0.49558   -0.08365
        -0.45199   -2.09708    0.07836
        -0.10241    0.01315   -1.43112
    site 48:
        -1.74915   -0.47952   -0.16144
        -0.52735   -2.22691    0.03712
        -0.04672    0.07418   -1.61274
    site 49:
        -1.73386   -0.50780   -0.10203
        -0.55243   -2.15572    0.04130
        -0.01221    0.04383   -1.50539
  Z* charge neutrality: 3.040e-4 e pre-enforcement
```

The principal values of the electronic permittivity ε∞ are 2.594, 2.667 and 2.819, with a mean of 2.693. Their square roots, 1.610, 1.633 and 1.679, are the refractive indices well below the gap and above the vibrations.

The log of the vibrations tells of the spins and the U.

With spin, this code has no perturbation theory for an electric field in r²SCAN, so that is in the hybrid HSE06, without a U, on the same structure and in the same spin order.

#### Born charges

A Born charge Z*(αβ) is the dipole along α that appears for each Å that the atom moves along β, which is also the force along β in a field along α. The charges have to sum to zero over the cell. Our DFT code's raw ones missed that by 0.0003 e, which it took off itself. The printed tensors come to the following in e, for one atom of each site:

| Site | Atoms | Mean | Principal values of the symmetric part |
| --- | --- | --- | --- |
| F1 | 1 | -1.154 | -1.60 -1.21 -0.65 |
| F2 | 1 | -1.188 | -1.70 -1.15 -0.72 |
| F3 | 1 | -1.199 | -1.79 -1.08 -0.73 |
| F4 | 1 | -1.177 | -1.68 -1.24 -0.60 |
| F5 | 1 | -1.144 | -1.60 -1.15 -0.68 |
| F6 | 1 | -1.166 | -1.64 -1.17 -0.69 |
| F7 | 1 | -1.181 | -1.79 -1.16 -0.60 |
| F8 | 1 | -1.160 | -1.64 -1.13 -0.71 |
| F9 | 1 | -1.168 | -1.65 -1.16 -0.69 |
| F10 | 1 | -1.191 | -1.70 -1.15 -0.72 |
| F11 | 1 | -1.167 | -1.64 -1.16 -0.70 |
| F12 | 1 | -1.217 | -1.83 -1.06 -0.77 |
| F13 | 1 | -1.155 | -1.60 -1.13 -0.73 |
| F14 | 1 | -1.166 | -1.65 -1.16 -0.69 |
| F15 | 1 | -1.146 | -1.63 -1.15 -0.66 |
| F16 | 1 | -1.156 | -1.62 -1.13 -0.72 |
| F17 | 1 | -1.175 | -1.72 -1.10 -0.70 |
| F18 | 1 | -1.169 | -1.68 -1.22 -0.61 |
| F19 | 1 | -1.168 | -1.66 -1.17 -0.68 |
| F20 | 1 | -1.172 | -1.64 -1.17 -0.70 |
| F21 | 1 | -1.151 | -1.70 -1.15 -0.61 |
| F22 | 1 | -1.152 | -1.62 -1.14 -0.70 |
| F23 | 1 | -1.174 | -1.66 -1.17 -0.69 |
| F24 | 1 | -1.155 | -1.62 -1.13 -0.72 |
| F25 | 1 | -1.174 | -1.64 -1.18 -0.70 |
| F26 | 1 | -1.196 | -1.74 -1.06 -0.78 |
| F27 | 1 | -1.186 | -1.69 -1.14 -0.73 |
| F28 | 1 | -1.141 | -1.59 -1.15 -0.69 |
| Fe1 | 1 | 2.005 | 1.29 2.25 2.47 |
| Fe2 | 1 | 2.381 | 2.14 2.32 2.68 |
| Fe3 | 1 | 2.377 | 2.02 2.38 2.73 |
| Fe4 | 1 | 2.117 | 1.43 2.33 2.59 |
| Fe5 | 1 | 2.383 | 2.14 2.32 2.69 |
| Fe6 | 1 | 2.382 | 2.03 2.38 2.74 |
| Fe7 | 1 | 2.376 | 2.04 2.38 2.71 |
| Fe8 | 1 | 2.384 | 2.15 2.32 2.68 |
| Fe9 | 1 | 2.300 | 2.00 2.26 2.64 |
| Fe10 | 1 | 2.383 | 2.13 2.33 2.69 |
| Ni1 | 1 | 2.125 | 1.86 2.10 2.41 |
| Ni2 | 1 | 2.231 | 2.08 2.24 2.36 |
| Ni3 | 1 | 2.077 | 1.83 2.07 2.33 |
| Ni4 | 1 | 1.849 | 1.28 2.08 2.18 |
| Ni5 | 1 | 2.198 | 1.88 2.14 2.58 |
| Ni6 | 1 | 2.227 | 2.07 2.24 2.37 |
| Ni7 | 1 | 1.931 | 1.34 2.16 2.30 |
| Ni8 | 1 | 2.231 | 2.07 2.24 2.38 |
| O1 | 1 | -1.810 | -2.50 -1.65 -1.29 |
| O2 | 1 | -1.735 | -2.41 -1.51 -1.29 |
| O3 | 1 | -1.863 | -2.55 -1.67 -1.37 |
| O4 | 1 | -1.798 | -2.52 -1.54 -1.34 |

The mean Born charges are -1.17 on F (nominally -1), +2.31 on Fe (nominally +2), +2.11 on Ni (nominally +2) and -1.80 on O (nominally -2). A Born charge differs from the ion's own charge because electrons shift along the bonds as their lengths change. The nominal charges are only those assumed for the formula, and needn't be the ions' own.

#### The lattice's part

In a slow field the ions move too, along the modes that were calculated for the vibrations at Γ. A mode with the mass-weighted eigenvector e has the dipole p(α) = Σ Z*(αβ) e(β)/√m, summed over the atoms, and adds 4π(e²/4πε₀) p(α) p(β)/(V ω²) to the permittivity, where e²/4πε₀ = 14.400 eV Å.

For the mode that adds most, at 431 cm⁻¹ (A), |p|² is 1.54745 e²/amu, ω² is 0.68266 eV/Å²/amu and V is 573.32 Å³. So it adds 4π × 14.400 × 1.54745/(573.32 × 0.68266) = 0.715 to the trace, or 0.238 to the mean. All the real modes that carry a dipole follow.

| cm⁻¹ | Symmetry | Dipole p (e/√amu) | Δε xx | yy | zz | yz | xz | xy | Mean |
| --- | --- | --- | --- | --- | --- | --- | --- | --- | --- |
| 42.3 | A | -0.0085 -0.0160 0.0049 | 0.003 | 0.012 | 0.001 | -0.004 | -0.002 | 0.006 | 0.006 |
| 51.0 | A | 0.0032 0.0105 -0.0080 | 0.000 | 0.004 | 0.002 | -0.003 | -0.001 | 0.001 | 0.002 |
| 66.7 | A | 0.0024 -0.0024 0.0079 | 0.000 | 0.000 | 0.001 | 0.000 | 0.000 | 0.000 | 0.000 |
| 72.2 | A | -0.0179 0.0064 0.0050 | 0.005 | 0.001 | 0.000 | 0.001 | -0.001 | -0.002 | 0.002 |
| 77.0 | A | 0.0252 -0.0050 0.0065 | 0.009 | 0.000 | 0.001 | 0.000 | 0.002 | -0.002 | 0.003 |
| 85.7 | A | 0.0075 0.0417 -0.0089 | 0.001 | 0.020 | 0.001 | -0.004 | -0.001 | 0.004 | 0.007 |
| 87.5 | A | 0.0233 0.0307 -0.0107 | 0.006 | 0.011 | 0.001 | -0.004 | -0.003 | 0.008 | 0.006 |
| 96.0 | A | 0.0111 0.0059 0.0066 | 0.001 | 0.000 | 0.000 | 0.000 | 0.001 | 0.001 | 0.001 |
| 98.9 | A | -0.0007 0.0148 -0.0033 | 0.000 | 0.002 | 0.000 | 0.000 | 0.000 | 0.000 | 0.001 |
| 104.2 | A | -0.0050 -0.0164 0.0163 | 0.000 | 0.002 | 0.002 | -0.002 | -0.001 | 0.001 | 0.001 |
| 104.4 | A | 0.0069 -0.0019 -0.0244 | 0.000 | 0.000 | 0.005 | 0.000 | -0.001 | 0.000 | 0.002 |
| 110.9 | A | -0.0266 0.0243 0.0081 | 0.005 | 0.004 | 0.000 | 0.001 | -0.002 | -0.005 | 0.003 |
| 112.7 | A | 0.0407 -0.0415 0.0438 | 0.011 | 0.012 | 0.013 | -0.012 | 0.012 | -0.011 | 0.012 |
| 114.3 | A | 0.0321 -0.0204 -0.0123 | 0.007 | 0.003 | 0.001 | 0.002 | -0.003 | -0.004 | 0.003 |
| 115.6 | A | -0.0228 -0.0021 -0.0301 | 0.003 | 0.000 | 0.006 | 0.000 | 0.004 | 0.000 | 0.003 |
| 116.6 | A | -0.0343 0.0056 0.0181 | 0.007 | 0.000 | 0.002 | 0.001 | -0.004 | -0.001 | 0.003 |
| 123.5 | A | -0.0322 -0.0889 0.0276 | 0.006 | 0.044 | 0.004 | -0.014 | -0.005 | 0.016 | 0.018 |
| 124.5 | A | -0.0591 0.0239 -0.0441 | 0.019 | 0.003 | 0.011 | -0.006 | 0.014 | -0.008 | 0.011 |
| 128.6 | A | 0.0156 -0.0440 0.0709 | 0.001 | 0.010 | 0.026 | -0.016 | 0.006 | -0.004 | 0.012 |
| 128.9 | A | -0.0236 0.0134 -0.0340 | 0.003 | 0.001 | 0.006 | -0.002 | 0.004 | -0.002 | 0.003 |
| 131.5 | A | 0.0242 -0.0274 0.0106 | 0.003 | 0.004 | 0.001 | -0.001 | 0.001 | -0.003 | 0.002 |
| 140.0 | A | -0.0437 -0.0820 0.0511 | 0.008 | 0.029 | 0.011 | -0.018 | -0.010 | 0.016 | 0.016 |
| 142.1 | A | -0.0074 -0.0048 -0.1307 | 0.000 | 0.000 | 0.073 | 0.003 | 0.004 | 0.000 | 0.024 |
| 145.5 | A | -0.0169 0.0574 0.0930 | 0.001 | 0.013 | 0.035 | 0.022 | -0.006 | -0.004 | 0.017 |
| 148.7 | A | 0.0432 -0.0149 -0.0084 | 0.007 | 0.001 | 0.000 | 0.000 | -0.001 | -0.003 | 0.003 |
| 150.3 | A | -0.0084 0.0072 -0.1995 | 0.000 | 0.000 | 0.151 | -0.005 | 0.006 | 0.000 | 0.051 |
| 151.7 | A | -0.1021 0.0616 -0.0860 | 0.039 | 0.014 | 0.028 | -0.020 | 0.033 | -0.023 | 0.027 |
| 154.6 | A | -0.0222 0.0006 0.0272 | 0.002 | 0.000 | 0.003 | 0.000 | -0.002 | 0.000 | 0.001 |
| 157.1 | A | 0.0285 -0.0497 0.1315 | 0.003 | 0.009 | 0.060 | -0.023 | 0.013 | -0.005 | 0.024 |
| 159.0 | A | -0.0428 0.0495 -0.1555 | 0.006 | 0.008 | 0.082 | -0.026 | 0.023 | -0.007 | 0.032 |
| 159.6 | A | -0.0157 0.0120 0.1482 | 0.001 | 0.000 | 0.074 | 0.006 | -0.008 | -0.001 | 0.025 |
| 159.9 | A | -0.0229 -0.0003 0.1373 | 0.002 | 0.000 | 0.063 | 0.000 | -0.011 | 0.000 | 0.022 |
| 162.9 | A | 0.0203 -0.0298 0.1914 | 0.001 | 0.003 | 0.119 | -0.018 | 0.013 | -0.002 | 0.041 |
| 164.0 | A | 0.0662 -0.0355 -0.0490 | 0.014 | 0.004 | 0.008 | 0.006 | -0.010 | -0.008 | 0.009 |
| 167.5 | A | 0.0364 -0.0194 -0.1496 | 0.004 | 0.001 | 0.069 | 0.009 | -0.017 | -0.002 | 0.025 |
| 167.6 | A | -0.0879 0.0416 0.0986 | 0.024 | 0.005 | 0.030 | 0.013 | -0.026 | -0.011 | 0.020 |
| 168.3 | A | 0.0370 -0.0608 -0.0348 | 0.004 | 0.011 | 0.004 | 0.006 | -0.004 | -0.007 | 0.006 |
| 170.2 | A | 0.0030 0.0046 0.1717 | 0.000 | 0.000 | 0.087 | 0.002 | 0.002 | 0.000 | 0.029 |
| 176.2 | A | 0.1554 -0.1115 0.1292 | 0.067 | 0.034 | 0.046 | -0.040 | 0.055 | -0.048 | 0.049 |
| 178.0 | A | -0.1022 0.0710 0.2625 | 0.028 | 0.014 | 0.187 | 0.050 | -0.073 | -0.020 | 0.076 |
| 178.7 | A | 0.1888 -0.1399 0.0253 | 0.096 | 0.053 | 0.002 | -0.009 | 0.013 | -0.071 | 0.050 |
| 180.4 | A | -0.1547 0.0864 0.2627 | 0.063 | 0.020 | 0.182 | 0.060 | -0.107 | -0.035 | 0.088 |
| 184.5 | A | 0.2537 -0.1696 0.0705 | 0.162 | 0.073 | 0.013 | -0.030 | 0.045 | -0.109 | 0.083 |
| 188.3 | A | -0.0047 -0.0464 0.1658 | 0.000 | 0.005 | 0.067 | -0.019 | -0.002 | 0.001 | 0.024 |
| 190.4 | A | -0.1476 0.0459 -0.1379 | 0.052 | 0.005 | 0.045 | -0.015 | 0.048 | -0.016 | 0.034 |
| 193.3 | A | 0.0590 -0.0098 -0.4522 | 0.008 | 0.000 | 0.470 | 0.010 | -0.061 | -0.001 | 0.159 |
| 195.6 | A | -0.1447 0.0957 -0.2395 | 0.047 | 0.021 | 0.129 | -0.051 | 0.078 | -0.031 | 0.065 |
| 195.9 | A | -0.1470 0.0414 -0.2440 | 0.048 | 0.004 | 0.133 | -0.023 | 0.080 | -0.014 | 0.062 |
| 198.9 | A | -0.0523 0.0211 -0.2820 | 0.006 | 0.001 | 0.173 | -0.013 | 0.032 | -0.002 | 0.060 |
| 201.2 | A | -0.0796 0.1071 0.1800 | 0.013 | 0.024 | 0.069 | 0.041 | -0.030 | -0.018 | 0.035 |
| 204.4 | A | 0.2759 -0.1819 0.1564 | 0.156 | 0.068 | 0.050 | -0.058 | 0.089 | -0.103 | 0.092 |
| 206.5 | A | 0.0688 -0.0650 0.0950 | 0.010 | 0.009 | 0.018 | -0.012 | 0.013 | -0.009 | 0.012 |
| 209.2 | A | -0.0517 -0.0437 0.0093 | 0.005 | 0.004 | 0.000 | -0.001 | -0.001 | 0.004 | 0.003 |
| 216.1 | A | 0.2263 -0.1485 -0.0515 | 0.094 | 0.041 | 0.005 | 0.014 | -0.021 | -0.062 | 0.046 |
| 219.5 | A | -0.0752 -0.1004 -0.0979 | 0.010 | 0.018 | 0.017 | 0.018 | 0.013 | 0.013 | 0.015 |
| 224.8 | A | -0.0987 -0.2960 -0.0263 | 0.017 | 0.149 | 0.001 | 0.013 | 0.004 | 0.050 | 0.055 |
| 228.8 | A | -0.0683 -0.2250 0.0083 | 0.008 | 0.083 | 0.000 | -0.003 | -0.001 | 0.025 | 0.030 |
| 231.9 | A | 0.0528 0.0513 0.0556 | 0.004 | 0.004 | 0.005 | 0.005 | 0.005 | 0.004 | 0.005 |
| 232.6 | A | 0.0602 0.0656 0.0204 | 0.006 | 0.007 | 0.001 | 0.002 | 0.002 | 0.006 | 0.004 |
| 235.0 | A | 0.1873 0.1989 -0.0868 | 0.055 | 0.061 | 0.012 | -0.027 | -0.025 | 0.058 | 0.043 |
| 238.4 | A | -0.0160 -0.0525 0.0436 | 0.000 | 0.004 | 0.003 | -0.003 | -0.001 | 0.001 | 0.002 |
| 240.2 | A | 0.2179 0.0262 0.0316 | 0.071 | 0.001 | 0.001 | 0.001 | 0.010 | 0.008 | 0.024 |
| 244.5 | A | 0.0557 -0.0710 -0.0105 | 0.004 | 0.007 | 0.000 | 0.001 | -0.001 | -0.006 | 0.004 |
| 248.1 | A | -0.0451 -0.1112 0.0197 | 0.003 | 0.017 | 0.001 | -0.003 | -0.001 | 0.007 | 0.007 |
| 250.8 | A | 0.0059 -0.0737 -0.0190 | 0.000 | 0.007 | 0.000 | 0.002 | 0.000 | -0.001 | 0.003 |
| 252.2 | A | 0.0742 -0.0165 -0.0177 | 0.007 | 0.000 | 0.000 | 0.000 | -0.002 | -0.002 | 0.003 |
| 260.5 | A | 0.0481 0.0513 0.0391 | 0.003 | 0.003 | 0.002 | 0.003 | 0.002 | 0.003 | 0.003 |
| 262.8 | A | -0.1510 -0.0069 -0.0460 | 0.028 | 0.000 | 0.003 | 0.000 | 0.009 | 0.001 | 0.010 |
| 265.5 | A | 0.1205 0.1450 0.0092 | 0.018 | 0.026 | 0.000 | 0.002 | 0.001 | 0.021 | 0.014 |
| 268.9 | A | 0.0205 -0.1122 0.0450 | 0.000 | 0.015 | 0.002 | -0.006 | 0.001 | -0.003 | 0.006 |
| 269.5 | A | -0.0095 0.1322 -0.0308 | 0.000 | 0.021 | 0.001 | -0.005 | 0.000 | -0.001 | 0.007 |
| 270.3 | A | 0.0262 -0.0204 -0.0242 | 0.001 | 0.000 | 0.001 | 0.001 | -0.001 | -0.001 | 0.001 |
| 273.8 | A | 0.0064 -0.0471 0.0201 | 0.000 | 0.003 | 0.000 | -0.001 | 0.000 | 0.000 | 0.001 |
| 274.8 | A | 0.2305 -0.1286 -0.0396 | 0.060 | 0.019 | 0.002 | 0.006 | -0.010 | -0.034 | 0.027 |
| 276.1 | A | 0.0446 -0.0092 0.0059 | 0.002 | 0.000 | 0.000 | 0.000 | 0.000 | 0.000 | 0.001 |
| 278.0 | A | -0.0554 -0.0065 0.0034 | 0.003 | 0.000 | 0.000 | 0.000 | 0.000 | 0.000 | 0.001 |
| 280.1 | A | -0.1050 -0.1131 0.0178 | 0.012 | 0.014 | 0.000 | -0.002 | -0.002 | 0.013 | 0.009 |
| 281.7 | A | -0.0811 -0.1406 0.0132 | 0.007 | 0.021 | 0.000 | -0.002 | -0.001 | 0.012 | 0.010 |
| 284.1 | A | -0.0299 -0.0457 -0.0249 | 0.001 | 0.002 | 0.001 | 0.001 | 0.001 | 0.001 | 0.001 |
| 286.0 | A | 0.0301 0.0962 -0.0838 | 0.001 | 0.010 | 0.007 | -0.008 | -0.003 | 0.003 | 0.006 |
| 288.0 | A | 0.0358 -0.0234 0.0492 | 0.001 | 0.001 | 0.003 | -0.001 | 0.002 | -0.001 | 0.001 |
| 289.8 | A | 0.0909 0.0301 0.0163 | 0.008 | 0.001 | 0.000 | 0.001 | 0.002 | 0.003 | 0.003 |
| 292.5 | A | -0.0422 -0.0888 0.0257 | 0.002 | 0.008 | 0.001 | -0.002 | -0.001 | 0.004 | 0.003 |
| 297.8 | A | 0.1829 0.0872 0.0105 | 0.032 | 0.007 | 0.000 | 0.001 | 0.002 | 0.015 | 0.013 |
| 300.0 | A | -0.1460 -0.3643 0.0023 | 0.020 | 0.126 | 0.000 | -0.001 | 0.000 | 0.051 | 0.049 |
| 305.0 | A | -0.1553 -0.1292 0.0276 | 0.022 | 0.015 | 0.001 | -0.003 | -0.004 | 0.019 | 0.013 |
| 306.7 | A | 0.0426 0.0385 -0.0815 | 0.002 | 0.001 | 0.006 | -0.003 | -0.003 | 0.001 | 0.003 |
| 310.6 | A | 0.3388 -0.1391 -0.0102 | 0.102 | 0.017 | 0.000 | 0.001 | -0.003 | -0.042 | 0.040 |
| 311.3 | A | -0.0742 -0.1026 -0.0404 | 0.005 | 0.009 | 0.001 | 0.004 | 0.003 | 0.007 | 0.005 |
| 316.8 | A | 0.0128 -0.0378 -0.0249 | 0.000 | 0.001 | 0.001 | 0.001 | 0.000 | 0.000 | 0.001 |
| 321.3 | A | 0.0372 -0.0406 0.0463 | 0.001 | 0.001 | 0.002 | -0.002 | 0.001 | -0.001 | 0.001 |
| 323.7 | A | -0.1863 -0.2649 0.0131 | 0.028 | 0.058 | 0.000 | -0.003 | -0.002 | 0.040 | 0.029 |
| 326.8 | A | -0.2196 -0.4420 0.0347 | 0.039 | 0.157 | 0.001 | -0.012 | -0.006 | 0.078 | 0.066 |
| 330.0 | A | -0.0409 0.0334 -0.0310 | 0.001 | 0.001 | 0.001 | -0.001 | 0.001 | -0.001 | 0.001 |
| 333.8 | A | -0.1552 -0.2948 -0.0559 | 0.019 | 0.067 | 0.002 | 0.013 | 0.007 | 0.035 | 0.029 |
| 337.9 | A | -0.0575 -0.0648 0.0294 | 0.002 | 0.003 | 0.001 | -0.001 | -0.001 | 0.003 | 0.002 |
| 342.7 | A | 0.5628 0.7847 -0.0172 | 0.231 | 0.450 | 0.000 | -0.010 | -0.007 | 0.323 | 0.227 |
| 346.4 | A | 0.3662 0.3545 0.0359 | 0.096 | 0.090 | 0.001 | 0.009 | 0.009 | 0.093 | 0.062 |
| 348.1 | A | 0.0949 0.2232 0.0125 | 0.006 | 0.035 | 0.000 | 0.002 | 0.001 | 0.015 | 0.014 |
| 350.4 | A | 0.1083 0.0546 0.0034 | 0.008 | 0.002 | 0.000 | 0.000 | 0.000 | 0.004 | 0.003 |
| 351.7 | A | -0.0625 0.0387 -0.0091 | 0.003 | 0.001 | 0.000 | 0.000 | 0.000 | -0.002 | 0.001 |
| 354.2 | A | -0.0398 0.0072 0.1835 | 0.001 | 0.000 | 0.023 | 0.001 | -0.005 | 0.000 | 0.008 |
| 357.2 | A | 0.0725 0.3506 -0.1256 | 0.004 | 0.083 | 0.011 | -0.030 | -0.006 | 0.017 | 0.032 |
| 358.8 | A | 0.4765 0.1255 0.1885 | 0.151 | 0.010 | 0.024 | 0.016 | 0.060 | 0.040 | 0.062 |
| 359.4 | A | 0.0036 0.5197 0.0086 | 0.000 | 0.179 | 0.000 | 0.003 | 0.000 | 0.001 | 0.060 |
| 365.4 | A | 0.2369 -0.1259 0.1147 | 0.036 | 0.010 | 0.008 | -0.009 | 0.017 | -0.019 | 0.018 |
| 366.2 | A | -0.2279 0.2342 -0.0855 | 0.033 | 0.035 | 0.005 | -0.013 | 0.012 | -0.034 | 0.024 |
| 368.1 | A | -0.4404 0.4705 -0.2452 | 0.123 | 0.140 | 0.038 | -0.073 | 0.068 | -0.131 | 0.100 |
| 370.6 | A | 0.2718 0.2994 0.1303 | 0.046 | 0.056 | 0.011 | 0.024 | 0.022 | 0.051 | 0.038 |
| 374.9 | A | 0.3990 0.3471 0.0156 | 0.097 | 0.074 | 0.000 | 0.003 | 0.004 | 0.085 | 0.057 |
| 377.0 | A | -0.4873 0.1556 0.0093 | 0.143 | 0.015 | 0.000 | 0.001 | -0.003 | -0.046 | 0.053 |
| 380.6 | A | -0.2086 -0.7578 0.1198 | 0.026 | 0.340 | 0.008 | -0.054 | -0.015 | 0.094 | 0.125 |
| 381.2 | A | -0.4159 0.0535 -0.0796 | 0.102 | 0.002 | 0.004 | -0.003 | 0.020 | -0.013 | 0.036 |
| 387.4 | A | 0.1314 -0.5070 0.1524 | 0.010 | 0.147 | 0.013 | -0.044 | 0.011 | -0.038 | 0.057 |
| 394.0 | A | 0.2889 0.2539 -0.0260 | 0.046 | 0.036 | 0.000 | -0.004 | -0.004 | 0.041 | 0.027 |
| 397.6 | A | -0.2621 -0.2352 0.1705 | 0.037 | 0.030 | 0.016 | -0.022 | -0.024 | 0.033 | 0.028 |
| 398.4 | A | -0.0527 -0.1182 -0.0364 | 0.002 | 0.008 | 0.001 | 0.002 | 0.001 | 0.003 | 0.003 |
| 404.9 | A | 0.0737 0.3479 0.5913 | 0.003 | 0.063 | 0.183 | 0.108 | 0.023 | 0.013 | 0.083 |
| 408.8 | A | 0.4362 0.1927 -0.3222 | 0.098 | 0.019 | 0.053 | -0.032 | -0.072 | 0.043 | 0.057 |
| 411.1 | A | -0.3993 -0.3924 0.1778 | 0.081 | 0.078 | 0.016 | -0.035 | -0.036 | 0.080 | 0.058 |
| 414.2 | A | 0.1602 -0.2808 0.2863 | 0.013 | 0.039 | 0.041 | -0.040 | 0.023 | -0.023 | 0.031 |
| 421.1 | A | -0.1116 0.2405 0.5449 | 0.006 | 0.028 | 0.144 | 0.063 | -0.029 | -0.013 | 0.059 |
| 421.3 | A | 0.0309 0.0071 1.1479 | 0.000 | 0.000 | 0.637 | 0.004 | 0.017 | 0.000 | 0.213 |
| 425.1 | A | 0.0748 0.0043 0.3447 | 0.003 | 0.000 | 0.056 | 0.001 | 0.012 | 0.000 | 0.020 |
| 429.0 | A | -0.4452 0.5343 0.5782 | 0.092 | 0.133 | 0.156 | 0.144 | -0.120 | -0.111 | 0.127 |
| 430.9 | A | -1.1301 0.5195 -0.0238 | 0.590 | 0.125 | 0.000 | -0.006 | 0.012 | -0.271 | 0.238 |
| 440.4 | A | 0.0981 0.1963 0.2754 | 0.004 | 0.017 | 0.034 | 0.024 | 0.012 | 0.009 | 0.018 |
| 441.8 | A | -0.0540 0.3389 -0.3005 | 0.001 | 0.050 | 0.040 | -0.045 | 0.007 | -0.008 | 0.030 |
| 449.2 | A | 0.0508 0.1044 -0.1199 | 0.001 | 0.005 | 0.006 | -0.005 | -0.003 | 0.002 | 0.004 |
| 455.3 | A | -0.0838 -0.1107 -0.1710 | 0.003 | 0.005 | 0.012 | 0.008 | 0.006 | 0.004 | 0.007 |
| 458.6 | A | -0.1740 0.0820 -0.1452 | 0.012 | 0.003 | 0.009 | -0.005 | 0.010 | -0.006 | 0.008 |
| 460.4 | A | 0.0154 0.0152 -0.1170 | 0.000 | 0.000 | 0.006 | -0.001 | -0.001 | 0.000 | 0.002 |
| 468.2 | A | 0.1250 0.0689 -0.0105 | 0.006 | 0.002 | 0.000 | 0.000 | -0.001 | 0.003 | 0.003 |
| 468.5 | A | 0.0143 0.0649 -0.0326 | 0.000 | 0.002 | 0.000 | -0.001 | 0.000 | 0.000 | 0.001 |
| 471.4 | A | 0.0494 0.1259 0.0043 | 0.001 | 0.006 | 0.000 | 0.000 | 0.000 | 0.002 | 0.002 |
| 477.6 | A | 0.0713 0.1380 -0.0416 | 0.002 | 0.007 | 0.001 | -0.002 | -0.001 | 0.004 | 0.003 |
| 486.1 | A | 0.2148 -0.0286 0.0336 | 0.017 | 0.000 | 0.000 | 0.000 | 0.003 | -0.002 | 0.006 |
| 491.5 | A | -0.0327 -0.0244 -0.0500 | 0.000 | 0.000 | 0.001 | 0.000 | 0.001 | 0.000 | 0.000 |
| 512.9 | A | -0.0237 0.0109 0.0183 | 0.000 | 0.000 | 0.000 | 0.000 | 0.000 | 0.000 | 0.000 |
| 516.2 | A | 0.0305 -0.0192 -0.0448 | 0.000 | 0.000 | 0.001 | 0.000 | 0.000 | 0.000 | 0.000 |
| 520.4 | A | -0.0287 -0.0068 0.0174 | 0.000 | 0.000 | 0.000 | 0.000 | 0.000 | 0.000 | 0.000 |
| 525.7 | A | -0.0138 0.0001 -0.0347 | 0.000 | 0.000 | 0.000 | 0.000 | 0.000 | 0.000 | 0.000 |
| 526.7 | A | 0.0797 0.0361 0.0061 | 0.002 | 0.000 | 0.000 | 0.000 | 0.000 | 0.001 | 0.001 |
| 531.5 | A | -0.0492 0.0268 -0.0049 | 0.001 | 0.000 | 0.000 | 0.000 | 0.000 | 0.000 | 0.000 |
| 544.3 | A | 0.1810 -0.0056 -0.0320 | 0.009 | 0.000 | 0.000 | 0.000 | -0.002 | 0.000 | 0.003 |
| 566.0 | A | -0.0602 -0.0514 0.0200 | 0.001 | 0.001 | 0.000 | 0.000 | 0.000 | 0.001 | 0.001 |
| 571.6 | A | 0.0266 -0.1368 -0.2301 | 0.000 | 0.005 | 0.014 | 0.008 | -0.002 | -0.001 | 0.006 |

With ε∞, the static permittivity is:

```
 6.532   0.114   0.217
 0.114   6.679  -0.243
 0.217  -0.243   6.823
```

Its principal values are 6.29, 6.72 and 7.03, with a mean of 6.68, of which the lattice gives 60%. It is the value at fixed cell shape, harmonic and at 0 K.

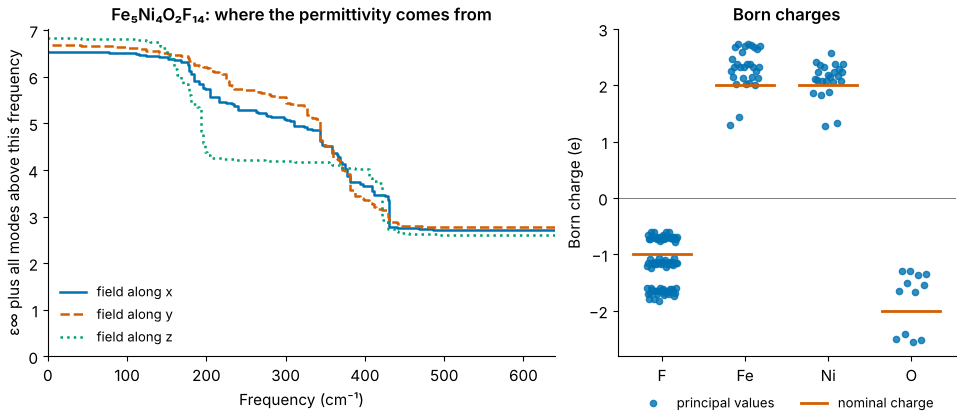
Left: the diagonal entries of the permittivity of ordering F1-718 (P1), as ε∞ plus what each real polar mode adds, summed from the highest mode down, so that they reach the static values at zero frequency. Right: the three principal values of the Born charge of each site, by element.

#### Longitudinal modes

A long longitudinal wave of polarisation carries its own field, which stiffens it. For a wave along the unit vector q, the dynamical matrix gains 4π(e²/4πε₀) (q·p)(q·p)′/(V q·ε∞·q) between any two polar modes. The table has the polar modes' frequencies in cm⁻¹, in order, without that field and for waves along each axis. A row needn't be one mode throughout, since the field mixes them.

| No field | q along x | q along y | q along z |
| --- | --- | --- | --- |
| 42.3 | 42.3 | 42.4 | 42.3 |
| 51.0 | 51.0 | 51.0 | 51.0 |
| 66.7 | 66.7 | 66.7 | 66.8 |
| 72.2 | 72.2 | 72.2 | 72.2 |
| 77.0 | 77.1 | 77.0 | 77.0 |
| 85.7 | 85.7 | 85.8 | 85.7 |
| 87.5 | 87.6 | 87.6 | 87.5 |
| 96.0 | 96.0 | 96.0 | 96.0 |
| 98.9 | 98.9 | 98.9 | 98.9 |
| 104.2 | 104.2 | 104.2 | 104.2 |
| 104.4 | 104.4 | 104.4 | 104.4 |
| 110.9 | 110.9 | 110.9 | 110.9 |
| 112.7 | 112.8 | 112.8 | 112.8 |
| 114.3 | 114.4 | 114.4 | 114.4 |
| 115.6 | 115.7 | 115.6 | 115.7 |
| 116.6 | 116.6 | 116.6 | 116.6 |
| 123.5 | 123.5 | 123.8 | 123.5 |
| 124.5 | 124.6 | 124.5 | 124.5 |
| 128.6 | 128.6 | 128.7 | 128.7 |
| 128.9 | 128.9 | 128.9 | 128.9 |
| 131.5 | 131.5 | 131.5 | 131.5 |
| 140.0 | 140.1 | 140.3 | 140.0 |
| 142.1 | 142.1 | 142.1 | 142.5 |
| 145.5 | 145.6 | 145.7 | 145.7 |
| 148.7 | 148.7 | 148.7 | 148.7 |
| 150.3 | 150.3 | 150.3 | 151.0 |
| 151.7 | 152.1 | 151.9 | 152.0 |
| 154.6 | 154.6 | 154.6 | 154.6 |
| 157.1 | 157.1 | 157.2 | 157.3 |
| 159.0 | 159.1 | 159.1 | 159.2 |
| 159.6 | 159.6 | 159.6 | 159.7 |
| 159.9 | 159.9 | 159.9 | 160.8 |
| 162.9 | 162.9 | 162.9 | 163.8 |
| 164.0 | 164.1 | 164.0 | 164.3 |
| 167.5 | 167.5 | 167.5 | 167.6 |
| 167.6 | 167.8 | 167.7 | 168.1 |
| 168.3 | 168.3 | 168.4 | 168.4 |
| 170.2 | 170.2 | 170.2 | 171.0 |
| 176.2 | 176.6 | 176.5 | 176.4 |
| 178.0 | 178.1 | 178.1 | 178.7 |
| 178.7 | 179.4 | 179.3 | 178.9 |
| 180.4 | 181.2 | 180.7 | 182.5 |
| 184.5 | 186.5 | 185.4 | 184.6 |
| 188.3 | 188.3 | 188.4 | 188.7 |
| 190.4 | 191.1 | 190.5 | 190.6 |
| 193.3 | 193.4 | 193.3 | 194.7 |
| 195.6 | 195.7 | 195.7 | 195.7 |
| 195.9 | 197.1 | 196.0 | 197.9 |
| 198.9 | 199.0 | 198.9 | 200.8 |
| 201.2 | 201.3 | 201.4 | 203.9 |
| 204.4 | 206.2 | 205.2 | 206.3 |
| 206.5 | 207.5 | 206.7 | 209.2 |
| 209.2 | 209.4 | 209.3 | 215.9 |
| 216.1 | 217.9 | 216.6 | 218.5 |
| 219.5 | 219.9 | 219.7 | 224.6 |
| 224.8 | 225.2 | 226.3 | 227.0 |
| 228.8 | 228.9 | 230.3 | 228.8 |
| 231.9 | 232.0 | 232.0 | 232.3 |
| 232.6 | 232.7 | 232.7 | 232.7 |
| 235.0 | 236.0 | 236.5 | 236.3 |
| 238.4 | 238.5 | 238.6 | 238.8 |
| 240.2 | 241.9 | 240.2 | 240.4 |
| 244.5 | 244.7 | 244.7 | 244.5 |
| 248.1 | 248.2 | 248.5 | 248.2 |
| 250.8 | 250.8 | 251.0 | 250.8 |
| 252.2 | 252.4 | 252.2 | 252.2 |
| 260.5 | 260.5 | 260.5 | 260.6 |
| 262.8 | 263.3 | 262.8 | 262.9 |
| 265.5 | 265.9 | 265.8 | 265.5 |
| 268.9 | 268.9 | 269.0 | 269.0 |
| 269.5 | 269.5 | 269.9 | 269.6 |
| 270.3 | 270.3 | 270.3 | 270.4 |
| 273.8 | 273.8 | 273.8 | 273.8 |
| 274.8 | 275.8 | 275.2 | 274.9 |
| 276.1 | 276.3 | 276.1 | 276.1 |
| 278.0 | 278.1 | 278.0 | 278.0 |
| 280.1 | 280.3 | 280.2 | 280.1 |
| 281.7 | 281.9 | 282.1 | 281.7 |
| 284.1 | 284.1 | 284.2 | 284.1 |
| 286.0 | 286.0 | 286.2 | 286.3 |
| 288.0 | 288.0 | 288.0 | 288.1 |
| 289.8 | 290.0 | 289.9 | 289.8 |
| 292.5 | 292.5 | 292.6 | 292.5 |
| 297.8 | 298.3 | 297.9 | 297.8 |
| 300.0 | 300.4 | 301.8 | 300.0 |
| 305.0 | 305.3 | 305.3 | 305.0 |
| 306.7 | 306.8 | 306.8 | 306.9 |
| 310.6 | 311.3 | 310.8 | 310.7 |
| 311.3 | 312.7 | 311.5 | 311.4 |
| 316.8 | 316.8 | 316.8 | 316.8 |
| 321.3 | 321.3 | 321.3 | 321.4 |
| 323.7 | 324.1 | 324.1 | 323.7 |
| 326.8 | 327.5 | 328.5 | 326.8 |
| 330.0 | 330.1 | 330.1 | 330.1 |
| 333.8 | 334.1 | 334.5 | 333.9 |
| 337.9 | 337.9 | 337.9 | 337.9 |
| 342.7 | 344.7 | 345.5 | 342.8 |
| 346.4 | 348.0 | 347.7 | 346.4 |
| 348.1 | 349.2 | 350.3 | 348.1 |
| 350.4 | 350.7 | 351.1 | 350.4 |
| 351.7 | 351.8 | 351.7 | 351.7 |
| 354.2 | 354.2 | 354.2 | 354.6 |
| 357.2 | 357.2 | 357.7 | 357.3 |
| 358.8 | 359.4 | 358.8 | 359.4 |
| 359.4 | 361.0 | 362.7 | 359.5 |
| 365.4 | 365.6 | 365.5 | 365.5 |
| 366.2 | 366.5 | 366.5 | 366.3 |
| 368.1 | 369.6 | 369.7 | 368.9 |
| 370.6 | 371.8 | 372.4 | 371.0 |
| 374.9 | 375.7 | 376.0 | 374.9 |
| 377.0 | 379.4 | 377.2 | 377.0 |
| 380.6 | 380.8 | 381.2 | 380.8 |
| 381.2 | 386.9 | 385.5 | 381.3 |
| 387.4 | 389.8 | 393.2 | 387.7 |
| 394.0 | 395.6 | 396.7 | 394.0 |
| 397.6 | 398.4 | 398.3 | 397.8 |
| 398.4 | 399.9 | 402.1 | 398.5 |
| 404.9 | 405.0 | 407.5 | 406.6 |
| 408.8 | 409.9 | 409.5 | 409.6 |
| 411.1 | 413.6 | 413.4 | 411.3 |
| 414.2 | 415.8 | 419.2 | 414.5 |
| 421.1 | 421.2 | 421.3 | 421.1 |
| 421.3 | 421.3 | 423.3 | 424.8 |
| 425.1 | 425.1 | 425.1 | 427.8 |
| 429.0 | 429.2 | 430.0 | 430.9 |
| 430.9 | 440.4 | 439.6 | 439.6 |
| 440.4 | 441.8 | 441.1 | 441.4 |
| 441.8 | 449.2 | 449.0 | 449.0 |
| 449.2 | 455.2 | 455.1 | 454.9 |
| 455.3 | 458.1 | 458.5 | 458.3 |
| 458.6 | 460.4 | 460.4 | 460.2 |
| 460.4 | 467.9 | 468.0 | 468.2 |
| 468.2 | 468.5 | 468.4 | 468.5 |
| 468.5 | 471.4 | 471.0 | 471.4 |
| 471.4 | 477.5 | 477.0 | 477.6 |
| 477.6 | 484.6 | 486.1 | 486.1 |
| 486.1 | 491.4 | 491.4 | 491.4 |
| 491.5 | 512.8 | 512.9 | 512.8 |
| 512.9 | 516.2 | 516.2 | 516.0 |
| 516.2 | 520.3 | 520.4 | 520.4 |
| 520.4 | 525.5 | 525.7 | 525.4 |
| 525.7 | 525.9 | 526.4 | 526.7 |
| 526.7 | 531.1 | 531.3 | 531.5 |
| 531.5 | 538.3 | 543.9 | 538.5 |
| 544.3 | 560.3 | 544.6 | 544.8 |
| 566.0 | 567.8 | 566.3 | 566.0 |
| 571.6 | 571.9 | 574.6 | 578.2 |

The Lyddane–Sachs–Teller relation checks the bookkeeping: the product of the squared frequencies with the field, over that without it, has to equal ε(0)/ε∞ along q. Along x the product is 2.412, and 6.532/2.708 = 2.412. Along y the product is 2.410, and 6.679/2.771 = 2.410. Along z the product is 2.623, and 6.823/2.601 = 2.623.

Over all directions the highest polar vibration reaches 581 cm⁻¹, against 572 without the field.

#### Error bars

The response was calculated again on the same structure on a mesh of 4×4×1, to see how much rests on the k-points. That run printed:

```
  ε∞ (high-frequency dielectric tensor):
        2.709267     0.073320     0.019763
        0.073332     2.773413    -0.010935
        0.019746    -0.010933     2.601610
  Born effective charges Z* (e; rows j = field, columns β = displacement):
    site 0:
        -1.15715   -0.05314    0.37410
        -0.07258   -1.15609   -0.22724
         0.44135   -0.25822   -1.14960
    site 1:
        -1.20055    0.03350   -0.38913
         0.02924   -1.16948    0.24771
        -0.43528    0.27807   -1.19490
    site 2:
        -1.59012    0.29853    0.23688
         0.27797   -1.23409   -0.18523
         0.08462   -0.07848   -0.77335
    site 3:
        -1.17129   -0.03763   -0.43795
        -0.04594   -1.21614    0.27730
        -0.46892    0.30734   -1.14226
    site 4:
        -1.16787   -0.01150   -0.37333
        -0.01657   -1.12881    0.21438
        -0.41843    0.24816   -1.13662
    site 5:
        -1.17144   -0.01579    0.37717
        -0.02473   -1.14141   -0.21995
         0.42804   -0.26370   -1.18560
    site 6:
        -1.21208    0.02539   -0.51893
        -0.03697   -1.13625    0.22625
        -0.53538    0.31190   -1.19346
    site 7:
        -1.16965    0.01486    0.37377
         0.01158   -1.13594   -0.23065
         0.41918   -0.26463   -1.17420
    site 8:
        -1.17341   -0.00531   -0.39407
        -0.01357   -1.14781    0.23282
        -0.42993    0.26871   -1.18418
    site 9:
        -1.19717    0.03523   -0.38885
         0.03572   -1.17387    0.25170
        -0.43458    0.28237   -1.20073
    site 10:
        -1.13510    0.00091    0.35361
         0.01020   -1.17482   -0.25611
         0.42082   -0.28295   -1.19028
    site 11:
        -1.59139    0.32658    0.24939
         0.29132   -1.23612   -0.18711
         0.14792   -0.08749   -0.82402
    site 12:
        -1.15488    0.00897    0.33482
         0.00892   -1.13758   -0.21283
         0.40440   -0.25704   -1.17236
    site 13:
        -1.14829    0.00263    0.36181
         0.01104   -1.18136   -0.25597
         0.42209   -0.29312   -1.16849
    site 14:
        -1.12712    0.00286    0.37705
         0.00975   -1.16956   -0.26284
         0.41179   -0.29066   -1.13996
    site 15:
        -1.14648    0.01464   -0.35425
         0.01789   -1.14868    0.22806
        -0.39932    0.25743   -1.17250
    site 16:
        -1.48889    0.25702    0.26963
         0.27109   -1.28154   -0.12565
         0.12035   -0.06774   -0.75501
    site 17:
        -1.15974   -0.04022   -0.42985
        -0.03121   -1.20162    0.27854
        -0.47299    0.29679   -1.14443
    site 18:
        -1.14636    0.00923   -0.37861
         0.01603   -1.19249    0.26709
        -0.42077    0.29138   -1.16588
    site 19:
        -1.14289   -0.00539    0.36076
         0.00221   -1.18609   -0.24986
         0.42208   -0.27878   -1.18634
    site 20:
        -1.13440   -0.01717   -0.38475
         0.03703   -1.16652    0.32019
        -0.49973    0.31110   -1.15219
    site 21:
        -1.14328    0.00936    0.35687
         0.01295   -1.14692   -0.23712
         0.41290   -0.27012   -1.16714
    site 22:
        -1.14772    0.00299   -0.37836
         0.01074   -1.19066    0.25898
        -0.42818    0.27952   -1.18242
    site 23:
        -1.15315    0.01364   -0.35448
         0.01452   -1.13870    0.22550
        -0.40367    0.25449   -1.17461
    site 24:
        -1.18317   -0.01704    0.37828
        -0.02557   -1.15451   -0.21964
         0.42790   -0.26570   -1.18478
    site 25:
        -1.47384    0.27806    0.27053
         0.30045   -1.26226   -0.12980
         0.16305   -0.10556   -0.85222
    site 26:
        -1.19373    0.02954    0.37025
         0.03077   -1.16288   -0.23801
         0.43839   -0.28258   -1.20134
    site 27:
        -1.16063   -0.01543    0.35692
        -0.02279   -1.12259   -0.20449
         0.41824   -0.24740   -1.14080
    site 28:
         2.41875   -0.02376   -0.24710
         0.00348    2.23575    0.15513
        -0.20858    0.11842    1.35940
    site 29:
         2.35295   -0.04109   -0.17695
        -0.05762    2.36739    0.10935
        -0.27106    0.19116    2.42319
    site 30:
         2.40289   -0.00272    0.26478
         0.01772    2.36667   -0.13947
         0.35503   -0.20258    2.36087
    site 31:
         2.56527   -0.02555   -0.17769
        -0.01567    2.33107    0.07099
        -0.10143    0.03471    1.45336
    site 32:
         2.42169   -0.05438    0.19555
        -0.04387    2.34446   -0.13142
         0.26887   -0.16555    2.38255
    site 33:
         2.35712    0.00090    0.25806
        -0.00870    2.39278   -0.16442
         0.33836   -0.22076    2.39752
    site 34:
         2.35923    0.00256   -0.22155
        -0.00605    2.38611    0.14078
        -0.34024    0.22229    2.38322
    site 35:
         2.40895   -0.03453   -0.16899
        -0.01620    2.32249    0.11273
        -0.28140    0.16677    2.42121
    site 36:
         2.25522    0.30022    0.03959
         0.32105    2.38105    0.01120
         0.03674    0.02757    2.26227
    site 37:
         2.38721   -0.05256    0.19950
        -0.06472    2.37718   -0.12434
         0.26168   -0.17588    2.38536
    site 38:
         2.02513    0.23285   -0.04882
         0.23496    2.27135    0.05532
        -0.06946    0.04373    2.07677
    site 39:
         2.23400    0.02138   -0.05949
         0.02800    2.21681    0.03610
        -0.17526    0.10723    2.24153
    site 40:
         1.98397    0.20523   -0.07739
         0.19572    2.20474    0.06968
        -0.04424    0.05126    2.04128
    site 41:
         2.08588   -0.01909   -0.03088
        -0.02209    2.17892   -0.00309
         0.02749   -0.02077    1.28026
    site 42:
         2.10701    0.30355   -0.07074
         0.31029    2.37605    0.02785
        -0.08024    0.04884    2.11016
    site 43:
         2.20415    0.00667    0.06743
        -0.00679    2.26723   -0.06730
         0.16401   -0.12063    2.20815
    site 44:
         2.16169    0.01617   -0.01403
         0.00783    2.29448   -0.00852
         0.03639   -0.00368    1.33772
    site 45:
         2.24029    0.01622    0.09180
         0.02167    2.22034   -0.05709
         0.17467   -0.10783    2.23316
    site 46:
        -1.76916   -0.51448   -0.09538
        -0.47641   -2.16127    0.16481
        -0.16628    0.08189   -1.50008
    site 47:
        -1.67752   -0.49556   -0.08358
        -0.45198   -2.09680    0.07797
        -0.10232    0.01305   -1.43075
    site 48:
        -1.74911   -0.47953   -0.16144
        -0.52749   -2.22671    0.03687
        -0.04660    0.07406   -1.61250
    site 49:
        -1.73381   -0.50781   -0.10198
        -0.55264   -2.15529    0.04087
        -0.01206    0.04361   -1.50501
  Z* charge neutrality: 3.402e-4 e pre-enforcement
```

Its mean ε∞ is 2.6948, and its Born charges differ from the first run's by at most 0.001 e.

The mean of ε∞ is 2.69 ± 0.01. Worked out again, it changes by 0.001 with the field's response from the other k-mesh.

The mean static permittivity is 6.68 ± 0.02. Worked out again, it changes by 0.014 with every frequency raised by 0.12%, as the tests moved the first frozen mode, with its noise added in quadrature; by 0.001 with the field's response from the other k-mesh. In quadrature those give 0.014.

The error bars are numerical, and rounded up. They leave out the functional's own error, which is usually the larger, and all effects of temperature.

Weighted over these orderings, which stand for 100% of the polymorph, the mean of ε∞ is 2.69 ± 0.01, with a spread among them of 0.01, and that of the static permittivity is 6.6 ± 0.1, with a spread among them of 0.1.

```
Our DFT code, HSE06 with spin, ε∞ and the Born charges: 50 atoms (P1 at rest), 3×3×1 k-points, 500 eV, 7.9 min on one NVIDIA GB200 GPU
Our DFT code, HSE06 with spin, ε∞ and the Born charges on the finer mesh: 50 atoms (P1 at rest), 4×4×1 k-points, 500 eV, 12.8 min on one NVIDIA GB200 GPU
Our DFT code, HSE06 with spin, ε∞ and the Born charges: 50 atoms (P1 at rest), 3×3×1 k-points, 500 eV, 7.8 min on one NVIDIA GB200 GPU
Our DFT code, HSE06 with spin, ε∞ and the Born charges on the finer mesh: 50 atoms (P1 at rest), 4×4×1 k-points, 500 eV, 12.1 min on one NVIDIA GB200 GPU
```

### Limits

The static value is harmonic, at 0 K and fixed cell shape, and leaves out any conduction by ions or electrons.

## Piezoelectricity, polarisation and second harmonics: polymorph F1 of Fe5Ni4O2F14

Polymorph F1 of Fe5Ni4O2F14 has several orderings, and each that is calculated stands for those nearest to it. At 300 K, ordering F1-420 (P1) stands for 56% and ordering F1-718 (P1) stands for 44% of the polymorph.

### Ordering F1-420 (P1)

#### Strained cells

The point group 1 has no inversion centre, so a strain can polarise the crystal. The relaxed cell was strained in each of the six ways, in both senses, with the atoms held at their fractional places. Each cell gave its polarisation as a Berry phase, its stress and its forces, in r²SCAN+rVV10 with a Hubbard U of 2.67 eV on Fe and 3.56 eV on Ni in our DFT code, on a mesh of 5×5×2 k-points. Shears are engineering strains, and a positive stress is a tension. The phases are along the cell's three vectors, in cycles, and only their changes mean anything. For each cell our DFT code printed the axis, the mesh, and the electronic, ionic and total phases, and returned the stress in GPa, as xx, yy, zz, yz, xz and xy, and the forces in eV/Å:

```
strain xx +1%
b1 5×5×2 0.35698431 261.66057279 262.01755710
b2 5×5×2 0.79422528 280.24436895 281.03859423
b3 5×5×2 -0.52246580 244.52439801 244.00193222
stress 1.8897 0.9280 1.0221 -0.0478 0.0425 0.0994
F1 -0.02155 -0.02863 -0.01416
F2 0.01016 0.02564 -0.00346
F3 -0.00192 -0.01642 0.05489
F4 0.00301 0.02367 -0.01034
F5 0.01142 0.02449 -0.00056
F6 -0.01610 -0.02253 -0.01383
F7 0.01476 -0.01519 0.00334
F8 -0.00389 0.02192 0.00916
F9 -0.00729 -0.02588 0.00036
F10 -0.01604 -0.02053 0.01473
F11 0.01004 0.02499 0.00325
F12 0.01487 0.01437 -0.05537
F13 -0.01900 -0.02158 -0.00960
F14 0.01358 0.02304 0.00607
F15 -0.02953 -0.02225 -0.01482
F16 0.00940 0.02039 -0.01390
F17 0.01540 -0.02912 0.06729
F18 0.00705 0.01744 -0.01572
F19 0.00783 0.02323 -0.01267
F20 -0.00478 -0.02529 -0.00149
F21 0.01347 -0.01547 0.00546
F22 0.02154 0.02787 0.01297
F23 -0.00937 -0.02373 0.01336
F24 -0.00276 -0.02695 0.00124
F25 0.00618 0.02161 0.01322
F26 0.01429 0.01617 -0.05338
F27 -0.00628 -0.02435 -0.00253
F28 0.01401 0.02359 0.00821
Ni1 0.02712 0.01677 0.00497
Ni2 -0.01842 -0.02114 -0.00193
Ni3 -0.00110 -0.00118 -0.00659
Ni4 -0.00680 -0.02133 0.03019
Ni5 -0.00227 0.00108 0.00308
Ni6 -0.00273 0.00190 0.00023
Ni7 -0.01134 -0.00932 -0.01465
Ni8 -0.00392 -0.00146 -0.00057
Fe1 -0.00287 -0.02419 0.02133
Fe2 0.00016 -0.00207 0.00249
Fe3 0.00428 0.00056 0.00533
Fe4 0.00410 0.00164 -0.00620
Fe5 0.00800 0.01976 -0.03056
Fe6 0.00609 -0.00007 0.00154
Fe7 0.00488 0.03266 -0.00520
Fe8 -0.00197 0.00220 -0.00296
Fe9 0.00570 0.02361 -0.02706
Fe10 0.00201 0.00300 -0.00175
O1 -0.04962 0.03120 -0.02838
O2 0.01860 -0.04168 0.04282
O3 -0.04753 0.03021 -0.03303
O4 0.01913 -0.03260 0.05519

strain xx -1%
b1 5×5×2 0.35676073 261.66057279 262.01733352
b2 5×5×2 0.79452990 280.24436895 281.03889885
b3 5×5×2 -0.52240971 244.52439801 244.00198830
stress -2.0057 -0.9791 -1.0874 0.0578 -0.0466 -0.1148
F1 0.02482 0.03178 0.01643
F2 -0.01283 -0.03040 0.00355
F3 0.00334 0.01798 -0.05880
F4 -0.00502 -0.02797 0.00947
F5 -0.01252 -0.02865 0.00171
F6 0.01838 0.02684 0.01450
F7 -0.01276 0.02227 -0.00199
F8 0.00386 -0.02517 -0.00903
F9 0.00991 0.02992 -0.00069
F10 0.01880 0.02473 -0.01586
F11 -0.01228 -0.02991 -0.00363
F12 -0.01567 -0.01950 0.06177
F13 0.02230 0.02623 0.01060
F14 -0.01591 -0.02684 -0.00586
F15 0.03193 0.02447 0.01674
F16 -0.01091 -0.02419 0.01528
F17 -0.01495 0.03460 -0.07000
F18 -0.00897 -0.02209 0.01729
F19 -0.00968 -0.02809 0.01340
F20 0.00700 0.02940 0.00212
F21 -0.01278 0.01860 -0.00518
F22 -0.02550 -0.03328 -0.01315
F23 0.01157 0.02807 -0.01394
F24 0.00434 0.03008 -0.00091
F25 -0.00836 -0.02643 -0.01436
F26 -0.01532 -0.01721 0.05570
F27 0.00703 0.02985 0.00180
F28 -0.01756 -0.02810 -0.00857
Ni1 -0.02772 -0.01652 -0.00672
Ni2 0.02083 0.02420 -0.00353
Ni3 0.00118 0.00156 0.00650
Ni4 0.00790 0.02253 -0.03307
Ni5 0.00190 -0.00172 -0.00242
Ni6 0.00357 -0.00199 -0.00024
Ni7 0.01291 0.01189 0.01159
Ni8 0.00340 0.00198 -0.00124
Fe1 0.00496 0.02678 -0.02688
Fe2 0.00017 0.00203 -0.00288
Fe3 -0.00459 0.00005 -0.00724
Fe4 -0.00498 0.00007 0.00607
Fe5 -0.00848 -0.02561 0.03420
Fe6 -0.00735 -0.00016 -0.00161
Fe7 -0.00601 -0.03798 0.00379
Fe8 0.00261 -0.00286 0.00384
Fe9 -0.00196 -0.02465 0.02652
Fe10 -0.00271 -0.00326 0.00187
O1 0.05072 -0.03246 0.03563
O2 -0.02283 0.04224 -0.04551
O3 0.04737 -0.03133 0.04020
O4 -0.02320 0.03824 -0.05729

strain yy +1%
b1 5×5×2 0.35711001 261.66057279 262.01768281
b2 5×5×2 0.79490546 280.24436895 281.03927441
b3 5×5×2 -0.52242145 244.52439801 244.00197657
stress 0.9281 2.1146 0.9913 0.0325 0.0114 0.0972
F1 0.00103 0.04056 -0.03856
F2 -0.00544 -0.02009 -0.02295
F3 -0.00226 0.02815 0.04157
F4 -0.01240 -0.00929 -0.01934
F5 -0.00148 -0.02902 -0.02164
F6 -0.00220 0.02213 -0.03135
F7 0.00368 0.02722 0.02428
F8 -0.00076 -0.03220 0.03211
F9 0.00358 0.02961 0.02118
F10 -0.00275 0.02562 0.03185
F11 -0.00455 -0.01743 0.02110
F12 0.00111 -0.01450 -0.04348
F13 0.00101 0.02689 -0.02636
F14 -0.00144 -0.03546 0.02646
F15 -0.00277 0.02450 -0.03417
F16 0.00098 -0.03506 -0.03186
F17 0.01233 0.01916 0.04943
F18 0.00546 -0.01526 -0.02542
F19 0.00229 -0.03187 -0.02894
F20 0.00381 0.03591 -0.02415
F21 -0.00193 0.04106 0.04013
F22 0.00102 -0.03349 0.03824
F23 -0.00187 0.02888 0.02907
F24 0.00633 0.03280 0.02559
F25 0.00073 -0.03532 0.03152
F26 0.00263 -0.03240 -0.04541
F27 0.00494 0.03299 -0.02676
F28 -0.00322 -0.02416 0.02454
Ni1 0.00257 -0.02904 0.00349
Ni2 0.00000 0.03760 0.00075
Ni3 0.00307 0.00063 -0.00053
Ni4 0.00502 0.01790 0.01285
Ni5 0.00440 -0.00071 -0.00373
Ni6 0.00052 -0.00423 0.00744
Ni7 -0.00245 0.02831 -0.01112
Ni8 -0.00464 -0.00850 0.00415
Fe1 0.00639 0.02855 0.01402
Fe2 0.00014 0.00128 0.00198
Fe3 -0.00301 -0.00300 -0.00500
Fe4 -0.00430 0.00751 0.00579
Fe5 0.00812 -0.02274 -0.00384
Fe6 0.00376 0.00787 -0.00568
Fe7 0.00293 -0.04101 -0.00720
Fe8 -0.00145 0.00062 -0.00094
Fe9 -0.00125 -0.01976 -0.00251
Fe10 -0.00150 -0.00428 0.00349
O1 -0.02474 -0.00060 -0.04288
O2 0.01513 -0.02492 0.01782
O3 -0.03492 0.00950 -0.01969
O4 0.01834 -0.03086 0.01463

strain yy -1%
b1 5×5×2 0.35658620 261.66057279 262.01715900
b2 5×5×2 0.79382012 280.24436895 281.03818907
b3 5×5×2 -0.52245130 244.52439801 244.00194672
stress -0.9788 -2.2566 -1.0563 -0.0568 -0.0193 -0.1072
F1 -0.00030 -0.04937 0.04543
F2 0.00556 0.02636 0.02703
F3 0.00350 -0.03539 -0.04566
F4 0.01294 0.01552 0.02222
F5 0.00288 0.03628 0.02662
F6 0.00195 -0.02867 0.03597
F7 -0.00234 -0.03082 -0.02771
F8 0.00157 0.04009 -0.03673
F9 -0.00364 -0.03699 -0.02513
F10 0.00285 -0.03246 -0.03675
F11 0.00512 0.02335 -0.02530
F12 -0.00168 0.01679 0.04914
F13 -0.00198 -0.03337 0.03038
F14 0.00126 0.04464 -0.03109
F15 0.00136 -0.03227 0.03951
F16 -0.00061 0.04342 0.03751
F17 -0.01181 -0.02392 -0.05153
F18 -0.00508 0.02218 0.03004
F19 -0.00189 0.03887 0.03334
F20 -0.00367 -0.04439 0.02929
F21 0.00207 -0.04947 -0.04539
F22 -0.00155 0.03982 -0.04265
F23 0.00196 -0.03621 -0.03337
F24 -0.00668 -0.04199 -0.03000
F25 -0.00134 0.04257 -0.03691
F26 -0.00226 0.03953 0.04902
F27 -0.00603 -0.03995 0.03114
F28 0.00366 0.03055 -0.02814
Ni1 -0.00240 0.03434 -0.00488
Ni2 0.00227 -0.03953 -0.00592
Ni3 -0.00332 -0.00058 0.00022
Ni4 -0.00549 -0.02223 -0.01470
Ni5 -0.00487 -0.00006 0.00423
Ni6 0.00007 0.00398 -0.00795
Ni7 0.00291 -0.03056 0.00765
Ni8 0.00427 0.00970 -0.00584
Fe1 -0.00555 -0.03137 -0.01854
Fe2 0.00031 -0.00176 -0.00215
Fe3 0.00301 0.00407 0.00477
Fe4 0.00356 -0.00647 -0.00751
Fe5 -0.00873 0.02143 0.00568
Fe6 -0.00463 -0.00863 0.00543
Fe7 -0.00427 0.04230 0.00601
Fe8 0.00192 -0.00118 0.00163
Fe9 0.00556 0.02544 0.00105
Fe10 0.00091 0.00520 -0.00390
O1 0.02591 0.00463 0.04940
O2 -0.01919 0.02087 -0.01804
O3 0.03486 -0.00633 0.02542
O4 -0.02299 0.03207 -0.01242

strain zz +1%
b1 5×5×2 0.35688338 261.66057279 262.01745618
b2 5×5×2 0.79407546 280.24436895 281.03844441
b3 5×5×2 -0.52266771 244.52439801 244.00173030
stress 1.0214 0.9928 1.4908 0.0156 -0.0060 -0.0459
F1 0.00698 -0.00191 -0.02834
F2 -0.01016 0.00916 -0.01468
F3 -0.00788 0.00350 0.06382
F4 -0.00046 0.00892 -0.01972
F5 -0.01202 0.00849 0.00725
F6 0.00060 -0.00331 -0.01076
F7 0.00548 0.01171 0.01724
F8 -0.00479 -0.00147 0.01838
F9 0.01353 -0.00832 -0.00468
F10 -0.00014 -0.00245 0.01061
F11 -0.00838 0.00700 0.01181
F12 0.01161 -0.00387 -0.05845
F13 0.00743 -0.00644 -0.00688
F14 -0.00970 0.00483 0.00685
F15 0.00260 -0.00437 -0.02253
F16 -0.00266 -0.00095 -0.01016
F17 -0.00358 0.00426 0.06107
F18 0.01359 0.00166 -0.02004
F19 -0.00799 0.00429 0.00022
F20 0.01107 -0.00464 -0.00906
F21 0.00024 0.01892 0.01500
F22 -0.00154 0.00505 0.02766
F23 0.00612 -0.00487 0.00228
F24 0.01211 -0.00585 0.01491
F25 -0.00302 -0.00279 0.01091
F26 0.00273 -0.00509 -0.05564
F27 0.01177 -0.00457 -0.01146
F28 -0.00986 0.00827 0.01293
Ni1 0.03763 -0.01848 0.02165
Ni2 -0.03604 0.02280 -0.00910
Ni3 0.00235 -0.00400 -0.00782
Ni4 0.01181 -0.00748 -0.04428
Ni5 -0.00203 -0.00464 -0.00050
Ni6 -0.00063 -0.00195 0.00640
Ni7 -0.03251 0.02083 -0.01400
Ni8 -0.00833 0.00068 0.00627
Fe1 0.02057 -0.00180 -0.05173
Fe2 -0.00049 -0.00056 -0.00171
Fe3 0.00336 0.00473 -0.00154
Fe4 0.00226 0.00390 0.00204
Fe5 -0.00066 0.01317 0.03600
Fe6 -0.00198 0.00558 0.00514
Fe7 0.03600 -0.02887 0.04075
Fe8 0.00011 0.00051 -0.00102
Fe9 -0.01013 0.02618 0.05985
Fe10 0.00554 -0.00074 -0.00904
O1 -0.05050 0.01857 -0.06509
O2 0.01854 -0.04974 0.03169
O3 -0.04214 0.01107 -0.04637
O4 0.02357 -0.04492 0.03384

strain zz -1%
b1 5×5×2 0.35686874 261.66057279 262.01744153
b2 5×5×2 0.79471145 280.24436895 281.03908040
b3 5×5×2 -0.52219510 244.52439801 244.00220291
stress -1.0876 -1.0538 -1.5216 -0.0218 0.0013 0.0495
F1 -0.00710 0.00125 0.03011
F2 0.01076 -0.01063 0.01457
F3 0.01081 -0.00692 -0.06481
F4 -0.00004 -0.00872 0.01981
F5 0.01515 -0.00959 -0.00790
F6 -0.00159 0.00443 0.01001
F7 -0.00444 -0.00855 -0.01629
F8 0.00642 0.00178 -0.01788
F9 -0.01504 0.00932 0.00593
F10 -0.00053 0.00367 -0.01007
F11 0.00950 -0.00843 -0.01158
F12 -0.01410 0.00294 0.06121
F13 -0.00879 0.00812 0.00604
F14 0.01128 -0.00466 -0.00563
F15 -0.00421 0.00357 0.02312
F16 0.00413 0.00066 0.01006
F17 0.00627 -0.00491 -0.05979
F18 -0.01298 -0.00136 0.01991
F19 0.00969 -0.00568 -0.00106
F20 -0.01222 0.00510 0.00900
F21 -0.00009 -0.01952 -0.01468
F22 0.00128 -0.00636 -0.02745
F23 -0.00731 0.00568 -0.00141
F24 -0.01356 0.00519 -0.01433
F25 0.00346 0.00175 -0.01071
F26 -0.00389 0.00879 0.05551
F27 -0.01422 0.00584 0.01039
F28 0.01049 -0.00975 -0.01225
Ni1 -0.04056 0.02221 -0.02620
Ni2 0.04159 -0.02357 0.00667
Ni3 -0.00261 0.00452 0.00782
Ni4 -0.01324 0.00711 0.04656
Ni5 0.00189 0.00453 0.00095
Ni6 0.00104 0.00206 -0.00654
Ni7 0.03600 -0.02214 0.01272
Ni8 0.00817 -0.00009 -0.00785
Fe1 -0.02128 0.00259 0.05169
Fe2 0.00096 0.00025 0.00174
Fe3 -0.00357 -0.00481 0.00062
Fe4 -0.00336 -0.00277 -0.00307
Fe5 0.00107 -0.01789 -0.03741
Fe6 0.00225 -0.00659 -0.00663
Fe7 -0.03997 0.02898 -0.04605
Fe8 0.00028 -0.00094 0.00158
Fe9 0.01591 -0.02679 -0.06677
Fe10 -0.00672 0.00100 0.00978
O1 0.05480 -0.02014 0.07004
O2 -0.02534 0.05036 -0.03125
O3 0.04379 -0.01239 0.05248
O4 -0.03020 0.05152 -0.03072

strain yz +2%
b1 5×5×2 0.35639356 261.66057279 262.01696635
b2 5×5×2 0.79382225 280.24436895 281.03819120
b3 5×5×2 -0.52251406 244.52439801 244.00188395
stress -0.1511 0.0198 -0.0087 1.3784 -0.3232 0.0620
F1 -0.06112 -0.07271 0.01005
F2 -0.06773 -0.03944 0.03524
F3 -0.01212 0.06308 -0.01224
F4 -0.06107 -0.01842 0.03542
F5 -0.06085 -0.03012 0.02829
F6 -0.05098 -0.04442 -0.02149
F7 0.03946 0.02331 0.00354
F8 0.05717 0.04675 0.00018
F9 0.06436 0.02914 -0.02743
F10 0.04721 0.04395 -0.02284
F11 0.06504 0.03816 0.02870
F12 -0.00432 -0.05102 0.01232
F13 -0.07223 -0.04643 -0.03380
F14 0.05618 0.05887 0.00307
F15 -0.05230 -0.06216 -0.01076
F16 -0.05308 -0.04519 0.00377
F17 -0.02175 0.07095 -0.01363
F18 -0.02434 -0.00985 -0.00332
F19 -0.04629 -0.02109 0.02331
F20 -0.06579 -0.04781 -0.00623
F21 0.02700 0.04003 0.02120
F22 0.07205 0.06690 0.01937
F23 0.04791 0.02076 -0.02194
F24 0.06266 0.04369 -0.00936
F25 0.05390 0.04722 -0.00028
F26 0.00276 -0.05671 -0.00187
F27 -0.05696 -0.05741 -0.00296
F28 0.07485 0.04193 0.03836
Ni1 0.00352 0.00394 -0.06352
Ni2 -0.00731 0.02253 0.06070
Ni3 0.00258 -0.00396 -0.00966
Ni4 -0.03025 0.02433 -0.02130
Ni5 0.00282 -0.00914 -0.00908
Ni6 -0.00132 0.01900 -0.00725
Ni7 -0.02360 -0.00181 0.05710
Ni8 -0.02016 0.01708 0.00125
Fe1 -0.02528 0.02636 -0.00487
Fe2 -0.00347 0.00544 -0.00271
Fe3 0.00648 -0.00892 0.00352
Fe4 0.00180 0.01232 0.00267
Fe5 0.02396 -0.02798 0.04682
Fe6 -0.00596 -0.01799 0.01136
Fe7 0.00812 -0.02261 -0.06022
Fe8 0.00371 -0.00528 0.00185
Fe9 0.05322 -0.01897 0.05690
Fe10 0.00067 0.01330 -0.00617
O1 0.02583 -0.09830 0.01250
O2 0.00016 0.06800 -0.08168
O3 0.02240 -0.08387 0.04066
O4 0.00243 0.05459 -0.10358

strain yz -2%
b1 5×5×2 0.35713273 261.66057279 262.01770552
b2 5×5×2 0.79472892 280.24436895 281.03909787
b3 5×5×2 -0.52234616 244.52439801 244.00205185
stress 0.0586 -0.1562 -0.0846 -1.3801 0.3188 -0.0580
F1 0.06011 0.06561 -0.00414
F2 0.07019 0.04079 -0.03395
F3 0.01374 -0.06928 0.00487
F4 0.06199 0.01251 -0.04003
F5 0.06320 0.03284 -0.03109
F6 0.05039 0.04145 0.02266
F7 -0.04282 -0.02588 -0.00434
F8 -0.05505 -0.04042 -0.00305
F9 -0.06476 -0.03287 0.03040
F10 -0.04747 -0.04663 0.02124
F11 -0.06264 -0.03702 -0.02985
F12 0.00263 0.05114 -0.00346
F13 0.06788 0.04868 0.03360
F14 -0.04800 -0.05815 -0.00116
F15 0.05026 0.05715 0.01436
F16 0.05456 0.05019 -0.00059
F17 0.02404 -0.07455 0.00890
F18 0.01819 0.00756 0.00968
F19 0.04903 0.01986 -0.02639
F20 0.06306 0.04341 0.00821
F21 -0.02967 -0.04665 -0.02229
F22 -0.07276 -0.06235 -0.02326
F23 -0.05017 -0.01950 0.02489
F24 -0.06583 -0.04911 0.00736
F25 -0.05320 -0.04265 -0.00245
F26 -0.00328 0.06387 0.00792
F27 0.04684 0.05770 0.00153
F28 -0.07079 -0.04376 -0.03786
Ni1 -0.00322 -0.00113 0.05932
Ni2 0.00861 -0.02838 -0.06356
Ni3 -0.00608 0.00736 0.01084
Ni4 0.02796 -0.02555 0.02502
Ni5 -0.00349 0.00958 0.00973
Ni6 0.00164 -0.01781 0.00574
Ni7 0.02621 0.00329 -0.05620
Ni8 0.02618 -0.01940 -0.00524
Fe1 0.02307 -0.03335 0.00700
Fe2 0.00341 -0.00545 0.00233
Fe3 -0.00563 0.00882 -0.00379
Fe4 -0.00296 -0.01093 -0.00474
Fe5 -0.02465 0.02515 -0.04961
Fe6 0.00632 0.01590 -0.00982
Fe7 -0.01288 0.02620 0.04913
Fe8 -0.00320 0.00459 -0.00079
Fe9 -0.04569 0.01962 -0.06607
Fe10 -0.00380 -0.01224 0.00661
O1 -0.01989 0.11115 0.00451
O2 -0.00465 -0.06661 0.08131
O3 -0.01080 0.09146 -0.04078
O4 -0.00609 -0.04618 0.10732

strain xz +2%
b1 5×5×2 0.35705069 261.66057279 262.01762348
b2 5×5×2 0.79443592 280.24436895 281.03880486
b3 5×5×2 -0.52244776 244.52439801 244.00195025
stress 0.0135 -0.0102 -0.0592 -0.3197 1.6681 -0.1232
F1 0.00008 -0.06081 0.02592
F2 0.01650 -0.07308 -0.02494
F3 0.06640 -0.00864 -0.00742
F4 0.01547 -0.05340 0.00048
F5 0.03251 -0.06603 -0.04925
F6 0.00313 -0.05311 0.01217
F7 -0.03013 0.04126 0.01797
F8 -0.01286 0.04885 -0.02562
F9 -0.03454 0.06924 0.05146
F10 0.00032 0.05508 0.01425
F11 -0.01562 0.06337 -0.02241
F12 -0.07710 -0.00623 -0.00374
F13 -0.00890 -0.05674 0.01459
F14 -0.01081 0.05746 -0.03736
F15 -0.00745 -0.05872 0.00934
F16 0.00462 -0.05165 -0.02573
F17 0.08830 -0.01216 -0.00056
F18 -0.00905 -0.03458 0.00363
F19 0.02841 -0.04917 -0.04423
F20 0.02021 -0.05861 0.03612
F21 -0.03120 0.02806 0.01593
F22 0.00532 0.06718 0.00032
F23 -0.02736 0.05024 0.04076
F24 -0.02634 0.06590 0.04373
F25 -0.00641 0.04411 -0.02481
F26 -0.05402 0.01278 -0.01094
F27 0.01777 -0.05749 0.03914
F28 0.00449 0.05796 -0.01650
Ni1 -0.02244 0.00785 0.09713
Ni2 0.03093 -0.00678 -0.09635
Ni3 -0.02314 0.00466 0.00761
Ni4 0.07203 -0.02220 0.04066
Ni5 0.00755 0.00402 -0.00401
Ni6 0.00076 0.00123 -0.00405
Ni7 0.00344 -0.02804 -0.08976
Ni8 0.01030 -0.01561 -0.02064
Fe1 0.06084 -0.02585 0.05077
Fe2 0.00755 -0.00373 -0.00108
Fe3 0.01149 0.00105 0.00225
Fe4 -0.01462 0.01122 0.00658
Fe5 -0.05135 0.02290 -0.01089
Fe6 -0.00021 -0.01421 -0.01425
Fe7 -0.03091 -0.00240 0.09029
Fe8 -0.00669 0.00400 0.00120
Fe9 -0.04653 0.05121 -0.03483
Fe10 -0.00246 0.00578 0.01216
O1 -0.08097 0.02103 -0.09570
O2 0.08714 0.00059 0.04848
O3 -0.07989 0.01409 -0.05699
O4 0.11540 0.00817 0.03906

strain xz -2%
b1 5×5×2 0.35657991 261.66057279 262.01715270
b2 5×5×2 0.79424203 280.24436895 281.03861098
b3 5×5×2 -0.52241715 244.52439801 244.00198086
stress -0.1644 -0.0716 -0.0447 0.3227 -1.6820 0.1345
F1 0.00038 0.06562 -0.02558
F2 -0.01499 0.06603 0.02278
F3 -0.06359 0.00763 0.00186
F4 -0.01421 0.04664 -0.00279
F5 -0.02906 0.06069 0.04379
F6 -0.00370 0.05884 -0.01439
F7 0.02687 -0.03420 -0.01424
F8 0.01605 -0.05391 0.02864
F9 0.03229 -0.06379 -0.04515
F10 -0.00021 -0.04952 -0.01264
F11 0.01784 -0.07042 0.02479
F12 0.07387 0.00251 0.01200
F13 0.00339 0.06541 -0.01924
F14 0.01423 -0.06208 0.04136
F15 0.00693 0.06405 -0.00930
F16 -0.00297 0.04723 0.02373
F17 -0.08588 0.01514 -0.00310
F18 0.00935 0.02919 -0.00458
F19 -0.02293 0.04552 0.03815
F20 -0.02261 0.06447 -0.03968
F21 0.02682 -0.02535 -0.01246
F22 -0.00570 -0.07438 0.00039
F23 0.02283 -0.04709 -0.03486
F24 0.02320 -0.06121 -0.03973
F25 0.00747 -0.04942 0.02744
F26 0.05279 -0.01178 0.01411
F27 -0.02292 0.06403 -0.04339
F28 0.00053 -0.06679 0.02117
Ni1 0.01688 -0.00554 -0.10415
Ni2 -0.02339 0.00757 0.09588
Ni3 0.02099 -0.00340 -0.00603
Ni4 -0.07325 0.02620 -0.03997
Ni5 -0.00671 -0.00423 0.00410
Ni6 -0.00026 -0.00138 0.00287
Ni7 -0.00006 0.02731 0.09068
Ni8 -0.00674 0.01551 0.01798
Fe1 -0.06434 0.02998 -0.05199
Fe2 -0.00719 0.00375 0.00083
Fe3 -0.01273 -0.00109 -0.00392
Fe4 0.01151 -0.00975 -0.00741
Fe5 0.05242 -0.03377 0.01352
Fe6 0.00067 0.01182 0.01287
Fe7 0.02484 0.00126 -0.09903
Fe8 0.00725 -0.00489 -0.00027
Fe9 0.05398 -0.05471 0.03128
Fe10 0.00039 -0.00444 -0.01068
O1 0.08785 -0.02565 0.10781
O2 -0.09324 0.00623 -0.05472
O3 0.08515 -0.01741 0.06908
O4 -0.12013 0.00363 -0.04784

strain xy +2%
b1 5×5×2 0.35618172 261.66057279 262.01675451
b2 5×5×2 0.79430210 280.24436895 281.03867105
b3 5×5×2 -0.52252053 244.52439801 244.00187748
stress 0.1774 0.1736 -0.1223 0.0623 -0.1315 1.0851
F1 -0.04919 0.00491 -0.05679
F2 0.05588 0.00446 -0.05113
F3 -0.03677 -0.00008 -0.02751
F4 0.05962 -0.01652 -0.05908
F5 0.05203 -0.00231 -0.04639
F6 -0.05530 0.00003 -0.04128
F7 -0.03978 0.00343 0.03435
F8 0.04592 -0.01098 0.04632
F9 -0.05214 0.00381 0.05062
F10 -0.05179 -0.00143 0.03877
F11 0.05596 0.00520 0.04864
F12 0.05302 0.00090 0.02469
F13 -0.04761 -0.00862 -0.04454
F14 0.03804 0.00079 0.04237
F15 -0.05511 -0.01018 -0.04846
F16 0.04329 -0.00710 -0.04150
F17 -0.05733 0.00877 -0.03283
F18 0.03610 -0.01423 -0.02960
F19 0.05740 -0.00967 -0.03757
F20 -0.03964 0.00492 -0.04599
F21 -0.04761 0.01026 0.03095
F22 0.06490 0.00827 0.06071
F23 -0.05827 0.01088 0.03874
F24 -0.04097 0.00791 0.04869
F25 0.04314 -0.00767 0.04062
F26 0.02618 -0.00347 0.02577
F27 -0.03974 0.00397 -0.04379
F28 0.04973 0.00763 0.04722
Ni1 0.04270 0.00578 -0.00763
Ni2 -0.04319 -0.00894 -0.00360
Ni3 -0.00286 0.00400 0.00238
Ni4 -0.04636 0.01134 -0.02406
Ni5 -0.00007 0.00854 0.00279
Ni6 0.00499 -0.00145 0.00210
Ni7 -0.02429 0.00718 -0.01329
Ni8 -0.00103 -0.00819 -0.01872
Fe1 -0.04502 -0.00200 -0.02734
Fe2 -0.00364 -0.00117 -0.00392
Fe3 -0.00794 -0.01240 0.00338
Fe4 -0.00436 -0.00494 0.00886
Fe5 0.04202 0.03066 0.03244
Fe6 -0.00799 0.00905 -0.00378
Fe7 0.07518 -0.01008 -0.02885
Fe8 0.00517 -0.00174 0.00420
Fe9 0.04199 0.00284 0.04825
Fe10 0.00333 -0.00841 -0.00280
O1 0.03098 -0.00576 0.04924
O2 -0.05146 0.01740 -0.01213
O3 0.05018 -0.03534 0.02713
O4 -0.06833 0.00979 -0.00668

strain xy -2%
b1 5×5×2 0.35761183 261.66057279 262.01818462
b2 5×5×2 0.79454660 280.24436895 281.03891555
b3 5×5×2 -0.52234893 244.52439801 244.00204909
stress -0.2508 -0.2343 0.0688 -0.0595 0.1261 -1.0902
F1 0.05240 -0.00338 0.05883
F2 -0.05814 -0.00788 0.05191
F3 0.03555 -0.00013 0.02189
F4 -0.06205 0.01317 0.05911
F5 -0.05093 0.00018 0.04706
F6 0.05771 0.00383 0.04188
F7 0.04212 0.00259 -0.03360
F8 -0.04633 0.00895 -0.04631
F9 0.05243 -0.00172 -0.05038
F10 0.05477 0.00522 -0.03994
F11 -0.05799 -0.00892 -0.04957
F12 -0.05179 -0.00471 -0.01726
F13 0.04658 0.01237 0.04413
F14 -0.03949 -0.00237 -0.04224
F15 0.05822 0.01125 0.05128
F16 -0.04480 0.00482 0.04263
F17 0.05492 -0.00529 0.02841
F18 -0.03855 0.01172 0.03156
F19 -0.05617 0.00835 0.03353
F20 0.04108 -0.00246 0.04615
F21 0.04944 -0.00726 -0.03162
F22 -0.06960 -0.01231 -0.06195
F23 0.05752 -0.00994 -0.03453
F24 0.04146 -0.00656 -0.04782
F25 -0.04564 0.00465 -0.04147
F26 -0.02328 0.00482 -0.02122
F27 0.03941 -0.00074 0.04295
F28 -0.04863 -0.01105 -0.04630
Ni1 -0.04129 -0.00507 0.00738
Ni2 0.04379 0.01093 -0.00258
Ni3 0.00048 -0.00347 -0.00175
Ni4 0.04536 -0.01051 0.02200
Ni5 -0.00029 -0.00857 -0.00287
Ni6 -0.00515 0.00164 -0.00185
Ni7 0.02403 -0.00467 0.00817
Ni8 0.00377 0.00930 0.01688
Fe1 0.04561 0.00352 0.02382
Fe2 0.00350 0.00096 0.00356
Fe3 0.00854 0.01160 -0.00391
Fe4 0.00287 0.00552 -0.01049
Fe5 -0.04157 -0.03369 -0.03221
Fe6 0.00704 -0.01044 0.00395
Fe7 -0.07609 0.00599 0.03038
Fe8 -0.00417 0.00103 -0.00318
Fe9 -0.03543 -0.00259 -0.05046
Fe10 -0.00337 0.00853 0.00208
O1 -0.02874 0.00381 -0.04361
O2 0.04715 -0.01819 0.01040
O3 -0.04979 0.03293 -0.02107
O4 0.06350 -0.00572 0.00825
```

A change of one cycle is a polarisation of one electron's charge times that vector over the volume. For the strain zz the phases change by 0.00001, -0.00064, -0.00047 over 2%. Multiplying by the unstrained vectors, dividing by 574.69 Å³ and by the strain, and taking 1 e/Å² as 16.022 C/m² gives 0.003, -0.004, -0.012 C/m² along x, y and z. Here and below a 3×6 matrix has the polarisation along x, y and z as rows and the strains xx, yy, zz, yz, xz and xy as columns. With the atoms held, and averaged over the symmetry, the piezoelectric tensor e in C/m² is:

```
 0.003   0.000   0.003  -0.001   0.002  -0.005
-0.002   0.008  -0.004  -0.003   0.001  -0.001
-0.001   0.001  -0.012  -0.002   0.000  -0.002
```

Real atoms don't stay put. The strain's forces on them, Λ, shift them by Φ⁻¹Λ, where Φ is the force constants, and the Born charges turn those shifts into a polarisation. The shifts, in Å for a strain of 1, are the following for one atom of each site, along x, y and z:

| Site | xx | yy | zz | yz | xz | xy |
| --- | --- | --- | --- | --- | --- | --- |
| F1 | 1.15 -1.58 -1.46 | 1.52 0.23 -1.36 | 1.73 -0.71 -1.32 | 0.35 -0.66 0.15 | -1.36 0.46 0.25 | -0.36 -0.17 -0.43 |
| F2 | -0.05 0.63 -0.98 | -0.81 0.39 -1.55 | -1.42 1.24 -1.64 | 0.16 -0.53 0.18 | -0.54 0.02 0.18 | -0.10 0.22 -0.46 |
| F3 | -0.42 -0.56 1.10 | 0.02 0.55 0.85 | -0.43 -0.37 1.20 | 0.02 0.85 0.22 | 1.04 -0.05 -0.67 | -0.37 -0.02 -0.13 |
| F4 | -1.22 1.04 -0.70 | -1.38 0.46 -1.07 | -1.06 0.70 -1.82 | -1.44 -0.43 -0.08 | 0.99 -1.41 0.50 | 0.40 -0.17 -0.51 |
| F5 | -0.30 0.95 -0.88 | -1.17 0.05 -1.52 | -1.43 1.03 -1.93 | -0.58 -0.30 0.03 | 0.10 -0.62 0.03 | 0.10 0.15 -0.63 |
| F6 | 0.67 -0.79 -1.24 | 1.30 -0.36 -1.86 | 1.36 -0.57 -1.69 | -0.03 -0.36 -0.07 | -0.30 -0.16 -0.01 | -0.26 -0.05 -0.33 |
| F7 | 1.57 -1.09 1.04 | 1.30 0.06 1.19 | 1.39 -0.49 2.24 | 1.64 0.19 0.52 | -1.28 1.59 -0.71 | -0.39 0.10 0.51 |
| F8 | -1.55 1.30 1.25 | -1.32 0.10 1.21 | -1.11 0.65 0.65 | -0.52 0.42 -0.07 | 0.87 -0.64 -0.18 | 0.37 -0.04 0.26 |
| F9 | 0.15 -0.60 0.90 | 0.77 0.08 1.57 | 1.51 -0.86 1.32 | -0.01 0.56 -0.05 | 0.32 0.00 -0.01 | 0.08 -0.40 0.55 |
| F10 | 0.74 -0.86 1.01 | 1.41 -0.10 1.66 | 1.46 -0.63 1.81 | 0.55 0.68 -0.09 | -0.16 0.73 -0.08 | -0.25 -0.20 0.38 |
| F11 | -0.19 0.65 0.70 | -0.76 0.64 1.44 | -1.34 1.25 2.17 | 0.76 0.53 0.34 | -0.46 0.89 -0.10 | -0.06 0.15 0.53 |
| F12 | 0.39 0.37 -0.88 | -0.21 -0.99 -0.96 | -0.12 -0.57 -1.00 | -0.20 -0.84 -0.51 | -0.49 -0.24 0.52 | 0.46 0.20 0.03 |
| F13 | -0.13 -0.55 -0.75 | 0.79 0.01 -1.48 | 1.34 -0.87 -1.99 | -0.99 -0.76 -0.20 | 0.16 -1.06 0.02 | -0.08 -0.34 -0.52 |
| F14 | -0.43 1.30 1.00 | -1.03 -0.13 1.26 | -1.42 1.07 1.54 | 0.53 0.82 -0.11 | 0.39 0.42 -0.11 | 0.10 0.20 0.52 |
| F15 | 0.86 -1.40 -1.08 | 1.86 -0.02 -1.67 | 1.69 -0.76 -1.26 | 0.63 -0.90 -0.25 | -1.20 0.30 0.16 | -0.48 -0.21 -0.25 |
| F16 | -0.40 0.96 -1.57 | -0.77 0.13 -1.65 | -1.19 1.07 -1.48 | -0.06 -0.50 -0.11 | -0.74 0.13 0.00 | -0.07 0.22 -0.39 |
| F17 | -0.32 -0.73 1.48 | 0.23 0.47 1.25 | -0.36 -0.39 1.39 | -0.13 0.83 0.30 | 1.16 -0.01 -0.73 | -0.36 -0.07 -0.25 |
| F18 | -1.23 1.23 -0.91 | -1.20 0.15 -1.19 | -0.81 0.58 -1.91 | -1.40 -0.29 -0.47 | 0.76 -1.35 0.28 | 0.40 -0.28 -0.20 |
| F19 | -0.72 1.25 -1.43 | -1.13 -0.08 -1.61 | -1.20 1.00 -1.70 | -0.40 -0.26 0.08 | 0.10 -0.41 -0.07 | 0.42 0.10 -0.32 |
| F20 | 0.98 -0.70 -1.17 | 0.95 -0.06 -1.41 | 1.53 -0.73 -1.86 | -0.22 -0.22 0.20 | -0.23 -0.11 0.10 | 0.00 -0.26 -0.62 |
| F21 | 1.65 -1.15 1.23 | 1.62 0.17 1.45 | 1.31 -0.12 1.93 | 1.62 0.34 0.56 | -1.29 1.45 -0.53 | -0.62 0.26 0.24 |
| F22 | -0.86 1.17 0.95 | -1.69 0.37 1.80 | -1.40 0.91 1.27 | -0.48 0.51 0.09 | 0.66 -0.37 0.25 | 0.31 0.01 0.38 |
| F23 | 0.20 -0.84 1.35 | 0.78 0.14 1.59 | 1.29 -0.60 1.04 | -0.11 0.36 0.01 | 0.49 -0.15 0.16 | -0.23 -0.12 0.20 |
| F24 | 0.90 -0.79 0.82 | 1.13 0.01 1.20 | 1.67 -0.70 1.84 | 0.79 0.45 0.22 | -0.17 0.69 0.04 | -0.01 -0.21 0.59 |
| F25 | -0.62 0.86 1.25 | -0.54 0.27 1.38 | -1.11 1.07 1.96 | 0.94 0.46 0.05 | -0.35 0.74 -0.24 | -0.03 0.18 0.51 |
| F26 | 0.30 0.44 -0.92 | -0.18 -1.12 -0.96 | -0.25 -0.52 -0.89 | -0.25 -0.90 -0.45 | -0.48 -0.13 0.47 | 0.37 0.18 0.06 |
| F27 | 0.20 -0.84 -0.91 | 0.67 0.21 -1.10 | 1.48 -0.76 -1.94 | -0.95 -0.72 -0.02 | 0.10 -1.03 0.24 | -0.06 -0.29 -0.46 |
| F28 | -0.34 1.06 0.75 | -1.22 0.12 1.48 | -1.37 1.21 1.50 | 0.41 0.86 0.20 | 0.33 0.39 0.06 | 0.31 0.21 0.36 |
| Ni1 | 0.27 0.06 -0.27 | -0.23 -0.82 -0.25 | -0.17 -0.57 0.10 | 0.05 -0.10 -0.69 | 0.07 0.14 0.84 | 0.13 0.22 0.22 |
| Ni2 | -0.48 -0.38 0.75 | -0.10 0.14 0.44 | -0.45 -0.37 0.20 | -0.33 0.06 0.47 | 0.59 -0.25 -1.03 | -0.10 -0.10 -0.08 |
| Ni3 | 0.06 0.24 -0.25 | 0.02 -0.07 -0.13 | 0.07 0.21 -0.10 | 0.17 0.26 0.04 | -0.05 0.16 0.00 | 0.07 0.00 0.01 |
| Ni4 | -0.92 0.43 0.10 | -0.51 0.15 -0.09 | -0.32 -0.03 -0.83 | -1.17 -0.25 -0.13 | 0.96 -1.11 0.04 | 0.19 -0.11 -0.14 |
| Ni5 | 0.18 0.02 -0.17 | 0.33 0.03 -0.12 | 0.11 0.22 0.15 | 0.40 -0.02 0.01 | -0.37 0.40 0.00 | -0.13 0.06 0.05 |
| Ni6 | 0.34 -0.35 -0.19 | 0.53 0.25 -0.06 | 0.15 0.30 0.40 | 0.64 -0.08 0.10 | -0.86 0.63 0.00 | -0.27 0.04 0.06 |
| Ni7 | -0.48 -0.35 0.52 | -0.03 0.17 0.39 | -0.46 -0.40 0.12 | -0.38 0.04 0.48 | 0.51 -0.29 -1.07 | -0.02 -0.01 -0.17 |
| Ni8 | -0.46 0.22 0.20 | -0.34 0.08 0.14 | 0.08 0.01 -0.44 | -0.79 -0.06 -0.04 | 0.53 -0.84 0.11 | 0.10 -0.14 -0.09 |
| Fe1 | -0.64 0.15 0.12 | -0.58 0.31 0.06 | -0.11 -0.03 -0.87 | -1.11 -0.28 0.00 | 0.89 -1.04 0.09 | 0.14 -0.21 -0.09 |
| Fe2 | -0.24 0.20 -0.02 | -0.21 0.08 0.01 | 0.04 0.14 -0.37 | -0.30 0.12 0.04 | 0.31 -0.33 0.02 | 0.11 -0.09 -0.11 |
| Fe3 | 0.42 -0.05 -0.18 | 0.11 0.20 -0.13 | 0.14 0.29 0.12 | 0.35 0.01 0.19 | -0.36 0.40 0.11 | -0.07 -0.06 0.03 |
| Fe4 | 0.35 -0.41 -0.33 | 0.38 0.42 -0.05 | 0.09 0.33 0.43 | 0.70 -0.10 0.18 | -0.88 0.61 0.01 | -0.23 -0.04 0.15 |
| Fe5 | 0.74 -0.25 -0.12 | 0.71 -0.16 0.05 | 0.27 0.02 0.74 | 1.13 0.19 0.05 | -0.87 1.13 0.07 | -0.06 0.42 0.11 |
| Fe6 | -0.49 0.23 0.06 | -0.38 0.20 0.21 | 0.04 0.00 -0.32 | -0.78 -0.16 0.02 | 0.47 -0.83 0.05 | 0.15 -0.15 -0.07 |
| Fe7 | 0.30 0.14 -0.59 | -0.05 -1.01 -0.63 | -0.13 -0.62 0.19 | 0.10 -0.14 -0.88 | -0.05 0.19 1.17 | 0.31 0.17 -0.03 |
| Fe8 | -0.12 0.20 -0.04 | -0.19 0.02 0.02 | 0.08 0.13 -0.21 | -0.25 0.06 0.02 | 0.23 -0.28 0.11 | 0.08 -0.04 0.01 |
| Fe9 | 0.72 -0.22 -0.01 | 0.35 -0.06 0.18 | 0.04 0.09 1.14 | 1.30 0.15 0.18 | -0.92 1.28 -0.21 | -0.07 0.32 0.28 |
| Fe10 | 0.34 0.19 -0.14 | -0.06 -0.11 -0.10 | 0.13 0.19 -0.25 | 0.20 0.30 0.08 | 0.04 0.14 0.12 | 0.06 0.01 -0.09 |
| O1 | -0.93 0.26 0.09 | -0.37 -0.15 -0.14 | -0.53 -0.37 -0.44 | -0.48 -0.60 -0.01 | 0.14 -0.42 -0.53 | 0.37 -0.10 0.09 |
| O2 | 0.52 -0.57 0.05 | 0.16 -0.54 0.01 | -0.09 -0.69 0.50 | 0.16 0.52 -0.48 | 0.52 0.29 0.45 | -0.40 0.42 0.06 |
| O3 | -0.88 0.23 0.21 | -0.54 -0.16 0.19 | -0.53 -0.36 -0.31 | -0.45 -0.61 0.21 | 0.02 -0.36 -0.47 | 0.51 -0.28 0.03 |
| O4 | 0.46 -0.70 0.27 | 0.04 -0.72 0.07 | -0.18 -0.62 0.65 | 0.22 0.49 -0.53 | 0.65 0.31 0.33 | -0.50 0.33 0.18 |

They add this to e, in C/m²:

```
 0.019   0.011   0.022   0.009  -0.011   0.037
 0.039   0.033   0.067   0.006   0.020   0.019
-0.043  -0.002   0.015   0.035   0.039  -0.001
```

So the whole tensor is:

```
 0.022   0.011   0.025   0.007  -0.009   0.032
 0.037   0.041   0.063   0.002   0.021   0.018
-0.044  -0.001   0.002   0.033   0.038  -0.003
```

Its largest entry has a size of 0.06 ± 0.01 C/m². None of the tests changes it in these digits.

The same shifts lower the elastic constants by ΛᵀΦ⁻¹Λ/V, from a mean of 188.0 GPa for C₁₁, C₂₂ and C₃₃ with the atoms held to 148.9. At zero field, in GPa, they are:

```
159.6   87.4   83.0   -7.4    6.4    7.4
 87.4  176.7   76.5    1.6    5.3    8.7
 83.0   76.5  110.3    1.0    0.0   -6.7
 -7.4    1.6    1.0   41.9  -16.5    1.8
  6.4    5.3    0.0  -16.5   57.5   -5.2
  7.4    8.7   -6.7    1.8   -5.2   40.9
```

The response to a stress is d = e C⁻¹, in pC/N:

```
-0.03  -0.14   0.40   0.12  -0.04   0.88
-0.19  -0.07   0.80   0.18   0.50   0.67
-0.48   0.02   0.37   1.09   1.05   0.15
```

Over all directions, the largest longitudinal coefficient, the charge on two faces for a force across them, is 1.3 ± 0.1 pC/N, along (0.35, 0.48, 0.81). Worked out again, it changes by 0.01 with every frequency raised by 0.12%, as the tests moved the first frozen mode, with its noise added in quadrature. The strained cells' mesh, cutoff and step weren't tested, and aren't in these error bars. In Kelvin's form, which doubles the shear constants, the lowest eigenvalue of the elastic constants is 39.6 GPa.

The log of the vibrations tells of the spins and the U.

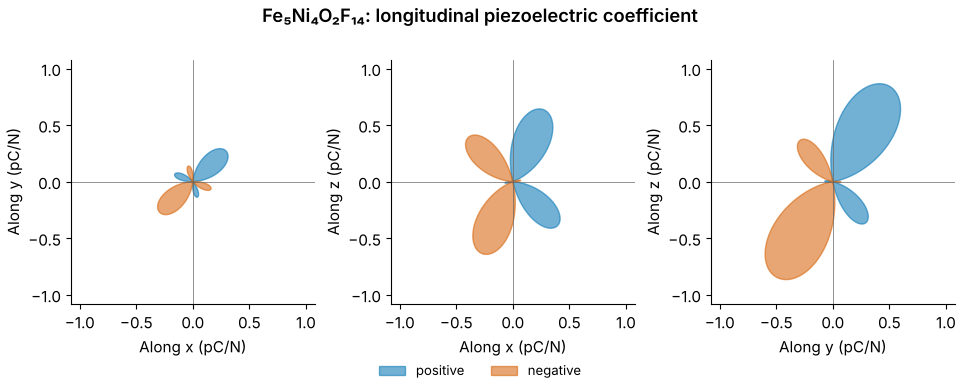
The longitudinal piezoelectric coefficient of ordering F1-420 (P1) in the three Cartesian planes. The distance from the centre is its size along that direction, and the colour its sign. A plane that looks empty has almost none.

#### Polarisation

The point group 1 is polar. A polarisation has a meaning only against a non-polar reference, and the nearest centrosymmetric arrangement that was found in this cell needs an atom to move by 1.74 Å, so none is given.

#### Second harmonics

The second-harmonic coefficients weren't calculated, since third-order perturbation theory was used only without spin.

### Ordering F1-718 (P1)

#### Strained cells

The point group 1 has no inversion centre, so a strain can polarise the crystal. The relaxed cell was strained in each of the six ways, in both senses, with the atoms held at their fractional places. Each cell gave its polarisation as a Berry phase, its stress and its forces, in r²SCAN+rVV10 with a Hubbard U of 2.67 eV on Fe and 3.56 eV on Ni in our DFT code, on a mesh of 5×5×2 k-points. Shears are engineering strains, and a positive stress is a tension. The phases are along the cell's three vectors, in cycles, and only their changes mean anything. For each cell our DFT code printed the axis, the mesh, and the electronic, ionic and total phases, and returned the stress in GPa, as xx, yy, zz, yz, xz and xy, and the forces in eV/Å:

```
strain xx +1%
b1 5×5×2 -0.12589483 263.12404125 262.99814642
b2 5×5×2 -0.21611781 261.22371843 261.00760062
b3 5×5×2 0.51533881 244.47895409 244.99429290
stress 1.9382 0.9342 1.0393 0.0524 -0.0461 0.0900
F1 -0.02091 -0.02545 0.01176
F2 0.00830 0.02566 0.00070
F3 0.00182 -0.02441 -0.06299
F4 0.00374 0.02068 0.00459
F5 0.01599 0.02110 0.01483
F6 -0.01492 -0.02380 0.00768
F7 -0.00094 -0.01828 -0.00923
F8 0.00125 0.02567 -0.00543
F9 -0.01500 -0.02354 -0.00841
F10 -0.00996 -0.02472 -0.00142
F11 0.00586 0.02460 -0.00279
F12 0.00274 0.02533 0.06260
F13 -0.00935 -0.02318 0.01381
F14 0.00407 0.02493 -0.00181
F15 -0.00270 -0.02072 0.01260
F16 0.00925 0.02310 0.01399
F17 -0.01303 -0.01533 -0.04614
F18 0.00600 0.02128 0.00386
F19 0.00539 0.02552 0.00103
F20 -0.01377 -0.02211 0.00629
F21 0.00039 -0.01639 -0.01210
F22 0.00442 0.02815 -0.00984
F23 -0.01206 -0.02209 -0.00703
F24 -0.00769 -0.02280 -0.01368
F25 0.01728 0.02214 -0.00908
F26 0.02224 0.01241 0.04145
F27 -0.00600 -0.02615 -0.00051
F28 0.01575 0.02209 -0.01461
Fe1 0.00714 0.03380 0.00435
Fe2 0.00210 -0.00288 -0.00240
Fe3 -0.00336 -0.00061 0.00207
Fe4 -0.00395 -0.02897 -0.01202
Fe5 -0.00074 -0.00226 -0.00233
Fe6 -0.00261 -0.00173 -0.00212
Fe7 -0.00437 -0.00054 0.00510
Fe8 0.00009 0.00105 0.00174
Fe9 0.01057 0.02628 0.01937
Fe10 0.00833 -0.00032 0.00240
Ni1 0.01435 -0.01396 -0.01971
Ni2 -0.00010 -0.00054 0.00550
Ni3 -0.00668 0.01413 0.02002
Ni4 0.01897 0.01933 -0.00811
Ni5 -0.00709 -0.02397 -0.02730
Ni6 0.00096 0.00281 -0.00125
Ni7 -0.01920 -0.01466 0.00618
Ni8 0.00136 0.00131 -0.00467
O1 -0.05963 0.03294 0.04073
O2 0.05197 -0.04573 -0.01783
O3 -0.03233 0.01878 0.04555
O4 0.02609 -0.02791 -0.04541

strain xx -1%
b1 5×5×2 -0.12688554 263.12404125 262.99715570
b2 5×5×2 -0.21666072 261.22371843 261.00705771
b3 5×5×2 0.51531762 244.47895409 244.99427171
stress -2.0446 -0.9850 -1.1126 -0.0625 0.0490 -0.0994
F1 0.02370 0.03067 -0.01164
F2 -0.01064 -0.03063 -0.00136
F3 -0.00399 0.03066 0.07132
F4 -0.00601 -0.02507 -0.00394
F5 -0.01948 -0.02552 -0.01754
F6 0.01856 0.02823 -0.00954
F7 0.00346 0.02174 0.01121
F8 -0.00285 -0.02960 0.00551
F9 0.01737 0.02845 0.00694
F10 0.01183 0.02930 0.00066
F11 -0.00770 -0.02970 0.00283
F12 0.00004 -0.03010 -0.06434
F13 0.01173 0.02760 -0.01534
F14 -0.00550 -0.02962 0.00098
F15 0.00358 0.02547 -0.01168
F16 -0.01164 -0.02788 -0.01492
F17 0.01242 0.01983 0.05037
F18 -0.00706 -0.02584 -0.00291
F19 -0.00753 -0.02960 -0.00270
F20 0.01616 0.02649 -0.00759
F21 -0.00073 0.01837 0.01330
F22 -0.00590 -0.03285 0.00964
F23 0.01357 0.02761 0.00505
F24 0.00953 0.02783 0.01412
F25 -0.02076 -0.02662 0.00979
F26 -0.02386 -0.01519 -0.04236
F27 0.00805 0.03055 -0.00059
F28 -0.01755 -0.02662 0.01412
Fe1 -0.00251 -0.03824 -0.01137
Fe2 -0.00209 0.00308 0.00394
Fe3 0.00240 0.00050 -0.00335
Fe4 0.00078 0.03048 0.01064
Fe5 0.00068 0.00193 0.00530
Fe6 0.00255 0.00076 0.00454
Fe7 0.00450 0.00082 -0.00266
Fe8 -0.00052 -0.00113 -0.00132
Fe9 -0.01162 -0.03185 -0.02252
Fe10 -0.00906 0.00053 -0.00080
Ni1 -0.01445 0.01534 0.01858
Ni2 -0.00006 0.00066 -0.00084
Ni3 0.00745 -0.01421 -0.02606
Ni4 -0.01899 -0.02221 0.00084
Ni5 0.00698 0.02650 0.02856
Ni6 0.00032 -0.00261 0.00092
Ni7 0.02252 0.01911 -0.00692
Ni8 -0.00118 -0.00099 0.00708
O1 0.06228 -0.03405 -0.04106
O2 -0.05512 0.04846 0.02138
O3 0.03015 -0.02142 -0.04824
O4 -0.02383 0.03055 0.05398

strain yy +1%
b1 5×5×2 -0.12676478 263.12404125 262.99727646
b2 5×5×2 -0.21682939 261.22371843 261.00688904
b3 5×5×2 0.51537115 244.47895409 244.99432524
stress 0.9393 2.0695 0.9798 -0.0016 -0.0123 0.0817
F1 -0.00198 0.02973 0.03558
F2 -0.00360 -0.02949 0.02037
F3 0.00469 0.01582 -0.03841
F4 -0.00709 -0.02068 0.01659
F5 0.00123 -0.02386 0.02966
F6 0.00331 0.02282 0.02384
F7 0.01158 0.00298 -0.00989
F8 -0.00119 -0.02453 -0.02825
F9 0.00441 0.02191 -0.02434
F10 0.00326 0.02803 -0.02174
F11 -0.00634 -0.03138 -0.02527
F12 -0.00427 -0.01629 0.03776
F13 -0.00298 0.03302 0.02930
F14 -0.00509 -0.03263 -0.02404
F15 0.00099 0.03304 0.03337
F16 0.00106 -0.02817 0.02839
F17 0.00138 0.02984 -0.04490
F18 -0.00655 -0.01640 0.02095
F19 -0.00565 -0.03355 0.02308
F20 0.00181 0.03376 0.02507
F21 -0.00609 0.01494 -0.03069
F22 -0.00050 -0.02841 -0.03029
F23 0.00251 0.03476 -0.02678
F24 -0.00183 0.03004 -0.02822
F25 -0.00170 -0.02353 -0.02615
F26 0.00325 -0.04033 0.03864
F27 0.00478 0.02382 0.02119
F28 0.00259 -0.02213 -0.03168
Fe1 0.01080 -0.03546 0.00006
Fe2 0.00192 -0.00022 -0.00057
Fe3 -0.00439 -0.00436 -0.00630
Fe4 -0.00844 0.03307 -0.00865
Fe5 0.00193 -0.00645 0.00234
Fe6 0.00064 0.00268 0.00386
Fe7 -0.00018 0.00541 -0.00139
Fe8 -0.00022 -0.00088 0.00184
Fe9 -0.00596 -0.02970 0.01463
Fe10 0.00080 0.00264 0.00138
Ni1 0.00945 0.00561 -0.00492
Ni2 -0.00314 0.00047 0.00111
Ni3 -0.00860 -0.00769 0.00184
Ni4 -0.00049 -0.04660 0.00256
Ni5 0.00347 0.01983 -0.01767
Ni6 0.00440 0.00441 0.00444
Ni7 -0.00572 0.03858 0.00666
Ni8 -0.00276 -0.00086 0.00091
O1 -0.01696 0.00377 0.04257
O2 0.01635 0.01510 -0.05002
O3 -0.01959 0.02554 0.03896
O4 0.03469 -0.00804 -0.02678

strain yy -1%
b1 5×5×2 -0.12597812 263.12404125 262.99806313
b2 5×5×2 -0.21591417 261.22371843 261.00780426
b3 5×5×2 0.51528055 244.47895409 244.99423464
stress -0.9796 -2.2093 -1.0482 0.0218 0.0176 -0.0862
F1 0.00122 -0.03552 -0.03907
F2 0.00414 0.03608 -0.02449
F3 -0.00598 -0.01795 0.04455
F4 0.00856 0.02808 -0.01940
F5 -0.00195 0.03046 -0.03596
F6 -0.00376 -0.02934 -0.02897
F7 -0.01204 -0.00944 0.01454
F8 0.00139 0.03144 0.03231
F9 -0.00611 -0.02818 0.02629
F10 -0.00401 -0.03500 0.02473
F11 0.00657 0.03865 0.03029
F12 0.00650 0.01967 -0.03765
F13 0.00295 -0.04079 -0.03434
F14 0.00585 0.04023 0.02775
F15 -0.00156 -0.03954 -0.03706
F16 -0.00123 0.03513 -0.03282
F17 -0.00307 -0.03361 0.05070
F18 0.00800 0.02381 -0.02440
F19 0.00582 0.04206 -0.02917
F20 -0.00181 -0.04214 -0.03104
F21 0.00422 -0.02341 0.03557
F22 0.00101 0.03581 0.03411
F23 -0.00346 -0.04234 0.02942
F24 0.00137 -0.03684 0.03206
F25 0.00241 0.02997 0.02997
F26 -0.00325 0.04577 -0.04108
F27 -0.00504 -0.03051 -0.02625
F28 -0.00176 0.02841 0.03497
Fe1 -0.00755 0.03876 -0.00601
Fe2 -0.00186 0.00009 0.00190
Fe3 0.00351 0.00444 0.00498
Fe4 0.00738 -0.03732 0.00686
Fe5 -0.00206 0.00663 -0.00025
Fe6 -0.00082 -0.00440 -0.00216
Fe7 0.00004 -0.00606 0.00460
Fe8 -0.00028 0.00110 -0.00129
Fe9 0.00681 0.02938 -0.01754
Fe10 -0.00087 -0.00229 0.00086
Ni1 -0.00979 -0.00917 0.00249
Ni2 0.00311 -0.00035 0.00342
Ni3 0.00987 0.01234 -0.00638
Ni4 0.00148 0.04952 -0.01016
Ni5 -0.00488 -0.02249 0.01815
Ni6 -0.00352 -0.00456 -0.00476
Ni7 0.00733 -0.03951 -0.00767
Ni8 0.00322 0.00157 0.00144
O1 0.01729 -0.00111 -0.04261
O2 -0.01778 -0.01826 0.05509
O3 0.01857 -0.02559 -0.03870
O4 -0.03416 0.00633 0.03221

strain zz +1%
b1 5×5×2 -0.12636962 263.12404125 262.99767162
b2 5×5×2 -0.21663324 261.22371843 261.00708519
b3 5×5×2 0.51544872 244.47895409 244.99440281
stress 1.0478 0.9831 1.4876 0.0196 0.0001 -0.0490
F1 0.00372 -0.00575 0.02658
F2 -0.01273 0.00854 -0.00547
F3 -0.00482 0.00042 -0.04404
F4 -0.00228 0.00235 0.01734
F5 -0.00085 0.00363 0.01143
F6 0.01012 -0.00857 0.01135
F7 -0.00067 -0.00829 -0.01216
F8 -0.00886 0.00414 -0.00295
F9 0.00905 -0.00902 -0.01390
F10 0.01254 -0.00844 0.00473
F11 -0.01228 0.00434 -0.01177
F12 0.00990 0.00117 0.04500
F13 0.00626 -0.00346 -0.00267
F14 -0.01117 0.00411 -0.01191
F15 0.00457 0.00082 0.01978
F16 -0.00667 0.00462 0.00249
F17 -0.00911 0.01088 -0.05355
F18 -0.00371 0.00225 0.02061
F19 -0.01091 0.00532 0.00936
F20 0.00970 -0.00420 0.00576
F21 -0.01379 -0.00127 -0.02480
F22 -0.01018 0.00790 -0.00618
F23 0.00977 -0.00474 -0.00856
F24 0.00731 -0.00452 -0.00180
F25 -0.00759 0.00700 -0.00900
F26 0.00470 -0.01217 0.04792
F27 0.01422 -0.00850 -0.00231
F28 -0.00048 0.00328 -0.01244
Fe1 0.03898 -0.01924 -0.05123
Fe2 0.00069 -0.00081 0.00192
Fe3 -0.00033 -0.00482 0.00317
Fe4 -0.04393 0.02129 0.02893
Fe5 -0.00274 -0.00249 0.00027
Fe6 -0.00609 0.00009 -0.00464
Fe7 -0.00590 0.00069 0.00753
Fe8 0.00008 0.00026 0.00019
Fe9 -0.00814 -0.00560 -0.03611
Fe10 -0.00027 0.00489 -0.00032
Ni1 0.02054 -0.01420 0.05011
Ni2 -0.00267 0.00410 0.00913
Ni3 -0.01628 0.01416 -0.05543
Ni4 0.03468 -0.02753 -0.02626
Ni5 0.01066 -0.00744 0.03634
Ni6 0.00848 -0.00055 0.00644
Ni7 -0.03020 0.02557 0.01860
Ni8 -0.00217 0.00450 -0.00473
O1 -0.03048 0.02322 0.05379
O2 0.03641 -0.01330 -0.05174
O3 -0.04068 0.02434 0.05897
O4 0.05358 -0.01887 -0.04380

strain zz -1%
b1 5×5×2 -0.12642580 263.12404125 262.99761545
b2 5×5×2 -0.21615618 261.22371843 261.00756225
b3 5×5×2 0.51519431 244.47895409 244.99414840
stress -1.1032 -1.0438 -1.5238 -0.0174 0.0047 0.0575
F1 -0.00498 0.00729 -0.02542
F2 0.01465 -0.01036 0.00651
F3 0.00547 0.00025 0.04742
F4 0.00321 -0.00295 -0.01624
F5 0.00067 -0.00499 -0.01262
F6 -0.01092 0.00990 -0.01211
F7 0.00077 0.00709 0.01439
F8 0.01004 -0.00448 0.00147
F9 -0.01080 0.01074 0.01163
F10 -0.01480 0.00978 -0.00717
F11 0.01366 -0.00501 0.01156
F12 -0.01043 -0.00032 -0.04199
F13 -0.00776 0.00406 0.00293
F14 0.01307 -0.00502 0.01064
F15 -0.00575 0.00033 -0.01838
F16 0.00776 -0.00566 -0.00195
F17 0.00959 -0.01106 0.05517
F18 0.00519 -0.00215 -0.01991
F19 0.01215 -0.00572 -0.01030
F20 -0.01131 0.00446 -0.00603
F21 0.01127 -0.00084 0.02446
F22 0.01194 -0.00851 0.00528
F23 -0.01204 0.00594 0.00562
F24 -0.00908 0.00584 0.00069
F25 0.00874 -0.00841 0.00807
F26 -0.00658 0.01426 -0.04633
F27 -0.01585 0.00938 0.00249
F28 0.00202 -0.00460 0.01055
Fe1 -0.03904 0.02152 0.05051
Fe2 -0.00050 0.00067 -0.00084
Fe3 -0.00165 0.00529 -0.00565
Fe4 0.04678 -0.02516 -0.03546
Fe5 0.00306 0.00247 0.00207
Fe6 0.00640 -0.00129 0.00722
Fe7 0.00616 -0.00054 -0.00518
Fe8 -0.00058 -0.00017 0.00042
Fe9 0.00919 0.00176 0.03698
Fe10 0.00050 -0.00519 0.00265
Ni1 -0.02202 0.01423 -0.05623
Ni2 0.00270 -0.00429 -0.00502
Ni3 0.01914 -0.01296 0.05500
Ni4 -0.03742 0.02878 0.02305
Ni5 -0.01273 0.00827 -0.03994
Ni6 -0.00775 0.00078 -0.00665
Ni7 0.03424 -0.02560 -0.02291
Ni8 0.00271 -0.00434 0.00727
O1 0.03399 -0.02426 -0.05313
O2 -0.04131 0.01545 0.05398
O3 0.04228 -0.02786 -0.05935
O4 -0.05409 0.02324 0.05074

strain yz +2%
b1 5×5×2 -0.12583625 263.12404125 262.99820499
b2 5×5×2 -0.21576304 261.22371843 261.00795539
b3 5×5×2 0.51522135 244.47895409 244.99417544
stress 0.0710 -0.0812 -0.0143 1.3566 -0.3411 -0.0454
F1 0.07009 0.05840 -0.02519
F2 0.06551 0.02949 0.03203
F3 0.01259 -0.03983 -0.00979
F4 0.05206 0.02865 0.01074
F5 0.05001 0.04288 0.02269
F6 0.06920 0.04392 -0.03739
F7 -0.05350 0.00716 -0.03785
F8 -0.05888 -0.02378 0.02077
F9 -0.07412 -0.04093 -0.03735
F10 -0.06371 -0.02996 -0.03229
F11 -0.04783 -0.05406 0.00147
F12 -0.00823 0.03549 0.00992
F13 0.04468 0.02227 -0.02382
F14 -0.06155 -0.04151 0.00739
F15 0.05443 0.04302 -0.00330
F16 0.05028 0.01788 0.02458
F17 -0.00174 -0.06608 0.01821
F18 0.04364 0.04867 -0.00013
F19 0.06541 0.04589 0.00755
F20 0.04777 0.05683 0.00012
F21 -0.01133 -0.01334 0.01940
F22 -0.05504 -0.02245 0.02914
F23 -0.06238 -0.05776 -0.00510
F24 -0.04907 -0.01761 -0.02685
F25 -0.06826 -0.04860 0.03444
F26 0.00033 0.05349 -0.01889
F27 0.06386 0.02757 -0.02595
F28 -0.05052 -0.04081 0.02411
Fe1 -0.01090 0.00666 -0.04845
Fe2 0.00398 -0.00470 -0.00153
Fe3 -0.00573 -0.01475 -0.00583
Fe4 0.00270 -0.02115 0.05863
Fe5 0.00519 0.00020 -0.00219
Fe6 0.00535 0.00896 0.00591
Fe7 -0.00398 -0.00906 0.00466
Fe8 -0.00207 0.00419 0.00076
Fe9 -0.01883 0.04197 0.00109
Fe10 0.00666 0.00030 0.01143
Ni1 0.04235 -0.00858 -0.03813
Ni2 -0.00246 -0.00099 0.01081
Ni3 -0.03719 0.00089 0.02922
Ni4 -0.00746 0.02701 -0.07621
Ni5 0.01941 -0.04064 -0.03046
Ni6 -0.02647 0.01809 -0.00690
Ni7 0.02471 -0.00981 0.05785
Ni8 0.00599 -0.00617 0.01117
O1 -0.00792 0.08359 0.02982
O2 -0.00096 -0.12894 0.01757
O3 -0.00131 0.05779 0.07199
O4 -0.01472 -0.06971 -0.07984

strain yz -2%
b1 5×5×2 -0.12674214 263.12404125 262.99729911
b2 5×5×2 -0.21684221 261.22371843 261.00687622
b3 5×5×2 0.51544742 244.47895409 244.99440151
stress -0.1589 -0.0347 -0.0875 -1.3516 0.3407 0.0734
F1 -0.07202 -0.06187 0.02305
F2 -0.06441 -0.02700 -0.02870
F3 -0.01284 0.03850 0.01669
F4 -0.04511 -0.03095 -0.00909
F5 -0.05050 -0.04027 -0.02530
F6 -0.07405 -0.04176 0.03690
F7 0.05322 -0.00247 0.03741
F8 0.05757 0.02884 -0.02533
F9 0.06690 0.04533 0.03397
F10 0.06216 0.02787 0.02707
F11 0.05690 0.05480 -0.00217
F12 0.00877 -0.03345 -0.01039
F13 -0.04748 -0.02118 0.02566
F14 0.06483 0.04509 -0.00677
F15 -0.05627 -0.04768 0.00148
F16 -0.04761 -0.01944 -0.02208
F17 0.00216 0.06293 -0.01016
F18 -0.03267 -0.04961 0.00215
F19 -0.06268 -0.04190 -0.01028
F20 -0.05599 -0.05771 0.00020
F21 0.01297 0.00960 -0.01294
F22 0.05887 0.02128 -0.03246
F23 0.05009 0.05860 0.00042
F24 0.04578 0.01894 0.02369
F25 0.07321 0.04624 -0.03517
F26 -0.00220 -0.04784 0.01467
F27 -0.06490 -0.03050 0.03034
F28 0.05178 0.04359 -0.02430
Fe1 0.00981 -0.00603 0.04845
Fe2 -0.00416 0.00493 0.00318
Fe3 0.00314 0.01573 0.00568
Fe4 -0.00268 0.01800 -0.06374
Fe5 -0.00412 -0.00029 0.00492
Fe6 -0.00309 -0.01102 -0.00326
Fe7 0.00744 0.00780 -0.00290
Fe8 0.00195 -0.00427 -0.00041
Fe9 0.02435 -0.03787 0.00127
Fe10 -0.00477 -0.00217 -0.00837
Ni1 -0.04846 0.01176 0.02974
Ni2 0.00638 -0.00268 -0.00734
Ni3 0.03992 -0.00005 -0.02681
Ni4 0.00789 -0.02136 0.07286
Ni5 -0.02595 0.04008 0.02655
Ni6 0.02211 -0.01476 0.00486
Ni7 -0.02091 0.00738 -0.06432
Ni8 -0.00230 0.00364 -0.00768
O1 0.01101 -0.08250 -0.03146
O2 -0.00503 0.11715 -0.00574
O3 0.00354 -0.05987 -0.07135
O4 0.00748 0.06845 0.07732

strain xz +2%
b1 5×5×2 -0.12588569 263.12404125 262.99815555
b2 5×5×2 -0.21607788 261.22371843 261.00764055
b3 5×5×2 0.51546123 244.47895409 244.99441532
stress -0.1685 -0.0668 -0.0615 -0.3478 1.6923 0.1301
F1 0.00397 0.07415 0.00559
F2 -0.03074 0.06370 -0.04267
F3 -0.07328 0.00819 0.00524
F4 0.00858 0.03698 0.00006
F5 0.00097 0.05153 -0.01285
F6 0.00001 0.06676 0.01972
F7 0.01569 -0.03498 -0.00836
F8 0.03092 -0.06150 -0.04439
F9 -0.00241 -0.06144 0.01566
F10 0.03015 -0.06204 0.04218
F11 0.02204 -0.06378 -0.04399
F12 0.06154 -0.00355 0.01353
F13 -0.02476 0.04633 0.03936
F14 0.02501 -0.06542 -0.04288
F15 -0.00880 0.05469 0.02801
F16 -0.02060 0.04609 -0.03525
F17 -0.04491 0.01014 0.01681
F18 -0.00564 0.04653 -0.01041
F19 -0.02154 0.06024 -0.03732
F20 -0.01217 0.06206 0.03947
F21 0.00313 -0.02559 0.00468
F22 0.03174 -0.05823 -0.04629
F23 0.00873 -0.06081 0.03412
F24 0.02095 -0.04489 0.03672
F25 -0.00219 -0.06702 -0.01984
F26 0.02962 -0.00425 -0.00475
F27 -0.03498 0.06908 0.05060
F28 0.00240 -0.05768 -0.01542
Fe1 0.03481 -0.01418 0.09695
Fe2 -0.00752 0.00500 0.00241
Fe3 0.00106 -0.01417 0.01143
Fe4 -0.04773 0.00908 -0.10185
Fe5 -0.00902 0.00661 -0.00522
Fe6 -0.00544 0.00522 -0.00969
Fe7 0.00907 -0.00816 -0.00938
Fe8 0.00463 -0.00212 0.00123
Fe9 0.05984 -0.01800 -0.03872
Fe10 0.00315 0.00326 -0.00093
Ni1 -0.04744 0.04812 0.05483
Ni2 0.01419 -0.00323 -0.00448
Ni3 0.04343 -0.04271 -0.05011
Ni4 0.01776 -0.01506 0.09033
Ni5 -0.06623 0.02240 0.03601
Ni6 0.00296 -0.01125 0.01573
Ni7 -0.00865 0.02148 -0.09850
Ni8 -0.01859 0.00369 -0.00401
O1 0.06433 -0.01355 -0.08219
O2 -0.06156 -0.00279 0.10890
O3 0.08872 -0.00304 -0.07999
O4 -0.08521 -0.00182 0.07990

strain xz -2%
b1 5×5×2 -0.12692933 263.12404125 262.99711192
b2 5×5×2 -0.21664288 261.22371843 261.00707555
b3 5×5×2 0.51518838 244.47895409 244.99414247
stress 0.0225 -0.0079 -0.0522 0.3355 -1.6873 -0.1078
F1 -0.00470 -0.06648 -0.00356
F2 0.03330 -0.06993 0.04873
F3 0.07428 -0.00443 0.00269
F4 -0.00231 -0.04450 0.00446
F5 -0.00213 -0.05738 0.01281
F6 -0.00537 -0.05816 -0.01631
F7 -0.01719 0.04244 0.00670
F8 -0.02887 0.05683 0.03805
F9 -0.00376 0.07059 -0.02167
F10 -0.03287 0.06780 -0.04944
F11 -0.01792 0.05828 0.04086
F12 -0.06166 0.00093 -0.01590
F13 0.01951 -0.04362 -0.03491
F14 -0.02181 0.05909 0.03824
F15 0.00660 -0.04845 -0.02466
F16 0.02516 -0.04919 0.04056
F17 0.04506 -0.00863 -0.01151
F18 0.01015 -0.05114 0.01288
F19 0.02379 -0.06593 0.03973
F20 0.00890 -0.05731 -0.03722
F21 -0.00381 0.03009 -0.00451
F22 -0.02569 0.05408 0.04073
F23 -0.01372 0.06625 -0.03992
F24 -0.02652 0.04818 -0.04290
F25 0.00779 0.05850 0.01488
F26 -0.03233 0.00483 0.00448
F27 0.03226 -0.06352 -0.04468
F28 -0.00144 0.05180 0.01191
Fe1 -0.03635 0.01445 -0.09530
Fe2 0.00727 -0.00480 -0.00101
Fe3 -0.00290 0.01574 -0.01311
Fe4 0.05005 -0.01115 0.09552
Fe5 0.01078 -0.00686 0.00809
Fe6 0.00680 -0.00781 0.01310
Fe7 -0.00732 0.00679 0.01052
Fe8 -0.00503 0.00210 -0.00079
Fe9 -0.05773 0.01128 0.03833
Fe10 -0.00324 -0.00379 0.00329
Ni1 0.03957 -0.04538 -0.05953
Ni2 -0.01238 0.00259 0.00744
Ni3 -0.03822 0.04072 0.04909
Ni4 -0.02171 0.01538 -0.09236
Ni5 0.06320 -0.01514 -0.03827
Ni6 -0.00611 0.01227 -0.01715
Ni7 0.01492 -0.02104 0.09225
Ni8 0.02099 -0.00411 0.00809
O1 -0.05594 0.00915 0.07808
O2 0.05311 0.00491 -0.10133
O3 -0.08656 -0.00300 0.07190
O4 0.08215 0.00669 -0.06733

strain xy +2%
b1 5×5×2 -0.12614393 263.12404125 262.99789731
b2 5×5×2 -0.21585045 261.22371843 261.00786798
b3 5×5×2 0.51532801 244.47895409 244.99428210
stress 0.1594 0.1382 -0.1351 -0.0608 0.1208 1.0735
F1 -0.06025 -0.00808 0.06009
F2 0.05228 -0.00529 0.05062
F3 -0.05823 -0.00578 0.03205
F4 0.03325 -0.00407 0.03631
F5 0.05217 -0.00014 0.03937
F6 -0.04960 -0.00695 0.04576
F7 -0.05561 0.02054 -0.05243
F8 0.06168 -0.01211 -0.05372
F9 -0.05172 -0.00460 -0.04959
F10 -0.05247 0.00428 -0.04887
F11 0.03907 -0.00397 -0.04382
F12 0.05342 0.00960 -0.02822
F13 -0.05797 0.00661 0.03592
F14 0.04059 -0.00732 -0.04684
F15 -0.04430 0.01173 0.04757
F16 0.05832 -0.01158 0.03799
F17 -0.03544 0.01862 0.02909
F18 0.04020 0.00300 0.03804
F19 0.04044 -0.00766 0.04647
F20 -0.03698 -0.00041 0.04085
F21 -0.03362 0.01719 -0.02795
F22 0.06599 -0.01247 -0.04993
F23 -0.03795 0.00121 -0.04548
F24 -0.05709 0.01036 -0.03762
F25 0.04752 0.00698 -0.04540
F26 0.02175 -0.00328 -0.02082
F27 -0.05293 0.00385 0.04944
F28 0.05395 0.00028 -0.04127
Fe1 0.09532 -0.01264 0.01572
Fe2 -0.00610 0.00233 0.00531
Fe3 0.00894 -0.00809 -0.00503
Fe4 -0.08852 0.01184 -0.00490
Fe5 -0.00017 0.00722 0.00626
Fe6 0.00047 0.00672 0.00044
Fe7 0.00026 0.00648 0.00048
Fe8 0.00149 0.00102 -0.00154
Fe9 0.04419 0.00851 -0.03493
Fe10 -0.00476 -0.00178 0.00485
Ni1 -0.02276 0.01234 0.03558
Ni2 -0.00023 -0.00414 0.00097
Ni3 0.02496 -0.01653 -0.03440
Ni4 0.04303 -0.00122 -0.00919
Ni5 -0.04874 0.00003 0.01886
Ni6 0.00173 0.00596 -0.01616
Ni7 -0.03117 0.00100 0.00125
Ni8 0.00293 -0.00380 0.00344
O1 0.04650 -0.04810 -0.01058
O2 -0.04997 0.01472 0.02887
O3 0.04950 -0.01628 -0.00497
O4 -0.04337 0.01385 0.00208

strain xy -2%
b1 5×5×2 -0.12673986 263.12404125 262.99730139
b2 5×5×2 -0.21699653 261.22371843 261.00672190
b3 5×5×2 0.51533294 244.47895409 244.99428703
stress -0.2191 -0.1968 0.0772 0.0587 -0.1167 -1.0680
F1 0.06362 0.01159 -0.06090
F2 -0.05208 0.00220 -0.05073
F3 0.05383 0.00976 -0.02343
F4 -0.03181 0.00101 -0.03508
F5 -0.05560 -0.00369 -0.04176
F6 0.04895 0.01010 -0.04657
F7 0.05782 -0.01969 0.05596
F8 -0.06201 0.00899 0.05332
F9 0.05062 0.00799 0.04787
F10 0.05192 -0.00158 0.04749
F11 -0.03970 0.00093 0.04358
F12 -0.04849 -0.01283 0.02557
F13 0.05892 -0.00376 -0.03282
F14 -0.04108 0.00409 0.04550
F15 0.04549 -0.00804 -0.04669
F16 -0.05785 0.00985 -0.03412
F17 0.02998 -0.01576 -0.02197
F18 -0.03969 -0.00760 -0.03683
F19 -0.04152 0.00503 -0.04738
F20 0.03832 0.00270 -0.04208
F21 0.03177 -0.01795 0.02813
F22 -0.06638 0.00910 0.04526
F23 0.03745 0.00333 0.04233
F24 0.05593 -0.00850 0.03325
F25 -0.04692 -0.01013 0.04498
F26 -0.01895 0.00254 0.01818
F27 0.05325 -0.00081 -0.05027
F28 -0.05589 -0.00420 0.04055
Fe1 -0.09175 0.01143 -0.02571
Fe2 0.00573 -0.00211 -0.00359
Fe3 -0.01071 0.00922 0.00365
Fe4 0.08375 -0.01369 0.00550
Fe5 0.00078 -0.00644 -0.00466
Fe6 -0.00099 -0.00769 0.00112
Fe7 0.00010 -0.00579 0.00292
Fe8 -0.00159 -0.00105 0.00208
Fe9 -0.04274 -0.01346 0.03546
Fe10 0.00483 0.00141 -0.00266
Ni1 0.01989 -0.01072 -0.03710
Ni2 0.00137 0.00349 0.00277
Ni3 -0.02238 0.01675 0.02939
Ni4 -0.03923 -0.00199 0.00117
Ni5 0.04601 0.00204 -0.01865
Ni6 -0.00301 -0.00642 0.01608
Ni7 0.03040 0.00293 -0.00105
Ni8 -0.00074 0.00387 -0.00021
O1 -0.04228 0.04731 0.00946
O2 0.04692 -0.01011 -0.02668
O3 -0.05295 0.01453 0.00585
O4 0.04869 -0.00815 0.00351
```

A change of one cycle is a polarisation of one electron's charge times that vector over the volume. For the strain yy the phases change by -0.00079, -0.00092, 0.00009 over 2%. Multiplying by the unstrained vectors, dividing by 573.32 Å³ and by the strain, and taking 1 e/Å² as 16.022 C/m² gives -0.003, -0.007, 0.002 C/m² along x, y and z. Here and below a 3×6 matrix has the polarisation along x, y and z as rows and the strains xx, yy, zz, yz, xz and xy as columns. With the atoms held, and averaged over the symmetry, the piezoelectric tensor e in C/m² is:

```
 0.006  -0.003   0.002   0.002   0.003   0.000
 0.004  -0.007  -0.004   0.004   0.002   0.004
 0.001   0.002   0.007  -0.003   0.004   0.000
```

Real atoms don't stay put. The strain's forces on them, Λ, shift them by Φ⁻¹Λ, where Φ is the force constants, and the Born charges turn those shifts into a polarisation. The shifts, in Å for a strain of 1, are the following for one atom of each site, along x, y and z:

| Site | xx | yy | zz | yz | xz | xy |
| --- | --- | --- | --- | --- | --- | --- |
| F1 | 1.07 -1.20 0.86 | 1.60 -0.78 1.71 | 1.50 -1.34 1.34 | -0.42 0.64 -0.27 | 0.49 -0.32 -0.20 | -0.20 0.03 0.38 |
| F2 | -0.19 0.54 0.90 | -0.74 -0.04 1.50 | -1.50 0.79 1.27 | 0.03 0.57 0.02 | 0.22 0.06 0.05 | -0.13 0.39 0.54 |
| F3 | -0.04 -0.44 -1.48 | 0.27 0.53 -1.17 | 0.17 0.16 -1.21 | -0.14 -0.98 0.36 | -0.84 -0.22 -0.65 | -0.34 -0.30 0.18 |
| F4 | -0.79 1.63 0.90 | -1.36 -0.19 1.03 | -0.89 0.89 1.94 | 1.46 0.55 -0.20 | -0.51 1.47 0.50 | 0.62 0.06 0.38 |
| F5 | -1.02 0.59 1.21 | -1.18 0.80 1.81 | -1.33 0.88 2.00 | 0.47 0.60 0.12 | -0.01 0.63 0.11 | 0.07 -0.04 0.36 |
| F6 | 0.18 -1.29 0.88 | 1.34 0.23 1.57 | 1.40 -1.09 1.62 | 0.38 0.83 -0.18 | 0.35 0.37 -0.05 | -0.44 -0.30 0.36 |
| F7 | 1.48 -0.93 -1.10 | 1.14 -1.02 -1.10 | 0.86 -1.20 -1.88 | -1.20 -0.01 -0.13 | 0.93 -1.43 -0.82 | -0.34 0.35 -0.56 |
| F8 | -1.21 1.43 -0.95 | -1.40 0.26 -1.30 | -1.09 0.85 -0.47 | 0.45 -0.28 0.19 | -0.55 0.53 -0.22 | 0.50 -0.02 -0.28 |
| F9 | -0.35 -0.97 -0.81 | 1.09 0.41 -1.38 | 1.36 -0.89 -1.15 | -0.08 -0.57 -0.08 | -0.40 -0.10 -0.15 | -0.26 -0.40 -0.35 |
| F10 | 0.25 -1.08 -0.86 | 1.19 0.09 -1.46 | 1.38 -1.05 -1.81 | -0.60 -0.24 -0.02 | 0.14 -0.66 -0.04 | -0.21 -0.16 -0.62 |
| F11 | -0.18 1.01 -1.03 | -0.86 -0.34 -1.18 | -1.64 0.56 -2.02 | -0.87 -0.56 -0.09 | 0.02 -0.93 -0.27 | 0.09 0.39 -0.46 |
| F12 | 0.63 0.86 1.35 | -0.33 -1.09 0.96 | 0.22 0.22 0.99 | 0.01 0.36 -0.36 | 0.62 0.13 0.96 | 0.57 0.35 -0.10 |
| F13 | 0.19 -0.92 1.34 | 0.74 0.44 1.58 | 1.10 -0.55 1.84 | 0.71 0.63 -0.16 | -0.08 0.74 0.26 | -0.33 -0.26 0.33 |
| F14 | -1.27 0.53 -1.07 | -0.97 0.65 -1.34 | -1.62 0.91 -1.72 | -0.33 -0.20 -0.17 | -0.13 -0.21 -0.12 | -0.17 0.09 -0.60 |
| F15 | 1.62 -1.25 1.22 | 1.27 -0.42 1.20 | 1.07 -0.98 0.64 | -0.34 0.40 -0.01 | 0.80 -0.56 0.28 | -0.35 0.19 0.26 |
| F16 | -0.33 0.81 1.45 | -0.94 -0.06 1.73 | -1.51 0.54 1.27 | 0.00 0.38 -0.10 | 0.43 -0.11 -0.15 | 0.18 0.12 0.19 |
| F17 | -0.32 -0.39 -0.95 | 0.10 0.68 -1.00 | -0.04 0.34 -1.19 | -0.25 -1.23 0.42 | -0.66 -0.08 -0.43 | -0.28 -0.07 0.11 |
| F18 | -0.89 1.66 0.83 | -1.37 -0.19 1.10 | -0.99 0.85 1.93 | 1.28 0.77 -0.20 | -0.58 1.47 0.37 | 0.64 0.03 0.31 |
| F19 | -1.16 0.51 1.03 | -0.92 0.58 1.36 | -1.48 0.89 1.94 | 0.70 0.44 -0.19 | -0.07 0.60 0.01 | -0.19 0.06 0.59 |
| F20 | 0.30 -1.55 1.16 | 1.16 0.43 1.40 | 1.44 -1.02 1.70 | 0.50 0.81 0.12 | 0.43 0.37 0.15 | -0.24 -0.32 0.49 |
| F21 | 1.62 -1.04 -1.08 | 1.06 -0.63 -1.56 | 0.81 -0.95 -2.34 | -1.11 -0.24 0.53 | 0.60 -1.24 -0.19 | -0.37 0.51 -0.12 |
| F22 | -1.17 1.56 -1.10 | -1.37 0.19 -1.29 | -1.18 1.00 -0.52 | 0.59 -0.08 0.26 | -0.65 0.61 -0.34 | 0.60 -0.10 -0.22 |
| F23 | -0.10 -1.21 -1.07 | 0.83 0.73 -1.22 | 1.31 -0.79 -1.09 | -0.19 -0.54 0.21 | -0.45 -0.13 0.00 | -0.06 -0.49 -0.46 |
| F24 | 0.68 -1.42 -1.48 | 1.15 0.19 -1.62 | 1.19 -1.09 -1.74 | -0.39 -0.21 -0.10 | 0.13 -0.46 0.05 | -0.50 -0.13 -0.35 |
| F25 | 0.05 0.65 -0.89 | -1.07 -0.10 -1.59 | -1.59 0.75 -2.18 | -0.84 -0.74 0.22 | 0.03 -1.06 -0.06 | 0.10 0.40 -0.53 |
| F26 | 0.86 0.83 0.89 | -0.05 -1.27 0.82 | 0.31 0.09 0.90 | 0.07 0.48 -0.41 | 0.47 0.06 0.60 | 0.52 0.05 -0.02 |
| F27 | 0.00 -0.71 0.88 | 0.74 0.13 1.37 | 1.37 -0.76 2.07 | 0.88 0.58 -0.07 | -0.10 0.94 0.21 | -0.08 -0.25 0.59 |
| F28 | -1.01 0.60 -1.12 | -1.19 0.83 -1.69 | -1.35 0.78 -1.47 | -0.11 -0.36 0.15 | -0.16 -0.26 0.01 | 0.08 -0.04 -0.34 |
| Fe1 | 0.73 0.51 0.76 | 0.11 -0.82 0.52 | 0.39 0.16 -0.43 | -0.38 -0.35 -0.66 | 0.25 -0.31 1.27 | 0.44 0.14 -0.01 |
| Fe2 | 0.05 -0.29 0.01 | 0.19 0.07 0.07 | -0.11 -0.21 -0.14 | -0.23 0.11 -0.04 | 0.20 -0.27 -0.08 | -0.15 0.03 -0.01 |
| Fe3 | 0.58 -0.18 -0.02 | 0.26 -0.46 0.12 | -0.17 -0.27 -0.42 | -0.68 -0.05 -0.09 | 0.35 -0.77 -0.11 | -0.12 0.24 -0.12 |
| Fe4 | -0.22 -0.08 -0.89 | -0.03 0.43 -0.73 | -0.07 0.31 0.06 | 0.16 -0.41 0.73 | -0.52 0.26 -1.14 | -0.24 -0.17 0.11 |
| Fe5 | -0.50 0.32 -0.07 | -0.22 0.12 0.06 | 0.07 0.09 0.62 | 0.70 0.18 -0.06 | -0.38 0.73 0.02 | 0.11 -0.09 0.09 |
| Fe6 | -0.53 -0.41 0.00 | 0.18 0.50 0.04 | -0.11 -0.07 -0.02 | 0.13 0.30 -0.07 | 0.09 0.08 -0.09 | -0.22 -0.11 -0.08 |
| Fe7 | -0.70 -0.27 0.04 | 0.04 0.57 0.06 | -0.07 0.01 0.38 | 0.21 -0.03 -0.05 | -0.21 0.25 -0.06 | -0.15 -0.17 0.04 |
| Fe8 | 0.15 -0.28 0.02 | 0.16 0.02 0.04 | -0.13 -0.18 -0.34 | -0.25 0.15 -0.06 | 0.27 -0.31 -0.01 | -0.18 0.08 -0.12 |
| Fe9 | 0.88 -0.09 -0.11 | 0.36 -0.88 -0.03 | 0.08 -0.38 -0.93 | -1.01 -0.12 -0.24 | 0.63 -1.02 -0.03 | -0.03 0.32 -0.13 |
| Fe10 | -0.45 0.31 0.05 | -0.34 0.31 0.00 | 0.00 0.20 0.61 | 0.63 0.26 0.11 | -0.31 0.70 -0.02 | 0.18 -0.18 0.06 |
| Ni1 | -0.42 0.84 0.09 | -0.54 -0.13 0.16 | -0.09 0.37 1.00 | 1.00 0.31 -0.02 | -0.52 1.07 0.13 | 0.47 -0.10 0.16 |
| Ni2 | -0.55 -0.28 0.11 | -0.08 0.64 0.13 | -0.06 0.07 0.42 | 0.22 0.00 0.03 | -0.17 0.24 0.02 | -0.12 -0.22 0.03 |
| Ni3 | 1.01 -0.30 -0.09 | 0.30 -0.46 -0.34 | 0.15 -0.21 -1.14 | -0.99 -0.41 0.16 | 0.58 -1.08 -0.12 | -0.22 0.26 -0.17 |
| Ni4 | 0.60 0.47 0.60 | -0.16 -0.75 0.25 | 0.30 0.14 -0.08 | -0.31 -0.33 -0.51 | 0.13 -0.22 0.92 | 0.18 0.12 -0.22 |
| Ni5 | -0.51 0.86 0.01 | -0.65 -0.08 -0.02 | -0.10 0.31 0.84 | 0.98 0.23 0.05 | -0.57 1.06 0.00 | 0.36 -0.06 0.07 |
| Ni6 | 0.54 -0.14 0.16 | 0.16 -0.31 0.09 | -0.17 -0.25 -0.51 | -0.65 -0.02 -0.01 | 0.38 -0.75 -0.05 | -0.08 0.25 -0.08 |
| Ni7 | -0.14 -0.08 -0.54 | 0.14 0.32 -0.32 | 0.04 0.31 -0.13 | 0.17 -0.39 0.59 | -0.31 0.17 -0.79 | 0.07 -0.20 0.25 |
| Ni8 | -0.28 -0.46 -0.09 | 0.07 0.50 -0.01 | -0.05 -0.09 0.02 | 0.12 0.25 0.01 | 0.04 0.09 0.02 | -0.21 -0.13 -0.01 |
| O1 | -0.79 0.66 -0.01 | -0.28 -0.19 -0.01 | 0.00 0.37 0.40 | 0.22 0.28 0.30 | 0.04 0.26 -0.50 | 0.60 -0.48 0.01 |
| O2 | 1.18 -0.36 0.19 | 0.17 -0.13 -0.25 | 0.33 0.16 -0.78 | -0.35 -1.10 0.06 | -0.24 -0.38 0.71 | -0.35 0.29 0.10 |
| O3 | -0.38 0.71 0.12 | -0.17 0.14 0.04 | -0.01 0.28 0.31 | 0.39 0.20 0.36 | 0.11 0.47 -0.28 | 0.62 -0.23 0.10 |
| O4 | 0.86 -0.31 -0.25 | 0.40 -0.46 -0.10 | 0.49 0.11 -0.41 | -0.73 -0.83 -0.48 | -0.30 -0.49 0.32 | -0.44 0.27 -0.15 |

They add this to e, in C/m²:

```
-0.002  -0.010  -0.030   0.002   0.001   0.000
 0.023  -0.024  -0.010   0.016   0.002   0.006
-0.006   0.008  -0.005  -0.015  -0.021  -0.009
```

So the whole tensor is:

```
 0.004  -0.013  -0.027   0.004   0.004   0.000
 0.026  -0.031  -0.015   0.021   0.004   0.011
-0.006   0.010   0.002  -0.018  -0.017  -0.009
```

Its largest entry has a size of 0.03 ± 0.01 C/m². None of the tests changes it in these digits.

The same shifts lower the elastic constants by ΛᵀΦ⁻¹Λ/V, from a mean of 187.9 GPa for C₁₁, C₂₂ and C₃₃ with the atoms held to 150.2. At zero field, in GPa, they are:

```
162.4   90.7   86.8    6.1   -9.1    6.3
 90.7  174.3   79.7    3.7   -4.9    7.4
 86.8   79.7  113.8    2.0   -0.3   -6.3
  6.1    3.7    2.0   42.6  -19.1   -2.7
 -9.1   -4.9   -0.3  -19.1   61.1    3.7
  6.3    7.4   -6.3   -2.7    3.7   39.4
```

The response to a stress is d = e C⁻¹, in pC/N:

```
 0.28   0.00  -0.46   0.13   0.15  -0.12
 0.46  -0.31  -0.26   0.59   0.27   0.23
-0.09   0.12   0.00  -0.64  -0.47  -0.24
```

Over all directions, the largest longitudinal coefficient, the charge on two faces for a force across them, is 0.7 ± 0.1 pC/N, along (-0.15, -0.72, 0.68). Worked out again, it changes by 0.01 with every frequency raised by 0.12%, as the tests moved the first frozen mode, with its noise added in quadrature. The strained cells' mesh, cutoff and step weren't tested, and aren't in these error bars. In Kelvin's form, which doubles the shear constants, the lowest eigenvalue of the elastic constants is 40.1 GPa.

The log of the vibrations tells of the spins and the U.

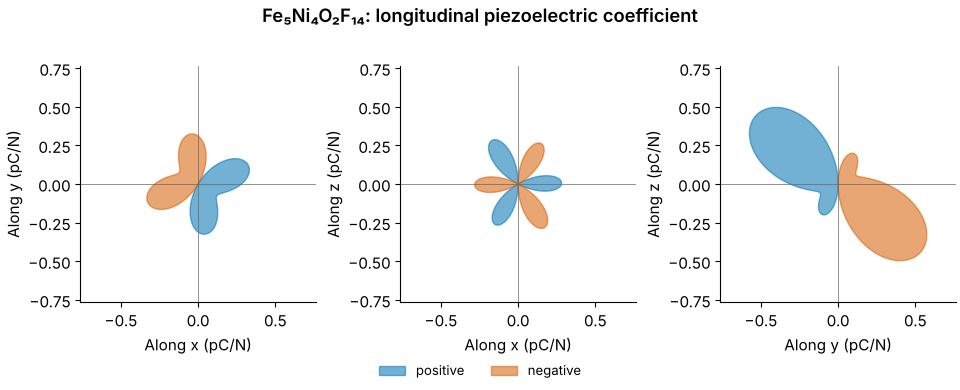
The longitudinal piezoelectric coefficient of ordering F1-718 (P1) in the three Cartesian planes. The distance from the centre is its size along that direction, and the colour its sign. A plane that looks empty has almost none.

#### Polarisation

The point group 1 is polar. A polarisation has a meaning only against a non-polar reference, and the nearest centrosymmetric arrangement that was found in this cell needs an atom to move by 1.80 Å, so none is given.

#### Second harmonics

The second-harmonic coefficients weren't calculated, since third-order perturbation theory was used only without spin.

These values belong to single orderings and aren't averaged. A disordered crystal that holds each ordering and its inverse equally has no net piezoelectricity, polarisation or second harmonic.

The error bars are numerical, and rounded up. They leave out the functional's own error, which is usually the larger, and all effects of temperature.

```
Our DFT code, r²SCAN+rVV10+U with spin, the stress and forces of a strained cell: 50 atoms (P1 at rest), 5×5×2 k-points, 500 eV, 93 s (median of 12 runs) on one NVIDIA GB200 GPU
Our DFT code, r²SCAN+rVV10+U with spin, the stress and forces of a strained cell: 50 atoms (P1 at rest), 5×5×2 k-points, 500 eV, 93 s (median of 12 runs) on one NVIDIA GB200 GPU
```

### Limits

All values are at 0 K, for a single domain.

## Infrared spectrum and reflectivity: polymorph F1 of Fe5Ni4O2F14

Polymorph F1 of Fe5Ni4O2F14 has several orderings, and each that is calculated stands for those nearest to it. At 300 K, ordering F1-420 (P1) stands for 56% and ordering F1-718 (P1) stands for 44% of the polymorph.

### Ordering F1-420 (P1)

#### The lines

A vibration absorbs infrared light if it moves charge. Its dipole p is the sum over the atoms of the Born charge times the mass-weighted eigenvector over the root of the mass. The modes are from r²SCAN+rVV10 with a Hubbard U of 2.67 eV on Fe and 3.56 eV on Ni and the Born charges from HSE06, both in our DFT code. A line's strength, averaged over directions, is 974.88 |p|² in km/mol of cells, with p in e/√amu. For the strongest, at 434 cm⁻¹ (A), that is 974.88 × 1.04485 = 1018.6 km/mol, or 509.3 for each of the cell's 2 formula units.

The log of the vibrations tells of the spins and the U.

| cm⁻¹ | µm | Symmetry | Strength (km/mol per formula unit) | Share of all (%) | Share along x, y, z (%) | Kinetic energy and motion |
| --- | --- | --- | --- | --- | --- | --- |
| 42.4 | 235.8 | A | 0.0606 | 0.0 | 27 37 36 | Ni 34%, Fe 31%, F 30% |
| 51.1 | 195.7 | A | 0.120 | 0.0 | 4 25 71 | Fe 40%, F 38%, Ni 22% |
| 64.2 | 155.8 | A | 0.0072 | 0.0 | 34 0 66 | F 41%, Fe 30%, Ni 28% |
| 69.9 | 143.1 | A | 0.0234 | 0.0 | 93 0 7 | F 33%, Fe 31%, Ni 29% |
| 75.2 | 133.0 | A | 0.694 | 0.0 | 48 46 5 | F 48%, Fe 25%, Ni 24% |
| 83.3 | 120.0 | A | 0.533 | 0.0 | 31 63 6 | F 54%, Fe 23%, Ni 22% |
| 87.3 | 114.5 | A | 0.255 | 0.0 | 39 58 3 | F 57%, Ni 21%, Fe 21% |
| 95.6 | 104.6 | A | 0.886 | 0.0 | 6 75 19 | F 58%, Fe 33% |
| 98.2 | 101.8 | A | 0.349 | 0.0 | 46 5 49 | F 43%, Fe 42% |
| 103.4 | 96.7 | A | 0.815 | 0.0 | 8 17 75 | F 66%, Fe 24% |
| 103.8 | 96.3 | A | 0.151 | 0.0 | 7 72 21 | F 58%, Fe 29% |
| 107.9 | 92.7 | A | 0.548 | 0.0 | 27 69 3 | F 63%, Ni 19%, Fe 17% |
| 111.4 | 89.8 | A | 0.257 | 0.0 | 42 50 8 | F 54%, Fe 33% |
| 113.6 | 88.0 | A | 0.514 | 0.0 | 23 9 68 | F 66%, Fe 19% |
| 115.6 | 86.5 | A | 1.11 | 0.0 | 6 2 91 | F 63%, Fe 26% |
| 117.3 | 85.2 | A | 1.62 | 0.0 | 86 1 13 | F 66%, Fe 18%, Ni 15% |
| 123.4 | 81.0 | A | 2.74 | 0.0 | 55 3 42 | F 39%, Fe 39%, Ni 21% |
| 124.8 | 80.1 | A | 0.673 | 0.0 | 13 86 0 | F 43%, Fe 35%, Ni 22% |
| 125.4 | 79.8 | A | 3.21 | 0.0 | 40 56 4 | Fe 53%, F 28%, Ni 18% |
| 127.6 | 78.3 | A | 1.88 | 0.0 | 1 70 29 | Fe 49%, Ni 25%, F 25% |
| 130.2 | 76.8 | A | 0.444 | 0.0 | 15 45 41 | Fe 48%, F 26%, Ni 25% |
| 138.8 | 72.1 | A | 10.8 | 0.2 | 35 64 1 | Fe 48%, Ni 26%, F 26% |
| 141.2 | 70.8 | A | 3.87 | 0.1 | 8 0 91 | Fe 45%, F 29%, Ni 23% |
| 145.2 | 68.9 | A | 18.7 | 0.3 | 2 5 92 | F 74%, Fe 16% |
| 147.5 | 67.8 | A | 1.59 | 0.0 | 45 50 4 | F 84% |
| 152.6 | 65.5 | A | 5.70 | 0.1 | 84 9 8 | Fe 45%, F 37%, Ni 18% |
| 153.8 | 65.0 | A | 6.48 | 0.1 | 78 19 3 | F 53%, Fe 30%, Ni 16% |
| 155.3 | 64.4 | A | 5.36 | 0.1 | 69 30 1 | F 52%, Ni 26%, Fe 21% |
| 155.6 | 64.3 | A | 11.8 | 0.2 | 14 6 80 | Fe 41%, F 36%, Ni 22% |
| 158.2 | 63.2 | A | 17.9 | 0.3 | 1 2 98 | F 39%, Fe 38%, Ni 23% |
| 161.8 | 61.8 | A | 1.61 | 0.0 | 48 35 17 | Fe 33%, F 33%, Ni 32% |
| 162.9 | 61.4 | A | 23.8 | 0.3 | 2 0 98 | F 45%, Fe 38%, Ni 17% |
| 163.0 | 61.3 | A | 3.53 | 0.1 | 31 5 64 | F 40%, Fe 32%, Ni 25% |
| 165.6 | 60.4 | A | 3.17 | 0.0 | 74 19 7 | F 42%, Fe 29%, Ni 26% |
| 167.1 | 59.8 | A | 9.84 | 0.1 | 12 3 85 | Ni 50%, F 27%, Fe 16% |
| 169.6 | 59.0 | A | 7.58 | 0.1 | 1 0 99 | F 62%, Fe 25% |
| 172.9 | 57.8 | A | 62.6 | 0.9 | 13 9 78 | F 52%, Fe 25%, Ni 20% |
| 173.6 | 57.6 | A | 7.43 | 0.1 | 79 20 1 | F 45%, Ni 27%, Fe 26% |
| 175.5 | 57.0 | A | 19.0 | 0.3 | 17 1 81 | Fe 44%, F 32%, Ni 23% |
| 177.3 | 56.4 | A | 10.8 | 0.2 | 7 1 92 | Ni 39%, F 30%, Fe 28% |
| 178.2 | 56.1 | A | 29.5 | 0.4 | 71 23 6 | F 43%, Fe 31%, Ni 25% |
| 180.8 | 55.3 | A | 28.7 | 0.4 | 23 20 57 | F 44%, Fe 44% |
| 182.2 | 54.9 | A | 30.3 | 0.4 | 32 10 58 | F 38%, Fe 38%, Ni 22% |
| 184.7 | 54.1 | A | 19.2 | 0.3 | 78 15 7 | Fe 43%, F 34%, Ni 22% |
| 187.8 | 53.2 | A | 23.3 | 0.3 | 63 27 10 | F 58%, Fe 22%, Ni 19% |
| 189.8 | 52.7 | A | 3.81 | 0.1 | 5 17 77 | F 39%, Ni 35%, Fe 25% |
| 195.3 | 51.2 | A | 25.1 | 0.4 | 68 12 20 | F 53%, Fe 24%, Ni 22% |
| 197.7 | 50.6 | A | 83.7 | 1.2 | 6 3 90 | F 61%, Fe 25% |
| 201.3 | 49.7 | A | 29.8 | 0.4 | 3 4 94 | F 63%, Fe 25% |
| 201.6 | 49.6 | A | 106 | 1.5 | 1 0 99 | F 66%, Fe 20% |
| 205.0 | 48.8 | A | 86.0 | 1.3 | 53 24 23 | F 62%, Fe 20%, Ni 18% |
| 206.9 | 48.3 | A | 10.7 | 0.2 | 3 11 87 | F 46%, Ni 29%, Fe 24% |
| 210.2 | 47.6 | A | 3.87 | 0.1 | 69 22 8 | F 57%, Fe 28% |
| 218.9 | 45.7 | A | 5.08 | 0.1 | 0 1 99 | F 71%, Ni 19% |
| 219.3 | 45.6 | A | 33.0 | 0.5 | 61 31 9 | F 61%, Ni 28% |
| 227.3 | 44.0 | A | 2.48 | 0.0 | 25 1 73 | F 39%, Ni 31%, Fe 30% |
| 229.5 | 43.6 | A | 6.33 | 0.1 | 12 24 64 | F 54%, Fe 29% |
| 235.5 | 42.5 | A | 4.35 | 0.1 | 4 95 1 | F 80% |
| 238.6 | 41.9 | A | 12.5 | 0.2 | 1 93 6 | F 60%, Ni 19%, Fe 19% |
| 241.9 | 41.3 | A | 33.5 | 0.5 | 37 57 6 | F 58%, Fe 22%, Ni 18% |
| 244.1 | 41.0 | A | 23.6 | 0.3 | 40 60 0 | F 68%, Ni 21% |
| 245.7 | 40.7 | A | 66.5 | 1.0 | 41 59 0 | F 67%, Ni 17%; stretches Ni–F |
| 247.9 | 40.3 | A | 1.95 | 0.0 | 10 2 88 | F 55%, Ni 29% |
| 254.0 | 39.4 | A | 14.0 | 0.2 | 5 95 0 | F 76%; stretches Ni–F |
| 254.8 | 39.2 | A | 3.13 | 0.0 | 1 73 26 | F 52%, Fe 25%, Ni 18% |
| 257.0 | 38.9 | A | 8.59 | 0.1 | 49 45 6 | F 69% |
| 260.8 | 38.3 | A | 2.10 | 0.0 | 10 3 87 | Fe 39%, Ni 36%, F 24% |
| 265.8 | 37.6 | A | 1.69 | 0.0 | 69 4 28 | F 44%, Ni 27%, Fe 26% |
| 267.2 | 37.4 | A | 0.628 | 0.0 | 17 13 70 | F 45%, Fe 31%, Ni 23% |
| 268.9 | 37.2 | A | 2.55 | 0.0 | 61 7 32 | F 41%, Ni 30%, Fe 28% |
| 270.4 | 37.0 | A | 2.46 | 0.0 | 44 55 1 | F 60%, Fe 24%, Ni 15% |
| 271.3 | 36.9 | A | 21.8 | 0.3 | 14 86 0 | F 51%, Fe 23%, Ni 22% |
| 274.2 | 36.5 | A | 56.0 | 0.8 | 55 42 3 | Fe 40%, Ni 35%, F 24% |
| 275.9 | 36.2 | A | 14.7 | 0.2 | 59 38 3 | F 52%, Fe 32%, Ni 15% |
| 277.8 | 36.0 | A | 0.829 | 0.0 | 2 95 4 | F 64%, Ni 18%, Fe 18% |
| 280.8 | 35.6 | A | 1.31 | 0.0 | 7 68 24 | F 68%, Fe 17% |
| 283.9 | 35.2 | A | 4.89 | 0.1 | 32 32 36 | F 38%, Fe 33%, Ni 28% |
| 284.0 | 35.2 | A | 1.44 | 0.0 | 14 15 71 | F 59%, Fe 27% |
| 285.6 | 35.0 | A | 1.50 | 0.0 | 58 32 9 | F 93% |
| 288.7 | 34.6 | A | 4.68 | 0.1 | 1 44 55 | F 61%, Fe 25% |
| 289.4 | 34.6 | A | 12.1 | 0.2 | 53 46 1 | F 65%, Fe 17% |
| 294.1 | 34.0 | A | 8.16 | 0.1 | 79 6 16 | F 72%, Fe 16% |
| 295.4 | 33.9 | A | 64.3 | 0.9 | 49 40 11 | F 67%, Fe 20% |
| 298.7 | 33.5 | A | 2.00 | 0.0 | 20 26 53 | F 44%, Ni 26%, Fe 24% |
| 304.1 | 32.9 | A | 6.77 | 0.1 | 34 60 6 | F 57%, Fe 20%, Ni 17% |
| 307.8 | 32.5 | A | 21.0 | 0.3 | 0 80 20 | F 44%, Fe 27%, Ni 25% |
| 308.1 | 32.5 | A | 1.77 | 0.0 | 55 36 9 | Fe 34%, F 32%, Ni 30% |
| 314.0 | 31.8 | A | 1.70 | 0.0 | 5 25 69 | F 51%, Fe 25%, Ni 20% |
| 317.7 | 31.5 | A | 64.2 | 0.9 | 81 19 0 | F 51%, Ni 21% |
| 319.4 | 31.3 | A | 4.39 | 0.1 | 42 57 1 | F 53%, Fe 25%, Ni 20% |
| 324.7 | 30.8 | A | 10.3 | 0.1 | 33 65 1 | F 63%, Ni 20% |
| 325.9 | 30.7 | A | 30.6 | 0.4 | 51 49 0 | F 60%, Ni 19%, Fe 16% |
| 328.0 | 30.5 | A | 186 | 2.7 | 25 75 0 | F 68%, Fe 25% |
| 332.2 | 30.1 | A | 12.4 | 0.2 | 2 98 0 | F 70%, Fe 19% |
| 337.3 | 29.6 | A | 1.92 | 0.0 | 64 4 32 | F 72%, Fe 21% |
| 343.3 | 29.1 | A | 313 | 4.6 | 21 78 1 | F 69%, Fe 22% |
| 345.3 | 29.0 | A | 140 | 2.0 | 46 50 5 | F 75%, Fe 16% |
| 348.6 | 28.7 | A | 77.9 | 1.1 | 75 25 1 | F 72%; stretches Ni–F |
| 351.4 | 28.5 | A | 13.9 | 0.2 | 30 64 7 | F 80% |
| 353.7 | 28.3 | A | 53.4 | 0.8 | 76 13 11 | F 80% |
| 355.1 | 28.2 | A | 19.5 | 0.3 | 7 56 37 | F 69%; stretches Ni–F |
| 356.1 | 28.1 | A | 99.4 | 1.5 | 7 83 10 | F 78% |
| 356.9 | 28.0 | A | 23.9 | 0.3 | 31 8 61 | F 77% |
| 360.0 | 27.8 | A | 336 | 4.9 | 91 5 4 | F 52%, O 24%, Ni 16%; stretches Ni–F |
| 360.8 | 27.7 | A | 54.7 | 0.8 | 2 87 11 | F 80%, Fe 15% |
| 365.9 | 27.3 | A | 76.2 | 1.1 | 15 83 2 | F 69%, Ni 23%; stretches Ni–F |
| 369.1 | 27.1 | A | 45.1 | 0.7 | 2 96 2 | F 81%; stretches Ni–F |
| 370.4 | 27.0 | A | 138 | 2.0 | 22 76 2 | F 75%, Ni 18%; stretches Ni–F |
| 373.0 | 26.8 | A | 236 | 3.5 | 36 61 3 | F 62%, O 18%; stretches Ni–F |
| 375.9 | 26.6 | A | 119 | 1.7 | 43 56 1 | F 66%; stretches Ni–F |
| 378.5 | 26.4 | A | 39.3 | 0.6 | 25 75 1 | F 73%; stretches Ni–F |
| 383.5 | 26.1 | A | 95.9 | 1.4 | 16 67 17 | F 65%, O 21%; stretches Ni–F |
| 386.6 | 25.9 | A | 3.30 | 0.0 | 91 1 8 | F 81%; stretches Ni–F |
| 386.9 | 25.8 | A | 294 | 4.3 | 47 46 8 | F 57%, O 27%; stretches Ni–F |
| 392.9 | 25.5 | A | 51.7 | 0.8 | 5 1 94 | F 80%; stretches Ni–F |
| 396.6 | 25.2 | A | 4.07 | 0.1 | 2 51 47 | F 77%; stretches Ni–F |
| 397.6 | 25.2 | A | 256 | 3.7 | 8 50 42 | F 57%, O 29%; stretches Ni–F |
| 399.4 | 25.0 | A | 243 | 3.6 | 40 60 0 | F 66%, O 19%; stretches Ni–F |
| 406.2 | 24.6 | A | 43.6 | 0.6 | 4 42 54 | F 57%, O 29% |
| 410.6 | 24.4 | A | 205 | 3.0 | 2 0 98 | F 73%; stretches Ni–F |
| 414.6 | 24.1 | A | 85.9 | 1.3 | 43 20 37 | F 76%; stretches Ni–F |
| 418.2 | 23.9 | A | 53.9 | 0.8 | 22 44 33 | F 86%; stretches Ni–F |
| 423.5 | 23.6 | A | 442 | 6.5 | 3 7 90 | F 69%; stretches Ni–F |
| 424.0 | 23.6 | A | 247 | 3.6 | 13 2 85 | F 74%; stretches Ni–F |
| 429.4 | 23.3 | A | 489 | 7.1 | 67 22 11 | F 77%; stretches Ni–F |
| 432.3 | 23.1 | A | 14.3 | 0.2 | 0 30 70 | O 54%, F 28%, Ni 16% |
| 434.4 | 23.0 | A | 509 | 7.4 | 60 20 21 | F 81%; stretches Ni–F |
| 441.5 | 22.7 | A | 187 | 2.7 | 2 38 59 | F 47%, O 40%; stretches Fe–O and Ni–F |
| 452.7 | 22.1 | A | 53.3 | 0.8 | 0 56 44 | O 61%, F 24% |
| 455.0 | 22.0 | A | 13.7 | 0.2 | 53 42 5 | F 75%; stretches Ni–F |
| 458.9 | 21.8 | A | 21.5 | 0.3 | 27 23 51 | F 80%; stretches Ni–F |
| 462.2 | 21.6 | A | 4.73 | 0.1 | 76 20 4 | F 73%, O 17%; stretches Ni–F |
| 466.1 | 21.5 | A | 39.6 | 0.6 | 25 42 33 | F 63%, O 26%; stretches Ni–F |
| 469.7 | 21.3 | A | 8.03 | 0.1 | 6 42 52 | F 81%; stretches Ni–F |
| 473.3 | 21.1 | A | 11.7 | 0.2 | 33 24 43 | F 71%, O 20% |
| 477.5 | 20.9 | A | 37.0 | 0.5 | 15 54 31 | F 60%, O 32% |
| 482.0 | 20.7 | A | 22.7 | 0.3 | 13 47 40 | F 55%, O 37% |
| 487.9 | 20.5 | A | 25.4 | 0.4 | 67 27 6 | O 64%, F 26%; stretches Fe–O |
| 514.2 | 19.4 | A | 0.739 | 0.0 | 1 97 1 | F 98%; stretches Ni–F |
| 517.2 | 19.3 | A | 6.09 | 0.1 | 29 37 35 | F 92%; stretches Ni–F |
| 520.8 | 19.2 | A | 1.86 | 0.0 | 2 97 1 | F 87%; stretches Ni–F |
| 526.5 | 19.0 | A | 2.01 | 0.0 | 35 0 65 | F 80%; stretches Ni–F |
| 531.4 | 18.8 | A | 1.31 | 0.0 | 43 40 16 | F 52%, O 34% |
| 531.8 | 18.8 | A | 0.471 | 0.0 | 25 32 43 | O 48%, F 41% |
| 549.1 | 18.2 | A | 40.8 | 0.6 | 14 85 0 | O 85%; stretches Fe–O |
| 560.9 | 17.8 | A | 21.7 | 0.3 | 25 5 70 | O 68%, F 17%; stretches Fe–O |
| 584.0 | 17.1 | A | 38.4 | 0.6 | 15 44 41 | O 84%; stretches Fe–O |

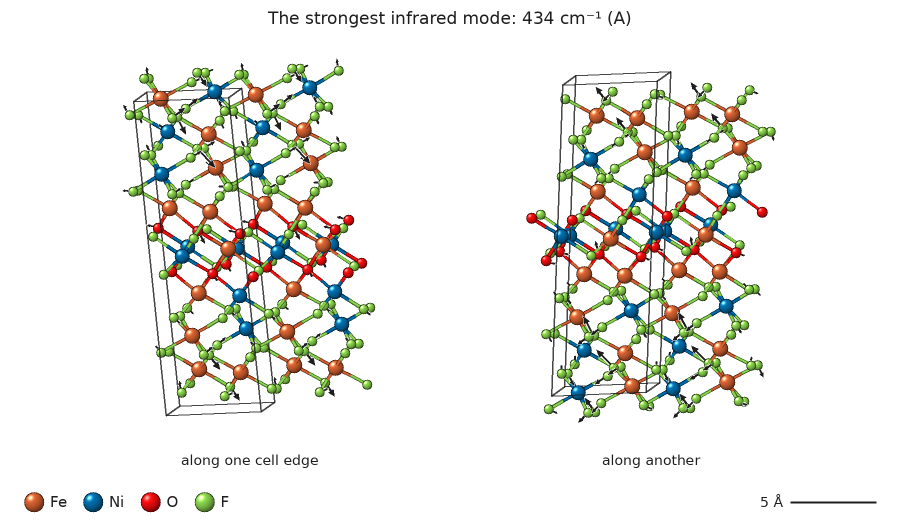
The strongest infrared mode of ordering F1-420 (P1), at 434 cm⁻¹ (A). Its kinetic energy and motion: F 81%; stretches Ni–F. The arrows give the atoms' displacements, much enlarged and seen along two edges of the cell. Those under 15% of the largest are left out.

#### The spectrum

A line's oscillator tensor is S(αβ) = 4π(e²/4πε₀) p(α) p(β)/V, with e²/4πε₀ = 14.400 eV Å and V = 574.69 Å³, times 521.47² to put it in cm⁻². With ε∞, from the permittivity's run, in the last row:

| cm⁻¹ | S xx | yy | zz | yz | xz | xy |
| --- | --- | --- | --- | --- | --- | --- |
| 42.4 | 3 | 4 | 4 | -4 | -3 | 3 |
| 51.1 | 1 | 5 | 15 | 9 | 3 | 2 |
| 64.2 | 0 | 0 | 1 | 0 | -1 | 0 |
| 69.9 | 4 | 0 | 0 | 0 | 1 | 0 |
| 75.2 | 59 | 57 | 6 | 19 | -19 | -58 |
| 83.3 | 29 | 59 | 6 | -18 | -13 | 41 |
| 87.3 | 18 | 26 | 1 | 6 | 5 | 21 |
| 95.6 | 9 | 117 | 30 | -59 | -16 | 32 |
| 98.2 | 28 | 3 | 30 | 10 | -29 | -10 |
| 103.4 | 12 | 25 | 107 | -51 | 35 | -17 |
| 103.8 | 2 | 19 | 6 | -10 | 3 | -6 |
| 107.9 | 26 | 67 | 3 | -14 | 9 | -42 |
| 111.4 | 19 | 22 | 4 | 9 | -8 | -21 |
| 113.6 | 20 | 9 | 61 | 23 | -35 | -13 |
| 115.6 | 13 | 4 | 179 | -27 | 48 | -7 |
| 117.3 | 244 | 4 | 36 | 12 | -94 | -30 |
| 123.4 | 266 | 14 | 201 | -53 | -231 | 61 |
| 124.8 | 16 | 102 | 0 | -5 | 2 | -40 |
| 125.4 | 226 | 313 | 25 | -88 | -75 | 266 |
| 127.6 | 3 | 230 | 96 | 149 | 18 | 27 |
| 130.2 | 11 | 35 | 32 | 33 | 19 | 20 |
| 138.8 | 662 | 1221 | 11 | -114 | -84 | 899 |
| 141.2 | 58 | 2 | 621 | 32 | -189 | -10 |
| 145.2 | 80 | 175 | 3024 | -728 | 491 | -118 |
| 147.5 | 127 | 141 | 11 | -40 | 38 | -133 |
| 152.6 | 839 | 86 | 76 | -81 | 252 | -268 |
| 153.8 | 893 | 216 | 31 | 81 | -165 | -439 |
| 155.3 | 650 | 285 | 5 | -37 | 57 | -431 |
| 155.6 | 289 | 131 | 1656 | 465 | -692 | -194 |
| 158.2 | 25 | 52 | 3072 | 399 | -279 | -36 |
| 161.8 | 136 | 98 | 48 | -69 | 81 | -116 |
| 162.9 | 76 | 12 | 4094 | 217 | -558 | -30 |
| 163.0 | 192 | 29 | 399 | -108 | 277 | -75 |
| 165.6 | 411 | 105 | 41 | -66 | 131 | -208 |
| 167.1 | 214 | 53 | 1462 | -277 | 560 | -106 |
| 169.6 | 15 | 3 | 1314 | -63 | -141 | 7 |
| 172.9 | 1436 | 978 | 8578 | -2897 | 3509 | -1185 |
| 173.6 | 1037 | 257 | 12 | -55 | 110 | -516 |
| 175.5 | 584 | 46 | 2708 | -352 | 1258 | -164 |
| 177.3 | 128 | 25 | 1748 | -211 | 474 | -57 |
| 178.2 | 3665 | 1207 | 306 | -608 | 1060 | -2104 |
| 180.8 | 1167 | 1000 | 2874 | -1696 | 1832 | -1081 |
| 182.2 | 1716 | 523 | 3087 | -1270 | 2301 | -947 |
| 184.7 | 2620 | 522 | 234 | 349 | -782 | -1170 |
| 187.8 | 2584 | 1096 | 417 | 676 | -1037 | -1683 |
| 189.8 | 35 | 117 | 517 | 246 | -135 | -64 |
| 195.3 | 2972 | 542 | 888 | 694 | -1624 | -1269 |
| 197.7 | 935 | 506 | 13265 | 2591 | -3521 | -688 |
| 201.3 | 138 | 189 | 4908 | -963 | 822 | -161 |
| 201.6 | 120 | 76 | 18448 | 1186 | -1491 | -96 |
| 205.0 | 8007 | 3692 | 3408 | 3547 | -5224 | -5437 |
| 206.9 | 51 | 199 | 1620 | 568 | 288 | 101 |
| 210.2 | 472 | 152 | 56 | -92 | 163 | -268 |
| 218.9 | 0 | 9 | 884 | -88 | -6 | 1 |
| 219.3 | 3515 | 1780 | 500 | 943 | -1325 | -2502 |
| 227.3 | 111 | 5 | 319 | 42 | -188 | -24 |
| 229.5 | 128 | 269 | 716 | 439 | -303 | -186 |
| 235.5 | 34 | 724 | 6 | -68 | -15 | 156 |
| 238.6 | 19 | 2054 | 125 | 507 | -49 | -197 |
| 241.9 | 2158 | 3365 | 358 | -1097 | -879 | 2695 |
| 244.1 | 1649 | 2491 | 12 | 171 | 139 | 2026 |
| 245.7 | 4790 | 6837 | 53 | -603 | -505 | 5722 |
| 247.9 | 35 | 5 | 302 | 40 | -103 | -14 |
| 254.0 | 118 | 2330 | 12 | 164 | 37 | 525 |
| 254.8 | 4 | 403 | 142 | 240 | 25 | 41 |
| 257.0 | 735 | 681 | 93 | 252 | 262 | 707 |
| 260.8 | 36 | 13 | 321 | 63 | -107 | -21 |
| 265.8 | 205 | 11 | 82 | -30 | -129 | 47 |
| 267.2 | 18 | 14 | 77 | -33 | 38 | -16 |
| 268.9 | 274 | 30 | 143 | 66 | -198 | -91 |
| 270.4 | 191 | 236 | 4 | 32 | 29 | 212 |
| 271.3 | 539 | 3280 | 10 | -180 | -73 | 1329 |
| 274.2 | 5406 | 4163 | 268 | -1057 | 1204 | -4744 |
| 275.9 | 1525 | 985 | 78 | -278 | 346 | -1226 |
| 277.8 | 2 | 138 | 5 | -27 | 4 | -18 |
| 280.8 | 17 | 157 | 56 | 94 | 31 | 52 |
| 283.9 | 276 | 277 | 305 | 291 | 290 | 276 |
| 284.0 | 35 | 37 | 180 | -82 | 80 | -36 |
| 285.6 | 154 | 86 | 24 | -45 | -61 | 115 |
| 288.7 | 4 | 365 | 453 | 407 | -45 | -40 |
| 289.4 | 1116 | 985 | 21 | 143 | 152 | 1048 |
| 294.1 | 1125 | 79 | 228 | -135 | -507 | 299 |
| 295.4 | 5539 | 4506 | 1258 | -2381 | -2640 | 4996 |
| 298.7 | 72 | 93 | 187 | 132 | 116 | 82 |
| 304.1 | 406 | 709 | 74 | 229 | -173 | -536 |
| 307.8 | 12 | 2956 | 725 | 1464 | -94 | -189 |
| 308.1 | 170 | 113 | 29 | 57 | -70 | -139 |
| 314.0 | 16 | 76 | 207 | -125 | -57 | 35 |
| 317.7 | 9106 | 2160 | 16 | -189 | 387 | -4435 |
| 319.4 | 322 | 440 | 9 | 63 | -54 | -376 |
| 324.7 | 599 | 1179 | 24 | 168 | 119 | 840 |
| 325.9 | 2723 | 2636 | 18 | 215 | 219 | 2679 |
| 328.0 | 8147 | 24591 | 9 | 459 | 264 | 14154 |
| 332.2 | 42 | 2127 | 7 | -121 | -17 | 298 |
| 337.3 | 214 | 14 | 109 | -38 | 153 | -54 |
| 343.3 | 11436 | 42972 | 535 | 4793 | 2473 | 22168 |
| 345.3 | 11240 | 12202 | 1105 | -3672 | -3524 | 11711 |
| 348.6 | 10219 | 3396 | 71 | 490 | -850 | -5890 |
| 351.4 | 722 | 1549 | 166 | 507 | -346 | -1057 |
| 353.7 | 7092 | 1229 | 1057 | -1140 | -2738 | 2953 |
| 355.1 | 252 | 1904 | 1274 | 1557 | -567 | -693 |
| 356.1 | 1233 | 14501 | 1723 | -4998 | -1457 | 4228 |
| 356.9 | 1317 | 339 | 2549 | 930 | 1832 | 668 |
| 360.0 | 53511 | 3210 | 2317 | 2727 | -11134 | -13107 |
| 360.8 | 191 | 8375 | 1042 | 2955 | -446 | -1265 |
| 365.9 | 2058 | 11091 | 238 | 1624 | 699 | 4778 |
| 369.1 | 189 | 7579 | 154 | 1081 | -171 | -1195 |
| 370.4 | 5428 | 18336 | 392 | -2682 | -1459 | 9977 |
| 373.0 | 14816 | 25488 | 1223 | -5583 | -4256 | 19433 |
| 375.9 | 8991 | 11661 | 282 | 1812 | -1591 | -10239 |
| 378.5 | 1695 | 5156 | 58 | 547 | 314 | 2957 |
| 383.5 | 2760 | 11255 | 2838 | 5652 | -2799 | -5573 |
| 386.6 | 528 | 6 | 45 | 17 | -155 | -58 |
| 386.9 | 24156 | 23567 | 3914 | 9604 | 9723 | 23860 |
| 392.9 | 469 | 70 | 8535 | -771 | 2001 | -181 |
| 396.6 | 14 | 365 | 336 | -350 | -69 | 72 |
| 397.6 | 3658 | 22375 | 18856 | -20540 | -8305 | 9047 |
| 399.4 | 17157 | 25455 | 117 | 1723 | 1414 | 20899 |
| 406.2 | 305 | 3231 | 4120 | -3648 | 1120 | -992 |
| 410.6 | 761 | 120 | 35155 | 2052 | -5172 | -302 |
| 414.6 | 6473 | 2980 | 5639 | -4099 | 6041 | -4392 |
| 418.2 | 2124 | 4180 | 3157 | 3632 | -2589 | -2980 |
| 423.5 | 2332 | 5494 | 69886 | -19595 | 12767 | -3580 |
| 424.0 | 5510 | 813 | 37014 | -5486 | 14281 | -2117 |
| 429.4 | 57877 | 18548 | 9464 | -13249 | 23404 | -32765 |
| 432.3 | 10 | 752 | 1754 | 1149 | 131 | 86 |
| 434.4 | 53314 | 17520 | 18628 | 18066 | -31514 | -30562 |
| 441.5 | 775 | 12549 | 19481 | 15635 | 3886 | 3119 |
| 452.7 | 1 | 5247 | 4114 | 4646 | -50 | -56 |
| 455.0 | 1271 | 1012 | 130 | 363 | -407 | -1134 |
| 458.9 | 1008 | 861 | 1914 | 1284 | -1389 | -932 |
| 462.2 | 633 | 168 | 29 | 70 | 136 | 326 |
| 466.1 | 1752 | 2934 | 2263 | 2577 | 1991 | 2267 |
| 469.7 | 82 | 594 | 736 | 661 | -245 | -220 |
| 473.3 | 675 | 498 | 891 | -666 | -775 | 580 |
| 477.5 | 943 | 3533 | 2026 | 2675 | -1382 | -1825 |
| 482.0 | 522 | 1868 | 1594 | 1726 | -912 | -987 |
| 487.9 | 3004 | 1217 | 248 | -549 | 863 | -1912 |
| 514.2 | 1 | 127 | 2 | 15 | -2 | -13 |
| 517.2 | 309 | 391 | 369 | -380 | 338 | -348 |
| 520.8 | 5 | 318 | 3 | 32 | -4 | -41 |
| 526.5 | 124 | 1 | 228 | -15 | 168 | -11 |
| 531.4 | 100 | 93 | 37 | -59 | -61 | 96 |
| 531.8 | 20 | 27 | 36 | 31 | 27 | 23 |
| 549.1 | 1018 | 6116 | 27 | 409 | 167 | 2495 |
| 560.9 | 964 | 187 | 2663 | -705 | 1602 | -424 |
| 584.0 | 1007 | 3002 | 2742 | 2869 | 1661 | 1739 |
| ε∞ | 2.690 | 2.754 | 2.598 | 0.014 | -0.017 | 0.074 |

Each line is a damped oscillator, which adds S/(ω₀² − ω² − iγω) to ε∞. A harmonic calculation gives no γ, so for drawing and tabulating the curves it is set to 3 cm⁻¹ plus 2% of ω₀, which is a setting and not a result. The peaks' heights rest on that, and their areas don't. With the complex index N = √ε, the reflectivity at normal incidence is |(N − 1)/(N + 1)|² and the absorption coefficient is 4πω Im N, with ω in cm⁻¹. Where a line is strong enough for its longitudinal frequency to lie well above it compared with the damping, the real part of the permittivity along its polarisation is negative over much of the range between the two, so light of that polarisation is strongly reflected there (a reststrahlen band), with a peak reflectivity that depends on the assumed damping. The permittivity has off-diagonal entries, which mix the polarisations, so these curves from its diagonal are approximate.

| cm⁻¹ | ε xx (real, imaginary) | ε yy (real, imaginary) | ε zz (real, imaginary) | Reflectivity along x, y, z (%) | Mean absorption (cm⁻¹) |
| --- | --- | --- | --- | --- | --- |
| 8 | 6.48, 0.00 | 6.51, 0.00 | 6.71, 0.01 | 19.0 19.1 19.6 | 0.0797 |
| 16 | 6.49, 0.01 | 6.52, 0.01 | 6.73, 0.01 | 19.0 19.1 19.7 | 0.323 |
| 24 | 6.52, 0.01 | 6.54, 0.01 | 6.76, 0.02 | 19.1 19.2 19.8 | 0.746 |
| 32 | 6.55, 0.02 | 6.56, 0.01 | 6.81, 0.02 | 19.2 19.2 19.9 | 1.40 |
| 40 | 6.59, 0.03 | 6.61, 0.03 | 6.88, 0.04 | 19.3 19.3 20.1 | 3.08 |
| 48 | 6.63, 0.03 | 6.64, 0.03 | 6.95, 0.06 | 19.4 19.4 20.2 | 4.68 |
| 56 | 6.69, 0.03 | 6.68, 0.03 | 6.99, 0.05 | 19.6 19.5 20.3 | 5.45 |
| 64 | 6.78, 0.05 | 6.76, 0.04 | 7.11, 0.06 | 19.8 19.8 20.7 | 7.51 |
| 72 | 6.91, 0.11 | 6.89, 0.10 | 7.26, 0.07 | 20.2 20.1 21.0 | 16.5 |
| 80 | 6.90, 0.11 | 6.90, 0.14 | 7.43, 0.09 | 20.1 20.1 21.5 | 21.5 |
| 88 | 6.98, 0.13 | 6.90, 0.17 | 7.65, 0.12 | 20.3 20.1 22.0 | 28.8 |
| 96 | 7.19, 0.14 | 6.97, 0.33 | 7.93, 0.24 | 20.9 20.3 22.7 | 53.4 |
| 104 | 7.37, 0.17 | 7.11, 0.23 | 8.11, 0.39 | 21.3 20.7 23.1 | 62.1 |
| 112 | 7.68, 0.30 | 7.24, 0.22 | 8.64, 0.43 | 22.1 21.0 24.3 | 78.4 |
| 120 | 7.76, 0.58 | 7.66, 0.32 | 8.91, 0.53 | 22.3 22.0 24.9 | 126 |
| 128 | 7.59, 0.54 | 7.32, 0.86 | 9.45, 0.69 | 21.9 21.4 26.0 | 198 |
| 136 | 8.48, 0.75 | 8.03, 1.03 | 10.90, 0.97 | 24.0 23.1 28.7 | 260 |
| 144 | 8.51, 0.86 | 7.10, 0.81 | 11.76, 4.19 | 24.1 20.8 31.9 | 544 |
| 152 | 9.41, 2.49 | 7.63, 0.81 | 12.02, 3.04 | 26.9 22.1 31.4 | 627 |
| 160 | 8.33, 1.54 | 7.61, 0.67 | 11.35, 6.89 | 24.1 22.0 34.1 | 917 |
| 168 | 9.77, 2.16 | 8.40, 0.89 | 11.01, 7.56 | 27.3 23.9 34.6 | 1113 |
| 176 | 9.77, 5.50 | 8.38, 2.10 | 5.26, 10.65 | 30.7 24.6 37.5 | 2233 |
| 184 | 6.30, 6.14 | 7.19, 2.22 | 4.12, 6.58 | 28.1 22.2 28.5 | 2216 |
| 192 | 5.93, 3.62 | 7.35, 1.38 | 10.86, 6.71 | 22.1 21.8 33.4 | 1563 |
| 200 | 6.29, 3.93 | 8.16, 1.85 | 4.52, 22.32 | 23.3 23.9 52.6 | 3429 |
| 208 | 2.65, 4.29 | 6.41, 2.20 | -8.57, 7.58 | 21.3 20.4 67.7 | 4082 |
| 216 | 4.94, 2.27 | 7.82, 1.33 | -3.03, 2.45 | 17.1 22.8 57.7 | 2349 |
| 224 | 4.35, 1.52 | 7.99, 1.16 | -1.05, 1.43 | 14.0 23.1 39.4 | 1644 |
| 232 | 5.98, 1.05 | 9.66, 1.66 | 0.10, 1.01 | 18.0 26.8 14.8 | 1123 |
| 240 | 7.59, 2.59 | 10.25, 4.81 | 1.26, 0.74 | 23.5 30.5 2.7 | 1519 |
| 248 | 4.35, 3.10 | 5.26, 4.84 | 1.86, 0.63 | 18.0 24.1 3.5 | 1975 |
| 256 | 5.67, 1.38 | 6.00, 2.69 | 2.47, 0.52 | 17.5 20.3 5.5 | 1061 |
| 264 | 6.97, 1.27 | 7.76, 1.65 | 2.90, 0.49 | 20.8 22.9 7.1 | 747 |
| 272 | 7.76, 3.17 | 8.29, 3.88 | 3.34, 0.49 | 24.6 26.4 8.8 | 1535 |
| 280 | 6.07, 2.03 | 7.13, 2.13 | 3.76, 0.51 | 19.4 22.0 10.5 | 1093 |
| 288 | 7.69, 2.03 | 8.84, 2.05 | 4.04, 0.71 | 23.1 25.5 11.7 | 1063 |
| 296 | 7.02, 3.39 | 9.06, 2.99 | 4.05, 0.93 | 23.5 26.7 12.0 | 1665 |
| 304 | 7.85, 1.78 | 10.35, 2.49 | 4.33, 0.59 | 23.2 28.5 12.6 | 1073 |
| 312 | 10.03, 2.55 | 11.69, 2.86 | 4.58, 0.53 | 28.0 30.8 13.4 | 1224 |
| 320 | 9.33, 4.74 | 14.55, 4.95 | 5.07, 0.41 | 29.1 35.8 14.9 | 1989 |
| 328 | 9.18, 5.62 | 12.72, 11.77 | 5.66, 0.44 | 30.1 40.6 16.7 | 3437 |
| 336 | 11.45, 4.63 | 13.25, 8.92 | 6.37, 0.65 | 31.9 37.9 18.9 | 2766 |
| 344 | 12.48, 10.94 | 8.93, 19.42 | 7.05, 1.26 | 39.5 48.4 21.0 | 6003 |
| 352 | 9.97, 11.76 | 5.53, 11.80 | 7.69, 2.16 | 39.5 39.4 23.2 | 5857 |
| 360 | 4.30, 19.05 | 6.14, 12.68 | 6.54, 2.80 | 49.7 40.7 21.6 | 7975 |
| 368 | 0.72, 10.52 | 6.69, 16.79 | 7.38, 1.84 | 41.7 46.1 22.2 | 7612 |
| 376 | -0.31, 10.07 | -2.23, 16.43 | 8.84, 2.19 | 43.0 53.3 25.6 | 8996 |
| 384 | 1.38, 9.06 | -1.54, 13.19 | 10.64, 3.87 | 37.8 49.3 30.0 | 8489 |
| 392 | -0.61, 7.08 | -2.24, 10.66 | 11.57, 6.72 | 38.4 48.2 34.1 | 8996 |
| 400 | -0.30, 7.35 | -6.36, 13.05 | 9.70, 8.52 | 38.0 58.7 34.8 | 10817 |
| 408 | 1.56, 4.58 | -6.14, 5.78 | 11.92, 12.25 | 24.0 63.0 40.7 | 9551 |
| 416 | 4.52, 6.22 | -2.75, 4.86 | 9.38, 15.28 | 27.5 46.9 43.8 | 9355 |
| 424 | 7.24, 11.72 | -1.15, 6.20 | -0.45, 26.50 | 39.0 38.9 58.4 | 13160 |
| 432 | -3.44, 19.96 | -3.31, 8.34 | -9.17, 14.21 | 57.1 49.5 64.0 | 17249 |
| 440 | -11.75, 8.89 | -5.54, 5.98 | -8.88, 9.13 | 73.1 60.0 66.4 | 17588 |
| 448 | -8.01, 3.33 | -5.15, 3.30 | -8.02, 4.59 | 78.7 67.4 73.5 | 15388 |
| 456 | -5.52, 2.11 | -4.31, 2.43 | -5.93, 2.87 | 77.3 68.0 73.8 | 13454 |
| 464 | -4.23, 1.61 | -3.31, 1.78 | -4.45, 2.00 | 75.6 66.8 72.8 | 11920 |
| 472 | -3.35, 1.20 | -2.72, 1.52 | -3.54, 1.58 | 75.2 64.4 71.2 | 10862 |
| 480 | -2.65, 1.03 | -2.52, 1.46 | -3.00, 1.30 | 72.2 63.1 70.7 | 10207 |
| 488 | -2.30, 1.00 | -2.29, 0.92 | -2.49, 0.77 | 68.8 70.5 76.5 | 9581 |
| 496 | -1.97, 0.55 | -1.76, 0.51 | -1.85, 0.47 | 77.3 76.2 78.7 | 8571 |
| 504 | -1.45, 0.36 | -1.24, 0.37 | -1.32, 0.35 | 78.7 75.1 77.2 | 7381 |
| 512 | -1.04, 0.30 | -0.82, 0.35 | -0.90, 0.31 | 75.5 67.0 71.8 | 6256 |
| 520 | -0.74, 0.27 | -0.55, 0.35 | -0.61, 0.29 | 70.4 56.7 64.5 | 5335 |
| 528 | -0.47, 0.24 | -0.26, 0.30 | -0.35, 0.25 | 64.2 45.0 56.2 | 4215 |
| 536 | -0.23, 0.21 | 0.07, 0.35 | -0.10, 0.21 | 53.0 19.2 41.9 | 2960 |
| 544 | -0.01, 0.25 | 0.33, 0.67 | 0.14, 0.20 | 28.6 8.7 17.2 | 2372 |
| 552 | 0.08, 0.28 | -0.14, 0.82 | 0.37, 0.27 | 19.6 21.7 6.1 | 2844 |
| 560 | 0.19, 0.27 | -0.05, 0.39 | 0.42, 0.46 | 13.2 25.3 5.8 | 2464 |
| 568 | 0.29, 0.19 | 0.22, 0.26 | 0.39, 0.31 | 9.0 11.9 5.9 | 1543 |
| 576 | 0.45, 0.17 | 0.45, 0.30 | 0.59, 0.29 | 4.1 4.5 2.4 | 1247 |
| 584 | 0.52, 0.21 | 0.43, 0.46 | 0.57, 0.42 | 2.9 5.6 3.3 | 1757 |
| 592 | 0.58, 0.13 | 0.39, 0.25 | 0.54, 0.23 | 2.0 5.6 2.8 | 1054 |
| 600 | 0.70, 0.09 | 0.55, 0.14 | 0.68, 0.13 | 0.9 2.4 1.1 | 554 |
| 608 | 0.80, 0.07 | 0.68, 0.10 | 0.80, 0.09 | 0.3 1.0 0.4 | 377 |
| 616 | 0.89, 0.06 | 0.80, 0.08 | 0.90, 0.07 | 0.1 0.4 0.1 | 293 |
| 624 | 0.98, 0.05 | 0.90, 0.07 | 0.99, 0.06 | 0.0 0.1 0.0 | 244 |
| 632 | 1.05, 0.05 | 0.98, 0.06 | 1.07, 0.05 | 0.0 0.0 0.0 | 210 |
| 640 | 1.12, 0.05 | 1.06, 0.05 | 1.14, 0.05 | 0.1 0.0 0.1 | 185 |
| 648 | 1.18, 0.04 | 1.13, 0.05 | 1.20, 0.04 | 0.2 0.1 0.2 | 166 |
| 656 | 1.24, 0.04 | 1.20, 0.04 | 1.26, 0.04 | 0.3 0.2 0.3 | 150 |
| 664 | 1.30, 0.04 | 1.26, 0.04 | 1.32, 0.04 | 0.4 0.3 0.5 | 137 |
| 672 | 1.35, 0.03 | 1.31, 0.04 | 1.36, 0.03 | 0.6 0.5 0.6 | 126 |
| 680 | 1.39, 0.03 | 1.36, 0.03 | 1.41, 0.03 | 0.7 0.6 0.7 | 117 |
| 688 | 1.44, 0.03 | 1.41, 0.03 | 1.45, 0.03 | 0.8 0.7 0.9 | 109 |

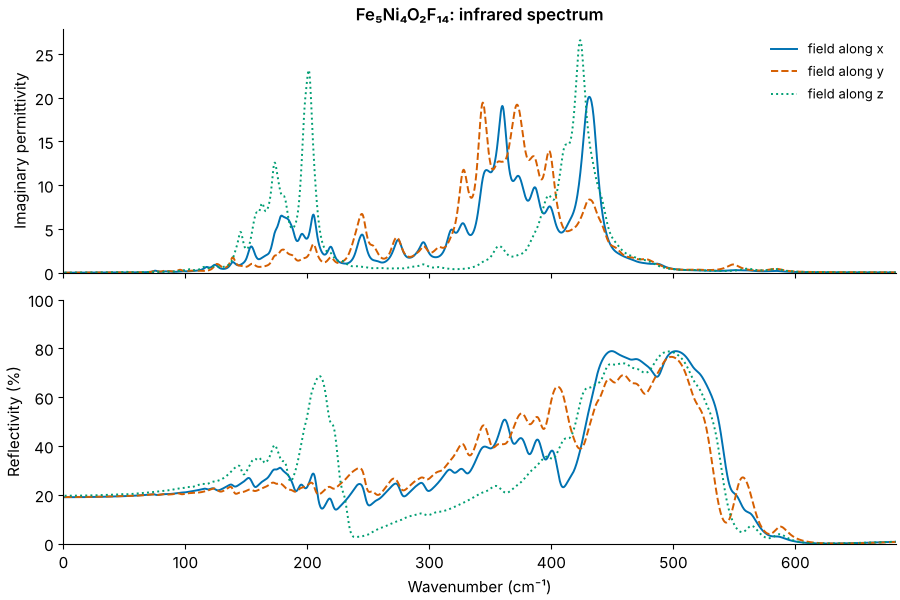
The imaginary permittivity (top) and the reflectivity at normal incidence (bottom) of ordering F1-420 (P1), for light polarised along each Cartesian axis. Each line has an assumed width of 3 cm⁻¹ plus 2% of its frequency.

Without damping, the widest bands of negative permittivity are 488–531 cm⁻¹ along x; 488–516 cm⁻¹ along y; 482–516 cm⁻¹ along z.

#### Error bars

The whole strength is 6849 ± 1 km/mol per formula unit. Worked out again, it changes by 0.3 with the field's response from the other k-mesh.

The error bars are numerical, and rounded up. They leave out the functional's own error, which is usually the larger, and all effects of temperature.

### Ordering F1-718 (P1)

#### The lines

A vibration absorbs infrared light if it moves charge. Its dipole p is the sum over the atoms of the Born charge times the mass-weighted eigenvector over the root of the mass. The modes are from r²SCAN+rVV10 with a Hubbard U of 2.67 eV on Fe and 3.56 eV on Ni and the Born charges from HSE06, both in our DFT code. A line's strength, averaged over directions, is 974.88 |p|² in km/mol of cells, with p in e/√amu. For the strongest, at 431 cm⁻¹ (A), that is 974.88 × 1.54745 = 1508.6 km/mol, or 754.3 for each of the cell's 2 formula units.

The log of the vibrations tells of the spins and the U.

| cm⁻¹ | µm | Symmetry | Strength (km/mol per formula unit) | Share of all (%) | Share along x, y, z (%) | Kinetic energy and motion |
| --- | --- | --- | --- | --- | --- | --- |
| 42.3 | 236.3 | A | 0.171 | 0.0 | 21 73 7 | Ni 32%, Fe 32%, F 30% |
| 51.0 | 196.1 | A | 0.0899 | 0.0 | 6 59 35 | Fe 40%, F 38%, Ni 22% |
| 66.7 | 149.8 | A | 0.0362 | 0.0 | 8 8 84 | F 42%, Fe 31%, Ni 26% |
| 72.2 | 138.6 | A | 0.188 | 0.0 | 83 11 7 | F 33%, Fe 32%, Ni 29% |
| 77.0 | 129.8 | A | 0.343 | 0.0 | 90 4 6 | F 48%, Ni 25%, Fe 24% |
| 85.7 | 116.7 | A | 0.914 | 0.0 | 3 93 4 | F 56%, Fe 28% |
| 87.5 | 114.2 | A | 0.781 | 0.0 | 34 59 7 | F 56%, Fe 29% |
| 96.0 | 104.2 | A | 0.0983 | 0.0 | 61 17 22 | Fe 42%, F 35%, Ni 22% |
| 98.9 | 101.1 | A | 0.113 | 0.0 | 0 95 5 | F 66%, Fe 26% |
| 104.2 | 96.0 | A | 0.273 | 0.0 | 5 48 47 | F 63%, Fe 27% |
| 104.4 | 95.8 | A | 0.315 | 0.0 | 7 1 92 | F 55%, Fe 35% |
| 110.9 | 90.2 | A | 0.666 | 0.0 | 52 43 5 | F 66%, Fe 16% |
| 112.7 | 88.7 | A | 2.58 | 0.0 | 31 33 36 | F 68%, Fe 18% |
| 114.3 | 87.5 | A | 0.778 | 0.0 | 65 26 9 | F 53%, Fe 34% |
| 115.6 | 86.5 | A | 0.697 | 0.0 | 36 0 63 | F 70%, Fe 19% |
| 116.6 | 85.8 | A | 0.749 | 0.0 | 77 2 21 | F 69%, Ni 18% |
| 123.5 | 81.0 | A | 4.73 | 0.1 | 11 81 8 | Fe 43%, F 31%, Ni 25% |
| 124.5 | 80.3 | A | 2.93 | 0.0 | 58 10 32 | Fe 39%, F 38%, Ni 23% |
| 128.6 | 77.7 | A | 3.51 | 0.1 | 3 27 70 | F 38%, Fe 38%, Ni 23% |
| 128.9 | 77.6 | A | 0.920 | 0.0 | 29 10 61 | Fe 41%, Ni 29%, F 29% |
| 131.5 | 76.1 | A | 0.706 | 0.0 | 41 52 8 | F 34%, Ni 33%, Fe 32% |
| 140.0 | 71.4 | A | 5.48 | 0.1 | 17 60 23 | Fe 35%, Ni 33%, F 31% |
| 142.1 | 70.4 | A | 8.36 | 0.1 | 0 0 100 | Fe 52%, F 32% |
| 145.5 | 68.7 | A | 5.97 | 0.1 | 2 27 71 | F 66%, Fe 22% |
| 148.7 | 67.3 | A | 1.05 | 0.0 | 86 10 3 | F 66%, Fe 18%, Ni 15% |
| 150.3 | 66.5 | A | 19.5 | 0.3 | 0 0 100 | F 66%, Fe 25% |
| 151.7 | 65.9 | A | 10.5 | 0.2 | 48 18 34 | F 48%, Fe 41% |
| 154.6 | 64.7 | A | 0.602 | 0.0 | 40 0 60 | Fe 53%, F 29%, Ni 17% |
| 157.1 | 63.7 | A | 10.0 | 0.1 | 4 12 84 | F 42%, Fe 40%, Ni 16% |
| 159.0 | 62.9 | A | 13.9 | 0.2 | 6 9 85 | Fe 33%, F 32%, Ni 31% |
| 159.6 | 62.7 | A | 10.9 | 0.2 | 1 1 98 | F 40%, Ni 33%, Fe 24% |
| 159.9 | 62.5 | A | 9.45 | 0.1 | 3 0 97 | Fe 37%, Ni 34%, F 23% |
| 162.9 | 61.4 | A | 18.5 | 0.3 | 1 2 97 | Fe 43%, F 36%, Ni 18% |
| 164.0 | 61.0 | A | 3.92 | 0.1 | 54 16 30 | F 60%, Ni 20%, Fe 19% |
| 167.5 | 59.7 | A | 11.7 | 0.2 | 5 2 93 | F 66%, Fe 18% |
| 167.6 | 59.7 | A | 9.35 | 0.1 | 40 9 51 | Fe 40%, Ni 29%, F 28% |
| 168.3 | 59.4 | A | 3.06 | 0.0 | 22 59 19 | Fe 52%, F 24%, Ni 21% |
| 170.2 | 58.8 | A | 14.4 | 0.2 | 0 0 100 | F 57%, Fe 28% |
| 176.2 | 56.7 | A | 26.0 | 0.4 | 45 23 31 | Fe 41%, F 31%, Ni 27% |
| 178.0 | 56.2 | A | 41.1 | 0.6 | 12 6 82 | F 55%, Fe 34% |
| 178.7 | 55.9 | A | 27.2 | 0.4 | 64 35 1 | F 52%, Fe 36% |
| 180.4 | 55.4 | A | 48.9 | 0.7 | 24 7 69 | F 50%, Fe 31%, Ni 18% |
| 184.5 | 54.2 | A | 47.8 | 0.7 | 66 29 5 | F 55%, Fe 23%, Ni 21% |
| 188.3 | 53.1 | A | 14.5 | 0.2 | 0 7 93 | Ni 35%, Fe 33%, F 31% |
| 190.4 | 52.5 | A | 20.9 | 0.3 | 51 5 44 | F 51%, Ni 28%, Fe 19% |
| 193.3 | 51.7 | A | 101 | 1.5 | 2 0 98 | F 62%, Ni 21%, Fe 16% |
| 195.6 | 51.1 | A | 42.6 | 0.6 | 24 10 66 | Ni 54%, F 24%, Fe 21% |
| 195.9 | 51.0 | A | 40.4 | 0.6 | 26 2 72 | F 46%, Ni 28%, Fe 25% |
| 198.9 | 50.3 | A | 40.3 | 0.6 | 3 1 96 | F 65%, Fe 19%, Ni 16% |
| 201.2 | 49.7 | A | 24.5 | 0.4 | 13 23 65 | F 63%, Fe 23% |
| 204.4 | 48.9 | A | 65.1 | 0.9 | 57 25 18 | F 64%, Ni 18%, Fe 17% |
| 206.5 | 48.4 | A | 8.76 | 0.1 | 26 24 50 | F 50%, Fe 28%, Ni 21% |
| 209.2 | 47.8 | A | 2.28 | 0.0 | 57 41 2 | F 55%, Fe 26%, Ni 18% |
| 216.1 | 46.3 | A | 37.0 | 0.5 | 67 29 3 | F 64%, Ni 24% |
| 219.5 | 45.6 | A | 12.3 | 0.2 | 22 40 38 | F 72%, Ni 17% |
| 224.8 | 44.5 | A | 47.8 | 0.7 | 10 89 1 | F 67%, Ni 17% |
| 228.8 | 43.7 | A | 27.0 | 0.4 | 8 91 0 | F 77% |
| 231.9 | 43.1 | A | 4.15 | 0.1 | 33 31 36 | F 56%, Ni 30% |
| 232.6 | 43.0 | A | 4.07 | 0.1 | 43 52 5 | F 77% |
| 235.0 | 42.5 | A | 40.1 | 0.6 | 43 48 9 | F 50%, Ni 29%, Fe 19% |
| 238.4 | 41.9 | A | 2.39 | 0.0 | 5 56 39 | F 64%, Ni 17% |
| 240.2 | 41.6 | A | 24.0 | 0.3 | 97 1 2 | F 67%, Ni 20% |
| 244.5 | 40.9 | A | 4.02 | 0.1 | 38 61 1 | F 55%, Fe 24%, Ni 16% |
| 248.1 | 40.3 | A | 7.21 | 0.1 | 14 84 3 | F 47%, Fe 28%, Ni 22% |
| 250.8 | 39.9 | A | 2.84 | 0.0 | 1 93 6 | F 69%, Ni 16% |
| 252.2 | 39.6 | A | 2.97 | 0.0 | 90 4 5 | F 51%, Ni 26%, Fe 20% |
| 260.5 | 38.4 | A | 3.16 | 0.0 | 36 41 24 | Fe 41%, Ni 32%, F 24% |
| 262.8 | 38.1 | A | 12.2 | 0.2 | 91 0 8 | F 41%, Fe 35%, Ni 21% |
| 265.5 | 37.7 | A | 17.4 | 0.3 | 41 59 0 | F 44%, Ni 32%, Fe 21% |
| 268.9 | 37.2 | A | 7.33 | 0.1 | 3 84 13 | F 44%, Fe 28%, Ni 26% |
| 269.5 | 37.1 | A | 9.03 | 0.1 | 0 94 5 | F 47%, Ni 27%, Fe 25% |
| 270.3 | 37.0 | A | 0.823 | 0.0 | 41 25 35 | F 45%, Ni 30%, Fe 24% |
| 273.8 | 36.5 | A | 1.30 | 0.0 | 2 83 15 | F 57%, Fe 21%, Ni 18% |
| 274.8 | 36.4 | A | 34.7 | 0.5 | 75 23 2 | Ni 39%, Fe 37%, F 23% |
| 276.1 | 36.2 | A | 1.03 | 0.0 | 94 4 2 | F 71%, Fe 16% |
| 278.0 | 36.0 | A | 1.52 | 0.0 | 98 1 0 | F 88% |
| 280.1 | 35.7 | A | 11.8 | 0.2 | 46 53 1 | F 67%, Fe 20% |
| 281.7 | 35.5 | A | 12.9 | 0.2 | 25 75 1 | F 65%, Fe 20% |
| 284.1 | 35.2 | A | 1.75 | 0.0 | 25 58 17 | F 74% |
| 286.0 | 35.0 | A | 8.38 | 0.1 | 5 54 41 | Fe 44%, F 30%, Ni 25% |
| 288.0 | 34.7 | A | 2.07 | 0.0 | 30 13 57 | F 57%, Fe 22%, Ni 20% |
| 289.8 | 34.5 | A | 4.60 | 0.1 | 88 10 3 | F 44%, Ni 28%, Fe 22% |
| 292.5 | 34.2 | A | 5.03 | 0.1 | 17 76 6 | F 73%, Fe 17% |
| 297.8 | 33.6 | A | 20.1 | 0.3 | 81 18 0 | F 61%, Ni 22%; stretches Ni–F |
| 300.0 | 33.3 | A | 75.1 | 1.1 | 14 86 0 | F 63%, Ni 23%; stretches Ni–F |
| 305.0 | 32.8 | A | 20.3 | 0.3 | 58 40 2 | F 48%, Ni 25%, Fe 22% |
| 306.7 | 32.6 | A | 4.85 | 0.1 | 18 15 67 | Fe 47%, F 28%, Ni 24% |
| 310.6 | 32.2 | A | 65.4 | 0.9 | 86 14 0 | F 49%, Ni 30% |
| 311.3 | 32.1 | A | 8.61 | 0.1 | 31 60 9 | Fe 43%, Ni 33%, F 22% |
| 316.8 | 31.6 | A | 1.08 | 0.0 | 7 65 28 | F 75% |
| 321.3 | 31.1 | A | 2.52 | 0.0 | 27 32 41 | F 60%, Fe 21%, Ni 18% |
| 323.7 | 30.9 | A | 51.2 | 0.7 | 33 67 0 | F 58%, Ni 23%, Fe 17% |
| 326.8 | 30.6 | A | 119 | 1.7 | 20 80 0 | F 56%, Ni 21%, Fe 21% |
| 330.0 | 30.3 | A | 1.83 | 0.0 | 45 30 26 | F 71% |
| 333.8 | 30.0 | A | 55.6 | 0.8 | 21 76 3 | F 72%, Fe 20% |
| 337.9 | 29.6 | A | 4.08 | 0.1 | 39 50 10 | F 71%, Fe 24%; stretches Ni–F |
| 342.7 | 29.2 | A | 455 | 6.6 | 34 66 0 | F 68%, Fe 26% |
| 346.4 | 28.9 | A | 127 | 1.8 | 51 48 0 | F 76%, Fe 16% |
| 348.1 | 28.7 | A | 28.7 | 0.4 | 15 84 0 | F 78%, Fe 16% |
| 350.4 | 28.5 | A | 7.18 | 0.1 | 80 20 0 | F 83% |
| 351.7 | 28.4 | A | 2.67 | 0.0 | 71 27 2 | F 84% |
| 354.2 | 28.2 | A | 17.2 | 0.2 | 4 0 95 | F 78%, Fe 15% |
| 357.2 | 28.0 | A | 70.2 | 1.0 | 4 85 11 | F 76% |
| 358.8 | 27.9 | A | 136 | 2.0 | 82 6 13 | F 55%, O 26%; stretches Ni–F |
| 359.4 | 27.8 | A | 132 | 1.9 | 0 100 0 | F 66% |
| 365.4 | 27.4 | A | 41.5 | 0.6 | 66 19 15 | F 76%, Ni 18%; stretches Ni–F |
| 366.2 | 27.3 | A | 55.6 | 0.8 | 46 48 6 | F 77%; stretches Ni–F |
| 368.1 | 27.2 | A | 232 | 3.4 | 41 47 13 | F 60%, O 23%; stretches Ni–F |
| 370.6 | 27.0 | A | 88.0 | 1.3 | 41 50 9 | F 70%, Ni 15% |
| 374.9 | 26.7 | A | 136 | 2.0 | 57 43 0 | F 69% |
| 377.0 | 26.5 | A | 128 | 1.8 | 91 9 0 | F 65%, O 18%; stretches Ni–F |
| 380.6 | 26.3 | A | 308 | 4.5 | 7 91 2 | O 45%, F 40% |
| 381.2 | 26.2 | A | 88.8 | 1.3 | 95 2 3 | F 77%; stretches Ni–F |
| 387.4 | 25.8 | A | 145 | 2.1 | 6 86 8 | F 58%, O 28%; stretches Ni–F |
| 394.0 | 25.4 | A | 72.4 | 1.0 | 56 43 0 | F 70%, O 16%; stretches Ni–F |
| 397.6 | 25.2 | A | 74.6 | 1.1 | 45 36 19 | F 79%; stretches Ni–F |
| 398.4 | 25.1 | A | 8.81 | 0.1 | 15 77 7 | F 75%; stretches Ni–F |
| 404.9 | 24.7 | A | 232 | 3.4 | 1 25 73 | F 74%; stretches Ni–F |
| 408.8 | 24.5 | A | 161 | 2.3 | 57 11 31 | F 68%, O 18%; stretches Ni–F |
| 411.1 | 24.3 | A | 168 | 2.4 | 46 45 9 | F 65%, O 23%; stretches Ni–F |
| 414.2 | 24.1 | A | 90.9 | 1.3 | 14 42 44 | F 79%; stretches Ni–F |
| 421.1 | 23.7 | A | 179 | 2.6 | 3 16 81 | F 82%; stretches Ni–F |
| 421.3 | 23.7 | A | 643 | 9.3 | 0 0 100 | F 75%; stretches Ni–F |
| 425.1 | 23.5 | A | 60.6 | 0.9 | 4 0 95 | F 81%; stretches Ni–F |
| 429.0 | 23.3 | A | 399 | 5.8 | 24 35 41 | F 80% |
| 430.9 | 23.2 | A | 754 | 10.9 | 83 17 0 | F 81%; stretches Ni–F |
| 440.4 | 22.7 | A | 60.4 | 0.9 | 8 31 61 | O 58%, F 27% |
| 441.8 | 22.6 | A | 101 | 1.5 | 1 55 43 | F 49%, O 38% |
| 449.2 | 22.3 | A | 13.6 | 0.2 | 9 39 52 | O 55%, F 31% |
| 455.3 | 22.0 | A | 23.7 | 0.3 | 14 25 60 | F 78%; stretches Ni–F |
| 458.6 | 21.8 | A | 28.3 | 0.4 | 52 12 36 | F 79% |
| 460.4 | 21.7 | A | 6.90 | 0.1 | 2 2 97 | F 82%; stretches Ni–F |
| 468.2 | 21.4 | A | 9.98 | 0.1 | 76 23 1 | F 84%; stretches Ni–F |
| 468.5 | 21.3 | A | 2.67 | 0.0 | 4 77 19 | F 55%, O 34% |
| 471.4 | 21.2 | A | 8.93 | 0.1 | 13 87 0 | F 88%; stretches Ni–F |
| 477.6 | 20.9 | A | 12.6 | 0.2 | 20 74 7 | F 51%, O 40% |
| 486.1 | 20.6 | A | 23.4 | 0.3 | 96 2 2 | O 64%, F 30% |
| 491.5 | 20.3 | A | 2.03 | 0.0 | 26 14 60 | O 62%, F 27%; stretches Fe–O |
| 512.9 | 19.5 | A | 0.496 | 0.0 | 55 12 33 | F 98%; stretches Ni–F |
| 516.2 | 19.4 | A | 1.61 | 0.0 | 28 11 61 | F 93%; stretches Ni–F |
| 520.4 | 19.2 | A | 0.572 | 0.0 | 70 4 26 | F 86%; stretches Ni–F |
| 525.7 | 19.0 | A | 0.679 | 0.0 | 14 0 86 | F 74%; stretches Ni–F |
| 526.7 | 19.0 | A | 3.75 | 0.1 | 83 17 0 | O 71%, F 24% |
| 531.5 | 18.8 | A | 1.54 | 0.0 | 76 23 1 | F 77%, Fe 16%; stretches Ni–F |
| 544.3 | 18.4 | A | 16.5 | 0.2 | 97 0 3 | O 78%, F 15%; stretches Fe–O |
| 566.0 | 17.7 | A | 3.25 | 0.0 | 54 40 6 | O 88%; stretches Fe–O |
| 571.6 | 17.5 | A | 35.3 | 0.5 | 1 26 73 | O 67%, F 20%; stretches Fe–O |

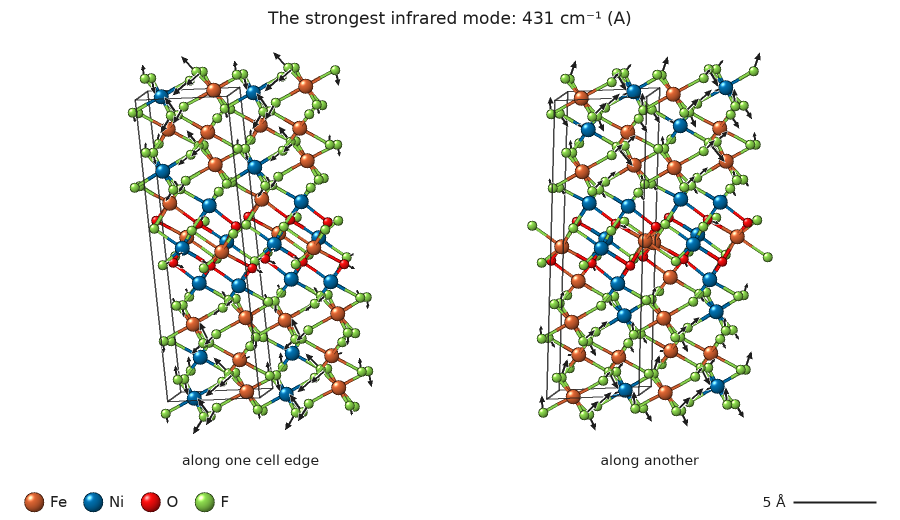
The strongest infrared mode of ordering F1-718 (P1), at 431 cm⁻¹ (A). Its kinetic energy and motion: F 81%; stretches Ni–F. The arrows give the atoms' displacements, much enlarged and seen along two edges of the cell. Those under 15% of the largest are left out.

#### The spectrum

A line's oscillator tensor is S(αβ) = 4π(e²/4πε₀) p(α) p(β)/V, with e²/4πε₀ = 14.400 eV Å and V = 573.32 Å³, times 521.47² to put it in cm⁻². With ε∞, from the permittivity's run, in the last row:

| cm⁻¹ | S xx | yy | zz | yz | xz | xy |
| --- | --- | --- | --- | --- | --- | --- |
| 42.3 | 6 | 22 | 2 | -7 | -4 | 12 |
| 51.0 | 1 | 9 | 6 | -7 | -2 | 3 |
| 66.7 | 0 | 1 | 5 | -2 | 2 | -1 |
| 72.2 | 27 | 4 | 2 | 3 | -8 | -10 |
| 77.0 | 55 | 2 | 4 | -3 | 14 | -11 |
| 85.7 | 5 | 149 | 7 | -32 | -6 | 27 |
| 87.5 | 47 | 81 | 10 | -28 | -21 | 62 |
| 96.0 | 11 | 3 | 4 | 3 | 6 | 6 |
| 98.9 | 0 | 19 | 1 | -4 | 0 | -1 |
| 104.2 | 2 | 23 | 23 | -23 | -7 | 7 |
| 104.4 | 4 | 0 | 51 | 4 | -15 | -1 |
| 110.9 | 61 | 51 | 6 | 17 | -19 | -56 |
| 112.7 | 142 | 148 | 165 | -156 | 153 | -145 |
| 114.3 | 88 | 36 | 13 | 21 | -34 | -56 |
| 115.6 | 45 | 0 | 78 | 5 | 59 | 4 |
| 116.6 | 101 | 3 | 28 | 9 | -53 | -17 |
| 123.5 | 89 | 678 | 65 | -210 | -76 | 245 |
| 124.5 | 300 | 49 | 167 | -90 | 224 | -121 |
| 128.6 | 21 | 166 | 431 | -268 | 95 | -59 |
| 128.9 | 48 | 15 | 99 | -39 | 69 | -27 |
| 131.5 | 50 | 64 | 10 | -25 | 22 | -57 |
| 140.0 | 164 | 577 | 224 | -360 | -192 | 307 |
| 142.1 | 5 | 2 | 1465 | 54 | 84 | 3 |
| 145.5 | 24 | 283 | 743 | 459 | -135 | -83 |
| 148.7 | 160 | 19 | 6 | 11 | -31 | -55 |
| 150.3 | 6 | 4 | 3415 | -123 | 144 | -5 |
| 151.7 | 895 | 326 | 635 | -455 | 754 | -540 |
| 154.6 | 42 | 0 | 64 | 1 | -52 | -1 |
| 157.1 | 70 | 212 | 1485 | -561 | 322 | -122 |
| 159.0 | 157 | 210 | 2075 | -660 | 572 | -182 |
| 159.6 | 21 | 12 | 1886 | 152 | -199 | -16 |
| 159.9 | 45 | 0 | 1619 | -4 | -269 | 1 |
| 162.9 | 35 | 76 | 3145 | -490 | 334 | -52 |
| 164.0 | 376 | 108 | 206 | 150 | -278 | -202 |
| 167.5 | 114 | 32 | 1922 | 249 | -467 | -61 |
| 167.6 | 662 | 148 | 835 | 352 | -744 | -314 |
| 168.3 | 118 | 317 | 104 | 182 | -111 | -193 |
| 170.2 | 1 | 2 | 2529 | 68 | 44 | 1 |
| 176.2 | 2072 | 1067 | 1433 | -1237 | 1723 | -1487 |
| 178.0 | 896 | 432 | 5914 | 1599 | -2302 | -622 |
| 178.7 | 3060 | 1679 | 55 | -303 | 409 | -2267 |
| 180.4 | 2054 | 641 | 5921 | 1948 | -3487 | -1147 |
| 184.5 | 5524 | 2470 | 427 | -1027 | 1536 | -3694 |
| 188.3 | 2 | 185 | 2359 | -660 | -67 | 19 |
| 190.4 | 1871 | 181 | 1631 | -543 | 1747 | -581 |
| 193.3 | 299 | 8 | 17546 | 379 | -2290 | -49 |
| 195.6 | 1798 | 787 | 4923 | -1968 | 2975 | -1190 |
| 195.9 | 1854 | 147 | 5111 | -867 | 3078 | -522 |
| 198.9 | 235 | 38 | 6827 | -511 | 1267 | -95 |
| 201.2 | 544 | 985 | 2781 | 1655 | -1230 | -732 |
| 204.4 | 6532 | 2839 | 2099 | -2441 | 3702 | -4306 |
| 206.5 | 406 | 363 | 774 | -530 | 561 | -384 |
| 209.2 | 230 | 164 | 7 | -35 | -41 | 194 |
| 216.1 | 4396 | 1892 | 227 | 656 | -1000 | -2884 |
| 219.5 | 485 | 865 | 822 | 843 | 631 | 648 |
| 224.8 | 836 | 7519 | 59 | 668 | 223 | 2508 |
| 228.8 | 401 | 4344 | 6 | -160 | -49 | 1319 |
| 231.9 | 240 | 226 | 265 | 245 | 252 | 233 |
| 232.6 | 311 | 370 | 36 | 115 | 105 | 339 |
| 235.0 | 3012 | 3396 | 647 | -1482 | -1396 | 3198 |
| 238.4 | 22 | 236 | 163 | -196 | -60 | 72 |
| 240.2 | 4075 | 59 | 85 | 71 | 590 | 490 |
| 244.5 | 266 | 433 | 10 | 64 | -50 | -339 |
| 248.1 | 174 | 1062 | 33 | -188 | -76 | 430 |
| 250.8 | 3 | 466 | 31 | 120 | -10 | -37 |
| 252.2 | 472 | 23 | 27 | 25 | -113 | -105 |
| 260.5 | 199 | 226 | 131 | 172 | 161 | 212 |
| 262.8 | 1957 | 4 | 182 | 27 | 596 | 89 |
| 265.5 | 1246 | 1806 | 7 | 115 | 95 | 1500 |
| 268.9 | 36 | 1080 | 174 | -433 | 79 | -198 |
| 269.5 | 8 | 1501 | 82 | -350 | 25 | -108 |
| 270.3 | 59 | 36 | 50 | 42 | -54 | -46 |
| 273.8 | 4 | 190 | 35 | -81 | 11 | -26 |
| 274.8 | 4562 | 1420 | 134 | 437 | -783 | -2545 |
| 276.1 | 171 | 7 | 3 | -5 | 23 | -35 |
| 278.0 | 264 | 4 | 1 | -2 | -16 | 31 |
| 280.1 | 947 | 1098 | 27 | -173 | -161 | 1020 |
| 281.7 | 564 | 1697 | 15 | -159 | -92 | 978 |
| 284.1 | 77 | 179 | 53 | 97 | 64 | 117 |
| 286.0 | 78 | 794 | 603 | -692 | -216 | 248 |
| 288.0 | 110 | 47 | 208 | -99 | 151 | -72 |
| 289.8 | 710 | 78 | 23 | 42 | 127 | 235 |
| 292.5 | 153 | 676 | 57 | -196 | -93 | 322 |
| 297.8 | 2870 | 652 | 9 | 78 | 164 | 1368 |
| 300.0 | 1829 | 11388 | 0 | -72 | -29 | 4564 |
| 305.0 | 2071 | 1433 | 65 | -306 | -368 | 1722 |
| 306.7 | 156 | 127 | 570 | -269 | -298 | 141 |
| 310.6 | 9851 | 1659 | 9 | 121 | -295 | -4043 |
| 311.3 | 472 | 904 | 140 | 356 | 257 | 653 |
| 316.8 | 14 | 122 | 53 | 81 | -27 | -41 |
| 321.3 | 119 | 142 | 184 | -161 | 148 | -130 |
| 323.7 | 2978 | 6025 | 15 | -297 | -209 | 4236 |
| 326.8 | 4139 | 16770 | 104 | -1318 | -655 | 8331 |
| 330.0 | 144 | 95 | 82 | -89 | 109 | -117 |
| 333.8 | 2068 | 7458 | 268 | 1413 | 744 | 3928 |
| 337.9 | 283 | 361 | 74 | -164 | -145 | 320 |
| 342.7 | 27183 | 52854 | 25 | -1157 | -829 | 37904 |
| 346.4 | 11511 | 10784 | 111 | 1093 | 1129 | 11142 |
| 348.1 | 774 | 4275 | 13 | 240 | 102 | 1819 |
| 350.4 | 1007 | 256 | 1 | 16 | 32 | 508 |
| 351.7 | 335 | 128 | 7 | -30 | 49 | -207 |
| 354.2 | 136 | 4 | 2889 | 113 | -627 | -25 |
| 357.2 | 452 | 10551 | 1353 | -3778 | -782 | 2183 |
| 358.8 | 19489 | 1352 | 3051 | 2031 | 7711 | 5132 |
| 359.4 | 1 | 23182 | 6 | 384 | 3 | 161 |
| 365.4 | 4818 | 1361 | 1130 | -1240 | 2333 | -2561 |
| 366.2 | 4459 | 4707 | 627 | -1718 | 1672 | -4581 |
| 368.1 | 16645 | 18996 | 5159 | -9900 | 9267 | -17781 |
| 370.6 | 6339 | 7696 | 1457 | 3349 | 3039 | 6985 |
| 374.9 | 13662 | 10341 | 21 | 466 | 535 | 11886 |
| 377.0 | 20382 | 2079 | 7 | 124 | -389 | -6509 |
| 380.6 | 3734 | 49285 | 1231 | -7789 | -2144 | 13566 |
| 381.2 | 14844 | 246 | 544 | -366 | 2840 | -1910 |
| 387.4 | 1481 | 22061 | 1994 | -6633 | 1719 | -5716 |
| 394.0 | 7163 | 5533 | 58 | -567 | -645 | 6295 |
| 397.6 | 5897 | 4749 | 2495 | -3442 | -3836 | 5292 |
| 398.4 | 239 | 1199 | 114 | 370 | 165 | 535 |
| 404.9 | 466 | 10388 | 30012 | 17657 | 3741 | 2201 |
| 408.8 | 16327 | 3186 | 8909 | -5328 | -12060 | 7213 |
| 411.1 | 13682 | 13218 | 2713 | -5988 | -6092 | 13448 |
| 414.2 | 2203 | 6768 | 7037 | -6901 | 3937 | -3861 |
| 421.1 | 1070 | 4965 | 25486 | 11249 | -5222 | -2305 |
| 421.3 | 82 | 4 | 113089 | 698 | 3049 | 19 |
| 425.1 | 480 | 2 | 10195 | 128 | 2212 | 28 |
| 429.0 | 17012 | 24498 | 28688 | 26510 | -22092 | -20415 |
| 430.9 | 109602 | 23162 | 49 | -1060 | 2306 | -50384 |
| 440.4 | 826 | 3306 | 6511 | 4639 | 2320 | 1653 |
| 441.8 | 250 | 9857 | 7751 | -8741 | 1393 | -1571 |
| 449.2 | 222 | 936 | 1233 | -1075 | -523 | 456 |
| 455.3 | 603 | 1053 | 2510 | 1625 | 1231 | 797 |
| 458.6 | 2599 | 577 | 1809 | -1022 | 2169 | -1225 |
| 460.4 | 20 | 20 | 1175 | -153 | -155 | 20 |
| 468.2 | 1341 | 408 | 9 | -62 | -113 | 739 |
| 468.5 | 18 | 361 | 91 | -181 | -40 | 80 |
| 471.4 | 210 | 1360 | 2 | 47 | 18 | 534 |
| 477.6 | 436 | 1635 | 148 | -493 | -254 | 844 |
| 486.1 | 3958 | 70 | 97 | -82 | 619 | -528 |
| 491.5 | 92 | 51 | 215 | 105 | 140 | 68 |
| 512.9 | 48 | 10 | 29 | 17 | -37 | -22 |
| 516.2 | 80 | 32 | 173 | 74 | -117 | -50 |
| 520.4 | 71 | 4 | 26 | -10 | -43 | 17 |
| 525.7 | 16 | 0 | 103 | 0 | 41 | 0 |
| 526.7 | 545 | 112 | 3 | 19 | 42 | 247 |
| 531.5 | 208 | 62 | 2 | -11 | 21 | -113 |
| 544.3 | 2811 | 3 | 88 | 15 | -498 | -87 |
| 566.0 | 311 | 226 | 34 | -88 | -103 | 265 |
| 571.6 | 61 | 1607 | 4543 | 2702 | -525 | -312 |
| ε∞ | 2.708 | 2.771 | 2.601 | -0.010 | 0.020 | 0.073 |

Each line is a damped oscillator, which adds S/(ω₀² − ω² − iγω) to ε∞. A harmonic calculation gives no γ, so for drawing and tabulating the curves it is set to 3 cm⁻¹ plus 2% of ω₀, which is a setting and not a result. The peaks' heights rest on that, and their areas don't. With the complex index N = √ε, the reflectivity at normal incidence is |(N − 1)/(N + 1)|² and the absorption coefficient is 4πω Im N, with ω in cm⁻¹. Where a line is strong enough for its longitudinal frequency to lie well above it compared with the damping, the real part of the permittivity along its polarisation is negative over much of the range between the two, so light of that polarisation is strongly reflected there (a reststrahlen band), with a peak reflectivity that depends on the assumed damping. The permittivity has off-diagonal entries, which mix the polarisations, so these curves from its diagonal are approximate.

| cm⁻¹ | ε xx (real, imaginary) | ε yy (real, imaginary) | ε zz (real, imaginary) | Reflectivity along x, y, z (%) | Mean absorption (cm⁻¹) |
| --- | --- | --- | --- | --- | --- |
| 8 | 6.54, 0.00 | 6.68, 0.00 | 6.83, 0.01 | 19.2 19.5 19.9 | 0.0831 |
| 16 | 6.55, 0.01 | 6.70, 0.01 | 6.85, 0.01 | 19.2 19.6 20.0 | 0.338 |
| 24 | 6.57, 0.01 | 6.72, 0.01 | 6.88, 0.02 | 19.2 19.6 20.1 | 0.789 |
| 32 | 6.60, 0.02 | 6.75, 0.02 | 6.93, 0.02 | 19.3 19.7 20.2 | 1.54 |
| 40 | 6.65, 0.04 | 6.83, 0.08 | 6.99, 0.04 | 19.5 20.0 20.4 | 4.75 |
| 48 | 6.67, 0.03 | 6.79, 0.05 | 7.07, 0.05 | 19.5 19.8 20.6 | 4.98 |
| 56 | 6.73, 0.03 | 6.83, 0.04 | 7.15, 0.05 | 19.7 19.9 20.8 | 5.51 |
| 64 | 6.83, 0.05 | 6.92, 0.04 | 7.28, 0.07 | 19.9 20.2 21.1 | 7.80 |
| 72 | 6.93, 0.16 | 7.03, 0.07 | 7.42, 0.08 | 20.2 20.4 21.4 | 17.3 |
| 80 | 6.88, 0.13 | 7.21, 0.12 | 7.60, 0.10 | 20.1 20.9 21.9 | 21.5 |
| 88 | 7.00, 0.19 | 6.92, 0.43 | 7.82, 0.14 | 20.4 20.2 22.4 | 52.8 |
| 96 | 7.17, 0.12 | 7.17, 0.13 | 8.13, 0.16 | 20.8 20.8 23.1 | 30.4 |
| 104 | 7.43, 0.16 | 7.40, 0.19 | 8.52, 0.34 | 21.5 21.4 24.0 | 52.8 |
| 112 | 7.67, 0.59 | 7.61, 0.50 | 8.99, 0.59 | 22.1 22.0 25.0 | 139 |
| 120 | 7.58, 0.44 | 7.95, 0.59 | 9.45, 0.55 | 21.9 22.8 26.0 | 138 |
| 128 | 7.49, 0.49 | 7.28, 0.73 | 10.06, 1.31 | 21.7 21.2 27.4 | 231 |
| 136 | 8.00, 0.35 | 7.80, 0.52 | 11.38, 1.23 | 22.8 22.4 29.6 | 192 |
| 144 | 8.52, 0.53 | 7.67, 0.76 | 12.01, 3.58 | 24.0 22.2 31.8 | 446 |
| 152 | 8.63, 1.49 | 7.91, 0.78 | 11.01, 5.96 | 24.7 22.8 32.7 | 803 |
| 160 | 9.26, 1.13 | 8.21, 0.81 | 10.01, 9.78 | 25.8 23.4 36.8 | 1166 |
| 168 | 10.13, 2.11 | 8.83, 1.16 | 8.44, 7.67 | 27.9 24.9 32.6 | 1225 |
| 176 | 11.93, 5.67 | 9.71, 2.85 | 11.22, 9.35 | 33.4 27.7 36.9 | 1882 |
| 184 | 6.70, 7.28 | 7.42, 3.29 | 6.88, 8.01 | 30.8 24.1 32.4 | 2475 |
| 192 | 6.28, 4.42 | 7.76, 1.55 | 10.13, 19.38 | 24.3 22.8 48.2 | 2844 |
| 200 | 6.30, 4.32 | 8.76, 2.33 | -7.89, 13.31 | 24.1 25.5 61.8 | 3876 |
| 208 | 3.58, 3.82 | 7.55, 2.28 | -5.87, 3.88 | 19.5 23.1 68.1 | 3365 |
| 216 | 4.84, 3.99 | 9.26, 2.96 | -2.03, 1.70 | 21.3 27.0 53.3 | 2584 |
| 224 | 4.97, 1.99 | 9.10, 6.29 | -0.54, 1.01 | 16.6 31.0 32.0 | 2201 |
| 232 | 6.31, 2.53 | 5.10, 4.38 | 0.80, 0.93 | 20.7 22.7 5.1 | 1804 |
| 240 | 4.86, 3.43 | 5.12, 2.01 | 1.21, 0.65 | 19.8 17.0 2.2 | 1468 |
| 248 | 5.06, 1.35 | 6.47, 1.65 | 1.97, 0.39 | 15.8 19.9 3.2 | 786 |
| 256 | 6.34, 1.15 | 7.45, 1.09 | 2.58, 0.34 | 19.1 21.8 5.6 | 573 |
| 264 | 6.77, 2.18 | 8.75, 1.97 | 2.99, 0.41 | 21.2 25.2 7.4 | 956 |
| 272 | 7.40, 2.39 | 8.29, 2.38 | 3.32, 0.41 | 22.9 24.7 8.7 | 1089 |
| 280 | 6.34, 2.24 | 8.90, 2.46 | 3.73, 0.39 | 20.4 25.9 10.2 | 1112 |
| 288 | 7.49, 1.62 | 9.64, 2.14 | 3.86, 0.54 | 22.3 27.0 10.9 | 934 |
| 296 | 8.78, 2.56 | 11.64, 3.87 | 4.21, 0.33 | 25.8 31.5 12.0 | 1324 |
| 304 | 8.85, 3.40 | 8.97, 4.44 | 4.65, 0.44 | 26.8 28.2 13.5 | 1763 |
| 312 | 7.27, 4.76 | 10.94, 3.44 | 4.84, 0.43 | 26.3 30.1 14.2 | 1900 |
| 320 | 8.84, 3.01 | 14.59, 5.22 | 5.29, 0.42 | 26.3 36.0 15.6 | 1694 |
| 328 | 9.60, 4.11 | 12.42, 9.93 | 5.76, 0.48 | 28.8 38.4 17.0 | 2842 |
| 336 | 12.36, 5.61 | 14.76, 10.89 | 6.29, 0.59 | 33.9 40.8 18.6 | 3145 |
| 344 | 8.76, 12.46 | 6.83, 21.01 | 7.10, 0.81 | 40.2 50.4 20.8 | 6792 |
| 352 | 7.01, 7.61 | 4.49, 11.44 | 8.01, 1.85 | 31.6 39.3 23.6 | 5294 |
| 360 | 7.93, 10.58 | 4.38, 14.91 | 7.45, 2.67 | 37.2 44.8 23.3 | 6742 |
| 368 | 6.52, 13.35 | 3.60, 14.89 | 7.36, 3.19 | 41.6 45.3 23.9 | 7765 |
| 376 | 2.27, 14.86 | 3.05, 15.67 | 7.90, 2.12 | 46.3 46.7 23.6 | 8570 |
| 384 | -2.66, 9.05 | -5.37, 16.01 | 9.65, 2.50 | 47.9 57.7 27.3 | 9963 |
| 392 | 1.09, 6.01 | -6.24, 9.27 | 12.07, 3.51 | 30.4 59.0 31.8 | 8266 |
| 400 | 2.70, 5.84 | -3.37, 6.91 | 15.50, 7.71 | 27.0 49.4 38.7 | 7825 |
| 408 | 4.68, 8.99 | -2.17, 7.96 | 13.08, 13.66 | 34.3 45.3 42.7 | 9642 |
| 416 | 3.32, 7.84 | -3.19, 6.81 | 15.53, 21.38 | 32.3 48.7 49.9 | 10908 |
| 424 | 8.66, 13.02 | -0.77, 7.66 | -8.55, 30.21 | 40.9 40.1 65.5 | 14908 |
| 432 | -8.16, 24.69 | -6.39, 10.22 | -14.18, 13.16 | 63.8 59.0 72.7 | 20384 |
| 440 | -12.83, 7.83 | -6.83, 5.56 | -9.94, 7.09 | 76.9 66.3 72.2 | 18166 |
| 448 | -8.49, 3.24 | -6.42, 2.84 | -8.17, 3.81 | 80.5 76.0 77.0 | 15931 |
| 456 | -5.95, 2.18 | -4.84, 1.62 | -6.10, 2.60 | 78.6 78.7 76.2 | 13811 |
| 464 | -4.68, 1.52 | -3.69, 1.11 | -5.03, 1.54 | 79.0 78.9 80.4 | 12444 |
| 472 | -3.65, 1.13 | -3.01, 1.05 | -3.78, 0.90 | 78.3 75.1 82.8 | 11171 |
| 480 | -2.75, 1.02 | -2.64, 0.77 | -2.85, 0.63 | 73.4 77.8 82.7 | 10112 |
| 488 | -2.56, 1.06 | -2.11, 0.46 | -2.17, 0.49 | 70.5 82.0 81.4 | 9353 |
| 496 | -2.12, 0.56 | -1.63, 0.32 | -1.66, 0.38 | 78.8 82.7 80.4 | 8409 |
| 504 | -1.58, 0.38 | -1.23, 0.25 | -1.21, 0.30 | 79.5 81.7 78.5 | 7368 |
| 512 | -1.14, 0.32 | -0.90, 0.22 | -0.85, 0.27 | 76.0 79.1 73.7 | 6360 |
| 520 | -0.79, 0.32 | -0.63, 0.19 | -0.56, 0.24 | 68.2 74.8 67.7 | 5387 |
| 528 | -0.53, 0.35 | -0.40, 0.18 | -0.31, 0.20 | 56.5 67.8 59.6 | 4411 |
| 536 | -0.28, 0.36 | -0.20, 0.15 | -0.07, 0.18 | 42.2 59.1 42.0 | 3246 |
| 544 | -0.23, 0.53 | 0.00, 0.13 | 0.14, 0.17 | 30.9 37.5 17.6 | 2507 |
| 552 | -0.23, 0.30 | 0.18, 0.13 | 0.35, 0.18 | 43.2 15.2 6.7 | 1965 |
| 560 | -0.01, 0.20 | 0.35, 0.16 | 0.57, 0.26 | 32.3 6.5 2.5 | 1457 |
| 568 | 0.15, 0.17 | 0.45, 0.27 | 0.67, 0.54 | 17.3 4.3 3.1 | 1648 |
| 576 | 0.29, 0.12 | 0.40, 0.23 | 0.32, 0.48 | 8.9 5.3 8.0 | 1541 |
| 584 | 0.43, 0.10 | 0.52, 0.12 | 0.44, 0.21 | 4.4 2.7 4.4 | 761 |
| 592 | 0.55, 0.08 | 0.65, 0.09 | 0.60, 0.13 | 2.2 1.2 1.7 | 470 |
| 600 | 0.66, 0.07 | 0.75, 0.07 | 0.73, 0.09 | 1.1 0.5 0.7 | 350 |
| 608 | 0.76, 0.07 | 0.85, 0.06 | 0.84, 0.07 | 0.5 0.2 0.2 | 284 |
| 616 | 0.85, 0.06 | 0.94, 0.06 | 0.94, 0.06 | 0.2 0.0 0.1 | 242 |
| 624 | 0.93, 0.05 | 1.01, 0.05 | 1.02, 0.06 | 0.0 0.0 0.0 | 211 |
| 632 | 1.01, 0.05 | 1.09, 0.05 | 1.09, 0.05 | 0.0 0.1 0.1 | 188 |
| 640 | 1.08, 0.05 | 1.15, 0.04 | 1.16, 0.05 | 0.0 0.1 0.1 | 169 |
| 648 | 1.14, 0.04 | 1.21, 0.04 | 1.22, 0.04 | 0.1 0.2 0.3 | 154 |
| 656 | 1.20, 0.04 | 1.27, 0.04 | 1.28, 0.04 | 0.2 0.4 0.4 | 141 |
| 664 | 1.26, 0.04 | 1.33, 0.03 | 1.33, 0.03 | 0.3 0.5 0.5 | 130 |
| 672 | 1.31, 0.03 | 1.38, 0.03 | 1.38, 0.03 | 0.5 0.6 0.6 | 121 |
| 680 | 1.36, 0.03 | 1.43, 0.03 | 1.42, 0.03 | 0.6 0.8 0.8 | 112 |
| 688 | 1.41, 0.03 | 1.47, 0.03 | 1.46, 0.03 | 0.7 0.9 0.9 | 105 |

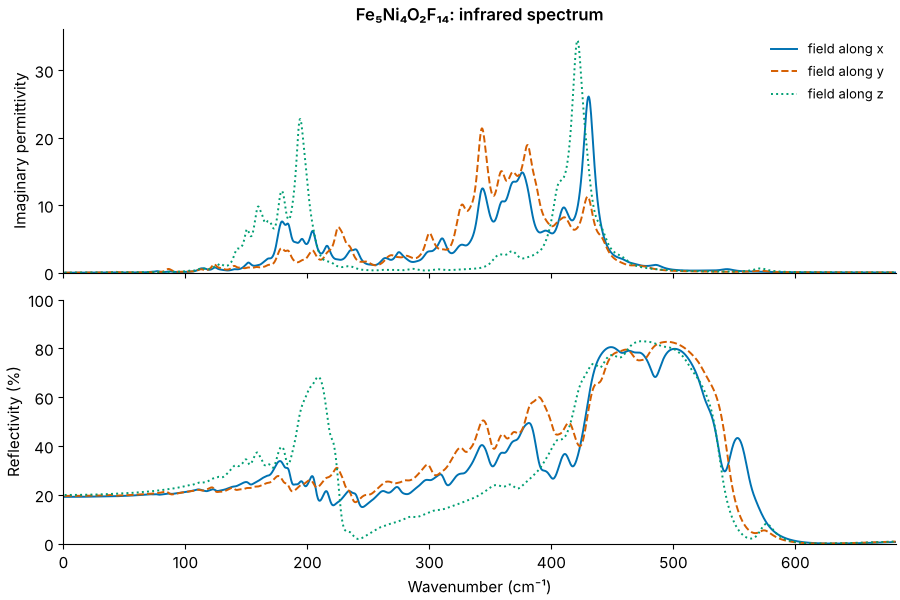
The imaginary permittivity (top) and the reflectivity at normal incidence (bottom) of ordering F1-718 (P1), for light polarised along each Cartesian axis. Each line has an assumed width of 3 cm⁻¹ plus 2% of its frequency.

Without damping, the widest bands of negative permittivity are 486–526 cm⁻¹ along x; 478–544 cm⁻¹ along y; 461–538 cm⁻¹ along z.

#### Error bars

The whole strength is 6910 ± 1 km/mol per formula unit. Worked out again, it changes by 0.3 with the field's response from the other k-mesh.

The error bars are numerical, and rounded up. They leave out the functional's own error, which is usually the larger, and all effects of temperature.

### The polymorph's average

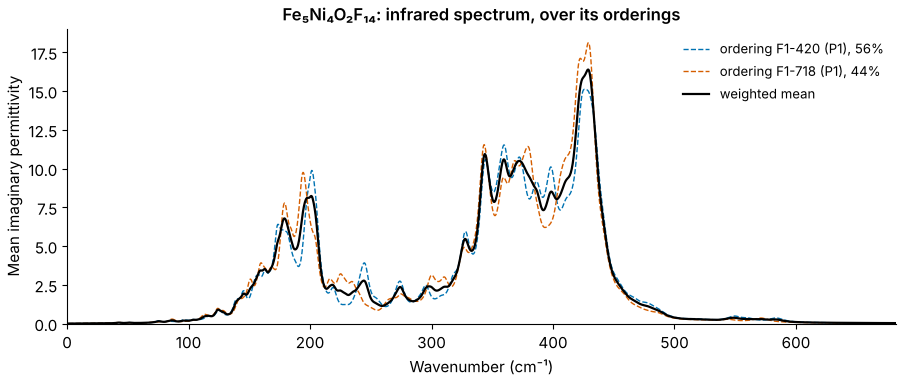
The infrared spectrum of each ordering that was calculated, with the share of the polymorph that it stands for at 300 K, and their mean, weighted by those shares alone. Real disorder would also widen the lines.

### Limits

Widths are assumed. Overtones, combinations, free carriers and the shifts that a powder's grains cause are left out.
